# Simulated properties of Lu6GeAu, polymorph F1

Lu6GeAu is treated as an alloy, with no charges. A structure search gave the polymorphs and their orderings their names. “The learned potential” is the interatomic potential of that search. PET-MAD and PET-OMat are open learned potentials, and are named wherever they're used. Our DFT code, like VASP, is a plane-wave DFT code. These logs supplement a report on the compound, whose other calculations supply the inputs that aren't derived here.

F1-1, one ordering of polymorph F1, as relaxed in r²SCAN+rVV10 with no U, in fractional coordinates:
Pmc21; a 9.162, b 12.468, c 7.193, α 90.0, β 90.0, γ 90.0
Lu 4c 0.698 0.285 0.590
Lu 4c 0.305 0.797 0.549
Lu 2b 0.500 0.950 0.204
Lu 2a 0.000 0.168 0.745
Lu 4c 0.192 0.533 0.467
Lu 4c 0.798 0.046 0.406
Lu 2a 0.000 0.702 0.798
Lu 2b 0.500 0.581 0.747
Ge 2b 0.500 0.167 0.359
Ge 2a 0.000 0.913 0.610
Au 2a 0.000 0.392 0.680
Au 2b 0.500 0.638 0.366
Lu has 10 to 14 neighbours at 2.81–4.03 Å (uncounted ones from 3.24); Ge has 9 neighbours at 2.81–3.32 Å; Au has 8 neighbours at 2.83–3.19 Å.

F1-9, an ordering of polymorph F1, as partly relaxed in r²SCAN+rVV10 with no U, in fractional coordinates:
P1; a 11.676, b 11.686, c 14.294, α 107.2, β 107.6, γ 104.4
Lu 0.244 0.549 0.198
Lu 0.289 0.982 0.714
Lu 0.274 0.582 0.790
Lu 0.841 0.532 0.304
Lu 0.134 0.632 0.555
Lu 0.047 0.042 0.297
Lu 0.343 0.836 0.414
Lu 0.969 0.965 0.670
Lu 0.300 0.106 0.968
Lu 0.347 0.549 0.449
Lu 0.053 0.850 0.451
Lu 0.606 0.798 0.968
Lu 0.102 0.906 0.044
Lu 0.634 0.824 0.540
Lu 0.325 0.122 0.527
Lu 0.406 0.603 0.046
Lu 0.051 0.743 0.199
Lu 0.483 0.779 0.714
Lu 0.087 0.782 0.790
Lu 0.027 0.338 0.302
Lu 0.289 0.298 0.824
Lu 0.586 0.084 0.940
Lu 0.754 0.743 0.201
Lu 0.910 0.411 0.080
Lu 0.753 0.052 0.217
Lu 0.770 0.468 0.706
Lu 0.762 0.068 0.782
Lu 0.339 0.045 0.284
Lu 0.637 0.134 0.554
Lu 0.545 0.551 0.301
Lu 0.828 0.332 0.448
Lu 0.443 0.450 0.666
Lu 0.787 0.587 0.960
Lu 0.861 0.040 0.456
Lu 0.533 0.354 0.454
Lu 0.086 0.291 0.961
Lu 0.590 0.402 0.044
Lu 0.116 0.323 0.542
Lu 0.829 0.628 0.550
Lu 0.902 0.089 0.044
Lu 0.551 0.256 0.217
Lu 0.967 0.284 0.710
Lu 0.560 0.256 0.777
Lu 0.551 0.840 0.289
Lu 0.802 0.792 0.818
Lu 0.077 0.581 0.944
Lu 0.243 0.255 0.202
Lu 0.424 0.923 0.076
Ge 0.870 0.856 0.082
Ge 0.280 0.777 0.158
Ge 0.112 0.610 0.338
Ge 0.784 0.771 0.420
Ge 0.358 0.370 0.083
Ge 0.608 0.611 0.606
Ge 0.006 0.514 0.667
Ge 0.265 0.282 0.417
Au 0.359 0.855 0.858
Au 0.023 0.019 0.888
Au 0.130 0.118 0.607
Au 0.490 0.982 0.638
Au 0.837 0.342 0.854
Au 0.514 0.521 0.889
Au 0.760 0.263 0.155
Au 0.608 0.108 0.345
Lu has 10 to 14 neighbours at 2.78–4.09 Å (uncounted ones from 3.24); Ge has 8 or 9 neighbours at 2.82–3.40 Å (uncounted ones from 3.40); Au has 8 neighbours at 2.78–3.37 Å (uncounted ones from 3.44).

A calculation below may use another cell or other axes, or relax the structure again.

## Elastic constants of Lu6GeAu, polymorph F1

The elastic tensor says how hard the crystal is to deform in each way, and so whether it is mechanically stable, how stiff a polycrystal or a film of it would be, and how fast sound travels in it. It is found here by straining the cell a little, relaxing the atoms and reading the stress.

This polymorph has several orderings, and the values are for one of them: F1-1, 32 atoms in Pmc21, standing for 87% of the weight at 300 K.

### The set-up

The calculations are in VASP, with the projector augmented-wave method, plane waves up to 600 eV and r²SCAN+rVV10. The cell has 32 atoms, and its k-mesh is 6×5×4, centred on Γ. Since it is treated as a metal, as this cell has no gap at rest in this functional without spin polarisation, the levels are filled by linear tetrahedra, without Blöchl's correction and ignoring SIGMA, and the strains are twice the usual ones. Both lessen the swing of the shear constants with the mesh. There is no spin polarisation or spin–orbit coupling. Every distorted cell keeps that mesh and the same Fourier grids, of which the finer is 180×240×320, so that the errors of the grids cancel between cells. VASP calculates one fixed geometry at a time, which is called a point, and a quasi-Newton optimiser outside it moves the atoms between points, with a first guess at the curvatures that it corrects as it goes. The first point of a run starts from rough orbitals in PBE.

These settings move the minimum a little, so the cell was relaxed again, from where an earlier relaxation had ended, and then the atoms alone. The points' volumes were 821.67, 805.33, 805.33, 805.33, 805.33, 821.54, 822.14, 822.14, 805.80, 822.29, 821.88, 821.68, 821.91, 822.12, 823.12, 822.26, 822.26, 822.26, 822.26, 822.26, 822.26, 822.26 and 822.26 Å³. The second is a deliberate change, which tests the stress against the energy. A soft crystal's stress depends strongly on where its atoms sit, so the limit on forces is 3 meV/Å, or 6 after eight points. A relaxation that never meets its limits ends by calculating its best geometry again. VASP's input for the last of these points was:

```
ENCUT = 600
PREC = Normal
LASPH = True
GGA_COMPAT = False
LMAXMIX = 6
LREAL = False
ISIF = 2
ALGO = Normal
EDIFF = 1.6e-06
NELM = 100
NELMIN = 14
NBANDS = 395
ISMEAR = -4
SIGMA = 0.03
NGXF = 180
NGYF = 240
NGZF = 320
NGX = 48
NGY = 60
NGZ = 80
AMIX = 0.4
AMIX_MAG = 0.6
BMIX_MAG = 0.3
AMIN = 0.1
METAGGA = R2SCAN
LUSE_VDW = True
IVDW_NL = 2
BPARAM = 11.95
CPARAM = 0.0093
```

The run was last resumed at point 17, which starts the electrons afresh. There they settled in these cycles, whose columns are the step, the energy in eV, its change, the change of the band energy, the number of evaluations, and the residuals of the orbitals and of the density:

```
DAV:   1    -0.116296956490E+04   -0.11630E+04   -0.13880E+01 41970   0.195E+01    0.340E+00
DAV:   2    -0.116266941784E+04    0.30015E+00   -0.38479E+00 43005   0.322E+01    0.439E+00
DAV:   3    -0.116263895003E+04    0.30468E-01   -0.13584E+00 40290   0.619E+00    0.400E+00
DAV:   4    -0.116270936218E+04   -0.70412E-01   -0.72879E-01 44580   0.390E+00    0.369E+00
DAV:   5    -0.116275954644E+04   -0.50184E-01   -0.21769E-01 36930   0.141E+01    0.205E+00
DAV:   6    -0.116279410403E+04   -0.34558E-01   -0.20843E-01 44520   0.410E+00    0.134E+00
DAV:   7    -0.116277267070E+04    0.21433E-01   -0.77814E-02 39090   0.447E+00    0.872E-01
DAV:   8    -0.116276997015E+04    0.27006E-02   -0.67242E-02 45360   0.324E+00    0.527E-01
DAV:   9    -0.116277584366E+04   -0.58735E-02   -0.67856E-02 45495   0.128E+00    0.349E-01
DAV:  10    -0.116277828103E+04   -0.24374E-02   -0.28033E-02 44475   0.664E-01    0.330E-01
DAV:  11    -0.116277875338E+04   -0.47235E-03   -0.72752E-03 38700   0.464E-01    0.310E-01
DAV:  12    -0.116277843311E+04    0.32027E-03   -0.17344E-03 37065   0.677E-01    0.259E-01
DAV:  13    -0.116277777525E+04    0.65785E-03   -0.21122E-03 37050   0.225E+00    0.707E-02
DAV:  14    -0.116277831325E+04   -0.53800E-03   -0.54488E-03 43470   0.352E-01    0.684E-02
DAV:  15    -0.116277860634E+04   -0.29309E-03   -0.31350E-03 44325   0.126E-01    0.552E-02
DAV:  16    -0.116277864220E+04   -0.35862E-04   -0.12403E-04 36450   0.158E-01    0.569E-02
DAV:  17    -0.116277851352E+04    0.12868E-03   -0.10958E-04 33945   0.310E-01    0.507E-02
DAV:  18    -0.116277849714E+04    0.16379E-04   -0.32943E-04 38175   0.624E-01    0.764E-02
DAV:  19    -0.116277858777E+04   -0.90635E-04   -0.29046E-04 41835   0.239E-01    0.101E-01
DAV:  20    -0.116277861639E+04   -0.28620E-04   -0.46816E-04 36450   0.766E-02    0.995E-02
DAV:  21    -0.116277865375E+04   -0.37356E-04   -0.86595E-05 31650   0.114E-01    0.117E-01
DAV:  22    -0.116277865147E+04    0.22800E-05   -0.16226E-04 35460   0.234E-02    0.119E-01
DAV:  23    -0.116277864617E+04    0.52963E-05   -0.14760E-05 26865   0.209E-02    0.116E-01
DAV:  24    -0.116277864794E+04   -0.17737E-05   -0.73486E-07 16455   0.429E-02    0.115E-01
DAV:  25    -0.116277863723E+04    0.10719E-04   -0.55512E-06 21330   0.217E-02    0.111E-01
DAV:  26    -0.116277854266E+04    0.94568E-04   -0.59207E-05 37125   0.227E-01    0.941E-02
DAV:  27    -0.116277845924E+04    0.83415E-04   -0.13173E-04 38940   0.237E-01    0.676E-02
DAV:  28    -0.116277847471E+04   -0.15463E-04   -0.23938E-04 37710   0.458E-02    0.565E-02
DAV:  29    -0.116277847659E+04   -0.18818E-05   -0.65774E-05 28905   0.213E-02    0.556E-02
DAV:  30    -0.116277848023E+04   -0.36380E-05   -0.77658E-06 24450   0.129E-02    0.571E-02
DAV:  31    -0.116277848005E+04    0.17966E-06   -0.19090E-06 17985   0.573E-03
```

For each point the next listing has VASP's last cycle, its energy in eV and its stress, and then the largest force. The stress is in kbar, in the order xx, yy, zz, xy, yz, zx, and is positive in compression. Below, stresses are multiplied by −0.1, to be in GPa and positive in tension, and are put in the order xx, yy, zz, yz, xz, xy.

```
point 1
DAV:  23    -0.116277689188E+04   -0.83644E-06   -0.17334E-06 17096   0.685E-03
   1 F= -.11627769E+04 E0= -.11627769E+04  d E =0.000000E+00
  in kB      -3.78584    -2.13206    -2.97628     0.00000     0.00000     0.00000
  largest force 33.7 meV/Å
point 2
DAV:  40    -0.116270973903E+04   -0.14883E-05   -0.16917E-06 15592   0.246E-02
   1 F= -.11627097E+04 E0= -.11627097E+04  d E =0.000000E+00
  in kB       3.89774     4.86224     5.91542     0.00000     0.00000     0.00000
  largest force 52.3 meV/Å
point 3
DAV:  19    -0.116270929223E+04    0.15894E-05   -0.65185E-06 22288   0.248E-02
   1 F= -.11627093E+04 E0= -.11627093E+04  d E =0.000000E+00
  in kB       9.48017    10.41956    11.56777     0.00000     0.00000     0.00000
  largest force 59.9 meV/Å
point 4
DAV:  22    -0.116270927755E+04   -0.28199E-06   -0.31409E-06 18712   0.742E-03
   1 F= -.11627093E+04 E0= -.11627093E+04  d E =0.000000E+00
  in kB      10.29663    11.23708    12.38633     0.00000     0.00000     0.00000
  largest force 65.0 meV/Å
point 5
DAV:  22    -0.116270929299E+04    0.48490E-06   -0.47385E-06 19965   0.732E-03
   1 F= -.11627093E+04 E0= -.11627093E+04  d E =0.000000E+00
  in kB       9.54897    10.50881    11.65346     0.00000     0.00000     0.00000
  largest force 61.4 meV/Å
point 6
DAV:  35    -0.116277206917E+04   -0.22221E-06   -0.18598E-06 17100   0.639E-03
   1 F= -.11627721E+04 E0= -.11627721E+04  d E =0.000000E+00
  in kB      -4.40790    -3.31066    -2.90305     0.00000     0.00000     0.00000
  largest force 81.2 meV/Å
point 7
DAV:  18    -0.116276985871E+04   -0.12499E-05   -0.15878E-05 24990   0.168E-02
   1 F= -.11627699E+04 E0= -.11627699E+04  d E =0.000000E+00
  in kB      -3.58172    -3.62266    -3.54345     0.00000     0.00000     0.00000
  largest force 55.0 meV/Å
point 8
DAV:  21    -0.116276987920E+04   -0.10574E-05   -0.33297E-06 21405   0.116E-02
   1 F= -.11627699E+04 E0= -.11627699E+04  d E =0.000000E+00
  in kB      -3.47110    -3.51224    -3.42828     0.00000     0.00000     0.00000
  largest force 54.1 meV/Å
point 9
DAV:  24    -0.116270410551E+04   -0.17736E-06   -0.19997E-06 17895   0.120E-02
   1 F= -.11627041E+04 E0= -.11627041E+04  d E =0.000000E+00
  in kB       8.90336     8.93104     9.06333     0.00000     0.00000     0.00000
  largest force 56.5 meV/Å
point 10
DAV:  27    -0.116276978674E+04    0.12001E-05   -0.18109E-06 17475   0.996E-03
   1 F= -.11627698E+04 E0= -.11627698E+04  d E =0.000000E+00
  in kB      -1.71654    -2.20467    -1.48718     0.00000     0.00000     0.00000
  largest force 66.1 meV/Å
point 11
DAV:  18    -0.116277819526E+04    0.15920E-05   -0.12633E-06 16395   0.554E-03
   1 F= -.11627782E+04 E0= -.11627782E+04  d E =0.000000E+00
  in kB      -2.14828    -1.92647    -2.12091     0.00000     0.00000     0.00000
  largest force 15.8 meV/Å
point 12
DAV:  22    -0.116277834061E+04    0.53973E-06   -0.10705E-06 16185   0.713E-03
   1 F= -.11627783E+04 E0= -.11627783E+04  d E =0.000000E+00
  in kB      -1.94409    -2.04775    -1.93915     0.00000     0.00000     0.00000
  largest force 15.7 meV/Å
point 13
DAV:  13    -0.116277859392E+04    0.54447E-06   -0.11088E-05 25515   0.115E-02
   1 F= -.11627786E+04 E0= -.11627786E+04  d E =0.000000E+00
  in kB      -1.40400    -1.55994    -0.97086     0.00000     0.00000     0.00000
  largest force 42.5 meV/Å
point 14
DAV:  15    -0.116277834814E+04   -0.12247E-05   -0.22104E-06 17910   0.102E-02
   1 F= -.11627783E+04 E0= -.11627783E+04  d E =0.000000E+00
  in kB      -2.01724    -2.08855    -2.16592     0.00000     0.00000     0.00000
  largest force 16.2 meV/Å
point 15
DAV:  17    -0.116277779043E+04   -0.12774E-05   -0.39899E-07 16200   0.894E-03
   1 F= -.11627778E+04 E0= -.11627778E+04  d E =0.000000E+00
  in kB      -3.23572    -2.83495    -3.60520     0.00000     0.00000     0.00000
  largest force 12.4 meV/Å
point 16
DAV:  17    -0.116277838940E+04    0.62300E-06   -0.12038E-06 16260   0.591E-03
   1 F= -.11627784E+04 E0= -.11627784E+04  d E =0.000000E+00
  in kB      -2.26184    -2.11681    -2.37388     0.00000     0.00000     0.00000
  largest force 6.3 meV/Å
point 17
DAV:  31    -0.116277848005E+04    0.17966E-06   -0.19090E-06 17985   0.573E-03
   1 F= -.11627785E+04 E0= -.11627785E+04  d E =0.000000E+00
  in kB      -3.53921    -3.45769    -3.63008     0.00000     0.00000     0.00000
  largest force 5.1 meV/Å
point 18
DAV:  10    -0.116277836212E+04    0.11904E-05   -0.35495E-06 20700   0.132E-02
   1 F= -.11627784E+04 E0= -.11627784E+04  d E =0.000000E+00
  in kB      -2.50507    -2.38507    -2.47840     0.00000     0.00000     0.00000
  largest force 7.2 meV/Å
point 19
DAV:   8    -0.116277838389E+04   -0.20931E-06   -0.91857E-06 25995   0.290E-02
   1 F= -.11627784E+04 E0= -.11627784E+04  d E =0.000000E+00
  in kB      -2.54821    -2.38693    -2.51093     0.00000     0.00000     0.00000
  largest force 4.7 meV/Å
point 20
DAV:   7    -0.116277834126E+04    0.15169E-06   -0.73552E-06 22995   0.300E-02
   1 F= -.11627783E+04 E0= -.11627783E+04  d E =0.000000E+00
  in kB      -2.51729    -2.32581    -2.41094     0.00000     0.00000     0.00000
  largest force 3.1 meV/Å
point 21
DAV:  14    -0.116277837252E+04    0.37835E-09   -0.31749E-07 16200   0.336E-03
   1 F= -.11627784E+04 E0= -.11627784E+04  d E =0.000000E+00
  in kB      -2.53361    -2.35892    -2.46418     0.00000     0.00000     0.00000
  largest force 3.3 meV/Å
point 22
DAV:  14    -0.116277838676E+04    0.38679E-07   -0.29283E-07 16200   0.374E-03
   1 F= -.11627784E+04 E0= -.11627784E+04  d E =0.000000E+00
  in kB      -2.53633    -2.35963    -2.51814     0.00000     0.00000     0.00000
  largest force 2.8 meV/Å
point 23
DAV:  14    -0.116277838606E+04    0.36380E-08   -0.58366E-08 16200   0.143E-03
   1 F= -.11627784E+04 E0= -.11627784E+04  d E =0.000000E+00
  in kB      -2.53601    -2.35982    -2.51844     0.00000     0.00000     0.00000
  largest force 2.8 meV/Å
```

The last point's cell, and its atoms' positions in Å and forces in eV/Å, follow. The atoms are in the order 4 Ge, 24 Lu and 4 Au.

```
  volume of cell :      822.26
      direct lattice vectors                 reciprocal lattice vectors
     0.000000000  0.000000000  7.194799600     0.000000000  0.000000000  0.138989278
     9.154306700  0.000000000  0.000000000     0.109238202  0.000000000  0.000000000
     0.000000000 12.484319300  0.000000000     0.000000000  0.080100483  0.000000000

 POSITION                                       TOTAL-FORCE (eV/Angst)
 -----------------------------------------------------------------------------------
      4.57715      2.08244      2.58156        -0.000000     -0.000073     -0.000259
      0.00000     11.39656      4.38879        -0.000000      0.000230     -0.000229
      4.57715     10.40188      6.17896        -0.000000      0.000073     -0.000259
      0.00000      1.08776      0.79139        -0.000000     -0.000230     -0.000229
      6.38403      3.56131      4.24018        -0.000480      0.000132      0.000292
      2.79026      9.95436      3.94859        -0.000869     -0.000667     -0.000944
      6.38403      8.92301      0.64278        -0.000480     -0.000132      0.000292
      2.79026      2.52996      0.35119        -0.000869      0.000667     -0.000944
      4.57715     11.86626      1.46573        -0.000000      0.000164     -0.000185
      0.00000      2.08812      5.35444        -0.000000      0.000654     -0.000388
      4.57715      0.61806      5.06313        -0.000000     -0.000164     -0.000185
      0.00000     10.39620      1.75704        -0.000000     -0.000654     -0.000388
      1.75573      6.65767      3.36189         0.000127      0.000399     -0.000116
      7.30731      0.57453      2.92714         0.000324      0.000357     -0.000206
      1.84700      0.57453      2.92714        -0.000324      0.000357     -0.000206
      7.39858      6.65767      3.36189        -0.000127      0.000399     -0.000116
      1.75573      5.82665      6.95929         0.000127     -0.000399     -0.000116
      7.30731     11.90979      6.52454         0.000324     -0.000357     -0.000206
      1.84700     11.90979      6.52454        -0.000324     -0.000357     -0.000206
      7.39858      5.82665      6.95929        -0.000127     -0.000399     -0.000116
      2.77028      3.56131      4.24018         0.000480      0.000132      0.000292
      6.36404      9.95436      3.94859         0.000869     -0.000667     -0.000944
      2.77028      8.92301      0.64278         0.000480     -0.000132      0.000292
      6.36404      2.52996      0.35119         0.000869      0.000667     -0.000944
      0.00000      8.76239      5.74712        -0.000000     -0.000016      0.000155
      4.57715      7.25378      5.37133        -0.000000     -0.000166     -0.000136
      0.00000      3.72193      2.14972         0.000000      0.000016      0.000155
      4.57715      5.23054      1.77393        -0.000000      0.000166     -0.000136
      0.00000      4.88999      4.89670         0.000000      0.002329      0.001569
      4.57715      7.96854      2.63180         0.000000      0.001640      0.001422
      0.00000      7.59433      1.29930         0.000000     -0.002329      0.001569
      4.57715      4.51578      6.22920        -0.000000     -0.001640      0.001422
 -----------------------------------------------------------------------------------
    total drift:                               -0.000000     -0.000000     -0.016524
```

This is the unstrained structure of polymorph F1. Reduced by its symmetry, with the conventional cell in Å and degrees and one atom of each site, it is:

```
Pmc21; a 9.154, b 12.484, c 7.195, α 90.0, β 90.0, γ 90.0
Lu 4c 0.697 0.285 0.589
Lu 4c 0.305 0.797 0.549
Lu 2b 0.500 0.950 0.204
Lu 2a 0.000 0.167 0.744
Lu 4c 0.192 0.533 0.467
Lu 4c 0.798 0.046 0.407
Lu 2a 0.000 0.702 0.799
Lu 2b 0.500 0.581 0.747
Ge 2b 0.500 0.167 0.359
Ge 2a 0.000 0.913 0.610
Au 2a 0.000 0.392 0.681
Au 2b 0.500 0.638 0.366
Lu has 10 to 14 neighbours at 2.82–4.02 Å; Ge has 9 neighbours at 2.82–3.32 Å; Au has 8 neighbours at 2.83–3.20 Å.
```

Tensors and directions refer to the frame that has x along a, y along b and z along c. In it the conventional cell's vectors, in Å, are:

```
a = 9.1543 0.0000 0.0000
b = 0.0000 12.4843 0.0000
c = 0.0000 0.0000 7.1948
```

### The strained cells

Hooke's law in Voigt's notation is σ = C ε, where the indices 1 to 6 stand for xx, yy, zz, yz, xz and xy, and a shear is the engineering strain, twice the tensor's entry. The symmetry of this cell leaves 9 independent constants. Each strain gives six stresses, and 3 strains fix them all. Each is taken with both signs, and half the difference of the two stresses is used, which cancels the stress at rest and the term of second order. In each run the first point has the atoms carried along by the strain, and the later ones relax them at a fixed cell. The last geometry is calculated again, from its own orbitals, since the stress settles later than the energy. The forces' change between such repeats is their noise, and can take them a little over the limit.

Strain 1 is ε₁ = 2%, ε₄ = 3%.

```
point 1
DAV:  30    -0.116256149041E+04   -0.11930E-05   -0.29067E-06 20835   0.671E-03
   1 F= -.11625615E+04 E0= -.11625615E+04  d E =0.000000E+00
  in kB     -25.46373   -10.44944   -13.82992     0.00000   -12.19058     0.00000
  largest force 204.2 meV/Å
point 2
DAV:  22    -0.116261570932E+04    0.28231E-06   -0.80759E-06 27285   0.166E-02
   1 F= -.11626157E+04 E0= -.11626157E+04  d E =0.000000E+00
  in kB     -19.41416   -10.82742   -11.45263     0.00000    -5.95722     0.00000
  largest force 97.8 meV/Å
point 3
DAV:  19    -0.116262923114E+04   -0.15507E-05   -0.14544E-06 19680   0.270E-02
   1 F= -.11626292E+04 E0= -.11626292E+04  d E =0.000000E+00
  in kB     -20.03223   -10.17266   -11.88490     0.00000    -6.82538     0.00000
  largest force 32.9 meV/Å
point 4
DAV:  11    -0.116262997518E+04    0.75405E-06   -0.14511E-05 29730   0.343E-02
   1 F= -.11626300E+04 E0= -.11626300E+04  d E =0.000000E+00
  in kB     -20.46347   -10.55149   -12.28899     0.00000    -6.77057     0.00000
  largest force 12.4 meV/Å
point 5
DAV:  14    -0.116262993549E+04   -0.21420E-07   -0.19949E-06 21660   0.601E-03
   1 F= -.11626299E+04 E0= -.11626299E+04  d E =0.000000E+00
  in kB     -20.24691   -10.36620   -12.23174     0.00000    -6.76440     0.00000
  largest force 16.0 meV/Å
point 6
DAV:  14    -0.116263004902E+04   -0.38449E-06   -0.13670E-06 19425   0.589E-03
   1 F= -.11626300E+04 E0= -.11626300E+04  d E =0.000000E+00
  in kB     -20.29453   -10.44024   -12.24302     0.00000    -6.70464     0.00000
  largest force 10.6 meV/Å
point 7
DAV:  14    -0.116263004616E+04    0.12649E-06   -0.50594E-07 18855   0.510E-03
   1 F= -.11626300E+04 E0= -.11626300E+04  d E =0.000000E+00
  in kB     -20.33244   -10.43552   -12.25705     0.00000    -6.71599     0.00000
  largest force 6.9 meV/Å
point 8
DAV:  25    -0.116263002660E+04    0.27425E-06   -0.15674E-05 27195   0.367E-02
   1 F= -.11626300E+04 E0= -.11626300E+04  d E =0.000000E+00
  in kB     -20.20191   -10.34157   -12.13137     0.00000    -6.71939     0.00000
  largest force 6.5 meV/Å
point 9
DAV:  14    -0.116263001169E+04   -0.15160E-06   -0.74100E-07 18900   0.547E-03
   1 F= -.11626300E+04 E0= -.11626300E+04  d E =0.000000E+00
  in kB     -20.29139   -10.46718   -12.20559     0.00000    -6.69154     0.00000
  largest force 7.8 meV/Å
point 10
DAV:  14    -0.116263003723E+04   -0.38766E-07   -0.71053E-07 18900   0.507E-03
   1 F= -.11626300E+04 E0= -.11626300E+04  d E =0.000000E+00
  in kB     -20.28675   -10.41676   -12.19331     0.00000    -6.70574     0.00000
  largest force 4.2 meV/Å
point 11
DAV:  14    -0.116263003721E+04    0.12806E-08   -0.70839E-08 18900   0.155E-03
   1 F= -.11626300E+04 E0= -.11626300E+04  d E =0.000000E+00
  in kB     -20.32052   -10.45026   -12.22703     0.00000    -6.70574     0.00000
  largest force 4.3 meV/Å
```

The last point's cell, positions and forces are:

```
  volume of cell :      838.52
      direct lattice vectors                 reciprocal lattice vectors
    -0.000000000  0.107922000  7.194799600     0.000000000 -0.002085308  0.139020557
     9.337392800  0.000000000  0.000000000     0.107096276  0.000000000  0.000000000
    -0.000000000 12.484319300  0.187264800     0.000000000  0.080118509 -0.001201778

 POSITION                                       TOTAL-FORCE (eV/Angst)
 -----------------------------------------------------------------------------------
      4.66870      2.13491      2.59089        -0.000000     -0.000046      0.000058
      0.00000     11.46165      4.59913        -0.000000      0.000272      0.000092
      4.66870     10.48128      6.38329        -0.000000      0.000334      0.000230
      0.00000      1.07231      0.79863        -0.000000     -0.000302      0.000496
      6.49891      3.60698      4.24197         0.001442     -0.000460     -0.001801
      2.85603     10.01093      4.16049        -0.000349      0.000422      0.000848
      6.51442      8.90525      0.82150         0.000280      0.001497     -0.002100
      2.84992      2.54674      0.36895         0.000583     -0.000329      0.000699
      4.66870     11.91407      1.63911        -0.000000     -0.000609     -0.000101
      0.00000      2.19838      5.35096        -0.000000     -0.001556      0.001638
      4.66870      0.69509      5.08894        -0.000000     -0.001911      0.000515
      0.00000     10.38694      1.98571        -0.000000      0.002563      0.000910
      1.79509      6.72537      3.44833         0.001405      0.000394      0.000448
      7.45989      0.61720      2.93592        -0.000064      0.000326      0.000319
      1.87751      0.61720      2.93592         0.000064      0.000326      0.000319
      7.54230      6.72537      3.44833        -0.001405      0.000394      0.000448
      1.77379      5.93147      7.01196         0.001177      0.000854      0.000463
      7.45343     12.03353      6.71290        -0.000509     -0.001062      0.000754
      1.88396     12.03353      6.71290         0.000509     -0.001062      0.000754
      7.56361      5.93147      7.01196        -0.001177      0.000854      0.000463
      2.83848      3.60698      4.24197        -0.001442     -0.000460     -0.001801
      6.48136     10.01093      4.16049         0.000349      0.000422      0.000848
      2.82297      8.90525      0.82150        -0.000280      0.001497     -0.002100
      6.48747      2.54674      0.36895        -0.000583     -0.000329      0.000699
      0.00000      8.81167      5.85159        -0.000000      0.000078     -0.001955
      4.66870      7.32953      5.55689        -0.000000     -0.000010      0.002457
      0.00000      3.72562      2.20423        -0.000000     -0.002883     -0.003232
      4.66870      5.31357      1.76998        -0.000000     -0.000281     -0.000248
      0.00000      5.00616      4.94582        -0.000000      0.001090     -0.001078
      4.66870      8.01578      2.81898        -0.000000     -0.000700      0.000600
      0.00000      7.61351      1.36547        -0.000000      0.000860     -0.000855
      4.66870      4.56757      6.23394        -0.000000     -0.000184      0.001215
 -----------------------------------------------------------------------------------
    total drift:                                0.000000      0.006057     -0.001875
```

Strain 1 reversed is ε₁ = −2%, ε₄ = −3%.

```
point 1
DAV:  25    -0.116254996625E+04   -0.10102E-06   -0.73990E-07 18930   0.173E-02
   1 F= -.11625500E+04 E0= -.11625500E+04  d E =0.000000E+00
  in kB      22.85809     6.97051    10.69652     0.00000    14.06537     0.00000
  largest force 189.8 meV/Å
point 2
DAV:  22    -0.116260996513E+04    0.53522E-07   -0.24885E-06 21330   0.798E-03
   1 F= -.11626100E+04 E0= -.11626100E+04  d E =0.000000E+00
  in kB      17.35840     5.93940     7.16227     0.00000     7.65010     0.00000
  largest force 89.6 meV/Å
point 3
DAV:  20    -0.116260438925E+04   -0.27911E-06   -0.15115E-06 20895   0.292E-02
   1 F= -.11626044E+04 E0= -.11626044E+04  d E =0.000000E+00
  in kB      19.06437     6.14338     8.70408     0.00000     6.83270     0.00000
  largest force 110.2 meV/Å
point 4
DAV:  19    -0.116261586034E+04    0.82821E-06   -0.18444E-06 19560   0.169E-02
   1 F= -.11626159E+04 E0= -.11626159E+04  d E =0.000000E+00
  in kB      17.64086     6.04434     7.05666     0.00000     7.96842     0.00000
  largest force 28.0 meV/Å
point 5
DAV:  17    -0.116261681017E+04    0.43510E-07   -0.74274E-06 28500   0.111E-02
   1 F= -.11626168E+04 E0= -.11626168E+04  d E =0.000000E+00
  in kB      18.41450     6.08200     7.83428     0.00000     8.18913     0.00000
  largest force 13.3 meV/Å
point 6
DAV:  14    -0.116261700189E+04    0.23196E-06   -0.12630E-06 19050   0.896E-03
   1 F= -.11626170E+04 E0= -.11626170E+04  d E =0.000000E+00
  in kB      18.22432     6.04347     7.55332     0.00000     8.31536     0.00000
  largest force 6.1 meV/Å
point 7
DAV:  14    -0.116261704835E+04   -0.28030E-06   -0.11172E-06 19470   0.726E-03
   1 F= -.11626170E+04 E0= -.11626170E+04  d E =0.000000E+00
  in kB      18.21766     6.02742     7.58584     0.00000     8.19813     0.00000
  largest force 8.6 meV/Å
point 8
DAV:  25    -0.116261726244E+04   -0.40233E-06   -0.65581E-06 26925   0.638E-03
   1 F= -.11626173E+04 E0= -.11626173E+04  d E =0.000000E+00
  in kB      16.66402     4.49543     6.02244     0.00000     8.30855     0.00000
  largest force 41.2 meV/Å
point 9
DAV:  14    -0.116261602620E+04   -0.26956E-06   -0.44550E-06 25530   0.109E-02
   1 F= -.11626160E+04 E0= -.11626160E+04  d E =0.000000E+00
  in kB      17.79423     5.97813     7.17713     0.00000     8.05752     0.00000
  largest force 45.2 meV/Å
point 10
DAV:  14    -0.116261693786E+04    0.22023E-06   -0.24675E-06 21210   0.949E-03
   1 F= -.11626169E+04 E0= -.11626169E+04  d E =0.000000E+00
  in kB      18.10074     5.98285     7.44738     0.00000     8.24466     0.00000
  largest force 12.7 meV/Å
point 11
DAV:  14    -0.116261701324E+04    0.12864E-07   -0.43001E-07 18900   0.376E-03
   1 F= -.11626170E+04 E0= -.11626170E+04  d E =0.000000E+00
  in kB      18.14182     6.00688     7.46914     0.00000     8.28560     0.00000
  largest force 9.6 meV/Å
point 12
DAV:  25    -0.116261724640E+04   -0.97527E-07   -0.38437E-06 22665   0.540E-03
   1 F= -.11626172E+04 E0= -.11626172E+04  d E =0.000000E+00
  in kB      16.71785     4.54873     6.07538     0.00000     8.30907     0.00000
  largest force 38.8 meV/Å
point 13
DAV:  14    -0.116261633705E+04    0.37768E-06   -0.36135E-06 24015   0.817E-03
   1 F= -.11626163E+04 E0= -.11626163E+04  d E =0.000000E+00
  in kB      17.79240     5.92898     7.22348     0.00000     8.05919     0.00000
  largest force 40.6 meV/Å
point 14
DAV:  14    -0.116261696539E+04    0.43435E-06   -0.13123E-06 19245   0.690E-03
   1 F= -.11626170E+04 E0= -.11626170E+04  d E =0.000000E+00
  in kB      18.13665     6.01620     7.47389     0.00000     8.24807     0.00000
  largest force 11.9 meV/Å
point 15
DAV:  14    -0.116261701662E+04   -0.58208E-07   -0.43943E-07 18900   0.440E-03
   1 F= -.11626170E+04 E0= -.11626170E+04  d E =0.000000E+00
  in kB      18.16821     6.02967     7.49750     0.00000     8.28394     0.00000
  largest force 8.9 meV/Å
point 16
DAV:  14    -0.116261703155E+04   -0.74570E-06   -0.91046E-07 19050   0.211E-02
   1 F= -.11626170E+04 E0= -.11626170E+04  d E =0.000000E+00
  in kB      18.37284     6.21189     7.71268     0.00000     8.26691     0.00000
  largest force 6.6 meV/Å
point 17
DAV:  14    -0.116261703635E+04    0.66386E-07   -0.27386E-06 22725   0.594E-02
   1 F= -.11626170E+04 E0= -.11626170E+04  d E =0.000000E+00
  in kB      18.46333     6.32335     7.76872     0.00000     8.26846     0.00000
  largest force 15.7 meV/Å
point 18
DAV:  14    -0.116261701593E+04   -0.19878E-07   -0.64051E-07 18885   0.530E-03
   1 F= -.11626170E+04 E0= -.11626170E+04  d E =0.000000E+00
  in kB      18.17714     5.98678     7.53440     0.00000     8.26688     0.00000
  largest force 16.8 meV/Å
point 19
DAV:  14    -0.116261704138E+04   -0.21342E-06   -0.48096E-07 18870   0.588E-03
   1 F= -.11626170E+04 E0= -.11626170E+04  d E =0.000000E+00
  in kB      18.17683     6.02965     7.49282     0.00000     8.27514     0.00000
  largest force 6.4 meV/Å
point 20
DAV:  14    -0.116261702726E+04   -0.58062E-07   -0.39954E-07 18885   0.451E-03
   1 F= -.11626170E+04 E0= -.11626170E+04  d E =0.000000E+00
  in kB      18.18487     6.01346     7.53502     0.00000     8.26583     0.00000
  largest force 6.0 meV/Å
point 21
DAV:  14    -0.116261700130E+04   -0.42404E-07   -0.56624E-07 18900   0.458E-03
   1 F= -.11626170E+04 E0= -.11626170E+04  d E =0.000000E+00
  in kB      18.22148     6.04257     7.55032     0.00000     8.31501     0.00000
  largest force 9.6 meV/Å
point 22
DAV:  14    -0.116261700170E+04    0.10827E-07   -0.79839E-08 18675   0.171E-03
   1 F= -.11626170E+04 E0= -.11626170E+04  d E =0.000000E+00
  in kB      18.21517     6.03622     7.54395     0.00000     8.31532     0.00000
  largest force 6.2 meV/Å
```

The last point's cell, positions and forces are:

```
  volume of cell :      805.63
      direct lattice vectors                 reciprocal lattice vectors
     0.000000000 -0.107922000  7.194799600    -0.000000000  0.002085308  0.139020557
     8.971220600  0.000000000  0.000000000     0.111467552 -0.000000000 -0.000000000
     0.000000000 12.484319300 -0.187264800    -0.000000000  0.080118509  0.001201778

 POSITION                                       TOTAL-FORCE (eV/Angst)
 -----------------------------------------------------------------------------------
      4.48561      2.03736      2.56947        -0.000000      0.001631     -0.001520
      0.00000     11.33188      4.19419        -0.000000     -0.000452      0.000542
      4.48561     10.31087      5.97836        -0.000000      0.000411      0.000050
      0.00000      1.09706      0.78307        -0.000000     -0.001609      0.003553
      6.27587      3.51422      4.23026        -0.001982     -0.001417      0.003813
      2.72386      9.89775      3.73813        -0.000480      0.000374      0.000355
      6.26117      8.93196      0.46042         0.000668      0.000125     -0.001493
      2.73671      2.50683      0.32478         0.000782     -0.000375      0.000323
      4.48561     11.82636      1.28780        -0.000000      0.002270     -0.001690
      0.00000      1.98651      5.36011        -0.000000      0.001768     -0.000032
      4.48561      0.54174      5.03553        -0.000000     -0.001969      0.002361
      0.00000     10.40893      1.54705        -0.000000     -0.003024     -0.000549
      1.72124      6.59896      3.27709         0.000923      0.002855     -0.000972
      7.15605      0.53930      2.92011        -0.001174      0.000196      0.000268
      1.81517      0.53930      2.92011         0.001174      0.000196      0.000268
      7.24998      6.59896      3.27709        -0.000923      0.002855     -0.000972
      1.74547      5.72191      6.92050         0.001895     -0.001666     -0.001151
      7.15119     11.79039      6.33550        -0.001759      0.001146     -0.002203
      1.82003     11.79039      6.33550         0.001759      0.001146     -0.002203
      7.22575      5.72191      6.92050        -0.001895     -0.001666     -0.001151
      2.69535      3.51422      4.23026         0.001982     -0.001417      0.003813
      6.24736      9.89775      3.73813         0.000480      0.000374      0.000355
      2.71005      8.93196      0.46042        -0.000668      0.000125     -0.001493
      6.23451      2.50683      0.32478        -0.000782     -0.000375      0.000323
      0.00000      8.68270      5.60283        -0.000000     -0.002057     -0.001012
      4.48561      7.18045      5.20523        -0.000000      0.000476     -0.004155
      0.00000      3.71515      2.09349        -0.000000     -0.003056      0.000637
      4.48561      5.13588      1.77721        -0.000000     -0.001053      0.003606
      0.00000      4.79902      4.85271        -0.000000     -0.000814      0.000853
      4.48561      7.90101      2.44583        -0.000000     -0.002446     -0.003237
      0.00000      7.60491      1.23022        -0.000000      0.001312      0.001986
      4.48561      4.45277      6.21843        -0.000000      0.006135      0.000730
 -----------------------------------------------------------------------------------
    total drift:                                0.000000      0.006699      0.003047
```

Strain 2 is ε₂ = 2%, ε₅ = 3%.

```
point 1
DAV:  26    -0.116252480890E+04   -0.11851E-05   -0.10596E-05 36705   0.884E-03
   1 F= -.11625248E+04 E0= -.11625248E+04  d E =0.000000E+00
  in kB      -6.22963   -22.88299    -6.94061     0.00000     0.00000   -16.01099
  largest force 145.5 meV/Å
point 2
DAV:  17    -0.116254873011E+04    0.23807E-07   -0.15676E-05 39195   0.154E-02
   1 F= -.11625487E+04 E0= -.11625487E+04  d E =0.000000E+00
  in kB      -9.50606   -23.13959   -10.16597     0.00000     0.00000   -14.14268
  largest force 33.6 meV/Å
point 3
DAV:  14    -0.116254991128E+04    0.73499E-06   -0.11702E-05 33915   0.209E-02
   1 F= -.11625499E+04 E0= -.11625499E+04  d E =0.000000E+00
  in kB      -9.38974   -23.24533   -10.11293     0.00000     0.00000   -14.32584
  largest force 15.9 meV/Å
point 4
DAV:  13    -0.116255001904E+04    0.36304E-06   -0.23501E-06 25260   0.354E-02
   1 F= -.11625500E+04 E0= -.11625500E+04  d E =0.000000E+00
  in kB      -9.35746   -23.53825   -10.07588     0.00000     0.00000   -14.41735
  largest force 13.6 meV/Å
point 5
DAV:  14    -0.116255023957E+04   -0.11557E-06   -0.35712E-06 26940   0.761E-03
   1 F= -.11625502E+04 E0= -.11625502E+04  d E =0.000000E+00
  in kB      -9.50041   -23.47269   -10.15780     0.00000     0.00000   -14.34949
  largest force 6.4 meV/Å
point 6
DAV:  14    -0.116255025781E+04   -0.19977E-06   -0.13311E-06 21600   0.527E-03
   1 F= -.11625503E+04 E0= -.11625503E+04  d E =0.000000E+00
  in kB      -9.37102   -23.36628   -10.10908     0.00000     0.00000   -14.34881
  largest force 8.4 meV/Å
point 7
DAV:  14    -0.116255026408E+04    0.28522E-08   -0.47770E-07 21600   0.549E-03
   1 F= -.11625503E+04 E0= -.11625503E+04  d E =0.000000E+00
  in kB      -9.41073   -23.43206   -10.10425     0.00000     0.00000   -14.36084
  largest force 8.1 meV/Å
point 8
DAV:  30    -0.116255026792E+04   -0.20850E-06   -0.20853E-06 23925   0.345E-03
   1 F= -.11625503E+04 E0= -.11625503E+04  d E =0.000000E+00
  in kB     -11.08094   -25.05435   -11.72856     0.00000     0.00000   -14.34813
  largest force 4.2 meV/Å
point 9
DAV:  14    -0.116255024659E+04    0.19372E-06   -0.99714E-07 21600   0.679E-03
   1 F= -.11625502E+04 E0= -.11625502E+04  d E =0.000000E+00
  in kB      -9.49008   -23.48634   -10.16765     0.00000     0.00000   -14.36872
  largest force 9.6 meV/Å
point 10
DAV:  14    -0.116255027265E+04   -0.16540E-06   -0.77162E-07 21570   0.491E-03
   1 F= -.11625503E+04 E0= -.11625503E+04  d E =0.000000E+00
  in kB      -9.47978   -23.46683   -10.14190     0.00000     0.00000   -14.37179
  largest force 9.5 meV/Å
point 11
DAV:  14    -0.116255025302E+04   -0.16764E-07   -0.63556E-07 21600   0.403E-03
   1 F= -.11625503E+04 E0= -.11625503E+04  d E =0.000000E+00
  in kB      -9.41566   -23.41183   -10.09628     0.00000     0.00000   -14.35500
  largest force 3.3 meV/Å
point 12
DAV:  14    -0.116255025383E+04    0.10303E-07   -0.83176E-08 21600   0.180E-03
   1 F= -.11625503E+04 E0= -.11625503E+04  d E =0.000000E+00
  in kB      -9.43913   -23.43635   -10.11975     0.00000     0.00000   -14.35518
  largest force 2.0 meV/Å
```

The last point's cell, positions and forces are:

```
  volume of cell :      838.52
      direct lattice vectors                 reciprocal lattice vectors
     0.107922000 -0.000000000  7.194799600    -0.002085308  0.000000000  0.139020557
     9.154306700 -0.000000000  0.137314600     0.109262786  0.000000000 -0.001638942
     0.000000000 12.734005700  0.000000000     0.000000000  0.078529885  0.000000000

 POSITION                                       TOTAL-FORCE (eV/Angst)
 -----------------------------------------------------------------------------------
      4.62330      2.09974      2.65649        -0.000037     -0.000148      0.000310
      0.07452     11.60846      4.38473         0.000140      0.001939      0.000565
      4.67726     10.63427      6.25389        -0.000037      0.000148      0.000310
      0.02056      1.12555      0.78733         0.000140     -0.001939      0.000565
      6.43112      3.62134      4.32074         0.001692      0.000544      0.000199
      2.87727     10.16252      3.99433         0.000175     -0.000517     -0.000665
      6.37716      9.11267      0.72334         0.001692     -0.000544      0.000199
      2.82331      2.57148      0.39693         0.000175      0.000517     -0.000665
      4.59225     12.10902      1.53643        -0.000007     -0.001075      0.000156
      9.23104      2.14723      5.49873         0.000039     -0.001183     -0.000560
      4.64621      0.62499      5.13383        -0.000007      0.001075      0.000156
      9.17708     10.58677      1.90133         0.000039      0.001183     -0.000560
      1.79539      6.79846      3.37558        -0.000142     -0.000232     -0.000114
      7.36713      0.58333      3.05201        -0.000754      0.000898     -0.000449
      1.87970      0.59291      2.95244         0.000413      0.000963     -0.000293
      7.44816      6.77259      3.48357         0.000322     -0.000581      0.000321
      1.84935      5.93554      6.97298        -0.000142      0.000232     -0.000114
      7.42109     12.15068      6.64941        -0.000754     -0.000898     -0.000449
      1.93366     12.14110      6.54984         0.000413     -0.000963     -0.000293
      7.50212      5.96142      7.08097         0.000322      0.000581      0.000321
      2.83228      3.63966      4.27887        -0.000217     -0.000071      0.000559
      6.43119     10.13990      4.04073        -0.000839      0.000234     -0.000367
      2.77832      9.09435      0.68147        -0.000217      0.000071      0.000559
      6.37723      2.59410      0.44333        -0.000839     -0.000234     -0.000367
      0.09241      8.95186      5.74964        -0.000192      0.001120     -0.000511
      4.65664      7.38214      5.43770        -0.000383      0.000325      0.000814
      0.03845      3.78214      2.15224        -0.000192     -0.001120     -0.000511
      4.60268      5.35187      1.84030        -0.000383     -0.000325      0.000814
      9.22648      4.96980      5.02955        -0.000501     -0.000815     -0.000175
      4.59647      8.11582      2.70006         0.000292      0.000357      0.000208
      9.17252      7.76420      1.43215        -0.000501      0.000815     -0.000175
      4.65043      4.61818      6.29746         0.000292     -0.000357      0.000208
 -----------------------------------------------------------------------------------
    total drift:                                0.017043     -0.000000     -0.010404
```

Strain 2 reversed is ε₂ = −2%, ε₅ = −3%.

```
point 1
DAV:  25    -0.116251566606E+04    0.10036E-05   -0.79956E-06 31650   0.884E-03
   1 F= -.11625157E+04 E0= -.11625157E+04  d E =0.000000E+00
  in kB       6.35428    24.18146     6.83418     0.00000     0.00000    17.14659
  largest force 178.9 meV/Å
point 2
DAV:  18    -0.116252950835E+04   -0.55184E-06   -0.49459E-06 30120   0.334E-02
   1 F= -.11625295E+04 E0= -.11625295E+04  d E =0.000000E+00
  in kB       7.77393    20.65280     9.05682     0.00000     0.00000    14.90553
  largest force 120.8 meV/Å
point 3
DAV:  22    -0.116249798311E+04    0.82544E-06   -0.13314E-06 23355   0.300E-02
   1 F= -.11624980E+04 E0= -.11624980E+04  d E =0.000000E+00
  in kB       5.23674    19.69222     5.07522     0.00000     0.00000    14.83253
  largest force 154.2 meV/Å
point 4
DAV:  26    -0.116252951116E+04   -0.68938E-06   -0.42301E-06 26295   0.920E-03
   1 F= -.11625295E+04 E0= -.11625295E+04  d E =0.000000E+00
  in kB       7.73626    20.62403     9.02838     0.00000     0.00000    14.90186
  largest force 121.2 meV/Å
point 5
DAV:  18    -0.116254017803E+04   -0.49319E-06   -0.24366E-06 26325   0.162E-02
   1 F= -.11625402E+04 E0= -.11625402E+04  d E =0.000000E+00
  in kB       6.51742    21.67238     7.13727     0.00000     0.00000    15.59018
  largest force 66.6 meV/Å
point 6
DAV:  16    -0.116254292049E+04    0.93307E-06   -0.49603E-06 27390   0.159E-02
   1 F= -.11625429E+04 E0= -.11625429E+04  d E =0.000000E+00
  in kB       6.53038    21.37865     7.35341     0.00000     0.00000    15.60232
  largest force 25.9 meV/Å
point 7
DAV:  14    -0.116254349681E+04    0.25233E-06   -0.34067E-06 26250   0.849E-03
   1 F= -.11625435E+04 E0= -.11625435E+04  d E =0.000000E+00
  in kB       6.72091    21.27230     7.60788     0.00000     0.00000    15.50775
  largest force 8.2 meV/Å
point 8
DAV:  14    -0.116254360711E+04   -0.49738E-07   -0.75240E-07 21600   0.645E-03
   1 F= -.11625436E+04 E0= -.11625436E+04  d E =0.000000E+00
  in kB       6.54551    21.28381     7.43063     0.00000     0.00000    15.52363
  largest force 2.9 meV/Å
point 9
DAV:  14    -0.116254362152E+04   -0.13635E-06   -0.54314E-07 21600   0.466E-03
   1 F= -.11625436E+04 E0= -.11625436E+04  d E =0.000000E+00
  in kB       6.64150    21.28974     7.46348     0.00000     0.00000    15.54865
  largest force 5.9 meV/Å
point 10
DAV:  14    -0.116254362338E+04    0.20867E-07   -0.29192E-07 21555   0.406E-03
   1 F= -.11625436E+04 E0= -.11625436E+04  d E =0.000000E+00
  in kB       6.59973    21.30557     7.44691     0.00000     0.00000    15.54893
  largest force 1.9 meV/Å
point 11
DAV:  14    -0.116254362346E+04   -0.88476E-08   -0.64400E-08 21555   0.146E-03
   1 F= -.11625436E+04 E0= -.11625436E+04  d E =0.000000E+00
  in kB       6.59714    21.30388     7.44459     0.00000     0.00000    15.54879
  largest force 1.6 meV/Å
```

The last point's cell, positions and forces are:

```
  volume of cell :      805.63
      direct lattice vectors                 reciprocal lattice vectors
    -0.107922000  0.000000000  7.194799600     0.002085308 -0.000000000  0.139020557
     9.154306700 -0.000000000 -0.137314600     0.109262786 -0.000000000  0.001638942
     0.000000000 12.234632900  0.000000000     0.000000000  0.081735186  0.000000000

 POSITION                                       TOTAL-FORCE (eV/Angst)
 -----------------------------------------------------------------------------------
      4.52880      2.05636      2.51167        -0.000070      0.000275      0.000200
      9.08249     11.17381      4.25399        -0.000045      0.000595      0.000188
      4.47484     10.17828      6.10907        -0.000070     -0.000275      0.000200
      9.13645      1.06082      0.65659        -0.000045     -0.000595      0.000188
      6.33223      3.50029      4.16147        -0.000103      0.000183      0.000403
      2.70405      9.74702      3.90508         0.000223     -0.000429     -0.000995
      6.38619      8.73434      0.56407        -0.000103     -0.000183      0.000403
      2.75801      2.48761      0.30768         0.000223      0.000429     -0.000995
      4.56305     11.62014      1.40053         0.000411      0.000219      0.000413
     -0.07866      2.03813      5.34899        -0.000029     -0.000110      0.000053
      4.50909      0.61449      4.99793         0.000411     -0.000219      0.000413
     -0.02470     10.19650      1.75159        -0.000029      0.000110      0.000053
      1.72094      6.52151      3.34318         0.000658     -0.000191      0.000236
      7.25249      0.56926      2.80274         0.000195      0.000380     -0.000027
      1.81151      0.56107      2.90423        -0.000220     -0.000186     -0.000011
      7.34878      6.54343      3.22917        -0.000352     -0.000459     -0.000226
      1.66698      5.71312      6.94058         0.000658      0.000191      0.000236
      7.19853     11.66537      6.40014         0.000195     -0.000380     -0.000027
      1.75755     11.67357      6.50163        -0.000220      0.000186     -0.000011
      7.29482      5.69120      6.82657        -0.000352      0.000459     -0.000226
      2.70580      3.48393      4.19955         0.000282      0.000035      0.000236
      6.30009      9.76578      3.86509         0.000050      0.000047     -0.000415
      2.75976      8.75071      0.60215         0.000282     -0.000035      0.000236
      6.35405      2.46885      0.26769         0.000050     -0.000047     -0.000415
      9.06373      8.56957      5.60520         0.000436      0.000501      0.000061
      4.49657      7.11941      5.30445        -0.000473      0.000334     -0.000185
      9.11769      3.66506      2.00780         0.000436     -0.000501      0.000061
      4.55053      5.11522      1.70705        -0.000473     -0.000334     -0.000185
     -0.07022      4.81966      4.89277        -0.000806     -0.001407     -0.000011
      4.55192      7.82280      2.56645        -0.000159      0.000623      0.000079
     -0.01626      7.41497      1.29537        -0.000806      0.001407     -0.000011
      4.49796      4.41183      6.16385        -0.000159     -0.000623      0.000079
 -----------------------------------------------------------------------------------
    total drift:                                0.007139     -0.000000     -0.016035
```

Strain 3 is ε₃ = 2%, ε₆ = 3%.

```
point 1
DAV:  22    -0.116257363854E+04   -0.15567E-05   -0.73024E-06 26895   0.391E-02
   1 F= -.11625736E+04 E0= -.11625736E+04  d E =0.000000E+00
  in kB      -9.24795    -6.24376   -21.10425   -10.37796     0.00000     0.00000
  largest force 167.3 meV/Å
point 2
DAV:  22    -0.116259688452E+04    0.15658E-06   -0.86378E-06 28980   0.373E-02
   1 F= -.11625969E+04 E0= -.11625969E+04  d E =0.000000E+00
  in kB      -8.98782   -10.68801   -15.09666    -5.55784     0.00000     0.00000
  largest force 149.1 meV/Å
point 3
DAV:  21    -0.116262181917E+04   -0.56415E-06   -0.15111E-05 30210   0.329E-02
   1 F= -.11626218E+04 E0= -.11626218E+04  d E =0.000000E+00
  in kB     -10.79827   -10.78133   -18.03713    -6.10370     0.00000     0.00000
  largest force 70.2 meV/Å
point 4
DAV:  20    -0.116262423323E+04    0.11365E-06   -0.23742E-06 22410   0.436E-02
   1 F= -.11626242E+04 E0= -.11626242E+04  d E =0.000000E+00
  in kB     -12.02561   -10.16577   -21.03306    -6.74066     0.00000     0.00000
  largest force 81.3 meV/Å
point 5
DAV:  17    -0.116263578217E+04   -0.10745E-05   -0.14118E-05 28965   0.261E-02
   1 F= -.11626358E+04 E0= -.11626358E+04  d E =0.000000E+00
  in kB     -10.75374   -10.41781   -18.84734    -6.58334     0.00000     0.00000
  largest force 20.3 meV/Å
point 6
DAV:  14    -0.116263600299E+04    0.41648E-07   -0.12639E-05 31065   0.135E-02
   1 F= -.11626360E+04 E0= -.11626360E+04  d E =0.000000E+00
  in kB     -11.16964   -10.70087   -18.91585    -6.31654     0.00000     0.00000
  largest force 19.3 meV/Å
point 7
DAV:  14    -0.116263626735E+04    0.52329E-06   -0.48216E-07 19785   0.121E-02
   1 F= -.11626363E+04 E0= -.11626363E+04  d E =0.000000E+00
  in kB     -11.09760   -10.63955   -18.99485    -6.43679     0.00000     0.00000
  largest force 3.9 meV/Å
point 8
DAV:  22    -0.116263628572E+04   -0.10878E-05   -0.77710E-06 28770   0.288E-02
   1 F= -.11626363E+04 E0= -.11626363E+04  d E =0.000000E+00
  in kB     -11.28718   -10.82949   -19.18141    -6.43689     0.00000     0.00000
  largest force 4.5 meV/Å
point 9
DAV:  14    -0.116263625481E+04    0.76444E-06   -0.39285E-07 19800   0.845E-03
   1 F= -.11626363E+04 E0= -.11626363E+04  d E =0.000000E+00
  in kB     -11.02909   -10.62500   -18.95586    -6.41773     0.00000     0.00000
  largest force 6.1 meV/Å
point 10
DAV:  14    -0.116263624036E+04    0.18717E-06   -0.40919E-07 19800   0.224E-02
   1 F= -.11626362E+04 E0= -.11626362E+04  d E =0.000000E+00
  in kB     -11.04092   -10.60768   -18.97384    -6.43038     0.00000     0.00000
  largest force 12.5 meV/Å
point 11
DAV:  14    -0.116263628221E+04    0.40539E-06   -0.45544E-07 19785   0.144E-02
   1 F= -.11626363E+04 E0= -.11626363E+04  d E =0.000000E+00
  in kB     -11.14163   -10.70017   -19.05342    -6.43923     0.00000     0.00000
  largest force 8.4 meV/Å
point 12
DAV:  14    -0.116263608932E+04   -0.20507E-06   -0.59448E-07 19770   0.796E-03
   1 F= -.11626361E+04 E0= -.11626361E+04  d E =0.000000E+00
  in kB     -11.11604   -10.63192   -18.97173    -6.43836     0.00000     0.00000
  largest force 19.1 meV/Å
point 13
DAV:  22    -0.116263628576E+04   -0.11721E-05   -0.77512E-06 28800   0.286E-02
   1 F= -.11626363E+04 E0= -.11626363E+04  d E =0.000000E+00
  in kB     -11.28708   -10.82936   -19.18124    -6.43689     0.00000     0.00000
  largest force 4.5 meV/Å
point 14
DAV:  14    -0.116263626556E+04   -0.84838E-07   -0.14886E-07 19800   0.225E-03
   1 F= -.11626363E+04 E0= -.11626363E+04  d E =0.000000E+00
  in kB     -11.13019   -10.67206   -19.02746    -6.43657     0.00000     0.00000
  largest force 4.6 meV/Å
point 15
DAV:  14    -0.116263626615E+04   -0.35623E-07   -0.66201E-08 19800   0.150E-03
   1 F= -.11626363E+04 E0= -.11626363E+04  d E =0.000000E+00
  in kB     -11.12715   -10.66882   -19.02398    -6.43660     0.00000     0.00000
  largest force 4.6 meV/Å
```

The last point's cell, positions and forces are:

```
  volume of cell :      838.52
      direct lattice vectors                 reciprocal lattice vectors
     0.000000000  0.000000000  7.338695600     0.000000000  0.000000000  0.136263998
     9.154306700  0.137314600  0.000000000     0.109262786 -0.001638942  0.000000000
     0.187264800 12.484319300  0.000000000    -0.001201778  0.080118509  0.000000000

 POSITION                                       TOTAL-FORCE (eV/Angst)
 -----------------------------------------------------------------------------------
      4.63351      2.15765      2.64170        -0.000025     -0.000015     -0.000141
      0.21721     11.37889      4.47568        -0.000395      0.000694      0.000826
      4.70807     10.46398      6.31105         0.000025      0.000015     -0.000141
      9.12436      1.24275      0.80633         0.000395     -0.000694      0.000826
      6.39276      3.69413      4.35357         0.000970      0.000236      0.000315
      2.96855     10.01597      4.01692         0.004595     -0.000073     -0.000203
      6.53271      9.01843      0.65559         0.000951     -0.000614     -0.000179
      2.83021      2.54969      0.38071         0.000344     -0.000238     -0.000155
      4.77427     11.94598      1.48464         0.000446      0.000491      0.000023
      0.03297      2.11150      5.47907        -0.000533      0.000662      0.001511
      4.56730      0.67565      5.15399        -0.000446     -0.000491      0.000023
      9.30860     10.51014      1.80972         0.000533     -0.000662      0.001511
      1.84990      6.70108      3.40374         0.000574     -0.000943     -0.000750
      7.32986      0.70275      3.01725         0.001339      0.000320      0.000942
      1.82269      0.62071      2.96877        -0.000205      0.000277      0.001323
      7.50226      6.79685      3.38798         0.001297      0.000318      0.000372
      1.83931      5.82479      7.05733        -0.001297     -0.000318      0.000372
      7.51888     12.00092      6.63812         0.000205     -0.000277      0.001323
      2.01171     11.91889      6.68660        -0.001339     -0.000320      0.000942
      7.49167      5.92056      7.07309        -0.000574      0.000943     -0.000750
      2.80886      3.60320      4.32494        -0.000951      0.000614     -0.000179
      6.51136     10.07195      4.05006        -0.000344      0.000238     -0.000155
      2.94881      8.92750      0.68422        -0.000970     -0.000236      0.000315
      6.37302      2.60567      0.34758        -0.004595      0.000073     -0.000203
      0.17230      8.76439      5.88994        -0.000087      0.002061     -0.002820
      4.67685      7.31566      5.46003         0.001716     -0.001951      0.002025
      9.16927      3.85725      2.22059         0.000087     -0.002061     -0.002820
      4.66472      5.30597      1.79068        -0.001716      0.001951      0.002025
      0.08067      4.92635      4.95801        -0.001004      0.000022     -0.001972
      4.75810      8.05027      2.70864        -0.000896      0.002776     -0.001115
      9.26090      7.69529      1.28866         0.001004     -0.000022     -0.001972
      4.58347      4.57136      6.37799         0.000896     -0.002776     -0.001115
 -----------------------------------------------------------------------------------
    total drift:                               -0.000000     -0.000000     -0.018116
```

Strain 3 reversed is ε₃ = −2%, ε₆ = −3%.

```
point 1
DAV:  22    -0.116256469100E+04   -0.14392E-05   -0.13748E-05 32025   0.102E-02
   1 F= -.11625647E+04 E0= -.11625647E+04  d E =0.000000E+00
  in kB       9.96419     6.82531    23.50081    11.37314     0.00000     0.00000
  largest force 207.5 meV/Å
point 2
DAV:  21    -0.116262956355E+04   -0.20798E-06   -0.95057E-07 20160   0.108E-02
   1 F= -.11626296E+04 E0= -.11626296E+04  d E =0.000000E+00
  in kB       7.91337     6.53846    13.61155     6.45866     0.00000     0.00000
  largest force 74.2 meV/Å
point 3
DAV:  25    -0.116262956328E+04   -0.10925E-05   -0.11681E-05 31650   0.998E-03
   1 F= -.11626296E+04 E0= -.11626296E+04  d E =0.000000E+00
  in kB       8.02674     6.64829    13.72197     6.45305     0.00000     0.00000
  largest force 72.6 meV/Å
point 4
DAV:  20    -0.116263452927E+04    0.12215E-05   -0.13690E-06 20115   0.119E-02
   1 F= -.11626345E+04 E0= -.11626345E+04  d E =0.000000E+00
  in kB       8.34063     6.89951    15.00748     7.31940     0.00000     0.00000
  largest force 40.3 meV/Å
point 5
DAV:  16    -0.116263841068E+04   -0.12873E-05   -0.86050E-07 20415   0.127E-02
   1 F= -.11626384E+04 E0= -.11626384E+04  d E =0.000000E+00
  in kB       8.93702     6.95243    15.45468     7.16878     0.00000     0.00000
  largest force 16.9 meV/Å
point 6
DAV:  14    -0.116263847978E+04    0.17916E-06   -0.13579E-06 20055   0.953E-03
   1 F= -.11626385E+04 E0= -.11626385E+04  d E =0.000000E+00
  in kB       8.73648     6.80508    15.21868     7.06428     0.00000     0.00000
  largest force 11.5 meV/Å
point 7
DAV:  14    -0.116263855715E+04   -0.11746E-06   -0.14959E-06 19800   0.465E-03
   1 F= -.11626386E+04 E0= -.11626386E+04  d E =0.000000E+00
  in kB       8.69251     6.77476    15.19080     7.05181     0.00000     0.00000
  largest force 4.9 meV/Å
point 8
DAV:  14    -0.116263845873E+04   -0.15841E-06   -0.10785E-06 19845   0.583E-03
   1 F= -.11626385E+04 E0= -.11626385E+04  d E =0.000000E+00
  in kB       8.77184     6.84633    15.28438     7.02699     0.00000     0.00000
  largest force 7.2 meV/Å
point 9
DAV:  14    -0.116263856458E+04    0.28347E-07   -0.47740E-07 19800   0.540E-03
   1 F= -.11626386E+04 E0= -.11626386E+04  d E =0.000000E+00
  in kB       8.74081     6.81157    15.24118     7.06558     0.00000     0.00000
  largest force 4.2 meV/Å
point 10
DAV:  26    -0.116263866167E+04    0.10186E-05   -0.11715E-06 20250   0.162E-02
   1 F= -.11626387E+04 E0= -.11626387E+04  d E =0.000000E+00
  in kB       9.20076     7.20959    15.64536     7.05353     0.00000     0.00000
  largest force 10.7 meV/Å
point 11
DAV:  14    -0.116263840762E+04   -0.84317E-06   -0.15420E-06 20805   0.652E-03
   1 F= -.11626384E+04 E0= -.11626384E+04  d E =0.000000E+00
  in kB       8.95247     6.91639    15.44075     7.06831     0.00000     0.00000
  largest force 13.2 meV/Å
point 12
DAV:  14    -0.116263852071E+04    0.96043E-07   -0.89160E-07 19800   0.572E-03
   1 F= -.11626385E+04 E0= -.11626385E+04  d E =0.000000E+00
  in kB       8.79050     6.81612    15.32394     7.07736     0.00000     0.00000
  largest force 7.7 meV/Å
point 13
DAV:  14    -0.116263854745E+04    0.48225E-07   -0.35480E-07 19800   0.381E-03
   1 F= -.11626385E+04 E0= -.11626385E+04  d E =0.000000E+00
  in kB       8.80090     6.82381    15.27671     7.07703     0.00000     0.00000
  largest force 5.5 meV/Å
point 14
DAV:  23    -0.116263854511E+04   -0.89119E-06   -0.15424E-05 38490   0.907E-03
   1 F= -.11626385E+04 E0= -.11626385E+04  d E =0.000000E+00
  in kB       8.76990     6.78842    15.25313     7.08000     0.00000     0.00000
  largest force 6.2 meV/Å
point 15
DAV:  14    -0.116263856276E+04   -0.11671E-06   -0.74612E-07 19800   0.556E-03
   1 F= -.11626386E+04 E0= -.11626386E+04  d E =0.000000E+00
  in kB       8.71742     6.82624    15.26599     7.08486     0.00000     0.00000
  largest force 5.6 meV/Å
point 16
DAV:  14    -0.116263856235E+04    0.39901E-07   -0.87435E-08 19800   0.159E-03
   1 F= -.11626386E+04 E0= -.11626386E+04  d E =0.000000E+00
  in kB       8.71261     6.82155    15.26169     7.08481     0.00000     0.00000
  largest force 4.6 meV/Å
```

The last point's cell, positions and forces are:

```
  volume of cell :      805.63
      direct lattice vectors                 reciprocal lattice vectors
     0.000000000  0.000000000  7.050903600     0.000000000  0.000000000  0.141825794
     9.154306700 -0.137314600 -0.000000000     0.109262786  0.001638942 -0.000000000
    -0.187264800 12.484319300  0.000000000     0.001201778  0.080118509 -0.000000000

 POSITION                                       TOTAL-FORCE (eV/Angst)
 -----------------------------------------------------------------------------------
      4.50629      2.01595      2.52393        -0.000060      0.000843     -0.000366
      8.92266     11.27727      4.30859        -0.000281      0.001024      0.000545
      4.46075     10.33105      6.04938         0.000060     -0.000843     -0.000366
      0.04438      1.06973      0.78314         0.000281     -0.001024      0.000545
      6.36172      3.44050      4.12301         0.000670     -0.001217      0.000954
      2.63154      9.89445      3.87661        -0.002503     -0.003826      0.000588
      6.25765      8.82608      0.62985         0.000487     -0.001605      0.001921
      2.73947      2.50427      0.32229        -0.000179      0.003407      0.000399
      4.37057     11.78990      1.45011        -0.000452      0.000906      0.002934
      9.10020      1.93159      5.23376        -0.000421      0.001624     -0.001854
      4.59647      0.55711      4.97556         0.000452     -0.000906      0.002934
     -0.13316     10.41541      1.70830         0.000421     -0.001624     -0.001854
      1.66277      6.62103      3.31998        -0.004374      0.000152     -0.001292
      7.28200      0.45492      2.83208         0.000191     -0.000169     -0.000101
      1.86945      0.53327      2.90211         0.000482      0.001015     -0.001119
      7.29286      6.52544      3.32617         0.001979      0.000312     -0.000088
      1.67418      5.82157      6.85162        -0.001979     -0.000312     -0.000088
      7.09759     11.81373      6.42756        -0.000482     -0.001015     -0.001119
      1.68504     11.89209      6.35753        -0.000191      0.000169     -0.000101
      7.30427      5.72598      6.84543         0.004374     -0.000152     -0.001292
      2.70939      3.52093      4.15530        -0.000487      0.001605      0.001921
      6.22757      9.84273      3.84774         0.000179     -0.003407      0.000399
      2.60532      8.90651      0.59756        -0.000670      0.001217      0.000954
      6.33550      2.45256      0.35115         0.002503      0.003826      0.000588
      8.99746      8.62209      5.59933         0.000345     -0.001104     -0.001435
      4.47990      7.19040      5.28352        -0.000205      0.000790     -0.003849
     -0.03042      3.72491      2.07388        -0.000345      0.001104     -0.001435
      4.48714      5.15661      1.75807         0.000205     -0.000790     -0.003849
      9.06985      4.72182      4.83212        -0.000380     -0.002231      0.001540
      4.41226      7.88556      2.55086        -0.000552      0.002242      0.001222
     -0.10280      7.62518      1.30667         0.000380      0.002231      0.001540
      4.55479      4.46144      6.07631         0.000552     -0.002242      0.001222
 -----------------------------------------------------------------------------------
    total drift:                               -0.000000      0.000000     -0.012043
```

### From the stresses to their changes

With a finite basis, VASP's normal stresses carry an offset, which its energies don't, and which falls as one over the volume. It can be read from any strain that changes the volume, provided that both its cells settled and stayed in the same state. Between the two signs, Simpson's rule gives the work per volume as (σ₊ + 4σ₀ + σ₋)·ε/3, and the excess of that over the rise in energy per volume, divided by the change in relative volume, is the offset.

| strain | work (MPa) | rise in energy (MPa) | change in relative volume | offset (GPa) |
| --- | --- | --- | --- | --- |
| 1 | 6.56 | -2.54 | 0.040 | 0.227 |
| 2 | 6.52 | -1.29 | 0.040 | 0.195 |
| 3 | 8.58 | 0.45 | 0.040 | 0.203 |

Their median, 0.203 GPa, times the unstrained volume over the cell's own, is taken off every normal stress from here on. The values span 0.032 GPa. That leaves the unstrained cell with a stress of 0.050 0.033 0.049 0.000 0.000 0.000 GPa.

Strain 1. Less the offset, the relaxed stress is 1.833 0.846 1.023 0.671 0.000 0.000 GPa, and the opposite strain's -2.029 -0.811 -0.962 -0.832 0.000 0.000. Half their difference is 1.931 0.828 0.993 0.751 0.000 0.000 GPa. From the first points, with the atoms clamped, it is 2.420 0.875 1.230 1.313 0.000 0.000 GPa. The atoms relaxed away from where the strain put them. Taking half the difference between the two signs, the root mean square and the largest shift of each element are, in mÅ: Ge 33.1 and 47.0; Lu 46.1 and 103.0; Au 58.5 and 70.0.

Strain 2. Less the offset, the relaxed stress is 0.745 2.144 0.813 0.000 1.436 0.000 GPa, and the opposite strain's -0.867 -2.338 -0.952 0.000 -1.555 0.000. Half their difference is 0.806 2.241 0.882 0.000 1.495 0.000 GPa. From the first points, with the atoms clamped, it is 0.633 2.357 0.693 0.000 1.658 0.000 GPa. The atoms relaxed away from where the strain put them. Taking half the difference between the two signs, the root mean square and the largest shift of each element are, in mÅ: Ge 18.2 and 22.0; Lu 18.2 and 28.9; Au 22.2 and 22.8.

Strain 3. Less the offset, the relaxed stress is 0.913 0.868 1.703 0.000 0.000 0.644 GPa, and the opposite strain's -1.079 -0.890 -1.734 0.000 0.000 -0.708. Half their difference is 0.996 0.879 1.718 0.000 0.000 0.676 GPa. From the first points, with the atoms clamped, it is 0.965 0.658 2.234 0.000 0.000 1.088 GPa. The atoms relaxed away from where the strain put them. Taking half the difference between the two signs, the root mean square and the largest shift of each element are, in mÅ: Ge 46.4 and 56.5; Lu 36.0 and 57.7; Au 55.5 and 61.1.

### Checks

The energies give a second estimate of each strain's stiffness, ε·Cε/|ε|², which owes nothing to the stresses. It can be much noisier, since the number of plane waves changes in steps with the cell, and so is only a check against gross errors. The sag is the work done on a cell, by the trapezoid rule, less its rise in energy, as a mean over the two signs. It is near zero if the response is linear, and large if the atoms or electrons fell into another state.

| strain | stiffness from the stresses (GPa) | from the energies (GPa) | mean sag (meV/atom) | largest shift of an atom (mÅ) | largest stress that the fit misses (GPa) |
| --- | --- | --- | --- | --- | --- |
| 1 | 47.0 | 46.4 | 0.064 | 106.4 | 0.011 |
| 2 | 69.0 | 69.4 | -0.042 | 29.5 | 0.011 |
| 3 | 42.0 | 42.3 | -0.023 | 67.3 | 0.002 |

To test the strain's size, strain 3 was repeated at half of it.

For ε₃ = 1%, ε₆ = 1.5%, the points were:

```
point 1
DAV:  26    -0.116272558907E+04   -0.44086E-06   -0.22840E-06 21975   0.548E-03
   1 F= -.11627256E+04 E0= -.11627256E+04  d E =0.000000E+00
  in kB      -1.98527    -0.31785    -8.25155    -5.31867     0.00000     0.00000
  largest force 93.9 meV/Å
point 2
DAV:  22    -0.116273305982E+04    0.45775E-06   -0.24277E-06 21150   0.737E-03
   1 F= -.11627331E+04 E0= -.11627331E+04  d E =0.000000E+00
  in kB      -6.12092    -6.49340    -9.35664    -2.85300     0.00000     0.00000
  largest force 74.3 meV/Å
point 3
DAV:  16    -0.116273948180E+04    0.53010E-06   -0.13154E-05 33345   0.249E-02
   1 F= -.11627395E+04 E0= -.11627395E+04  d E =0.000000E+00
  in kB      -7.14180    -6.59293   -10.71872    -3.13719     0.00000     0.00000
  largest force 53.8 meV/Å
point 4
DAV:  14    -0.116274046082E+04    0.33830E-06   -0.10834E-05 29925   0.206E-02
   1 F= -.11627405E+04 E0= -.11627405E+04  d E =0.000000E+00
  in kB      -7.11556    -6.73613   -11.16358    -3.39518     0.00000     0.00000
  largest force 37.2 meV/Å
point 5
DAV:  14    -0.116274105070E+04   -0.53956E-06   -0.41214E-06 24360   0.143E-02
   1 F= -.11627411E+04 E0= -.11627411E+04  d E =0.000000E+00
  in kB      -7.00504    -6.68353   -10.98261    -3.33423     0.00000     0.00000
  largest force 9.2 meV/Å
point 6
DAV:  14    -0.116274102329E+04   -0.31840E-07   -0.26708E-06 22650   0.834E-03
   1 F= -.11627410E+04 E0= -.11627410E+04  d E =0.000000E+00
  in kB      -7.01361    -6.60370   -10.85342    -3.30561     0.00000     0.00000
  largest force 7.4 meV/Å
point 7
DAV:  14    -0.116274108208E+04   -0.11237E-06   -0.45851E-07 19800   0.472E-03
   1 F= -.11627411E+04 E0= -.11627411E+04  d E =0.000000E+00
  in kB      -7.06373    -6.63940   -10.94389    -3.33208     0.00000     0.00000
  largest force 4.0 meV/Å
point 8
DAV:  14    -0.116274113514E+04   -0.15958E-06   -0.59329E-07 19755   0.383E-03
   1 F= -.11627411E+04 E0= -.11627411E+04  d E =0.000000E+00
  in kB      -7.03523    -6.64884   -10.97464    -3.32900     0.00000     0.00000
  largest force 2.7 meV/Å
point 9
DAV:  40    -0.116274119254E+04   -0.15256E-06   -0.88246E-07 19815   0.397E-03
   1 F= -.11627412E+04 E0= -.11627412E+04  d E =0.000000E+00
  in kB      -4.14039    -3.75197    -8.08386    -3.33508     0.00000     0.00000
  largest force 5.9 meV/Å
point 10
DAV:  29    -0.116274111707E+04   -0.96930E-06   -0.10135E-05 27825   0.185E-02
   1 F= -.11627411E+04 E0= -.11627411E+04  d E =0.000000E+00
  in kB      -4.23279    -3.85490    -8.16843    -3.32344     0.00000     0.00000
  largest force 4.9 meV/Å
point 11
DAV:  14    -0.116274103671E+04    0.31252E-06   -0.96671E-07 19815   0.534E-03
   1 F= -.11627410E+04 E0= -.11627410E+04  d E =0.000000E+00
  in kB      -7.07771    -6.68064   -10.91981    -3.34925     0.00000     0.00000
  largest force 10.0 meV/Å
point 12
DAV:  14    -0.116274109836E+04   -0.22390E-06   -0.39107E-07 19800   0.639E-03
   1 F= -.11627411E+04 E0= -.11627411E+04  d E =0.000000E+00
  in kB      -6.99642    -6.63780   -10.88794    -3.33049     0.00000     0.00000
  largest force 6.8 meV/Å
point 13
DAV:  29    -0.116274111711E+04   -0.59698E-06   -0.97980E-06 27720   0.171E-02
   1 F= -.11627411E+04 E0= -.11627411E+04  d E =0.000000E+00
  in kB      -4.28413    -3.90656    -8.21960    -3.32345     0.00000     0.00000
  largest force 5.0 meV/Å
point 14
DAV:  14    -0.116274113369E+04   -0.21225E-06   -0.27196E-07 19800   0.368E-03
   1 F= -.11627411E+04 E0= -.11627411E+04  d E =0.000000E+00
  in kB      -7.02303    -6.63797   -10.96188    -3.32908     0.00000     0.00000
  largest force 2.8 meV/Å
point 15
DAV:  14    -0.116274113497E+04    0.17026E-07   -0.44429E-08 19800   0.127E-03
   1 F= -.11627411E+04 E0= -.11627411E+04  d E =0.000000E+00
  in kB      -7.04189    -6.65679   -10.98169    -3.32898     0.00000     0.00000
  largest force 2.6 meV/Å
```

For ε₃ = −1%, ε₆ = −1.5%, the points were:

```
point 1
DAV:  28    -0.116272720307E+04   -0.35253E-06   -0.14153E-05 31785   0.102E-02
   1 F= -.11627272E+04 E0= -.11627272E+04  d E =0.000000E+00
  in kB       3.32333     1.98186    10.06843     5.54639     0.00000     0.00000
  largest force 97.5 meV/Å
point 2
DAV:  16    -0.116274374627E+04   -0.13144E-05   -0.15954E-05 35835   0.109E-02
   1 F= -.11627437E+04 E0= -.11627437E+04  d E =0.000000E+00
  in kB       2.64563     2.02594     6.05078     3.34074     0.00000     0.00000
  largest force 23.9 meV/Å
point 3
DAV:  15    -0.116274472510E+04   -0.10832E-05   -0.10156E-05 34005   0.103E-02
   1 F= -.11627447E+04 E0= -.11627447E+04  d E =0.000000E+00
  in kB       2.45651     1.74983     6.08145     3.49424     0.00000     0.00000
  largest force 15.3 meV/Å
point 4
DAV:  11    -0.116274482160E+04    0.14062E-05   -0.14019E-05 29550   0.312E-02
   1 F= -.11627448E+04 E0= -.11627448E+04  d E =0.000000E+00
  in kB       2.75667     2.06211     6.50527     3.44479     0.00000     0.00000
  largest force 10.0 meV/Å
point 5
DAV:  14    -0.116274487818E+04   -0.31156E-06   -0.15971E-06 20595   0.721E-03
   1 F= -.11627449E+04 E0= -.11627449E+04  d E =0.000000E+00
  in kB       2.74596     2.10148     6.36573     3.48383     0.00000     0.00000
  largest force 8.3 meV/Å
point 6
DAV:  26    -0.116274504290E+04    0.25457E-06   -0.28459E-06 24255   0.330E-02
   1 F= -.11627450E+04 E0= -.11627450E+04  d E =0.000000E+00
  in kB       0.40215    -0.26590     3.99480     3.47625     0.00000     0.00000
  largest force 13.5 meV/Å
point 7
DAV:  14    -0.116274454848E+04    0.37695E-06   -0.13158E-06 20100   0.713E-03
   1 F= -.11627445E+04 E0= -.11627445E+04  d E =0.000000E+00
  in kB       2.93943     2.15598     6.71776     3.37810     0.00000     0.00000
  largest force 18.8 meV/Å
point 8
DAV:  14    -0.116274485813E+04   -0.10739E-07   -0.14420E-06 20235   0.728E-03
   1 F= -.11627449E+04 E0= -.11627449E+04  d E =0.000000E+00
  in kB       2.78971     2.15195     6.51741     3.44838     0.00000     0.00000
  largest force 8.5 meV/Å
point 9
DAV:  14    -0.116274491357E+04    0.57509E-07   -0.45948E-07 19800   0.461E-03
   1 F= -.11627449E+04 E0= -.11627449E+04  d E =0.000000E+00
  in kB       2.76136     2.09208     6.42094     3.44625     0.00000     0.00000
  largest force 6.4 meV/Å
point 10
DAV:  14    -0.116274494366E+04   -0.19273E-06   -0.52624E-07 19800   0.486E-03
   1 F= -.11627449E+04 E0= -.11627449E+04  d E =0.000000E+00
  in kB       2.72997     2.10573     6.40047     3.44951     0.00000     0.00000
  largest force 3.6 meV/Å
point 11
DAV:  14    -0.116274494385E+04    0.20198E-07   -0.62476E-08 19800   0.141E-03
   1 F= -.11627449E+04 E0= -.11627449E+04  d E =0.000000E+00
  in kB       2.70074     2.07736     6.37169     3.44949     0.00000     0.00000
  largest force 3.7 meV/Å
```

Less the offset, the relaxed stress is 0.503 0.464 0.897 0.000 0.000 0.333 GPa, and the opposite strain's -0.475 -0.413 -0.842 0.000 0.000 -0.345. Half their difference is 0.489 0.439 0.870 0.000 0.000 0.339 GPa. Doubled, that is 0.978 0.877 1.739 0.000 0.000 0.678 GPa, against the whole strain's 0.996 0.879 1.718 0.000 0.000 0.676. The difference has a part of 0.0007 GPa that is common to the three normal stresses, and at most 0.0203 GPa besides. The first is read as noise in the pressure, which any strain would have, and over a normal strain of 2% it is 0.04 GPa in a constant. The second holds noise as well as any curvature, and over the whole strain's smallest component, 2%, it is 1.02 GPa.

### The tensor

A least-squares fit of a tensor with the crystal's symmetry to all these stresses has 3 to spare. It leaves at most 0.56 GPa unexplained in a constant, and a standard deviation of 0.47 GPa. With the atoms relaxed it is, in GPa:

```
    96.5     40.9     49.7      0.0      0.0      0.0
    40.9    112.1     44.0      0.0      0.0      0.0
    49.7     44.0     85.9      0.0      0.0      0.0
     0.0      0.0      0.0     25.0      0.0      0.0
     0.0      0.0      0.0      0.0     49.8      0.0
     0.0      0.0      0.0      0.0      0.0     22.5
```

With the atoms clamped it is:

```
   121.0     37.7     54.9      0.0      0.0      0.0
    37.7    117.9     33.8      0.0      0.0      0.0
    54.9     33.8    111.7      0.0      0.0      0.0
     0.0      0.0      0.0     43.8      0.0      0.0
     0.0      0.0      0.0      0.0     55.3      0.0
     0.0      0.0      0.0      0.0      0.0     36.3
```

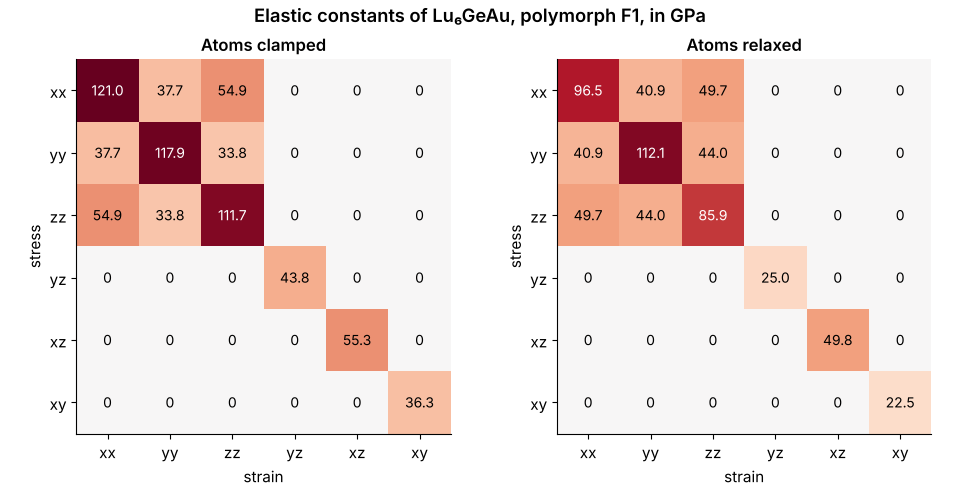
The elastic constants of polymorph F1 in GPa, with the atoms carried along by the strain (left) and after they relax (right). The atoms' own relaxation lowers the six diagonal constants by 5 to 43%.

The error bar of a constant is taken as the root of the summed squares of the fit's scatter and the change with the size of the strain, which is √(0.47² + 1.02²) = 1.12 GPa. A constant with an index of 1, 2 or 3 also has the noise in the pressure, which makes √(1.12² + 0.04²) = 1.12 GPa. It covers those alone, as far as the runs here test them. It leaves out the k-mesh, which wasn't tested, the cutoff, the Fourier grids, the limit on forces, the stress left in the unstrained cell, the functional's error and the effect of temperature.

A crystal is mechanically stable if every strain costs energy, which needs all six eigenvalues to be positive in Kelvin's form, where each shear's row and column is multiplied by √2. They are 40.4, 45.1, 50.1, 65.8, 99.7 and 188.3 GPa. It is mechanically stable, since the tensor's least eigenvalue is 40.4 GPa, for a strain in the proportions ε₁ = −0.75, ε₂ = −0.19, ε₃ = 1. This tests uniform strains only. The atoms relax within each strained cell's own size and symmetry, so an unstable vibration need not show.

A strain moves atoms by up to 0.11 Å, and one pair of cells lies 0.06 meV per atom below what a linear response would give, so the softer constants may depend on the strain's size.

### A polycrystal's moduli

The compliance is the tensor's inverse. In 1/TPa it is:

```
   15.35    -2.64    -7.53     0.00     0.00     0.00
   -2.64    11.63    -4.43     0.00     0.00     0.00
   -7.53    -4.43    18.27     0.00     0.00     0.00
    0.00     0.00     0.00    39.94     0.00     0.00
    0.00     0.00     0.00     0.00    20.06     0.00
    0.00     0.00     0.00     0.00     0.00    44.37
```

Voigt's bound gives every grain the same strain. With A = C₁₁ + C₂₂ + C₃₃ = 294.5, B = C₁₂ + C₁₃ + C₂₃ = 134.6 and D = C₄₄ + C₅₅ + C₆₆ = 97.4 GPa, the bulk modulus is (A + 2B)/9 = 62.6 GPa and the shear modulus (A − B + 3D)/15 = 30.1 GPa. Reuss's bound gives every grain the same stress. The same sums of the compliance are A′ = 45.25, B′ = -14.60 and D′ = 104.38 per TPa, so the bulk modulus is 1/(A′ + 2B′) = 62.3 GPa and the shear modulus 15/(4A′ − 4B′ + 3D′) = 27.1 GPa.

Hill's means of the two bounds are K = 62.5 GPa and G = 28.6 GPa. Young's modulus is then 9KG/(3K + G) = 74.5 GPa, and Poisson's ratio (3K − 2G)/(6K + 2G) = 0.301. The universal index of anisotropy comes from the ratios of the bounds, as 5 × 30.143/27.147 + 62.634/62.324 − 6 = 0.56, where an isotropic solid has 0.

Pugh's ratio K/G is 2.18. The larger it is, the more easily the crystal shears for its resistance to compression.

### How it depends on direction

Written with four indices, C_ijkl is the entry of Voigt's matrix, and S_ijkl is that of the compliance above, halved for each of its two pairs of indices that is a shear. Along a unit vector n, Young's modulus is 1/(S_ijkl n_i n_j n_k n_l), and the linear compressibility, by which a pressure shortens that direction, is S_ijkk n_i n_j. The shear modulus and Poisson's ratio also depend on a second direction at right angles, so the table has their ranges. The squares of the three sound speeds are the eigenvalues of C_ijkl n_j n_l over the density. The directions are those of the conventional cell.

| direction | Young's modulus (GPa) | linear compressibility (1/TPa) | shear modulus (GPa) | Poisson's ratio | sound speeds (km/s) |
| --- | --- | --- | --- | --- | --- |
| [1 0 0] | 65.1 | 5.18 | 22.5 to 49.8 | 0.17 to 0.49 | 1.45, 2.16, 3.01 |
| [0 1 0] | 86.0 | 4.56 | 22.5 to 25.0 | 0.23 to 0.38 | 1.45, 1.53, 3.24 |
| [0 0 1] | 54.7 | 6.31 | 25.0 to 49.8 | 0.24 to 0.41 | 1.53, 2.16, 2.84 |
| [1 1 0] | 63.8 | 4.78 | 30.0 to 30.3 | 0.34 to 0.35 | 1.69, 1.78, 3.05 |
| [1 0 1] | 103.0 | 5.61 | 21.2 to 23.4 | 0.08 to 0.34 | 1.44, 1.48, 3.36 |
| [0 1 1] | 74.0 | 4.99 | 25.6 to 26.1 | 0.29 to 0.34 | 1.57, 1.66, 3.13 |
| [1 1 1] | 69.5 | 5.05 | 22.6 to 35.6 | 0.16 to 0.49 | 1.47, 1.86, 3.10 |

Over all directions, given as Cartesian unit vectors, Young's modulus runs from 54.7 GPa along (0.00, 0.00, 1.00) to 104.4 GPa along (0.74, 0.00, 0.67), and the linear compressibility runs from 4.56 per TPa along (0.00, 1.00, 0.00) to 6.31 per TPa along (0.00, 0.00, 1.00). The shear modulus runs from 20.5 to 49.8 GPa, and Poisson's ratio from 0.04 to 0.50.

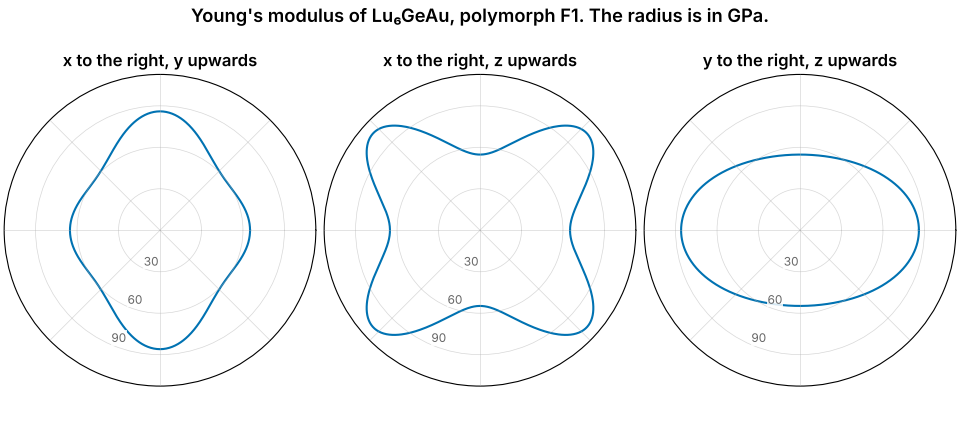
Young's modulus of polymorph F1 along each direction in the three Cartesian planes. An isotropic solid would give three equal circles. Over all directions, in these planes or not, it runs from 54.7 to 104.4 GPa.

### Sound and the Debye temperature

With the standard atomic masses, the cell's 5277.59 u in 822.26 Å³ make a density ρ of 10.658 g/cm³. In a polycrystal the longitudinal speed is √((K + 4G/3)/ρ) = 3.073 km/s and the transverse √(G/ρ) = 1.639 km/s. With these as v_l and v_t, Debye's mean speed is v = [(2/v_t³ + 1/v_l³)/3]^(−1/3) = 1.831 km/s. Averaging the single crystal's own 1/v³ over directions gives 1.812 km/s instead. With 32 atoms in the cell, Debye's wave number is k_D = (6π² N/V)^(1/3) = 1.3209 per Å, and the Debye temperature is ħ k_D v/k_B = 185 K. It governs the lattice's heat capacity at low temperatures, and ignores the optical branches.

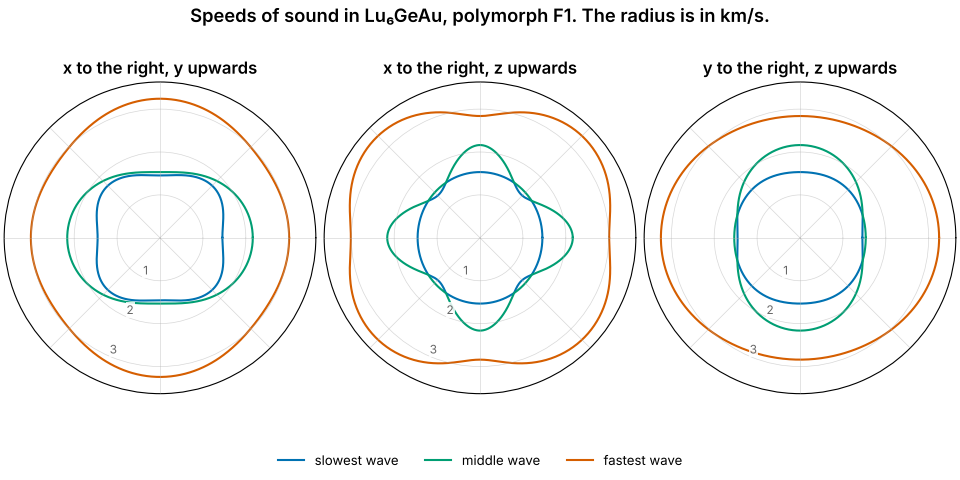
The phase speeds of the three sound waves of polymorph F1 along each direction in the three Cartesian planes. In these planes the slowest falls to 1.39 km/s, and the fastest reaches 3.36 km/s.

For error bars, the working above was repeated on 1,000 tensors. In each, every independent constant was shifted by a Gaussian draw with a standard deviation of 1.12 GPa. The noise in the pressure, 0.04 GPa, was drawn once for all the constants whose indices are both at most 3, and separately for each that has one such index. Half the range that holds the middle 68% of the results gives K = 62.5 ± 0.5 GPa, G = 28.6 ± 0.5 GPa, a Young's modulus of 74.5 ± 1.0 GPa, a Poisson's ratio of 0.301 ± 0.003, a longitudinal speed of 3.07 ± 0.01 km/s, a transverse speed of 1.64 ± 0.01 km/s and a Debye temperature of 185 ± 1 K. These leave out the uncertainty of Hill's mean itself, which the bounds put within ±0.2 GPa for K and ±1.5 GPa for G.

### Films

A film that is held to a substrate has an equal strain e in its plane and no stress on its faces. Its energy per volume is M e², where M is the plane's biaxial modulus, and its strain along the normal is proportional to e. The tensor gives these for the low-index planes:

| plane | biaxial modulus (GPa) | normal strain over e | energy at a misfit of 2% (meV/atom) |
| --- | --- | --- | --- |
| (1 0 0) | 100.5 | -0.94 | 6.4 |
| (0 1 0) | 108.8 | -0.76 | 7.0 |
| (0 0 1) | 94.0 | -1.09 | 6.0 |
| (1 1 0) | 87.8 | -1.03 | 5.6 |
| (1 0 1) | 137.4 | -0.59 | 8.8 |
| (0 1 1) | 95.0 | -1.03 | 6.1 |
| (1 1 1) | 120.6 | -0.73 | 7.7 |

### How far to trust it

These are the constants of a perfect crystal at 0 K without vibrations. Warming usually softens a crystal, and pores soften a polycrystal much more. No error bar here covers the functional's own error.

## Vibrations at the zone centre, in DFT: polymorph F1 of Lu6GeAu

Polymorph F1 of Lu6GeAu has several orderings, and each that is calculated stands for those nearest to it. At 300 K, ordering F1-1 (Pmc2_1) stands for 87% and ordering F1-9 (P1) stands for 12% of the polymorph.

### Ordering F1-1 (Pmc2_1)

#### The relaxed cell

Frequencies are curvatures of the energy at its minimum, and a low one moves a lot with a small error in the structure. So the cell and the atoms were relaxed again with the settings that give the forces: r²SCAN+rVV10 in our DFT code, with projector-augmented waves up to 500 eV and a mesh of 5×4×3 k-points through Γ. All the runs here are without spin polarisation or spin–orbit coupling, so what follows holds for the unpolarised crystal only. Our DFT code's steps follow, between which the energy can also shift slightly as the basis follows the cell. The aim was forces under 0.004 eV/Å and stresses under 0.01 GPa.

| Step | Energy above the lowest (meV/atom) | Largest force component (eV/Å) | Pressure (GPa) |
| --- | --- | --- | --- |
| 1 | 0.429 | 0.0265 | -0.580 |
| 2 | 0.374 | 0.0725 | 0.310 |
| 3 | 0.108 | 0.0358 | 0.036 |
| 4 | 0.003 | 0.0067 | -0.002 |
| 5 | 0.001 | 0.0050 | -0.004 |
| 6 | 0.000 | 0.0006 | -0.001 |

The volume went from 25.677 to 25.453 Å³ per atom. The total energy at rest is -13238.9376 eV per atom, which compares only with runs of the same build and settings. The space group is Pmc2_1 and the point group mm2. The primitive cell that it returned, averaged over that symmetry, has these vectors, as rows in Å. They fix the Cartesian axes x, y and z of every tensor below:

```
 0.0000   0.0000   7.1716
 9.1283   0.0000   0.0000
 0.0000  12.4420   0.0000
```

The conventional cell, to whose axes a, b and c the modes' labels refer, is:

```
 9.1283   0.0000   0.0000
 0.0000  12.4420   0.0000
 0.0000   0.0000   7.1716
```

| Atom | Fractional coordinates in the primitive cell |
| --- | --- |
| Ge1 | 0.35891 0.50000 0.16705 |
| Ge2 | 0.61031 0.00000 0.91258 |
| Ge3 | 0.85891 0.50000 0.83295 |
| Ge4 | 0.11031 0.00000 0.08742 |
| Lu1 | 0.58948 0.69807 0.28528 |
| Lu2 | 0.54861 0.30463 0.79742 |
| Lu3 | 0.08948 0.69807 0.71472 |
| Lu4 | 0.04861 0.30463 0.20258 |
| Lu5 | 0.20378 0.50000 0.95046 |
| Lu6 | 0.74426 0.00000 0.16717 |
| Lu7 | 0.70378 0.50000 0.04954 |
| Lu8 | 0.24426 0.00000 0.83283 |
| Lu9 | 0.46726 0.19236 0.53343 |
| Lu10 | 0.40684 0.79801 0.04621 |
| Lu11 | 0.40684 0.20199 0.04621 |
| Lu12 | 0.46726 0.80764 0.53343 |
| Lu13 | 0.96726 0.19236 0.46657 |
| Lu14 | 0.90684 0.79801 0.95379 |
| Lu15 | 0.90684 0.20199 0.95379 |
| Lu16 | 0.96726 0.80764 0.46657 |
| Lu17 | 0.58948 0.30193 0.28528 |
| Lu18 | 0.54861 0.69537 0.79742 |
| Lu19 | 0.08948 0.30193 0.71472 |
| Lu20 | 0.04861 0.69537 0.20258 |
| Lu21 | 0.79825 0.00000 0.70135 |
| Lu22 | 0.74692 0.50000 0.58166 |
| Lu23 | 0.29825 0.00000 0.29865 |
| Lu24 | 0.24692 0.50000 0.41834 |
| Au1 | 0.68083 0.00000 0.39175 |
| Au2 | 0.36535 0.50000 0.63788 |
| Au3 | 0.18083 0.00000 0.60825 |
| Au4 | 0.86535 0.50000 0.36212 |

On the 5×4×3 k-mesh, r²SCAN+rVV10 gives this structure no gap. The levels are filled as a metal's, with a Gaussian smearing of 0.1 eV, and the frequencies can depend on both that width and the mesh. The response to an electric field wasn't calculated, as that is done here only for gaps above 0.3 eV.

#### Displaced cells and force constants

Each atom that symmetry doesn't relate to an earlier one was moved by 0.015 Å, in as many directions as its site's symmetry needs, and in both senses unless symmetry turns one into the other. That takes 56 cells, where there would be 192 without symmetry. Our DFT code returned these energies in eV (at zero smearing) and forces along x, y and z in eV/Å, with the shifts in Å:

```
at rest; energy -423646.003220
Ge1 0.00000 0.00028 0.00021
Ge2 0.00000 -0.00004 0.00046
Ge3 0.00000 -0.00028 0.00021
Ge4 0.00000 0.00004 0.00046
Lu1 -0.00011 0.00010 -0.00002
Lu2 -0.00015 0.00005 0.00015
Lu3 -0.00011 -0.00010 -0.00002
Lu4 -0.00015 -0.00005 0.00015
Lu5 0.00000 0.00003 -0.00034
Lu6 0.00000 0.00008 0.00017
Lu7 0.00000 -0.00003 -0.00034
Lu8 0.00000 -0.00008 0.00017
Lu9 0.00049 -0.00042 0.00007
Lu10 0.00012 -0.00003 -0.00040
Lu11 -0.00012 -0.00003 -0.00040
Lu12 -0.00049 -0.00042 0.00007
Lu13 0.00049 0.00042 0.00007
Lu14 0.00012 0.00003 -0.00040
Lu15 -0.00012 0.00003 -0.00040
Lu16 -0.00049 0.00042 0.00007
Lu17 0.00011 0.00010 -0.00002
Lu18 0.00015 0.00005 0.00015
Lu19 0.00011 -0.00010 -0.00002
Lu20 0.00015 -0.00005 0.00015
Lu21 0.00000 0.00020 0.00009
Lu22 0.00000 -0.00014 0.00055
Lu23 0.00000 -0.00020 0.00009
Lu24 0.00000 0.00014 0.00055
Au1 0.00000 -0.00057 -0.00038
Au2 0.00000 -0.00014 -0.00035
Au3 0.00000 0.00057 -0.00038
Au4 0.00000 0.00014 -0.00035

Ge1 moved by 0.01180 0.00000 0.00927; energy -423646.002386
Ge1 -0.07385 -0.00507 -0.07977
Ge2 -0.00016 -0.00008 0.00095
Ge3 0.00039 -0.00059 0.00061
Ge4 -0.00215 0.00041 0.00066
Lu1 0.02321 0.01726 0.01987
Lu2 -0.00068 -0.00014 -0.00058
Lu3 0.00032 -0.00033 0.00005
Lu4 0.02016 -0.00605 0.02993
Lu5 -0.00102 0.00609 0.00287
Lu6 0.00384 -0.00048 0.00148
Lu7 -0.00039 -0.00802 0.01846
Lu8 0.00027 -0.00016 0.00053
Lu9 0.00075 -0.00040 0.00063
Lu10 0.00575 -0.00303 0.00219
Lu11 0.00617 0.00338 -0.00246
Lu12 -0.00018 -0.00014 -0.00022
Lu13 0.00019 -0.00077 -0.00035
Lu14 0.00061 -0.00020 0.00055
Lu15 0.00058 0.00113 0.00199
Lu16 -0.00086 0.00063 0.00111
Lu17 0.00588 -0.00530 -0.00439
Lu18 0.00009 -0.00082 0.00052
Lu19 -0.00015 -0.00043 0.00011
Lu20 0.00324 0.00198 0.00090
Lu21 0.00031 0.00016 0.00002
Lu22 0.00015 0.00060 0.00023
Lu23 0.00238 -0.00013 -0.00097
Lu24 0.00426 0.00136 0.00193
Au1 0.00136 -0.00028 -0.00032
Au2 -0.00017 -0.00046 -0.00043
Au3 0.00075 0.00044 -0.00067
Au4 -0.00103 -0.00057 0.00458

Ge1 moved by -0.01180 0.00000 -0.00927; energy -423646.002445
Ge1 0.07388 0.00499 0.08011
Ge2 0.00016 -0.00003 -0.00002
Ge3 -0.00040 0.00004 -0.00017
Ge4 0.00215 -0.00034 0.00027
Lu1 -0.02229 -0.01593 -0.01884
Lu2 0.00037 0.00021 0.00085
Lu3 -0.00054 0.00014 -0.00008
Lu4 -0.02185 0.00637 -0.03150
Lu5 0.00109 -0.00611 -0.00350
Lu6 -0.00384 0.00068 -0.00111
Lu7 0.00029 0.00760 -0.01864
Lu8 -0.00027 -0.00001 -0.00021
Lu9 0.00023 -0.00045 -0.00047
Lu10 -0.00505 0.00266 -0.00296
Lu11 -0.00672 -0.00364 0.00180
Lu12 -0.00081 -0.00072 0.00037
Lu13 0.00079 0.00161 0.00050
Lu14 -0.00039 0.00030 -0.00132
Lu15 -0.00082 -0.00107 -0.00281
Lu16 -0.00010 0.00020 -0.00096
Lu17 -0.00555 0.00549 0.00431
Lu18 0.00021 0.00090 -0.00025
Lu19 0.00037 0.00026 -0.00014
Lu20 -0.00296 -0.00209 -0.00048
Lu21 -0.00030 0.00025 0.00015
Lu22 -0.00016 -0.00088 0.00089
Lu23 -0.00237 -0.00030 0.00113
Lu24 -0.00426 -0.00102 -0.00081
Au1 -0.00133 -0.00086 -0.00045
Au2 0.00018 0.00018 -0.00028
Au3 -0.00076 0.00072 -0.00008
Au4 0.00102 0.00084 -0.00529

Ge1 moved by 0.00000 0.01500 0.00000; energy -423646.002425
Ge1 0.00000 -0.08819 -0.00816
Ge2 0.00000 0.00090 -0.00032
Ge3 0.00000 -0.00104 0.00070
Ge4 0.00000 0.00073 0.00063
Lu1 0.01408 0.01070 0.01167
Lu2 0.00096 0.00286 -0.00107
Lu3 0.00026 -0.00108 -0.00029
Lu4 -0.00302 0.00073 -0.00501
Lu5 0.00000 0.03121 0.01194
Lu6 0.00000 -0.00101 0.00086
Lu7 0.00000 0.00931 -0.01504
Lu8 0.00000 -0.00079 0.00036
Lu9 -0.00033 0.00077 0.00004
Lu10 -0.00317 0.00372 -0.00200
Lu11 0.00317 0.00372 -0.00200
Lu12 0.00033 0.00077 0.00004
Lu13 0.00039 0.00093 -0.00054
Lu14 -0.00127 0.00155 0.00112
Lu15 0.00127 0.00155 0.00112
Lu16 -0.00039 0.00093 -0.00054
Lu17 -0.01408 0.01070 0.01167
Lu18 -0.00096 0.00286 -0.00107
Lu19 -0.00026 -0.00108 -0.00029
Lu20 0.00302 0.00073 -0.00501
Lu21 0.00000 0.00003 0.00073
Lu22 0.00000 0.00070 0.00072
Lu23 0.00000 0.00193 -0.00008
Lu24 0.00000 0.00319 0.00075
Au1 0.00000 -0.00078 -0.00054
Au2 0.00000 0.00020 0.00046
Au3 0.00000 0.00072 -0.00087
Au4 0.00000 0.00253 0.00001

Ge1 moved by 0.00000 -0.01500 0.00000; energy -423646.002680
Ge1 0.00000 0.08986 0.00812
Ge2 0.00000 -0.00097 0.00127
Ge3 0.00000 0.00051 -0.00031
Ge4 0.00000 -0.00064 0.00030
Lu1 -0.01392 -0.01040 -0.01134
Lu2 -0.00132 -0.00279 0.00136
Lu3 -0.00046 0.00087 0.00025
Lu4 0.00277 -0.00082 0.00530
Lu5 0.00000 -0.03294 -0.01345
Lu6 0.00000 0.00118 -0.00052
Lu7 0.00000 -0.00948 0.01501
Lu8 0.00000 0.00060 -0.00002
Lu9 0.00128 -0.00161 0.00010
Lu10 0.00367 -0.00380 0.00124
Lu11 -0.00367 -0.00380 0.00124
Lu12 -0.00128 -0.00161 0.00010
Lu13 0.00058 -0.00009 0.00066
Lu14 0.00151 -0.00149 -0.00189
Lu15 -0.00151 -0.00149 -0.00189
Lu16 -0.00058 -0.00009 0.00066
Lu17 0.01392 -0.01040 -0.01134
Lu18 0.00132 -0.00279 0.00136
Lu19 0.00046 0.00087 0.00025
Lu20 -0.00277 -0.00082 0.00530
Lu21 0.00000 0.00037 -0.00056
Lu22 0.00000 -0.00098 0.00040
Lu23 0.00000 -0.00234 0.00027
Lu24 0.00000 -0.00226 0.00015
Au1 0.00000 -0.00034 -0.00024
Au2 0.00000 -0.00047 -0.00115
Au3 0.00000 0.00043 0.00012
Au4 0.00000 -0.00227 -0.00073

Ge2 moved by 0.01180 0.00000 0.00927; energy -423646.002283
Ge1 -0.00017 -0.00020 0.00070
Ge2 -0.07156 -0.00107 -0.08717
Ge3 -0.00214 -0.00038 0.00043
Ge4 0.00113 0.00054 0.00491
Lu1 0.00044 -0.00075 -0.00076
Lu2 0.00500 -0.00181 -0.00046
Lu3 0.00034 0.00087 0.00135
Lu4 0.00004 0.00054 0.00001
Lu5 0.00331 -0.00020 0.00022
Lu6 0.00448 -0.00078 0.00176
Lu7 0.00172 0.00040 -0.00089
Lu8 -0.00318 0.00799 0.02907
Lu9 0.00085 -0.00112 0.00051
Lu10 0.01943 -0.01347 0.01342
Lu11 0.00569 0.00611 -0.00404
Lu12 -0.00043 0.00077 0.00012
Lu13 0.00117 0.00073 -0.00019
Lu14 0.00194 -0.00233 -0.00211
Lu15 0.02742 0.01025 0.03241
Lu16 -0.00051 0.00037 0.00015
Lu17 -0.00015 0.00021 0.00062
Lu18 0.00552 0.00094 0.00141
Lu19 0.00110 -0.00193 0.00270
Lu20 0.00071 -0.00059 0.00102
Lu21 -0.00174 -0.00658 0.00457
Lu22 0.00027 -0.00059 0.00000
Lu23 -0.00061 -0.00111 0.00091
Lu24 0.00004 0.00035 0.00094
Au1 0.00017 -0.00052 -0.00045
Au2 -0.00100 0.00036 -0.00037
Au3 0.00062 0.00271 -0.00057
Au4 0.00009 0.00028 -0.00020

Ge2 moved by -0.01180 0.00000 -0.00927; energy -423646.002505
Ge1 0.00016 0.00078 -0.00027
Ge2 0.07104 0.00024 0.08830
Ge3 0.00216 -0.00018 0.00004
Ge4 -0.00114 -0.00050 -0.00394
Lu1 -0.00067 0.00094 0.00072
Lu2 -0.00506 0.00174 0.00061
Lu3 -0.00054 -0.00106 -0.00142
Lu4 -0.00033 -0.00063 0.00028
Lu5 -0.00334 0.00026 -0.00095
Lu6 -0.00447 0.00103 -0.00147
Lu7 -0.00173 -0.00049 0.00024
Lu8 0.00340 -0.00857 -0.02953
Lu9 0.00014 0.00027 -0.00035
Lu10 -0.02016 0.01450 -0.01501
Lu11 -0.00598 -0.00612 0.00324
Lu12 -0.00053 -0.00161 0.00004
Lu13 -0.00018 0.00013 0.00032
Lu14 -0.00161 0.00238 0.00106
Lu15 -0.02612 -0.00959 -0.03135
Lu16 -0.00048 0.00048 -0.00002
Lu17 0.00036 -0.00002 -0.00067
Lu18 -0.00568 -0.00113 -0.00115
Lu19 -0.00090 0.00173 -0.00273
Lu20 -0.00040 0.00047 -0.00074
Lu21 0.00165 0.00684 -0.00443
Lu22 -0.00026 0.00029 0.00110
Lu23 0.00063 0.00068 -0.00070
Lu24 -0.00005 -0.00006 0.00017
Au1 -0.00019 -0.00064 -0.00031
Au2 0.00099 -0.00068 -0.00034
Au3 -0.00062 -0.00151 -0.00023
Au4 -0.00009 0.00000 -0.00050

Ge2 moved by 0.00000 0.01500 0.00000; energy -423646.002710
Ge1 0.00000 0.00123 0.00018
Ge2 0.00000 -0.07547 -0.00045
Ge3 0.00000 0.00040 -0.00039
Ge4 0.00000 0.00282 -0.00039
Lu1 -0.00127 0.00142 -0.00002
Lu2 -0.00253 0.00295 0.00089
Lu3 0.00136 0.00209 -0.00219
Lu4 -0.00012 0.00049 0.00033
Lu5 0.00000 0.00080 0.00000
Lu6 0.00000 -0.00089 0.00112
Lu7 0.00000 0.00190 0.00043
Lu8 0.00000 0.00625 0.01694
Lu9 0.00021 0.00080 0.00132
Lu10 -0.01326 0.00915 -0.01166
Lu11 0.01326 0.00915 -0.01166
Lu12 -0.00021 0.00080 0.00132
Lu13 -0.00018 0.00020 0.00088
Lu14 -0.00328 0.00164 0.00705
Lu15 0.00328 0.00164 0.00705
Lu16 0.00018 0.00020 0.00088
Lu17 0.00127 0.00142 -0.00002
Lu18 0.00253 0.00295 0.00089
Lu19 -0.00136 0.00209 -0.00219
Lu20 0.00012 0.00049 0.00033
Lu21 0.00000 0.02332 -0.00762
Lu22 0.00000 -0.00030 0.00038
Lu23 0.00000 0.00209 -0.00176
Lu24 0.00000 -0.00022 0.00023
Au1 0.00000 0.00034 -0.00026
Au2 0.00000 -0.00028 0.00058
Au3 0.00000 0.00004 -0.00211
Au4 0.00000 0.00048 -0.00008

Ge2 moved by 0.00000 -0.01500 0.00000; energy -423646.002611
Ge1 0.00000 -0.00064 0.00026
Ge2 0.00000 0.07596 0.00166
Ge3 0.00000 -0.00097 0.00083
Ge4 0.00000 -0.00280 0.00128
Lu1 0.00099 -0.00119 -0.00001
Lu2 0.00244 -0.00289 -0.00067
Lu3 -0.00154 -0.00229 0.00215
Lu4 -0.00018 -0.00060 0.00002
Lu5 0.00000 -0.00071 -0.00069
Lu6 0.00000 0.00152 -0.00061
Lu7 0.00000 -0.00193 -0.00113
Lu8 0.00000 -0.00633 -0.01696
Lu9 0.00077 -0.00164 -0.00119
Lu10 0.01295 -0.00905 0.01048
Lu11 -0.01295 -0.00905 0.01048
Lu12 -0.00077 -0.00164 -0.00119
Lu13 0.00117 0.00064 -0.00071
Lu14 0.00348 -0.00160 -0.00787
Lu15 -0.00348 -0.00160 -0.00787
Lu16 -0.00117 0.00064 -0.00071
Lu17 -0.00099 -0.00119 -0.00001
Lu18 -0.00244 -0.00289 -0.00067
Lu19 0.00154 -0.00229 0.00215
Lu20 0.00018 -0.00060 0.00002
Lu21 0.00000 -0.02431 0.00861
Lu22 0.00000 0.00002 0.00072
Lu23 0.00000 -0.00247 0.00190
Lu24 0.00000 0.00050 0.00087
Au1 0.00000 -0.00150 -0.00054
Au2 0.00000 -0.00001 -0.00128
Au3 0.00000 0.00108 0.00134
Au4 0.00000 -0.00018 -0.00063

Lu1 moved by 0.00000 0.00000 0.01500; energy -423646.002601
Ge1 0.01482 0.01155 0.01223
Ge2 -0.00088 -0.00005 0.00039
Ge3 -0.00004 -0.00002 0.00037
Ge4 -0.00082 0.00220 0.00379
Lu1 0.00399 -0.00709 -0.08589
Lu2 -0.00045 -0.00068 0.00052
Lu3 0.00009 0.00009 0.00037
Lu4 0.00163 0.00028 0.00162
Lu5 0.00055 0.00028 0.00089
Lu6 0.00513 -0.00211 0.00222
Lu7 -0.00263 -0.00163 -0.00246
Lu8 0.00025 -0.00039 -0.00008
Lu9 0.00043 -0.00058 -0.00062
Lu10 -0.00252 0.00385 0.00413
Lu11 0.00042 -0.00016 0.00094
Lu12 -0.00305 -0.00630 -0.00051
Lu13 -0.00034 0.00146 -0.00078
Lu14 -0.00089 0.00273 -0.00122
Lu15 0.00031 -0.00067 0.00094
Lu16 0.00196 0.00606 0.00485
Lu17 -0.00122 -0.00281 -0.00210
Lu18 0.00076 -0.00099 0.00055
Lu19 -0.00001 -0.00007 -0.00026
Lu20 -0.00030 -0.00721 0.01781
Lu21 -0.00024 0.00076 0.00009
Lu22 0.00063 -0.00015 0.00161
Lu23 -0.00793 -0.00071 0.00572
Lu24 0.00666 -0.00787 0.01153
Au1 0.00154 -0.00009 0.00261
Au2 0.00049 -0.00086 -0.00025
Au3 0.00054 0.00054 0.00036
Au4 -0.01887 0.01065 0.02060

Lu1 moved by 0.00000 0.00000 -0.01500; energy -423646.002557
Ge1 -0.01532 -0.01147 -0.01204
Ge2 0.00088 -0.00004 0.00054
Ge3 0.00004 -0.00056 0.00006
Ge4 0.00087 -0.00213 -0.00284
Lu1 -0.00296 0.00710 0.08473
Lu2 0.00015 0.00078 -0.00024
Lu3 -0.00031 -0.00029 -0.00043
Lu4 -0.00201 -0.00042 -0.00136
Lu5 -0.00056 -0.00027 -0.00157
Lu6 -0.00519 0.00232 -0.00186
Lu7 0.00267 0.00161 0.00173
Lu8 -0.00027 0.00021 0.00042
Lu9 0.00055 -0.00028 0.00075
Lu10 0.00276 -0.00384 -0.00494
Lu11 -0.00066 0.00008 -0.00176
Lu12 0.00205 0.00540 0.00072
Lu13 0.00130 -0.00064 0.00088
Lu14 0.00112 -0.00267 0.00042
Lu15 -0.00054 0.00074 -0.00174
Lu16 -0.00289 -0.00511 -0.00446
Lu17 0.00148 0.00305 0.00207
Lu18 -0.00045 0.00109 -0.00027
Lu19 0.00024 -0.00013 0.00020
Lu20 0.00068 0.00676 -0.01688
Lu21 0.00022 -0.00035 0.00008
Lu22 -0.00063 -0.00010 -0.00054
Lu23 0.00818 0.00034 -0.00568
Lu24 -0.00681 0.00836 -0.01056
Au1 -0.00144 -0.00095 -0.00344
Au2 -0.00049 0.00057 -0.00044
Au3 -0.00052 0.00062 -0.00111
Au4 0.01786 -0.00979 -0.02044

Lu1 moved by 0.01500 0.00000 0.00000; energy -423646.002434
Ge1 0.01785 0.01399 0.01370
Ge2 0.00018 -0.00117 0.00112
Ge3 0.00011 -0.00064 0.00076
Ge4 0.00089 -0.00138 0.00003
Lu1 -0.09910 -0.00445 0.00336
Lu2 -0.00049 -0.00027 0.00024
Lu3 -0.00007 -0.00026 0.00017
Lu4 0.00051 0.00098 0.00181
Lu5 0.00038 -0.00061 -0.00046
Lu6 0.01765 -0.01117 0.00641
Lu7 0.00345 0.00599 -0.00433
Lu8 0.00041 0.00008 0.00035
Lu9 0.00069 0.00130 -0.00076
Lu10 0.00178 -0.00073 -0.00206
Lu11 0.00035 0.00049 0.00055
Lu12 -0.00007 0.00874 -0.00228
Lu13 0.00466 0.00190 0.00103
Lu14 0.00007 0.00057 -0.00069
Lu15 0.00005 0.00036 -0.00112
Lu16 -0.00140 0.00107 0.00246
Lu17 0.01464 0.00071 0.00127
Lu18 0.00052 -0.00111 0.00019
Lu19 -0.00009 0.00053 0.00010
Lu20 -0.00059 0.00020 0.00041
Lu21 -0.00017 -0.00058 -0.00118
Lu22 -0.00028 -0.00007 0.00009
Lu23 0.01148 -0.00241 -0.01216
Lu24 0.00502 -0.00815 0.00549
Au1 0.00379 0.00313 0.00346
Au2 0.00023 -0.00098 -0.00005
Au3 -0.00018 0.00054 0.00042
Au4 0.01773 -0.00657 -0.01830

Lu1 moved by -0.01500 0.00000 0.00000; energy -423646.002527
Ge1 -0.01834 -0.01401 -0.01386
Ge2 -0.00020 0.00109 -0.00020
Ge3 -0.00010 0.00007 -0.00035
Ge4 -0.00095 0.00151 0.00093
Lu1 0.09916 0.00500 -0.00357
Lu2 0.00019 0.00039 0.00005
Lu3 -0.00014 0.00006 -0.00023
Lu4 -0.00085 -0.00118 -0.00156
Lu5 -0.00037 0.00068 -0.00021
Lu6 -0.01713 0.01090 -0.00573
Lu7 -0.00349 -0.00618 0.00370
Lu8 -0.00043 -0.00025 0.00001
Lu9 0.00032 -0.00216 0.00085
Lu10 -0.00160 0.00071 0.00126
Lu11 -0.00063 -0.00056 -0.00135
Lu12 -0.00097 -0.00960 0.00242
Lu13 -0.00370 -0.00099 -0.00084
Lu14 0.00019 -0.00051 -0.00012
Lu15 -0.00031 -0.00029 0.00030
Lu16 0.00036 -0.00023 -0.00226
Lu17 -0.01498 -0.00058 -0.00144
Lu18 -0.00021 0.00120 0.00008
Lu19 0.00030 -0.00074 -0.00016
Lu20 0.00091 -0.00035 -0.00026
Lu21 0.00016 0.00098 0.00135
Lu22 0.00027 -0.00019 0.00098
Lu23 -0.01104 0.00200 0.01191
Lu24 -0.00502 0.00856 -0.00438
Au1 -0.00312 -0.00383 -0.00404
Au2 -0.00023 0.00069 -0.00065
Au3 0.00019 0.00059 -0.00117
Au4 -0.01825 0.00719 0.01855

Lu1 moved by 0.00000 0.01500 0.00000; energy -423646.002573
Ge1 0.01383 0.01080 0.00910
Ge2 -0.00059 0.00124 -0.00012
Ge3 -0.00007 -0.00127 0.00068
Ge4 -0.00179 0.00226 0.00118
Lu1 -0.00486 -0.08437 -0.00686
Lu2 -0.00025 0.00005 0.00050
Lu3 0.00006 0.00133 -0.00021
Lu4 -0.00077 0.00038 0.00144
Lu5 0.00028 0.00260 0.00013
Lu6 -0.01007 0.00452 -0.00198
Lu7 0.00890 0.00869 -0.00496
Lu8 0.00004 0.00054 -0.00012
Lu9 0.00166 -0.00100 -0.00085
Lu10 -0.00709 0.01456 0.00865
Lu11 0.00182 0.00016 0.00008
Lu12 0.00555 0.02271 -0.00727
Lu13 -0.00043 0.00098 0.00028
Lu14 0.00020 -0.00373 0.00032
Lu15 0.00027 -0.00055 -0.00005
Lu16 0.00155 0.00554 0.00771
Lu17 -0.00050 -0.00227 -0.00297
Lu18 0.00029 0.00115 0.00045
Lu19 0.00075 -0.00001 -0.00006
Lu20 -0.00191 0.00096 -0.00634
Lu21 0.00008 0.00031 0.00056
Lu22 0.00256 -0.00092 -0.00157
Lu23 0.00571 0.00292 -0.00347
Lu24 -0.00538 0.00318 -0.00413
Au1 -0.00048 0.00077 -0.00058
Au2 -0.00171 0.00123 -0.00131
Au3 0.00028 0.00033 -0.00021
Au4 -0.00795 0.00691 0.01199

Lu1 moved by 0.00000 -0.01500 0.00000; energy -423646.002599
Ge1 -0.01413 -0.01031 -0.00902
Ge2 0.00063 -0.00137 0.00107
Ge3 0.00007 0.00069 -0.00025
Ge4 0.00177 -0.00212 -0.00022
Lu1 0.00460 0.08504 0.00733
Lu2 -0.00007 0.00006 -0.00021
Lu3 -0.00026 -0.00155 0.00018
Lu4 0.00044 -0.00055 -0.00117
Lu5 -0.00026 -0.00251 -0.00080
Lu6 0.01020 -0.00434 0.00239
Lu7 -0.00916 -0.00914 0.00445
Lu8 -0.00006 -0.00069 0.00048
Lu9 -0.00065 0.00012 0.00100
Lu10 0.00752 -0.01514 -0.00981
Lu11 -0.00213 -0.00021 -0.00088
Lu12 -0.00625 -0.02292 0.00718
Lu13 0.00141 -0.00012 -0.00018
Lu14 0.00003 0.00383 -0.00117
Lu15 -0.00049 0.00063 -0.00076
Lu16 -0.00252 -0.00465 -0.00745
Lu17 0.00078 0.00248 0.00290
Lu18 0.00003 -0.00105 -0.00017
Lu19 -0.00052 -0.00021 0.00000
Lu20 0.00217 -0.00104 0.00655
Lu21 -0.00011 0.00009 -0.00040
Lu22 -0.00253 0.00063 0.00270
Lu23 -0.00570 -0.00340 0.00365
Lu24 0.00533 -0.00295 0.00518
Au1 0.00066 -0.00186 -0.00018
Au2 0.00168 -0.00155 0.00058
Au3 -0.00030 0.00081 -0.00053
Au4 0.00779 -0.00672 -0.01243

Lu2 moved by 0.00000 0.00000 0.01500; energy -423646.002700
Ge1 -0.00070 -0.00093 -0.00005
Ge2 -0.00114 0.00075 0.00105
Ge3 0.01960 0.00502 0.02610
Ge4 -0.00065 -0.00011 0.00107
Lu1 -0.00002 0.00046 0.00035
Lu2 -0.01191 -0.00809 -0.07843
Lu3 0.00160 -0.00140 0.00148
Lu4 0.00011 -0.00103 -0.00012
Lu5 -0.00054 -0.00251 0.00637
Lu6 0.00055 -0.00023 0.00022
Lu7 -0.00027 0.00286 0.00050
Lu8 0.00348 0.00001 0.00478
Lu9 0.00190 0.00162 -0.00072
Lu10 0.00101 -0.00111 -0.00003
Lu11 0.00049 -0.00626 0.00181
Lu12 -0.00046 0.00055 -0.00052
Lu13 0.00075 0.00121 0.00045
Lu14 -0.00159 0.00061 0.00115
Lu15 -0.00396 0.01162 0.00721
Lu16 -0.00099 -0.00035 -0.00082
Lu17 0.00005 0.00040 0.00038
Lu18 0.00164 -0.00045 -0.00060
Lu19 -0.00026 0.00620 0.01702
Lu20 -0.00072 -0.00107 -0.00092
Lu21 -0.00569 -0.00251 0.00604
Lu22 0.00376 -0.00596 0.00051
Lu23 0.00009 -0.00049 0.00039
Lu24 -0.00080 0.00041 -0.00044
Au1 -0.00036 -0.00015 -0.00040
Au2 -0.00516 0.00213 0.00672
Au3 -0.00011 -0.00088 -0.00057
Au4 0.00030 -0.00030 0.00005

Lu2 moved by 0.00000 0.00000 -0.01500; energy -423646.002567
Ge1 0.00070 0.00150 0.00048
Ge2 0.00117 -0.00082 -0.00016
Ge3 -0.01859 -0.00530 -0.02472
Ge4 0.00064 0.00020 -0.00013
Lu1 -0.00021 -0.00025 -0.00041
Lu2 0.01064 0.00785 0.07853
Lu3 -0.00177 0.00121 -0.00150
Lu4 -0.00041 0.00093 0.00039
Lu5 0.00074 0.00282 -0.00729
Lu6 -0.00053 0.00040 0.00011
Lu7 0.00031 -0.00291 -0.00119
Lu8 -0.00364 -0.00018 -0.00456
Lu9 -0.00089 -0.00234 0.00086
Lu10 -0.00076 0.00106 -0.00078
Lu11 -0.00080 0.00621 -0.00257
Lu12 -0.00052 -0.00138 0.00068
Lu13 0.00024 -0.00029 -0.00030
Lu14 0.00180 -0.00056 -0.00191
Lu15 0.00361 -0.01138 -0.00777
Lu16 0.00002 0.00120 0.00097
Lu17 0.00016 -0.00022 -0.00043
Lu18 -0.00141 0.00051 0.00086
Lu19 0.00041 -0.00670 -0.01768
Lu20 0.00102 0.00094 0.00120
Lu21 0.00559 0.00290 -0.00580
Lu22 -0.00377 0.00566 0.00053
Lu23 -0.00008 0.00008 -0.00020
Lu24 0.00079 -0.00010 0.00155
Au1 0.00035 -0.00101 -0.00036
Au2 0.00536 -0.00266 -0.00747
Au3 0.00011 0.00203 -0.00018
Au4 -0.00030 0.00058 -0.00074

Lu2 moved by 0.01500 0.00000 0.00000; energy -423646.002598
Ge1 -0.00038 0.00142 -0.00016
Ge2 0.00650 -0.00239 0.00005
Ge3 0.01552 0.00268 0.01506
Ge4 0.00047 0.00001 0.00017
Lu1 -0.00044 0.00001 -0.00032
Lu2 -0.07259 0.01319 -0.01138
Lu3 0.00058 0.00051 0.00178
Lu4 0.00050 0.00022 0.00040
Lu5 0.00424 0.00361 -0.00414
Lu6 -0.00076 -0.00002 -0.00018
Lu7 0.00132 0.00272 -0.00086
Lu8 0.00860 -0.00019 0.00839
Lu9 0.00057 0.00233 0.00139
Lu10 0.00049 -0.00184 -0.00047
Lu11 0.00122 -0.00570 0.00257
Lu12 0.00084 -0.00166 0.00027
Lu13 0.00055 0.00051 0.00026
Lu14 0.00330 -0.00048 0.00205
Lu15 -0.00317 -0.00423 -0.00509
Lu16 -0.00053 0.00009 0.00008
Lu17 0.00047 -0.00004 -0.00063
Lu18 0.01477 0.00063 -0.00137
Lu19 -0.00063 -0.00213 0.00049
Lu20 -0.00026 -0.00056 0.00101
Lu21 0.00879 0.00677 -0.00707
Lu22 0.00355 -0.00836 0.00566
Lu23 0.00018 -0.00019 0.00002
Lu24 0.00014 -0.00176 0.00043
Au1 -0.00009 0.00033 -0.00064
Au2 0.00699 -0.00509 -0.00754
Au3 -0.00075 -0.00040 0.00008
Au4 -0.00002 0.00004 -0.00030

Lu2 moved by -0.01500 0.00000 0.00000; energy -423646.002761
Ge1 0.00037 -0.00086 0.00059
Ge2 -0.00702 0.00258 0.00097
Ge3 -0.01511 -0.00311 -0.01391
Ge4 -0.00047 0.00007 0.00077
Lu1 0.00023 0.00019 0.00027
Lu2 0.07177 -0.01279 0.01117
Lu3 -0.00077 -0.00070 -0.00187
Lu4 -0.00081 -0.00033 -0.00012
Lu5 -0.00413 -0.00346 0.00339
Lu6 0.00075 0.00021 0.00050
Lu7 -0.00129 -0.00274 0.00021
Lu8 -0.00885 0.00001 -0.00831
Lu9 0.00043 -0.00312 -0.00125
Lu10 -0.00031 0.00180 -0.00035
Lu11 -0.00143 0.00562 -0.00343
Lu12 -0.00179 0.00086 -0.00010
Lu13 0.00044 0.00036 -0.00011
Lu14 -0.00310 0.00055 -0.00284
Lu15 0.00305 0.00423 0.00429
Lu16 -0.00045 0.00075 0.00004
Lu17 -0.00025 0.00023 0.00058
Lu18 -0.01387 -0.00052 0.00168
Lu19 0.00087 0.00195 -0.00049
Lu20 0.00056 0.00046 -0.00073
Lu21 -0.00910 -0.00656 0.00753
Lu22 -0.00353 0.00796 -0.00449
Lu23 -0.00019 -0.00022 0.00018
Lu24 -0.00016 0.00201 0.00067
Au1 0.00008 -0.00151 -0.00012
Au2 -0.00670 0.00432 0.00655
Au3 0.00072 0.00154 -0.00086
Au4 0.00002 0.00024 -0.00039

Lu2 moved by 0.00000 0.01500 0.00000; energy -423646.002582
Ge1 0.00044 0.00312 -0.00063
Ge2 -0.00183 0.00290 -0.00012
Ge3 0.00516 0.00049 0.00354
Ge4 -0.00071 0.00060 0.00041
Lu1 -0.00045 0.00010 -0.00076
Lu2 0.01278 -0.07652 -0.00759
Lu3 -0.00119 0.00039 -0.00039
Lu4 -0.00043 -0.00019 0.00114
Lu5 0.00307 0.00616 -0.00205
Lu6 -0.00001 0.00025 -0.00041
Lu7 -0.00583 0.00054 -0.00178
Lu8 -0.00373 0.00145 -0.00309
Lu9 0.00622 0.01747 0.00033
Lu10 -0.00124 0.00023 -0.00089
Lu11 -0.00040 0.01708 -0.00187
Lu12 -0.00194 -0.00044 -0.00016
Lu13 0.00093 -0.00035 0.00119
Lu14 0.00073 -0.00063 0.00037
Lu15 -0.00203 0.00786 0.00857
Lu16 -0.00124 -0.00069 -0.00144
Lu17 0.00127 0.00119 -0.00108
Lu18 -0.00048 -0.00294 -0.00035
Lu19 0.00041 0.00090 0.00694
Lu20 -0.00036 0.00050 0.00115
Lu21 0.00428 0.00262 -0.00027
Lu22 -0.00690 0.00959 -0.00506
Lu23 -0.00017 -0.00002 0.00021
Lu24 -0.00117 -0.00012 -0.00007
Au1 0.00010 -0.00068 -0.00121
Au2 -0.00502 0.00906 0.00526
Au3 -0.00083 0.00010 0.00012
Au4 0.00058 -0.00001 -0.00001

Lu2 moved by 0.00000 -0.01500 0.00000; energy -423646.002708
Ge1 -0.00042 -0.00254 0.00104
Ge2 0.00173 -0.00295 0.00108
Ge3 -0.00532 -0.00107 -0.00322
Ge4 0.00071 -0.00049 0.00051
Lu1 0.00021 0.00011 0.00071
Lu2 -0.01320 0.07708 0.00835
Lu3 0.00098 -0.00055 0.00031
Lu4 0.00012 0.00010 -0.00083
Lu5 -0.00296 -0.00601 0.00127
Lu6 0.00004 -0.00009 0.00073
Lu7 0.00591 -0.00039 0.00116
Lu8 0.00380 -0.00164 0.00350
Lu9 -0.00548 -0.01898 -0.00028
Lu10 0.00146 -0.00031 0.00007
Lu11 -0.00010 -0.01651 0.00085
Lu12 0.00098 -0.00039 0.00033
Lu13 0.00004 0.00123 -0.00106
Lu14 -0.00049 0.00066 -0.00114
Lu15 0.00174 -0.00780 -0.00918
Lu16 0.00026 0.00153 0.00156
Lu17 -0.00105 -0.00100 0.00100
Lu18 0.00067 0.00305 0.00061
Lu19 -0.00014 -0.00110 -0.00703
Lu20 0.00066 -0.00061 -0.00085
Lu21 -0.00424 -0.00216 0.00043
Lu22 0.00712 -0.01015 0.00637
Lu23 0.00018 -0.00039 -0.00003
Lu24 0.00117 0.00039 0.00120
Au1 -0.00011 -0.00049 0.00045
Au2 0.00548 -0.00984 -0.00635
Au3 0.00081 0.00102 -0.00088
Au4 -0.00058 0.00031 -0.00069

Lu5 moved by 0.01180 0.00000 0.00927; energy -423646.002652
Ge1 -0.00108 0.00811 0.00336
Ge2 0.00336 0.00017 0.00106
Ge3 -0.00029 0.00885 0.01856
Ge4 0.00173 -0.00044 -0.00009
Lu1 0.00011 0.00058 0.00118
Lu2 0.00079 0.00138 0.00384
Lu3 0.00014 -0.00427 -0.00340
Lu4 0.00052 0.00550 0.00041
Lu5 -0.06187 -0.01796 -0.04990
Lu6 0.00129 0.00007 -0.00025
Lu7 0.00140 -0.00429 0.00142
Lu8 -0.00566 -0.00047 0.00120
Lu9 0.00009 -0.00045 -0.00002
Lu10 0.01933 0.00888 0.00798
Lu11 0.00644 -0.00579 -0.00297
Lu12 -0.00038 -0.00061 0.00011
Lu13 0.00046 0.00035 0.00038
Lu14 0.00308 0.00041 -0.00084
Lu15 0.01359 -0.00370 0.00918
Lu16 0.00015 0.00054 0.00013
Lu17 0.00046 0.00017 0.00031
Lu18 0.00590 -0.00345 0.00497
Lu19 0.00528 0.00980 0.00078
Lu20 0.00151 -0.00374 0.00089
Lu21 0.00101 0.00036 0.00014
Lu22 0.00028 0.00025 0.00124
Lu23 0.00275 0.00017 -0.00019
Lu24 -0.00003 -0.00019 0.00146
Au1 -0.00016 -0.00075 -0.00074
Au2 -0.00026 -0.00002 -0.00024
Au3 0.00035 0.00065 0.00006
Au4 -0.00026 -0.00011 0.00001

Lu5 moved by -0.01180 0.00000 -0.00927; energy -423646.002600
Ge1 0.00103 -0.00756 -0.00301
Ge2 -0.00329 -0.00026 -0.00010
Ge3 0.00039 -0.00972 -0.01854
Ge4 -0.00172 0.00052 0.00104
Lu1 -0.00032 -0.00042 -0.00122
Lu2 -0.00114 -0.00131 -0.00359
Lu3 -0.00036 0.00412 0.00335
Lu4 -0.00087 -0.00555 -0.00018
Lu5 0.06174 0.01817 0.04974
Lu6 -0.00129 0.00008 0.00058
Lu7 -0.00134 0.00432 -0.00219
Lu8 0.00563 0.00032 -0.00083
Lu9 0.00088 -0.00037 0.00017
Lu10 -0.01846 -0.00860 -0.00853
Lu11 -0.00670 0.00574 0.00217
Lu12 -0.00059 -0.00021 0.00003
Lu13 0.00051 0.00050 -0.00024
Lu14 -0.00294 -0.00033 0.00007
Lu15 -0.01439 0.00382 -0.01040
Lu16 -0.00112 0.00030 0.00003
Lu17 -0.00028 0.00002 -0.00034
Lu18 -0.00534 0.00335 -0.00448
Lu19 -0.00513 -0.01020 -0.00080
Lu20 -0.00120 0.00367 -0.00062
Lu21 -0.00103 0.00003 0.00002
Lu22 -0.00028 -0.00054 -0.00013
Lu23 -0.00275 -0.00057 0.00037
Lu24 0.00003 0.00048 -0.00037
Au1 0.00016 -0.00039 -0.00001
Au2 0.00026 -0.00030 -0.00045
Au3 -0.00033 0.00049 -0.00084
Au4 0.00027 0.00039 -0.00071

Lu5 moved by 0.00000 0.01500 0.00000; energy -423646.002544
Ge1 0.00000 0.03318 0.01043
Ge2 0.00000 0.00073 0.00010
Ge3 0.00000 0.00907 0.01259
Ge4 0.00000 0.00196 -0.00025
Lu1 -0.00073 0.00266 0.00026
Lu2 0.00330 0.00610 -0.00244
Lu3 -0.00604 0.00863 0.00154
Lu4 -0.00298 0.00053 -0.00280
Lu5 0.00000 -0.08435 -0.02973
Lu6 0.00000 -0.00167 0.00105
Lu7 0.00000 -0.00164 0.00665
Lu8 0.00000 -0.00088 -0.00035
Lu9 -0.00002 -0.00020 -0.00001
Lu10 0.01044 0.00333 0.00137
Lu11 -0.01044 0.00333 0.00137
Lu12 0.00002 -0.00020 -0.00001
Lu13 0.00026 0.00054 0.00007
Lu14 -0.00075 0.00226 0.00081
Lu15 0.00075 0.00226 0.00081
Lu16 -0.00026 0.00054 0.00007
Lu17 0.00073 0.00266 0.00026
Lu18 -0.00330 0.00610 -0.00244
Lu19 0.00604 0.00863 0.00154
Lu20 0.00298 0.00053 -0.00280
Lu21 0.00000 -0.00095 0.00046
Lu22 0.00000 0.00156 0.00172
Lu23 0.00000 -0.00053 0.00019
Lu24 0.00000 -0.00025 0.00069
Au1 0.00000 -0.00079 -0.00012
Au2 0.00000 -0.00459 0.00102
Au3 0.00000 0.00070 -0.00098
Au4 0.00000 0.00076 -0.00105

Lu5 moved by 0.00000 -0.01500 0.00000; energy -423646.002636
Ge1 0.00000 -0.03098 -0.00934
Ge2 0.00000 -0.00078 0.00084
Ge3 0.00000 -0.00972 -0.01269
Ge4 0.00000 -0.00188 0.00120
Lu1 0.00056 -0.00244 -0.00029
Lu2 -0.00377 -0.00607 0.00289
Lu3 0.00613 -0.00920 -0.00170
Lu4 0.00248 -0.00040 0.00297
Lu5 0.00000 0.08351 0.02876
Lu6 0.00000 0.00186 -0.00074
Lu7 0.00000 0.00151 -0.00729
Lu8 0.00000 0.00063 0.00066
Lu9 0.00100 -0.00062 0.00016
Lu10 -0.01012 -0.00351 -0.00216
Lu11 0.01012 -0.00351 -0.00216
Lu12 -0.00100 -0.00062 0.00016
Lu13 0.00073 0.00031 0.00008
Lu14 0.00097 -0.00221 -0.00154
Lu15 -0.00097 -0.00221 -0.00154
Lu16 -0.00073 0.00031 0.00008
Lu17 -0.00056 -0.00244 -0.00029
Lu18 0.00377 -0.00607 0.00289
Lu19 -0.00613 -0.00920 -0.00170
Lu20 -0.00248 -0.00040 0.00297
Lu21 0.00000 0.00137 -0.00027
Lu22 0.00000 -0.00188 -0.00058
Lu23 0.00000 0.00011 -0.00001
Lu24 0.00000 0.00061 0.00045
Au1 0.00000 -0.00033 -0.00062
Au2 0.00000 0.00434 -0.00175
Au3 0.00000 0.00041 0.00021
Au4 0.00000 -0.00048 0.00032

Lu6 moved by 0.01180 0.00000 0.00927; energy -423646.002601
Ge1 0.00380 0.00070 0.00149
Ge2 0.00446 0.00049 0.00209
Ge3 0.00027 -0.00041 0.00058
Ge4 -0.00344 -0.01057 0.03017
Lu1 0.01704 -0.00905 0.00521
Lu2 -0.00095 -0.00031 0.00061
Lu3 0.00033 0.00005 0.00002
Lu4 0.01215 0.00503 0.00600
Lu5 0.00131 0.00059 -0.00075
Lu6 -0.06299 0.01520 -0.05596
Lu7 -0.00563 0.00031 0.00066
Lu8 -0.00008 -0.00027 0.00185
Lu9 0.00117 0.00043 -0.00084
Lu10 0.00967 0.00599 0.01007
Lu11 -0.00035 -0.00042 0.00181
Lu12 -0.00116 -0.00068 0.00020
Lu13 0.00039 -0.00365 -0.00002
Lu14 0.00138 0.00196 -0.00498
Lu15 0.00555 -0.01066 0.00028
Lu16 -0.00136 0.00260 0.00143
Lu17 0.00999 0.00674 -0.00283
Lu18 -0.00023 -0.00026 -0.00024
Lu19 0.00033 0.00014 -0.00039
Lu20 0.00192 -0.00100 0.00024
Lu21 0.00018 0.00095 0.00077
Lu22 0.00066 -0.00066 0.00032
Lu23 0.00379 0.00251 0.00292
Lu24 0.00010 0.00038 0.00162
Au1 -0.00163 -0.00625 -0.00079
Au2 -0.00030 0.00011 -0.00044
Au3 0.00009 -0.00030 -0.00030
Au4 0.00353 0.00032 -0.00076

Lu6 moved by -0.01180 0.00000 -0.00927; energy -423646.002582
Ge1 -0.00388 -0.00015 -0.00109
Ge2 -0.00449 -0.00057 -0.00113
Ge3 -0.00027 -0.00017 -0.00016
Ge4 0.00315 0.01037 -0.02843
Lu1 -0.01781 0.00960 -0.00541
Lu2 0.00066 0.00044 -0.00030
Lu3 -0.00055 -0.00024 -0.00008
Lu4 -0.01189 -0.00496 -0.00538
Lu5 -0.00128 -0.00052 0.00007
Lu6 0.06347 -0.01458 0.05585
Lu7 0.00566 -0.00032 -0.00137
Lu8 0.00007 0.00009 -0.00151
Lu9 -0.00016 -0.00129 0.00098
Lu10 -0.00982 -0.00638 -0.01128
Lu11 0.00018 0.00034 -0.00259
Lu12 0.00019 -0.00020 -0.00005
Lu13 0.00059 0.00441 0.00017
Lu14 -0.00108 -0.00182 0.00414
Lu15 -0.00572 0.01037 -0.00105
Lu16 0.00037 -0.00176 -0.00126
Lu17 -0.00986 -0.00650 0.00276
Lu18 0.00054 0.00040 0.00054
Lu19 -0.00012 -0.00031 0.00032
Lu20 -0.00149 0.00086 0.00007
Lu21 -0.00017 -0.00053 -0.00057
Lu22 -0.00065 0.00039 0.00078
Lu23 -0.00384 -0.00281 -0.00281
Lu24 -0.00011 -0.00012 -0.00049
Au1 0.00161 0.00497 -0.00007
Au2 0.00029 -0.00040 -0.00026
Au3 -0.00009 0.00145 -0.00045
Au4 -0.00350 -0.00005 0.00007

Lu6 moved by 0.00000 0.01500 0.00000; energy -423646.002269
Ge1 0.00000 -0.00078 -0.00072
Ge2 0.00000 -0.00141 -0.00100
Ge3 0.00000 -0.00098 0.00034
Ge4 0.00000 0.00639 -0.01277
Lu1 -0.01122 0.00456 -0.00226
Lu2 -0.00026 0.00023 -0.00017
Lu3 -0.00026 0.00053 0.00026
Lu4 -0.00006 0.00148 0.00007
Lu5 0.00000 -0.00173 -0.00035
Lu6 0.00000 -0.10156 0.02448
Lu7 0.00000 -0.00080 0.00028
Lu8 0.00000 0.00171 0.00043
Lu9 0.00254 -0.00036 -0.00040
Lu10 0.00888 0.00410 0.01000
Lu11 -0.00888 0.00410 0.01000
Lu12 -0.00254 -0.00036 -0.00040
Lu13 0.00114 -0.00018 0.00048
Lu14 0.00881 0.01095 -0.00673
Lu15 -0.00881 0.01095 -0.00673
Lu16 -0.00114 -0.00018 0.00048
Lu17 0.01122 0.00456 -0.00226
Lu18 0.00026 0.00023 -0.00017
Lu19 0.00026 0.00053 0.00026
Lu20 0.00006 0.00148 0.00007
Lu21 0.00000 0.00022 0.00010
Lu22 0.00000 0.00119 0.00155
Lu23 0.00000 0.00206 -0.00548
Lu24 0.00000 0.00015 -0.00030
Au1 0.00000 0.05085 -0.00948
Au2 0.00000 -0.00051 -0.00032
Au3 0.00000 0.00116 0.00106
Au4 0.00000 0.00145 -0.00033

Lu6 moved by 0.00000 -0.01500 0.00000; energy -423646.002672
Ge1 0.00000 0.00140 0.00116
Ge2 0.00000 0.00101 0.00192
Ge3 0.00000 0.00040 0.00009
Ge4 0.00000 -0.00619 0.01402
Lu1 0.01085 -0.00429 0.00217
Lu2 -0.00002 -0.00012 0.00047
Lu3 0.00007 -0.00071 -0.00034
Lu4 -0.00026 -0.00162 0.00026
Lu5 0.00000 0.00179 -0.00032
Lu6 0.00000 0.09893 -0.02374
Lu7 0.00000 0.00071 -0.00099
Lu8 0.00000 -0.00188 -0.00015
Lu9 -0.00147 -0.00046 0.00050
Lu10 -0.00877 -0.00410 -0.01086
Lu11 0.00877 -0.00410 -0.01086
Lu12 0.00147 -0.00046 0.00050
Lu13 -0.00012 0.00102 -0.00026
Lu14 -0.00888 -0.01117 0.00612
Lu15 0.00888 -0.01117 0.00612
Lu16 0.00012 0.00102 -0.00026
Lu17 -0.01085 -0.00429 0.00217
Lu18 0.00002 -0.00012 0.00047
Lu19 -0.00007 -0.00071 -0.00034
Lu20 0.00026 -0.00162 0.00026
Lu21 0.00000 0.00020 0.00013
Lu22 0.00000 -0.00147 -0.00044
Lu23 0.00000 -0.00237 0.00557
Lu24 0.00000 0.00014 0.00140
Au1 0.00000 -0.04878 0.00778
Au2 0.00000 0.00022 -0.00036
Au3 0.00000 -0.00002 -0.00183
Au4 0.00000 -0.00118 -0.00034

Lu9 moved by 0.00000 0.00000 0.01500; energy -423646.002713
Ge1 0.00054 0.00025 0.00042
Ge2 0.00025 0.00121 0.00085
Ge3 -0.00091 0.00032 0.00070
Ge4 -0.00022 -0.00075 0.00033
Lu1 -0.00093 -0.00082 -0.00071
Lu2 0.00116 0.00035 -0.00065
Lu3 0.00081 -0.00032 -0.00084
Lu4 0.00003 -0.00116 0.00052
Lu5 -0.00010 -0.00006 -0.00038
Lu6 -0.00066 -0.00035 -0.00046
Lu7 0.00015 -0.00003 -0.00005
Lu8 -0.00093 -0.00043 0.00120
Lu9 -0.00829 0.01287 -0.07182
Lu10 0.00086 0.00020 -0.00040
Lu11 -0.00109 0.00060 -0.00020
Lu12 0.00105 0.00175 -0.00034
Lu13 -0.00116 0.00014 0.01849
Lu14 -0.00022 0.00094 -0.00072
Lu15 -0.00039 0.00126 -0.00035
Lu16 0.00023 0.00281 -0.00059
Lu17 0.00245 -0.00708 -0.00067
Lu18 -0.00003 -0.00020 -0.00046
Lu19 -0.00221 -0.00762 0.00451
Lu20 0.00013 0.00146 -0.00075
Lu21 -0.00361 0.00214 0.00635
Lu22 0.00722 0.00182 0.00573
Lu23 0.00220 0.00117 0.00158
Lu24 -0.00463 0.00296 0.00586
Au1 -0.00756 -0.00644 0.01061
Au2 0.00012 0.00039 0.00190
Au3 0.01701 -0.00839 0.02074
Au4 -0.00131 0.00099 -0.00040

Lu9 moved by 0.00000 0.00000 -0.01500; energy -423646.002644
Ge1 -0.00053 0.00031 0.00001
Ge2 -0.00024 -0.00131 0.00008
Ge3 0.00095 -0.00088 -0.00028
Ge4 0.00022 0.00084 0.00061
Lu1 0.00068 0.00103 0.00066
Lu2 -0.00148 -0.00026 0.00093
Lu3 -0.00106 0.00014 0.00082
Lu4 -0.00034 0.00109 -0.00023
Lu5 0.00008 0.00011 -0.00030
Lu6 0.00066 0.00055 0.00081
Lu7 -0.00017 -0.00005 -0.00063
Lu8 0.00091 0.00032 -0.00081
Lu9 0.01052 -0.01398 0.07265
Lu10 -0.00062 -0.00026 -0.00040
Lu11 0.00085 -0.00067 -0.00060
Lu12 -0.00197 -0.00258 0.00048
Lu13 0.00225 0.00042 -0.01837
Lu14 0.00046 -0.00092 -0.00008
Lu15 0.00014 -0.00123 -0.00045
Lu16 -0.00129 -0.00204 0.00074
Lu17 -0.00224 0.00737 0.00056
Lu18 0.00033 0.00029 0.00074
Lu19 0.00251 0.00754 -0.00479
Lu20 0.00017 -0.00155 0.00104
Lu21 0.00351 -0.00157 -0.00606
Lu22 -0.00708 -0.00208 -0.00449
Lu23 -0.00221 -0.00156 -0.00136
Lu24 0.00464 -0.00269 -0.00478
Au1 0.00720 0.00489 -0.01121
Au2 -0.00013 -0.00066 -0.00258
Au3 -0.01805 0.01010 -0.02238
Au4 0.00132 -0.00073 -0.00032

Lu9 moved by 0.01500 0.00000 0.00000; energy -423646.002422
Ge1 0.00037 -0.00052 0.00018
Ge2 0.00026 -0.00034 0.00072
Ge3 -0.00044 -0.00020 0.00028
Ge4 0.00043 0.00072 0.00104
Lu1 0.00006 0.00126 -0.00009
Lu2 -0.00010 0.00593 0.00156
Lu3 0.00407 0.00085 -0.00085
Lu4 -0.00010 -0.00050 0.00040
Lu5 -0.00019 -0.00049 -0.00074
Lu6 -0.00001 0.00209 0.00125
Lu7 0.00038 0.00019 -0.00088
Lu8 -0.00063 -0.00070 0.00080
Lu9 -0.08679 -0.00297 -0.00917
Lu10 -0.00086 0.00062 -0.00044
Lu11 0.00077 -0.00032 -0.00089
Lu12 0.02011 0.00016 -0.00141
Lu13 0.00420 0.00048 -0.00161
Lu14 -0.00079 -0.00080 -0.00055
Lu15 -0.00004 -0.00073 0.00003
Lu16 0.00047 0.00057 -0.00069
Lu17 0.00054 -0.00576 0.00251
Lu18 0.00149 0.00153 0.00013
Lu19 -0.00081 0.00193 -0.00249
Lu20 0.00010 -0.00081 0.00066
Lu21 0.00289 -0.00436 -0.00212
Lu22 0.01359 0.00247 0.01128
Lu23 0.00355 0.00632 0.00451
Lu24 0.01172 -0.00654 -0.00693
Au1 0.00768 0.00493 -0.01087
Au2 0.00247 0.00032 -0.00138
Au3 0.01712 -0.00528 0.01596
Au4 -0.00154 -0.00008 -0.00021

Lu9 moved by -0.01500 0.00000 0.00000; energy -423646.002704
Ge1 -0.00035 0.00109 0.00026
Ge2 -0.00027 0.00022 0.00023
Ge3 0.00042 -0.00039 0.00015
Ge4 -0.00042 -0.00063 -0.00008
Lu1 -0.00030 -0.00104 0.00002
Lu2 -0.00024 -0.00577 -0.00124
Lu3 -0.00429 -0.00099 0.00079
Lu4 -0.00020 0.00038 -0.00011
Lu5 0.00018 0.00054 0.00007
Lu6 0.00000 -0.00192 -0.00092
Lu7 -0.00039 -0.00027 0.00019
Lu8 0.00060 0.00056 -0.00044
Lu9 0.08846 0.00220 0.00964
Lu10 0.00110 -0.00067 -0.00036
Lu11 -0.00101 0.00027 0.00008
Lu12 -0.02196 -0.00102 0.00161
Lu13 -0.00317 0.00040 0.00181
Lu14 0.00102 0.00081 -0.00027
Lu15 -0.00019 0.00077 -0.00084
Lu16 -0.00151 0.00022 0.00084
Lu17 -0.00036 0.00603 -0.00259
Lu18 -0.00114 -0.00139 0.00019
Lu19 0.00096 -0.00214 0.00235
Lu20 0.00019 0.00069 -0.00035
Lu21 -0.00295 0.00487 0.00233
Lu22 -0.01320 -0.00272 -0.00969
Lu23 -0.00360 -0.00685 -0.00437
Lu24 -0.01138 0.00654 0.00773
Au1 -0.00799 -0.00664 0.01057
Au2 -0.00197 -0.00034 0.00050
Au3 -0.01757 0.00682 -0.01763
Au4 0.00155 0.00036 -0.00047

Lu9 moved by 0.00000 0.01500 0.00000; energy -423646.002533
Ge1 -0.00016 0.00147 0.00046
Ge2 -0.00121 0.00118 0.00087
Ge3 0.00091 0.00023 0.00101
Ge4 -0.00023 -0.00016 0.00027
Lu1 0.00161 -0.00046 -0.00018
Lu2 0.00268 0.01861 0.00218
Lu3 -0.00154 0.00045 -0.00106
Lu4 -0.00022 -0.00083 -0.00061
Lu5 0.00009 0.00025 -0.00053
Lu6 0.00071 0.00013 0.00067
Lu7 0.00011 0.00009 -0.00039
Lu8 0.00398 -0.00070 0.00169
Lu9 -0.00205 -0.08285 0.01328
Lu10 0.00088 -0.00005 0.00021
Lu11 -0.00066 0.00134 -0.00045
Lu12 -0.00104 -0.00313 0.00224
Lu13 0.00045 0.00225 0.00026
Lu14 0.00002 0.00008 -0.00073
Lu15 -0.00021 0.00112 -0.00012
Lu16 -0.00033 0.00010 -0.00236
Lu17 -0.00889 0.02258 -0.00576
Lu18 0.00142 0.00000 0.00111
Lu19 0.00076 0.00503 -0.00567
Lu20 -0.00018 -0.00117 0.00094
Lu21 -0.00359 0.00681 0.00355
Lu22 0.00548 0.00170 0.00349
Lu23 0.00671 0.00878 0.00510
Lu24 -0.00512 0.00301 0.00152
Au1 0.00649 0.00981 -0.00827
Au2 0.00002 -0.00006 0.00023
Au3 -0.00792 0.00529 -0.01278
Au4 0.00102 -0.00090 -0.00015

Lu9 moved by 0.00000 -0.01500 0.00000; energy -423646.002663
Ge1 0.00018 -0.00092 -0.00004
Ge2 0.00119 -0.00126 0.00008
Ge3 -0.00088 -0.00080 -0.00058
Ge4 0.00023 0.00027 0.00066
Lu1 -0.00185 0.00066 0.00011
Lu2 -0.00278 -0.01784 -0.00178
Lu3 0.00135 -0.00065 0.00104
Lu4 -0.00007 0.00075 0.00089
Lu5 -0.00012 -0.00017 -0.00014
Lu6 -0.00069 0.00003 -0.00034
Lu7 -0.00013 -0.00015 -0.00031
Lu8 -0.00392 0.00050 -0.00131
Lu9 0.00311 0.08287 -0.01355
Lu10 -0.00063 -0.00001 -0.00101
Lu11 0.00041 -0.00141 -0.00033
Lu12 0.00014 0.00229 -0.00208
Lu13 0.00053 -0.00136 -0.00003
Lu14 0.00024 -0.00003 -0.00008
Lu15 -0.00003 -0.00109 -0.00071
Lu16 -0.00068 0.00071 0.00249
Lu17 0.00945 -0.02305 0.00594
Lu18 -0.00110 0.00006 -0.00082
Lu19 -0.00054 -0.00516 0.00550
Lu20 0.00047 0.00105 -0.00061
Lu21 0.00349 -0.00630 -0.00329
Lu22 -0.00547 -0.00208 -0.00235
Lu23 -0.00695 -0.00951 -0.00511
Lu24 0.00518 -0.00275 -0.00043
Au1 -0.00698 -0.01130 0.00795
Au2 0.00008 -0.00024 -0.00097
Au3 0.00776 -0.00429 0.01177
Au4 -0.00100 0.00116 -0.00056

Lu10 moved by 0.00000 0.00000 0.01500; energy -423646.002571
Ge1 0.00299 -0.00133 0.00059
Ge2 0.01151 -0.01126 0.00906
Ge3 -0.00095 -0.00181 0.00291
Ge4 -0.02074 -0.00724 0.02461
Lu1 -0.00178 0.00934 0.00450
Lu2 -0.00023 -0.00044 0.00051
Lu3 -0.00038 -0.00083 -0.00083
Lu4 0.00228 -0.00082 0.00166
Lu5 0.00683 0.00182 0.00428
Lu6 0.00550 0.01064 0.01067
Lu7 -0.00661 -0.00119 0.00726
Lu8 -0.00332 0.00634 -0.00297
Lu9 0.00046 0.00019 0.00006
Lu10 0.00129 0.00919 -0.08487
Lu11 -0.00004 -0.00004 -0.00244
Lu12 -0.00001 -0.00049 0.00027
Lu13 0.00034 0.00075 -0.00024
Lu14 -0.00021 0.00012 0.00641
Lu15 -0.00013 -0.00093 0.00377
Lu16 -0.00093 0.00011 0.00013
Lu17 -0.00083 0.00060 0.00133
Lu18 -0.00285 -0.00129 0.00231
Lu19 0.00081 -0.00044 0.00132
Lu20 0.00477 -0.00882 0.00751
Lu21 0.00101 0.00024 0.00086
Lu22 -0.00008 0.00097 0.00085
Lu23 -0.00033 -0.00381 0.00051
Lu24 0.00059 -0.00005 -0.00053
Au1 0.00077 0.00085 0.00072
Au2 -0.00038 -0.00008 -0.00009
Au3 0.00037 0.00036 -0.00037
Au4 0.00029 -0.00066 0.00025

Lu10 moved by 0.00000 0.00000 -0.01500; energy -423646.002599
Ge1 -0.00299 0.00191 -0.00014
Ge2 -0.01119 0.01087 -0.00805
Ge3 0.00092 0.00120 -0.00249
Ge4 0.02182 0.00769 -0.02440
Lu1 0.00154 -0.00912 -0.00457
Lu2 -0.00012 0.00052 -0.00024
Lu3 0.00019 0.00065 0.00081
Lu4 -0.00261 0.00069 -0.00139
Lu5 -0.00694 -0.00171 -0.00491
Lu6 -0.00528 -0.01022 -0.01017
Lu7 0.00642 0.00115 -0.00784
Lu8 0.00332 -0.00651 0.00334
Lu9 0.00054 -0.00103 0.00006
Lu10 -0.00203 -0.00963 0.08468
Lu11 -0.00015 -0.00005 0.00162
Lu12 -0.00097 -0.00037 -0.00014
Lu13 0.00063 0.00009 0.00041
Lu14 0.00036 -0.00033 -0.00718
Lu15 -0.00009 0.00102 -0.00458
Lu16 -0.00006 0.00070 0.00004
Lu17 0.00107 -0.00037 -0.00137
Lu18 0.00314 0.00143 -0.00206
Lu19 -0.00062 0.00026 -0.00136
Lu20 -0.00461 0.00893 -0.00747
Lu21 -0.00102 0.00016 -0.00068
Lu22 0.00009 -0.00126 0.00025
Lu23 0.00034 0.00345 -0.00035
Lu24 -0.00060 0.00035 0.00164
Au1 -0.00078 -0.00204 -0.00150
Au2 0.00038 -0.00019 -0.00060
Au3 -0.00037 0.00077 -0.00038
Au4 -0.00031 0.00095 -0.00097

Lu10 moved by 0.01500 0.00000 0.00000; energy -423646.002530
Ge1 0.00724 -0.00299 -0.00067
Ge2 0.01656 -0.01350 0.01203
Ge3 0.00077 0.00112 0.00005
Ge4 0.01838 0.00351 -0.02015
Lu1 0.00161 -0.00722 -0.00266
Lu2 0.00027 -0.00131 0.00101
Lu3 -0.00016 -0.00018 -0.00104
Lu4 0.00307 -0.00065 -0.00158
Lu5 0.01594 0.01017 0.00946
Lu6 0.00607 0.00897 0.00833
Lu7 0.01068 0.00083 -0.00906
Lu8 0.00436 -0.00898 -0.00343
Lu9 -0.00048 0.00033 0.00081
Lu10 -0.09133 0.01020 0.00141
Lu11 0.00598 0.00093 -0.00045
Lu12 0.00041 0.00010 0.00104
Lu13 -0.00042 0.00053 -0.00026
Lu14 -0.00203 -0.00235 -0.00072
Lu15 0.00117 -0.00110 -0.00035
Lu16 -0.00042 0.00032 0.00034
Lu17 0.00055 -0.00188 -0.00055
Lu18 0.00146 0.00020 -0.00050
Lu19 0.00029 0.00029 -0.00044
Lu20 -0.00290 -0.00195 0.00395
Lu21 -0.00029 0.00084 -0.00022
Lu22 -0.00011 -0.00066 0.00122
Lu23 0.00225 0.00183 0.00241
Lu24 -0.00069 -0.00012 0.00046
Au1 0.00034 0.00168 0.00071
Au2 0.00047 0.00073 -0.00024
Au3 0.00034 0.00018 -0.00033
Au4 0.00060 0.00015 -0.00059

Lu10 moved by -0.01500 0.00000 0.00000; energy -423646.002547
Ge1 -0.00783 0.00385 0.00102
Ge2 -0.01603 0.01272 -0.01056
Ge3 -0.00075 -0.00166 0.00038
Ge4 -0.01790 -0.00326 0.02030
Lu1 -0.00177 0.00738 0.00262
Lu2 -0.00053 0.00139 -0.00076
Lu3 -0.00003 -0.00001 0.00098
Lu4 -0.00333 0.00057 0.00181
Lu5 -0.01644 -0.01039 -0.01048
Lu6 -0.00599 -0.00869 -0.00786
Lu7 -0.01093 -0.00089 0.00870
Lu8 -0.00437 0.00870 0.00370
Lu9 0.00147 -0.00118 -0.00067
Lu10 0.09125 -0.00966 -0.00191
Lu11 -0.00581 -0.00100 -0.00033
Lu12 -0.00138 -0.00096 -0.00090
Lu13 0.00138 0.00031 0.00041
Lu14 0.00227 0.00234 -0.00015
Lu15 -0.00140 0.00115 -0.00038
Lu16 -0.00057 0.00050 -0.00019
Lu17 -0.00044 0.00207 0.00053
Lu18 -0.00119 -0.00010 0.00078
Lu19 -0.00007 -0.00047 0.00041
Lu20 0.00331 0.00182 -0.00362
Lu21 0.00027 -0.00042 0.00039
Lu22 0.00013 0.00038 -0.00013
Lu23 -0.00222 -0.00216 -0.00225
Lu24 0.00069 0.00041 0.00062
Au1 -0.00038 -0.00284 -0.00148
Au2 -0.00047 -0.00102 -0.00045
Au3 -0.00034 0.00098 -0.00042
Au4 -0.00062 0.00012 -0.00010

Lu10 moved by 0.00000 0.01500 0.00000; energy -423646.002607
Ge1 -0.00414 0.00408 0.00076
Ge2 -0.01254 0.00898 -0.00573
Ge3 0.00085 0.00123 -0.00048
Ge4 0.00772 0.00163 -0.00556
Lu1 -0.00095 0.01519 0.00395
Lu2 -0.00194 0.00031 -0.00095
Lu3 -0.00064 -0.00384 -0.00269
Lu4 0.00039 -0.00069 -0.00044
Lu5 0.00922 0.00351 0.00207
Lu6 0.00418 0.00417 0.00491
Lu7 -0.00256 0.00221 0.00236
Lu8 -0.00779 0.01080 0.00702
Lu9 0.00114 -0.00044 0.00030
Lu10 0.00995 -0.07867 0.00870
Lu11 -0.00110 -0.00167 -0.00040
Lu12 -0.00020 0.00096 0.00071
Lu13 0.00129 0.00046 -0.00086
Lu14 0.00250 -0.00177 -0.00064
Lu15 -0.00125 0.00268 0.00062
Lu16 -0.00124 0.00154 -0.00117
Lu17 -0.00042 0.00028 -0.00014
Lu18 0.00569 0.01652 -0.00599
Lu19 0.00042 -0.00069 0.00069
Lu20 -0.00410 0.00774 -0.01143
Lu21 -0.00190 0.00262 -0.00151
Lu22 0.00010 0.00025 -0.00006
Lu23 -0.00465 -0.00091 0.00197
Lu24 0.00040 0.00031 0.00129
Au1 0.00246 0.00147 0.00261
Au2 0.00021 0.00061 0.00012
Au3 0.00032 0.00120 -0.00071
Au4 -0.00142 -0.00006 0.00070

Lu10 moved by 0.00000 -0.01500 0.00000; energy -423646.002657
Ge1 0.00394 -0.00343 -0.00032
Ge2 0.01301 -0.00921 0.00701
Ge3 -0.00086 -0.00180 0.00090
Ge4 -0.00788 -0.00161 0.00668
Lu1 0.00049 -0.01450 -0.00375
Lu2 0.00170 -0.00023 0.00122
Lu3 0.00044 0.00371 0.00270
Lu4 -0.00063 0.00059 0.00073
Lu5 -0.00922 -0.00333 -0.00274
Lu6 -0.00416 -0.00404 -0.00448
Lu7 0.00269 -0.00226 -0.00313
Lu8 0.00799 -0.01132 -0.00694
Lu9 -0.00015 -0.00040 -0.00016
Lu10 -0.00989 0.07912 -0.01012
Lu11 0.00083 0.00154 -0.00041
Lu12 -0.00079 -0.00179 -0.00056
Lu13 -0.00032 0.00035 0.00100
Lu14 -0.00219 0.00178 -0.00018
Lu15 0.00101 -0.00258 -0.00133
Lu16 0.00027 -0.00068 0.00132
Lu17 0.00063 -0.00009 0.00010
Lu18 -0.00564 -0.01707 0.00648
Lu19 -0.00023 0.00049 -0.00072
Lu20 0.00436 -0.00791 0.01156
Lu21 0.00186 -0.00221 0.00170
Lu22 -0.00009 -0.00051 0.00116
Lu23 0.00478 0.00076 -0.00189
Lu24 -0.00040 -0.00004 -0.00019
Au1 -0.00243 -0.00266 -0.00337
Au2 -0.00021 -0.00092 -0.00082
Au3 -0.00031 -0.00007 -0.00004
Au4 0.00140 0.00033 -0.00140

Lu21 moved by 0.01180 0.00000 0.00927; energy -423646.002749
Ge1 0.00030 0.00069 0.00015
Ge2 -0.00166 -0.00506 0.00501
Ge3 0.00238 -0.00020 -0.00084
Ge4 -0.00062 0.00117 0.00127
Lu1 -0.00102 0.00048 -0.00021
Lu2 0.00240 0.00321 -0.00066
Lu3 0.00136 -0.00241 -0.00283
Lu4 -0.00006 0.00002 0.00040
Lu5 0.00102 0.00025 -0.00028
Lu6 0.00017 0.00008 0.00084
Lu7 0.00274 -0.00009 -0.00062
Lu8 0.00381 0.00341 0.00315
Lu9 0.00143 -0.00110 0.00112
Lu10 -0.00030 -0.00250 0.00087
Lu11 -0.00014 0.00046 -0.00072
Lu12 0.00308 0.00439 0.00659
Lu13 0.00610 -0.00818 0.00274
Lu14 0.00331 0.00258 -0.00039
Lu15 0.00022 -0.00484 0.00014
Lu16 -0.00043 0.00264 -0.00076
Lu17 0.00076 0.00033 0.00016
Lu18 0.01145 -0.00341 0.00808
Lu19 0.01672 0.00663 0.01006
Lu20 0.00035 -0.00026 0.00025
Lu21 -0.05015 0.00756 -0.04339
Lu22 -0.00541 0.00001 0.00020
Lu23 -0.00077 0.00108 0.00078
Lu24 0.00041 -0.00102 0.00102
Au1 0.00056 -0.00226 -0.00060
Au2 0.00117 -0.00051 0.00044
Au3 0.00064 -0.00331 0.00828
Au4 0.00017 0.00018 -0.00026

Lu21 moved by -0.01180 0.00000 -0.00927; energy -423646.002706
Ge1 -0.00030 -0.00011 0.00028
Ge2 0.00173 0.00496 -0.00399
Ge3 -0.00237 -0.00041 0.00126
Ge4 0.00063 -0.00109 -0.00034
Lu1 0.00079 -0.00027 0.00015
Lu2 -0.00264 -0.00307 0.00090
Lu3 -0.00148 0.00216 0.00280
Lu4 -0.00025 -0.00011 -0.00010
Lu5 -0.00102 -0.00020 -0.00040
Lu6 -0.00017 0.00010 -0.00050
Lu7 -0.00276 0.00003 -0.00005
Lu8 -0.00382 -0.00342 -0.00258
Lu9 -0.00041 0.00024 -0.00094
Lu10 0.00052 0.00243 -0.00168
Lu11 -0.00007 -0.00051 -0.00007
Lu12 -0.00427 -0.00540 -0.00668
Lu13 -0.00501 0.00886 -0.00256
Lu14 -0.00309 -0.00245 -0.00040
Lu15 -0.00042 0.00496 -0.00092
Lu16 -0.00056 -0.00179 0.00089
Lu17 -0.00055 -0.00012 -0.00021
Lu18 -0.01164 0.00372 -0.00810
Lu19 -0.01586 -0.00675 -0.00965
Lu20 -0.00004 0.00017 0.00003
Lu21 0.04996 -0.00711 0.04285
Lu22 0.00543 -0.00028 0.00094
Lu23 0.00077 -0.00148 -0.00061
Lu24 -0.00041 0.00131 0.00009
Au1 -0.00054 0.00105 -0.00018
Au2 -0.00123 0.00024 -0.00118
Au3 -0.00072 0.00425 -0.00863
Au4 -0.00018 0.00009 -0.00042

Lu21 moved by 0.00000 0.01500 0.00000; energy -423646.002764
Ge1 0.00000 0.00013 0.00013
Ge2 0.00000 0.02438 -0.01069
Ge3 0.00000 0.00181 0.00008
Ge4 0.00000 0.00231 0.00191
Lu1 -0.00089 0.00021 0.00053
Lu2 0.00655 0.00241 -0.00258
Lu3 0.00213 0.00303 0.00046
Lu4 -0.00018 0.00014 0.00043
Lu5 0.00000 -0.00112 -0.00005
Lu6 0.00000 0.00011 0.00135
Lu7 0.00000 -0.00037 -0.00094
Lu8 0.00000 0.00218 -0.00413
Lu9 -0.00403 0.00611 0.00183
Lu10 0.00072 0.00239 -0.00037
Lu11 -0.00072 0.00239 -0.00037
Lu12 0.00403 0.00611 0.00183
Lu13 -0.00595 0.00940 -0.00122
Lu14 -0.00199 -0.00068 0.00328
Lu15 0.00199 -0.00068 0.00328
Lu16 0.00595 0.00940 -0.00122
Lu17 0.00089 0.00021 0.00053
Lu18 -0.00655 0.00241 -0.00258
Lu19 -0.00213 0.00303 0.00046
Lu20 0.00018 0.00014 0.00043
Lu21 0.00000 -0.07005 0.01224
Lu22 0.00000 0.00062 0.00133
Lu23 0.00000 0.00291 -0.00199
Lu24 0.00000 -0.00017 0.00047
Au1 0.00000 -0.00688 -0.00045
Au2 0.00000 -0.00004 0.00082
Au3 0.00000 -0.00236 -0.00458
Au4 0.00000 0.00050 -0.00025

Lu21 moved by 0.00000 -0.01500 0.00000; energy -423646.002638
Ge1 0.00000 0.00047 0.00028
Ge2 0.00000 -0.02326 0.01104
Ge3 0.00000 -0.00245 0.00036
Ge4 0.00000 -0.00225 -0.00098
Lu1 0.00067 0.00000 -0.00057
Lu2 -0.00678 -0.00237 0.00282
Lu3 -0.00227 -0.00329 -0.00058
Lu4 -0.00015 -0.00023 -0.00014
Lu5 0.00000 0.00120 -0.00059
Lu6 0.00000 0.00009 -0.00104
Lu7 0.00000 0.00027 0.00026
Lu8 0.00000 -0.00225 0.00448
Lu9 0.00520 -0.00699 -0.00187
Lu10 -0.00054 -0.00244 -0.00046
Lu11 0.00054 -0.00244 -0.00046
Lu12 -0.00520 -0.00699 -0.00187
Lu13 0.00722 -0.00889 0.00151
Lu14 0.00201 0.00099 -0.00398
Lu15 -0.00201 0.00099 -0.00398
Lu16 -0.00722 -0.00889 0.00151
Lu17 -0.00067 0.00000 -0.00057
Lu18 0.00678 -0.00237 0.00282
Lu19 0.00227 -0.00329 -0.00058
Lu20 0.00015 -0.00023 -0.00014
Lu21 0.00000 0.06962 -0.01151
Lu22 0.00000 -0.00096 -0.00021
Lu23 0.00000 -0.00332 0.00216
Lu24 0.00000 0.00046 0.00064
Au1 0.00000 0.00575 -0.00030
Au2 0.00000 -0.00024 -0.00150
Au3 0.00000 0.00354 0.00392
Au4 0.00000 -0.00023 -0.00045

Lu22 moved by 0.01180 0.00000 0.00927; energy -423646.002555
Ge1 0.00016 0.00038 -0.00012
Ge2 0.00027 -0.00015 -0.00009
Ge3 0.00427 -0.00049 0.00160
Ge4 0.00005 0.00025 0.00085
Lu1 -0.00060 0.00080 0.00113
Lu2 0.00571 -0.00887 0.00307
Lu3 0.00701 0.00712 0.01226
Lu4 -0.00011 0.00126 -0.00110
Lu5 0.00029 0.00074 0.00035
Lu6 0.00065 0.00068 -0.00006
Lu7 -0.00003 -0.00010 0.00057
Lu8 0.00010 0.00045 0.00124
Lu9 0.01722 0.00562 0.00862
Lu10 0.00044 -0.00032 -0.00028
Lu11 -0.00063 -0.00048 -0.00015
Lu12 0.00349 -0.00291 -0.00244
Lu13 0.00507 0.00385 -0.00028
Lu14 -0.00048 -0.00076 -0.00060
Lu15 -0.00062 -0.00013 -0.00154
Lu16 0.01335 -0.00435 0.00713
Lu17 0.00016 -0.00319 0.00014
Lu18 -0.00023 0.00202 -0.00283
Lu19 0.00102 -0.00143 0.00143
Lu20 0.00033 -0.00057 0.00014
Lu21 -0.00544 0.00066 -0.00031
Lu22 -0.05741 0.00992 -0.04992
Lu23 0.00041 -0.00015 0.00055
Lu24 0.00149 0.00322 -0.00225
Au1 0.00195 -0.00021 -0.00101
Au2 0.00081 -0.00523 0.02259
Au3 0.00133 0.00035 0.00048
Au4 -0.00002 -0.00798 0.00082

Lu22 moved by -0.01180 0.00000 -0.00927; energy -423646.002732
Ge1 -0.00015 0.00018 0.00054
Ge2 -0.00027 0.00006 0.00101
Ge3 -0.00425 -0.00011 -0.00115
Ge4 -0.00004 -0.00015 0.00008
Lu1 0.00038 -0.00057 -0.00119
Lu2 -0.00613 0.00922 -0.00284
Lu3 -0.00699 -0.00706 -0.01198
Lu4 -0.00020 -0.00137 0.00138
Lu5 -0.00028 -0.00068 -0.00102
Lu6 -0.00065 -0.00054 0.00041
Lu7 0.00003 0.00004 -0.00126
Lu8 -0.00011 -0.00060 -0.00087
Lu9 -0.01681 -0.00660 -0.00894
Lu10 -0.00020 0.00028 -0.00051
Lu11 0.00039 0.00042 -0.00065
Lu12 -0.00462 0.00209 0.00249
Lu13 -0.00404 -0.00305 0.00043
Lu14 0.00071 0.00078 -0.00020
Lu15 0.00037 0.00016 0.00073
Lu16 -0.01388 0.00496 -0.00674
Lu17 0.00004 0.00345 -0.00020
Lu18 0.00048 -0.00194 0.00310
Lu19 -0.00078 0.00124 -0.00162
Lu20 -0.00006 0.00048 0.00012
Lu21 0.00541 -0.00029 0.00043
Lu22 0.05738 -0.01061 0.05214
Lu23 -0.00041 -0.00025 -0.00038
Lu24 -0.00146 -0.00297 0.00334
Au1 -0.00196 -0.00094 0.00024
Au2 -0.00065 0.00531 -0.02423
Au3 -0.00125 0.00076 -0.00117
Au4 0.00000 0.00829 -0.00150

Lu22 moved by 0.00000 0.01500 0.00000; energy -423646.002710
Ge1 0.00000 0.00111 0.00140
Ge2 0.00000 -0.00020 -0.00024
Ge3 0.00000 0.00274 -0.00170
Ge4 0.00000 -0.00032 0.00013
Lu1 -0.00002 -0.00069 -0.00009
Lu2 -0.00843 0.01003 -0.00577
Lu3 0.00826 0.00291 0.00815
Lu4 0.00170 -0.00030 -0.00010
Lu5 0.00000 0.00176 0.00033
Lu6 0.00000 0.00143 -0.00068
Lu7 0.00000 -0.00044 0.00019
Lu8 0.00000 -0.00008 -0.00023
Lu9 0.00311 0.00148 0.00201
Lu10 -0.00041 0.00033 0.00072
Lu11 0.00041 0.00033 0.00072
Lu12 -0.00311 0.00148 0.00201
Lu13 0.00698 0.00329 -0.00272
Lu14 0.00040 0.00020 -0.00022
Lu15 -0.00040 0.00020 -0.00022
Lu16 -0.00698 0.00329 -0.00272
Lu17 0.00002 -0.00069 -0.00009
Lu18 0.00843 0.01003 -0.00577
Lu19 -0.00826 0.00291 0.00815
Lu20 -0.00170 -0.00030 -0.00010
Lu21 0.00000 0.00100 0.00034
Lu22 0.00000 -0.08552 0.01680
Lu23 0.00000 -0.00052 0.00198
Lu24 0.00000 -0.00006 -0.00441
Au1 0.00000 0.00116 -0.00042
Au2 0.00000 0.00214 -0.00779
Au3 0.00000 0.00004 0.00034
Au4 0.00000 0.04125 -0.00999

Lu22 moved by 0.00000 -0.01500 0.00000; energy -423646.002433
Ge1 0.00000 -0.00057 -0.00100
Ge2 0.00000 0.00012 0.00118
Ge3 0.00000 -0.00271 0.00214
Ge4 0.00000 0.00040 0.00080
Lu1 -0.00014 0.00087 -0.00004
Lu2 0.00790 -0.00971 0.00585
Lu3 -0.00845 -0.00322 -0.00808
Lu4 -0.00207 0.00021 0.00041
Lu5 0.00000 -0.00168 -0.00096
Lu6 0.00000 -0.00124 0.00102
Lu7 0.00000 0.00042 -0.00090
Lu8 0.00000 -0.00009 0.00058
Lu9 -0.00208 -0.00230 -0.00190
Lu10 0.00063 -0.00043 -0.00151
Lu11 -0.00063 -0.00043 -0.00151
Lu12 0.00208 -0.00230 -0.00190
Lu13 -0.00609 -0.00248 0.00293
Lu14 -0.00014 -0.00015 -0.00061
Lu15 0.00014 -0.00015 -0.00061
Lu16 0.00609 -0.00248 0.00293
Lu17 0.00014 0.00087 -0.00004
Lu18 -0.00790 -0.00971 0.00585
Lu19 0.00845 -0.00322 -0.00808
Lu20 0.00207 0.00021 0.00041
Lu21 0.00000 -0.00058 -0.00015
Lu22 0.00000 0.08701 -0.01645
Lu23 0.00000 0.00011 -0.00180
Lu24 0.00000 0.00036 0.00561
Au1 0.00000 -0.00228 -0.00035
Au2 0.00000 -0.00238 0.00700
Au3 0.00000 0.00109 -0.00113
Au4 0.00000 -0.04356 0.01030

Au1 moved by 0.01180 0.00000 0.00927; energy -423646.002717
Ge1 0.00134 0.00019 0.00027
Ge2 0.00018 0.00004 0.00041
Ge3 0.00076 0.00002 -0.00007
Ge4 0.00062 0.00111 0.00030
Lu1 0.00457 -0.00063 0.00295
Lu2 -0.00038 -0.00038 -0.00014
Lu3 0.00023 -0.00043 0.00084
Lu4 -0.00045 0.00029 -0.00008
Lu5 -0.00016 0.00019 -0.00070
Lu6 -0.00161 -0.00518 -0.00016
Lu7 0.00034 0.00033 0.00010
Lu8 0.00009 -0.00097 0.00024
Lu9 0.00001 -0.00012 0.00099
Lu10 0.00108 0.00374 0.00089
Lu11 -0.00051 -0.00009 -0.00032
Lu12 0.01193 -0.01025 0.01230
Lu13 0.02525 0.01462 0.02807
Lu14 0.00042 0.00000 -0.00011
Lu15 0.00013 0.00048 -0.00069
Lu16 0.00285 0.00181 -0.00045
Lu17 0.00062 0.00034 0.00063
Lu18 0.00024 -0.00055 0.00042
Lu19 -0.00053 0.00003 0.00001
Lu20 -0.00072 -0.00101 0.00010
Lu21 0.00053 0.00017 -0.00013
Lu22 0.00196 -0.00017 -0.00008
Lu23 0.00075 0.00233 0.00826
Lu24 0.00127 -0.00031 0.00139
Au1 -0.05466 -0.00574 -0.05731
Au2 0.00095 -0.00058 -0.00067
Au3 -0.00347 0.00057 0.00337
Au4 0.00637 0.00014 -0.00064

Au1 moved by -0.01180 0.00000 -0.00927; energy -423646.002560
Ge1 -0.00134 0.00038 0.00014
Ge2 -0.00018 -0.00013 0.00054
Ge3 -0.00075 -0.00059 0.00051
Ge4 -0.00063 -0.00102 0.00065
Lu1 -0.00549 0.00050 -0.00314
Lu2 0.00008 0.00048 0.00044
Lu3 -0.00047 0.00022 -0.00090
Lu4 0.00013 -0.00039 0.00034
Lu5 0.00016 -0.00012 0.00003
Lu6 0.00162 0.00547 0.00056
Lu7 -0.00034 -0.00040 -0.00080
Lu8 -0.00009 0.00082 0.00009
Lu9 0.00093 -0.00070 -0.00089
Lu10 -0.00084 -0.00380 -0.00170
Lu11 0.00028 0.00007 -0.00047
Lu12 -0.01364 0.01038 -0.01280
Lu13 -0.02280 -0.01291 -0.02615
Lu14 -0.00018 0.00007 -0.00070
Lu15 -0.00036 -0.00043 -0.00011
Lu16 -0.00369 -0.00103 0.00047
Lu17 -0.00017 -0.00031 -0.00076
Lu18 0.00006 0.00065 -0.00012
Lu19 0.00074 -0.00023 -0.00007
Lu20 0.00101 0.00090 0.00017
Lu21 -0.00056 0.00027 0.00029
Lu22 -0.00196 -0.00012 0.00116
Lu23 -0.00061 -0.00292 -0.00866
Lu24 -0.00131 0.00060 -0.00026
Au1 0.05426 0.00330 0.05631
Au2 -0.00097 0.00029 -0.00002
Au3 0.00347 0.00061 -0.00414
Au4 -0.00635 0.00011 0.00000

Au1 moved by 0.00000 0.01500 0.00000; energy -423646.002601
Ge1 0.00000 0.00007 0.00069
Ge2 0.00000 0.00086 0.00057
Ge3 0.00000 -0.00015 0.00046
Ge4 0.00000 -0.00048 -0.00290
Lu1 0.00328 0.00138 0.00036
Lu2 0.00078 -0.00004 0.00057
Lu3 -0.00008 -0.00034 0.00002
Lu4 0.00083 -0.00051 0.00159
Lu5 0.00000 -0.00020 -0.00063
Lu6 0.00000 0.04834 -0.00853
Lu7 0.00000 0.00011 -0.00046
Lu8 0.00000 0.00052 0.00161
Lu9 0.00655 0.01033 -0.00580
Lu10 0.00239 0.00206 0.00104
Lu11 -0.00239 0.00206 0.00104
Lu12 -0.00655 0.01033 -0.00580
Lu13 0.00659 0.00516 0.00939
Lu14 0.00052 0.00066 -0.00021
Lu15 -0.00052 0.00066 -0.00021
Lu16 -0.00659 0.00516 0.00939
Lu17 -0.00328 0.00138 0.00036
Lu18 -0.00078 -0.00004 0.00057
Lu19 0.00008 -0.00034 0.00002
Lu20 -0.00083 -0.00051 0.00159
Lu21 0.00000 -0.00613 -0.00261
Lu22 0.00000 0.00158 0.00114
Lu23 0.00000 -0.00315 0.00605
Lu24 0.00000 -0.00038 0.00090
Au1 0.00000 -0.08230 -0.00764
Au2 0.00000 0.00016 -0.00105
Au3 0.00000 0.00614 -0.00032
Au4 0.00000 -0.00241 -0.00120

Au1 moved by 0.00000 -0.01500 0.00000; energy -423646.002603
Ge1 0.00000 0.00052 -0.00025
Ge2 0.00000 -0.00098 0.00037
Ge3 0.00000 -0.00043 0.00000
Ge4 0.00000 0.00057 0.00394
Lu1 -0.00366 -0.00124 -0.00050
Lu2 -0.00106 0.00015 -0.00029
Lu3 -0.00014 0.00014 -0.00006
Lu4 -0.00112 0.00041 -0.00132
Lu5 0.00000 0.00026 -0.00005
Lu6 0.00000 -0.05129 0.00964
Lu7 0.00000 -0.00019 -0.00021
Lu8 0.00000 -0.00065 -0.00123
Lu9 -0.00503 -0.01078 0.00553
Lu10 -0.00212 -0.00207 -0.00185
Lu11 0.00212 -0.00207 -0.00185
Lu12 0.00503 -0.01078 0.00553
Lu13 -0.00550 -0.00443 -0.00909
Lu14 -0.00027 -0.00061 -0.00062
Lu15 0.00027 -0.00061 -0.00062
Lu16 0.00550 -0.00443 -0.00909
Lu17 0.00366 -0.00124 -0.00050
Lu18 0.00106 0.00015 -0.00029
Lu19 0.00014 0.00014 -0.00006
Lu20 0.00112 0.00041 -0.00132
Lu21 0.00000 0.00650 0.00275
Lu22 0.00000 -0.00186 -0.00005
Lu23 0.00000 0.00274 -0.00619
Lu24 0.00000 0.00067 0.00024
Au1 0.00000 0.08376 0.00696
Au2 0.00000 -0.00044 0.00035
Au3 0.00000 -0.00498 -0.00038
Au4 0.00000 0.00267 0.00051

Au2 moved by 0.01180 0.00000 0.00927; energy -423646.002553
Ge1 -0.00018 0.00078 0.00013
Ge2 -0.00099 0.00053 0.00045
Ge3 -0.00102 -0.00048 0.00515
Ge4 0.00009 -0.00013 0.00063
Lu1 0.00025 -0.00181 0.00041
Lu2 0.00088 -0.00046 0.00042
Lu3 0.00258 -0.00150 -0.00177
Lu4 -0.00015 -0.00072 0.00062
Lu5 -0.00026 0.00090 -0.00025
Lu6 -0.00029 0.00010 0.00008
Lu7 -0.00027 0.00040 0.00003
Lu8 0.00353 -0.00009 -0.00023
Lu9 0.00159 -0.00011 0.00158
Lu10 0.00056 0.00043 -0.00055
Lu11 0.00017 0.00010 0.00004
Lu12 0.00210 -0.00015 0.00141
Lu13 -0.00065 -0.00050 -0.00099
Lu14 0.00044 0.00046 0.00021
Lu15 0.00052 -0.00174 -0.00026
Lu16 -0.00178 0.00109 0.00109
Lu17 0.00010 0.00086 -0.00036
Lu18 0.01014 0.00818 0.00889
Lu19 0.02487 -0.01336 0.02617
Lu20 0.00011 0.00020 0.00015
Lu21 0.00122 0.00093 0.00092
Lu22 0.00062 -0.00484 0.02453
Lu23 0.00018 -0.00027 0.00017
Lu24 0.00000 0.00637 0.00165
Au1 0.00096 -0.00103 -0.00069
Au2 -0.05149 0.00505 -0.06949
Au3 0.00636 0.00107 -0.00072
Au4 -0.00019 -0.00028 0.00058

Au2 moved by -0.01180 0.00000 -0.00927; energy -423646.002635
Ge1 0.00018 -0.00021 0.00028
Ge2 0.00100 -0.00062 0.00048
Ge3 0.00103 -0.00003 -0.00472
Ge4 -0.00009 0.00022 0.00032
Lu1 -0.00048 0.00203 -0.00048
Lu2 -0.00119 0.00063 -0.00007
Lu3 -0.00295 0.00122 0.00176
Lu4 -0.00018 0.00061 -0.00034
Lu5 0.00026 -0.00081 -0.00045
Lu6 0.00030 0.00008 0.00026
Lu7 0.00026 -0.00045 -0.00068
Lu8 -0.00350 -0.00008 0.00061
Lu9 -0.00074 -0.00080 -0.00138
Lu10 -0.00030 -0.00048 -0.00026
Lu11 -0.00043 -0.00015 -0.00087
Lu12 -0.00256 -0.00092 -0.00116
Lu13 0.00162 0.00134 0.00113
Lu14 -0.00022 -0.00046 -0.00102
Lu15 -0.00073 0.00177 -0.00053
Lu16 0.00082 -0.00025 -0.00092
Lu17 0.00011 -0.00064 0.00029
Lu18 -0.00933 -0.00726 -0.00816
Lu19 -0.02621 0.01412 -0.02809
Lu20 0.00020 -0.00029 0.00012
Lu21 -0.00118 -0.00051 -0.00071
Lu22 -0.00084 0.00430 -0.02229
Lu23 -0.00018 -0.00015 0.00001
Lu24 0.00002 -0.00615 -0.00067
Au1 -0.00096 -0.00016 -0.00004
Au2 0.05246 -0.00644 0.06890
Au3 -0.00637 0.00002 -0.00009
Au4 0.00018 0.00053 -0.00124

Au2 moved by 0.00000 0.01500 0.00000; energy -423646.002685
Ge1 0.00000 0.00060 -0.00030
Ge2 0.00000 -0.00019 0.00132
Ge3 0.00000 0.00210 0.00134
Ge4 0.00000 0.00037 0.00024
Lu1 -0.00094 0.00151 -0.00075
Lu2 -0.00512 0.00976 0.00270
Lu3 0.00683 0.00669 -0.01033
Lu4 -0.00007 -0.00021 0.00059
Lu5 0.00000 -0.00447 -0.00011
Lu6 0.00000 -0.00027 0.00058
Lu7 0.00000 0.00060 0.00008
Lu8 0.00000 0.00122 -0.00011
Lu9 0.00079 -0.00034 0.00062
Lu10 0.00101 0.00075 -0.00035
Lu11 -0.00101 0.00075 -0.00035
Lu12 -0.00079 -0.00034 0.00062
Lu13 0.00071 -0.00061 -0.00077
Lu14 0.00011 -0.00018 0.00039
Lu15 -0.00011 -0.00018 0.00039
Lu16 -0.00071 -0.00061 -0.00077
Lu17 0.00094 0.00151 -0.00075
Lu18 0.00512 0.00976 0.00270
Lu19 -0.00683 0.00669 -0.01033
Lu20 0.00007 -0.00021 0.00059
Lu21 0.00000 0.00032 -0.00054
Lu22 0.00000 0.00209 -0.00782
Lu23 0.00000 0.00016 0.00002
Lu24 0.00000 0.04129 0.01321
Au1 0.00000 -0.00029 -0.00108
Au2 0.00000 -0.07708 0.00908
Au3 0.00000 -0.00199 -0.00040
Au4 0.00000 0.00077 0.00029

Au2 moved by 0.00000 -0.01500 0.00000; energy -423646.002587
Ge1 0.00000 -0.00006 0.00073
Ge2 0.00000 0.00008 -0.00037
Ge3 0.00000 -0.00269 -0.00094
Ge4 0.00000 -0.00029 0.00069
Lu1 0.00074 -0.00128 0.00068
Lu2 0.00429 -0.00913 -0.00210
Lu3 -0.00694 -0.00694 0.01011
Lu4 -0.00027 0.00011 -0.00029
Lu5 0.00000 0.00446 -0.00055
Lu6 0.00000 0.00046 -0.00024
Lu7 0.00000 -0.00064 -0.00074
Lu8 0.00000 -0.00140 0.00049
Lu9 0.00013 -0.00052 -0.00043
Lu10 -0.00074 -0.00079 -0.00045
Lu11 0.00074 -0.00079 -0.00045
Lu12 -0.00013 -0.00052 -0.00043
Lu13 0.00027 0.00145 0.00095
Lu14 0.00013 0.00022 -0.00122
Lu15 -0.00013 0.00022 -0.00122
Lu16 -0.00027 0.00145 0.00095
Lu17 -0.00074 -0.00128 0.00068
Lu18 -0.00429 -0.00913 -0.00210
Lu19 0.00694 -0.00694 0.01011
Lu20 0.00027 0.00011 -0.00029
Lu21 0.00000 0.00012 0.00068
Lu22 0.00000 -0.00243 0.00923
Lu23 0.00000 -0.00057 0.00017
Lu24 0.00000 -0.04353 -0.01314
Au1 0.00000 -0.00089 0.00033
Au2 0.00000 0.07853 -0.00945
Au3 0.00000 0.00309 -0.00036
Au4 0.00000 -0.00047 -0.00102
```

The force constants are Φ(iα, jβ) = −ΔF(jβ)/Δu(iα), with the forces at rest taken off. In the first cell the force on Ge1 changes by -0.10749 eV/Å along its shift, so its spring that way is 0.10749/0.015 = 7.166 eV/Å² from this one sense. The two senses are averaged, and symmetry supplies the other atoms.

An exact Φ is symmetric, and each row sums to zero over the atoms, since moving the whole crystal costs nothing. The raw one is asymmetric by 0.0001 eV/Å² in root mean square and 0.0019 at most, and its sums miss zero by up to 0.00014. Both faults were taken out. That repair, weighted by the masses and applied to a mode's eigenvector, measures the mode's noise, which is taken as no less than the root-mean-square asymmetry divided by the mode's mean mass, weighted by the squared displacements. For the lowest mode its size is 2.83e-06 eV/Å²/amu, which is worth 521.47 × √2.83e-06 = 0.9 cm⁻¹. A mode whose frequency is under its own noise can't be told from zero.

Each site's own block of Φ gives the springs that hold it when all other atoms stand still, and the frequencies at which it would rattle alone:

| Site | Atoms | Principal springs (eV/Å²) | Lone frequencies (cm⁻¹) |
| --- | --- | --- | --- |
| Ge1 | 2 | 5.83 6.26 8.73 | 148 153 181 |
| Ge2 | 2 | 5.05 6.05 9.47 | 137 150 188 |
| Lu1 | 4 | 5.09 6.14 6.71 | 89 98 102 |
| Lu2 | 4 | 3.58 5.71 5.88 | 75 94 96 |
| Lu5 | 2 | 3.53 5.24 7.44 | 74 90 108 |
| Lu6 | 2 | 4.72 5.36 8.00 | 86 91 111 |
| Lu9 | 4 | 4.00 5.89 6.29 | 79 96 99 |
| Lu10 | 4 | 4.56 5.92 6.52 | 84 96 101 |
| Lu21 | 2 | 3.86 4.24 5.45 | 77 81 92 |
| Lu22 | 2 | 4.51 4.87 6.74 | 84 87 102 |
| Au1 | 2 | 4.62 5.26 6.40 | 80 85 94 |
| Au2 | 2 | 4.41 5.03 7.62 | 78 83 103 |

#### The modes

Dividing Φ by the square roots of the two masses gives the dynamical matrix, whose eigenvalues are the squared frequencies. Three are the crystal's rigid translations, which leaves 93 optical modes. The matrix was first split by the point group's representations, so that each mode has a label however close two frequencies lie. By symmetry the optical modes are 20A2, allowed in Raman spectra alone; 27A1 + 19B1 + 27B2, allowed in both Raman and infrared spectra.

For the highest mode the eigenvalue is 0.1524 eV/Å²/amu, and 521.47 × √0.1524 = 203.6 cm⁻¹. The number of atoms that take part is the inverse of the sum of the squares of their shares of the kinetic energy.

| Mode | cm⁻¹ | THz | Symmetry | Allowed in | Atoms taking part | Kinetic energy and motion |
| --- | --- | --- | --- | --- | --- | --- |
| 1 | 34.8 | 1.04 | A2 | Raman | 17.6 | Lu 67%, Au 31% |
| 2 | 37.4 | 1.12 | A1 | Raman and infrared | 14.2 | Lu 69%, Au 28% |
| 3 | 37.4 | 1.12 | B1 | Raman and infrared | 18.9 | Lu 83%, Au 15% |
| 4 | 37.4 | 1.12 | B2 | Raman and infrared | 22.0 | Lu 76%, Au 20% |
| 5 | 41.1 | 1.23 | A2 | Raman | 19.2 | Lu 79%, Au 16% |
| 6 | 42.0 | 1.26 | B2 | Raman and infrared | 16.6 | Lu 64%, Au 32% |
| 7 | 45.6 | 1.37 | B1 | Raman and infrared | 16.2 | Lu 88% |
| 8 | 50.6 | 1.52 | A1 | Raman and infrared | 18.5 | Lu 71%, Au 28% |
| 9 | 52.0 | 1.56 | B2 | Raman and infrared | 8.7 | Lu 57%, Au 41% |
| 10 | 53.0 | 1.59 | A2 | Raman | 21.1 | Lu 89% |
| 11 | 53.2 | 1.59 | A1 | Raman and infrared | 12.5 | Lu 61%, Au 38% |
| 12 | 55.7 | 1.67 | A1 | Raman and infrared | 21.9 | Lu 85% |
| 13 | 57.2 | 1.71 | B2 | Raman and infrared | 11.6 | Lu 90% |
| 14 | 59.9 | 1.80 | A2 | Raman | 18.6 | Lu 79%, Au 17% |
| 15 | 60.8 | 1.82 | B1 | Raman and infrared | 10.8 | Lu 64%, Au 35% |
| 16 | 61.4 | 1.84 | A1 | Raman and infrared | 16.4 | Lu 64%, Au 33% |
| 17 | 63.2 | 1.89 | B2 | Raman and infrared | 17.6 | Lu 76% |
| 18 | 64.0 | 1.92 | B1 | Raman and infrared | 14.1 | Lu 81%, Au 15% |
| 19 | 65.1 | 1.95 | B1 | Raman and infrared | 14.0 | Lu 98% |
| 20 | 65.4 | 1.96 | A2 | Raman | 22.8 | Lu 82%, Au 16% |
| 21 | 66.2 | 1.98 | B2 | Raman and infrared | 7.4 | Lu 93% |
| 22 | 69.7 | 2.09 | B1 | Raman and infrared | 18.4 | Lu 92% |
| 23 | 71.1 | 2.13 | A2 | Raman | 19.2 | Lu 79%, Au 18% |
| 24 | 72.9 | 2.19 | A1 | Raman and infrared | 14.7 | Lu 85% |
| 25 | 73.2 | 2.19 | B2 | Raman and infrared | 18.3 | Lu 96% |
| 26 | 73.4 | 2.20 | A2 | Raman | 15.4 | Lu 75%, Au 21% |
| 27 | 74.4 | 2.23 | A1 | Raman and infrared | 7.8 | Lu 94% |
| 28 | 76.4 | 2.29 | A2 | Raman | 22.5 | Lu 86% |
| 29 | 76.6 | 2.30 | B2 | Raman and infrared | 7.3 | Au 52%, Lu 46% |
| 30 | 76.8 | 2.30 | A1 | Raman and infrared | 6.1 | Lu 92% |
| 31 | 77.4 | 2.32 | A1 | Raman and infrared | 21.1 | Lu 89% |
| 32 | 79.1 | 2.37 | B1 | Raman and infrared | 12.3 | Lu 91% |
| 33 | 79.5 | 2.38 | B2 | Raman and infrared | 23.4 | Lu 87% |
| 34 | 80.8 | 2.42 | A1 | Raman and infrared | 24.1 | Lu 86% |
| 35 | 80.9 | 2.42 | B2 | Raman and infrared | 22.4 | Lu 85% |
| 36 | 82.7 | 2.48 | B1 | Raman and infrared | 17.5 | Lu 91% |
| 37 | 83.5 | 2.50 | A2 | Raman | 6.4 | Lu 96% |
| 38 | 83.7 | 2.51 | B2 | Raman and infrared | 17.0 | Lu 91% |
| 39 | 83.9 | 2.52 | A1 | Raman and infrared | 22.6 | Lu 86% |
| 40 | 87.3 | 2.62 | B1 | Raman and infrared | 17.0 | Lu 83%, Au 17% |
| 41 | 87.9 | 2.63 | A2 | Raman | 10.8 | Lu 98% |
| 42 | 88.3 | 2.65 | A1 | Raman and infrared | 18.8 | Lu 73%, Au 24% |
| 43 | 88.6 | 2.66 | B2 | Raman and infrared | 23.3 | Lu 89% |
| 44 | 90.0 | 2.70 | B1 | Raman and infrared | 18.0 | Lu 80%, Au 18% |
| 45 | 90.4 | 2.71 | B2 | Raman and infrared | 14.9 | Lu 86% |
| 46 | 90.7 | 2.72 | A2 | Raman | 14.4 | Lu 97% |
| 47 | 91.3 | 2.74 | A1 | Raman and infrared | 18.6 | Lu 90% |
| 48 | 92.7 | 2.78 | B2 | Raman and infrared | 22.2 | Lu 88% |
| 49 | 93.4 | 2.80 | A2 | Raman | 19.1 | Lu 88% |
| 50 | 93.5 | 2.80 | A1 | Raman and infrared | 20.4 | Lu 94% |
| 51 | 94.1 | 2.82 | B1 | Raman and infrared | 17.1 | Lu 88% |
| 52 | 95.9 | 2.87 | A2 | Raman | 10.7 | Lu 93% |
| 53 | 96.7 | 2.90 | B2 | Raman and infrared | 24.6 | Lu 90% |
| 54 | 97.4 | 2.92 | B1 | Raman and infrared | 12.4 | Lu 98% |
| 55 | 99.7 | 2.99 | A1 | Raman and infrared | 18.9 | Lu 88% |
| 56 | 100.9 | 3.02 | A2 | Raman | 16.6 | Lu 95% |
| 57 | 101.6 | 3.04 | B1 | Raman and infrared | 18.5 | Lu 91% |
| 58 | 101.8 | 3.05 | A1 | Raman and infrared | 9.2 | Lu 91% |
| 59 | 104.7 | 3.14 | A2 | Raman | 14.4 | Lu 96% |
| 60 | 105.9 | 3.18 | B2 | Raman and infrared | 19.1 | Lu 78%, Au 16% |
| 61 | 106.2 | 3.18 | A1 | Raman and infrared | 17.6 | Lu 88% |
| 62 | 107.9 | 3.24 | B1 | Raman and infrared | 9.6 | Lu 89% |
| 63 | 108.0 | 3.24 | B2 | Raman and infrared | 20.7 | Lu 79%, Au 19% |
| 64 | 108.3 | 3.25 | B1 | Raman and infrared | 16.5 | Lu 90% |
| 65 | 109.5 | 3.28 | A1 | Raman and infrared | 25.1 | Lu 84% |
| 66 | 113.2 | 3.39 | B1 | Raman and infrared | 14.1 | Lu 88% |
| 67 | 113.5 | 3.40 | A2 | Raman | 16.6 | Lu 81%, Au 19% |
| 68 | 114.4 | 3.43 | B2 | Raman and infrared | 15.0 | Lu 84%, Au 15% |
| 69 | 114.7 | 3.44 | A2 | Raman | 17.2 | Lu 83%, Au 16% |
| 70 | 116.0 | 3.48 | A1 | Raman and infrared | 16.3 | Lu 81%, Au 18% |
| 71 | 116.6 | 3.50 | B1 | Raman and infrared | 14.9 | Lu 88% |
| 72 | 118.9 | 3.56 | B2 | Raman and infrared | 19.9 | Lu 92% |
| 73 | 119.6 | 3.59 | A1 | Raman and infrared | 11.5 | Lu 70%, Au 29% |
| 74 | 121.0 | 3.63 | A2 | Raman | 19.5 | Lu 94% |
| 75 | 123.8 | 3.71 | A1 | Raman and infrared | 19.5 | Lu 72%, Au 27% |
| 76 | 124.4 | 3.73 | B2 | Raman and infrared | 12.7 | Lu 70%, Au 30% |
| 77 | 125.7 | 3.77 | A1 | Raman and infrared | 11.0 | Lu 67%, Au 32% |
| 78 | 126.0 | 3.78 | B2 | Raman and infrared | 8.3 | Lu 72%, Au 25% |
| 79 | 127.1 | 3.81 | B2 | Raman and infrared | 18.2 | Lu 92% |
| 80 | 132.3 | 3.97 | A1 | Raman and infrared | 15.1 | Lu 74%, Au 25% |
| 81 | 133.8 | 4.01 | B2 | Raman and infrared | 12.1 | Lu 65%, Au 34% |
| 82 | 149.4 | 4.48 | B2 | Raman and infrared | 3.4 | Ge 76%, Lu 24%; stretches Lu–Ge |
| 83 | 151.4 | 4.54 | A1 | Raman and infrared | 3.3 | Ge 79%, Lu 21%; stretches Lu–Ge |
| 84 | 155.5 | 4.66 | A1 | Raman and infrared | 2.9 | Ge 84%, Lu 16%; stretches Lu–Ge |
| 85 | 159.5 | 4.78 | B1 | Raman and infrared | 5.1 | Ge 82%, Lu 18%; stretches Lu–Ge |
| 86 | 166.5 | 4.99 | B2 | Raman and infrared | 3.5 | Ge 73%, Lu 27%; stretches Lu–Ge |
| 87 | 166.5 | 4.99 | A2 | Raman | 4.9 | Ge 77%, Lu 23%; stretches Lu–Ge |
| 88 | 167.1 | 5.01 | A2 | Raman | 4.4 | Ge 82%, Lu 18%; stretches Lu–Ge |
| 89 | 168.7 | 5.06 | B1 | Raman and infrared | 5.5 | Ge 79%, Lu 21%; stretches Lu–Ge |
| 90 | 189.7 | 5.69 | B2 | Raman and infrared | 2.5 | Ge 89%; stretches Lu–Ge |
| 91 | 192.4 | 5.77 | A1 | Raman and infrared | 2.8 | Ge 85%; stretches Lu–Ge |
| 92 | 196.7 | 5.90 | A1 | Raman and infrared | 2.8 | Ge 85%, Lu 15%; stretches Lu–Ge |
| 93 | 203.6 | 6.10 | B2 | Raman and infrared | 2.6 | Ge 88%; stretches Lu–Ge |

The eigenvectors of the lowest and highest modes follow, weighted by mass and of unit length, with one partner of any degenerate set:

| Atom | 35 cm⁻¹ (A2) | 37 cm⁻¹ (A1) | 37 cm⁻¹ (B1) | 197 cm⁻¹ (A1) | 204 cm⁻¹ (B2) |
| --- | --- | --- | --- | --- | --- |
| Ge1 | 0.067 0.000 0.000 | 0.000 -0.016 0.073 | -0.008 0.000 0.000 | 0.000 -0.002 0.043 | 0.000 0.001 0.005 |
| Ge2 | 0.060 0.000 0.000 | 0.000 -0.001 0.086 | 0.100 0.000 0.000 | 0.000 -0.037 -0.649 | 0.000 -0.011 -0.661 |
| Ge3 | -0.067 0.000 0.000 | 0.000 0.016 0.073 | -0.008 0.000 0.000 | 0.000 0.002 0.043 | 0.000 0.001 -0.005 |
| Ge4 | -0.060 0.000 0.000 | 0.000 0.001 0.086 | 0.100 0.000 0.000 | 0.000 0.037 -0.649 | 0.000 -0.011 0.661 |
| Lu1 | 0.198 -0.129 -0.020 | -0.001 0.058 -0.012 | 0.037 -0.115 -0.039 | -0.009 -0.002 0.005 | 0.008 -0.001 -0.009 |
| Lu2 | -0.164 0.065 0.031 | 0.020 0.032 0.116 | 0.121 0.076 -0.093 | -0.011 -0.001 -0.014 | 0.000 -0.001 -0.003 |
| Lu3 | -0.198 -0.129 0.020 | -0.001 -0.058 -0.012 | 0.037 0.115 -0.039 | -0.009 0.002 0.005 | -0.008 -0.001 0.009 |
| Lu4 | 0.164 0.065 -0.031 | 0.020 -0.032 0.116 | 0.121 -0.076 -0.093 | -0.011 0.001 -0.014 | 0.000 -0.001 0.003 |
| Lu5 | 0.083 0.000 0.000 | 0.000 -0.034 0.154 | 0.092 0.000 0.000 | 0.000 -0.011 -0.016 | 0.000 -0.007 -0.010 |
| Lu6 | 0.243 0.000 0.000 | 0.000 0.165 0.189 | 0.134 0.000 0.000 | 0.000 -0.077 0.187 | 0.000 0.061 -0.159 |
| Lu7 | -0.083 0.000 0.000 | 0.000 0.034 0.154 | 0.092 0.000 0.000 | 0.000 0.011 -0.016 | 0.000 -0.007 0.010 |
| Lu8 | -0.243 0.000 0.000 | 0.000 -0.165 0.189 | 0.134 0.000 0.000 | 0.000 0.077 0.187 | 0.000 0.061 0.159 |
| Lu9 | -0.063 0.089 -0.067 | 0.035 0.080 -0.254 | -0.269 0.077 0.011 | 0.001 -0.001 0.001 | 0.001 0.003 0.000 |
| Lu10 | 0.038 -0.041 0.096 | 0.027 0.014 0.170 | 0.135 -0.095 -0.040 | -0.032 -0.053 0.110 | 0.113 -0.005 -0.052 |
| Lu11 | 0.038 0.041 -0.096 | -0.027 0.014 0.170 | 0.135 0.095 0.040 | 0.032 -0.053 0.110 | -0.113 -0.005 -0.052 |
| Lu12 | -0.063 -0.089 0.067 | -0.035 0.080 -0.254 | -0.269 -0.077 -0.011 | -0.001 -0.001 0.001 | -0.001 0.003 0.000 |
| Lu13 | 0.063 0.089 0.067 | 0.035 -0.080 -0.254 | -0.269 -0.077 0.011 | 0.001 0.001 0.001 | -0.001 0.003 0.000 |
| Lu14 | -0.038 -0.041 -0.096 | 0.027 -0.014 0.170 | 0.135 0.095 -0.040 | -0.032 0.053 0.110 | -0.113 -0.005 0.052 |
| Lu15 | -0.038 0.041 0.096 | -0.027 -0.014 0.170 | 0.135 -0.095 0.040 | 0.032 0.053 0.110 | 0.113 -0.005 0.052 |
| Lu16 | 0.063 -0.089 -0.067 | -0.035 -0.080 -0.254 | -0.269 0.077 -0.011 | -0.001 0.001 0.001 | 0.001 0.003 0.000 |
| Lu17 | 0.198 0.129 0.020 | 0.001 0.058 -0.012 | 0.037 0.115 0.039 | 0.009 -0.002 0.005 | -0.008 -0.001 -0.009 |
| Lu18 | -0.164 -0.065 -0.031 | -0.020 0.032 0.116 | 0.121 -0.076 0.093 | 0.011 -0.001 -0.014 | 0.000 -0.001 -0.003 |
| Lu19 | -0.198 0.129 -0.020 | 0.001 -0.058 -0.012 | 0.037 -0.115 0.039 | 0.009 0.002 0.005 | 0.008 -0.001 0.009 |
| Lu20 | 0.164 -0.065 0.031 | -0.020 -0.032 0.116 | 0.121 0.076 0.093 | 0.011 0.001 -0.014 | 0.000 -0.001 0.003 |
| Lu21 | -0.173 0.000 0.000 | 0.000 -0.049 -0.083 | 0.095 0.000 0.000 | 0.000 -0.028 0.022 | 0.000 -0.038 0.018 |
| Lu22 | -0.074 0.000 0.000 | 0.000 -0.066 -0.069 | -0.269 0.000 0.000 | 0.000 -0.004 -0.001 | 0.000 -0.001 -0.006 |
| Lu23 | 0.173 0.000 0.000 | 0.000 0.049 -0.083 | 0.095 0.000 0.000 | 0.000 0.028 0.022 | 0.000 -0.038 -0.018 |
| Lu24 | 0.074 0.000 0.000 | 0.000 0.066 -0.069 | -0.269 0.000 0.000 | 0.000 0.004 -0.001 | 0.000 -0.001 0.006 |
| Au1 | 0.208 0.000 0.000 | 0.000 0.142 -0.335 | -0.257 0.000 0.000 | 0.000 0.006 -0.004 | 0.000 -0.005 0.003 |
| Au2 | -0.336 0.000 0.000 | 0.000 0.083 0.021 | 0.106 0.000 0.000 | 0.000 0.001 -0.002 | 0.000 0.003 -0.002 |
| Au3 | -0.208 0.000 0.000 | 0.000 -0.142 -0.335 | -0.257 0.000 0.000 | 0.000 -0.006 -0.004 | 0.000 -0.005 -0.003 |
| Au4 | 0.336 0.000 0.000 | 0.000 -0.083 0.021 | 0.106 0.000 0.000 | 0.000 -0.001 -0.002 | 0.000 0.003 0.002 |

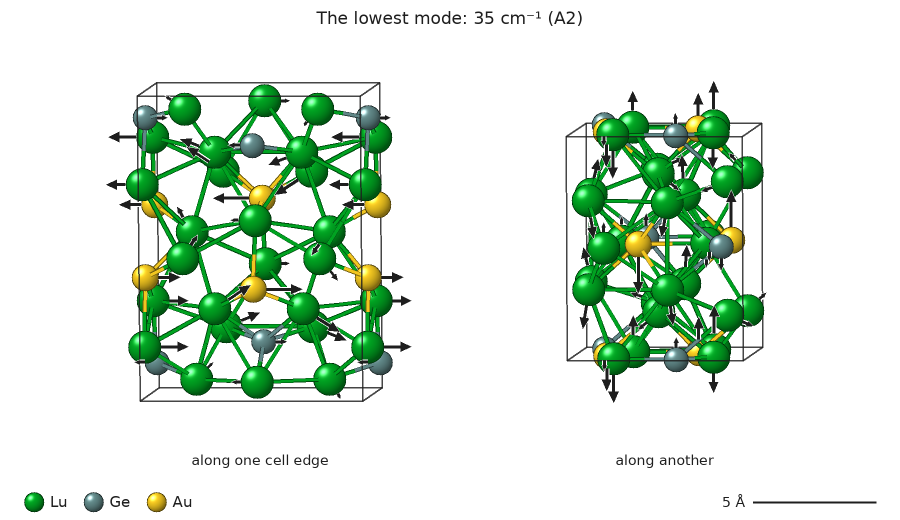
The lowest mode of ordering F1-1 (Pmc2_1), at 35 cm⁻¹ (A2). Its kinetic energy and motion: Lu 67%, Au 31%. The arrows give the atoms' displacements, much enlarged and seen along two edges of the cell. Those under 15% of the largest are left out.

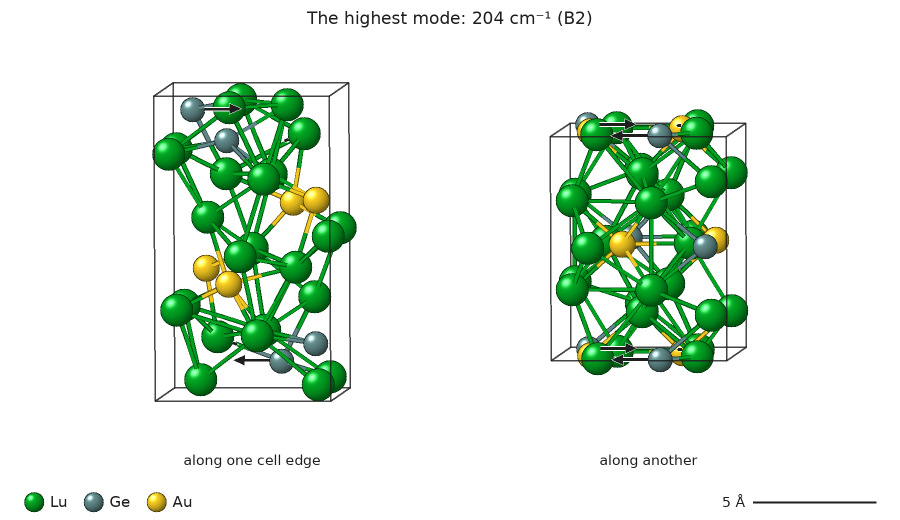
The highest mode of ordering F1-1 (Pmc2_1), at 204 cm⁻¹ (B2). Its kinetic energy and motion: Ge 88%; stretches Lu–Ge. The arrows give the atoms' displacements, much enlarged and seen along two edges of the cell. Those under 15% of the largest are left out.

#### Convergence and error bars

To test the settings, a mode was frozen in, by 0.03 Å for the atom that moves most, in both senses. The table has its normal coordinate Q in Å √amu, and the returned forces projected on it, in eV/(Å √amu). The frequency is 521.47 times the root of (F₋ − F₊)/2Q.

| Mode | k-mesh | Cutoff (eV) | Q | F₊ | F₋ | cm⁻¹ |
| --- | --- | --- | --- | --- | --- | --- |
| 35 cm⁻¹ (A2) | 5×4×3 | 500 | 1.25265 | -0.005572 | 0.005572 | 34.78 |
| 35 cm⁻¹ (A2) | 8×6×4 | 500 | 1.25265 | -0.005592 | 0.005592 | 34.84 |
| 35 cm⁻¹ (A2) | 5×4×3 | 650 | 1.25265 | -0.005565 | 0.005565 | 34.76 |
| 204 cm⁻¹ (B2) | 5×4×3 | 500 | 0.38651 | -0.058942 | 0.058942 | 203.64 |
| 204 cm⁻¹ (B2) | 8×6×4 | 500 | 0.38651 | -0.058984 | 0.058984 | 203.71 |
| 204 cm⁻¹ (B2) | 5×4×3 | 650 | 0.38651 | -0.058953 | 0.058953 | 203.66 |

So the mode at 35 cm⁻¹ (A2) moves by 0.06 for the finer mesh, 0.02 for the higher cutoff, 0.02 for freezing the mode in place of single atoms and 0.01 for the noise in the force constants, which add in quadrature to ±0.1 cm⁻¹.

So the mode at 204 cm⁻¹ (B2) moves by 0.07 for the finer mesh, 0.02 for the higher cutoff, 0.06 for freezing the mode in place of single atoms and 0.00 for the noise in the force constants, which add in quadrature to ±0.1 cm⁻¹.

The error bars are numerical, and rounded up. They leave out the functional's own error, which is usually the larger, and all effects of temperature.

#### Against the learned potential

The search for structures calculated the same modes in its learned interatomic potential, which is neither PET-MAD nor PET-OMat, and returned the frequencies in the last column.

| Place | DFT (cm⁻¹) | Potential (cm⁻¹) |
| --- | --- | --- |
| 1 | 35 | 34 |
| 2 | 37 | 36 |
| 3 | 37 | 36 |
| 4 | 37 | 38 |
| 5 | 41 | 42 |
| 6 | 42 | 45 |
| 7 | 46 | 48 |
| 8 | 51 | 49 |
| 9 | 52 | 51 |
| 10 | 53 | 53 |
| 11 | 53 | 53 |
| 12 | 56 | 56 |
| 13 | 57 | 59 |
| 14 | 60 | 59 |
| 15 | 61 | 60 |
| 16 | 61 | 62 |
| 17 | 63 | 63 |
| 18 | 64 | 65 |
| 19 | 65 | 65 |
| 20 | 65 | 66 |
| 21 | 66 | 67 |
| 22 | 70 | 70 |
| 23 | 71 | 72 |
| 24 | 73 | 73 |
| 25 | 73 | 74 |
| 26 | 73 | 75 |
| 27 | 74 | 75 |
| 28 | 76 | 75 |
| 29 | 77 | 77 |
| 30 | 77 | 78 |
| 31 | 77 | 78 |
| 32 | 79 | 79 |
| 33 | 79 | 80 |
| 34 | 81 | 81 |
| 35 | 81 | 82 |
| 36 | 83 | 82 |
| 37 | 83 | 83 |
| 38 | 84 | 83 |
| 39 | 84 | 85 |
| 40 | 87 | 88 |
| 41 | 88 | 88 |
| 42 | 88 | 89 |
| 43 | 89 | 89 |
| 44 | 90 | 90 |
| 45 | 90 | 90 |
| 46 | 91 | 92 |
| 47 | 91 | 92 |
| 48 | 93 | 93 |
| 49 | 93 | 94 |
| 50 | 94 | 94 |
| 51 | 94 | 94 |
| 52 | 96 | 94 |
| 53 | 97 | 96 |
| 54 | 97 | 98 |
| 55 | 100 | 99 |
| 56 | 101 | 101 |
| 57 | 102 | 102 |
| 58 | 102 | 103 |
| 59 | 105 | 105 |
| 60 | 106 | 105 |
| 61 | 106 | 106 |
| 62 | 108 | 107 |
| 63 | 108 | 108 |
| 64 | 108 | 109 |
| 65 | 110 | 109 |
| 66 | 113 | 111 |
| 67 | 114 | 112 |
| 68 | 114 | 114 |
| 69 | 115 | 115 |
| 70 | 116 | 116 |
| 71 | 117 | 116 |
| 72 | 119 | 118 |
| 73 | 120 | 118 |
| 74 | 121 | 121 |
| 75 | 124 | 124 |
| 76 | 124 | 124 |
| 77 | 126 | 125 |
| 78 | 126 | 126 |
| 79 | 127 | 126 |
| 80 | 132 | 132 |
| 81 | 134 | 132 |
| 82 | 149 | 152 |
| 83 | 151 | 153 |
| 84 | 156 | 155 |
| 85 | 159 | 155 |
| 86 | 166 | 162 |
| 87 | 166 | 164 |
| 88 | 167 | 165 |
| 89 | 169 | 165 |
| 90 | 190 | 188 |
| 91 | 192 | 190 |
| 92 | 197 | 196 |
| 93 | 204 | 202 |

Paired in order of frequency, the learned potential's 93 optical modes differ from DFT's by 1 cm⁻¹ in root mean square, and by 5 at most. Above 100 cm⁻¹ the potential is 0.3% lower at the median. Its lowest is 34 cm⁻¹ and its highest 202. Each method is on its own relaxed cell.

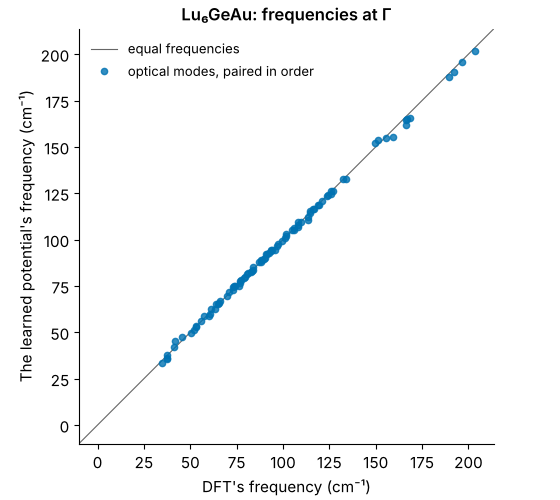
The optical frequencies at Γ of ordering F1-1 (Pmc2_1), in the learned potential against DFT, paired in order of frequency and not by symmetry. An imaginary frequency is drawn as negative.

### Ordering F1-9 (P1)

#### The relaxed cell

Frequencies are curvatures of the energy at its minimum, and a low one moves a lot with a small error in the structure. So the cell and the atoms were relaxed again with the settings that give the forces: r²SCAN+rVV10 in our DFT code, with projector-augmented waves up to 500 eV and a mesh of 4×4×3 k-points through Γ. All the runs here are without spin polarisation or spin–orbit coupling, so what follows holds for the unpolarised crystal only. Our DFT code's steps follow, between which the energy can also shift slightly as the basis follows the cell. The aim was forces under 0.004 eV/Å and stresses under 0.01 GPa.

| Step | Energy above the lowest (meV/atom) | Largest force component (eV/Å) | Pressure (GPa) |
| --- | --- | --- | --- |
| 1 | 0.641 | 0.0263 | -0.705 |
| 2 | 0.015 | 0.0168 | -0.028 |
| 3 | 0.004 | 0.0073 | -0.002 |
| 4 | 0.000 | 0.0018 | 0.001 |

The volume went from 25.785 to 25.504 Å³ per atom. The total energy at rest is -13238.9363 eV per atom, which compares only with runs of the same build and settings. The space group is P1 and the point group 1. The primitive cell that it returned, averaged over that symmetry, has these vectors, as rows in Å. They fix the Cartesian axes x, y and z of every tensor below:

```
11.6311  -0.0033   0.0027
-2.8916  11.2778  -0.0022
-4.2921  -5.4417  12.4443
```

| Atom | Fractional coordinates in the primitive cell |
| --- | --- |
| Ge1 | 0.87073 0.85623 0.08137 |
| Ge2 | 0.27979 0.77731 0.15736 |
| Ge3 | 0.11215 0.61034 0.33842 |
| Ge4 | 0.78470 0.77084 0.41997 |
| Ge5 | 0.35780 0.36992 0.08302 |
| Ge6 | 0.60810 0.61191 0.60603 |
| Ge7 | 0.00550 0.51341 0.66668 |
| Ge8 | 0.26480 0.28165 0.41658 |
| Lu1 | 0.24431 0.54901 0.19790 |
| Lu2 | 0.28865 0.98157 0.71432 |
| Lu3 | 0.27383 0.58136 0.79046 |
| Lu4 | 0.84019 0.53154 0.30383 |
| Lu5 | 0.13455 0.63235 0.55574 |
| Lu6 | 0.04713 0.04164 0.29741 |
| Lu7 | 0.34297 0.83659 0.41324 |
| Lu8 | 0.96851 0.96497 0.66887 |
| Lu9 | 0.30065 0.10533 0.96837 |
| Lu10 | 0.34714 0.54915 0.44887 |
| Lu11 | 0.05384 0.84950 0.45056 |
| Lu12 | 0.60566 0.79818 0.96827 |
| Lu13 | 0.10289 0.90586 0.04385 |
| Lu14 | 0.63332 0.82357 0.53947 |
| Lu15 | 0.32512 0.12172 0.52661 |
| Lu16 | 0.40693 0.60420 0.04608 |
| Lu17 | 0.05107 0.74433 0.19895 |
| Lu18 | 0.48232 0.77847 0.71426 |
| Lu19 | 0.08621 0.78181 0.79025 |
| Lu20 | 0.02737 0.33798 0.30125 |
| Lu21 | 0.28963 0.29890 0.82503 |
| Lu22 | 0.58588 0.08350 0.93904 |
| Lu23 | 0.75453 0.74276 0.20041 |
| Lu24 | 0.91088 0.41129 0.08077 |
| Lu25 | 0.75406 0.05244 0.21731 |
| Lu26 | 0.76944 0.46797 0.70617 |
| Lu27 | 0.76260 0.06681 0.78124 |
| Lu28 | 0.33840 0.04514 0.28341 |
| Lu29 | 0.63744 0.13458 0.55484 |
| Lu30 | 0.54469 0.55120 0.30059 |
| Lu31 | 0.82740 0.33240 0.44760 |
| Lu32 | 0.44268 0.44913 0.66486 |
| Lu33 | 0.78720 0.58592 0.95969 |
| Lu34 | 0.86089 0.04004 0.45675 |
| Lu35 | 0.53314 0.35374 0.45355 |
| Lu36 | 0.08545 0.29140 0.96131 |
| Lu37 | 0.59043 0.40187 0.04376 |
| Lu38 | 0.11535 0.32339 0.54125 |
| Lu39 | 0.82874 0.62794 0.55047 |
| Lu40 | 0.90129 0.08884 0.04420 |
| Lu41 | 0.55029 0.25599 0.21695 |
| Lu42 | 0.96813 0.28309 0.71005 |
| Lu43 | 0.55937 0.25576 0.77715 |
| Lu44 | 0.55118 0.83987 0.28828 |
| Lu45 | 0.80183 0.79173 0.81975 |
| Lu46 | 0.07662 0.58063 0.94370 |
| Lu47 | 0.24295 0.25470 0.20160 |
| Lu48 | 0.42574 0.92487 0.07726 |
| Au1 | 0.35834 0.85484 0.85811 |
| Au2 | 0.02228 0.01866 0.88721 |
| Au3 | 0.13115 0.11967 0.60758 |
| Au4 | 0.48974 0.98202 0.63851 |
| Au5 | 0.83687 0.34146 0.85434 |
| Au6 | 0.51463 0.52082 0.88804 |
| Au7 | 0.75965 0.26291 0.15523 |
| Au8 | 0.60742 0.10830 0.34543 |

On the 4×4×3 k-mesh, r²SCAN+rVV10 gives this structure no gap. The levels are filled as a metal's, with a Gaussian smearing of 0.1 eV, and the frequencies can depend on both that width and the mesh. The response to an electric field wasn't calculated, as that is done here only for gaps above 0.3 eV.

#### Displaced cells and force constants

Each atom that symmetry doesn't relate to an earlier one was moved by 0.015 Å, in as many directions as its site's symmetry needs, and in both senses unless symmetry turns one into the other. That takes 384 cells, where there would be 384 without symmetry. Our DFT code returned these energies in eV (at zero smearing) and forces along x, y and z in eV/Å, with the shifts in Å:

```
at rest; energy -847291.924548
Ge1 -0.00009 0.00103 0.00028
Ge2 0.00033 -0.00015 0.00095
Ge3 -0.00030 -0.00024 0.00007
Ge4 0.00021 0.00075 -0.00057
Ge5 0.00019 -0.00006 0.00047
Ge6 0.00061 0.00143 0.00118
Ge7 -0.00027 -0.00050 -0.00046
Ge8 0.00042 -0.00014 -0.00078
Lu1 -0.00074 -0.00012 0.00001
Lu2 0.00053 -0.00077 0.00054
Lu3 -0.00052 0.00003 -0.00017
Lu4 0.00009 -0.00075 -0.00061
Lu5 0.00038 0.00071 0.00050
Lu6 0.00004 -0.00073 -0.00038
Lu7 -0.00002 0.00000 -0.00043
Lu8 0.00063 0.00030 -0.00030
Lu9 0.00108 0.00008 0.00012
Lu10 -0.00044 0.00013 0.00047
Lu11 -0.00023 -0.00027 0.00091
Lu12 0.00060 0.00134 0.00033
Lu13 -0.00042 -0.00030 -0.00037
Lu14 -0.00034 0.00088 -0.00033
Lu15 0.00013 0.00006 -0.00006
Lu16 -0.00038 -0.00045 -0.00084
Lu17 0.00008 -0.00075 -0.00071
Lu18 -0.00077 0.00056 0.00006
Lu19 0.00062 -0.00047 -0.00019
Lu20 -0.00046 0.00064 -0.00064
Lu21 0.00070 -0.00003 -0.00081
Lu22 -0.00032 0.00008 -0.00182
Lu23 -0.00035 -0.00023 0.00026
Lu24 0.00004 0.00054 0.00004
Lu25 0.00132 -0.00088 0.00054
Lu26 0.00052 -0.00045 -0.00004
Lu27 -0.00026 -0.00007 0.00076
Lu28 -0.00103 -0.00068 -0.00032
Lu29 0.00008 -0.00011 0.00061
Lu30 -0.00049 -0.00098 -0.00065
Lu31 0.00000 0.00081 -0.00024
Lu32 -0.00038 0.00036 0.00025
Lu33 0.00063 0.00053 -0.00003
Lu34 0.00064 -0.00107 0.00183
Lu35 0.00009 -0.00055 0.00057
Lu36 -0.00009 0.00004 -0.00046
Lu37 -0.00025 -0.00030 0.00012
Lu38 0.00015 0.00087 -0.00003
Lu39 0.00055 0.00013 0.00065
Lu40 -0.00007 -0.00023 -0.00040
Lu41 -0.00136 0.00159 0.00042
Lu42 -0.00011 0.00043 -0.00012
Lu43 0.00004 -0.00042 0.00038
Lu44 -0.00042 -0.00057 -0.00020
Lu45 -0.00015 -0.00001 0.00041
Lu46 -0.00044 -0.00020 0.00033
Lu47 -0.00025 0.00018 -0.00023
Lu48 0.00050 0.00061 -0.00150
Au1 -0.00015 -0.00037 -0.00057
Au2 -0.00041 -0.00003 -0.00003
Au3 -0.00001 0.00026 0.00051
Au4 0.00086 0.00034 0.00016
Au5 0.00002 -0.00004 -0.00105
Au6 0.00021 -0.00006 0.00058
Au7 -0.00055 -0.00116 0.00014
Au8 -0.00022 -0.00054 0.00093

Ge1 moved by 0.01500 0.00000 0.00000; energy -847291.923740
Ge1 -0.11321 -0.01732 -0.01451
Ge2 -0.00067 0.00025 0.00097
Ge3 -0.00004 -0.00019 0.00063
Ge4 0.00050 0.00082 -0.00113
Ge5 0.00005 0.00020 0.00027
Ge6 0.00068 0.00143 0.00116
Ge7 -0.00011 -0.00070 -0.00072
Ge8 0.00102 0.00018 -0.00084
Lu1 -0.00087 -0.00045 -0.00007
Lu2 0.00038 -0.00070 0.00062
Lu3 -0.00045 0.00043 -0.00015
Lu4 0.00017 -0.00068 -0.00080
Lu5 0.00033 0.00086 0.00052
Lu6 -0.00023 0.00179 0.00541
Lu7 -0.00013 -0.00018 -0.00053
Lu8 0.00068 0.00017 0.00010
Lu9 0.00136 0.00024 0.00017
Lu10 -0.00020 -0.00001 0.00025
Lu11 -0.00082 -0.00045 0.00073
Lu12 0.03787 0.00203 0.02220
Lu13 0.03892 0.01386 -0.00763
Lu14 -0.00033 0.00079 -0.00041
Lu15 0.00016 0.00043 -0.00059
Lu16 0.00142 0.00001 -0.00068
Lu17 0.00622 -0.00928 0.00399
Lu18 -0.00048 -0.00017 0.00051
Lu19 0.00041 -0.00036 -0.00080
Lu20 -0.00062 -0.00002 -0.00093
Lu21 0.00062 -0.00013 -0.00108
Lu22 0.00008 -0.00108 -0.00172
Lu23 0.01031 0.01323 -0.00848
Lu24 0.00110 -0.00111 -0.00075
Lu25 0.00137 0.00093 0.00290
Lu26 0.00080 -0.00043 -0.00015
Lu27 0.00014 0.00034 0.00097
Lu28 0.00080 0.00103 0.00133
Lu29 0.00028 -0.00025 0.00057
Lu30 -0.00021 -0.00050 -0.00080
Lu31 -0.00013 0.00067 -0.00003
Lu32 -0.00052 -0.00011 0.00048
Lu33 0.00220 -0.00674 -0.00624
Lu34 0.00069 -0.00091 0.00125
Lu35 -0.00012 -0.00038 0.00055
Lu36 -0.00025 -0.00065 -0.00051
Lu37 0.00024 0.00039 0.00069
Lu38 0.00025 0.00100 0.00013
Lu39 0.00037 0.00012 0.00073
Lu40 0.00153 -0.00334 0.00082
Lu41 -0.00221 0.00120 0.00060
Lu42 0.00001 0.00052 -0.00046
Lu43 0.00011 -0.00070 0.00042
Lu44 0.00055 0.00020 -0.00064
Lu45 0.00330 -0.00117 0.00172
Lu46 0.00036 -0.00078 -0.00025
Lu47 0.00050 0.00209 0.00138
Lu48 0.00287 0.00084 -0.00219
Au1 0.00059 -0.00068 0.00018
Au2 0.00080 0.00192 -0.00218
Au3 -0.00009 0.00033 0.00054
Au4 0.00101 0.00010 0.00007
Au5 0.00025 -0.00027 -0.00130
Au6 0.00134 0.00282 0.00283
Au7 -0.00046 -0.00071 0.00034
Au8 -0.00047 -0.00076 0.00057

Ge1 moved by -0.01500 0.00000 0.00000; energy -847291.923656
Ge1 0.11313 0.01936 0.01612
Ge2 0.00135 -0.00058 0.00093
Ge3 -0.00055 -0.00031 -0.00047
Ge4 -0.00008 0.00068 -0.00001
Ge5 0.00033 -0.00031 0.00068
Ge6 0.00054 0.00143 0.00120
Ge7 -0.00042 -0.00031 -0.00020
Ge8 -0.00018 -0.00046 -0.00075
Lu1 -0.00062 0.00020 0.00010
Lu2 0.00069 -0.00086 0.00045
Lu3 -0.00061 -0.00036 -0.00018
Lu4 0.00000 -0.00078 -0.00042
Lu5 0.00044 0.00056 0.00048
Lu6 0.00022 -0.00329 -0.00611
Lu7 0.00010 0.00018 -0.00033
Lu8 0.00057 0.00042 -0.00070
Lu9 0.00079 -0.00009 0.00007
Lu10 -0.00069 0.00026 0.00069
Lu11 0.00037 -0.00008 0.00112
Lu12 -0.03858 0.00064 -0.02288
Lu13 -0.03748 -0.01373 0.00642
Lu14 -0.00036 0.00096 -0.00024
Lu15 0.00009 -0.00031 0.00046
Lu16 -0.00219 -0.00090 -0.00099
Lu17 -0.00587 0.00741 -0.00516
Lu18 -0.00106 0.00128 -0.00036
Lu19 0.00083 -0.00058 0.00043
Lu20 -0.00029 0.00127 -0.00038
Lu21 0.00079 0.00009 -0.00056
Lu22 -0.00070 0.00124 -0.00191
Lu23 -0.01121 -0.01415 0.00939
Lu24 -0.00102 0.00218 0.00081
Lu25 0.00110 -0.00257 -0.00172
Lu26 0.00025 -0.00047 0.00006
Lu27 -0.00066 -0.00048 0.00056
Lu28 -0.00287 -0.00238 -0.00198
Lu29 -0.00012 0.00003 0.00065
Lu30 -0.00077 -0.00144 -0.00050
Lu31 0.00014 0.00095 -0.00045
Lu32 -0.00024 0.00082 0.00000
Lu33 -0.00098 0.00795 0.00622
Lu34 0.00061 -0.00123 0.00242
Lu35 0.00031 -0.00073 0.00058
Lu36 0.00005 0.00072 -0.00040
Lu37 -0.00073 -0.00099 -0.00044
Lu38 0.00005 0.00074 -0.00019
Lu39 0.00073 0.00014 0.00057
Lu40 -0.00172 0.00274 -0.00165
Lu41 -0.00053 0.00196 0.00024
Lu42 -0.00023 0.00033 0.00023
Lu43 -0.00003 -0.00013 0.00034
Lu44 -0.00140 -0.00135 0.00022
Lu45 -0.00361 0.00115 -0.00095
Lu46 -0.00127 0.00039 0.00091
Lu47 -0.00100 -0.00173 -0.00183
Lu48 -0.00191 0.00037 -0.00083
Au1 -0.00091 -0.00003 -0.00133
Au2 -0.00166 -0.00197 0.00211
Au3 0.00007 0.00020 0.00049
Au4 0.00071 0.00058 0.00023
Au5 -0.00019 0.00021 -0.00080
Au6 -0.00089 -0.00295 -0.00166
Au7 -0.00065 -0.00160 -0.00008
Au8 0.00001 -0.00033 0.00129

Ge1 moved by -0.00373 0.01453 0.00000; energy -847291.923665
Ge1 0.01029 -0.11170 -0.00070
Ge2 0.00122 -0.00047 0.00120
Ge3 0.00010 0.00000 -0.00008
Ge4 0.00021 0.00101 -0.00080
Ge5 0.00018 -0.00032 0.00056
Ge6 0.00087 0.00188 0.00129
Ge7 -0.00069 -0.00028 -0.00046
Ge8 0.00057 0.00019 -0.00105
Lu1 -0.00050 -0.00040 0.00049
Lu2 0.00065 -0.00090 0.00050
Lu3 -0.00088 -0.00012 -0.00034
Lu4 -0.00010 0.00011 -0.00054
Lu5 0.00041 0.00064 0.00039
Lu6 0.00409 0.00149 0.00690
Lu7 0.00027 -0.00003 -0.00023
Lu8 0.00042 0.00029 0.00018
Lu9 0.00078 0.00049 -0.00026
Lu10 -0.00044 0.00012 0.00037
Lu11 0.00042 -0.00040 -0.00017
Lu12 -0.01192 -0.00041 -0.00734
Lu13 -0.00211 0.00026 0.00212
Lu14 -0.00039 0.00080 -0.00039
Lu15 0.00004 0.00040 0.00006
Lu16 -0.00055 -0.00008 0.00021
Lu17 -0.00588 0.00688 -0.00601
Lu18 -0.00082 0.00112 -0.00035
Lu19 0.00096 -0.00033 -0.00047
Lu20 -0.00047 0.00263 0.00098
Lu21 0.00040 -0.00003 -0.00077
Lu22 -0.00148 0.00066 -0.00213
Lu23 0.00874 0.01233 -0.00860
Lu24 -0.00129 0.00335 0.00038
Lu25 0.00073 0.00123 -0.00063
Lu26 -0.00026 -0.00026 0.00021
Lu27 -0.00018 -0.00032 -0.00033
Lu28 -0.00096 -0.00072 -0.00052
Lu29 0.00010 0.00000 0.00068
Lu30 -0.00045 -0.00078 -0.00089
Lu31 -0.00005 0.00069 -0.00041
Lu32 -0.00072 0.00028 0.00058
Lu33 -0.00298 0.03101 0.01908
Lu34 0.00056 -0.00133 0.00127
Lu35 0.00041 -0.00072 0.00066
Lu36 0.00052 0.00087 -0.00091
Lu37 0.00010 0.00135 0.00050
Lu38 0.00031 0.00088 -0.00033
Lu39 0.00042 0.00003 0.00057
Lu40 -0.00066 0.03891 -0.00730
Lu41 -0.00070 0.00180 0.00042
Lu42 -0.00008 0.00058 0.00027
Lu43 0.00060 -0.00032 0.00031
Lu44 -0.00030 -0.00089 -0.00055
Lu45 -0.00240 0.00297 0.00236
Lu46 -0.00163 -0.00008 0.00081
Lu47 0.00152 0.00216 0.00109
Lu48 -0.00035 0.00045 -0.00114
Au1 -0.00052 0.00000 -0.00090
Au2 0.00164 0.00151 -0.00251
Au3 0.00011 0.00039 0.00063
Au4 0.00063 0.00050 0.00022
Au5 -0.00038 0.00038 -0.00045
Au6 0.00241 0.00126 0.00175
Au7 -0.00060 -0.00074 -0.00053
Au8 0.00007 -0.00031 0.00106

Ge1 moved by 0.00373 -0.01453 0.00000; energy -847291.923751
Ge1 -0.01034 0.11380 0.00210
Ge2 -0.00054 0.00014 0.00069
Ge3 -0.00070 -0.00050 0.00022
Ge4 0.00021 0.00048 -0.00035
Ge5 0.00020 0.00020 0.00039
Ge6 0.00035 0.00099 0.00107
Ge7 0.00015 -0.00073 -0.00046
Ge8 0.00027 -0.00047 -0.00053
Lu1 -0.00099 0.00014 -0.00044
Lu2 0.00042 -0.00065 0.00058
Lu3 -0.00017 0.00018 0.00001
Lu4 0.00028 -0.00160 -0.00068
Lu5 0.00036 0.00077 0.00060
Lu6 -0.00397 -0.00305 -0.00763
Lu7 -0.00030 0.00001 -0.00064
Lu8 0.00083 0.00030 -0.00078
Lu9 0.00138 -0.00034 0.00049
Lu10 -0.00045 0.00014 0.00057
Lu11 -0.00086 -0.00013 0.00201
Lu12 0.01318 0.00301 0.00800
Lu13 0.00108 -0.00099 -0.00284
Lu14 -0.00028 0.00094 -0.00026
Lu15 0.00021 -0.00028 -0.00017
Lu16 -0.00020 -0.00081 -0.00190
Lu17 0.00647 -0.00874 0.00498
Lu18 -0.00072 -0.00001 0.00047
Lu19 0.00028 -0.00061 0.00010
Lu20 -0.00046 -0.00135 -0.00227
Lu21 0.00101 -0.00002 -0.00086
Lu22 0.00084 -0.00053 -0.00150
Lu23 -0.00982 -0.01307 0.00952
Lu24 0.00136 -0.00230 -0.00033
Lu25 0.00174 -0.00290 0.00178
Lu26 0.00130 -0.00063 -0.00027
Lu27 -0.00034 0.00018 0.00183
Lu28 -0.00113 -0.00064 -0.00015
Lu29 0.00006 -0.00023 0.00053
Lu30 -0.00052 -0.00117 -0.00040
Lu31 0.00005 0.00093 -0.00007
Lu32 -0.00004 0.00044 -0.00010
Lu33 0.00444 -0.03152 -0.02036
Lu34 0.00072 -0.00081 0.00239
Lu35 -0.00022 -0.00039 0.00047
Lu36 -0.00071 -0.00080 0.00000
Lu37 -0.00060 -0.00196 -0.00025
Lu38 -0.00001 0.00086 0.00026
Lu39 0.00067 0.00024 0.00073
Lu40 0.00045 -0.03698 0.00604
Lu41 -0.00203 0.00135 0.00043
Lu42 -0.00014 0.00027 -0.00050
Lu43 -0.00051 -0.00054 0.00043
Lu44 -0.00052 -0.00025 0.00013
Lu45 0.00206 -0.00299 -0.00160
Lu46 0.00073 -0.00029 -0.00018
Lu47 -0.00199 -0.00180 -0.00152
Lu48 0.00133 0.00077 -0.00188
Au1 0.00022 -0.00072 -0.00022
Au2 -0.00247 -0.00159 0.00245
Au3 -0.00014 0.00014 0.00040
Au4 0.00109 0.00019 0.00009
Au5 0.00045 -0.00048 -0.00165
Au6 -0.00197 -0.00135 -0.00057
Au7 -0.00054 -0.00155 0.00080
Au8 -0.00053 -0.00077 0.00079

Ge1 moved by -0.00452 -0.00573 0.01310; energy -847291.923814
Ge1 0.02768 0.04822 -0.07022
Ge2 0.00031 -0.00009 0.00124
Ge3 -0.00076 -0.00044 0.00011
Ge4 0.00016 0.00074 -0.00011
Ge5 0.00043 -0.00037 0.00069
Ge6 0.00042 0.00145 0.00090
Ge7 -0.00028 -0.00048 -0.00025
Ge8 0.00058 0.00023 -0.00073
Lu1 -0.00057 0.00023 -0.00015
Lu2 0.00044 -0.00072 0.00054
Lu3 -0.00090 -0.00015 -0.00011
Lu4 0.00025 -0.00188 -0.00022
Lu5 0.00033 0.00095 0.00045
Lu6 0.00532 0.00685 0.02350
Lu7 -0.00022 0.00011 -0.00066
Lu8 0.00059 0.00028 -0.00089
Lu9 0.00141 -0.00044 0.00004
Lu10 -0.00025 0.00026 0.00077
Lu11 -0.00050 -0.00155 0.00359
Lu12 0.01113 0.00173 0.00541
Lu13 -0.02153 -0.00832 0.00258
Lu14 -0.00038 0.00092 -0.00026
Lu15 -0.00021 -0.00014 -0.00033
Lu16 -0.00165 -0.00040 -0.00153
Lu17 0.00233 -0.00444 0.00375
Lu18 0.00007 0.00038 0.00060
Lu19 0.00018 -0.00056 0.00042
Lu20 -0.00005 0.00122 -0.00093
Lu21 0.00049 -0.00039 -0.00113
Lu22 0.00020 -0.00023 -0.00101
Lu23 -0.01766 -0.02282 0.01658
Lu24 0.00028 0.00009 -0.00028
Lu25 0.00177 -0.00351 0.00265
Lu26 0.00010 0.00024 0.00041
Lu27 -0.00020 -0.00040 0.00133
Lu28 -0.00045 -0.00022 -0.00034
Lu29 0.00016 -0.00025 0.00090
Lu30 -0.00087 -0.00123 -0.00011
Lu31 0.00021 0.00071 -0.00015
Lu32 -0.00020 0.00042 -0.00006
Lu33 -0.00122 0.00883 0.00437
Lu34 -0.00068 -0.00137 0.00399
Lu35 -0.00007 -0.00049 0.00066
Lu36 -0.00081 0.00031 -0.00034
Lu37 -0.00003 -0.00164 -0.00022
Lu38 0.00018 0.00077 -0.00019
Lu39 0.00079 0.00010 0.00048
Lu40 -0.00113 -0.01989 0.00269
Lu41 -0.00136 0.00154 0.00028
Lu42 -0.00010 0.00019 -0.00001
Lu43 -0.00023 -0.00030 0.00073
Lu44 -0.00141 -0.00082 0.00093
Lu45 0.00154 0.00041 -0.00185
Lu46 -0.00083 0.00044 0.00114
Lu47 -0.00060 -0.00069 -0.00084
Lu48 0.00004 0.00071 -0.00165
Au1 0.00002 -0.00067 -0.00074
Au2 -0.00282 -0.00296 0.00235
Au3 -0.00006 0.00027 0.00047
Au4 0.00084 0.00014 0.00016
Au5 -0.00033 0.00022 -0.00110
Au6 0.00066 0.00078 0.00032
Au7 -0.00027 -0.00143 0.00061
Au8 -0.00029 -0.00043 0.00075

Ge1 moved by 0.00452 0.00573 -0.01310; energy -847291.923970
Ge1 -0.02783 -0.04596 0.06925
Ge2 0.00036 -0.00022 0.00064
Ge3 0.00014 -0.00004 0.00002
Ge4 0.00028 0.00077 -0.00105
Ge5 -0.00003 0.00026 0.00026
Ge6 0.00080 0.00141 0.00146
Ge7 -0.00025 -0.00052 -0.00067
Ge8 0.00026 -0.00051 -0.00083
Lu1 -0.00093 -0.00047 0.00018
Lu2 0.00063 -0.00082 0.00053
Lu3 -0.00014 0.00021 -0.00022
Lu4 -0.00009 0.00037 -0.00099
Lu5 0.00044 0.00047 0.00054
Lu6 -0.00499 -0.00794 -0.02353
Lu7 0.00018 -0.00011 -0.00020
Lu8 0.00067 0.00031 0.00031
Lu9 0.00072 0.00060 0.00018
Lu10 -0.00064 0.00001 0.00017
Lu11 0.00006 0.00099 -0.00171
Lu12 -0.00978 0.00088 -0.00457
Lu13 0.02132 0.00785 -0.00334
Lu14 -0.00030 0.00083 -0.00040
Lu15 0.00046 0.00025 0.00023
Lu16 0.00089 -0.00049 -0.00017
Lu17 -0.00197 0.00281 -0.00512
Lu18 -0.00163 0.00074 -0.00048
Lu19 0.00108 -0.00036 -0.00081
Lu20 -0.00087 0.00003 -0.00036
Lu21 0.00091 0.00032 -0.00051
Lu22 -0.00084 0.00037 -0.00263
Lu23 0.01587 0.02104 -0.01522
Lu24 -0.00020 0.00105 0.00034
Lu25 0.00076 0.00182 -0.00153
Lu26 0.00095 -0.00116 -0.00050
Lu27 -0.00032 0.00028 0.00018
Lu28 -0.00165 -0.00116 -0.00032
Lu29 0.00000 0.00002 0.00031
Lu30 -0.00012 -0.00072 -0.00119
Lu31 -0.00019 0.00092 -0.00034
Lu32 -0.00056 0.00028 0.00056
Lu33 0.00242 -0.00764 -0.00429
Lu34 0.00192 -0.00077 -0.00028
Lu35 0.00026 -0.00062 0.00047
Lu36 0.00062 -0.00025 -0.00057
Lu37 -0.00047 0.00105 0.00046
Lu38 0.00011 0.00098 0.00013
Lu39 0.00032 0.00015 0.00082
Lu40 0.00097 0.01997 -0.00349
Lu41 -0.00138 0.00162 0.00057
Lu42 -0.00011 0.00067 -0.00023
Lu43 0.00031 -0.00052 0.00002
Lu44 0.00059 -0.00034 -0.00134
Lu45 -0.00180 -0.00035 0.00229
Lu46 -0.00005 -0.00087 -0.00051
Lu47 0.00008 0.00102 0.00034
Lu48 0.00098 0.00050 -0.00136
Au1 -0.00032 -0.00005 -0.00040
Au2 0.00205 0.00297 -0.00242
Au3 0.00004 0.00025 0.00056
Au4 0.00088 0.00055 0.00015
Au5 0.00039 -0.00029 -0.00101
Au6 -0.00023 -0.00088 0.00085
Au7 -0.00085 -0.00091 -0.00034
Au8 -0.00016 -0.00065 0.00109

Ge2 moved by 0.01500 0.00000 0.00000; energy -847291.923819
Ge1 -0.00112 0.00170 0.00019
Ge2 -0.10695 -0.02164 0.00531
Ge3 0.00118 0.00072 -0.00056
Ge4 0.00054 0.00073 -0.00039
Ge5 -0.00055 0.00062 0.00072
Ge6 0.00076 0.00154 0.00113
Ge7 -0.00044 -0.00039 -0.00044
Ge8 0.00037 0.00025 -0.00055
Lu1 -0.00063 -0.00239 0.00255
Lu2 0.00065 -0.00092 0.00065
Lu3 -0.00028 0.00008 -0.00098
Lu4 -0.00018 -0.00015 -0.00106
Lu5 0.00065 0.00089 0.00084
Lu6 0.00097 -0.00154 -0.00147
Lu7 0.00423 -0.00147 0.00077
Lu8 0.00086 0.00046 -0.00057
Lu9 0.00105 0.00032 -0.00032
Lu10 -0.00011 -0.00002 0.00045
Lu11 -0.00017 -0.00007 0.00010
Lu12 0.00229 0.00224 0.00026
Lu13 0.00321 -0.00320 0.00135
Lu14 -0.00076 0.00000 -0.00023
Lu15 0.00083 0.00076 -0.00046
Lu16 0.00736 -0.00414 -0.00316
Lu17 0.03827 0.00922 -0.01138
Lu18 -0.00073 0.00064 0.00003
Lu19 0.00081 -0.00072 0.00000
Lu20 0.00002 -0.00011 -0.00067
Lu21 0.00089 0.00001 -0.00062
Lu22 -0.00021 0.00080 -0.00220
Lu23 0.00103 0.00050 0.00047
Lu24 0.00047 0.00364 0.00001
Lu25 0.00384 -0.00021 -0.00086
Lu26 0.00057 -0.00107 -0.00025
Lu27 -0.00022 0.00011 0.00052
Lu28 0.00213 -0.00957 -0.00617
Lu29 -0.00055 0.00016 0.00197
Lu30 -0.00023 -0.00226 -0.00023
Lu31 -0.00021 0.00066 -0.00045
Lu32 -0.00061 0.00029 0.00032
Lu33 0.00323 0.00161 0.00230
Lu34 0.00136 -0.00081 0.00260
Lu35 0.00007 -0.00156 0.00048
Lu36 -0.00020 0.00035 -0.00115
Lu37 -0.00017 -0.00060 0.00029
Lu38 0.00017 0.00054 -0.00016
Lu39 0.00049 0.00031 0.00082
Lu40 -0.00022 -0.00050 -0.00017
Lu41 -0.00094 0.00247 0.00127
Lu42 -0.00010 0.00011 -0.00029
Lu43 0.00019 -0.00030 0.00051
Lu44 0.02225 -0.00237 0.01215
Lu45 -0.00023 -0.00058 0.00064
Lu46 0.00011 0.00313 0.00640
Lu47 -0.00048 -0.00047 -0.00031
Lu48 0.01481 0.02156 -0.00950
Au1 0.00020 -0.00025 -0.00175
Au2 -0.00049 -0.00025 0.00053
Au3 -0.00025 0.00030 0.00068
Au4 0.00059 0.00028 -0.00031
Au5 0.00060 -0.00043 -0.00213
Au6 -0.00002 0.00027 -0.00054
Au7 -0.00099 -0.00142 -0.00005
Au8 0.00099 0.00214 0.00302

Ge2 moved by -0.01500 0.00000 0.00000; energy -847291.923661
Ge1 0.00089 0.00040 0.00037
Ge2 0.10792 0.02106 -0.00404
Ge3 -0.00178 -0.00122 0.00069
Ge4 -0.00012 0.00078 -0.00075
Ge5 0.00096 -0.00079 0.00025
Ge6 0.00047 0.00133 0.00125
Ge7 -0.00009 -0.00059 -0.00046
Ge8 0.00049 -0.00053 -0.00101
Lu1 -0.00080 0.00235 -0.00253
Lu2 0.00042 -0.00062 0.00042
Lu3 -0.00078 -0.00003 0.00065
Lu4 0.00035 -0.00133 -0.00015
Lu5 0.00012 0.00052 0.00015
Lu6 -0.00088 0.00007 0.00070
Lu7 -0.00427 0.00147 -0.00158
Lu8 0.00039 0.00013 -0.00003
Lu9 0.00110 -0.00018 0.00056
Lu10 -0.00078 0.00028 0.00047
Lu11 -0.00029 -0.00046 0.00173
Lu12 -0.00111 0.00045 0.00042
Lu13 -0.00414 0.00281 -0.00224
Lu14 0.00009 0.00173 -0.00041
Lu15 -0.00058 -0.00063 0.00035
Lu16 -0.00769 0.00294 0.00117
Lu17 -0.04049 -0.01127 0.01057
Lu18 -0.00080 0.00048 0.00010
Lu19 0.00042 -0.00022 -0.00040
Lu20 -0.00094 0.00141 -0.00062
Lu21 0.00052 -0.00007 -0.00103
Lu22 -0.00042 -0.00065 -0.00143
Lu23 -0.00169 -0.00094 0.00008
Lu24 -0.00038 -0.00259 0.00007
Lu25 -0.00117 -0.00155 0.00191
Lu26 0.00048 0.00018 0.00017
Lu27 -0.00030 -0.00026 0.00099
Lu28 -0.00414 0.00819 0.00558
Lu29 0.00072 -0.00037 -0.00078
Lu30 -0.00077 0.00031 -0.00107
Lu31 0.00021 0.00096 -0.00001
Lu32 -0.00015 0.00042 0.00017
Lu33 -0.00199 -0.00055 -0.00238
Lu34 -0.00009 -0.00133 0.00106
Lu35 0.00012 0.00046 0.00065
Lu36 0.00002 -0.00022 0.00026
Lu37 -0.00032 0.00000 -0.00006
Lu38 0.00013 0.00120 0.00009
Lu39 0.00061 -0.00005 0.00048
Lu40 0.00009 0.00003 -0.00064
Lu41 -0.00179 0.00070 -0.00043
Lu42 -0.00011 0.00075 0.00006
Lu43 -0.00013 -0.00053 0.00024
Lu44 -0.02187 0.00121 -0.01161
Lu45 -0.00008 0.00057 0.00016
Lu46 -0.00087 -0.00354 -0.00587
Lu47 -0.00002 0.00084 -0.00015
Lu48 -0.01355 -0.01963 0.00611
Au1 -0.00050 -0.00049 0.00063
Au2 -0.00034 0.00020 -0.00062
Au3 0.00022 0.00022 0.00035
Au4 0.00113 0.00040 0.00060
Au5 -0.00054 0.00038 0.00007
Au6 0.00046 -0.00040 0.00167
Au7 -0.00011 -0.00091 0.00031
Au8 -0.00148 -0.00326 -0.00124

Ge2 moved by -0.00373 0.01453 0.00000; energy -847291.923784
Ge1 0.00054 0.00067 0.00043
Ge2 0.00612 -0.11368 0.00114
Ge3 0.00021 0.00159 -0.00058
Ge4 0.00046 0.00077 -0.00049
Ge5 0.00123 -0.00090 0.00024
Ge6 0.00053 0.00116 0.00095
Ge7 -0.00026 -0.00049 -0.00052
Ge8 0.00049 0.00008 -0.00095
Lu1 -0.00009 0.04185 -0.01073
Lu2 0.00054 -0.00058 0.00035
Lu3 -0.00071 0.00023 0.00010
Lu4 -0.00064 -0.00058 -0.00087
Lu5 0.00063 0.00101 0.00077
Lu6 -0.00096 -0.00071 0.00026
Lu7 -0.00244 0.00397 0.00064
Lu8 0.00048 0.00012 -0.00003
Lu9 0.00140 0.00186 -0.00025
Lu10 -0.00035 0.00020 -0.00039
Lu11 -0.00046 -0.00003 0.00091
Lu12 0.00090 0.00135 -0.00011
Lu13 -0.00424 0.00461 -0.00118
Lu14 0.00007 0.00168 -0.00031
Lu15 -0.00067 -0.00093 0.00056
Lu16 -0.00609 0.00297 0.00187
Lu17 -0.00211 -0.00151 0.00166
Lu18 -0.00091 0.00059 0.00017
Lu19 0.00047 0.00007 -0.00117
Lu20 0.00033 0.00050 -0.00103
Lu21 0.00017 -0.00041 -0.00079
Lu22 0.00031 0.00019 -0.00238
Lu23 -0.00108 -0.00052 0.00022
Lu24 0.00275 0.00196 0.00012
Lu25 0.00202 -0.00025 0.00133
Lu26 0.00034 -0.00075 -0.00052
Lu27 0.00003 0.00013 0.00089
Lu28 -0.00972 0.02390 0.01414
Lu29 0.00063 -0.00073 0.00205
Lu30 -0.00164 0.00032 -0.00179
Lu31 -0.00010 0.00043 -0.00059
Lu32 -0.00030 0.00062 0.00008
Lu33 0.00072 0.00051 -0.00061
Lu34 -0.00010 -0.00111 0.00194
Lu35 0.00004 0.00030 0.00184
Lu36 0.00060 0.00246 0.00172
Lu37 -0.00046 -0.00080 0.00049
Lu38 0.00025 0.00086 0.00006
Lu39 0.00032 0.00005 0.00068
Lu40 -0.00047 -0.00041 -0.00026
Lu41 -0.00140 0.00432 -0.00099
Lu42 -0.00091 0.00003 -0.00056
Lu43 0.00002 -0.00035 0.00008
Lu44 -0.00816 0.00026 -0.00540
Lu45 -0.00011 0.00040 0.00054
Lu46 0.00240 0.00015 0.00511
Lu47 -0.00012 0.00185 0.00000
Lu48 0.01704 0.01992 -0.00954
Au1 -0.00003 -0.00014 -0.00164
Au2 -0.00022 0.00004 -0.00086
Au3 0.00015 0.00041 0.00042
Au4 0.00082 0.00011 -0.00004
Au5 -0.00018 0.00058 -0.00167
Au6 0.00030 -0.00013 0.00130
Au7 -0.00055 -0.00164 -0.00019
Au8 0.00216 0.00157 0.00336

Ge2 moved by 0.00373 -0.01453 0.00000; energy -847291.923633
Ge1 -0.00076 0.00141 0.00015
Ge2 -0.00581 0.11363 -0.00001
Ge3 -0.00083 -0.00207 0.00071
Ge4 -0.00005 0.00074 -0.00067
Ge5 -0.00080 0.00073 0.00070
Ge6 0.00070 0.00171 0.00143
Ge7 -0.00027 -0.00050 -0.00037
Ge8 0.00036 -0.00037 -0.00060
Lu1 -0.00141 -0.04466 0.01137
Lu2 0.00053 -0.00096 0.00072
Lu3 -0.00034 -0.00018 -0.00045
Lu4 0.00083 -0.00091 -0.00036
Lu5 0.00014 0.00040 0.00022
Lu6 0.00105 -0.00077 -0.00103
Lu7 0.00241 -0.00398 -0.00145
Lu8 0.00076 0.00048 -0.00058
Lu9 0.00077 -0.00171 0.00050
Lu10 -0.00053 0.00006 0.00133
Lu11 0.00002 -0.00050 0.00090
Lu12 0.00027 0.00133 0.00079
Lu13 0.00306 -0.00492 0.00018
Lu14 -0.00074 0.00007 -0.00034
Lu15 0.00092 0.00105 -0.00067
Lu16 0.00561 -0.00390 -0.00372
Lu17 0.00245 0.00013 -0.00307
Lu18 -0.00062 0.00053 -0.00005
Lu19 0.00077 -0.00102 0.00078
Lu20 -0.00124 0.00077 -0.00026
Lu21 0.00126 0.00035 -0.00084
Lu22 -0.00095 -0.00004 -0.00125
Lu23 0.00039 0.00007 0.00031
Lu24 -0.00269 -0.00087 -0.00004
Lu25 0.00062 -0.00152 -0.00027
Lu26 0.00070 -0.00013 0.00045
Lu27 -0.00055 -0.00029 0.00063
Lu28 0.00728 -0.02392 -0.01374
Lu29 -0.00046 0.00051 -0.00085
Lu30 0.00065 -0.00227 0.00049
Lu31 0.00010 0.00118 0.00014
Lu32 -0.00045 0.00010 0.00041
Lu33 0.00058 0.00056 0.00057
Lu34 0.00138 -0.00104 0.00172
Lu35 0.00014 -0.00141 -0.00071
Lu36 -0.00077 -0.00238 -0.00264
Lu37 -0.00005 0.00021 -0.00025
Lu38 0.00005 0.00087 -0.00013
Lu39 0.00076 0.00020 0.00061
Lu40 0.00033 -0.00004 -0.00054
Lu41 -0.00133 -0.00113 0.00181
Lu42 0.00069 0.00083 0.00033
Lu43 0.00006 -0.00048 0.00067
Lu44 0.00728 -0.00139 0.00504
Lu45 -0.00021 -0.00042 0.00026
Lu46 -0.00329 -0.00047 -0.00456
Lu47 -0.00038 -0.00145 -0.00044
Lu48 -0.01543 -0.01825 0.00615
Au1 -0.00027 -0.00058 0.00052
Au2 -0.00062 -0.00006 0.00077
Au3 -0.00017 0.00012 0.00060
Au4 0.00090 0.00057 0.00033
Au5 0.00025 -0.00065 -0.00039
Au6 0.00013 0.00001 -0.00017
Au7 -0.00055 -0.00068 0.00045
Au8 -0.00263 -0.00271 -0.00157

Ge2 moved by -0.00452 -0.00573 0.01310; energy -847291.923875
Ge1 0.00007 0.00115 0.00067
Ge2 0.04489 0.05470 -0.06321
Ge3 -0.00151 -0.00203 0.00155
Ge4 0.00028 0.00062 -0.00045
Ge5 0.00030 0.00015 0.00089
Ge6 0.00061 0.00143 0.00111
Ge7 -0.00021 -0.00047 -0.00045
Ge8 0.00031 -0.00019 -0.00050
Lu1 -0.00088 -0.02362 0.00466
Lu2 0.00037 -0.00111 0.00062
Lu3 -0.00164 -0.00059 0.00133
Lu4 0.00018 -0.00148 -0.00024
Lu5 -0.00002 0.00041 0.00037
Lu6 -0.00035 -0.00031 0.00032
Lu7 -0.00120 -0.00147 -0.00017
Lu8 0.00065 0.00023 -0.00040
Lu9 0.00103 -0.00102 0.00144
Lu10 -0.00052 0.00007 0.00107
Lu11 -0.00049 -0.00021 0.00160
Lu12 -0.00065 0.00097 0.00169
Lu13 0.00056 -0.00239 0.00164
Lu14 -0.00002 0.00090 0.00016
Lu15 -0.00033 0.00083 0.00095
Lu16 -0.00369 0.00065 0.00168
Lu17 -0.02169 -0.00607 0.00441
Lu18 -0.00109 0.00040 0.00022
Lu19 0.00049 -0.00170 0.00142
Lu20 -0.00136 0.00052 -0.00032
Lu21 0.00097 0.00003 -0.00085
Lu22 -0.00081 -0.00053 -0.00057
Lu23 -0.00066 -0.00074 0.00057
Lu24 -0.00023 0.00007 -0.00082
Lu25 0.00041 -0.00083 -0.00013
Lu26 0.00034 -0.00053 -0.00016
Lu27 -0.00058 -0.00010 0.00082
Lu28 -0.00426 0.00763 0.00448
Lu29 0.00045 0.00045 0.00207
Lu30 0.00009 -0.00117 0.00019
Lu31 -0.00081 -0.00022 -0.00005
Lu32 -0.00026 0.00045 0.00017
Lu33 0.00149 0.00081 -0.00050
Lu34 0.00036 -0.00111 0.00163
Lu35 -0.00001 -0.00117 0.00045
Lu36 -0.00001 0.00096 -0.00088
Lu37 -0.00010 -0.00010 0.00029
Lu38 -0.00007 0.00095 -0.00013
Lu39 0.00083 -0.00011 0.00067
Lu40 0.00018 0.00009 -0.00032
Lu41 -0.00103 0.00047 -0.00025
Lu42 -0.00032 0.00028 -0.00035
Lu43 0.00015 -0.00054 0.00036
Lu44 0.00696 -0.00148 0.00469
Lu45 -0.00008 0.00018 0.00045
Lu46 0.00310 0.00345 0.01225
Lu47 -0.00066 -0.00033 0.00003
Lu48 -0.02089 -0.02701 0.00957
Au1 0.00017 -0.00006 0.00040
Au2 -0.00042 -0.00046 0.00004
Au3 0.00000 -0.00007 0.00080
Au4 0.00099 0.00059 0.00135
Au5 0.00061 0.00069 -0.00051
Au6 -0.00035 -0.00018 0.00056
Au7 -0.00042 -0.00088 0.00025
Au8 0.00080 0.00015 0.00135

Ge2 moved by 0.00452 0.00573 -0.01310; energy -847291.923856
Ge1 -0.00025 0.00092 -0.00010
Ge2 -0.04439 -0.05514 0.06546
Ge3 0.00088 0.00152 -0.00140
Ge4 0.00014 0.00089 -0.00071
Ge5 0.00009 -0.00027 0.00006
Ge6 0.00062 0.00144 0.00126
Ge7 -0.00033 -0.00052 -0.00046
Ge8 0.00054 -0.00009 -0.00106
Lu1 -0.00053 0.02265 -0.00466
Lu2 0.00069 -0.00043 0.00045
Lu3 0.00060 0.00065 -0.00166
Lu4 -0.00001 -0.00002 -0.00100
Lu5 0.00079 0.00100 0.00061
Lu6 0.00045 -0.00114 -0.00107
Lu7 0.00108 0.00134 -0.00020
Lu8 0.00060 0.00036 -0.00021
Lu9 0.00112 0.00117 -0.00120
Lu10 -0.00036 0.00016 -0.00011
Lu11 0.00002 -0.00033 0.00023
Lu12 0.00183 0.00172 -0.00101
Lu13 -0.00154 0.00189 -0.00241
Lu14 -0.00063 0.00085 -0.00078
Lu15 0.00057 -0.00068 -0.00104
Lu16 0.00308 -0.00167 -0.00338
Lu17 0.02116 0.00448 -0.00584
Lu18 -0.00044 0.00070 -0.00010
Lu19 0.00074 0.00078 -0.00181
Lu20 0.00043 0.00076 -0.00097
Lu21 0.00043 -0.00010 -0.00078
Lu22 0.00018 0.00069 -0.00304
Lu23 -0.00005 0.00028 -0.00004
Lu24 0.00031 0.00103 0.00087
Lu25 0.00224 -0.00094 0.00121
Lu26 0.00071 -0.00038 0.00006
Lu27 0.00007 -0.00004 0.00069
Lu28 0.00223 -0.00898 -0.00522
Lu29 -0.00026 -0.00065 -0.00083
Lu30 -0.00106 -0.00077 -0.00148
Lu31 0.00082 0.00185 -0.00042
Lu32 -0.00049 0.00027 0.00032
Lu33 -0.00021 0.00027 0.00045
Lu34 0.00089 -0.00105 0.00203
Lu35 0.00019 0.00003 0.00069
Lu36 -0.00016 -0.00085 -0.00002
Lu37 -0.00039 -0.00049 -0.00004
Lu38 0.00037 0.00079 0.00007
Lu39 0.00026 0.00037 0.00063
Lu40 -0.00031 -0.00054 -0.00047
Lu41 -0.00172 0.00269 0.00109
Lu42 0.00009 0.00056 0.00011
Lu43 -0.00007 -0.00027 0.00039
Lu44 -0.00782 0.00036 -0.00517
Lu45 -0.00023 -0.00022 0.00037
Lu46 -0.00417 -0.00409 -0.01193
Lu47 0.00016 0.00068 -0.00048
Lu48 0.02290 0.02955 -0.01293
Au1 -0.00045 -0.00066 -0.00157
Au2 -0.00040 0.00040 -0.00010
Au3 -0.00003 0.00059 0.00023
Au4 0.00075 0.00011 -0.00103
Au5 -0.00057 -0.00079 -0.00160
Au6 0.00077 0.00006 0.00059
Au7 -0.00068 -0.00145 0.00003
Au8 -0.00127 -0.00127 0.00045

Ge3 moved by 0.01500 0.00000 0.00000; energy -847291.923765
Ge1 0.00017 0.00150 0.00006
Ge2 0.00180 0.00076 0.00049
Ge3 -0.10139 -0.01932 0.00564
Ge4 -0.00060 0.00121 -0.00028
Ge5 0.00031 -0.00023 0.00040
Ge6 0.00095 0.00180 0.00178
Ge7 -0.00005 -0.00033 -0.00024
Ge8 0.00020 0.00038 -0.00092
Lu1 0.02132 -0.00005 -0.01424
Lu2 0.00025 -0.00090 0.00044
Lu3 -0.00055 -0.00022 -0.00032
Lu4 0.03143 0.00897 0.00530
Lu5 0.00255 0.00367 -0.00563
Lu6 0.00022 -0.00201 -0.00026
Lu7 0.01211 0.01370 0.00438
Lu8 0.00027 0.00018 -0.00055
Lu9 0.00113 0.00015 0.00003
Lu10 0.00891 -0.00325 0.00409
Lu11 0.00466 -0.00442 -0.00189
Lu12 0.00084 0.00132 0.00028
Lu13 -0.00044 -0.00044 -0.00078
Lu14 0.00116 0.00146 0.00030
Lu15 0.00009 0.00070 0.00048
Lu16 0.00022 0.00002 -0.00141
Lu17 0.00174 -0.00717 0.00386
Lu18 -0.00077 0.00108 0.00108
Lu19 0.00073 -0.00065 0.00039
Lu20 0.00008 -0.00036 -0.00199
Lu21 0.00084 0.00045 -0.00079
Lu22 -0.00036 0.00008 -0.00230
Lu23 0.00039 -0.00065 0.00111
Lu24 0.00406 -0.00060 -0.00139
Lu25 0.00187 -0.00084 0.00068
Lu26 0.00034 -0.00058 -0.00026
Lu27 -0.00030 -0.00032 0.00078
Lu28 -0.00066 -0.00060 -0.00165
Lu29 0.00027 0.00051 0.00145
Lu30 0.00222 -0.00112 -0.00070
Lu31 0.00064 0.00286 -0.00015
Lu32 -0.00031 0.00019 0.00026
Lu33 0.00091 0.00076 -0.00005
Lu34 0.00029 -0.00119 0.00181
Lu35 0.00009 -0.00072 0.00066
Lu36 -0.00042 -0.00029 -0.00130
Lu37 -0.00033 -0.00037 0.00104
Lu38 0.00022 0.00109 0.00025
Lu39 0.00223 0.00078 -0.00046
Lu40 -0.00001 0.00021 -0.00024
Lu41 -0.00080 0.00237 0.00056
Lu42 0.00013 0.00053 -0.00053
Lu43 0.00001 -0.00038 0.00030
Lu44 0.00094 -0.00039 0.00008
Lu45 -0.00004 -0.00017 0.00074
Lu46 -0.00078 0.00062 -0.00020
Lu47 -0.00025 -0.00094 -0.00089
Lu48 0.00045 0.00061 -0.00169
Au1 0.00026 -0.00014 -0.00064
Au2 -0.00030 -0.00038 -0.00038
Au3 -0.00001 -0.00003 0.00025
Au4 0.00073 0.00086 0.00067
Au5 0.00015 -0.00006 -0.00084
Au6 0.00029 -0.00008 0.00065
Au7 0.00057 0.00130 0.00193
Au8 -0.00065 -0.00092 0.00077

Ge3 moved by -0.01500 0.00000 0.00000; energy -847291.923811
Ge1 -0.00034 0.00055 0.00050
Ge2 -0.00116 -0.00107 0.00141
Ge3 0.10093 0.01871 -0.00505
Ge4 0.00096 0.00033 -0.00087
Ge5 0.00008 0.00010 0.00055
Ge6 0.00031 0.00104 0.00059
Ge7 -0.00049 -0.00064 -0.00069
Ge8 0.00067 -0.00068 -0.00065
Lu1 -0.02178 -0.00016 0.01328
Lu2 0.00081 -0.00065 0.00063
Lu3 -0.00049 0.00029 -0.00002
Lu4 -0.03333 -0.01105 -0.00689
Lu5 -0.00172 -0.00228 0.00673
Lu6 -0.00012 0.00056 -0.00050
Lu7 -0.01184 -0.01312 -0.00495
Lu8 0.00098 0.00042 -0.00006
Lu9 0.00102 0.00001 0.00020
Lu10 -0.00930 0.00318 -0.00277
Lu11 -0.00522 0.00414 0.00387
Lu12 0.00035 0.00136 0.00039
Lu13 -0.00041 -0.00017 0.00004
Lu14 -0.00183 0.00029 -0.00096
Lu15 0.00017 -0.00060 -0.00059
Lu16 -0.00098 -0.00091 -0.00027
Lu17 -0.00154 0.00562 -0.00529
Lu18 -0.00079 0.00003 -0.00094
Lu19 0.00052 -0.00028 -0.00078
Lu20 -0.00094 0.00180 0.00071
Lu21 0.00056 -0.00050 -0.00084
Lu22 -0.00027 0.00008 -0.00133
Lu23 -0.00105 0.00017 -0.00057
Lu24 -0.00401 0.00170 0.00136
Lu25 0.00078 -0.00090 0.00039
Lu26 0.00071 -0.00032 0.00018
Lu27 -0.00023 0.00018 0.00074
Lu28 -0.00140 -0.00076 0.00099
Lu29 -0.00011 -0.00074 -0.00024
Lu30 -0.00315 -0.00081 -0.00059
Lu31 -0.00063 -0.00125 -0.00035
Lu32 -0.00044 0.00052 0.00024
Lu33 0.00036 0.00030 0.00000
Lu34 0.00099 -0.00095 0.00185
Lu35 0.00008 -0.00039 0.00048
Lu36 0.00023 0.00036 0.00039
Lu37 -0.00016 -0.00022 -0.00080
Lu38 0.00008 0.00069 -0.00032
Lu39 -0.00113 -0.00050 0.00176
Lu40 -0.00012 -0.00066 -0.00054
Lu41 -0.00193 0.00080 0.00029
Lu42 -0.00036 0.00032 0.00030
Lu43 0.00008 -0.00045 0.00045
Lu44 -0.00175 -0.00074 -0.00047
Lu45 -0.00027 0.00014 0.00009
Lu46 -0.00013 -0.00103 0.00085
Lu47 -0.00028 0.00131 0.00045
Lu48 0.00057 0.00062 -0.00132
Au1 -0.00056 -0.00060 -0.00050
Au2 -0.00052 0.00032 0.00032
Au3 -0.00002 0.00055 0.00079
Au4 0.00100 -0.00017 -0.00034
Au5 -0.00009 -0.00003 -0.00126
Au6 0.00012 -0.00004 0.00050
Au7 -0.00165 -0.00364 -0.00167
Au8 0.00020 -0.00015 0.00110

Ge3 moved by -0.00373 0.01453 0.00000; energy -847291.923715
Ge1 -0.00009 0.00117 0.00025
Ge2 0.00090 0.00169 0.00033
Ge3 0.00631 -0.10163 0.00773
Ge4 0.00095 0.00077 -0.00105
Ge5 0.00053 0.00030 0.00045
Ge6 0.00065 0.00139 0.00107
Ge7 -0.00019 -0.00036 -0.00013
Ge8 0.00087 -0.00082 -0.00089
Lu1 -0.00766 0.00011 0.00459
Lu2 0.00096 -0.00072 0.00144
Lu3 -0.00056 -0.00003 0.00052
Lu4 -0.00080 -0.00067 -0.00184
Lu5 0.00277 0.00317 -0.00592
Lu6 -0.00067 0.00205 -0.00067
Lu7 0.01105 0.01416 0.00363
Lu8 0.00067 0.00049 -0.00017
Lu9 0.00091 0.00023 -0.00010
Lu10 -0.00736 0.00413 -0.00288
Lu11 -0.00540 0.00678 0.00353
Lu12 0.00070 0.00119 0.00024
Lu13 -0.00015 0.00050 -0.00092
Lu14 0.00019 0.00094 0.00028
Lu15 0.00031 0.00156 0.00050
Lu16 -0.00037 -0.00057 -0.00133
Lu17 -0.00526 0.02130 -0.01528
Lu18 -0.00071 -0.00005 -0.00019
Lu19 0.00038 -0.00029 -0.00020
Lu20 0.00172 0.03349 0.00547
Lu21 0.00078 -0.00015 -0.00056
Lu22 -0.00001 0.00018 -0.00213
Lu23 -0.00166 -0.00032 -0.00015
Lu24 -0.00210 0.00400 -0.00155
Lu25 0.00173 -0.00019 0.00054
Lu26 0.00052 -0.00038 -0.00024
Lu27 0.00009 0.00019 0.00091
Lu28 -0.00101 0.00096 0.00010
Lu29 0.00063 0.00044 0.00133
Lu30 -0.00198 -0.00113 -0.00039
Lu31 0.00168 0.00191 -0.00028
Lu32 -0.00024 0.00040 0.00039
Lu33 0.00032 0.00015 -0.00054
Lu34 0.00051 -0.00132 0.00183
Lu35 -0.00008 -0.00070 0.00071
Lu36 0.00003 0.00033 -0.00037
Lu37 0.00010 -0.00003 0.00011
Lu38 0.00079 0.00286 -0.00198
Lu39 0.00057 0.00017 0.00054
Lu40 -0.00023 -0.00022 0.00044
Lu41 -0.00151 0.00204 0.00048
Lu42 -0.00033 0.00021 -0.00043
Lu43 -0.00007 -0.00015 0.00037
Lu44 -0.00052 -0.00022 -0.00107
Lu45 -0.00015 0.00010 0.00022
Lu46 0.00034 -0.00045 -0.00021
Lu47 -0.00050 0.00062 0.00078
Lu48 0.00035 0.00056 -0.00148
Au1 -0.00013 -0.00005 -0.00049
Au2 -0.00044 0.00005 -0.00014
Au3 0.00015 0.00047 0.00145
Au4 0.00091 0.00014 0.00070
Au5 0.00006 0.00007 -0.00082
Au6 -0.00012 0.00006 0.00059
Au7 0.00125 0.00029 0.00214
Au8 -0.00041 -0.00117 0.00071

Ge3 moved by 0.00373 -0.01453 0.00000; energy -847291.923880
Ge1 -0.00008 0.00089 0.00031
Ge2 -0.00025 -0.00200 0.00157
Ge3 -0.00703 0.10127 -0.00707
Ge4 -0.00057 0.00074 -0.00011
Ge5 -0.00016 -0.00041 0.00050
Ge6 0.00059 0.00145 0.00128
Ge7 -0.00035 -0.00063 -0.00081
Ge8 0.00003 0.00049 -0.00067
Lu1 0.00609 -0.00033 -0.00457
Lu2 0.00010 -0.00084 -0.00037
Lu3 -0.00049 0.00010 -0.00087
Lu4 0.00109 -0.00076 0.00061
Lu5 -0.00202 -0.00170 0.00702
Lu6 0.00077 -0.00346 -0.00010
Lu7 -0.01061 -0.01377 -0.00422
Lu8 0.00058 0.00010 -0.00042
Lu9 0.00124 -0.00008 0.00034
Lu10 0.00678 -0.00394 0.00401
Lu11 0.00456 -0.00696 -0.00138
Lu12 0.00049 0.00149 0.00042
Lu13 -0.00069 -0.00110 0.00017
Lu14 -0.00088 0.00080 -0.00093
Lu15 -0.00005 -0.00145 -0.00062
Lu16 -0.00039 -0.00033 -0.00036
Lu17 0.00521 -0.02178 0.01288
Lu18 -0.00084 0.00116 0.00032
Lu19 0.00087 -0.00065 -0.00019
Lu20 -0.00275 -0.03432 -0.00716
Lu21 0.00062 0.00010 -0.00106
Lu22 -0.00062 -0.00002 -0.00149
Lu23 0.00097 -0.00016 0.00069
Lu24 0.00219 -0.00293 0.00152
Lu25 0.00093 -0.00157 0.00053
Lu26 0.00052 -0.00053 0.00015
Lu27 -0.00061 -0.00033 0.00061
Lu28 -0.00103 -0.00228 -0.00074
Lu29 -0.00047 -0.00068 -0.00011
Lu30 0.00101 -0.00081 -0.00090
Lu31 -0.00168 -0.00027 -0.00022
Lu32 -0.00051 0.00032 0.00011
Lu33 0.00093 0.00091 0.00048
Lu34 0.00075 -0.00083 0.00182
Lu35 0.00025 -0.00039 0.00042
Lu36 -0.00022 -0.00026 -0.00055
Lu37 -0.00058 -0.00057 0.00016
Lu38 -0.00049 -0.00109 0.00193
Lu39 0.00057 0.00010 0.00074
Lu40 0.00011 -0.00023 -0.00125
Lu41 -0.00121 0.00113 0.00036
Lu42 0.00010 0.00064 0.00020
Lu43 0.00016 -0.00068 0.00039
Lu44 -0.00032 -0.00093 0.00066
Lu45 -0.00016 -0.00012 0.00060
Lu46 -0.00122 0.00002 0.00087
Lu47 -0.00004 -0.00023 -0.00121
Lu48 0.00065 0.00068 -0.00153
Au1 -0.00018 -0.00069 -0.00064
Au2 -0.00038 -0.00011 0.00007
Au3 -0.00018 0.00007 -0.00039
Au4 0.00082 0.00055 -0.00038
Au5 -0.00001 -0.00014 -0.00129
Au6 0.00053 -0.00018 0.00056
Au7 -0.00237 -0.00260 -0.00188
Au8 -0.00004 0.00009 0.00115

Ge3 moved by -0.00452 -0.00573 0.01310; energy -847291.923957
Ge1 0.00029 0.00078 0.00059
Ge2 -0.00102 -0.00195 0.00234
Ge3 0.04194 0.05497 -0.07131
Ge4 0.00053 0.00026 -0.00041
Ge5 -0.00008 0.00032 0.00085
Ge6 0.00121 0.00117 0.00141
Ge7 -0.00104 -0.00131 -0.00058
Ge8 0.00013 -0.00018 -0.00041
Lu1 -0.02043 -0.00120 0.01269
Lu2 0.00109 0.00053 0.00149
Lu3 -0.00036 0.00022 -0.00073
Lu4 -0.00912 -0.00336 -0.00114
Lu5 -0.00643 -0.00807 0.02694
Lu6 0.00049 -0.00158 -0.00038
Lu7 -0.00272 -0.00309 0.00192
Lu8 0.00103 0.00022 -0.00041
Lu9 0.00095 -0.00018 0.00020
Lu10 0.00245 -0.00101 0.00317
Lu11 -0.00202 0.00103 0.00358
Lu12 0.00028 0.00132 0.00036
Lu13 -0.00079 -0.00060 0.00041
Lu14 -0.00065 0.00124 0.00036
Lu15 0.00004 -0.00050 0.00044
Lu16 -0.00052 -0.00080 0.00004
Lu17 0.00404 -0.02056 0.01238
Lu18 0.00003 0.00121 0.00104
Lu19 0.00083 -0.00039 -0.00056
Lu20 -0.00120 -0.00882 -0.00149
Lu21 0.00056 -0.00019 -0.00081
Lu22 -0.00009 0.00045 -0.00184
Lu23 0.00032 0.00005 0.00076
Lu24 -0.00153 -0.00143 -0.00114
Lu25 0.00122 -0.00112 0.00038
Lu26 0.00057 -0.00037 0.00017
Lu27 0.00000 0.00007 0.00073
Lu28 -0.00174 -0.00039 -0.00027
Lu29 -0.00022 -0.00078 0.00030
Lu30 -0.00166 -0.00068 -0.00079
Lu31 -0.00117 -0.00084 -0.00118
Lu32 -0.00067 0.00064 0.00003
Lu33 0.00152 -0.00032 0.00127
Lu34 0.00070 -0.00107 0.00183
Lu35 0.00000 -0.00045 0.00046
Lu36 -0.00078 0.00048 0.00089
Lu37 -0.00012 -0.00065 -0.00029
Lu38 -0.00047 -0.00136 0.00119
Lu39 -0.00169 -0.00046 0.00127
Lu40 -0.00034 -0.00026 -0.00081
Lu41 -0.00162 0.00139 0.00046
Lu42 0.00012 0.00048 0.00036
Lu43 -0.00002 -0.00045 0.00040
Lu44 0.00008 -0.00104 -0.00006
Lu45 -0.00031 0.00000 0.00059
Lu46 -0.00121 -0.00138 0.00250
Lu47 -0.00037 0.00083 0.00049
Lu48 0.00049 0.00047 -0.00139
Au1 -0.00035 -0.00062 -0.00057
Au2 -0.00022 0.00011 0.00015
Au3 -0.00017 0.00083 0.00053
Au4 0.00061 -0.00019 0.00001
Au5 0.00003 -0.00009 -0.00076
Au6 0.00033 0.00013 0.00056
Au7 -0.00070 -0.00123 -0.00016
Au8 -0.00006 -0.00019 0.00196

Ge3 moved by 0.00452 0.00573 -0.01310; energy -847291.923695
Ge1 -0.00047 0.00130 -0.00002
Ge2 0.00170 0.00168 -0.00047
Ge3 -0.04294 -0.05598 0.07130
Ge4 -0.00012 0.00124 -0.00074
Ge5 0.00047 -0.00045 0.00009
Ge6 0.00003 0.00169 0.00094
Ge7 0.00050 0.00031 -0.00036
Ge8 0.00071 -0.00009 -0.00115
Lu1 0.02005 0.00089 -0.01331
Lu2 -0.00003 -0.00208 -0.00042
Lu3 -0.00068 -0.00015 0.00039
Lu4 0.00925 0.00191 -0.00020
Lu5 0.00671 0.00887 -0.02405
Lu6 -0.00040 0.00012 -0.00038
Lu7 0.00266 0.00304 -0.00271
Lu8 0.00023 0.00038 -0.00019
Lu9 0.00120 0.00034 0.00002
Lu10 -0.00329 0.00130 -0.00226
Lu11 0.00158 -0.00152 -0.00179
Lu12 0.00091 0.00136 0.00031
Lu13 -0.00005 -0.00003 -0.00115
Lu14 -0.00003 0.00050 -0.00100
Lu15 0.00022 0.00061 -0.00055
Lu16 -0.00027 -0.00010 -0.00172
Lu17 -0.00421 0.02013 -0.01443
Lu18 -0.00156 -0.00010 -0.00092
Lu19 0.00041 -0.00054 0.00018
Lu20 0.00034 0.01006 0.00007
Lu21 0.00084 0.00013 -0.00081
Lu22 -0.00054 -0.00029 -0.00179
Lu23 -0.00100 -0.00051 -0.00023
Lu24 0.00158 0.00249 0.00102
Lu25 0.00143 -0.00063 0.00070
Lu26 0.00047 -0.00053 -0.00026
Lu27 -0.00052 -0.00021 0.00078
Lu28 -0.00032 -0.00095 -0.00038
Lu29 0.00039 0.00056 0.00091
Lu30 0.00068 -0.00126 -0.00051
Lu31 0.00116 0.00245 0.00068
Lu32 -0.00007 0.00008 0.00048
Lu33 -0.00029 0.00139 -0.00135
Lu34 0.00058 -0.00107 0.00183
Lu35 0.00018 -0.00065 0.00069
Lu36 0.00061 -0.00043 -0.00182
Lu37 -0.00038 0.00005 0.00054
Lu38 0.00078 0.00310 -0.00124
Lu39 0.00277 0.00073 0.00004
Lu40 0.00020 -0.00021 0.00001
Lu41 -0.00110 0.00180 0.00038
Lu42 -0.00034 0.00037 -0.00059
Lu43 0.00011 -0.00038 0.00035
Lu44 -0.00092 -0.00010 -0.00035
Lu45 0.00000 -0.00003 0.00023
Lu46 0.00035 0.00100 -0.00188
Lu47 -0.00013 -0.00046 -0.00094
Lu48 0.00052 0.00077 -0.00161
Au1 0.00006 -0.00011 -0.00056
Au2 -0.00060 -0.00017 -0.00021
Au3 0.00014 -0.00029 0.00050
Au4 0.00111 0.00087 0.00030
Au5 0.00002 0.00001 -0.00133
Au6 0.00009 -0.00026 0.00059
Au7 -0.00038 -0.00107 0.00047
Au8 -0.00039 -0.00089 -0.00010

Ge4 moved by 0.01500 0.00000 0.00000; energy -847291.923721
Ge1 0.00021 0.00110 0.00035
Ge2 0.00065 0.00019 0.00129
Ge3 -0.00106 0.00033 0.00042
Ge4 -0.10769 -0.01751 0.00581
Ge5 0.00031 0.00024 0.00123
Ge6 0.00180 0.00218 0.00011
Ge7 -0.00001 0.00001 -0.00039
Ge8 0.00026 -0.00011 -0.00049
Lu1 0.00020 -0.00013 -0.00003
Lu2 0.00044 -0.00090 0.00142
Lu3 -0.00050 0.00017 -0.00023
Lu4 0.00439 -0.00612 -0.00370
Lu5 0.00105 0.00092 0.00126
Lu6 0.00050 0.00127 -0.00146
Lu7 0.00254 -0.00021 0.00008
Lu8 0.00502 -0.00074 -0.00083
Lu9 0.00141 -0.00004 0.00023
Lu10 0.00103 0.00076 0.00026
Lu11 0.03498 0.01096 0.00743
Lu12 0.00089 0.00119 0.00011
Lu13 -0.00044 -0.00056 -0.00020
Lu14 0.03051 0.00197 -0.01791
Lu15 0.00027 0.00055 0.00014
Lu16 -0.00027 0.00011 -0.00036
Lu17 0.00159 -0.00005 -0.00216
Lu18 -0.00055 0.00115 -0.00021
Lu19 0.00126 -0.00049 -0.00019
Lu20 -0.00062 0.00042 -0.00067
Lu21 0.00082 -0.00027 -0.00133
Lu22 -0.00021 0.00046 -0.00192
Lu23 0.00091 0.00222 -0.00542
Lu24 0.00002 0.00055 -0.00019
Lu25 0.00092 -0.00084 0.00085
Lu26 0.00078 -0.00090 -0.00018
Lu27 0.00030 -0.00072 0.00009
Lu28 -0.00167 -0.00084 -0.00066
Lu29 0.00044 -0.00104 0.00032
Lu30 0.01218 0.01196 0.00969
Lu31 0.00054 -0.00052 -0.00007
Lu32 -0.00061 -0.00009 0.00017
Lu33 0.00052 0.00070 0.00044
Lu34 0.00221 -0.00394 0.00087
Lu35 0.00088 0.00009 0.00000
Lu36 -0.00032 -0.00003 -0.00050
Lu37 -0.00028 -0.00028 0.00036
Lu38 0.00040 0.00027 0.00034
Lu39 0.00153 -0.00678 0.00628
Lu40 0.00023 -0.00016 -0.00088
Lu41 -0.00131 0.00144 0.00056
Lu42 -0.00003 0.00068 -0.00007
Lu43 -0.00005 -0.00048 0.00010
Lu44 0.00188 0.00055 -0.00138
Lu45 -0.00039 0.00063 0.00014
Lu46 -0.00037 -0.00045 0.00048
Lu47 -0.00006 0.00055 0.00028
Lu48 0.00015 0.00037 -0.00154
Au1 0.00002 -0.00048 -0.00057
Au2 -0.00049 0.00009 0.00021
Au3 0.00111 0.00297 0.00264
Au4 0.00156 -0.00006 -0.00027
Au5 0.00023 -0.00036 -0.00121
Au6 0.00021 0.00018 0.00055
Au7 -0.00028 -0.00148 0.00025
Au8 0.00003 -0.00067 0.00032

Ge4 moved by -0.01500 0.00000 0.00000; energy -847291.923755
Ge1 -0.00038 0.00096 0.00023
Ge2 -0.00001 -0.00051 0.00060
Ge3 0.00051 -0.00084 -0.00030
Ge4 0.10818 0.01911 -0.00761
Ge5 0.00008 -0.00037 -0.00028
Ge6 -0.00057 0.00068 0.00226
Ge7 -0.00054 -0.00098 -0.00054
Ge8 0.00058 -0.00016 -0.00107
Lu1 -0.00170 -0.00011 0.00006
Lu2 0.00062 -0.00065 -0.00034
Lu3 -0.00056 -0.00012 -0.00012
Lu4 -0.00408 0.00436 0.00229
Lu5 -0.00032 0.00053 -0.00028
Lu6 -0.00043 -0.00273 0.00070
Lu7 -0.00261 0.00018 -0.00094
Lu8 -0.00377 0.00130 0.00029
Lu9 0.00075 0.00019 0.00000
Lu10 -0.00193 -0.00051 0.00068
Lu11 -0.03325 -0.01086 -0.00528
Lu12 0.00030 0.00149 0.00057
Lu13 -0.00040 -0.00004 -0.00054
Lu14 -0.03276 -0.00025 0.01845
Lu15 -0.00001 -0.00043 -0.00025
Lu16 -0.00048 -0.00100 -0.00134
Lu17 -0.00144 -0.00145 0.00075
Lu18 -0.00101 -0.00003 0.00034
Lu19 -0.00003 -0.00045 -0.00021
Lu20 -0.00030 0.00085 -0.00063
Lu21 0.00058 0.00022 -0.00031
Lu22 -0.00042 -0.00030 -0.00171
Lu23 -0.00166 -0.00267 0.00588
Lu24 0.00006 0.00054 0.00026
Lu25 0.00173 -0.00096 0.00024
Lu26 0.00027 0.00001 0.00009
Lu27 -0.00083 0.00057 0.00142
Lu28 -0.00038 -0.00051 0.00002
Lu29 -0.00026 0.00080 0.00090
Lu30 -0.01346 -0.01445 -0.01144
Lu31 -0.00053 0.00211 -0.00041
Lu32 -0.00015 0.00080 0.00033
Lu33 0.00073 0.00036 -0.00048
Lu34 -0.00099 0.00161 0.00278
Lu35 -0.00070 -0.00118 0.00115
Lu36 0.00013 0.00010 -0.00041
Lu37 -0.00021 -0.00032 -0.00014
Lu38 -0.00011 0.00146 -0.00039
Lu39 -0.00050 0.00719 -0.00498
Lu40 -0.00035 -0.00030 0.00008
Lu41 -0.00142 0.00177 0.00027
Lu42 -0.00019 0.00017 -0.00018
Lu43 0.00014 -0.00035 0.00065
Lu44 -0.00295 -0.00153 0.00082
Lu45 0.00009 -0.00067 0.00068
Lu46 -0.00052 0.00004 0.00016
Lu47 -0.00042 -0.00020 -0.00073
Lu48 0.00085 0.00086 -0.00146
Au1 -0.00032 -0.00026 -0.00056
Au2 -0.00034 -0.00013 -0.00027
Au3 -0.00116 -0.00245 -0.00159
Au4 0.00014 0.00077 0.00058
Au5 -0.00018 0.00028 -0.00089
Au6 0.00021 -0.00031 0.00060
Au7 -0.00081 -0.00086 0.00002
Au8 -0.00051 -0.00039 0.00154

Ge4 moved by -0.00373 0.01453 0.00000; energy -847291.923675
Ge1 -0.00009 0.00129 0.00040
Ge2 0.00022 -0.00023 0.00070
Ge3 0.00034 -0.00027 -0.00036
Ge4 0.00925 -0.11037 0.00182
Ge5 0.00026 0.00029 0.00113
Ge6 0.00116 0.00256 0.00032
Ge7 -0.00078 -0.00061 -0.00090
Ge8 0.00063 -0.00033 -0.00082
Lu1 -0.00042 -0.00022 0.00030
Lu2 0.00094 -0.00034 0.00057
Lu3 -0.00055 -0.00016 -0.00032
Lu4 -0.00402 0.00560 0.00215
Lu5 -0.00045 0.00039 0.00001
Lu6 0.00172 0.00049 -0.00124
Lu7 -0.00123 -0.00027 -0.00055
Lu8 -0.00158 0.00415 -0.00231
Lu9 0.00105 -0.00008 -0.00010
Lu10 -0.00055 0.00073 0.00006
Lu11 -0.00200 0.00085 -0.00121
Lu12 0.00096 0.00137 0.00048
Lu13 -0.00049 -0.00020 -0.00085
Lu14 -0.01033 0.00040 0.00708
Lu15 -0.00005 -0.00018 0.00037
Lu16 -0.00019 -0.00105 -0.00055
Lu17 -0.00010 -0.00043 -0.00063
Lu18 -0.00125 0.00076 -0.00021
Lu19 -0.00025 -0.00076 -0.00073
Lu20 -0.00067 0.00062 -0.00062
Lu21 0.00085 0.00008 -0.00102
Lu22 -0.00037 -0.00016 -0.00174
Lu23 0.00241 0.00209 -0.00605
Lu24 -0.00002 0.00056 0.00011
Lu25 0.00231 0.00121 -0.00135
Lu26 0.00076 0.00039 -0.00040
Lu27 -0.00044 0.00049 0.00099
Lu28 -0.00056 -0.00065 0.00007
Lu29 -0.00076 0.00020 0.00107
Lu30 0.01008 0.01074 0.00849
Lu31 -0.00138 0.00357 -0.00067
Lu32 -0.00047 0.00046 0.00021
Lu33 0.00042 0.00093 -0.00017
Lu34 0.00114 0.03884 0.00801
Lu35 0.00078 0.00080 0.00027
Lu36 -0.00029 0.00014 -0.00063
Lu37 0.00018 -0.00001 0.00101
Lu38 0.00085 0.00156 -0.00018
Lu39 -0.00374 0.02737 -0.01705
Lu40 -0.00048 -0.00058 -0.00036
Lu41 -0.00098 0.00349 0.00065
Lu42 -0.00019 0.00046 0.00098
Lu43 0.00006 -0.00039 0.00036
Lu44 -0.00342 0.00197 -0.00002
Lu45 0.00065 -0.00016 0.00006
Lu46 -0.00058 -0.00007 0.00044
Lu47 -0.00039 0.00051 -0.00028
Lu48 0.00084 0.00055 -0.00148
Au1 -0.00021 -0.00020 -0.00045
Au2 -0.00036 -0.00026 0.00003
Au3 0.00200 0.00208 0.00280
Au4 0.00066 0.00086 0.00022
Au5 -0.00005 0.00010 -0.00112
Au6 0.00026 -0.00020 0.00070
Au7 -0.00083 -0.00063 0.00077
Au8 -0.00030 -0.00011 0.00177

Ge4 moved by 0.00373 -0.01453 0.00000; energy -847291.923773
Ge1 -0.00008 0.00076 0.00018
Ge2 0.00043 -0.00007 0.00118
Ge3 -0.00090 -0.00023 0.00050
Ge4 -0.00883 0.11161 -0.00379
Ge5 0.00014 -0.00042 -0.00016
Ge6 0.00008 0.00031 0.00203
Ge7 0.00024 -0.00038 -0.00002
Ge8 0.00021 0.00007 -0.00073
Lu1 -0.00105 -0.00003 -0.00026
Lu2 0.00012 -0.00121 0.00048
Lu3 -0.00050 0.00022 -0.00002
Lu4 0.00459 -0.00746 -0.00370
Lu5 0.00120 0.00106 0.00098
Lu6 -0.00162 -0.00196 0.00047
Lu7 0.00118 0.00025 -0.00030
Lu8 0.00280 -0.00355 0.00176
Lu9 0.00111 0.00024 0.00032
Lu10 -0.00032 -0.00047 0.00088
Lu11 0.00142 -0.00148 0.00303
Lu12 0.00023 0.00131 0.00019
Lu13 -0.00036 -0.00041 0.00010
Lu14 0.00976 0.00129 -0.00771
Lu15 0.00031 0.00030 -0.00048
Lu16 -0.00056 0.00016 -0.00115
Lu17 0.00023 -0.00107 -0.00075
Lu18 -0.00030 0.00037 0.00034
Lu19 0.00150 -0.00018 0.00034
Lu20 -0.00025 0.00065 -0.00067
Lu21 0.00055 -0.00013 -0.00062
Lu22 -0.00027 0.00032 -0.00189
Lu23 -0.00308 -0.00261 0.00653
Lu24 0.00010 0.00052 -0.00005
Lu25 0.00035 -0.00297 0.00243
Lu26 0.00029 -0.00130 0.00032
Lu27 -0.00009 -0.00064 0.00053
Lu28 -0.00150 -0.00070 -0.00071
Lu29 0.00095 -0.00044 0.00014
Lu30 -0.01143 -0.01294 -0.01010
Lu31 0.00139 -0.00200 0.00021
Lu32 -0.00029 0.00024 0.00028
Lu33 0.00083 0.00013 0.00012
Lu34 0.00017 -0.03864 -0.00394
Lu35 -0.00062 -0.00191 0.00087
Lu36 0.00009 -0.00007 -0.00029
Lu37 -0.00067 -0.00059 -0.00078
Lu38 -0.00056 0.00019 0.00012
Lu39 0.00501 -0.02839 0.01950
Lu40 0.00035 0.00012 -0.00043
Lu41 -0.00176 -0.00032 0.00019
Lu42 -0.00004 0.00039 -0.00120
Lu43 0.00002 -0.00043 0.00039
Lu44 0.00233 -0.00300 -0.00050
Lu45 -0.00098 0.00014 0.00077
Lu46 -0.00030 -0.00034 0.00021
Lu47 -0.00009 -0.00015 -0.00017
Lu48 0.00016 0.00068 -0.00151
Au1 -0.00009 -0.00054 -0.00068
Au2 -0.00046 0.00020 -0.00009
Au3 -0.00202 -0.00157 -0.00177
Au4 0.00108 -0.00017 0.00008
Au5 0.00009 -0.00018 -0.00098
Au6 0.00015 0.00008 0.00046
Au7 -0.00027 -0.00172 -0.00052
Au8 -0.00019 -0.00093 0.00006

Ge4 moved by -0.00452 -0.00573 0.01310; energy -847291.923829
Ge1 -0.00068 0.00057 0.00039
Ge2 0.00039 -0.00014 0.00114
Ge3 0.00002 -0.00082 0.00020
Ge4 0.04586 0.05619 -0.08021
Ge5 -0.00002 -0.00021 0.00028
Ge6 -0.00026 0.00045 0.00255
Ge7 0.00031 -0.00059 0.00021
Ge8 0.00028 0.00014 -0.00089
Lu1 -0.00074 -0.00014 0.00053
Lu2 0.00064 -0.00108 0.00024
Lu3 -0.00081 -0.00011 -0.00018
Lu4 -0.00148 0.00087 0.00229
Lu5 0.00076 0.00075 0.00116
Lu6 -0.00132 -0.00245 0.00067
Lu7 -0.00097 0.00012 -0.00117
Lu8 -0.00068 -0.00070 0.00303
Lu9 0.00103 0.00030 0.00002
Lu10 -0.00039 -0.00032 0.00060
Lu11 -0.00844 -0.00339 0.00121
Lu12 -0.00005 0.00153 0.00000
Lu13 -0.00029 -0.00043 -0.00024
Lu14 -0.02718 0.00057 0.01370
Lu15 -0.00015 0.00009 -0.00022
Lu16 0.00042 -0.00037 0.00091
Lu17 -0.00172 -0.00196 0.00027
Lu18 -0.00054 0.00018 0.00050
Lu19 0.00200 -0.00119 0.00103
Lu20 -0.00043 0.00060 -0.00061
Lu21 0.00061 0.00008 -0.00076
Lu22 -0.00031 -0.00029 -0.00165
Lu23 -0.00713 -0.00910 0.02658
Lu24 0.00042 0.00031 -0.00009
Lu25 0.00033 -0.00304 0.00150
Lu26 0.00017 -0.00064 0.00074
Lu27 -0.00131 0.00039 0.00182
Lu28 -0.00090 -0.00062 -0.00052
Lu29 -0.00011 0.00066 0.00145
Lu30 0.00033 0.00003 0.00122
Lu31 0.00011 0.00008 -0.00020
Lu32 -0.00037 0.00033 0.00044
Lu33 0.00114 0.00000 -0.00078
Lu34 0.00026 -0.00993 0.00092
Lu35 -0.00063 -0.00078 0.00078
Lu36 0.00020 0.00002 -0.00086
Lu37 -0.00023 0.00096 0.00173
Lu38 0.00020 0.00082 -0.00028
Lu39 0.00502 -0.02686 0.01663
Lu40 -0.00013 -0.00001 0.00002
Lu41 -0.00178 0.00264 0.00079
Lu42 -0.00054 0.00056 -0.00044
Lu43 0.00025 -0.00041 0.00041
Lu44 0.00138 -0.00154 0.00330
Lu45 -0.00086 -0.00092 0.00243
Lu46 -0.00056 -0.00038 0.00007
Lu47 -0.00008 0.00003 -0.00021
Lu48 0.00062 0.00072 -0.00157
Au1 -0.00018 -0.00026 -0.00061
Au2 -0.00090 -0.00084 -0.00025
Au3 0.00015 0.00020 -0.00079
Au4 0.00025 0.00082 0.00022
Au5 -0.00001 0.00025 -0.00082
Au6 0.00022 -0.00014 0.00059
Au7 -0.00071 -0.00081 -0.00016
Au8 -0.00050 -0.00081 0.00093

Ge4 moved by 0.00452 0.00573 -0.01310; energy -847291.923699
Ge1 0.00052 0.00150 0.00021
Ge2 0.00026 -0.00017 0.00075
Ge3 -0.00063 0.00034 -0.00006
Ge4 -0.04495 -0.05403 0.07905
Ge5 0.00042 0.00011 0.00069
Ge6 0.00146 0.00239 -0.00017
Ge7 -0.00084 -0.00040 -0.00112
Ge8 0.00056 -0.00040 -0.00068
Lu1 -0.00074 -0.00012 -0.00051
Lu2 0.00043 -0.00047 0.00083
Lu3 -0.00024 0.00018 -0.00016
Lu4 0.00166 -0.00246 -0.00348
Lu5 0.00000 0.00066 -0.00016
Lu6 0.00141 0.00100 -0.00140
Lu7 0.00093 -0.00014 0.00033
Lu8 0.00199 0.00138 -0.00332
Lu9 0.00112 -0.00014 0.00021
Lu10 -0.00049 0.00057 0.00033
Lu11 0.00806 0.00282 0.00077
Lu12 0.00124 0.00115 0.00066
Lu13 -0.00055 -0.00016 -0.00052
Lu14 0.02528 0.00125 -0.01379
Lu15 0.00039 0.00002 0.00010
Lu16 -0.00121 -0.00053 -0.00262
Lu17 0.00189 0.00046 -0.00168
Lu18 -0.00098 0.00094 -0.00039
Lu19 -0.00074 0.00024 -0.00141
Lu20 -0.00050 0.00067 -0.00068
Lu21 0.00079 -0.00014 -0.00088
Lu22 -0.00032 0.00045 -0.00199
Lu23 0.00688 0.00923 -0.02801
Lu24 -0.00035 0.00077 0.00016
Lu25 0.00232 0.00127 -0.00042
Lu26 0.00087 -0.00024 -0.00084
Lu27 0.00076 -0.00053 -0.00029
Lu28 -0.00116 -0.00073 -0.00012
Lu29 0.00029 -0.00089 -0.00024
Lu30 -0.00124 -0.00190 -0.00245
Lu31 -0.00010 0.00153 -0.00026
Lu32 -0.00038 0.00038 0.00005
Lu33 0.00011 0.00105 0.00073
Lu34 0.00099 0.00777 0.00285
Lu35 0.00080 -0.00032 0.00035
Lu36 -0.00040 0.00006 -0.00005
Lu37 -0.00026 -0.00159 -0.00149
Lu38 0.00010 0.00091 0.00023
Lu39 -0.00362 0.02584 -0.01466
Lu40 0.00000 -0.00045 -0.00082
Lu41 -0.00093 0.00053 0.00005
Lu42 0.00032 0.00030 0.00020
Lu43 -0.00016 -0.00043 0.00035
Lu44 -0.00236 0.00042 -0.00372
Lu45 0.00053 0.00087 -0.00159
Lu46 -0.00032 -0.00003 0.00058
Lu47 -0.00042 0.00033 -0.00025
Lu48 0.00040 0.00050 -0.00143
Au1 -0.00012 -0.00048 -0.00053
Au2 0.00007 0.00077 0.00018
Au3 -0.00019 0.00031 0.00178
Au4 0.00145 -0.00011 0.00011
Au5 0.00006 -0.00034 -0.00128
Au6 0.00019 0.00002 0.00057
Au7 -0.00039 -0.00152 0.00043
Au8 0.00006 -0.00028 0.00091

Ge5 moved by 0.01500 0.00000 0.00000; energy -847291.923662
Ge1 -0.00022 0.00099 0.00048
Ge2 -0.00044 0.00071 0.00118
Ge3 -0.00019 0.00014 -0.00003
Ge4 0.00032 0.00084 -0.00076
Ge5 -0.10994 -0.01465 0.00189
Ge6 0.00043 0.00144 0.00080
Ge7 0.00003 -0.00082 -0.00048
Ge8 0.00053 -0.00004 -0.00112
Lu1 0.00815 -0.00397 -0.00521
Lu2 0.00125 -0.00061 -0.00001
Lu3 -0.00050 0.00050 -0.00020
Lu4 0.00169 -0.00004 0.00103
Lu5 0.00027 0.00061 0.00049
Lu6 0.00030 -0.00067 -0.00064
Lu7 -0.00004 0.00009 -0.00021
Lu8 0.00051 0.00012 0.00011
Lu9 0.00321 -0.01184 -0.00713
Lu10 -0.00023 0.00072 -0.00050
Lu11 -0.00038 -0.00041 0.00100
Lu12 0.00121 0.00108 -0.00001
Lu13 -0.00013 -0.00038 0.00049
Lu14 0.00016 0.00076 -0.00036
Lu15 0.00028 0.00004 -0.00008
Lu16 0.00094 -0.00234 0.00184
Lu17 0.00005 -0.00061 -0.00039
Lu18 -0.00078 0.00048 0.00013
Lu19 0.00041 -0.00087 -0.00031
Lu20 0.00029 0.00078 -0.00068
Lu21 0.00487 -0.00151 0.00109
Lu22 0.00035 -0.00078 -0.00183
Lu23 0.00079 0.00176 0.00105
Lu24 0.00272 -0.00004 0.00041
Lu25 0.00139 -0.00022 0.00055
Lu26 0.00052 -0.00026 0.00029
Lu27 0.00004 0.00042 0.00085
Lu28 -0.00139 -0.00043 -0.00057
Lu29 0.00017 -0.00013 0.00075
Lu30 0.00065 0.00358 0.00588
Lu31 -0.00019 0.00085 -0.00045
Lu32 -0.00012 0.00023 0.00065
Lu33 0.00088 0.00125 -0.00047
Lu34 0.00078 -0.00108 0.00214
Lu35 0.00002 -0.00021 0.00031
Lu36 0.02790 0.00204 0.01620
Lu37 0.03527 0.00816 -0.00680
Lu38 0.00023 0.00081 -0.00003
Lu39 0.00048 0.00023 0.00061
Lu40 0.00149 0.00059 -0.00005
Lu41 0.00199 0.00052 -0.00027
Lu42 0.00021 -0.00034 0.00016
Lu43 -0.00031 -0.00024 -0.00058
Lu44 -0.00036 -0.00070 -0.00022
Lu45 -0.00015 -0.00031 0.00023
Lu46 -0.00005 -0.00132 0.00091
Lu47 0.01047 0.01253 -0.00989
Lu48 0.00048 -0.00059 -0.00123
Au1 0.00006 -0.00058 -0.00093
Au2 0.00062 0.00259 0.00118
Au3 -0.00020 0.00034 0.00028
Au4 0.00092 0.00026 0.00015
Au5 0.00076 -0.00037 -0.00035
Au6 0.00126 0.00268 -0.00187
Au7 0.00029 -0.00125 -0.00067
Au8 0.00002 -0.00052 0.00121

Ge5 moved by -0.01500 0.00000 0.00000; energy -847291.923780
Ge1 0.00006 0.00107 0.00009
Ge2 0.00107 -0.00100 0.00070
Ge3 -0.00043 -0.00063 0.00018
Ge4 0.00009 0.00065 -0.00041
Ge5 0.11043 0.01465 -0.00022
Ge6 0.00078 0.00142 0.00156
Ge7 -0.00058 -0.00017 -0.00044
Ge8 0.00031 -0.00023 -0.00044
Lu1 -0.01010 0.00406 0.00562
Lu2 -0.00018 -0.00093 0.00108
Lu3 -0.00055 -0.00045 -0.00013
Lu4 -0.00151 -0.00144 -0.00225
Lu5 0.00050 0.00080 0.00050
Lu6 -0.00021 -0.00079 -0.00012
Lu7 0.00000 -0.00010 -0.00065
Lu8 0.00075 0.00046 -0.00071
Lu9 -0.00115 0.01203 0.00735
Lu10 -0.00063 -0.00046 0.00147
Lu11 -0.00007 -0.00012 0.00082
Lu12 -0.00002 0.00160 0.00067
Lu13 -0.00072 -0.00020 -0.00123
Lu14 -0.00083 0.00099 -0.00029
Lu15 -0.00002 0.00008 -0.00004
Lu16 -0.00178 0.00126 -0.00349
Lu17 0.00011 -0.00089 -0.00101
Lu18 -0.00075 0.00064 0.00000
Lu19 0.00083 -0.00006 -0.00007
Lu20 -0.00122 0.00049 -0.00060
Lu21 -0.00345 0.00141 -0.00276
Lu22 -0.00100 0.00093 -0.00181
Lu23 -0.00150 -0.00219 -0.00052
Lu24 -0.00268 0.00111 -0.00035
Lu25 0.00124 -0.00155 0.00053
Lu26 0.00053 -0.00064 -0.00037
Lu27 -0.00058 -0.00057 0.00064
Lu28 -0.00066 -0.00090 -0.00010
Lu29 0.00000 -0.00009 0.00047
Lu30 -0.00173 -0.00551 -0.00714
Lu31 0.00020 0.00077 -0.00003
Lu32 -0.00063 0.00048 -0.00016
Lu33 0.00038 -0.00019 0.00042
Lu34 0.00051 -0.00106 0.00151
Lu35 0.00017 -0.00088 0.00085
Lu36 -0.02959 -0.00213 -0.01826
Lu37 -0.03356 -0.00826 0.00658
Lu38 0.00007 0.00094 -0.00003
Lu39 0.00060 0.00003 0.00069
Lu40 -0.00161 -0.00105 -0.00074
Lu41 -0.00459 0.00248 0.00121
Lu42 -0.00042 0.00120 -0.00039
Lu43 0.00039 -0.00060 0.00132
Lu44 -0.00048 -0.00049 -0.00021
Lu45 -0.00015 0.00029 0.00057
Lu46 -0.00080 0.00091 -0.00028
Lu47 -0.01117 -0.01264 0.00983
Lu48 0.00052 0.00179 -0.00179
Au1 -0.00035 -0.00016 -0.00019
Au2 -0.00141 -0.00262 -0.00120
Au3 0.00017 0.00020 0.00074
Au4 0.00081 0.00042 0.00016
Au5 -0.00073 0.00031 -0.00176
Au6 -0.00085 -0.00281 0.00303
Au7 -0.00134 -0.00111 0.00095
Au8 -0.00046 -0.00058 0.00064

Ge5 moved by -0.00373 0.01453 0.00000; energy -847291.923682
Ge1 0.00020 0.00084 -0.00012
Ge2 0.00118 -0.00099 0.00108
Ge3 -0.00050 -0.00002 0.00061
Ge4 0.00047 0.00115 -0.00043
Ge5 0.01332 -0.11189 -0.01101
Ge6 0.00058 0.00132 0.00080
Ge7 -0.00030 -0.00042 -0.00047
Ge8 0.00041 0.00019 -0.00135
Lu1 -0.01004 0.00329 0.00477
Lu2 -0.00022 -0.00057 0.00087
Lu3 -0.00045 -0.00002 -0.00088
Lu4 -0.00037 -0.00097 -0.00086
Lu5 0.00041 0.00075 0.00043
Lu6 0.00031 -0.00050 -0.00054
Lu7 -0.00023 -0.00003 -0.00057
Lu8 0.00053 -0.00002 0.00005
Lu9 -0.00801 0.03387 0.02051
Lu10 -0.00029 -0.00029 0.00037
Lu11 -0.00052 -0.00006 0.00095
Lu12 0.00066 0.00165 0.00034
Lu13 -0.00048 0.00178 -0.00034
Lu14 -0.00007 0.00086 -0.00079
Lu15 0.00004 0.00007 -0.00012
Lu16 0.00320 0.03776 -0.00799
Lu17 -0.00025 -0.00105 -0.00072
Lu18 -0.00050 0.00051 0.00017
Lu19 0.00094 0.00002 -0.00007
Lu20 -0.00035 0.00084 -0.00069
Lu21 -0.00155 0.00357 0.00008
Lu22 -0.00141 0.00022 -0.00174
Lu23 0.00109 0.00098 0.00173
Lu24 -0.00184 0.00091 -0.00062
Lu25 0.00097 -0.00173 0.00068
Lu26 0.00058 -0.00045 -0.00027
Lu27 -0.00065 -0.00027 0.00083
Lu28 -0.00041 0.00071 -0.00089
Lu29 -0.00002 0.00013 0.00067
Lu30 0.00169 0.00005 0.00494
Lu31 -0.00005 0.00068 0.00005
Lu32 -0.00055 0.00064 0.00060
Lu33 -0.00002 0.00032 -0.00008
Lu34 0.00061 -0.00133 0.00183
Lu35 0.00009 -0.00040 -0.00005
Lu36 -0.00774 0.00000 -0.00629
Lu37 -0.00369 0.00110 0.00114
Lu38 0.00001 0.00097 0.00014
Lu39 0.00048 0.00039 0.00047
Lu40 0.00091 0.00035 -0.00006
Lu41 -0.00084 0.00268 0.00206
Lu42 -0.00009 0.00086 -0.00031
Lu43 0.00042 -0.00020 0.00056
Lu44 0.00059 0.00177 0.00121
Lu45 -0.00020 -0.00006 0.00015
Lu46 -0.00120 0.00047 -0.00025
Lu47 0.01008 0.01376 -0.00928
Lu48 0.00011 0.00317 -0.00196
Au1 -0.00045 0.00010 0.00005
Au2 0.00179 0.00201 0.00256
Au3 0.00029 0.00008 0.00044
Au4 0.00069 0.00036 -0.00005
Au5 -0.00043 0.00011 -0.00138
Au6 0.00191 0.00151 -0.00163
Au7 -0.00059 -0.00084 0.00040
Au8 -0.00028 -0.00066 0.00026

Ge5 moved by 0.00373 -0.01453 0.00000; energy -847291.923737
Ge1 -0.00036 0.00122 0.00069
Ge2 -0.00056 0.00071 0.00083
Ge3 -0.00012 -0.00045 -0.00046
Ge4 -0.00006 0.00034 -0.00074
Ge5 -0.01297 0.11186 0.01286
Ge6 0.00064 0.00154 0.00156
Ge7 -0.00025 -0.00056 -0.00045
Ge8 0.00043 -0.00047 -0.00020
Lu1 0.00814 -0.00346 -0.00451
Lu2 0.00128 -0.00098 0.00021
Lu3 -0.00060 0.00007 0.00055
Lu4 0.00051 -0.00052 -0.00039
Lu5 0.00036 0.00067 0.00056
Lu6 -0.00022 -0.00096 -0.00023
Lu7 0.00019 0.00003 -0.00030
Lu8 0.00071 0.00060 -0.00066
Lu9 0.01062 -0.03547 -0.02158
Lu10 -0.00059 0.00055 0.00061
Lu11 0.00007 -0.00047 0.00087
Lu12 0.00053 0.00103 0.00034
Lu13 -0.00036 -0.00237 -0.00041
Lu14 -0.00061 0.00087 0.00013
Lu15 0.00022 0.00005 0.00001
Lu16 -0.00384 -0.03637 0.00587
Lu17 0.00041 -0.00045 -0.00069
Lu18 -0.00105 0.00060 -0.00004
Lu19 0.00031 -0.00096 -0.00032
Lu20 -0.00054 0.00044 -0.00059
Lu21 0.00294 -0.00362 -0.00176
Lu22 0.00078 -0.00005 -0.00189
Lu23 -0.00179 -0.00143 -0.00120
Lu24 0.00190 0.00016 0.00068
Lu25 0.00167 -0.00003 0.00040
Lu26 0.00047 -0.00045 0.00019
Lu27 0.00013 0.00012 0.00069
Lu28 -0.00165 -0.00207 0.00024
Lu29 0.00019 -0.00035 0.00054
Lu30 -0.00267 -0.00208 -0.00616
Lu31 0.00007 0.00095 -0.00053
Lu32 -0.00021 0.00007 -0.00010
Lu33 0.00128 0.00074 0.00002
Lu34 0.00067 -0.00081 0.00182
Lu35 0.00009 -0.00069 0.00121
Lu36 0.00769 0.00005 0.00540
Lu37 0.00308 -0.00178 -0.00091
Lu38 0.00029 0.00078 -0.00019
Lu39 0.00061 -0.00012 0.00082
Lu40 -0.00102 -0.00082 -0.00074
Lu41 -0.00169 0.00034 -0.00107
Lu42 -0.00014 0.00000 0.00007
Lu43 -0.00033 -0.00063 0.00021
Lu44 -0.00142 -0.00292 -0.00162
Lu45 -0.00009 0.00004 0.00066
Lu46 0.00034 -0.00091 0.00090
Lu47 -0.01098 -0.01368 0.00918
Lu48 0.00089 -0.00199 -0.00105
Au1 0.00017 -0.00085 -0.00121
Au2 -0.00263 -0.00204 -0.00260
Au3 -0.00030 0.00044 0.00059
Au4 0.00103 0.00032 0.00036
Au5 0.00049 -0.00018 -0.00072
Au6 -0.00149 -0.00167 0.00278
Au7 -0.00049 -0.00149 -0.00013
Au8 -0.00017 -0.00045 0.00159

Ge5 moved by -0.00452 -0.00573 0.01310; energy -847291.923928
Ge1 -0.00031 0.00116 0.00054
Ge2 0.00049 -0.00031 0.00121
Ge3 -0.00034 -0.00053 0.00024
Ge4 0.00072 0.00130 -0.00021
Ge5 0.04006 0.03948 -0.07025
Ge6 0.00068 0.00136 0.00191
Ge7 -0.00027 -0.00055 -0.00029
Ge8 0.00035 -0.00034 -0.00027
Lu1 -0.00491 0.00132 0.00416
Lu2 0.00017 -0.00025 0.00128
Lu3 -0.00036 -0.00064 0.00029
Lu4 0.00072 -0.00032 -0.00087
Lu5 0.00059 0.00086 0.00034
Lu6 -0.00014 -0.00100 0.00014
Lu7 0.00020 -0.00030 -0.00095
Lu8 0.00092 0.00078 0.00001
Lu9 -0.00157 0.00960 0.00502
Lu10 -0.00154 -0.00040 0.00309
Lu11 0.00003 -0.00014 0.00107
Lu12 0.00008 0.00136 0.00042
Lu13 0.00008 -0.00144 -0.00106
Lu14 -0.00039 0.00102 -0.00078
Lu15 0.00022 0.00000 -0.00030
Lu16 -0.00255 -0.02024 0.00194
Lu17 0.00035 -0.00047 -0.00079
Lu18 -0.00067 0.00042 0.00002
Lu19 0.00054 -0.00120 -0.00011
Lu20 -0.00160 0.00050 -0.00034
Lu21 0.00021 0.00073 -0.00188
Lu22 -0.00060 0.00055 -0.00110
Lu23 -0.00082 -0.00082 -0.00038
Lu24 -0.00031 0.00068 -0.00047
Lu25 0.00126 -0.00081 0.00045
Lu26 0.00034 -0.00036 0.00006
Lu27 -0.00060 -0.00021 0.00108
Lu28 -0.00091 -0.00201 0.00077
Lu29 -0.00001 -0.00012 0.00075
Lu30 0.00403 0.00459 0.01948
Lu31 -0.00007 0.00103 -0.00033
Lu32 -0.00043 0.00029 -0.00030
Lu33 0.00094 0.00003 0.00008
Lu34 0.00064 -0.00103 0.00163
Lu35 0.00012 -0.00180 0.00284
Lu36 0.00731 -0.00003 0.00425
Lu37 -0.01765 -0.00543 0.00316
Lu38 -0.00004 0.00065 -0.00029
Lu39 0.00053 0.00022 0.00024
Lu40 -0.00150 -0.00037 -0.00082
Lu41 -0.00370 0.00066 0.00323
Lu42 0.00051 0.00020 0.00049
Lu43 -0.00044 -0.00035 0.00079
Lu44 -0.00021 0.00009 -0.00001
Lu45 -0.00058 -0.00041 0.00049
Lu46 0.00033 -0.00041 0.00120
Lu47 -0.01831 -0.02270 0.01699
Lu48 0.00053 0.00023 -0.00177
Au1 -0.00043 -0.00010 -0.00055
Au2 0.00010 0.00058 -0.00034
Au3 0.00031 0.00064 0.00076
Au4 0.00051 0.00019 0.00031
Au5 0.00048 -0.00027 -0.00120
Au6 -0.00214 -0.00369 0.00351
Au7 -0.00074 -0.00102 0.00053
Au8 -0.00017 -0.00047 0.00093

Ge5 moved by 0.00452 0.00573 -0.01310; energy -847291.923841
Ge1 0.00015 0.00091 0.00003
Ge2 0.00016 0.00001 0.00067
Ge3 -0.00027 0.00003 -0.00011
Ge4 -0.00029 0.00019 -0.00094
Ge5 -0.03943 -0.03941 0.06987
Ge6 0.00055 0.00150 0.00045
Ge7 -0.00027 -0.00044 -0.00064
Ge8 0.00049 0.00009 -0.00130
Lu1 0.00324 -0.00141 -0.00409
Lu2 0.00091 -0.00132 -0.00022
Lu3 -0.00069 0.00072 -0.00063
Lu4 -0.00057 -0.00118 -0.00036
Lu5 0.00019 0.00056 0.00066
Lu6 0.00022 -0.00047 -0.00089
Lu7 -0.00023 0.00030 0.00009
Lu8 0.00032 -0.00019 -0.00061
Lu9 0.00361 -0.00932 -0.00461
Lu10 0.00063 0.00067 -0.00210
Lu11 -0.00047 -0.00039 0.00076
Lu12 0.00112 0.00130 0.00024
Lu13 -0.00091 0.00083 0.00031
Lu14 -0.00030 0.00073 0.00013
Lu15 0.00004 0.00012 0.00019
Lu16 0.00175 0.01992 -0.00364
Lu17 -0.00018 -0.00103 -0.00062
Lu18 -0.00087 0.00071 0.00011
Lu19 0.00070 0.00028 -0.00027
Lu20 0.00067 0.00076 -0.00093
Lu21 0.00128 -0.00069 -0.00022
Lu22 -0.00005 -0.00040 -0.00254
Lu23 0.00011 0.00034 0.00089
Lu24 0.00042 0.00042 0.00052
Lu25 0.00138 -0.00096 0.00063
Lu26 0.00070 -0.00054 -0.00014
Lu27 0.00009 0.00006 0.00043
Lu28 -0.00116 0.00067 -0.00142
Lu29 0.00018 -0.00011 0.00047
Lu30 -0.00477 -0.00627 -0.02013
Lu31 0.00008 0.00059 -0.00016
Lu32 -0.00032 0.00044 0.00080
Lu33 0.00031 0.00102 -0.00014
Lu34 0.00063 -0.00110 0.00203
Lu35 0.00008 0.00067 -0.00165
Lu36 -0.00735 0.00007 -0.00503
Lu37 0.01770 0.00495 -0.00293
Lu38 0.00033 0.00110 0.00024
Lu39 0.00057 0.00003 0.00106
Lu40 0.00138 -0.00009 0.00002
Lu41 0.00109 0.00240 -0.00234
Lu42 -0.00075 0.00065 -0.00074
Lu43 0.00054 -0.00047 -0.00004
Lu44 -0.00065 -0.00129 -0.00041
Lu45 0.00027 0.00037 0.00033
Lu46 -0.00123 -0.00001 -0.00056
Lu47 0.01676 0.02166 -0.01662
Lu48 0.00045 0.00101 -0.00124
Au1 0.00015 -0.00063 -0.00059
Au2 -0.00091 -0.00061 0.00029
Au3 -0.00034 -0.00014 0.00024
Au4 0.00123 0.00048 0.00000
Au5 -0.00043 0.00021 -0.00091
Au6 0.00261 0.00362 -0.00237
Au7 -0.00036 -0.00133 -0.00026
Au8 -0.00027 -0.00061 0.00092

Ge6 moved by 0.01500 0.00000 0.00000; energy -847291.923882
Ge1 -0.00002 0.00132 0.00022
Ge2 0.00047 -0.00020 0.00097
Ge3 0.00002 -0.00012 0.00090
Ge4 0.00139 0.00161 -0.00078
Ge5 0.00002 -0.00014 0.00046
Ge6 -0.09820 -0.01293 0.00383
Ge7 -0.00147 0.00057 -0.00050
Ge8 0.00219 0.00173 0.00015
Lu1 -0.00061 -0.00048 0.00036
Lu2 -0.00003 -0.00112 0.00088
Lu3 0.00071 0.00023 -0.00054
Lu4 0.00039 -0.00062 -0.00127
Lu5 0.00313 0.00089 0.00024
Lu6 0.00057 -0.00075 -0.00033
Lu7 0.00004 -0.00155 -0.00102
Lu8 0.00141 0.00297 -0.00032
Lu9 0.00147 0.00039 0.00020
Lu10 0.01350 -0.00083 0.01042
Lu11 -0.00004 0.00076 0.00045
Lu12 0.00077 0.00145 -0.00048
Lu13 -0.00043 -0.00075 -0.00045
Lu14 -0.00080 0.00017 -0.00046
Lu15 0.00036 0.00005 0.00054
Lu16 -0.00050 -0.00047 -0.00084
Lu17 0.00001 -0.00032 -0.00077
Lu18 0.00862 -0.00522 -0.00223
Lu19 0.00324 -0.00012 0.00230
Lu20 -0.00051 0.00098 -0.00075
Lu21 0.00085 0.00040 -0.00148
Lu22 -0.00042 -0.00015 -0.00152
Lu23 -0.00003 -0.00031 0.00046
Lu24 0.00032 0.00046 0.00005
Lu25 0.00139 -0.00106 0.00059
Lu26 0.00474 -0.00515 0.00150
Lu27 -0.00073 -0.00039 0.00081
Lu28 -0.00088 -0.00022 0.00009
Lu29 0.00105 -0.00089 -0.00018
Lu30 0.00097 -0.00132 0.00045
Lu31 0.00074 -0.00085 -0.00115
Lu32 0.01390 0.01988 -0.00360
Lu33 0.00040 0.00039 -0.00022
Lu34 0.00087 -0.00115 0.00186
Lu35 0.00289 -0.00723 -0.00611
Lu36 0.00010 0.00022 -0.00048
Lu37 -0.00012 -0.00017 -0.00027
Lu38 0.00131 0.00124 0.00002
Lu39 0.03656 0.00779 -0.01196
Lu40 0.00005 -0.00052 -0.00035
Lu41 -0.00149 0.00178 0.00139
Lu42 0.00005 0.00028 -0.00011
Lu43 0.00021 -0.00022 0.00024
Lu44 -0.00029 -0.00033 -0.00004
Lu45 0.00133 0.00439 0.01253
Lu46 -0.00057 -0.00099 0.00040
Lu47 0.00002 0.00064 0.00002
Lu48 0.00040 0.00036 -0.00155
Au1 0.00039 0.00001 -0.00162
Au2 -0.00076 -0.00148 -0.00196
Au3 -0.00033 -0.00034 0.00014
Au4 0.00115 -0.00105 0.00060
Au5 -0.00005 -0.00007 -0.00065
Au6 0.00039 0.00034 -0.00045
Au7 -0.00038 -0.00120 0.00029
Au8 0.00025 -0.00060 0.00105

Ge6 moved by -0.01500 0.00000 0.00000; energy -847291.923731
Ge1 -0.00016 0.00075 0.00036
Ge2 0.00018 -0.00011 0.00092
Ge3 -0.00062 -0.00036 -0.00078
Ge4 -0.00098 -0.00011 -0.00039
Ge5 0.00038 0.00002 0.00050
Ge6 0.09906 0.01621 -0.00096
Ge7 0.00100 -0.00159 -0.00042
Ge8 -0.00135 -0.00197 -0.00171
Lu1 -0.00088 0.00024 -0.00033
Lu2 0.00108 -0.00042 0.00020
Lu3 -0.00177 -0.00020 0.00018
Lu4 -0.00021 -0.00087 0.00005
Lu5 -0.00242 0.00054 0.00074
Lu6 -0.00049 -0.00072 -0.00043
Lu7 -0.00006 0.00154 0.00016
Lu8 -0.00020 -0.00240 -0.00028
Lu9 0.00068 -0.00023 0.00004
Lu10 -0.01512 0.00114 -0.01030
Lu11 -0.00041 -0.00130 0.00138
Lu12 0.00042 0.00124 0.00115
Lu13 -0.00041 0.00016 -0.00031
Lu14 0.00008 0.00138 -0.00014
Lu15 -0.00011 0.00009 -0.00064
Lu16 -0.00027 -0.00043 -0.00084
Lu17 0.00015 -0.00118 -0.00063
Lu18 -0.01069 0.00676 0.00271
Lu19 -0.00204 -0.00085 -0.00267
Lu20 -0.00041 0.00030 -0.00051
Lu21 0.00056 -0.00045 -0.00015
Lu22 -0.00022 0.00031 -0.00211
Lu23 -0.00067 -0.00016 0.00006
Lu24 -0.00024 0.00062 0.00002
Lu25 0.00124 -0.00071 0.00048
Lu26 -0.00352 0.00393 -0.00144
Lu27 0.00019 0.00021 0.00069
Lu28 -0.00116 -0.00112 -0.00074
Lu29 -0.00088 0.00065 0.00139
Lu30 -0.00191 -0.00062 -0.00181
Lu31 -0.00077 0.00248 0.00069
Lu32 -0.01496 -0.01994 0.00440
Lu33 0.00087 0.00067 0.00016
Lu34 0.00038 -0.00099 0.00180
Lu35 -0.00274 0.00617 0.00724
Lu36 -0.00029 -0.00016 -0.00043
Lu37 -0.00039 -0.00043 0.00052
Lu38 -0.00104 0.00049 -0.00006
Lu39 -0.03336 -0.00715 0.01255
Lu40 -0.00015 0.00006 -0.00046
Lu41 -0.00124 0.00139 -0.00055
Lu42 -0.00029 0.00059 -0.00013
Lu43 -0.00013 -0.00058 0.00052
Lu44 -0.00055 -0.00082 -0.00036
Lu45 -0.00177 -0.00439 -0.01161
Lu46 -0.00030 0.00057 0.00026
Lu47 -0.00050 -0.00030 -0.00050
Lu48 0.00060 0.00086 -0.00145
Au1 -0.00071 -0.00075 0.00052
Au2 -0.00007 0.00139 0.00191
Au3 0.00031 0.00086 0.00089
Au4 0.00056 0.00177 -0.00030
Au5 0.00010 -0.00002 -0.00144
Au6 0.00003 -0.00046 0.00161
Au7 -0.00072 -0.00113 -0.00001
Au8 -0.00071 -0.00047 0.00081

Ge6 moved by -0.00373 0.01453 0.00000; energy -847291.923822
Ge1 -0.00010 0.00141 0.00052
Ge2 0.00039 -0.00039 0.00086
Ge3 -0.00001 -0.00022 -0.00027
Ge4 0.00064 0.00184 -0.00079
Ge5 0.00025 -0.00015 0.00036
Ge6 0.01124 -0.10291 -0.00501
Ge7 0.00078 -0.00079 -0.00022
Ge8 0.00170 0.00201 -0.00015
Lu1 -0.00063 0.00026 0.00008
Lu2 0.00128 -0.00048 0.00027
Lu3 -0.00034 -0.00007 -0.00089
Lu4 0.00025 -0.00067 -0.00086
Lu5 -0.00089 0.00033 0.00065
Lu6 0.00034 -0.00043 0.00003
Lu7 -0.00127 0.00083 -0.00056
Lu8 0.00378 0.00150 -0.00087
Lu9 0.00069 0.00018 0.00009
Lu10 -0.00755 0.00314 -0.00364
Lu11 -0.00038 -0.00027 0.00075
Lu12 0.00065 0.00151 0.00011
Lu13 -0.00048 0.00013 -0.00036
Lu14 -0.00229 0.03778 -0.01514
Lu15 0.00048 0.00109 0.00118
Lu16 -0.00038 -0.00036 -0.00107
Lu17 0.00015 -0.00063 -0.00066
Lu18 -0.01006 0.00668 0.00119
Lu19 0.00035 -0.00066 -0.00063
Lu20 -0.00059 0.00076 -0.00002
Lu21 0.00081 0.00027 -0.00156
Lu22 -0.00034 0.00010 -0.00190
Lu23 -0.00057 0.00005 0.00037
Lu24 0.00001 0.00031 0.00026
Lu25 0.00118 -0.00082 0.00074
Lu26 -0.00409 0.00620 -0.00148
Lu27 -0.00149 0.00170 0.00248
Lu28 -0.00027 -0.00030 -0.00052
Lu29 -0.00121 0.00156 0.00177
Lu30 -0.00107 0.00049 0.00004
Lu31 -0.00187 0.00119 0.00029
Lu32 0.01469 0.01847 -0.00340
Lu33 0.00094 0.00096 -0.00072
Lu34 0.00129 -0.00085 0.00158
Lu35 -0.00437 0.01839 0.01643
Lu36 0.00023 0.00029 -0.00025
Lu37 -0.00030 -0.00018 0.00030
Lu38 -0.00012 0.00114 0.00077
Lu39 -0.00077 -0.00288 0.00251
Lu40 -0.00053 -0.00043 -0.00026
Lu41 -0.00135 0.00160 0.00050
Lu42 -0.00043 0.00035 -0.00053
Lu43 -0.00006 0.00096 -0.00006
Lu44 -0.00037 -0.00072 -0.00046
Lu45 0.00444 -0.00013 0.01107
Lu46 -0.00021 -0.00007 0.00059
Lu47 0.00050 0.00062 -0.00052
Lu48 0.00068 0.00062 -0.00138
Au1 -0.00086 -0.00033 0.00029
Au2 -0.00193 -0.00079 -0.00140
Au3 -0.00039 -0.00013 0.00043
Au4 0.00025 0.00269 0.00053
Au5 0.00052 -0.00001 -0.00197
Au6 0.00052 0.00009 -0.00065
Au7 -0.00091 -0.00097 0.00030
Au8 -0.00055 -0.00084 0.00083

Ge6 moved by 0.00373 -0.01453 0.00000; energy -847291.923715
Ge1 -0.00007 0.00066 0.00005
Ge2 0.00025 0.00008 0.00103
Ge3 -0.00059 -0.00028 0.00042
Ge4 -0.00022 -0.00035 -0.00037
Ge5 0.00014 0.00004 0.00059
Ge6 -0.00947 0.10576 0.00847
Ge7 -0.00129 -0.00022 -0.00071
Ge8 -0.00084 -0.00224 -0.00141
Lu1 -0.00086 -0.00051 -0.00004
Lu2 -0.00021 -0.00106 0.00081
Lu3 -0.00068 0.00012 0.00054
Lu4 -0.00008 -0.00083 -0.00035
Lu5 0.00165 0.00109 0.00034
Lu6 -0.00025 -0.00103 -0.00078
Lu7 0.00123 -0.00086 -0.00032
Lu8 -0.00253 -0.00096 0.00027
Lu9 0.00146 -0.00001 0.00015
Lu10 0.00665 -0.00289 0.00455
Lu11 -0.00009 -0.00028 0.00108
Lu12 0.00054 0.00117 0.00055
Lu13 -0.00036 -0.00072 -0.00038
Lu14 0.00160 -0.03398 0.01364
Lu15 -0.00024 -0.00101 -0.00127
Lu16 -0.00038 -0.00054 -0.00062
Lu17 0.00003 -0.00086 -0.00075
Lu18 0.00812 -0.00545 -0.00087
Lu19 0.00086 -0.00029 0.00025
Lu20 -0.00034 0.00053 -0.00127
Lu21 0.00061 -0.00032 -0.00008
Lu22 -0.00031 0.00006 -0.00174
Lu23 -0.00014 -0.00050 0.00015
Lu24 0.00007 0.00077 -0.00018
Lu25 0.00146 -0.00094 0.00033
Lu26 0.00558 -0.00751 0.00169
Lu27 0.00094 -0.00192 -0.00100
Lu28 -0.00177 -0.00104 -0.00011
Lu29 0.00139 -0.00183 -0.00056
Lu30 0.00011 -0.00243 -0.00140
Lu31 0.00188 0.00046 -0.00076
Lu32 -0.01609 -0.01822 0.00422
Lu33 0.00032 0.00011 0.00067
Lu34 -0.00001 -0.00128 0.00208
Lu35 0.00483 -0.02042 -0.01642
Lu36 -0.00041 -0.00023 -0.00066
Lu37 -0.00021 -0.00042 -0.00005
Lu38 0.00042 0.00061 -0.00082
Lu39 0.00169 0.00308 -0.00121
Lu40 0.00043 -0.00003 -0.00054
Lu41 -0.00140 0.00157 0.00035
Lu42 0.00021 0.00049 0.00028
Lu43 0.00012 -0.00179 0.00080
Lu44 -0.00047 -0.00042 0.00007
Lu45 -0.00472 -0.00003 -0.01023
Lu46 -0.00066 -0.00033 0.00007
Lu47 -0.00100 -0.00026 0.00004
Lu48 0.00032 0.00060 -0.00162
Au1 0.00054 -0.00042 -0.00140
Au2 0.00108 0.00072 0.00136
Au3 0.00037 0.00065 0.00059
Au4 0.00141 -0.00194 -0.00020
Au5 -0.00046 -0.00011 -0.00011
Au6 -0.00010 -0.00022 0.00181
Au7 -0.00018 -0.00137 -0.00002
Au8 0.00011 -0.00023 0.00101

Ge6 moved by -0.00452 -0.00573 0.01310; energy -847291.923921
Ge1 -0.00013 0.00086 -0.00003
Ge2 0.00018 -0.00027 0.00077
Ge3 -0.00003 -0.00026 0.00029
Ge4 -0.00136 -0.00102 0.00018
Ge5 -0.00009 -0.00042 0.00095
Ge6 0.03809 0.04284 -0.07098
Ge7 -0.00006 -0.00025 -0.00022
Ge8 0.00080 0.00043 0.00024
Lu1 -0.00097 -0.00015 0.00013
Lu2 0.00021 -0.00069 0.00062
Lu3 -0.00098 0.00004 0.00100
Lu4 -0.00006 -0.00073 -0.00010
Lu5 -0.00017 0.00042 0.00014
Lu6 -0.00032 -0.00119 -0.00031
Lu7 0.00044 -0.00064 -0.00001
Lu8 0.00018 -0.00035 -0.00060
Lu9 0.00115 -0.00022 0.00034
Lu10 0.01044 -0.00080 0.00864
Lu11 -0.00010 -0.00084 0.00150
Lu12 -0.00047 0.00049 0.00192
Lu13 -0.00047 -0.00059 -0.00078
Lu14 0.00058 -0.02227 0.00630
Lu15 0.00050 -0.00093 -0.00083
Lu16 -0.00078 -0.00081 -0.00051
Lu17 0.00022 -0.00090 -0.00057
Lu18 -0.00687 0.00160 0.00585
Lu19 0.00114 -0.00034 -0.00063
Lu20 -0.00022 0.00103 -0.00031
Lu21 0.00055 -0.00013 0.00012
Lu22 -0.00019 0.00018 -0.00183
Lu23 -0.00050 -0.00052 0.00017
Lu24 0.00006 0.00086 0.00004
Lu25 0.00140 -0.00077 0.00037
Lu26 0.00253 -0.00327 0.00291
Lu27 0.00011 -0.00008 -0.00043
Lu28 -0.00089 -0.00014 0.00054
Lu29 -0.00019 -0.00039 0.00012
Lu30 0.00055 0.00033 -0.00429
Lu31 -0.00110 0.00118 0.00035
Lu32 -0.01959 -0.02360 0.00862
Lu33 0.00049 -0.00108 0.00169
Lu34 -0.00003 -0.00113 0.00220
Lu35 -0.00295 0.01334 0.01066
Lu36 -0.00028 0.00012 -0.00016
Lu37 -0.00016 -0.00059 0.00027
Lu38 -0.00143 0.00098 -0.00025
Lu39 -0.02145 -0.00365 0.00470
Lu40 -0.00029 -0.00015 -0.00077
Lu41 -0.00163 0.00139 0.00071
Lu42 -0.00007 0.00057 0.00019
Lu43 -0.00014 -0.00147 0.00100
Lu44 -0.00036 -0.00006 0.00006
Lu45 0.00370 0.00456 0.01828
Lu46 -0.00039 0.00013 0.00021
Lu47 -0.00034 0.00003 0.00077
Lu48 0.00057 0.00083 -0.00163
Au1 -0.00040 -0.00071 -0.00066
Au2 0.00090 0.00147 0.00077
Au3 0.00040 0.00063 0.00073
Au4 0.00141 -0.00020 -0.00043
Au5 -0.00009 -0.00084 -0.00076
Au6 -0.00014 -0.00033 0.00178
Au7 -0.00055 -0.00140 0.00029
Au8 -0.00039 -0.00013 0.00063

Ge6 moved by 0.00452 0.00573 -0.01310; energy -847291.923824
Ge1 -0.00005 0.00120 0.00059
Ge2 0.00046 -0.00004 0.00111
Ge3 -0.00058 -0.00022 -0.00017
Ge4 0.00181 0.00256 -0.00132
Ge5 0.00047 0.00029 -0.00001
Ge6 -0.03671 -0.04001 0.07272
Ge7 -0.00047 -0.00075 -0.00069
Ge8 0.00005 -0.00069 -0.00177
Lu1 -0.00054 -0.00009 -0.00012
Lu2 0.00086 -0.00086 0.00046
Lu3 -0.00006 0.00002 -0.00136
Lu4 0.00026 -0.00075 -0.00114
Lu5 0.00095 0.00099 0.00085
Lu6 0.00040 -0.00027 -0.00045
Lu7 -0.00047 0.00062 -0.00088
Lu8 0.00106 0.00093 0.00001
Lu9 0.00100 0.00037 -0.00011
Lu10 -0.01154 0.00102 -0.00769
Lu11 -0.00034 0.00031 0.00032
Lu12 0.00166 0.00220 -0.00125
Lu13 -0.00036 -0.00001 0.00003
Lu14 -0.00131 0.02484 -0.00705
Lu15 -0.00023 0.00107 0.00072
Lu16 0.00001 -0.00009 -0.00117
Lu17 -0.00005 -0.00060 -0.00085
Lu18 0.00512 -0.00028 -0.00571
Lu19 0.00010 -0.00062 0.00024
Lu20 -0.00068 0.00027 -0.00098
Lu21 0.00085 0.00007 -0.00175
Lu22 -0.00044 -0.00001 -0.00180
Lu23 -0.00021 0.00005 0.00038
Lu24 0.00000 0.00022 0.00003
Lu25 0.00125 -0.00099 0.00070
Lu26 -0.00130 0.00222 -0.00300
Lu27 -0.00065 -0.00008 0.00194
Lu28 -0.00116 -0.00116 -0.00117
Lu29 0.00036 0.00019 0.00110
Lu30 -0.00157 -0.00231 0.00304
Lu31 0.00109 0.00043 -0.00084
Lu32 0.01804 0.02331 -0.00803
Lu33 0.00078 0.00214 -0.00175
Lu34 0.00131 -0.00101 0.00145
Lu35 0.00313 -0.01471 -0.00953
Lu36 0.00009 -0.00006 -0.00075
Lu37 -0.00034 -0.00001 -0.00001
Lu38 0.00174 0.00077 0.00020
Lu39 0.02319 0.00400 -0.00341
Lu40 0.00017 -0.00030 -0.00003
Lu41 -0.00110 0.00176 0.00013
Lu42 -0.00016 0.00028 -0.00042
Lu43 0.00021 0.00066 -0.00025
Lu44 -0.00049 -0.00107 -0.00048
Lu45 -0.00370 -0.00426 -0.01689
Lu46 -0.00049 -0.00054 0.00044
Lu47 -0.00017 0.00032 -0.00124
Lu48 0.00043 0.00039 -0.00137
Au1 0.00009 -0.00003 -0.00047
Au2 -0.00172 -0.00151 -0.00082
Au3 -0.00043 -0.00012 0.00029
Au4 0.00030 0.00088 0.00072
Au5 0.00013 0.00076 -0.00135
Au6 0.00053 0.00018 -0.00060
Au7 -0.00055 -0.00093 -0.00002
Au8 -0.00004 -0.00095 0.00122

Ge7 moved by 0.01500 0.00000 0.00000; energy -847291.923783
Ge1 0.00006 0.00065 0.00015
Ge2 0.00015 -0.00020 0.00093
Ge3 -0.00008 -0.00010 -0.00068
Ge4 0.00047 0.00029 -0.00003
Ge5 0.00050 -0.00001 0.00060
Ge6 -0.00065 0.00219 0.00131
Ge7 -0.09830 -0.01309 -0.01245
Ge8 0.00071 -0.00017 -0.00104
Lu1 -0.00073 -0.00017 0.00004
Lu2 0.00096 -0.00021 0.00077
Lu3 0.02912 0.00245 0.01920
Lu4 -0.00048 -0.00040 -0.00092
Lu5 0.01281 0.01418 -0.00632
Lu6 -0.00005 -0.00061 -0.00025
Lu7 -0.00009 -0.00018 -0.00073
Lu8 0.00150 -0.00103 -0.00116
Lu9 0.00118 -0.00043 0.00021
Lu10 0.00010 0.00006 0.00098
Lu11 0.00024 -0.00011 0.00115
Lu12 0.00084 0.00193 0.00026
Lu13 -0.00025 -0.00010 -0.00062
Lu14 -0.00063 0.00075 -0.00057
Lu15 -0.00054 -0.00033 0.00029
Lu16 0.00007 -0.00124 -0.00040
Lu17 0.00003 -0.00098 -0.00065
Lu18 0.00099 0.00119 -0.00014
Lu19 0.00228 -0.00869 -0.00610
Lu20 -0.00070 0.00078 -0.00161
Lu21 0.00105 -0.00132 -0.00051
Lu22 -0.00014 0.00015 -0.00211
Lu23 -0.00033 -0.00010 0.00038
Lu24 -0.00009 0.00023 0.00046
Lu25 0.00114 -0.00106 0.00122
Lu26 0.03029 0.00846 -0.00668
Lu27 -0.00034 -0.00056 0.00033
Lu28 -0.00073 -0.00090 -0.00040
Lu29 0.00097 0.00390 0.00055
Lu30 -0.00060 -0.00078 -0.00060
Lu31 -0.00159 0.00251 0.00886
Lu32 0.00272 0.00089 -0.00068
Lu33 0.00057 0.00069 -0.00056
Lu34 0.00037 -0.00203 0.00157
Lu35 0.00306 -0.00006 0.00344
Lu36 0.00014 0.00007 -0.00031
Lu37 -0.00039 -0.00020 0.00017
Lu38 0.00421 0.00101 -0.00009
Lu39 0.00454 -0.00823 0.00426
Lu40 -0.00004 -0.00010 -0.00040
Lu41 -0.00081 0.00109 -0.00035
Lu42 0.00003 -0.00041 -0.00062
Lu43 0.00032 -0.00062 0.00040
Lu44 -0.00023 -0.00007 -0.00026
Lu45 0.00089 -0.00060 -0.00047
Lu46 0.00286 -0.00082 0.00152
Lu47 -0.00061 -0.00001 -0.00045
Lu48 0.00000 0.00051 -0.00103
Au1 0.00111 0.00237 0.00151
Au2 0.00005 0.00013 0.00014
Au3 0.00004 0.00026 0.00121
Au4 0.00046 -0.00004 -0.00016
Au5 0.00153 0.00189 -0.00279
Au6 0.00092 -0.00044 0.00079
Au7 -0.00051 -0.00114 0.00033
Au8 -0.00039 -0.00111 -0.00092

Ge7 moved by -0.01500 0.00000 0.00000; energy -847291.923847
Ge1 -0.00024 0.00143 0.00042
Ge2 0.00050 -0.00011 0.00095
Ge3 -0.00052 -0.00039 0.00081
Ge4 -0.00006 0.00122 -0.00113
Ge5 -0.00010 -0.00012 0.00035
Ge6 0.00182 0.00069 0.00103
Ge7 0.09741 0.01181 0.01075
Ge8 0.00015 -0.00008 -0.00052
Lu1 -0.00076 -0.00008 -0.00002
Lu2 0.00010 -0.00135 0.00029
Lu3 -0.02861 -0.00233 -0.01829
Lu4 0.00064 -0.00110 -0.00032
Lu5 -0.01176 -0.01224 0.00690
Lu6 0.00014 -0.00085 -0.00052
Lu7 0.00005 0.00019 -0.00014
Lu8 -0.00023 0.00163 0.00057
Lu9 0.00097 0.00059 0.00001
Lu10 -0.00097 0.00019 -0.00002
Lu11 -0.00069 -0.00045 0.00066
Lu12 0.00036 0.00074 0.00041
Lu13 -0.00059 -0.00051 -0.00012
Lu14 -0.00004 0.00100 -0.00008
Lu15 0.00080 0.00046 -0.00040
Lu16 -0.00085 0.00035 -0.00129
Lu17 0.00014 -0.00052 -0.00077
Lu18 -0.00254 -0.00009 0.00026
Lu19 -0.00100 0.00764 0.00570
Lu20 -0.00024 0.00049 0.00030
Lu21 0.00034 0.00127 -0.00111
Lu22 -0.00050 0.00000 -0.00151
Lu23 -0.00036 -0.00036 0.00014
Lu24 0.00017 0.00086 -0.00039
Lu25 0.00149 -0.00070 -0.00016
Lu26 -0.03119 -0.00992 0.00703
Lu27 -0.00017 0.00043 0.00118
Lu28 -0.00132 -0.00045 -0.00025
Lu29 -0.00078 -0.00415 0.00068
Lu30 -0.00039 -0.00117 -0.00070
Lu31 0.00173 -0.00086 -0.00942
Lu32 -0.00345 -0.00016 0.00118
Lu33 0.00071 0.00037 0.00051
Lu34 0.00088 -0.00006 0.00211
Lu35 -0.00286 -0.00103 -0.00233
Lu36 -0.00032 0.00000 -0.00062
Lu37 -0.00011 -0.00039 0.00007
Lu38 -0.00362 0.00052 -0.00016
Lu39 -0.00360 0.00892 -0.00321
Lu40 -0.00009 -0.00036 -0.00039
Lu41 -0.00193 0.00207 0.00121
Lu42 -0.00020 0.00140 0.00042
Lu43 -0.00024 -0.00020 0.00034
Lu44 -0.00062 -0.00107 -0.00014
Lu45 -0.00116 0.00056 0.00129
Lu46 -0.00375 0.00040 -0.00080
Lu47 0.00011 0.00037 0.00000
Lu48 0.00101 0.00072 -0.00195
Au1 -0.00144 -0.00311 -0.00267
Au2 -0.00087 -0.00021 -0.00022
Au3 -0.00005 0.00024 -0.00018
Au4 0.00127 0.00072 0.00047
Au5 -0.00146 -0.00198 0.00069
Au6 -0.00048 0.00030 0.00037
Au7 -0.00059 -0.00119 -0.00006
Au8 -0.00004 0.00005 0.00281

Ge7 moved by -0.00373 0.01453 0.00000; energy -847291.923774
Ge1 -0.00031 0.00131 0.00035
Ge2 0.00046 -0.00011 0.00102
Ge3 -0.00021 -0.00011 -0.00052
Ge4 0.00063 0.00088 -0.00065
Ge5 -0.00019 -0.00009 0.00028
Ge6 0.00195 0.00123 0.00178
Ge7 0.01193 -0.10922 -0.00786
Ge8 -0.00010 -0.00014 -0.00052
Lu1 -0.00088 0.00007 0.00011
Lu2 0.00098 0.00038 0.00117
Lu3 -0.01018 0.00001 -0.00640
Lu4 0.00048 -0.00072 -0.00187
Lu5 0.01016 0.01393 -0.00622
Lu6 0.00011 -0.00061 -0.00011
Lu7 -0.00010 -0.00021 -0.00074
Lu8 -0.00006 0.00277 -0.00040
Lu9 0.00183 0.00054 0.00004
Lu10 -0.00033 0.00028 -0.00012
Lu11 -0.00048 0.00072 0.00084
Lu12 0.00006 0.00136 0.00028
Lu13 -0.00111 -0.00011 -0.00005
Lu14 -0.00039 0.00107 -0.00041
Lu15 0.00096 0.00036 -0.00058
Lu16 -0.00031 -0.00028 -0.00131
Lu17 -0.00018 -0.00084 -0.00055
Lu18 -0.00095 0.00099 0.00116
Lu19 -0.00316 0.03070 0.02020
Lu20 0.00017 0.00005 -0.00100
Lu21 -0.00038 0.00076 -0.00131
Lu22 -0.00051 0.00000 -0.00197
Lu23 -0.00039 -0.00037 0.00027
Lu24 -0.00007 0.00065 0.00047
Lu25 0.00096 -0.00074 0.00008
Lu26 0.00039 -0.00050 0.00085
Lu27 -0.00024 0.00068 0.00117
Lu28 -0.00065 -0.00028 -0.00022
Lu29 0.00333 0.00220 0.00063
Lu30 -0.00001 -0.00105 -0.00028
Lu31 0.00236 0.00020 0.01006
Lu32 -0.00240 -0.00042 0.00023
Lu33 0.00071 0.00077 -0.00026
Lu34 0.00036 0.00195 0.00479
Lu35 0.00039 -0.00074 0.00023
Lu36 0.00009 0.00026 -0.00117
Lu37 -0.00015 -0.00042 0.00014
Lu38 -0.00359 0.00340 0.00053
Lu39 -0.00673 0.00884 -0.00510
Lu40 -0.00013 -0.00041 -0.00045
Lu41 -0.00154 0.00167 0.00121
Lu42 -0.00120 0.03574 -0.00744
Lu43 -0.00024 -0.00033 0.00005
Lu44 -0.00068 -0.00035 -0.00010
Lu45 -0.00158 -0.00008 0.00159
Lu46 -0.00211 0.00235 0.00171
Lu47 -0.00003 0.00025 -0.00010
Lu48 0.00075 0.00024 -0.00131
Au1 0.00208 0.00094 0.00067
Au2 -0.00128 0.00006 0.00008
Au3 0.00026 0.00049 -0.00007
Au4 0.00071 -0.00014 0.00019
Au5 0.00209 0.00186 -0.00307
Au6 0.00017 0.00010 0.00066
Au7 -0.00060 -0.00110 0.00037
Au8 -0.00088 -0.00072 -0.00106

Ge7 moved by 0.00373 -0.01453 0.00000; energy -847291.923699
Ge1 0.00014 0.00076 0.00021
Ge2 0.00019 -0.00019 0.00086
Ge3 -0.00040 -0.00038 0.00066
Ge4 -0.00020 0.00064 -0.00050
Ge5 0.00059 -0.00004 0.00068
Ge6 -0.00076 0.00165 0.00059
Ge7 -0.01251 0.10788 0.00600
Ge8 0.00095 -0.00014 -0.00104
Lu1 -0.00060 -0.00031 -0.00010
Lu2 0.00008 -0.00194 -0.00011
Lu3 0.00908 0.00008 0.00608
Lu4 -0.00031 -0.00078 0.00063
Lu5 -0.00898 -0.01218 0.00684
Lu6 -0.00002 -0.00086 -0.00065
Lu7 0.00007 0.00021 -0.00012
Lu8 0.00132 -0.00215 -0.00020
Lu9 0.00031 -0.00037 0.00019
Lu10 -0.00055 -0.00003 0.00108
Lu11 0.00002 -0.00125 0.00098
Lu12 0.00114 0.00132 0.00039
Lu13 0.00027 -0.00051 -0.00072
Lu14 -0.00030 0.00068 -0.00025
Lu15 -0.00070 -0.00023 0.00046
Lu16 -0.00047 -0.00061 -0.00037
Lu17 0.00035 -0.00066 -0.00087
Lu18 -0.00060 0.00011 -0.00104
Lu19 0.00417 -0.03006 -0.01929
Lu20 -0.00110 0.00122 -0.00030
Lu21 0.00179 -0.00079 -0.00029
Lu22 -0.00012 0.00015 -0.00165
Lu23 -0.00031 -0.00008 0.00026
Lu24 0.00015 0.00044 -0.00041
Lu25 0.00168 -0.00102 0.00100
Lu26 0.00076 -0.00029 -0.00090
Lu27 -0.00028 -0.00082 0.00034
Lu28 -0.00140 -0.00107 -0.00042
Lu29 -0.00321 -0.00241 0.00060
Lu30 -0.00098 -0.00089 -0.00102
Lu31 -0.00238 0.00158 -0.01063
Lu32 0.00167 0.00117 0.00027
Lu33 0.00055 0.00030 0.00020
Lu34 0.00091 -0.00409 -0.00116
Lu35 -0.00015 -0.00035 0.00092
Lu36 -0.00028 -0.00018 0.00027
Lu37 -0.00034 -0.00019 0.00010
Lu38 0.00419 -0.00177 -0.00073
Lu39 0.00737 -0.00816 0.00602
Lu40 0.00001 -0.00006 -0.00035
Lu41 -0.00119 0.00148 -0.00038
Lu42 0.00097 -0.03711 0.00773
Lu43 0.00034 -0.00050 0.00070
Lu44 -0.00016 -0.00079 -0.00031
Lu45 0.00129 0.00003 -0.00077
Lu46 0.00123 -0.00278 -0.00098
Lu47 -0.00047 0.00011 -0.00036
Lu48 0.00025 0.00099 -0.00167
Au1 -0.00239 -0.00170 -0.00182
Au2 0.00044 -0.00011 -0.00014
Au3 -0.00025 0.00001 0.00108
Au4 0.00101 0.00083 0.00013
Au5 -0.00204 -0.00194 0.00096
Au6 0.00022 -0.00024 0.00047
Au7 -0.00050 -0.00123 -0.00010
Au8 0.00046 -0.00035 0.00297

Ge7 moved by -0.00452 -0.00573 0.01310; energy -847291.923876
Ge1 -0.00029 0.00103 0.00042
Ge2 0.00035 -0.00022 0.00089
Ge3 -0.00024 0.00000 0.00071
Ge4 0.00001 0.00051 -0.00024
Ge5 0.00021 -0.00009 0.00067
Ge6 0.00052 0.00143 0.00121
Ge7 0.02377 0.03839 -0.06539
Ge8 0.00022 -0.00024 -0.00027
Lu1 -0.00064 -0.00033 -0.00015
Lu2 0.00071 -0.00154 -0.00001
Lu3 0.00973 0.00004 0.00560
Lu4 0.00021 -0.00200 0.00250
Lu5 -0.01547 -0.01847 0.01307
Lu6 -0.00006 -0.00088 -0.00050
Lu7 0.00026 0.00026 0.00001
Lu8 0.00087 -0.00040 -0.00041
Lu9 0.00087 -0.00023 0.00040
Lu10 -0.00082 0.00024 0.00103
Lu11 -0.00017 -0.00139 0.00119
Lu12 0.00036 0.00115 0.00056
Lu13 -0.00054 0.00006 0.00013
Lu14 -0.00021 0.00087 -0.00020
Lu15 0.00022 0.00014 -0.00002
Lu16 -0.00013 -0.00047 -0.00034
Lu17 -0.00006 -0.00067 -0.00084
Lu18 -0.00216 0.00064 -0.00017
Lu19 -0.00141 0.01032 0.00512
Lu20 -0.00160 0.00078 0.00217
Lu21 0.00112 -0.00018 -0.00007
Lu22 -0.00052 -0.00025 -0.00243
Lu23 -0.00018 0.00010 0.00018
Lu24 -0.00002 0.00035 -0.00015
Lu25 0.00150 -0.00055 0.00029
Lu26 -0.01638 -0.00601 0.00278
Lu27 -0.00078 -0.00026 0.00072
Lu28 -0.00136 -0.00030 -0.00006
Lu29 -0.00048 -0.00103 -0.00013
Lu30 -0.00071 -0.00121 -0.00093
Lu31 0.00393 0.00710 0.02315
Lu32 -0.00103 0.00038 -0.00033
Lu33 0.00028 0.00051 0.00030
Lu34 0.00098 -0.00053 0.00130
Lu35 0.00052 0.00002 -0.00002
Lu36 0.00011 -0.00040 -0.00017
Lu37 -0.00029 -0.00039 0.00001
Lu38 -0.00187 -0.00132 0.00306
Lu39 0.00289 -0.00431 0.00458
Lu40 -0.00004 -0.00020 -0.00049
Lu41 -0.00131 0.00177 0.00022
Lu42 -0.00039 -0.01992 0.00295
Lu43 0.00016 -0.00091 0.00067
Lu44 -0.00029 -0.00092 0.00013
Lu45 -0.00039 0.00077 0.00090
Lu46 0.00093 0.00097 -0.00467
Lu47 0.00004 0.00033 -0.00025
Lu48 0.00029 0.00027 -0.00224
Au1 0.00049 0.00035 -0.00039
Au2 -0.00072 0.00001 -0.00012
Au3 -0.00006 0.00035 0.00062
Au4 0.00124 0.00067 0.00014
Au5 -0.00225 -0.00234 0.00210
Au6 0.00037 -0.00038 0.00030
Au7 -0.00059 -0.00133 0.00006
Au8 0.00028 -0.00013 0.00085

Ge7 moved by 0.00452 0.00573 -0.01310; energy -847291.924020
Ge1 0.00011 0.00104 0.00015
Ge2 0.00031 -0.00009 0.00099
Ge3 -0.00038 -0.00050 -0.00058
Ge4 0.00042 0.00099 -0.00090
Ge5 0.00018 -0.00003 0.00029
Ge6 0.00068 0.00144 0.00116
Ge7 -0.02450 -0.03948 0.06618
Ge8 0.00062 -0.00002 -0.00129
Lu1 -0.00084 0.00007 0.00018
Lu2 0.00036 -0.00001 0.00108
Lu3 -0.01088 0.00008 -0.00612
Lu4 -0.00006 0.00053 -0.00378
Lu5 0.01727 0.02112 -0.01277
Lu6 0.00013 -0.00057 -0.00025
Lu7 -0.00031 -0.00028 -0.00088
Lu8 0.00038 0.00095 -0.00019
Lu9 0.00129 0.00037 -0.00017
Lu10 -0.00006 0.00002 -0.00009
Lu11 -0.00027 0.00085 0.00062
Lu12 0.00081 0.00153 0.00010
Lu13 -0.00030 -0.00066 -0.00087
Lu14 -0.00046 0.00088 -0.00045
Lu15 0.00005 -0.00002 -0.00009
Lu16 -0.00063 -0.00043 -0.00133
Lu17 0.00021 -0.00083 -0.00057
Lu18 0.00062 0.00046 0.00030
Lu19 0.00274 -0.01137 -0.00567
Lu20 0.00071 0.00047 -0.00352
Lu21 0.00030 0.00015 -0.00154
Lu22 -0.00010 0.00041 -0.00118
Lu23 -0.00051 -0.00055 0.00035
Lu24 0.00009 0.00072 0.00022
Lu25 0.00112 -0.00122 0.00078
Lu26 0.01693 0.00499 -0.00285
Lu27 0.00025 0.00013 0.00079
Lu28 -0.00067 -0.00103 -0.00058
Lu29 0.00066 0.00086 0.00133
Lu30 -0.00026 -0.00074 -0.00037
Lu31 -0.00417 -0.00582 -0.02428
Lu32 0.00024 0.00034 0.00083
Lu33 0.00096 0.00054 -0.00036
Lu34 0.00029 -0.00156 0.00238
Lu35 -0.00026 -0.00111 0.00119
Lu36 -0.00030 0.00045 -0.00075
Lu37 -0.00021 -0.00022 0.00024
Lu38 0.00233 0.00293 -0.00314
Lu39 -0.00204 0.00474 -0.00333
Lu40 -0.00010 -0.00026 -0.00031
Lu41 -0.00144 0.00138 0.00062
Lu42 0.00018 0.02019 -0.00318
Lu43 -0.00007 0.00008 0.00009
Lu44 -0.00053 -0.00020 -0.00054
Lu45 0.00009 -0.00078 -0.00008
Lu46 -0.00182 -0.00141 0.00540
Lu47 -0.00054 0.00003 -0.00020
Lu48 0.00071 0.00097 -0.00076
Au1 -0.00079 -0.00109 -0.00077
Au2 -0.00011 -0.00009 0.00007
Au3 0.00004 0.00018 0.00042
Au4 0.00048 -0.00001 0.00016
Au5 0.00226 0.00221 -0.00417
Au6 0.00005 0.00023 0.00087
Au7 -0.00051 -0.00099 0.00021
Au8 -0.00075 -0.00099 0.00093

Ge8 moved by 0.01500 0.00000 0.00000; energy -847291.923636
Ge1 0.00051 0.00135 0.00081
Ge2 0.00027 -0.00010 0.00081
Ge3 -0.00054 0.00015 -0.00017
Ge4 0.00005 0.00093 -0.00071
Ge5 0.00030 -0.00004 0.00044
Ge6 0.00238 0.00321 0.00299
Ge7 0.00001 -0.00097 -0.00080
Ge8 -0.10965 -0.01814 -0.00230
Lu1 -0.00051 -0.00007 0.00004
Lu2 0.00035 -0.00088 0.00043
Lu3 -0.00090 -0.00081 -0.00015
Lu4 0.00037 -0.00106 -0.00040
Lu5 0.00016 0.00026 -0.00010
Lu6 0.00792 0.01185 0.00889
Lu7 0.00010 -0.00071 -0.00046
Lu8 0.00085 0.00041 -0.00012
Lu9 0.00117 0.00052 0.00012
Lu10 0.00006 -0.00086 -0.00228
Lu11 0.00010 0.00028 0.00060
Lu12 0.00054 0.00116 0.00025
Lu13 -0.00113 -0.00064 -0.00029
Lu14 -0.00055 0.00044 -0.00036
Lu15 0.00330 -0.01106 0.00679
Lu16 -0.00021 -0.00071 -0.00112
Lu17 -0.00001 -0.00060 -0.00043
Lu18 -0.00002 0.00079 -0.00039
Lu19 0.00068 -0.00023 0.00010
Lu20 0.00738 -0.00216 0.00241
Lu21 0.00037 0.00004 -0.00163
Lu22 -0.00057 0.00002 -0.00177
Lu23 0.00003 -0.00022 0.00029
Lu24 0.00009 0.00056 0.00010
Lu25 0.00313 0.00031 0.00051
Lu26 0.00053 -0.00053 0.00114
Lu27 -0.00047 -0.00009 0.00091
Lu28 0.00146 -0.00148 0.00109
Lu29 0.00100 -0.00098 0.00075
Lu30 0.00008 0.00070 -0.00185
Lu31 0.00261 0.00022 -0.00094
Lu32 0.00410 -0.00168 -0.00122
Lu33 0.00062 0.00037 -0.00007
Lu34 0.00205 0.00005 0.00196
Lu35 0.04018 0.01016 0.00848
Lu36 0.00032 0.00003 -0.00071
Lu37 -0.00057 -0.00032 -0.00006
Lu38 0.02809 0.00205 -0.01655
Lu39 0.00034 0.00111 0.00117
Lu40 0.00003 0.00010 0.00067
Lu41 0.00041 0.00240 -0.00140
Lu42 0.00078 0.00078 -0.00050
Lu43 0.00063 -0.00034 0.00081
Lu44 -0.00066 0.00003 0.00035
Lu45 -0.00025 0.00000 0.00050
Lu46 -0.00040 -0.00012 0.00041
Lu47 0.00122 0.00414 -0.00582
Lu48 0.00040 0.00055 -0.00170
Au1 0.00009 -0.00037 -0.00033
Au2 -0.00046 -0.00028 -0.00053
Au3 0.00096 0.00216 -0.00111
Au4 0.00116 0.00013 0.00048
Au5 0.00017 -0.00013 -0.00111
Au6 -0.00005 0.00014 0.00104
Au7 -0.00012 -0.00120 0.00079
Au8 -0.00028 -0.00064 0.00126

Ge8 moved by -0.01500 0.00000 0.00000; energy -847291.923810
Ge1 -0.00068 0.00073 -0.00023
Ge2 0.00039 -0.00021 0.00107
Ge3 -0.00008 -0.00060 0.00031
Ge4 0.00037 0.00057 -0.00043
Ge5 0.00008 -0.00008 0.00051
Ge6 -0.00116 -0.00032 -0.00063
Ge7 -0.00055 -0.00003 -0.00012
Ge8 0.11027 0.01784 -0.00012
Lu1 -0.00098 -0.00022 0.00002
Lu2 0.00071 -0.00067 0.00064
Lu3 -0.00014 0.00088 -0.00019
Lu4 -0.00020 -0.00043 -0.00084
Lu5 0.00064 0.00115 0.00110
Lu6 -0.00794 -0.01369 -0.00993
Lu7 -0.00013 0.00068 -0.00039
Lu8 0.00041 0.00018 -0.00047
Lu9 0.00097 -0.00036 0.00012
Lu10 -0.00103 0.00092 0.00321
Lu11 -0.00055 -0.00078 0.00121
Lu12 0.00064 0.00153 0.00042
Lu13 0.00029 0.00005 -0.00048
Lu14 -0.00015 0.00130 -0.00030
Lu15 -0.00310 0.01117 -0.00685
Lu16 -0.00055 -0.00018 -0.00057
Lu17 0.00016 -0.00089 -0.00096
Lu18 -0.00152 0.00031 0.00050
Lu19 0.00056 -0.00071 -0.00048
Lu20 -0.00878 0.00377 -0.00406
Lu21 0.00104 -0.00011 0.00000
Lu22 -0.00006 0.00013 -0.00186
Lu23 -0.00073 -0.00022 0.00024
Lu24 -0.00002 0.00053 -0.00003
Lu25 -0.00048 -0.00206 0.00054
Lu26 0.00051 -0.00038 -0.00121
Lu27 -0.00005 -0.00005 0.00060
Lu28 -0.00335 -0.00006 -0.00182
Lu29 -0.00084 0.00075 0.00046
Lu30 -0.00107 -0.00263 0.00054
Lu31 -0.00263 0.00139 0.00048
Lu32 -0.00487 0.00235 0.00175
Lu33 0.00064 0.00068 0.00001
Lu34 -0.00077 -0.00220 0.00169
Lu35 -0.03764 -0.01068 -0.00689
Lu36 -0.00051 0.00004 -0.00019
Lu37 0.00008 -0.00028 0.00031
Lu38 -0.02925 -0.00046 0.01763
Lu39 0.00076 -0.00084 0.00012
Lu40 -0.00015 -0.00056 -0.00150
Lu41 -0.00314 0.00078 0.00225
Lu42 -0.00100 0.00008 0.00027
Lu43 -0.00055 -0.00051 -0.00005
Lu44 -0.00019 -0.00119 -0.00076
Lu45 -0.00006 -0.00003 0.00031
Lu46 -0.00049 -0.00029 0.00024
Lu47 -0.00182 -0.00377 0.00532
Lu48 0.00060 0.00068 -0.00129
Au1 -0.00041 -0.00036 -0.00080
Au2 -0.00036 0.00022 0.00047
Au3 -0.00095 -0.00160 0.00208
Au4 0.00058 0.00056 -0.00017
Au5 -0.00012 0.00005 -0.00099
Au6 0.00046 -0.00026 0.00011
Au7 -0.00100 -0.00114 -0.00054
Au8 -0.00012 -0.00047 0.00059

Ge8 moved by -0.00373 0.01453 0.00000; energy -847291.923800
Ge1 0.00007 0.00137 0.00085
Ge2 0.00072 0.00015 0.00120
Ge3 0.00025 -0.00084 0.00001
Ge4 0.00028 0.00051 -0.00032
Ge5 0.00026 0.00028 0.00044
Ge6 0.00198 0.00358 0.00310
Ge7 -0.00037 -0.00039 -0.00052
Ge8 0.01028 -0.10942 0.00426
Lu1 -0.00063 0.00136 -0.00154
Lu2 0.00065 -0.00047 0.00023
Lu3 -0.00074 0.00070 -0.00002
Lu4 0.00000 -0.00088 -0.00086
Lu5 0.00053 0.00137 0.00113
Lu6 0.00965 0.01557 0.01115
Lu7 -0.00042 0.00162 0.00016
Lu8 0.00100 0.00078 -0.00006
Lu9 0.00092 0.00005 0.00013
Lu10 0.00223 0.04045 0.00793
Lu11 0.00034 0.00219 0.00087
Lu12 0.00036 0.00161 0.00046
Lu13 -0.00015 0.00008 0.00022
Lu14 0.00006 0.00071 0.00011
Lu15 -0.00909 0.02977 -0.01609
Lu16 -0.00046 -0.00049 -0.00077
Lu17 -0.00035 -0.00017 -0.00086
Lu18 -0.00099 0.00082 0.00165
Lu19 0.00060 -0.00066 -0.00014
Lu20 -0.00773 0.00369 -0.00415
Lu21 0.00065 -0.00079 -0.00148
Lu22 -0.00005 0.00020 -0.00199
Lu23 -0.00002 0.00010 0.00068
Lu24 -0.00010 0.00056 0.00007
Lu25 0.00089 -0.00096 0.00054
Lu26 0.00051 -0.00001 -0.00043
Lu27 -0.00056 -0.00021 0.00060
Lu28 0.00103 0.00034 -0.00312
Lu29 -0.00090 -0.00004 0.00036
Lu30 0.00142 0.00023 -0.00199
Lu31 -0.00117 0.00101 0.00014
Lu32 -0.00266 0.00455 0.00030
Lu33 0.00063 0.00042 0.00002
Lu34 0.00178 -0.00043 0.00156
Lu35 -0.00343 -0.00131 -0.00139
Lu36 0.00010 -0.00014 0.00021
Lu37 -0.00047 -0.00015 -0.00018
Lu38 -0.00659 0.00109 0.00536
Lu39 -0.00011 -0.00018 0.00094
Lu40 -0.00018 -0.00052 -0.00040
Lu41 -0.00166 0.00135 0.00113
Lu42 -0.00084 0.00042 -0.00037
Lu43 -0.00052 -0.00047 0.00014
Lu44 -0.00036 -0.00147 -0.00071
Lu45 -0.00005 0.00020 0.00095
Lu46 -0.00060 -0.00016 0.00031
Lu47 0.00258 0.00164 -0.00481
Lu48 0.00031 0.00031 -0.00172
Au1 -0.00018 -0.00047 -0.00061
Au2 -0.00053 -0.00015 -0.00052
Au3 0.00247 0.00273 -0.00214
Au4 0.00049 0.00071 -0.00033
Au5 -0.00032 0.00014 -0.00108
Au6 0.00041 -0.00019 0.00073
Au7 -0.00109 -0.00110 -0.00007
Au8 -0.00012 -0.00061 0.00074

Ge8 moved by 0.00373 -0.01453 0.00000; energy -847291.923668
Ge1 -0.00025 0.00070 -0.00029
Ge2 -0.00007 -0.00047 0.00069
Ge3 -0.00089 0.00040 0.00010
Ge4 0.00015 0.00099 -0.00083
Ge5 0.00012 -0.00041 0.00052
Ge6 -0.00072 -0.00072 -0.00075
Ge7 -0.00015 -0.00061 -0.00040
Ge8 -0.00943 0.10912 -0.00645
Lu1 -0.00086 -0.00162 0.00157
Lu2 0.00043 -0.00110 0.00084
Lu3 -0.00032 -0.00065 -0.00032
Lu4 0.00017 -0.00062 -0.00037
Lu5 0.00028 0.00003 -0.00014
Lu6 -0.00998 -0.01744 -0.01237
Lu7 0.00038 -0.00167 -0.00102
Lu8 0.00024 -0.00019 -0.00053
Lu9 0.00122 0.00011 0.00011
Lu10 -0.00300 -0.03783 -0.00658
Lu11 -0.00079 -0.00275 0.00095
Lu12 0.00083 0.00107 0.00021
Lu13 -0.00069 -0.00068 -0.00099
Lu14 -0.00073 0.00106 -0.00076
Lu15 0.00986 -0.03131 0.01707
Lu16 -0.00030 -0.00040 -0.00091
Lu17 0.00051 -0.00133 -0.00055
Lu18 -0.00057 0.00029 -0.00151
Lu19 0.00065 -0.00027 -0.00025
Lu20 0.00646 -0.00231 0.00266
Lu21 0.00076 0.00074 -0.00014
Lu22 -0.00057 -0.00003 -0.00164
Lu23 -0.00068 -0.00055 -0.00015
Lu24 0.00017 0.00052 0.00000
Lu25 0.00180 -0.00079 0.00053
Lu26 0.00052 -0.00089 0.00033
Lu27 0.00003 0.00007 0.00091
Lu28 -0.00293 -0.00183 0.00238
Lu29 0.00107 -0.00018 0.00085
Lu30 -0.00239 -0.00218 0.00069
Lu31 0.00115 0.00060 -0.00062
Lu32 0.00189 -0.00385 0.00024
Lu33 0.00063 0.00063 -0.00007
Lu34 -0.00049 -0.00172 0.00209
Lu35 0.00343 0.00011 0.00252
Lu36 -0.00029 0.00020 -0.00110
Lu37 -0.00003 -0.00044 0.00043
Lu38 0.00702 0.00067 -0.00542
Lu39 0.00118 0.00043 0.00034
Lu40 0.00007 0.00007 -0.00042
Lu41 -0.00111 0.00181 -0.00027
Lu42 0.00063 0.00044 0.00013
Lu43 0.00060 -0.00036 0.00061
Lu44 -0.00048 0.00032 0.00030
Lu45 -0.00026 -0.00022 -0.00013
Lu46 -0.00028 -0.00025 0.00033
Lu47 -0.00307 -0.00135 0.00427
Lu48 0.00068 0.00092 -0.00127
Au1 -0.00013 -0.00027 -0.00052
Au2 -0.00029 0.00009 0.00046
Au3 -0.00249 -0.00217 0.00314
Au4 0.00126 -0.00005 0.00066
Au5 0.00038 -0.00023 -0.00102
Au6 0.00002 0.00006 0.00041
Au7 -0.00003 -0.00124 0.00034
Au8 -0.00031 -0.00048 0.00112

Ge8 moved by -0.00452 -0.00573 0.01310; energy -847291.923796
Ge1 -0.00042 0.00054 -0.00021
Ge2 0.00040 -0.00041 0.00120
Ge3 -0.00055 -0.00029 0.00046
Ge4 0.00051 0.00080 -0.00063
Ge5 -0.00016 -0.00079 0.00067
Ge6 0.00017 0.00064 0.00131
Ge7 -0.00056 -0.00017 0.00022
Ge8 0.03965 0.05481 -0.08273
Lu1 -0.00142 -0.00218 0.00097
Lu2 0.00083 -0.00060 0.00086
Lu3 -0.00113 0.00054 0.00058
Lu4 -0.00005 -0.00049 -0.00039
Lu5 0.00010 0.00081 0.00108
Lu6 0.00208 0.00146 -0.00011
Lu7 0.00003 -0.00047 -0.00105
Lu8 0.00111 0.00097 -0.00098
Lu9 0.00140 -0.00033 -0.00003
Lu10 -0.00205 -0.00837 0.00066
Lu11 -0.00092 -0.00155 0.00085
Lu12 0.00099 0.00135 0.00041
Lu13 -0.00028 0.00065 0.00131
Lu14 -0.00017 0.00153 -0.00032
Lu15 0.00787 -0.02186 0.01186
Lu16 -0.00064 -0.00029 -0.00079
Lu17 0.00021 -0.00068 0.00001
Lu18 -0.00117 0.00082 0.00019
Lu19 0.00077 -0.00054 -0.00052
Lu20 0.00181 -0.00035 0.00265
Lu21 0.00078 -0.00006 0.00125
Lu22 -0.00062 0.00010 -0.00168
Lu23 -0.00063 -0.00023 0.00060
Lu24 -0.00031 0.00084 -0.00021
Lu25 0.00262 -0.00118 0.00119
Lu26 0.00090 -0.00085 -0.00011
Lu27 -0.00023 0.00008 0.00068
Lu28 -0.00171 0.00009 0.00247
Lu29 0.00048 0.00001 0.00154
Lu30 -0.00231 -0.00309 0.00034
Lu31 -0.00091 0.00089 -0.00027
Lu32 0.00051 0.00015 0.00503
Lu33 0.00046 0.00079 -0.00010
Lu34 -0.00069 -0.00222 0.00125
Lu35 -0.00812 -0.00313 -0.00072
Lu36 -0.00067 0.00052 -0.00110
Lu37 -0.00003 -0.00044 0.00057
Lu38 -0.02500 0.00019 0.01422
Lu39 0.00085 0.00015 0.00042
Lu40 0.00144 0.00041 0.00131
Lu41 -0.00299 0.00003 0.00103
Lu42 -0.00016 0.00030 0.00086
Lu43 0.00055 -0.00095 0.00130
Lu44 -0.00035 -0.00034 -0.00034
Lu45 -0.00023 -0.00012 -0.00001
Lu46 -0.00042 -0.00038 0.00007
Lu47 -0.00977 -0.01106 0.02954
Lu48 0.00043 0.00064 -0.00140
Au1 -0.00021 -0.00016 -0.00073
Au2 -0.00055 0.00023 0.00030
Au3 -0.00340 -0.00391 0.00387
Au4 0.00153 -0.00028 0.00017
Au5 0.00045 -0.00016 -0.00100
Au6 -0.00024 -0.00069 0.00131
Au7 0.00021 -0.00119 -0.00002
Au8 -0.00007 -0.00058 0.00084

Ge8 moved by 0.00452 0.00573 -0.01310; energy -847291.923732
Ge1 0.00026 0.00154 0.00080
Ge2 0.00025 0.00009 0.00068
Ge3 -0.00005 -0.00021 -0.00031
Ge4 -0.00008 0.00071 -0.00053
Ge5 0.00057 0.00068 0.00030
Ge6 0.00102 0.00219 0.00102
Ge7 0.00003 -0.00081 -0.00113
Ge8 -0.03851 -0.05489 0.08152
Lu1 -0.00008 0.00193 -0.00094
Lu2 0.00024 -0.00095 0.00021
Lu3 0.00007 -0.00047 -0.00092
Lu4 0.00022 -0.00101 -0.00083
Lu5 0.00066 0.00061 -0.00008
Lu6 -0.00194 -0.00282 -0.00058
Lu7 -0.00007 0.00045 0.00019
Lu8 0.00015 -0.00037 0.00037
Lu9 0.00076 0.00050 0.00026
Lu10 0.00108 0.00868 0.00046
Lu11 0.00047 0.00099 0.00095
Lu12 0.00019 0.00134 0.00026
Lu13 -0.00056 -0.00127 -0.00208
Lu14 -0.00053 0.00022 -0.00034
Lu15 -0.00720 0.02100 -0.01154
Lu16 -0.00012 -0.00060 -0.00089
Lu17 -0.00006 -0.00081 -0.00142
Lu18 -0.00037 0.00031 -0.00007
Lu19 0.00047 -0.00040 0.00014
Lu20 -0.00285 0.00163 -0.00392
Lu21 0.00061 -0.00002 -0.00283
Lu22 -0.00001 0.00006 -0.00196
Lu23 -0.00005 -0.00022 -0.00007
Lu24 0.00038 0.00025 0.00028
Lu25 0.00004 -0.00057 -0.00012
Lu26 0.00015 -0.00004 0.00001
Lu27 -0.00029 -0.00023 0.00083
Lu28 -0.00026 -0.00155 -0.00313
Lu29 -0.00032 -0.00023 -0.00034
Lu30 0.00135 0.00116 -0.00163
Lu31 0.00091 0.00073 -0.00019
Lu32 -0.00115 0.00069 -0.00417
Lu33 0.00080 0.00026 0.00004
Lu34 0.00196 0.00008 0.00238
Lu35 0.00831 0.00194 0.00197
Lu36 0.00049 -0.00044 0.00019
Lu37 -0.00047 -0.00017 -0.00031
Lu38 0.02400 0.00161 -0.01368
Lu39 0.00024 0.00010 0.00087
Lu40 -0.00160 -0.00087 -0.00212
Lu41 0.00024 0.00314 -0.00018
Lu42 -0.00004 0.00057 -0.00110
Lu43 -0.00046 0.00010 -0.00054
Lu44 -0.00049 -0.00081 -0.00006
Lu45 -0.00008 0.00010 0.00081
Lu46 -0.00047 -0.00002 0.00059
Lu47 0.00985 0.01207 -0.03215
Lu48 0.00056 0.00059 -0.00160
Au1 -0.00010 -0.00058 -0.00041
Au2 -0.00027 -0.00029 -0.00036
Au3 0.00336 0.00438 -0.00283
Au4 0.00022 0.00096 0.00016
Au5 -0.00040 0.00007 -0.00111
Au6 0.00065 0.00055 -0.00016
Au7 -0.00131 -0.00115 0.00030
Au8 -0.00039 -0.00050 0.00101

Lu1 moved by 0.01500 0.00000 0.00000; energy -847291.924027
Ge1 -0.00021 0.00125 0.00054
Ge2 0.00041 0.00043 0.00111
Ge3 0.02074 -0.00179 -0.01586
Ge4 0.00117 0.00132 0.00000
Ge5 0.00957 -0.00728 -0.00431
Ge6 0.00074 0.00159 0.00104
Ge7 -0.00025 -0.00063 -0.00040
Ge8 0.00066 0.00006 -0.00138
Lu1 -0.08352 0.00791 0.01533
Lu2 0.00070 -0.00040 0.00116
Lu3 -0.00062 0.00022 -0.00028
Lu4 0.00166 -0.00011 -0.00145
Lu5 0.00082 0.00032 0.00010
Lu6 -0.00032 -0.00113 -0.00033
Lu7 -0.00217 -0.00301 -0.00304
Lu8 0.00084 0.00051 -0.00002
Lu9 0.00182 0.00012 -0.00028
Lu10 -0.00055 0.00120 -0.00045
Lu11 0.00106 -0.00008 -0.00026
Lu12 0.00102 0.00154 0.00065
Lu13 0.00042 -0.00171 -0.00005
Lu14 -0.00046 0.00095 -0.00122
Lu15 0.00036 0.00023 0.00020
Lu16 0.00629 0.00588 -0.00782
Lu17 0.00566 -0.00662 0.00016
Lu18 -0.00047 0.00084 0.00052
Lu19 0.00065 -0.00051 -0.00024
Lu20 -0.00174 0.00368 -0.00028
Lu21 0.00055 -0.00030 -0.00103
Lu22 -0.00019 0.00028 -0.00179
Lu23 0.00071 0.00030 0.00013
Lu24 0.01350 0.00445 0.01042
Lu25 0.00100 -0.00058 0.00058
Lu26 0.00043 -0.00006 0.00014
Lu27 -0.00048 -0.00024 0.00074
Lu28 -0.00090 -0.00096 -0.00066
Lu29 0.00008 -0.00021 0.00102
Lu30 0.01670 -0.00348 0.00744
Lu31 -0.00006 0.00024 -0.00071
Lu32 -0.00060 0.00054 0.00075
Lu33 0.00047 0.00073 -0.00072
Lu34 0.00072 -0.00125 0.00209
Lu35 -0.00076 0.00006 0.00038
Lu36 -0.00028 0.00030 -0.00108
Lu37 0.00184 -0.00170 -0.00135
Lu38 -0.00051 0.00027 0.00023
Lu39 0.00063 0.00037 0.00063
Lu40 0.00005 -0.00051 -0.00121
Lu41 -0.00161 0.00193 0.00024
Lu42 0.00053 0.00040 -0.00006
Lu43 -0.00050 -0.00061 0.00024
Lu44 -0.00151 -0.00279 -0.00120
Lu45 -0.00036 0.00009 0.00047
Lu46 0.00167 0.00084 -0.00014
Lu47 0.00154 -0.00433 0.00045
Lu48 0.00026 0.00182 -0.00165
Au1 -0.00024 -0.00047 -0.00056
Au2 -0.00036 0.00034 -0.00027
Au3 -0.00007 0.00058 0.00057
Au4 0.00114 0.00010 0.00014
Au5 0.00134 0.00021 0.00122
Au6 0.00064 -0.00019 0.00060
Au7 0.00036 -0.00149 -0.00055
Au8 -0.00001 0.00055 0.00133

Lu1 moved by -0.01500 0.00000 0.00000; energy -847291.923825
Ge1 0.00004 0.00081 0.00002
Ge2 0.00023 -0.00095 0.00083
Ge3 -0.02236 0.00136 0.01699
Ge4 -0.00073 0.00018 -0.00114
Ge5 -0.00868 0.00681 0.00489
Ge6 0.00047 0.00128 0.00131
Ge7 -0.00028 -0.00035 -0.00052
Ge8 0.00019 -0.00030 -0.00018
Lu1 0.08229 -0.00792 -0.01573
Lu2 0.00037 -0.00113 -0.00009
Lu3 -0.00044 -0.00017 -0.00004
Lu4 -0.00151 -0.00139 0.00020
Lu5 -0.00006 0.00109 0.00090
Lu6 0.00041 -0.00033 -0.00043
Lu7 0.00218 0.00298 0.00209
Lu8 0.00041 0.00009 -0.00058
Lu9 0.00036 0.00001 0.00048
Lu10 -0.00028 -0.00089 0.00128
Lu11 -0.00153 -0.00045 0.00211
Lu12 0.00017 0.00114 0.00001
Lu13 -0.00125 0.00112 -0.00070
Lu14 -0.00024 0.00080 0.00054
Lu15 -0.00011 -0.00011 -0.00030
Lu16 -0.00690 -0.00660 0.00591
Lu17 -0.00571 0.00535 -0.00160
Lu18 -0.00106 0.00028 -0.00040
Lu19 0.00059 -0.00043 -0.00015
Lu20 0.00080 -0.00247 -0.00098
Lu21 0.00087 0.00025 -0.00061
Lu22 -0.00044 -0.00013 -0.00186
Lu23 -0.00145 -0.00077 0.00041
Lu24 -0.01396 -0.00353 -0.01068
Lu25 0.00165 -0.00119 0.00049
Lu26 0.00061 -0.00084 -0.00023
Lu27 -0.00004 0.00009 0.00077
Lu28 -0.00115 -0.00043 0.00004
Lu29 0.00010 -0.00002 0.00019
Lu30 -0.01708 0.00138 -0.00844
Lu31 0.00008 0.00139 0.00023
Lu32 -0.00015 0.00017 -0.00025
Lu33 0.00081 0.00030 0.00070
Lu34 0.00055 -0.00089 0.00157
Lu35 0.00096 -0.00117 0.00076
Lu36 0.00012 -0.00016 0.00028
Lu37 -0.00228 0.00110 0.00159
Lu38 0.00081 0.00149 -0.00030
Lu39 0.00045 -0.00012 0.00067
Lu40 -0.00019 0.00006 0.00041
Lu41 -0.00111 0.00126 0.00061
Lu42 -0.00074 0.00045 -0.00016
Lu43 0.00058 -0.00021 0.00052
Lu44 0.00075 0.00176 0.00085
Lu45 0.00006 -0.00011 0.00036
Lu46 -0.00256 -0.00122 0.00077
Lu47 -0.00207 0.00474 -0.00092
Lu48 0.00075 -0.00060 -0.00137
Au1 -0.00006 -0.00027 -0.00057
Au2 -0.00047 -0.00037 0.00021
Au3 0.00005 -0.00006 0.00045
Au4 0.00058 0.00059 0.00018
Au5 -0.00126 -0.00029 -0.00330
Au6 -0.00024 0.00006 0.00057
Au7 -0.00146 -0.00083 0.00084
Au8 -0.00044 -0.00166 0.00051

Lu1 moved by -0.00373 0.01453 0.00000; energy -847291.923869
Ge1 -0.00037 0.00064 0.00035
Ge2 -0.00200 0.04358 -0.00715
Ge3 -0.00556 0.00039 0.00311
Ge4 -0.00004 0.00051 -0.00077
Ge5 -0.00580 0.00404 0.00278
Ge6 0.00023 0.00169 0.00119
Ge7 -0.00031 -0.00027 -0.00063
Ge8 0.00044 0.00135 -0.00222
Lu1 0.02736 -0.09346 -0.00472
Lu2 0.00042 -0.00131 0.00075
Lu3 -0.00069 0.00012 -0.00022
Lu4 0.00046 -0.00100 -0.00065
Lu5 0.00120 0.00092 -0.00002
Lu6 0.00091 -0.00090 -0.00083
Lu7 -0.00250 0.00421 0.00933
Lu8 0.00049 0.00006 -0.00007
Lu9 -0.00045 0.00213 0.00185
Lu10 -0.00114 0.00286 -0.00003
Lu11 -0.00086 -0.00007 0.00143
Lu12 0.00016 0.00103 0.00066
Lu13 -0.00032 0.00193 0.00017
Lu14 -0.00087 0.00049 -0.00061
Lu15 0.00033 0.00052 -0.00051
Lu16 0.00383 -0.00175 -0.00354
Lu17 -0.00737 0.00320 -0.00092
Lu18 -0.00084 0.00035 -0.00027
Lu19 0.00054 -0.00060 0.00037
Lu20 -0.00359 -0.00037 -0.00055
Lu21 0.00107 -0.00032 -0.00088
Lu22 -0.00066 -0.00006 -0.00140
Lu23 0.00014 -0.00003 0.00000
Lu24 0.00040 0.00146 0.00091
Lu25 0.00079 -0.00121 0.00084
Lu26 0.00043 -0.00073 0.00012
Lu27 -0.00019 0.00021 0.00086
Lu28 -0.00066 0.00195 -0.00080
Lu29 0.00050 0.00020 0.00018
Lu30 -0.00825 0.00068 -0.00649
Lu31 0.00044 0.00053 -0.00077
Lu32 -0.00046 0.00050 0.00060
Lu33 0.00190 -0.00006 0.00054
Lu34 0.00092 -0.00062 0.00200
Lu35 0.00063 -0.00025 0.00015
Lu36 0.00251 0.00556 0.01125
Lu37 -0.00029 -0.00002 -0.00002
Lu38 0.00003 0.00147 -0.00032
Lu39 0.00074 0.00064 0.00040
Lu40 -0.00085 -0.00090 -0.00068
Lu41 -0.00085 0.00102 0.00113
Lu42 -0.00053 0.00035 -0.00037
Lu43 0.00031 -0.00037 0.00024
Lu44 0.00424 0.00031 0.00286
Lu45 -0.00022 -0.00021 0.00022
Lu46 -0.00231 0.00006 -0.00291
Lu47 -0.00315 0.01775 -0.00258
Lu48 0.00069 0.00328 -0.00221
Au1 -0.00009 -0.00036 -0.00064
Au2 -0.00084 0.00002 -0.00014
Au3 0.00029 0.00014 0.00041
Au4 0.00034 0.00008 0.00041
Au5 0.00003 -0.00032 -0.00248
Au6 0.00077 0.00025 0.00000
Au7 -0.00053 -0.00121 0.00051
Au8 -0.00095 -0.00010 0.00080

Lu1 moved by 0.00373 -0.01453 0.00000; energy -847291.923778
Ge1 0.00020 0.00145 0.00023
Ge2 0.00260 -0.04141 0.00851
Ge3 0.00503 -0.00087 -0.00296
Ge4 0.00045 0.00099 -0.00038
Ge5 0.00650 -0.00421 -0.00192
Ge6 0.00100 0.00117 0.00117
Ge7 -0.00022 -0.00071 -0.00029
Ge8 0.00041 -0.00158 0.00068
Lu1 -0.02910 0.09116 0.00499
Lu2 0.00066 -0.00022 0.00032
Lu3 -0.00036 -0.00008 -0.00010
Lu4 -0.00029 -0.00053 -0.00061
Lu5 -0.00039 0.00051 0.00100
Lu6 -0.00080 -0.00060 0.00007
Lu7 0.00241 -0.00420 -0.01000
Lu8 0.00076 0.00054 -0.00053
Lu9 0.00263 -0.00205 -0.00168
Lu10 0.00027 -0.00264 0.00102
Lu11 0.00042 -0.00044 0.00037
Lu12 0.00102 0.00165 0.00001
Lu13 -0.00053 -0.00248 -0.00093
Lu14 0.00017 0.00124 -0.00006
Lu15 -0.00007 -0.00043 0.00039
Lu16 -0.00473 0.00079 0.00196
Lu17 0.00715 -0.00456 -0.00044
Lu18 -0.00068 0.00078 0.00040
Lu19 0.00071 -0.00034 -0.00074
Lu20 0.00261 0.00160 -0.00072
Lu21 0.00034 0.00028 -0.00077
Lu22 0.00002 0.00022 -0.00222
Lu23 -0.00087 -0.00041 0.00053
Lu24 -0.00025 -0.00029 -0.00081
Lu25 0.00184 -0.00056 0.00023
Lu26 0.00060 -0.00015 -0.00022
Lu27 -0.00034 -0.00037 0.00065
Lu28 -0.00144 -0.00327 0.00019
Lu29 -0.00032 -0.00040 0.00101
Lu30 0.00745 -0.00256 0.00529
Lu31 -0.00043 0.00110 0.00029
Lu32 -0.00030 0.00021 -0.00011
Lu33 -0.00061 0.00113 -0.00058
Lu34 0.00036 -0.00152 0.00165
Lu35 -0.00044 -0.00084 0.00100
Lu36 -0.00273 -0.00550 -0.01226
Lu37 -0.00018 -0.00058 0.00026
Lu38 0.00025 0.00026 0.00027
Lu39 0.00035 -0.00039 0.00090
Lu40 0.00074 0.00045 -0.00011
Lu41 -0.00191 0.00217 -0.00026
Lu42 0.00032 0.00049 0.00015
Lu43 -0.00023 -0.00046 0.00052
Lu44 -0.00495 -0.00140 -0.00316
Lu45 -0.00008 0.00019 0.00062
Lu46 0.00141 -0.00046 0.00347
Lu47 0.00279 -0.01813 0.00211
Lu48 0.00034 -0.00198 -0.00084
Au1 -0.00021 -0.00037 -0.00049
Au2 0.00002 -0.00007 0.00006
Au3 -0.00031 0.00039 0.00061
Au4 0.00138 0.00061 -0.00011
Au5 0.00006 0.00024 0.00040
Au6 -0.00035 -0.00039 0.00117
Au7 -0.00059 -0.00111 -0.00022
Au8 0.00046 -0.00103 0.00101

Lu1 moved by -0.00452 -0.00573 0.01310; energy -847291.923702
Ge1 0.00000 0.00150 0.00014
Ge2 0.00338 -0.02630 0.00531
Ge3 -0.01937 0.00124 0.01506
Ge4 -0.00011 0.00086 -0.00012
Ge5 -0.00563 0.00402 0.00514
Ge6 0.00101 0.00140 0.00153
Ge7 -0.00023 -0.00042 -0.00052
Ge8 0.00034 -0.00219 0.00037
Lu1 0.03498 0.03190 -0.07252
Lu2 0.00050 -0.00102 -0.00015
Lu3 -0.00090 -0.00104 0.00070
Lu4 -0.00059 -0.00030 0.00077
Lu5 -0.00199 0.00039 0.00320
Lu6 -0.00015 -0.00079 0.00033
Lu7 -0.00047 0.00824 0.00628
Lu8 0.00054 0.00011 -0.00006
Lu9 0.00067 -0.00028 -0.00017
Lu10 0.00135 -0.00897 0.01403
Lu11 -0.00148 -0.00070 0.00148
Lu12 0.00103 0.00125 0.00020
Lu13 -0.00064 -0.00178 -0.00087
Lu14 -0.00094 0.00059 -0.00209
Lu15 -0.00003 -0.00046 -0.00008
Lu16 -0.01163 -0.00726 0.00859
Lu17 0.00009 0.00078 -0.00342
Lu18 -0.00071 0.00028 0.00000
Lu19 0.00070 -0.00090 0.00001
Lu20 0.00305 -0.00101 -0.00184
Lu21 0.00097 0.00055 -0.00053
Lu22 -0.00049 0.00010 -0.00163
Lu23 -0.00071 -0.00038 0.00041
Lu24 -0.00209 0.00013 -0.00072
Lu25 0.00212 -0.00090 0.00018
Lu26 0.00064 -0.00039 -0.00013
Lu27 -0.00008 0.00009 0.00112
Lu28 -0.00168 -0.00044 0.00081
Lu29 0.00007 -0.00046 0.00142
Lu30 0.00207 -0.00411 0.00084
Lu31 -0.00037 0.00159 0.00045
Lu32 -0.00037 0.00014 0.00032
Lu33 0.00008 0.00082 0.00010
Lu34 -0.00003 -0.00157 0.00158
Lu35 -0.00028 -0.00042 0.00064
Lu36 0.00046 0.00209 0.00887
Lu37 -0.00075 0.00075 0.00048
Lu38 0.00072 0.00047 -0.00029
Lu39 0.00052 -0.00007 0.00082
Lu40 -0.00065 -0.00037 0.00004
Lu41 -0.00057 0.00116 -0.00004
Lu42 0.00036 0.00080 0.00135
Lu43 -0.00019 -0.00030 0.00046
Lu44 -0.00226 0.00060 -0.00140
Lu45 -0.00034 -0.00016 0.00007
Lu46 -0.00297 0.00269 0.00170
Lu47 -0.00021 -0.00187 0.00185
Lu48 0.00111 -0.00130 -0.00139
Au1 0.00002 0.00013 -0.00073
Au2 -0.00081 0.00060 0.00008
Au3 -0.00008 0.00034 0.00089
Au4 0.00112 0.00043 -0.00012
Au5 0.00239 0.00021 0.00043
Au6 0.00001 0.00020 0.00062
Au7 -0.00035 0.00005 -0.00009
Au8 -0.00013 -0.00040 0.00024

Lu1 moved by 0.00452 0.00573 -0.01310; energy -847291.924099
Ge1 -0.00017 0.00056 0.00043
Ge2 -0.00281 0.02655 -0.00340
Ge3 0.01772 -0.00162 -0.01429
Ge4 0.00053 0.00064 -0.00103
Ge5 0.00626 -0.00430 -0.00427
Ge6 0.00022 0.00147 0.00086
Ge7 -0.00030 -0.00056 -0.00039
Ge8 0.00052 0.00191 -0.00194
Lu1 -0.03612 -0.03278 0.07198
Lu2 0.00057 -0.00052 0.00121
Lu3 -0.00015 0.00110 -0.00103
Lu4 0.00074 -0.00120 -0.00199
Lu5 0.00276 0.00104 -0.00218
Lu6 0.00024 -0.00068 -0.00107
Lu7 0.00048 -0.00815 -0.00707
Lu8 0.00070 0.00047 -0.00055
Lu9 0.00148 0.00041 0.00040
Lu10 -0.00209 0.00894 -0.01253
Lu11 0.00099 0.00018 0.00035
Lu12 0.00015 0.00143 0.00048
Lu13 -0.00022 0.00118 0.00013
Lu14 0.00023 0.00114 0.00141
Lu15 0.00030 0.00055 -0.00004
Lu16 0.01123 0.00656 -0.01049
Lu17 0.00016 -0.00235 0.00204
Lu18 -0.00083 0.00083 0.00011
Lu19 0.00053 -0.00004 -0.00039
Lu20 -0.00405 0.00222 0.00060
Lu21 0.00044 -0.00061 -0.00110
Lu22 -0.00014 0.00006 -0.00201
Lu23 0.00003 -0.00008 0.00011
Lu24 0.00230 0.00098 0.00082
Lu25 0.00051 -0.00086 0.00090
Lu26 0.00039 -0.00049 0.00004
Lu27 -0.00044 -0.00023 0.00038
Lu28 -0.00039 -0.00091 -0.00144
Lu29 0.00010 0.00023 -0.00023
Lu30 -0.00314 0.00219 -0.00223
Lu31 0.00041 0.00004 -0.00094
Lu32 -0.00037 0.00057 0.00018
Lu33 0.00118 0.00025 -0.00017
Lu34 0.00131 -0.00057 0.00208
Lu35 0.00044 -0.00068 0.00049
Lu36 -0.00062 -0.00214 -0.00990
Lu37 0.00026 -0.00134 -0.00026
Lu38 -0.00044 0.00124 0.00026
Lu39 0.00057 0.00033 0.00048
Lu40 0.00053 -0.00008 -0.00084
Lu41 -0.00215 0.00201 0.00088
Lu42 -0.00059 0.00004 -0.00161
Lu43 0.00027 -0.00052 0.00031
Lu44 0.00145 -0.00170 0.00102
Lu45 0.00004 0.00013 0.00075
Lu46 0.00206 -0.00292 -0.00134
Lu47 -0.00031 0.00231 -0.00236
Lu48 -0.00007 0.00252 -0.00163
Au1 -0.00032 -0.00086 -0.00040
Au2 -0.00002 -0.00064 -0.00013
Au3 0.00006 0.00019 0.00013
Au4 0.00060 0.00026 0.00043
Au5 -0.00234 -0.00028 -0.00250
Au6 0.00042 -0.00032 0.00053
Au7 -0.00076 -0.00237 0.00039
Au8 -0.00034 -0.00072 0.00158

Lu2 moved by 0.01500 0.00000 0.00000; energy -847291.923810
Ge1 -0.00024 0.00111 0.00015
Ge2 0.00044 -0.00012 0.00081
Ge3 -0.00058 0.00013 0.00078
Ge4 0.00011 0.00115 -0.00032
Ge5 0.00090 -0.00065 0.00004
Ge6 0.00007 0.00205 0.00089
Ge7 0.00015 0.00008 0.00014
Ge8 0.00024 -0.00007 -0.00049
Lu1 -0.00058 -0.00021 0.00000
Lu2 -0.09756 0.00004 0.00255
Lu3 -0.00074 -0.00171 -0.00094
Lu4 -0.00003 -0.00037 -0.00010
Lu5 0.00071 0.00017 -0.00015
Lu6 0.00011 -0.00068 -0.00165
Lu7 -0.00005 0.00152 -0.00096
Lu8 0.01763 0.00107 0.00239
Lu9 0.00298 0.00024 -0.00699
Lu10 -0.00073 -0.00037 0.00018
Lu11 0.00103 -0.00015 0.00612
Lu12 0.00046 0.00075 0.00097
Lu13 -0.00011 0.00018 -0.00094
Lu14 0.00264 -0.00056 -0.00202
Lu15 -0.00040 0.00372 -0.00331
Lu16 -0.00032 -0.00006 -0.00106
Lu17 -0.00010 -0.00034 -0.00100
Lu18 0.00884 -0.00783 0.00132
Lu19 0.00677 0.00492 -0.00402
Lu20 -0.00084 0.00044 -0.00050
Lu21 0.00385 -0.00596 -0.00416
Lu22 0.00649 0.00115 0.00625
Lu23 -0.00047 -0.00017 0.00026
Lu24 0.00027 0.00085 0.00018
Lu25 0.00144 -0.00105 0.00093
Lu26 0.00059 -0.00050 -0.00029
Lu27 0.00081 -0.00032 0.00322
Lu28 -0.00105 -0.00041 -0.00053
Lu29 0.00104 0.00296 -0.00106
Lu30 -0.00071 -0.00066 -0.00030
Lu31 0.00007 0.00027 -0.00034
Lu32 -0.00056 0.00049 0.00054
Lu33 0.00084 0.00063 0.00014
Lu34 0.00135 -0.00111 0.00294
Lu35 0.00046 -0.00079 0.00070
Lu36 -0.00022 -0.00022 -0.00086
Lu37 -0.00001 -0.00111 -0.00018
Lu38 0.00030 -0.00131 0.00200
Lu39 -0.00015 -0.00087 0.00024
Lu40 -0.00084 -0.00036 0.00012
Lu41 -0.00143 0.00166 0.00059
Lu42 0.00005 0.00006 -0.00010
Lu43 0.00621 0.00818 0.00408
Lu44 -0.00049 -0.00052 -0.00017
Lu45 0.00048 0.00034 0.00053
Lu46 -0.00031 -0.00030 0.00054
Lu47 -0.00053 0.00003 -0.00031
Lu48 0.00045 0.00082 -0.00025
Au1 0.00026 -0.00441 0.00223
Au2 -0.00184 0.00029 0.00011
Au3 0.00448 -0.00402 0.00259
Au4 0.03837 0.00366 -0.01212
Au5 0.00039 -0.00007 -0.00127
Au6 0.00051 0.00013 0.00030
Au7 -0.00074 -0.00110 0.00014
Au8 -0.00018 -0.00072 0.00141

Lu2 moved by -0.01500 0.00000 0.00000; energy -847291.923826
Ge1 0.00007 0.00096 0.00041
Ge2 0.00021 -0.00019 0.00107
Ge3 -0.00002 -0.00061 -0.00064
Ge4 0.00030 0.00035 -0.00085
Ge5 -0.00053 0.00053 0.00091
Ge6 0.00118 0.00080 0.00147
Ge7 -0.00070 -0.00107 -0.00106
Ge8 0.00061 -0.00020 -0.00109
Lu1 -0.00091 -0.00004 0.00004
Lu2 0.09665 -0.00217 -0.00063
Lu3 -0.00032 0.00177 0.00061
Lu4 0.00021 -0.00113 -0.00112
Lu5 0.00005 0.00132 0.00116
Lu6 -0.00003 -0.00078 0.00092
Lu7 0.00000 -0.00156 0.00002
Lu8 -0.01718 -0.00055 -0.00311
Lu9 -0.00078 -0.00005 0.00726
Lu10 -0.00016 0.00061 0.00077
Lu11 -0.00148 -0.00038 -0.00435
Lu12 0.00073 0.00195 -0.00033
Lu13 -0.00075 -0.00078 0.00020
Lu14 -0.00328 0.00227 0.00134
Lu15 0.00065 -0.00358 0.00321
Lu16 -0.00044 -0.00085 -0.00063
Lu17 0.00025 -0.00116 -0.00041
Lu18 -0.01019 0.00865 -0.00117
Lu19 -0.00562 -0.00607 0.00370
Lu20 -0.00008 0.00083 -0.00079
Lu21 -0.00238 0.00604 0.00260
Lu22 -0.00697 -0.00101 -0.00967
Lu23 -0.00022 -0.00029 0.00028
Lu24 -0.00018 0.00023 -0.00011
Lu25 0.00121 -0.00071 0.00013
Lu26 0.00045 -0.00041 0.00020
Lu27 -0.00126 0.00016 -0.00158
Lu28 -0.00102 -0.00095 -0.00010
Lu29 -0.00087 -0.00307 0.00223
Lu30 -0.00027 -0.00129 -0.00100
Lu31 -0.00006 0.00133 -0.00013
Lu32 -0.00021 0.00023 -0.00005
Lu33 0.00044 0.00043 -0.00020
Lu34 -0.00008 -0.00104 0.00072
Lu35 -0.00030 -0.00032 0.00044
Lu36 0.00002 0.00029 -0.00006
Lu37 -0.00048 0.00050 0.00043
Lu38 0.00000 0.00306 -0.00207
Lu39 0.00127 0.00115 0.00108
Lu40 0.00070 -0.00010 -0.00093
Lu41 -0.00130 0.00151 0.00025
Lu42 -0.00025 0.00079 -0.00013
Lu43 -0.00603 -0.00876 -0.00324
Lu44 -0.00036 -0.00063 -0.00022
Lu45 -0.00080 -0.00035 0.00030
Lu46 -0.00059 -0.00012 0.00011
Lu47 0.00003 0.00032 -0.00014
Lu48 0.00055 0.00042 -0.00277
Au1 -0.00059 0.00375 -0.00340
Au2 0.00106 -0.00034 -0.00021
Au3 -0.00460 0.00476 -0.00170
Au4 -0.03426 -0.00255 0.01146
Au5 -0.00034 -0.00001 -0.00084
Au6 -0.00012 -0.00027 0.00084
Au7 -0.00036 -0.00122 0.00013
Au8 -0.00027 -0.00036 0.00043

Lu2 moved by -0.00373 0.01453 0.00000; energy -847291.923876
Ge1 0.00003 0.00091 0.00035
Ge2 0.00016 -0.00001 0.00062
Ge3 -0.00035 -0.00030 0.00131
Ge4 0.00011 0.00105 -0.00084
Ge5 0.00016 0.00033 0.00135
Ge6 0.00041 0.00147 0.00131
Ge7 0.00017 0.00067 -0.00070
Ge8 0.00037 0.00013 -0.00056
Lu1 -0.00043 -0.00055 -0.00033
Lu2 0.02579 -0.07699 0.01655
Lu3 0.00052 0.00129 0.00169
Lu4 0.00006 -0.00084 0.00006
Lu5 0.00082 0.00791 0.00458
Lu6 0.00037 -0.00108 0.00022
Lu7 -0.00023 0.00001 -0.00039
Lu8 -0.00793 -0.00118 -0.00088
Lu9 0.00066 -0.00194 0.00082
Lu10 0.00015 0.00030 0.00016
Lu11 -0.00060 -0.00170 -0.00325
Lu12 -0.00055 0.00212 -0.00139
Lu13 -0.00003 -0.00008 -0.00046
Lu14 -0.00143 0.00057 0.00008
Lu15 0.00351 0.00507 -0.00758
Lu16 -0.00049 -0.00159 -0.00016
Lu17 0.00005 -0.00039 -0.00065
Lu18 -0.00893 0.00867 0.00036
Lu19 0.00731 0.00880 -0.00219
Lu20 -0.00046 0.00071 -0.00002
Lu21 -0.00384 0.01272 0.00558
Lu22 -0.00367 -0.00179 -0.00617
Lu23 -0.00005 -0.00023 0.00045
Lu24 -0.00009 0.00053 -0.00017
Lu25 0.00091 -0.00084 0.00017
Lu26 0.00022 -0.00025 0.00015
Lu27 -0.00023 -0.00040 0.00062
Lu28 -0.00068 -0.00108 0.00047
Lu29 0.00058 -0.00088 0.00064
Lu30 -0.00018 -0.00069 -0.00059
Lu31 0.00031 0.00084 0.00021
Lu32 -0.00077 -0.00101 0.00156
Lu33 0.00037 0.00073 -0.00037
Lu34 -0.00017 -0.00136 0.00124
Lu35 0.00004 -0.00048 0.00075
Lu36 -0.00003 -0.00041 -0.00028
Lu37 -0.00109 -0.00013 -0.00056
Lu38 -0.00055 0.00350 -0.00159
Lu39 -0.00061 -0.00001 -0.00030
Lu40 -0.00027 -0.00004 -0.00008
Lu41 -0.00172 0.00159 0.00067
Lu42 -0.00026 0.00033 -0.00012
Lu43 0.00544 0.00799 0.00348
Lu44 -0.00089 -0.00053 -0.00026
Lu45 -0.00042 -0.00019 0.00035
Lu46 -0.00090 -0.00050 0.00043
Lu47 -0.00014 0.00058 -0.00030
Lu48 -0.00049 0.00030 -0.00327
Au1 -0.00171 0.01906 -0.01203
Au2 -0.00029 -0.00057 0.00004
Au3 -0.00453 0.00774 -0.00309
Au4 -0.00376 0.00242 0.00094
Au5 0.00057 0.00051 -0.00089
Au6 0.00038 0.00034 0.00149
Au7 -0.00037 -0.00075 0.00044
Au8 -0.00033 -0.00042 0.00029

Lu2 moved by 0.00373 -0.01453 0.00000; energy -847291.924010
Ge1 -0.00020 0.00116 0.00021
Ge2 0.00050 -0.00030 0.00127
Ge3 -0.00025 -0.00018 -0.00117
Ge4 0.00031 0.00045 -0.00030
Ge5 0.00021 -0.00045 -0.00038
Ge6 0.00082 0.00138 0.00104
Ge7 -0.00073 -0.00165 -0.00022
Ge8 0.00048 -0.00042 -0.00098
Lu1 -0.00105 0.00031 0.00037
Lu2 -0.02454 0.07605 -0.01623
Lu3 -0.00159 -0.00128 -0.00205
Lu4 0.00011 -0.00066 -0.00129
Lu5 -0.00005 -0.00685 -0.00377
Lu6 -0.00028 -0.00040 -0.00098
Lu7 0.00019 -0.00004 -0.00051
Lu8 0.00917 0.00169 0.00034
Lu9 0.00152 0.00211 -0.00075
Lu10 -0.00106 -0.00003 0.00081
Lu11 0.00018 0.00113 0.00511
Lu12 0.00177 0.00055 0.00206
Lu13 -0.00084 -0.00053 -0.00030
Lu14 0.00075 0.00119 -0.00072
Lu15 -0.00312 -0.00477 0.00730
Lu16 -0.00027 0.00068 -0.00153
Lu17 0.00011 -0.00110 -0.00076
Lu18 0.00771 -0.00771 -0.00031
Lu19 -0.00627 -0.00991 0.00187
Lu20 -0.00047 0.00058 -0.00126
Lu21 0.00506 -0.01231 -0.00693
Lu22 0.00301 0.00197 0.00253
Lu23 -0.00064 -0.00024 0.00009
Lu24 0.00017 0.00055 0.00024
Lu25 0.00173 -0.00092 0.00088
Lu26 0.00081 -0.00065 -0.00023
Lu27 -0.00027 0.00026 0.00090
Lu28 -0.00137 -0.00027 -0.00111
Lu29 -0.00042 0.00066 0.00058
Lu30 -0.00080 -0.00127 -0.00072
Lu31 -0.00030 0.00077 -0.00069
Lu32 0.00001 0.00168 -0.00103
Lu33 0.00090 0.00034 0.00031
Lu34 0.00142 -0.00082 0.00241
Lu35 0.00015 -0.00063 0.00040
Lu36 -0.00015 0.00047 -0.00064
Lu37 0.00059 -0.00048 0.00078
Lu38 0.00086 -0.00171 0.00152
Lu39 0.00172 0.00027 0.00161
Lu40 0.00012 -0.00042 -0.00071
Lu41 -0.00100 0.00157 0.00016
Lu42 0.00005 0.00052 -0.00009
Lu43 -0.00521 -0.00866 -0.00271
Lu44 0.00004 -0.00061 -0.00015
Lu45 0.00012 0.00020 0.00047
Lu46 0.00001 0.00009 0.00023
Lu47 -0.00036 -0.00022 -0.00015
Lu48 0.00149 0.00091 0.00031
Au1 0.00161 -0.02084 0.01197
Au2 -0.00056 0.00050 -0.00010
Au3 0.00403 -0.00667 0.00371
Au4 0.00538 -0.00174 -0.00055
Au5 -0.00051 -0.00059 -0.00122
Au6 0.00003 -0.00046 -0.00033
Au7 -0.00072 -0.00157 -0.00016
Au8 -0.00012 -0.00067 0.00154

Lu2 moved by -0.00452 -0.00573 0.01310; energy -847291.923912
Ge1 0.00001 0.00104 0.00033
Ge2 0.00046 -0.00036 0.00118
Ge3 -0.00026 0.00042 0.00056
Ge4 0.00105 0.00071 -0.00050
Ge5 -0.00056 0.00020 0.00098
Ge6 0.00121 0.00099 0.00135
Ge7 -0.00040 -0.00054 -0.00080
Ge8 0.00042 -0.00057 -0.00082
Lu1 -0.00039 0.00041 -0.00018
Lu2 0.03035 0.04444 -0.08126
Lu3 -0.00066 -0.00194 -0.00163
Lu4 0.00015 -0.00049 -0.00056
Lu5 0.00036 0.00204 0.00388
Lu6 -0.00044 -0.00084 0.00008
Lu7 0.00330 -0.00125 -0.00101
Lu8 0.00256 0.00076 -0.00044
Lu9 -0.00641 0.00241 0.02098
Lu10 -0.00037 0.00017 0.00079
Lu11 0.00215 0.00146 0.01616
Lu12 0.00184 0.00034 0.00088
Lu13 -0.00095 -0.00085 0.00017
Lu14 -0.00237 0.00262 0.00073
Lu15 -0.00329 -0.00886 0.01142
Lu16 -0.00013 0.00048 -0.00154
Lu17 0.00001 -0.00059 -0.00056
Lu18 -0.00115 0.00162 -0.00199
Lu19 -0.00758 -0.00992 0.00301
Lu20 -0.00033 0.00049 -0.00065
Lu21 -0.00126 0.00084 0.00007
Lu22 0.00690 0.00167 0.00619
Lu23 -0.00026 -0.00049 0.00032
Lu24 -0.00012 0.00051 -0.00007
Lu25 0.00145 -0.00096 0.00031
Lu26 0.00045 -0.00053 0.00009
Lu27 -0.00105 0.00031 -0.00041
Lu28 -0.00108 -0.00074 -0.00066
Lu29 -0.00135 -0.00255 0.00175
Lu30 -0.00032 -0.00136 -0.00104
Lu31 0.00012 0.00084 -0.00045
Lu32 -0.00018 0.00081 -0.00018
Lu33 0.00047 0.00003 -0.00007
Lu34 0.00137 -0.00070 0.00146
Lu35 -0.00002 -0.00052 0.00069
Lu36 0.00002 0.00064 -0.00059
Lu37 -0.00013 -0.00073 -0.00046
Lu38 0.00051 -0.00027 0.00016
Lu39 0.00145 0.00012 0.00097
Lu40 0.00082 -0.00031 -0.00123
Lu41 -0.00124 0.00180 0.00077
Lu42 -0.00021 0.00094 -0.00040
Lu43 -0.00232 -0.00467 -0.00186
Lu44 -0.00004 -0.00036 -0.00038
Lu45 -0.00080 -0.00054 0.00049
Lu46 -0.00019 -0.00006 0.00020
Lu47 -0.00014 0.00021 0.00004
Lu48 0.00171 0.00060 -0.00040
Au1 0.00122 -0.01868 0.01427
Au2 -0.00018 -0.00009 -0.00016
Au3 0.00129 -0.00252 0.00189
Au4 -0.02462 -0.00479 0.00831
Au5 -0.00019 -0.00031 -0.00105
Au6 0.00073 -0.00053 0.00020
Au7 -0.00101 -0.00142 -0.00024
Au8 -0.00038 -0.00055 0.00091

Lu2 moved by 0.00452 0.00573 -0.01310; energy -847291.923721
Ge1 -0.00018 0.00104 0.00024
Ge2 0.00021 0.00006 0.00070
Ge3 -0.00035 -0.00091 -0.00043
Ge4 -0.00064 0.00079 -0.00065
Ge5 0.00094 -0.00032 -0.00001
Ge6 0.00002 0.00186 0.00101
Ge7 -0.00013 -0.00043 -0.00012
Ge8 0.00042 0.00030 -0.00074
Lu1 -0.00111 -0.00066 0.00022
Lu2 -0.03014 -0.04530 0.08137
Lu3 -0.00039 0.00198 0.00129
Lu4 0.00003 -0.00100 -0.00066
Lu5 0.00042 -0.00056 -0.00285
Lu6 0.00054 -0.00064 -0.00085
Lu7 -0.00342 0.00126 0.00012
Lu8 -0.00130 -0.00020 -0.00010
Lu9 0.00828 -0.00214 -0.02009
Lu10 -0.00052 0.00009 0.00017
Lu11 -0.00274 -0.00205 -0.01467
Lu12 -0.00062 0.00235 -0.00022
Lu13 0.00008 0.00026 -0.00093
Lu14 0.00168 -0.00090 -0.00139
Lu15 0.00368 0.00936 -0.01189
Lu16 -0.00064 -0.00140 -0.00014
Lu17 0.00015 -0.00092 -0.00085
Lu18 -0.00046 -0.00044 0.00210
Lu19 0.00856 0.00868 -0.00338
Lu20 -0.00060 0.00079 -0.00063
Lu21 0.00269 -0.00091 -0.00172
Lu22 -0.00739 -0.00146 -0.00971
Lu23 -0.00043 0.00004 0.00021
Lu24 0.00020 0.00057 0.00013
Lu25 0.00119 -0.00079 0.00076
Lu26 0.00058 -0.00039 -0.00018
Lu27 0.00060 -0.00045 0.00201
Lu28 -0.00098 -0.00061 0.00003
Lu29 0.00151 0.00237 -0.00055
Lu30 -0.00066 -0.00060 -0.00025
Lu31 -0.00011 0.00078 -0.00002
Lu32 -0.00057 -0.00012 0.00069
Lu33 0.00079 0.00104 0.00002
Lu34 -0.00010 -0.00146 0.00222
Lu35 0.00020 -0.00057 0.00046
Lu36 -0.00020 -0.00057 -0.00033
Lu37 -0.00037 0.00012 0.00070
Lu38 -0.00021 0.00202 -0.00019
Lu39 -0.00035 0.00015 0.00034
Lu40 -0.00096 -0.00016 0.00043
Lu41 -0.00149 0.00136 0.00007
Lu42 0.00000 -0.00011 0.00017
Lu43 0.00240 0.00384 0.00263
Lu44 -0.00081 -0.00079 -0.00002
Lu45 0.00049 0.00052 0.00032
Lu46 -0.00069 -0.00035 0.00044
Lu47 -0.00036 0.00015 -0.00050
Lu48 -0.00072 0.00064 -0.00257
Au1 -0.00118 0.01678 -0.01462
Au2 -0.00065 0.00004 0.00009
Au3 -0.00148 0.00321 -0.00092
Au4 0.02752 0.00561 -0.00811
Au5 0.00025 0.00023 -0.00106
Au6 -0.00031 0.00040 0.00095
Au7 -0.00009 -0.00091 0.00052
Au8 -0.00006 -0.00054 0.00093

Lu3 moved by 0.01500 0.00000 0.00000; energy -847291.923935
Ge1 -0.00001 0.00069 -0.00028
Ge2 0.00058 -0.00028 -0.00032
Ge3 -0.00034 -0.00029 0.00022
Ge4 0.00024 0.00073 -0.00090
Ge5 0.00022 0.00002 0.00070
Ge6 0.00186 0.00193 0.00130
Ge7 0.02783 -0.00306 0.01956
Ge8 0.00004 -0.00045 -0.00173
Lu1 -0.00084 -0.00031 -0.00054
Lu2 0.00031 0.00025 0.00075
Lu3 -0.08916 0.01221 -0.01659
Lu4 0.00035 -0.00043 -0.00095
Lu5 -0.00055 -0.00224 0.00241
Lu6 0.00028 -0.00070 -0.00071
Lu7 -0.00012 -0.00014 -0.00062
Lu8 0.00050 0.00099 -0.00002
Lu9 0.00119 -0.00124 -0.00029
Lu10 -0.00057 0.00018 0.00174
Lu11 -0.00006 -0.00043 0.00072
Lu12 0.00433 0.00627 0.00645
Lu13 -0.00046 0.00049 -0.00006
Lu14 -0.00022 0.00058 -0.00008
Lu15 0.00016 -0.00041 -0.00042
Lu16 -0.00196 -0.00159 0.00468
Lu17 0.00027 -0.00066 -0.00113
Lu18 0.00600 0.00596 -0.00337
Lu19 0.00879 -0.00693 -0.00057
Lu20 -0.00010 0.00069 -0.00173
Lu21 0.00131 -0.00857 -0.00045
Lu22 -0.00136 0.00005 -0.00217
Lu23 -0.00084 0.00001 -0.00039
Lu24 0.00025 0.00044 0.00001
Lu25 0.00106 -0.00086 0.00050
Lu26 0.00248 -0.00099 0.00020
Lu27 -0.00010 -0.00007 0.00103
Lu28 -0.00110 -0.00051 0.00008
Lu29 -0.00085 -0.00101 0.00039
Lu30 -0.00060 -0.00088 -0.00085
Lu31 0.00100 0.00205 -0.00191
Lu32 0.01623 -0.00454 -0.00930
Lu33 0.00237 0.00031 0.00123
Lu34 0.00068 -0.00157 0.00167
Lu35 0.00089 -0.00032 0.00066
Lu36 0.00005 -0.00106 -0.00023
Lu37 -0.00059 -0.00169 0.00098
Lu38 0.00048 0.00256 0.00161
Lu39 0.00320 0.00048 0.00199
Lu40 0.00016 -0.00021 -0.00073
Lu41 -0.00150 0.00134 0.00017
Lu42 -0.00026 0.00510 0.00038
Lu43 0.00043 -0.00086 -0.00023
Lu44 -0.00013 -0.00067 -0.00055
Lu45 -0.00079 0.00045 -0.00016
Lu46 0.00832 0.00215 -0.00750
Lu47 -0.00014 0.00039 -0.00032
Lu48 0.00042 0.00081 -0.00066
Au1 0.00026 -0.00264 0.00081
Au2 -0.00041 -0.00038 -0.00016
Au3 -0.00051 0.00015 0.00038
Au4 0.00167 0.00091 0.00022
Au5 0.00053 -0.00011 -0.00090
Au6 0.00899 -0.00053 0.00381
Au7 -0.00054 -0.00108 0.00018
Au8 0.00035 -0.00046 0.00201

Lu3 moved by -0.01500 0.00000 0.00000; energy -847291.923829
Ge1 -0.00017 0.00137 0.00084
Ge2 0.00008 -0.00003 0.00219
Ge3 -0.00027 -0.00020 -0.00009
Ge4 0.00018 0.00077 -0.00025
Ge5 0.00018 -0.00014 0.00024
Ge6 -0.00062 0.00094 0.00106
Ge7 -0.02989 0.00202 -0.02174
Ge8 0.00080 0.00017 0.00017
Lu1 -0.00065 0.00007 0.00055
Lu2 0.00074 -0.00181 0.00031
Lu3 0.08889 -0.01184 0.01726
Lu4 -0.00017 -0.00106 -0.00026
Lu5 0.00135 0.00362 -0.00139
Lu6 -0.00021 -0.00075 -0.00005
Lu7 0.00010 0.00014 -0.00024
Lu8 0.00077 -0.00040 -0.00057
Lu9 0.00096 0.00141 0.00053
Lu10 -0.00031 0.00007 -0.00078
Lu11 -0.00039 -0.00012 0.00109
Lu12 -0.00302 -0.00343 -0.00563
Lu13 -0.00037 -0.00113 -0.00071
Lu14 -0.00047 0.00119 -0.00057
Lu15 0.00008 0.00053 0.00031
Lu16 0.00114 0.00072 -0.00642
Lu17 -0.00010 -0.00083 -0.00028
Lu18 -0.00742 -0.00466 0.00340
Lu19 -0.00774 0.00618 0.00024
Lu20 -0.00083 0.00058 0.00046
Lu21 0.00004 0.00849 -0.00122
Lu22 0.00073 0.00010 -0.00145
Lu23 0.00014 -0.00046 0.00090
Lu24 -0.00019 0.00065 0.00005
Lu25 0.00158 -0.00091 0.00056
Lu26 -0.00147 0.00008 -0.00027
Lu27 -0.00043 -0.00008 0.00048
Lu28 -0.00095 -0.00084 -0.00073
Lu29 0.00104 0.00080 0.00082
Lu30 -0.00040 -0.00106 -0.00046
Lu31 -0.00099 -0.00044 0.00138
Lu32 -0.01651 0.00517 0.00941
Lu33 -0.00107 0.00077 -0.00125
Lu34 0.00058 -0.00056 0.00200
Lu35 -0.00073 -0.00077 0.00048
Lu36 -0.00024 0.00115 -0.00069
Lu37 0.00006 0.00105 -0.00069
Lu38 -0.00018 -0.00078 -0.00151
Lu39 -0.00212 -0.00020 -0.00074
Lu40 -0.00028 -0.00025 -0.00007
Lu41 -0.00123 0.00181 0.00068
Lu42 -0.00003 -0.00433 -0.00065
Lu43 -0.00034 0.00002 0.00096
Lu44 -0.00072 -0.00046 0.00013
Lu45 0.00048 -0.00049 0.00096
Lu46 -0.00954 -0.00265 0.00834
Lu47 -0.00036 -0.00003 -0.00014
Lu48 0.00057 0.00040 -0.00231
Au1 -0.00054 0.00174 -0.00205
Au2 -0.00041 0.00032 0.00010
Au3 0.00049 0.00040 0.00068
Au4 0.00005 -0.00023 0.00010
Au5 -0.00049 0.00002 -0.00123
Au6 -0.00783 0.00002 -0.00222
Au7 -0.00056 -0.00124 0.00010
Au8 -0.00081 -0.00062 -0.00015

Lu3 moved by -0.00373 0.01453 0.00000; energy -847291.923850
Ge1 0.00028 0.00107 0.00034
Ge2 0.00032 0.00010 0.00068
Ge3 -0.00055 -0.00036 0.00009
Ge4 0.00034 0.00060 -0.00067
Ge5 0.00065 -0.00001 -0.00014
Ge6 0.00051 0.00126 0.00122
Ge7 -0.00505 0.00066 -0.00453
Ge8 -0.00029 0.00040 -0.00006
Lu1 -0.00053 0.00007 -0.00091
Lu2 -0.00113 -0.00015 -0.00196
Lu3 0.03297 -0.09119 0.00104
Lu4 -0.00006 -0.00054 -0.00094
Lu5 -0.00186 0.00505 -0.00532
Lu6 -0.00009 -0.00112 -0.00035
Lu7 0.00026 0.00028 -0.00035
Lu8 0.00092 0.00116 -0.00063
Lu9 -0.00082 0.00185 0.00112
Lu10 -0.00085 0.00025 0.00117
Lu11 -0.00024 -0.00110 0.00055
Lu12 0.00390 0.00160 0.00311
Lu13 -0.00079 -0.00131 0.00002
Lu14 -0.00015 0.00105 -0.00057
Lu15 -0.00052 -0.00014 0.00069
Lu16 -0.00078 0.00102 -0.00867
Lu17 -0.00007 -0.00086 -0.00074
Lu18 0.00535 0.00685 -0.00335
Lu19 -0.01141 0.00588 -0.00243
Lu20 -0.00026 0.00032 -0.00077
Lu21 -0.00387 0.01831 -0.00290
Lu22 0.00241 0.00158 0.00001
Lu23 -0.00043 -0.00018 0.00159
Lu24 -0.00047 0.00061 0.00002
Lu25 0.00166 -0.00076 0.00099
Lu26 0.00090 -0.00076 0.00034
Lu27 0.00007 -0.00016 0.00108
Lu28 -0.00154 -0.00090 -0.00052
Lu29 0.00076 0.00034 0.00078
Lu30 -0.00066 -0.00093 -0.00052
Lu31 0.00034 0.00006 0.00163
Lu32 -0.00963 0.00385 0.00558
Lu33 -0.00161 -0.00020 -0.00193
Lu34 0.00138 -0.00087 0.00310
Lu35 0.00027 -0.00035 0.00056
Lu36 -0.00092 -0.00087 -0.00059
Lu37 -0.00047 0.00040 -0.00104
Lu38 0.00048 0.00410 0.00496
Lu39 -0.00042 0.00065 0.00000
Lu40 -0.00038 -0.00038 -0.00063
Lu41 -0.00103 0.00154 0.00025
Lu42 -0.00186 0.00009 0.00001
Lu43 -0.00012 -0.00025 0.00049
Lu44 -0.00032 -0.00046 -0.00005
Lu45 -0.00027 -0.00007 0.00045
Lu46 -0.00103 0.00008 0.00145
Lu47 -0.00022 -0.00014 -0.00046
Lu48 0.00207 0.00035 -0.00103
Au1 -0.00136 0.04024 0.00994
Au2 -0.00026 -0.00054 0.00014
Au3 0.00098 0.00058 0.00174
Au4 0.00059 0.00045 -0.00004
Au5 0.00007 0.00079 -0.00149
Au6 -0.00394 0.00310 -0.00174
Au7 -0.00091 -0.00134 -0.00016
Au8 -0.00030 -0.00066 0.00033

Lu3 moved by 0.00373 -0.01453 0.00000; energy -847291.923814
Ge1 -0.00045 0.00100 0.00023
Ge2 0.00033 -0.00041 0.00120
Ge3 -0.00007 -0.00013 0.00004
Ge4 0.00008 0.00090 -0.00048
Ge5 -0.00026 -0.00011 0.00110
Ge6 0.00070 0.00158 0.00115
Ge7 0.00465 -0.00173 0.00368
Ge8 0.00115 -0.00069 -0.00150
Lu1 -0.00096 -0.00032 0.00093
Lu2 0.00213 -0.00135 0.00291
Lu3 -0.03449 0.08915 -0.00206
Lu4 0.00023 -0.00097 -0.00028
Lu5 0.00258 -0.00356 0.00610
Lu6 0.00017 -0.00035 -0.00041
Lu7 -0.00029 -0.00027 -0.00051
Lu8 0.00035 -0.00058 0.00004
Lu9 0.00290 -0.00169 -0.00085
Lu10 -0.00005 0.00000 -0.00021
Lu11 -0.00020 0.00056 0.00127
Lu12 -0.00270 0.00108 -0.00248
Lu13 -0.00006 0.00071 -0.00077
Lu14 -0.00053 0.00072 -0.00008
Lu15 0.00078 0.00026 -0.00081
Lu16 0.00001 -0.00190 0.00701
Lu17 0.00023 -0.00064 -0.00068
Lu18 -0.00668 -0.00558 0.00339
Lu19 0.01223 -0.00671 0.00203
Lu20 -0.00065 0.00094 -0.00051
Lu21 0.00543 -0.01917 0.00141
Lu22 -0.00293 -0.00141 -0.00358
Lu23 -0.00027 -0.00029 -0.00108
Lu24 0.00053 0.00047 0.00004
Lu25 0.00099 -0.00101 0.00007
Lu26 0.00013 -0.00014 -0.00041
Lu27 -0.00061 0.00001 0.00043
Lu28 -0.00051 -0.00045 -0.00013
Lu29 -0.00059 -0.00057 0.00043
Lu30 -0.00032 -0.00102 -0.00079
Lu31 -0.00030 0.00156 -0.00212
Lu32 0.00902 -0.00299 -0.00521
Lu33 0.00290 0.00128 0.00190
Lu34 -0.00013 -0.00127 0.00053
Lu35 -0.00009 -0.00076 0.00058
Lu36 0.00077 0.00098 -0.00034
Lu37 -0.00005 -0.00100 0.00130
Lu38 -0.00021 -0.00234 -0.00512
Lu39 0.00155 -0.00037 0.00131
Lu40 0.00026 -0.00009 -0.00018
Lu41 -0.00171 0.00161 0.00058
Lu42 0.00157 0.00073 -0.00029
Lu43 0.00019 -0.00058 0.00026
Lu44 -0.00052 -0.00068 -0.00036
Lu45 -0.00003 0.00005 0.00038
Lu46 0.00023 -0.00047 -0.00084
Lu47 -0.00028 0.00051 0.00000
Lu48 -0.00110 0.00086 -0.00188
Au1 0.00114 -0.03839 -0.01025
Au2 -0.00057 0.00047 -0.00021
Au3 -0.00099 -0.00002 -0.00068
Au4 0.00113 0.00023 0.00036
Au5 -0.00004 -0.00087 -0.00063
Au6 0.00464 -0.00338 0.00307
Au7 -0.00020 -0.00098 0.00044
Au8 -0.00016 -0.00043 0.00153

Lu3 moved by -0.00452 -0.00573 0.01310; energy -847291.923945
Ge1 -0.00025 0.00100 0.00048
Ge2 -0.00048 -0.00013 0.00283
Ge3 -0.00033 0.00041 -0.00035
Ge4 0.00010 0.00066 -0.00050
Ge5 -0.00002 -0.00077 0.00079
Ge6 -0.00016 0.00057 0.00186
Ge7 0.00656 -0.00143 0.00388
Ge8 0.00088 -0.00009 0.00013
Lu1 -0.00088 -0.00019 0.00138
Lu2 0.00058 0.00009 0.00036
Lu3 0.00688 0.02864 -0.06599
Lu4 0.00011 -0.00070 -0.00062
Lu5 0.00483 -0.00781 0.01036
Lu6 0.00018 -0.00094 -0.00038
Lu7 -0.00010 0.00003 -0.00045
Lu8 0.00083 0.00049 -0.00032
Lu9 0.00080 0.00075 0.00000
Lu10 -0.00028 0.00061 -0.00195
Lu11 -0.00012 -0.00056 0.00089
Lu12 0.00266 0.00337 0.00298
Lu13 -0.00017 -0.00075 -0.00064
Lu14 -0.00025 0.00114 0.00005
Lu15 -0.00047 0.00049 -0.00021
Lu16 0.00164 -0.00539 0.01944
Lu17 0.00043 -0.00058 -0.00013
Lu18 -0.00779 -0.00730 0.00391
Lu19 0.00032 -0.00070 -0.00084
Lu20 -0.00063 0.00105 0.00069
Lu21 0.00382 -0.00998 0.00100
Lu22 0.00030 0.00110 -0.00144
Lu23 -0.00015 -0.00018 0.00038
Lu24 0.00024 0.00038 -0.00035
Lu25 0.00172 -0.00096 0.00050
Lu26 -0.00015 -0.00067 0.00040
Lu27 -0.00020 0.00021 0.00058
Lu28 -0.00076 -0.00139 -0.00064
Lu29 -0.00064 -0.00028 0.00091
Lu30 -0.00029 -0.00088 -0.00071
Lu31 0.00033 0.00137 0.00048
Lu32 -0.01016 0.00478 0.00501
Lu33 0.00132 0.00086 -0.00011
Lu34 0.00031 -0.00169 0.00150
Lu35 -0.00006 -0.00136 0.00065
Lu36 0.00022 0.00114 -0.00109
Lu37 0.00021 -0.00138 0.00015
Lu38 -0.00026 0.00695 0.00918
Lu39 0.00151 -0.00024 0.00064
Lu40 -0.00038 -0.00010 0.00016
Lu41 -0.00146 0.00200 0.00027
Lu42 -0.00067 0.00060 -0.00102
Lu43 -0.00014 -0.00123 0.00043
Lu44 -0.00105 -0.00070 -0.00029
Lu45 -0.00030 0.00004 0.00073
Lu46 -0.00854 -0.00262 0.00713
Lu47 -0.00050 0.00000 -0.00010
Lu48 0.00142 -0.00230 -0.00281
Au1 0.00085 -0.00218 -0.00189
Au2 -0.00049 0.00020 0.00022
Au3 0.00004 0.00117 0.00065
Au4 0.00041 -0.00014 0.00003
Au5 -0.00031 -0.00120 -0.00091
Au6 0.00001 -0.00180 0.00132
Au7 -0.00053 -0.00095 0.00025
Au8 -0.00055 -0.00055 0.00113

Lu3 moved by 0.00452 0.00573 -0.01310; energy -847291.924092
Ge1 0.00008 0.00106 0.00009
Ge2 0.00113 -0.00016 -0.00094
Ge3 -0.00029 -0.00090 0.00049
Ge4 0.00032 0.00083 -0.00065
Ge5 0.00042 0.00064 0.00016
Ge6 0.00138 0.00229 0.00048
Ge7 -0.00696 0.00034 -0.00464
Ge8 -0.00003 -0.00019 -0.00170
Lu1 -0.00059 -0.00004 -0.00137
Lu2 0.00048 -0.00164 0.00068
Lu3 -0.00807 -0.02811 0.06563
Lu4 0.00006 -0.00080 -0.00059
Lu5 -0.00423 0.00951 -0.00981
Lu6 -0.00009 -0.00052 -0.00038
Lu7 0.00008 -0.00003 -0.00042
Lu8 0.00042 0.00011 -0.00027
Lu9 0.00135 -0.00061 0.00022
Lu10 -0.00062 -0.00038 0.00298
Lu11 -0.00031 0.00001 0.00092
Lu12 -0.00153 -0.00071 -0.00241
Lu13 -0.00065 0.00014 -0.00013
Lu14 -0.00042 0.00061 -0.00070
Lu15 0.00072 -0.00036 0.00009
Lu16 -0.00224 0.00430 -0.02048
Lu17 -0.00025 -0.00091 -0.00129
Lu18 0.00645 0.00867 -0.00386
Lu19 0.00097 -0.00027 0.00050
Lu20 -0.00029 0.00021 -0.00198
Lu21 -0.00236 0.00983 -0.00266
Lu22 -0.00093 -0.00095 -0.00218
Lu23 -0.00056 -0.00027 0.00014
Lu24 -0.00017 0.00070 0.00042
Lu25 0.00093 -0.00080 0.00056
Lu26 0.00116 -0.00023 -0.00047
Lu27 -0.00033 -0.00036 0.00093
Lu28 -0.00130 0.00002 -0.00001
Lu29 0.00080 0.00005 0.00030
Lu30 -0.00070 -0.00106 -0.00061
Lu31 -0.00029 0.00026 -0.00098
Lu32 0.00955 -0.00415 -0.00453
Lu33 -0.00006 0.00020 0.00004
Lu34 0.00097 -0.00044 0.00216
Lu35 0.00023 0.00026 0.00049
Lu36 -0.00039 -0.00103 0.00015
Lu37 -0.00074 0.00079 0.00008
Lu38 0.00052 -0.00538 -0.00938
Lu39 -0.00042 0.00052 0.00067
Lu40 0.00025 -0.00037 -0.00096
Lu41 -0.00128 0.00118 0.00057
Lu42 0.00038 0.00023 0.00074
Lu43 0.00022 0.00043 0.00031
Lu44 0.00020 -0.00046 -0.00015
Lu45 -0.00001 -0.00007 0.00009
Lu46 0.00734 0.00214 -0.00630
Lu47 0.00000 0.00037 -0.00035
Lu48 -0.00043 0.00349 -0.00022
Au1 -0.00116 0.00132 0.00072
Au2 -0.00033 -0.00026 -0.00028
Au3 -0.00005 -0.00065 0.00039
Au4 0.00132 0.00082 0.00028
Au5 0.00035 0.00110 -0.00120
Au6 0.00043 0.00158 -0.00017
Au7 -0.00057 -0.00138 0.00003
Au8 0.00010 -0.00052 0.00073

Lu4 moved by 0.01500 0.00000 0.00000; energy -847291.923962
Ge1 -0.00001 0.00085 0.00043
Ge2 0.00005 -0.00099 0.00061
Ge3 0.03309 0.00736 0.00408
Ge4 0.00439 -0.00251 -0.00237
Ge5 0.00181 -0.00010 0.00174
Ge6 0.00090 0.00168 0.00120
Ge7 -0.00082 -0.00023 -0.00039
Ge8 0.00071 -0.00015 -0.00085
Lu1 0.00086 0.00066 0.00014
Lu2 0.00041 -0.00083 0.00053
Lu3 -0.00026 -0.00006 -0.00008
Lu4 -0.09181 0.00136 0.00440
Lu5 0.00115 0.00034 0.00467
Lu6 0.00019 0.00013 -0.00035
Lu7 0.00260 0.00106 0.00006
Lu8 0.00041 0.00055 -0.00032
Lu9 0.00071 -0.00028 -0.00054
Lu10 0.00184 0.00028 0.00027
Lu11 -0.00191 0.00371 0.00349
Lu12 0.00073 0.00138 0.00075
Lu13 -0.00034 -0.00071 -0.00024
Lu14 0.00146 0.00027 -0.00201
Lu15 -0.00026 -0.00051 -0.00030
Lu16 -0.00026 0.00009 -0.00088
Lu17 0.00011 0.00276 -0.00228
Lu18 -0.00086 0.00045 -0.00023
Lu19 0.00041 -0.00049 0.00009
Lu20 0.01059 -0.00895 -0.00092
Lu21 0.00075 0.00000 -0.00152
Lu22 -0.00118 -0.00042 -0.00299
Lu23 0.00253 -0.00664 0.00406
Lu24 0.00553 -0.00024 -0.00965
Lu25 0.00070 -0.00191 0.00008
Lu26 0.00056 -0.00041 0.00004
Lu27 -0.00048 0.00004 0.00067
Lu28 -0.00106 -0.00098 -0.00016
Lu29 0.00015 -0.00068 0.00015
Lu30 0.01544 0.00050 0.00147
Lu31 0.00158 0.00034 0.00015
Lu32 -0.00074 0.00010 0.00021
Lu33 0.00060 0.00036 0.00058
Lu34 0.00103 -0.00058 0.00196
Lu35 -0.00094 -0.00200 0.00053
Lu36 -0.00021 0.00025 0.00000
Lu37 0.00324 -0.00053 0.00074
Lu38 -0.00071 0.00200 -0.00116
Lu39 0.00401 0.00260 -0.00885
Lu40 -0.00005 -0.00057 -0.00035
Lu41 0.00288 0.00173 0.00297
Lu42 0.00002 0.00030 0.00015
Lu43 -0.00015 -0.00034 0.00054
Lu44 -0.00042 -0.00007 -0.00030
Lu45 -0.00022 -0.00006 0.00040
Lu46 -0.00052 0.00008 0.00067
Lu47 -0.00110 0.00099 0.00051
Lu48 0.00148 0.00107 -0.00138
Au1 -0.00016 0.00000 -0.00037
Au2 -0.00026 0.00006 0.00025
Au3 0.00028 0.00038 0.00088
Au4 0.00079 0.00015 0.00052
Au5 -0.00014 -0.00025 -0.00087
Au6 0.00030 -0.00013 0.00095
Au7 0.00048 -0.00286 -0.00235
Au8 0.00011 0.00060 0.00077

Lu4 moved by -0.01500 0.00000 0.00000; energy -847291.923766
Ge1 -0.00017 0.00120 0.00014
Ge2 0.00058 0.00067 0.00129
Ge3 -0.03167 -0.00729 -0.00362
Ge4 -0.00409 0.00421 0.00124
Ge5 -0.00139 -0.00002 -0.00080
Ge6 0.00030 0.00119 0.00115
Ge7 0.00029 -0.00075 -0.00054
Ge8 0.00014 -0.00012 -0.00072
Lu1 -0.00232 -0.00093 -0.00013
Lu2 0.00065 -0.00072 0.00052
Lu3 -0.00078 0.00011 -0.00024
Lu4 0.09051 -0.00327 -0.00566
Lu5 -0.00041 0.00107 -0.00358
Lu6 -0.00010 -0.00161 -0.00042
Lu7 -0.00259 -0.00104 -0.00090
Lu8 0.00085 0.00002 -0.00027
Lu9 0.00143 0.00043 0.00077
Lu10 -0.00266 -0.00001 0.00067
Lu11 0.00147 -0.00435 -0.00173
Lu12 0.00046 0.00128 -0.00009
Lu13 -0.00050 0.00010 -0.00050
Lu14 -0.00217 0.00147 0.00140
Lu15 0.00053 0.00062 0.00020
Lu16 -0.00048 -0.00099 -0.00081
Lu17 0.00007 -0.00417 0.00081
Lu18 -0.00068 0.00066 0.00035
Lu19 0.00082 -0.00045 -0.00048
Lu20 -0.01125 0.00992 -0.00044
Lu21 0.00067 -0.00005 -0.00010
Lu22 0.00055 0.00061 -0.00061
Lu23 -0.00318 0.00635 -0.00361
Lu24 -0.00541 0.00131 0.00953
Lu25 0.00193 0.00015 0.00101
Lu26 0.00049 -0.00050 -0.00013
Lu27 -0.00005 -0.00018 0.00084
Lu28 -0.00100 -0.00036 -0.00048
Lu29 0.00003 0.00047 0.00106
Lu30 -0.01720 -0.00240 -0.00275
Lu31 -0.00151 0.00132 -0.00063
Lu32 0.00000 0.00061 0.00029
Lu33 0.00066 0.00069 -0.00062
Lu34 0.00023 -0.00154 0.00170
Lu35 0.00112 0.00094 0.00060
Lu36 0.00000 -0.00017 -0.00088
Lu37 -0.00377 -0.00008 -0.00056
Lu38 0.00100 -0.00024 0.00110
Lu39 -0.00293 -0.00236 0.01024
Lu40 -0.00008 0.00012 -0.00043
Lu41 -0.00577 0.00121 -0.00220
Lu42 -0.00025 0.00055 -0.00040
Lu43 0.00023 -0.00049 0.00022
Lu44 -0.00038 -0.00110 -0.00011
Lu45 -0.00009 0.00003 0.00040
Lu46 -0.00037 -0.00050 -0.00001
Lu47 0.00059 -0.00063 -0.00095
Lu48 -0.00048 0.00016 -0.00162
Au1 -0.00013 -0.00074 -0.00075
Au2 -0.00055 -0.00011 -0.00030
Au3 -0.00032 0.00015 0.00013
Au4 0.00094 0.00054 -0.00021
Au5 0.00019 0.00017 -0.00124
Au6 0.00011 0.00000 0.00020
Au7 -0.00154 0.00056 0.00262
Au8 -0.00055 -0.00167 0.00106

Lu4 moved by -0.00373 0.01453 0.00000; energy -847291.924058
Ge1 -0.00007 0.00195 -0.00061
Ge2 0.00097 0.00037 0.00056
Ge3 0.00130 0.00045 0.00063
Ge4 -0.00612 0.00699 0.00241
Ge5 0.00049 -0.00010 0.00085
Ge6 0.00066 0.00148 0.00127
Ge7 0.00020 -0.00043 -0.00172
Ge8 0.00005 -0.00035 -0.00067
Lu1 -0.00055 -0.00040 0.00066
Lu2 0.00093 -0.00076 0.00094
Lu3 -0.00028 0.00035 0.00010
Lu4 0.02502 -0.07062 -0.01421
Lu5 0.00066 0.00080 -0.00036
Lu6 -0.00035 -0.00058 -0.00065
Lu7 0.00123 -0.00040 -0.00042
Lu8 0.00028 -0.00042 0.00010
Lu9 0.00189 0.00034 0.00004
Lu10 -0.00235 0.00073 -0.00031
Lu11 0.00426 0.00680 0.00627
Lu12 0.00049 0.00065 -0.00025
Lu13 -0.00058 -0.00007 -0.00053
Lu14 -0.00035 0.00101 0.00032
Lu15 0.00032 0.00063 -0.00022
Lu16 -0.00036 -0.00116 -0.00019
Lu17 -0.00272 -0.00285 0.00109
Lu18 -0.00084 0.00020 0.00005
Lu19 0.00079 0.00011 0.00008
Lu20 -0.00956 0.01017 -0.00100
Lu21 0.00084 -0.00005 -0.00068
Lu22 -0.00023 0.00006 0.00052
Lu23 -0.00494 0.01561 -0.00753
Lu24 -0.00283 -0.00152 0.00416
Lu25 0.00159 -0.00083 0.00019
Lu26 0.00079 -0.00064 -0.00094
Lu27 -0.00002 -0.00010 0.00056
Lu28 -0.00065 -0.00062 -0.00091
Lu29 0.00062 0.00067 0.00080
Lu30 -0.00796 -0.00040 -0.00171
Lu31 -0.00022 0.01119 -0.00570
Lu32 0.00015 0.00067 -0.00018
Lu33 -0.00003 -0.00010 0.00070
Lu34 -0.00153 0.00074 0.00311
Lu35 -0.00026 -0.00055 0.00138
Lu36 -0.00040 -0.00014 -0.00035
Lu37 -0.00073 -0.00050 0.00072
Lu38 0.00046 0.00062 0.00101
Lu39 -0.00008 -0.00109 0.00240
Lu40 -0.00056 0.00010 -0.00019
Lu41 0.00276 0.00678 0.00329
Lu42 -0.00037 0.00013 -0.00049
Lu43 -0.00012 -0.00030 0.00073
Lu44 -0.00038 -0.00042 -0.00036
Lu45 0.00014 0.00005 -0.00002
Lu46 -0.00050 -0.00042 0.00049
Lu47 -0.00039 -0.00024 -0.00025
Lu48 -0.00046 -0.00002 -0.00160
Au1 -0.00022 -0.00073 -0.00081
Au2 -0.00030 0.00015 0.00015
Au3 -0.00049 0.00045 0.00044
Au4 0.00090 0.00056 -0.00030
Au5 0.00029 0.00006 -0.00118
Au6 0.00072 -0.00020 0.00032
Au7 -0.00197 0.01502 0.00749
Au8 0.00096 0.00114 0.00051

Lu4 moved by 0.00373 -0.01453 0.00000; energy -847291.923928
Ge1 -0.00012 0.00013 0.00117
Ge2 -0.00031 -0.00067 0.00134
Ge3 -0.00200 -0.00098 -0.00050
Ge4 0.00614 -0.00514 -0.00326
Ge5 -0.00007 -0.00002 0.00011
Ge6 0.00057 0.00138 0.00109
Ge7 -0.00075 -0.00054 0.00079
Ge8 0.00080 0.00007 -0.00089
Lu1 -0.00100 0.00015 -0.00064
Lu2 0.00014 -0.00079 0.00012
Lu3 -0.00077 -0.00029 -0.00044
Lu4 -0.02471 0.06978 0.01349
Lu5 0.00009 0.00060 0.00133
Lu6 0.00043 -0.00091 -0.00010
Lu7 -0.00129 0.00035 -0.00045
Lu8 0.00096 0.00101 -0.00071
Lu9 0.00026 -0.00019 0.00019
Lu10 0.00147 -0.00046 0.00125
Lu11 -0.00458 -0.00721 -0.00430
Lu12 0.00070 0.00204 0.00093
Lu13 -0.00027 -0.00053 -0.00022
Lu14 -0.00034 0.00076 -0.00093
Lu15 -0.00006 -0.00051 0.00012
Lu16 -0.00038 0.00026 -0.00151
Lu17 0.00290 0.00137 -0.00251
Lu18 -0.00071 0.00092 0.00007
Lu19 0.00046 -0.00104 -0.00047
Lu20 0.00904 -0.00912 -0.00027
Lu21 0.00058 -0.00001 -0.00095
Lu22 -0.00040 0.00009 -0.00414
Lu23 0.00406 -0.01556 0.00779
Lu24 0.00287 0.00265 -0.00405
Lu25 0.00105 -0.00100 0.00088
Lu26 0.00024 -0.00025 0.00086
Lu27 -0.00050 -0.00005 0.00095
Lu28 -0.00140 -0.00073 0.00027
Lu29 -0.00045 -0.00090 0.00042
Lu30 0.00703 -0.00155 0.00040
Lu31 0.00025 -0.01005 0.00545
Lu32 -0.00090 0.00004 0.00066
Lu33 0.00129 0.00116 -0.00073
Lu34 0.00279 -0.00283 0.00058
Lu35 0.00044 -0.00055 -0.00024
Lu36 0.00020 0.00023 -0.00056
Lu37 0.00031 -0.00010 -0.00035
Lu38 -0.00022 0.00115 -0.00109
Lu39 0.00122 0.00138 -0.00121
Lu40 0.00044 -0.00055 -0.00059
Lu41 -0.00562 -0.00380 -0.00251
Lu42 0.00015 0.00072 0.00024
Lu43 0.00021 -0.00052 0.00002
Lu44 -0.00044 -0.00072 -0.00005
Lu45 -0.00045 -0.00007 0.00082
Lu46 -0.00039 0.00000 0.00016
Lu47 -0.00011 0.00061 -0.00020
Lu48 0.00146 0.00125 -0.00142
Au1 -0.00008 -0.00002 -0.00033
Au2 -0.00051 -0.00020 -0.00021
Au3 0.00046 0.00007 0.00058
Au4 0.00082 0.00013 0.00060
Au5 -0.00024 -0.00015 -0.00093
Au6 -0.00031 0.00008 0.00083
Au7 0.00097 -0.01820 -0.00810
Au8 -0.00143 -0.00220 0.00131

Lu4 moved by -0.00452 -0.00573 0.01310; energy -847291.923955
Ge1 -0.00030 0.00077 0.00090
Ge2 -0.00021 -0.00036 0.00134
Ge3 -0.00860 -0.00322 -0.00017
Ge4 -0.00168 0.00166 0.00187
Ge5 0.00087 0.00013 0.00013
Ge6 -0.00011 0.00094 0.00130
Ge7 -0.00048 -0.00182 0.00254
Ge8 0.00065 -0.00022 -0.00059
Lu1 -0.00220 -0.00055 0.00075
Lu2 0.00088 -0.00003 0.00089
Lu3 -0.00104 -0.00044 -0.00060
Lu4 0.03121 0.01492 -0.06255
Lu5 -0.00277 0.00186 0.00009
Lu6 -0.00015 -0.00114 -0.00054
Lu7 -0.00108 -0.00054 -0.00054
Lu8 0.00038 0.00061 -0.00023
Lu9 0.00152 0.00026 0.00045
Lu10 -0.00011 0.00011 0.00056
Lu11 0.00080 0.00065 0.00162
Lu12 0.00021 0.00071 0.00024
Lu13 -0.00042 -0.00002 -0.00053
Lu14 -0.00163 0.00128 0.00035
Lu15 0.00030 -0.00016 -0.00004
Lu16 -0.00019 0.00014 -0.00075
Lu17 0.00145 -0.00098 -0.00169
Lu18 -0.00024 0.00104 0.00044
Lu19 0.00054 -0.00173 0.00048
Lu20 -0.00160 0.00088 -0.00278
Lu21 0.00123 0.00016 -0.00027
Lu22 -0.00059 0.00086 -0.00166
Lu23 0.00388 -0.00819 0.00345
Lu24 -0.00984 0.00153 0.01208
Lu25 0.00109 0.00134 -0.00016
Lu26 0.00049 -0.00018 0.00041
Lu27 -0.00014 -0.00014 0.00097
Lu28 -0.00119 -0.00025 -0.00004
Lu29 -0.00067 0.00011 0.00044
Lu30 -0.00745 -0.00173 -0.00004
Lu31 -0.00118 -0.00676 0.00712
Lu32 -0.00084 0.00026 0.00067
Lu33 0.00142 0.00189 -0.00252
Lu34 0.00085 -0.00300 0.00099
Lu35 0.00080 0.00097 -0.00014
Lu36 -0.00018 0.00035 -0.00054
Lu37 0.00440 -0.00161 0.01041
Lu38 0.00074 0.00072 -0.00009
Lu39 -0.00337 -0.00107 0.01805
Lu40 -0.00063 0.00063 -0.00072
Lu41 -0.00255 0.00005 0.00094
Lu42 -0.00023 0.00099 0.00022
Lu43 0.00002 -0.00060 0.00085
Lu44 0.00019 -0.00150 -0.00067
Lu45 -0.00058 0.00005 0.00086
Lu46 -0.00045 -0.00065 -0.00018
Lu47 0.00028 0.00016 0.00013
Lu48 -0.00003 0.00050 -0.00207
Au1 -0.00001 -0.00042 -0.00046
Au2 -0.00058 -0.00024 -0.00018
Au3 -0.00036 0.00019 0.00021
Au4 0.00086 0.00019 0.00021
Au5 0.00060 -0.00019 -0.00098
Au6 -0.00015 -0.00061 0.00061
Au7 -0.00075 0.00299 0.00820
Au8 -0.00105 -0.00154 0.00097

Lu4 moved by 0.00452 0.00573 -0.01310; energy -847291.924101
Ge1 0.00012 0.00131 -0.00037
Ge2 0.00087 0.00004 0.00056
Ge3 0.00790 0.00267 0.00039
Ge4 0.00210 -0.00017 -0.00303
Ge5 -0.00049 -0.00025 0.00082
Ge6 0.00132 0.00192 0.00107
Ge7 -0.00003 0.00081 -0.00345
Ge8 0.00020 -0.00005 -0.00097
Lu1 0.00069 0.00027 -0.00072
Lu2 0.00020 -0.00151 0.00018
Lu3 -0.00003 0.00050 0.00026
Lu4 -0.03078 -0.01587 0.06111
Lu5 0.00360 -0.00050 0.00102
Lu6 0.00023 -0.00034 -0.00022
Lu7 0.00104 0.00056 -0.00031
Lu8 0.00087 -0.00004 -0.00039
Lu9 0.00063 -0.00010 -0.00022
Lu10 -0.00077 0.00015 0.00039
Lu11 -0.00126 -0.00126 0.00010
Lu12 0.00099 0.00197 0.00042
Lu13 -0.00043 -0.00058 -0.00022
Lu14 0.00093 0.00046 -0.00099
Lu15 -0.00004 0.00027 -0.00007
Lu16 -0.00055 -0.00105 -0.00093
Lu17 -0.00126 -0.00041 0.00023
Lu18 -0.00130 0.00007 -0.00032
Lu19 0.00069 0.00077 -0.00090
Lu20 0.00066 0.00040 0.00148
Lu21 0.00018 -0.00022 -0.00135
Lu22 -0.00002 -0.00066 -0.00193
Lu23 -0.00466 0.00790 -0.00293
Lu24 0.01026 -0.00050 -0.01244
Lu25 0.00156 -0.00309 0.00125
Lu26 0.00056 -0.00072 -0.00049
Lu27 -0.00039 -0.00001 0.00054
Lu28 -0.00087 -0.00110 -0.00059
Lu29 0.00084 -0.00034 0.00078
Lu30 0.00651 -0.00018 -0.00129
Lu31 0.00120 0.00793 -0.00738
Lu32 0.00010 0.00046 -0.00018
Lu33 -0.00018 -0.00086 0.00255
Lu34 0.00042 0.00086 0.00267
Lu35 -0.00060 -0.00205 0.00127
Lu36 -0.00004 -0.00027 -0.00035
Lu37 -0.00501 0.00099 -0.01044
Lu38 -0.00047 0.00105 0.00002
Lu39 0.00412 0.00136 -0.01609
Lu40 0.00049 -0.00107 -0.00008
Lu41 -0.00014 0.00307 -0.00010
Lu42 0.00000 -0.00012 -0.00046
Lu43 0.00006 -0.00023 -0.00012
Lu44 -0.00101 0.00034 0.00026
Lu45 0.00028 -0.00007 -0.00004
Lu46 -0.00043 0.00023 0.00081
Lu47 -0.00077 0.00019 -0.00058
Lu48 0.00102 0.00071 -0.00093
Au1 -0.00029 -0.00033 -0.00067
Au2 -0.00024 0.00018 0.00012
Au3 0.00033 0.00034 0.00081
Au4 0.00086 0.00050 0.00011
Au5 -0.00055 0.00010 -0.00113
Au6 0.00057 0.00050 0.00053
Au7 -0.00040 -0.00538 -0.00796
Au8 0.00059 0.00045 0.00088

Lu5 moved by 0.01500 0.00000 0.00000; energy -847291.924075
Ge1 -0.00014 0.00105 0.00020
Ge2 0.00059 0.00017 0.00071
Ge3 0.00182 0.00278 -0.00541
Ge4 0.00091 0.00008 -0.00018
Ge5 0.00008 -0.00007 0.00066
Ge6 0.00343 0.00083 0.00125
Ge7 0.01191 0.01231 -0.00908
Ge8 0.00018 -0.00007 -0.00115
Lu1 -0.00030 0.00082 -0.00213
Lu2 0.00085 -0.00025 0.00083
Lu3 -0.00148 -0.00251 0.00357
Lu4 0.00085 -0.00026 -0.00379
Lu5 -0.06944 -0.00341 0.01566
Lu6 0.00039 -0.00098 -0.00022
Lu7 -0.00019 -0.00111 0.00001
Lu8 -0.00098 0.00212 0.00068
Lu9 0.00125 -0.00009 0.00020
Lu10 0.01557 -0.00184 -0.00604
Lu11 0.00176 -0.00337 0.00358
Lu12 0.00042 0.00127 0.00051
Lu13 -0.00032 -0.00054 -0.00038
Lu14 -0.00104 0.00018 -0.00001
Lu15 -0.00019 0.00043 -0.00052
Lu16 -0.00021 -0.00051 -0.00062
Lu17 0.00000 -0.00111 -0.00034
Lu18 0.00759 0.00144 0.00533
Lu19 0.00553 -0.00239 -0.00910
Lu20 0.00004 -0.00005 0.00166
Lu21 0.00086 -0.00059 -0.00047
Lu22 -0.00040 0.00007 -0.00145
Lu23 0.00087 -0.00097 0.00057
Lu24 0.00047 0.00093 0.00009
Lu25 0.00109 -0.00102 0.00062
Lu26 0.00244 0.00125 -0.00130
Lu27 -0.00015 0.00036 0.00081
Lu28 -0.00063 -0.00083 -0.00076
Lu29 0.00015 -0.00079 0.00006
Lu30 -0.00015 -0.00119 -0.00035
Lu31 0.00140 -0.00085 0.00052
Lu32 -0.00239 0.00263 -0.00079
Lu33 0.00042 0.00066 -0.00008
Lu34 0.00090 -0.00046 0.00199
Lu35 -0.00038 -0.00078 0.00049
Lu36 -0.00025 0.00019 -0.00003
Lu37 -0.00043 -0.00014 0.00029
Lu38 0.00125 -0.00156 -0.00167
Lu39 0.01466 0.00017 0.00465
Lu40 -0.00001 -0.00043 -0.00066
Lu41 -0.00061 0.00208 0.00065
Lu42 0.00057 -0.00016 -0.00002
Lu43 0.00046 -0.00127 0.00028
Lu44 -0.00037 -0.00115 -0.00006
Lu45 0.00037 -0.00014 -0.00025
Lu46 -0.00016 -0.00033 0.00067
Lu47 0.00065 -0.00097 -0.00054
Lu48 0.00077 0.00058 -0.00114
Au1 0.00022 -0.00006 -0.00084
Au2 -0.00058 0.00013 0.00011
Au3 -0.00063 -0.00011 -0.00014
Au4 0.00077 0.00064 0.00076
Au5 -0.00006 -0.00003 -0.00114
Au6 0.00042 -0.00017 0.00061
Au7 -0.00060 -0.00046 0.00084
Au8 0.00020 -0.00014 0.00181

Lu5 moved by -0.01500 0.00000 0.00000; energy -847291.923971
Ge1 -0.00003 0.00102 0.00036
Ge2 0.00006 -0.00047 0.00118
Ge3 -0.00245 -0.00326 0.00549
Ge4 -0.00047 0.00143 -0.00093
Ge5 0.00030 -0.00006 0.00029
Ge6 -0.00213 0.00203 0.00114
Ge7 -0.01267 -0.01373 0.00850
Ge8 0.00066 -0.00020 -0.00040
Lu1 -0.00119 -0.00105 0.00218
Lu2 0.00019 -0.00131 0.00022
Lu3 0.00042 0.00256 -0.00393
Lu4 -0.00071 -0.00125 0.00253
Lu5 0.07055 0.00538 -0.01490
Lu6 -0.00031 -0.00047 -0.00055
Lu7 0.00014 0.00108 -0.00089
Lu8 0.00225 -0.00154 -0.00131
Lu9 0.00091 0.00024 0.00002
Lu10 -0.01596 0.00203 0.00671
Lu11 -0.00220 0.00283 -0.00177
Lu12 0.00078 0.00141 0.00013
Lu13 -0.00053 -0.00006 -0.00037
Lu14 0.00031 0.00154 -0.00066
Lu15 0.00044 -0.00034 0.00040
Lu16 -0.00055 -0.00038 -0.00108
Lu17 0.00015 -0.00040 -0.00105
Lu18 -0.00885 -0.00029 -0.00503
Lu19 -0.00435 0.00150 0.00889
Lu20 -0.00095 0.00132 -0.00299
Lu21 0.00055 0.00054 -0.00116
Lu22 -0.00023 0.00008 -0.00218
Lu23 -0.00157 0.00051 -0.00004
Lu24 -0.00039 0.00016 -0.00001
Lu25 0.00155 -0.00073 0.00045
Lu26 -0.00142 -0.00218 0.00122
Lu27 -0.00037 -0.00049 0.00071
Lu28 -0.00142 -0.00051 0.00012
Lu29 0.00003 0.00059 0.00117
Lu30 -0.00082 -0.00075 -0.00094
Lu31 -0.00146 0.00237 -0.00102
Lu32 0.00159 -0.00187 0.00128
Lu33 0.00084 0.00041 0.00002
Lu34 0.00038 -0.00169 0.00166
Lu35 0.00056 -0.00030 0.00066
Lu36 0.00005 -0.00011 -0.00089
Lu37 -0.00006 -0.00045 -0.00004
Lu38 -0.00096 0.00338 0.00165
Lu39 -0.01419 0.00009 -0.00340
Lu40 -0.00012 -0.00003 -0.00013
Lu41 -0.00212 0.00108 0.00017
Lu42 -0.00080 0.00099 -0.00022
Lu43 -0.00036 0.00043 0.00047
Lu44 -0.00048 0.00002 -0.00035
Lu45 -0.00072 0.00012 0.00109
Lu46 -0.00073 -0.00010 -0.00003
Lu47 -0.00115 0.00130 0.00009
Lu48 0.00023 0.00065 -0.00187
Au1 -0.00051 -0.00067 -0.00026
Au2 -0.00025 -0.00021 -0.00018
Au3 0.00061 0.00062 0.00118
Au4 0.00094 0.00007 -0.00042
Au5 0.00011 -0.00006 -0.00097
Au6 -0.00001 0.00003 0.00056
Au7 -0.00048 -0.00187 -0.00056
Au8 -0.00066 -0.00095 0.00000

Lu5 moved by -0.00373 0.01453 0.00000; energy -847291.924089
Ge1 0.00007 0.00100 0.00060
Ge2 0.00044 0.00011 0.00089
Ge3 0.00206 0.00215 -0.00560
Ge4 0.00023 0.00063 -0.00067
Ge5 0.00013 -0.00005 0.00057
Ge6 0.00009 0.00124 0.00076
Ge7 0.00931 0.01249 -0.00853
Ge8 0.00005 0.00042 -0.00046
Lu1 -0.00122 -0.00025 0.00012
Lu2 -0.00011 0.00647 0.00494
Lu3 -0.00310 0.00421 -0.01003
Lu4 -0.00046 -0.00085 0.00134
Lu5 0.01372 -0.06412 0.01312
Lu6 -0.00041 -0.00065 -0.00046
Lu7 -0.00103 0.00015 0.00070
Lu8 0.00231 -0.00126 -0.00122
Lu9 0.00117 0.00002 0.00017
Lu10 -0.00386 0.00026 0.00314
Lu11 -0.00633 0.01434 -0.00411
Lu12 0.00029 0.00169 0.00040
Lu13 -0.00064 -0.00039 -0.00011
Lu14 0.00003 0.00123 -0.00076
Lu15 -0.00068 -0.00201 0.00047
Lu16 -0.00068 -0.00033 -0.00078
Lu17 0.00129 -0.00017 -0.00282
Lu18 -0.00139 0.00149 0.00078
Lu19 -0.00198 -0.00118 0.00398
Lu20 -0.00004 0.00099 -0.00452
Lu21 0.00005 0.00098 -0.00179
Lu22 -0.00040 -0.00042 -0.00151
Lu23 -0.00174 0.00041 -0.00015
Lu24 0.00029 0.00092 0.00054
Lu25 0.00181 -0.00016 0.00108
Lu26 0.00007 -0.00034 0.00035
Lu27 -0.00140 -0.00017 0.00023
Lu28 -0.00171 -0.00051 -0.00013
Lu29 -0.00026 -0.00038 0.00001
Lu30 -0.00073 -0.00108 -0.00077
Lu31 -0.00080 0.00184 0.00090
Lu32 0.00208 -0.00167 0.00136
Lu33 0.00094 0.00036 0.00011
Lu34 0.00013 -0.00186 0.00134
Lu35 0.00043 -0.00046 0.00024
Lu36 0.00009 -0.00018 -0.00076
Lu37 -0.00024 -0.00046 -0.00004
Lu38 -0.00393 0.01665 0.00697
Lu39 -0.00256 0.00038 -0.00041
Lu40 0.00005 -0.00040 -0.00010
Lu41 -0.00154 0.00163 0.00046
Lu42 0.00161 0.00305 -0.00155
Lu43 0.00053 -0.00031 0.00063
Lu44 -0.00054 -0.00019 -0.00065
Lu45 -0.00079 0.00032 0.00077
Lu46 -0.00047 0.00008 0.00051
Lu47 -0.00140 0.00151 0.00025
Lu48 0.00061 0.00096 -0.00144
Au1 0.00001 0.00025 -0.00120
Au2 -0.00046 0.00016 0.00008
Au3 -0.00058 0.00230 0.00005
Au4 0.00148 0.00026 0.00103
Au5 -0.00030 0.00005 -0.00114
Au6 0.00028 -0.00007 0.00035
Au7 0.00006 -0.00087 0.00052
Au8 0.00008 -0.00020 0.00198

Lu5 moved by 0.00373 -0.01453 0.00000; energy -847291.924017
Ge1 -0.00024 0.00106 -0.00004
Ge2 0.00021 -0.00043 0.00099
Ge3 -0.00266 -0.00269 0.00570
Ge4 0.00019 0.00086 -0.00047
Ge5 0.00026 -0.00008 0.00038
Ge6 0.00113 0.00162 0.00159
Ge7 -0.01020 -0.01371 0.00786
Ge8 0.00079 -0.00067 -0.00107
Lu1 -0.00026 -0.00001 -0.00008
Lu2 0.00116 -0.00773 -0.00373
Lu3 0.00211 -0.00421 0.00985
Lu4 0.00063 -0.00062 -0.00261
Lu5 -0.01249 0.06598 -0.01226
Lu6 0.00050 -0.00080 -0.00030
Lu7 0.00097 -0.00017 -0.00156
Lu8 -0.00100 0.00183 0.00061
Lu9 0.00098 0.00015 0.00004
Lu10 0.00298 0.00002 -0.00222
Lu11 0.00569 -0.01439 0.00568
Lu12 0.00089 0.00100 0.00026
Lu13 -0.00020 -0.00022 -0.00064
Lu14 -0.00074 0.00052 0.00011
Lu15 0.00094 0.00207 -0.00059
Lu16 -0.00008 -0.00057 -0.00092
Lu17 -0.00113 -0.00133 0.00143
Lu18 -0.00017 -0.00038 -0.00067
Lu19 0.00320 0.00023 -0.00438
Lu20 -0.00089 0.00025 0.00318
Lu21 0.00137 -0.00104 0.00019
Lu22 -0.00023 0.00058 -0.00211
Lu23 0.00102 -0.00087 0.00068
Lu24 -0.00020 0.00017 -0.00047
Lu25 0.00083 -0.00160 -0.00003
Lu26 0.00098 -0.00057 -0.00043
Lu27 0.00086 0.00002 0.00128
Lu28 -0.00034 -0.00085 -0.00051
Lu29 0.00043 0.00017 0.00122
Lu30 -0.00026 -0.00087 -0.00054
Lu31 0.00072 -0.00031 -0.00141
Lu32 -0.00287 0.00240 -0.00088
Lu33 0.00033 0.00070 -0.00016
Lu34 0.00117 -0.00030 0.00232
Lu35 -0.00024 -0.00063 0.00088
Lu36 -0.00027 0.00026 -0.00016
Lu37 -0.00026 -0.00014 0.00029
Lu38 0.00435 -0.01560 -0.00707
Lu39 0.00373 -0.00013 0.00172
Lu40 -0.00018 -0.00006 -0.00069
Lu41 -0.00118 0.00154 0.00039
Lu42 -0.00184 -0.00220 0.00131
Lu43 -0.00043 -0.00053 0.00013
Lu44 -0.00030 -0.00095 0.00024
Lu45 0.00048 -0.00034 0.00006
Lu46 -0.00043 -0.00049 0.00014
Lu47 0.00090 -0.00115 -0.00070
Lu48 0.00039 0.00027 -0.00156
Au1 -0.00030 -0.00097 0.00010
Au2 -0.00038 -0.00023 -0.00014
Au3 0.00053 -0.00170 0.00098
Au4 0.00027 0.00042 -0.00069
Au5 0.00035 -0.00014 -0.00096
Au6 0.00012 -0.00006 0.00080
Au7 -0.00117 -0.00144 -0.00024
Au8 -0.00053 -0.00089 -0.00015

Lu5 moved by -0.00452 -0.00573 0.01310; energy -847291.923758
Ge1 -0.00011 0.00095 0.00011
Ge2 0.00048 -0.00006 0.00119
Ge3 -0.00727 -0.00934 0.02406
Ge4 0.00060 0.00080 0.00010
Ge5 0.00026 -0.00012 0.00017
Ge6 -0.00051 0.00183 0.00093
Ge7 -0.01528 -0.01880 0.01437
Ge8 0.00014 0.00006 -0.00015
Lu1 -0.00106 -0.00100 0.00314
Lu2 0.00007 -0.00015 0.00343
Lu3 0.00260 -0.00548 0.01104
Lu4 0.00354 -0.00074 0.00065
Lu5 0.03684 0.04335 -0.07855
Lu6 -0.00032 -0.00058 -0.00080
Lu7 -0.00074 -0.00123 -0.00194
Lu8 0.00158 -0.00047 -0.00019
Lu9 0.00171 -0.00006 0.00049
Lu10 -0.01150 0.00291 0.00465
Lu11 0.00456 -0.00952 0.00419
Lu12 0.00040 0.00191 0.00064
Lu13 -0.00033 -0.00024 -0.00045
Lu14 -0.00030 0.00112 0.00012
Lu15 0.00090 0.00125 0.00013
Lu16 -0.00032 -0.00028 -0.00116
Lu17 -0.00108 -0.00128 0.00209
Lu18 0.00059 0.00043 0.00233
Lu19 -0.00540 0.00149 0.00925
Lu20 -0.00135 0.00397 0.00006
Lu21 0.00109 -0.00038 -0.00050
Lu22 -0.00023 0.00037 -0.00143
Lu23 0.00006 -0.00065 0.00016
Lu24 -0.00083 -0.00043 0.00044
Lu25 0.00126 -0.00048 0.00054
Lu26 0.00037 -0.00121 0.00045
Lu27 0.00008 -0.00014 0.00055
Lu28 -0.00077 -0.00053 -0.00057
Lu29 0.00063 0.00092 0.00139
Lu30 -0.00024 -0.00121 -0.00119
Lu31 -0.00217 -0.00159 -0.00083
Lu32 -0.00139 0.00109 0.00005
Lu33 0.00040 0.00062 -0.00030
Lu34 0.00064 -0.00013 0.00280
Lu35 0.00122 -0.00015 0.00178
Lu36 -0.00006 -0.00028 -0.00077
Lu37 0.00001 -0.00021 0.00056
Lu38 0.00129 -0.00464 -0.00029
Lu39 -0.00507 -0.00008 0.00138
Lu40 -0.00016 0.00018 0.00016
Lu41 -0.00093 0.00158 0.00049
Lu42 -0.00178 -0.00014 0.00084
Lu43 -0.00023 -0.00004 -0.00006
Lu44 -0.00034 -0.00033 -0.00042
Lu45 0.00013 -0.00026 0.00022
Lu46 -0.00097 -0.00070 0.00021
Lu47 -0.00072 0.00042 -0.00047
Lu48 0.00094 0.00109 -0.00171
Au1 -0.00094 -0.00127 -0.00432
Au2 -0.00047 0.00025 -0.00015
Au3 0.00056 0.00035 0.00058
Au4 0.00014 -0.00031 0.00017
Au5 0.00020 -0.00031 -0.00085
Au6 0.00045 -0.00009 0.00082
Au7 -0.00049 -0.00136 0.00033
Au8 -0.00038 -0.00069 0.00006

Lu5 moved by 0.00452 0.00573 -0.01310; energy -847291.923893
Ge1 -0.00006 0.00112 0.00045
Ge2 0.00017 -0.00025 0.00071
Ge3 0.00712 0.00942 -0.02571
Ge4 -0.00018 0.00070 -0.00123
Ge5 0.00013 0.00000 0.00078
Ge6 0.00172 0.00104 0.00143
Ge7 0.01380 0.01670 -0.01452
Ge8 0.00070 -0.00034 -0.00139
Lu1 -0.00039 0.00076 -0.00316
Lu2 0.00097 -0.00136 -0.00241
Lu3 -0.00353 0.00527 -0.01099
Lu4 -0.00348 -0.00076 -0.00201
Lu5 -0.03547 -0.04123 0.08016
Lu6 0.00041 -0.00088 0.00005
Lu7 0.00074 0.00126 0.00109
Lu8 -0.00034 0.00107 -0.00040
Lu9 0.00044 0.00022 -0.00028
Lu10 0.01081 -0.00274 -0.00369
Lu11 -0.00512 0.00915 -0.00237
Lu12 0.00079 0.00077 0.00001
Lu13 -0.00051 -0.00038 -0.00032
Lu14 -0.00040 0.00063 -0.00077
Lu15 -0.00065 -0.00116 -0.00025
Lu16 -0.00046 -0.00061 -0.00055
Lu17 0.00123 -0.00019 -0.00353
Lu18 -0.00207 0.00067 -0.00225
Lu19 0.00637 -0.00238 -0.00928
Lu20 0.00043 -0.00281 -0.00148
Lu21 0.00031 0.00032 -0.00113
Lu22 -0.00040 -0.00020 -0.00217
Lu23 -0.00075 0.00019 0.00038
Lu24 0.00093 0.00153 -0.00040
Lu25 0.00138 -0.00128 0.00054
Lu26 0.00064 0.00028 -0.00052
Lu27 -0.00060 -0.00001 0.00096
Lu28 -0.00128 -0.00081 -0.00007
Lu29 -0.00045 -0.00112 -0.00017
Lu30 -0.00075 -0.00074 -0.00010
Lu31 0.00215 0.00319 0.00039
Lu32 0.00064 -0.00038 0.00047
Lu33 0.00086 0.00044 0.00024
Lu34 0.00064 -0.00198 0.00087
Lu35 -0.00100 -0.00094 -0.00063
Lu36 -0.00013 0.00036 -0.00014
Lu37 -0.00050 -0.00040 -0.00030
Lu38 -0.00097 0.00645 0.00021
Lu39 0.00618 0.00036 -0.00013
Lu40 0.00003 -0.00065 -0.00095
Lu41 -0.00180 0.00158 0.00035
Lu42 0.00154 0.00096 -0.00105
Lu43 0.00031 -0.00079 0.00082
Lu44 -0.00050 -0.00081 0.00002
Lu45 -0.00044 0.00024 0.00061
Lu46 0.00007 0.00027 0.00042
Lu47 0.00022 -0.00006 0.00003
Lu48 0.00006 0.00013 -0.00126
Au1 0.00062 0.00051 0.00318
Au2 -0.00037 -0.00031 0.00010
Au3 -0.00057 0.00015 0.00044
Au4 0.00159 0.00100 0.00015
Au5 -0.00016 0.00021 -0.00124
Au6 -0.00003 -0.00005 0.00034
Au7 -0.00059 -0.00095 -0.00005
Au8 -0.00007 -0.00039 0.00175

Lu6 moved by 0.01500 0.00000 0.00000; energy -847291.923869
Ge1 -0.00025 0.00518 0.00796
Ge2 0.00125 -0.00096 0.00047
Ge3 -0.00014 -0.00094 0.00033
Ge4 0.00070 0.00259 -0.00116
Ge5 0.00045 0.00027 0.00050
Ge6 0.00114 0.00188 0.00115
Ge7 -0.00036 -0.00046 -0.00059
Ge8 0.00837 0.01217 0.00966
Lu1 -0.00111 0.00066 0.00001
Lu2 0.00061 -0.00042 0.00015
Lu3 -0.00028 -0.00004 0.00004
Lu4 0.00023 -0.00110 -0.00093
Lu5 0.00074 0.00032 0.00004
Lu6 -0.08026 -0.00181 -0.01886
Lu7 -0.00215 0.00177 -0.00170
Lu8 0.00077 0.00072 -0.00063
Lu9 0.00168 0.00034 -0.00051
Lu10 -0.00063 0.00006 0.00019
Lu11 0.00083 -0.00029 0.00085
Lu12 0.00105 0.00152 0.00026
Lu13 -0.00002 -0.00125 0.00576
Lu14 -0.00028 0.00093 -0.00037
Lu15 0.00529 -0.00207 0.01091
Lu16 0.00004 -0.00060 -0.00141
Lu17 0.00394 -0.00656 -0.00607
Lu18 -0.00080 0.00071 -0.00023
Lu19 0.00074 -0.00009 0.00018
Lu20 0.00182 -0.00132 0.00032
Lu21 0.00106 0.00038 -0.00070
Lu22 0.00021 -0.00037 -0.00081
Lu23 0.00107 0.00186 -0.00058
Lu24 -0.00063 -0.00026 0.00070
Lu25 0.02488 -0.00969 0.00886
Lu26 0.00060 -0.00022 0.00034
Lu27 -0.00015 -0.00003 0.00108
Lu28 0.01872 -0.00114 -0.00727
Lu29 0.00065 -0.00097 0.00141
Lu30 -0.00088 -0.00160 -0.00008
Lu31 -0.00135 0.00164 0.00066
Lu32 -0.00030 0.00039 0.00130
Lu33 0.00018 0.00042 -0.00011
Lu34 0.00807 0.00059 -0.00238
Lu35 0.00226 0.00041 0.00162
Lu36 -0.00013 0.00037 -0.00103
Lu37 -0.00019 0.00040 0.00011
Lu38 -0.00130 -0.00111 -0.00290
Lu39 0.00071 -0.00027 0.00056
Lu40 -0.00009 -0.00112 -0.00167
Lu41 -0.00144 0.00114 0.00002
Lu42 0.00020 0.00023 -0.00037
Lu43 -0.00019 -0.00049 0.00032
Lu44 -0.00083 -0.00099 -0.00051
Lu45 -0.00003 0.00010 0.00050
Lu46 0.00107 -0.00099 -0.00011
Lu47 0.00114 0.00137 -0.00367
Lu48 0.00055 0.00034 -0.00137
Au1 -0.00015 -0.00026 -0.00061
Au2 -0.00075 0.00061 -0.00117
Au3 0.00039 0.00004 0.00123
Au4 0.00099 0.00040 0.00021
Au5 0.00005 -0.00013 -0.00094
Au6 0.00047 -0.00036 0.00061
Au7 0.00073 -0.00223 0.00004
Au8 0.00106 0.00033 0.00039

Lu6 moved by -0.01500 0.00000 0.00000; energy -847291.924020
Ge1 0.00019 -0.00304 -0.00730
Ge2 -0.00060 0.00064 0.00145
Ge3 -0.00048 0.00046 -0.00020
Ge4 -0.00024 -0.00110 0.00002
Ge5 -0.00005 -0.00040 0.00045
Ge6 0.00008 0.00100 0.00122
Ge7 -0.00016 -0.00054 -0.00033
Ge8 -0.00749 -0.01215 -0.01104
Lu1 -0.00039 -0.00091 0.00001
Lu2 0.00046 -0.00113 0.00091
Lu3 -0.00077 0.00010 -0.00037
Lu4 -0.00007 -0.00038 -0.00028
Lu5 0.00003 0.00108 0.00096
Lu6 0.08032 -0.00017 0.01800
Lu7 0.00208 -0.00172 0.00082
Lu8 0.00047 -0.00014 0.00003
Lu9 0.00048 -0.00018 0.00075
Lu10 -0.00026 0.00022 0.00077
Lu11 -0.00125 -0.00022 0.00099
Lu12 0.00014 0.00116 0.00043
Lu13 -0.00078 0.00065 -0.00655
Lu14 -0.00039 0.00082 -0.00028
Lu15 -0.00498 0.00212 -0.01079
Lu16 -0.00079 -0.00029 -0.00028
Lu17 -0.00381 0.00501 0.00462
Lu18 -0.00074 0.00040 0.00035
Lu19 0.00050 -0.00084 -0.00056
Lu20 -0.00271 0.00255 -0.00160
Lu21 0.00034 -0.00044 -0.00094
Lu22 -0.00084 0.00055 -0.00283
Lu23 -0.00185 -0.00234 0.00108
Lu24 0.00071 0.00136 -0.00065
Lu25 -0.02300 0.00816 -0.00812
Lu26 0.00045 -0.00069 -0.00043
Lu27 -0.00038 -0.00011 0.00045
Lu28 -0.01999 -0.00018 0.00652
Lu29 -0.00046 0.00074 -0.00019
Lu30 -0.00012 -0.00036 -0.00122
Lu31 0.00137 -0.00005 -0.00115
Lu32 -0.00045 0.00033 -0.00080
Lu33 0.00110 0.00061 0.00006
Lu34 -0.00709 -0.00281 0.00625
Lu35 -0.00210 -0.00153 -0.00052
Lu36 -0.00007 -0.00030 0.00012
Lu37 -0.00030 -0.00100 0.00013
Lu38 0.00162 0.00287 0.00279
Lu39 0.00040 0.00053 0.00073
Lu40 -0.00004 0.00066 0.00084
Lu41 -0.00128 0.00201 0.00083
Lu42 -0.00044 0.00063 0.00013
Lu43 0.00028 -0.00032 0.00043
Lu44 0.00002 -0.00014 0.00008
Lu45 -0.00027 -0.00014 0.00031
Lu46 -0.00195 0.00057 0.00076
Lu47 -0.00154 -0.00088 0.00316
Lu48 0.00044 0.00088 -0.00161
Au1 -0.00015 -0.00048 -0.00051
Au2 -0.00009 -0.00065 0.00112
Au3 -0.00042 0.00048 -0.00019
Au4 0.00074 0.00029 0.00010
Au5 0.00000 0.00004 -0.00118
Au6 -0.00005 0.00024 0.00055
Au7 -0.00183 -0.00011 0.00024
Au8 -0.00155 -0.00142 0.00146

Lu6 moved by -0.00373 0.01453 0.00000; energy -847291.923889
Ge1 0.00243 0.00295 0.00869
Ge2 -0.00068 -0.00012 0.00119
Ge3 -0.00158 0.00233 -0.00030
Ge4 0.00203 0.00203 -0.00092
Ge5 0.00019 0.00010 0.00030
Ge6 0.00046 0.00162 0.00081
Ge7 -0.00012 -0.00036 -0.00048
Ge8 0.01101 0.01668 0.01210
Lu1 -0.00104 -0.00057 -0.00029
Lu2 0.00057 -0.00120 0.00038
Lu3 -0.00056 -0.00032 -0.00061
Lu4 0.00090 -0.00027 -0.00052
Lu5 0.00005 0.00082 0.00071
Lu6 0.01902 -0.07765 -0.01661
Lu7 0.00219 -0.00079 0.00058
Lu8 0.00075 0.00007 -0.00040
Lu9 0.00121 -0.00007 -0.00001
Lu10 0.00027 0.00258 0.00204
Lu11 -0.00163 0.00886 -0.00283
Lu12 0.00107 0.00116 0.00035
Lu13 -0.00087 0.00094 -0.00299
Lu14 -0.00060 0.00072 0.00002
Lu15 -0.00192 -0.00312 -0.00375
Lu16 0.00033 -0.00041 -0.00081
Lu17 -0.00799 0.01463 0.00628
Lu18 -0.00042 0.00033 0.00015
Lu19 0.00085 -0.00060 -0.00015
Lu20 -0.00738 0.01473 -0.00441
Lu21 0.00102 0.00071 -0.00073
Lu22 -0.00143 0.00031 -0.00316
Lu23 -0.00193 0.00115 -0.00122
Lu24 0.00093 0.00183 -0.00046
Lu25 -0.00670 0.00193 -0.00431
Lu26 0.00053 -0.00053 -0.00066
Lu27 -0.00040 0.00003 0.00068
Lu28 -0.00359 0.00024 0.00134
Lu29 -0.00026 0.00013 0.00023
Lu30 -0.00103 -0.00160 -0.00069
Lu31 0.00157 0.00070 -0.00087
Lu32 -0.00044 0.00111 0.00107
Lu33 0.00110 0.00199 0.00146
Lu34 0.00140 -0.00021 0.00228
Lu35 0.00012 -0.00016 0.00060
Lu36 -0.00011 0.00051 -0.00074
Lu37 -0.00036 -0.00022 -0.00002
Lu38 -0.00230 0.00284 0.00607
Lu39 0.00062 -0.00015 0.00100
Lu40 0.00011 0.00006 0.00279
Lu41 -0.00178 0.00132 0.00075
Lu42 -0.00061 0.00054 -0.00058
Lu43 -0.00042 0.00007 0.00035
Lu44 -0.00049 0.00006 -0.00015
Lu45 0.00017 0.00012 0.00013
Lu46 -0.00157 0.00025 0.00068
Lu47 -0.00030 0.00122 -0.00353
Lu48 -0.00009 0.00095 -0.00127
Au1 -0.00013 -0.00022 -0.00043
Au2 0.00012 -0.00020 -0.00063
Au3 0.00008 0.00053 0.00055
Au4 0.00088 0.00078 0.00049
Au5 0.00023 -0.00027 -0.00126
Au6 0.00001 0.00018 0.00099
Au7 -0.00289 -0.00019 0.00003
Au8 -0.00060 -0.00090 0.00073

Lu6 moved by 0.00373 -0.01453 0.00000; energy -847291.924019
Ge1 -0.00260 -0.00081 -0.00814
Ge2 0.00134 -0.00018 0.00072
Ge3 0.00099 -0.00288 0.00045
Ge4 -0.00162 -0.00049 -0.00023
Ge5 0.00020 -0.00023 0.00065
Ge6 0.00076 0.00125 0.00157
Ge7 -0.00041 -0.00064 -0.00043
Ge8 -0.00980 -0.01663 -0.01325
Lu1 -0.00045 0.00032 0.00031
Lu2 0.00051 -0.00036 0.00067
Lu3 -0.00049 0.00040 0.00028
Lu4 -0.00071 -0.00121 -0.00071
Lu5 0.00071 0.00061 0.00030
Lu6 -0.01924 0.07585 0.01561
Lu7 -0.00229 0.00081 -0.00145
Lu8 0.00050 0.00051 -0.00019
Lu9 0.00093 0.00024 0.00025
Lu10 -0.00115 -0.00229 -0.00110
Lu11 0.00123 -0.00977 0.00489
Lu12 0.00011 0.00153 0.00034
Lu13 0.00002 -0.00153 0.00221
Lu14 -0.00007 0.00103 -0.00068
Lu15 0.00216 0.00324 0.00359
Lu16 -0.00110 -0.00048 -0.00087
Lu17 0.00846 -0.01667 -0.00802
Lu18 -0.00112 0.00079 -0.00003
Lu19 0.00039 -0.00034 -0.00023
Lu20 0.00619 -0.01276 0.00310
Lu21 0.00038 -0.00076 -0.00092
Lu22 0.00080 -0.00015 -0.00047
Lu23 0.00119 -0.00168 0.00171
Lu24 -0.00084 -0.00073 0.00053
Lu25 0.00933 -0.00378 0.00537
Lu26 0.00051 -0.00038 0.00058
Lu27 -0.00012 -0.00018 0.00085
Lu28 0.00141 -0.00161 -0.00198
Lu29 0.00043 -0.00036 0.00097
Lu30 0.00002 -0.00036 -0.00061
Lu31 -0.00154 0.00092 0.00036
Lu32 -0.00029 -0.00039 -0.00057
Lu33 0.00017 -0.00094 -0.00148
Lu34 -0.00015 -0.00189 0.00141
Lu35 0.00009 -0.00094 0.00052
Lu36 -0.00009 -0.00042 -0.00017
Lu37 -0.00012 -0.00039 0.00027
Lu38 0.00253 -0.00105 -0.00599
Lu39 0.00049 0.00041 0.00030
Lu40 -0.00024 -0.00045 -0.00368
Lu41 -0.00095 0.00184 0.00009
Lu42 0.00040 0.00032 0.00034
Lu43 0.00050 -0.00090 0.00040
Lu44 -0.00035 -0.00119 -0.00027
Lu45 -0.00047 -0.00015 0.00067
Lu46 0.00069 -0.00067 -0.00003
Lu47 -0.00008 -0.00072 0.00300
Lu48 0.00108 0.00027 -0.00173
Au1 -0.00017 -0.00052 -0.00070
Au2 -0.00094 0.00013 0.00058
Au3 -0.00010 -0.00003 0.00052
Au4 0.00084 -0.00008 -0.00017
Au5 -0.00018 0.00019 -0.00086
Au6 0.00041 -0.00031 0.00016
Au7 0.00177 -0.00215 0.00026
Au8 0.00016 -0.00019 0.00112

Lu6 moved by -0.00452 -0.00573 0.01310; energy -847291.924083
Ge1 0.00396 0.00638 0.02229
Ge2 -0.00060 0.00049 0.00157
Ge3 0.00025 -0.00123 0.00004
Ge4 -0.00163 -0.00149 0.00005
Ge5 -0.00013 -0.00046 0.00088
Ge6 0.00050 0.00156 0.00161
Ge7 -0.00016 -0.00030 -0.00037
Ge8 0.00133 0.00107 -0.00137
Lu1 -0.00043 -0.00066 0.00067
Lu2 -0.00062 -0.00051 0.00093
Lu3 -0.00090 0.00015 -0.00020
Lu4 -0.00026 -0.00102 -0.00077
Lu5 0.00052 0.00079 0.00021
Lu6 0.00860 0.01149 -0.05842
Lu7 -0.00106 -0.00010 -0.00050
Lu8 0.00084 0.00045 0.00021
Lu9 0.00013 -0.00054 0.00102
Lu10 -0.00051 -0.00103 0.00009
Lu11 0.00063 -0.00773 0.00869
Lu12 0.00090 0.00221 0.00165
Lu13 -0.00306 -0.00048 -0.00217
Lu14 -0.00042 0.00044 -0.00067
Lu15 0.00441 0.00052 0.00627
Lu16 -0.00081 -0.00067 -0.00089
Lu17 -0.00311 0.00078 0.00071
Lu18 -0.00085 0.00090 -0.00029
Lu19 0.00058 -0.00074 0.00010
Lu20 0.00058 -0.00271 0.00182
Lu21 -0.00012 -0.00157 -0.00170
Lu22 0.00011 0.00032 -0.00135
Lu23 0.00214 0.00223 0.00031
Lu24 0.00039 -0.00035 0.00002
Lu25 0.00221 -0.00124 0.00060
Lu26 0.00080 -0.00044 -0.00016
Lu27 -0.00045 -0.00014 0.00095
Lu28 -0.00686 -0.00045 0.00335
Lu29 -0.00003 0.00004 0.00062
Lu30 -0.00018 0.00000 -0.00038
Lu31 0.00085 -0.00013 -0.00041
Lu32 0.00030 0.00082 0.00032
Lu33 0.00115 0.00054 0.00118
Lu34 -0.00678 -0.00303 0.00972
Lu35 -0.00106 -0.00108 0.00041
Lu36 -0.00011 -0.00096 0.00036
Lu37 -0.00034 -0.00097 0.00000
Lu38 0.00022 0.00266 0.00293
Lu39 0.00025 0.00008 0.00048
Lu40 0.00023 -0.00375 0.00075
Lu41 -0.00165 0.00172 0.00090
Lu42 0.00027 -0.00012 0.00002
Lu43 0.00021 -0.00056 0.00021
Lu44 -0.00030 -0.00085 0.00006
Lu45 0.00009 0.00064 0.00110
Lu46 -0.00070 0.00002 0.00026
Lu47 0.00068 0.00066 0.00180
Lu48 0.00016 0.00087 -0.00196
Au1 -0.00002 -0.00047 -0.00058
Au2 -0.00060 -0.00051 0.00145
Au3 0.00047 0.00129 -0.00401
Au4 0.00113 0.00002 0.00010
Au5 -0.00021 0.00031 -0.00118
Au6 0.00003 -0.00024 0.00007
Au7 0.00088 -0.00212 0.00032
Au8 -0.00184 -0.00083 0.00032

Lu6 moved by 0.00452 0.00573 -0.01310; energy -847291.924141
Ge1 -0.00430 -0.00456 -0.02235
Ge2 0.00124 -0.00080 0.00033
Ge3 -0.00084 0.00073 0.00008
Ge4 0.00207 0.00301 -0.00123
Ge5 0.00053 0.00033 0.00007
Ge6 0.00072 0.00130 0.00078
Ge7 -0.00036 -0.00070 -0.00056
Ge8 -0.00058 -0.00151 -0.00036
Lu1 -0.00105 0.00041 -0.00066
Lu2 0.00170 -0.00106 0.00013
Lu3 -0.00015 -0.00009 -0.00014
Lu4 0.00043 -0.00046 -0.00045
Lu5 0.00025 0.00063 0.00078
Lu6 -0.00824 -0.01237 0.05806
Lu7 0.00102 0.00009 -0.00033
Lu8 0.00040 0.00012 -0.00078
Lu9 0.00204 0.00070 -0.00079
Lu10 -0.00040 0.00130 0.00086
Lu11 -0.00103 0.00674 -0.00660
Lu12 0.00027 0.00049 -0.00099
Lu13 0.00241 -0.00015 0.00119
Lu14 -0.00026 0.00131 0.00002
Lu15 -0.00400 -0.00040 -0.00627
Lu16 0.00005 -0.00021 -0.00079
Lu17 0.00323 -0.00224 -0.00201
Lu18 -0.00069 0.00022 0.00042
Lu19 0.00065 -0.00020 -0.00047
Lu20 -0.00154 0.00402 -0.00306
Lu21 0.00151 0.00150 0.00009
Lu22 -0.00073 -0.00015 -0.00227
Lu23 -0.00283 -0.00266 0.00026
Lu24 -0.00030 0.00146 0.00004
Lu25 0.00051 -0.00060 0.00054
Lu26 0.00025 -0.00047 0.00008
Lu27 -0.00007 -0.00002 0.00058
Lu28 0.00486 -0.00093 -0.00394
Lu29 0.00021 -0.00027 0.00059
Lu30 -0.00081 -0.00194 -0.00092
Lu31 -0.00085 0.00174 -0.00005
Lu32 -0.00107 -0.00014 0.00015
Lu33 0.00012 0.00048 -0.00126
Lu34 0.00758 0.00079 -0.00579
Lu35 0.00126 -0.00004 0.00071
Lu36 -0.00008 0.00104 -0.00127
Lu37 -0.00015 0.00038 0.00025
Lu38 0.00004 -0.00080 -0.00285
Lu39 0.00085 0.00018 0.00083
Lu40 -0.00046 0.00349 -0.00184
Lu41 -0.00109 0.00145 -0.00007
Lu42 -0.00050 0.00097 -0.00027
Lu43 -0.00012 -0.00027 0.00053
Lu44 -0.00055 -0.00030 -0.00046
Lu45 -0.00040 -0.00067 -0.00035
Lu46 -0.00018 -0.00045 0.00039
Lu47 -0.00108 -0.00016 -0.00232
Lu48 0.00084 0.00036 -0.00104
Au1 -0.00029 -0.00027 -0.00055
Au2 -0.00023 0.00046 -0.00152
Au3 -0.00049 -0.00075 0.00499
Au4 0.00060 0.00067 0.00023
Au5 0.00026 -0.00039 -0.00093
Au6 0.00039 0.00013 0.00109
Au7 -0.00198 -0.00022 -0.00003
Au8 0.00139 -0.00025 0.00150

Lu7 moved by 0.01500 0.00000 0.00000; energy -847291.923985
Ge1 -0.00020 0.00130 0.00014
Ge2 0.00459 -0.00157 0.00050
Ge3 0.01156 0.01373 0.00723
Ge4 0.00282 0.00016 -0.00104
Ge5 0.00018 -0.00028 0.00062
Ge6 0.00067 0.00014 0.00115
Ge7 -0.00034 -0.00060 -0.00020
Ge8 0.00054 -0.00052 -0.00085
Lu1 -0.00294 -0.00317 -0.00261
Lu2 0.00051 -0.00099 0.00424
Lu3 -0.00063 0.00029 -0.00020
Lu4 0.00268 0.00122 -0.00007
Lu5 0.00021 -0.00037 -0.00087
Lu6 -0.00205 0.00103 -0.00151
Lu7 -0.07588 0.00679 -0.01026
Lu8 0.00131 0.00087 -0.00068
Lu9 0.00122 0.00001 0.00030
Lu10 0.00007 -0.00200 0.00118
Lu11 0.01201 -0.00309 -0.00295
Lu12 0.00088 0.00101 0.00019
Lu13 -0.00061 -0.00008 0.00014
Lu14 0.01603 -0.00200 0.00813
Lu15 0.00669 -0.00936 -0.00644
Lu16 -0.00092 -0.00016 -0.00059
Lu17 0.00499 -0.00196 0.00794
Lu18 -0.00018 0.00228 -0.00233
Lu19 0.00065 -0.00055 -0.00010
Lu20 -0.00111 0.00081 -0.00098
Lu21 0.00062 -0.00037 -0.00099
Lu22 -0.00021 0.00028 -0.00229
Lu23 0.00035 -0.00052 0.00107
Lu24 0.00063 0.00100 0.00041
Lu25 0.00124 -0.00056 0.00041
Lu26 0.00030 -0.00059 0.00001
Lu27 -0.00028 0.00052 0.00072
Lu28 -0.00185 -0.00224 0.00051
Lu29 0.00268 -0.00102 0.00057
Lu30 -0.00236 0.00146 0.00031
Lu31 0.00048 0.00084 -0.00102
Lu32 0.00026 0.00003 0.00025
Lu33 0.00074 0.00049 -0.00033
Lu34 -0.00077 -0.00180 0.00173
Lu35 -0.00007 -0.00050 0.00130
Lu36 -0.00003 -0.00010 -0.00046
Lu37 -0.00024 0.00016 0.00040
Lu38 0.00041 0.00029 0.00058
Lu39 0.00044 -0.00026 0.00034
Lu40 0.00032 -0.00027 -0.00028
Lu41 -0.00059 0.00059 0.00058
Lu42 0.00009 -0.00001 -0.00018
Lu43 -0.00010 -0.00126 -0.00070
Lu44 0.01525 0.00197 -0.00731
Lu45 -0.00004 -0.00065 0.00066
Lu46 -0.00014 0.00008 0.00103
Lu47 0.00023 -0.00027 -0.00104
Lu48 0.00065 0.00041 -0.00171
Au1 -0.00049 -0.00060 -0.00033
Au2 -0.00067 0.00000 -0.00010
Au3 0.00160 -0.00108 0.00002
Au4 0.00002 0.00168 0.00559
Au5 0.00033 -0.00024 -0.00066
Au6 0.00020 0.00011 0.00059
Au7 -0.00040 -0.00094 -0.00006
Au8 -0.00131 0.00044 0.00031

Lu7 moved by -0.01500 0.00000 0.00000; energy -847291.923975
Ge1 0.00002 0.00077 0.00044
Ge2 -0.00392 0.00126 0.00142
Ge3 -0.01239 -0.01477 -0.00733
Ge4 -0.00234 0.00132 -0.00013
Ge5 0.00021 0.00016 0.00033
Ge6 0.00057 0.00270 0.00120
Ge7 -0.00020 -0.00039 -0.00071
Ge8 0.00031 0.00025 -0.00072
Lu1 0.00142 0.00301 0.00270
Lu2 0.00055 -0.00055 -0.00324
Lu3 -0.00041 -0.00022 -0.00013
Lu4 -0.00252 -0.00272 -0.00116
Lu5 0.00053 0.00177 0.00188
Lu6 0.00218 -0.00252 0.00078
Lu7 0.07591 -0.00645 0.00967
Lu8 -0.00006 -0.00029 0.00006
Lu9 0.00094 0.00014 -0.00007
Lu10 -0.00103 0.00239 -0.00023
Lu11 -0.01306 0.00259 0.00492
Lu12 0.00032 0.00168 0.00047
Lu13 -0.00025 -0.00053 -0.00086
Lu14 -0.01625 0.00358 -0.00847
Lu15 -0.00634 0.00950 0.00640
Lu16 0.00016 -0.00074 -0.00106
Lu17 -0.00491 0.00047 -0.00966
Lu18 -0.00135 -0.00117 0.00246
Lu19 0.00059 -0.00038 -0.00029
Lu20 0.00019 0.00043 -0.00031
Lu21 0.00078 0.00032 -0.00064
Lu22 -0.00043 -0.00013 -0.00135
Lu23 -0.00107 0.00008 -0.00054
Lu24 -0.00056 0.00008 -0.00034
Lu25 0.00140 -0.00120 0.00065
Lu26 0.00075 -0.00032 -0.00010
Lu27 -0.00026 -0.00066 0.00077
Lu28 -0.00022 0.00083 -0.00115
Lu29 -0.00241 0.00082 0.00070
Lu30 0.00135 -0.00335 -0.00156
Lu31 -0.00047 0.00078 0.00053
Lu32 -0.00102 0.00067 0.00024
Lu33 0.00055 0.00058 0.00031
Lu34 0.00198 -0.00039 0.00190
Lu35 0.00027 -0.00060 -0.00016
Lu36 -0.00016 0.00019 -0.00045
Lu37 -0.00026 -0.00076 -0.00016
Lu38 -0.00010 0.00146 -0.00063
Lu39 0.00066 0.00053 0.00094
Lu40 -0.00044 -0.00020 -0.00051
Lu41 -0.00214 0.00259 0.00026
Lu42 -0.00032 0.00086 -0.00006
Lu43 0.00018 0.00044 0.00145
Lu44 -0.01563 -0.00303 0.00663
Lu45 -0.00028 0.00063 0.00014
Lu46 -0.00076 -0.00050 -0.00039
Lu47 -0.00073 0.00063 0.00060
Lu48 0.00035 0.00083 -0.00128
Au1 0.00019 -0.00013 -0.00080
Au2 -0.00016 -0.00006 0.00004
Au3 -0.00165 0.00162 0.00102
Au4 0.00169 -0.00097 -0.00538
Au5 -0.00028 0.00016 -0.00145
Au6 0.00021 -0.00023 0.00057
Au7 -0.00070 -0.00138 0.00032
Au8 0.00082 -0.00151 0.00153

Lu7 moved by -0.00373 0.01453 0.00000; energy -847291.924099
Ge1 -0.00023 0.00090 0.00035
Ge2 -0.00216 0.00382 0.00061
Ge3 0.00949 0.01336 0.00679
Ge4 -0.00063 0.00059 -0.00052
Ge5 0.00029 -0.00002 0.00013
Ge6 -0.00087 0.00222 0.00017
Ge7 -0.00043 -0.00072 -0.00040
Ge8 -0.00029 0.00146 -0.00086
Lu1 -0.00310 0.00408 0.01010
Lu2 0.00202 -0.00031 -0.00109
Lu3 -0.00063 0.00021 -0.00007
Lu4 0.00045 -0.00136 -0.00106
Lu5 -0.00063 0.00084 -0.00095
Lu6 0.00229 -0.00155 0.00024
Lu7 0.02549 -0.07402 -0.01358
Lu8 0.00091 0.00054 -0.00002
Lu9 0.00091 -0.00009 0.00000
Lu10 -0.00496 0.01480 -0.00338
Lu11 -0.00178 0.00042 0.00167
Lu12 0.00040 0.00166 0.00033
Lu13 0.00006 -0.00085 -0.00054
Lu14 -0.00949 0.00548 -0.00647
Lu15 -0.01143 0.01650 0.01014
Lu16 0.00001 -0.00040 -0.00092
Lu17 -0.00257 -0.00383 -0.00308
Lu18 -0.00147 0.00034 0.00450
Lu19 0.00059 -0.00042 -0.00059
Lu20 0.00073 0.00367 -0.00008
Lu21 0.00034 0.00004 -0.00018
Lu22 -0.00035 0.00001 -0.00196
Lu23 -0.00073 0.00003 -0.00057
Lu24 0.00026 0.00147 0.00054
Lu25 0.00051 -0.00031 0.00071
Lu26 0.00048 -0.00037 -0.00003
Lu27 -0.00105 -0.00009 -0.00018
Lu28 -0.00253 0.01299 -0.00631
Lu29 0.00002 0.00312 0.00043
Lu30 0.00198 -0.00295 -0.00183
Lu31 -0.00008 0.00099 -0.00056
Lu32 -0.00067 0.00074 -0.00026
Lu33 0.00040 0.00062 -0.00003
Lu34 0.00022 -0.00174 0.00186
Lu35 -0.00066 -0.00155 -0.00010
Lu36 0.00009 0.00023 -0.00055
Lu37 -0.00015 0.00007 0.00020
Lu38 -0.00054 0.00061 -0.00013
Lu39 0.00083 0.00049 0.00100
Lu40 0.00022 -0.00015 -0.00005
Lu41 -0.00106 0.00160 0.00046
Lu42 -0.00028 0.00039 0.00009
Lu43 0.00043 -0.00024 0.00082
Lu44 -0.00115 -0.00198 0.00055
Lu45 -0.00001 0.00001 0.00085
Lu46 -0.00008 0.00020 0.00072
Lu47 -0.00077 0.00091 0.00039
Lu48 0.00043 0.00081 -0.00185
Au1 -0.00025 -0.00068 -0.00060
Au2 -0.00045 -0.00006 -0.00004
Au3 -0.00125 0.00109 0.00082
Au4 0.00210 -0.00077 0.00490
Au5 -0.00010 -0.00004 -0.00067
Au6 0.00023 -0.00040 0.00030
Au7 -0.00056 -0.00117 -0.00013
Au8 0.00122 -0.00121 0.00000

Lu7 moved by 0.00373 -0.01453 0.00000; energy -847291.923828
Ge1 0.00006 0.00117 0.00021
Ge2 0.00280 -0.00411 0.00132
Ge3 -0.01055 -0.01415 -0.00688
Ge4 0.00104 0.00092 -0.00063
Ge5 0.00010 -0.00011 0.00082
Ge6 0.00213 0.00066 0.00219
Ge7 -0.00011 -0.00026 -0.00052
Ge8 0.00111 -0.00167 -0.00071
Lu1 0.00162 -0.00438 -0.01042
Lu2 -0.00098 -0.00124 0.00216
Lu3 -0.00041 -0.00015 -0.00028
Lu4 -0.00030 -0.00015 -0.00017
Lu5 0.00140 0.00054 0.00197
Lu6 -0.00214 0.00006 -0.00096
Lu7 -0.02501 0.07404 0.01295
Lu8 0.00034 0.00005 -0.00059
Lu9 0.00125 0.00025 0.00021
Lu10 0.00423 -0.01513 0.00450
Lu11 0.00142 -0.00100 0.00016
Lu12 0.00079 0.00103 0.00034
Lu13 -0.00090 0.00026 -0.00018
Lu14 0.00879 -0.00371 0.00588
Lu15 0.01134 -0.01594 -0.00992
Lu16 -0.00079 -0.00050 -0.00074
Lu17 0.00279 0.00233 0.00173
Lu18 -0.00005 0.00078 -0.00445
Lu19 0.00065 -0.00050 0.00022
Lu20 -0.00165 -0.00241 -0.00120
Lu21 0.00106 -0.00009 -0.00145
Lu22 -0.00028 0.00014 -0.00168
Lu23 0.00005 -0.00048 0.00111
Lu24 -0.00018 -0.00039 -0.00047
Lu25 0.00215 -0.00144 0.00036
Lu26 0.00056 -0.00055 -0.00005
Lu27 0.00053 -0.00008 0.00169
Lu28 0.00046 -0.01390 0.00540
Lu29 0.00015 -0.00324 0.00085
Lu30 -0.00299 0.00104 0.00057
Lu31 0.00009 0.00063 0.00008
Lu32 -0.00009 -0.00001 0.00074
Lu33 0.00087 0.00044 -0.00002
Lu34 0.00106 -0.00038 0.00179
Lu35 0.00083 0.00038 0.00122
Lu36 -0.00028 -0.00013 -0.00033
Lu37 -0.00036 -0.00066 0.00006
Lu38 0.00085 0.00114 0.00005
Lu39 0.00027 -0.00022 0.00031
Lu40 -0.00035 -0.00032 -0.00075
Lu41 -0.00167 0.00157 0.00037
Lu42 0.00005 0.00046 -0.00034
Lu43 -0.00035 -0.00059 -0.00009
Lu44 0.00026 0.00078 -0.00096
Lu45 -0.00030 -0.00004 -0.00003
Lu46 -0.00081 -0.00063 -0.00007
Lu47 0.00029 -0.00058 -0.00084
Lu48 0.00058 0.00042 -0.00113
Au1 -0.00005 -0.00005 -0.00053
Au2 -0.00038 0.00000 -0.00002
Au3 0.00121 -0.00057 0.00022
Au4 -0.00037 0.00150 -0.00470
Au5 0.00015 -0.00004 -0.00144
Au6 0.00019 0.00027 0.00085
Au7 -0.00053 -0.00116 0.00040
Au8 -0.00164 0.00010 0.00183

Lu7 moved by -0.00452 -0.00573 0.01310; energy -847291.923874
Ge1 -0.00007 0.00114 0.00013
Ge2 0.00065 0.00009 0.00199
Ge3 -0.00494 -0.00674 0.00016
Ge4 -0.00004 0.00105 -0.00100
Ge5 0.00035 -0.00006 0.00006
Ge6 0.00067 0.00140 0.00174
Ge7 -0.00044 -0.00071 -0.00037
Ge8 0.00062 -0.00008 -0.00111
Lu1 -0.00119 0.00751 0.00648
Lu2 -0.00050 -0.00094 -0.00106
Lu3 -0.00061 -0.00012 -0.00026
Lu4 -0.00068 -0.00117 -0.00057
Lu5 0.00124 0.00220 0.00073
Lu6 -0.00108 -0.00048 -0.00035
Lu7 0.01134 0.01197 -0.07555
Lu8 0.00028 0.00042 -0.00051
Lu9 0.00083 0.00041 0.00051
Lu10 0.00138 -0.00550 0.00248
Lu11 -0.00510 0.00052 0.00330
Lu12 0.00069 0.00111 0.00099
Lu13 -0.00059 -0.00046 -0.00002
Lu14 0.00434 -0.00209 0.00151
Lu15 -0.00399 0.00483 0.00154
Lu16 -0.00037 -0.00053 -0.00052
Lu17 0.00723 0.00059 0.00520
Lu18 -0.00027 -0.00004 -0.00231
Lu19 0.00039 -0.00067 -0.00019
Lu20 -0.00050 -0.00027 -0.00071
Lu21 0.00047 0.00010 -0.00032
Lu22 -0.00050 0.00003 -0.00172
Lu23 -0.00019 -0.00036 -0.00013
Lu24 0.00017 0.00066 0.00023
Lu25 0.00216 -0.00100 0.00019
Lu26 0.00064 -0.00032 -0.00032
Lu27 0.00102 -0.00081 0.00117
Lu28 0.00036 -0.01628 0.00621
Lu29 0.00130 0.00157 0.00243
Lu30 0.00012 -0.00196 -0.00040
Lu31 0.00007 0.00088 0.00009
Lu32 0.00007 -0.00007 -0.00007
Lu33 0.00057 0.00040 0.00030
Lu34 0.00075 -0.00076 0.00196
Lu35 0.00031 -0.00089 0.00069
Lu36 -0.00025 -0.00008 -0.00039
Lu37 -0.00015 -0.00052 0.00017
Lu38 -0.00006 0.00067 0.00038
Lu39 0.00006 -0.00013 0.00113
Lu40 -0.00013 -0.00010 -0.00042
Lu41 -0.00177 0.00244 -0.00003
Lu42 -0.00007 0.00069 -0.00039
Lu43 -0.00083 0.00038 0.00135
Lu44 -0.01742 -0.00370 0.00687
Lu45 0.00014 -0.00043 0.00074
Lu46 -0.00107 -0.00082 0.00026
Lu47 -0.00037 0.00032 -0.00061
Lu48 0.00076 0.00076 -0.00150
Au1 -0.00078 -0.00102 -0.00003
Au2 -0.00041 -0.00004 -0.00002
Au3 -0.00093 0.00093 0.00105
Au4 0.00638 0.00747 0.03818
Au5 -0.00025 -0.00036 -0.00132
Au6 0.00021 -0.00009 0.00048
Au7 -0.00060 -0.00119 0.00025
Au8 0.00055 0.00022 0.00123

Lu7 moved by 0.00452 0.00573 -0.01310; energy -847291.924120
Ge1 -0.00010 0.00093 0.00043
Ge2 0.00004 -0.00033 -0.00045
Ge3 0.00438 0.00632 -0.00008
Ge4 0.00047 0.00045 -0.00012
Ge5 0.00004 -0.00005 0.00088
Ge6 0.00055 0.00147 0.00062
Ge7 -0.00010 -0.00029 -0.00053
Ge8 0.00022 -0.00019 -0.00043
Lu1 -0.00031 -0.00792 -0.00647
Lu2 0.00151 -0.00063 0.00213
Lu3 -0.00045 0.00017 -0.00008
Lu4 0.00085 -0.00032 -0.00065
Lu5 -0.00047 -0.00078 0.00026
Lu6 0.00118 -0.00097 -0.00041
Lu7 -0.01195 -0.01272 0.07349
Lu8 0.00096 0.00017 -0.00010
Lu9 0.00133 -0.00026 -0.00028
Lu10 -0.00225 0.00564 -0.00155
Lu11 0.00451 -0.00109 -0.00148
Lu12 0.00049 0.00158 -0.00032
Lu13 -0.00026 -0.00013 -0.00071
Lu14 -0.00504 0.00384 -0.00216
Lu15 0.00428 -0.00471 -0.00165
Lu16 -0.00039 -0.00037 -0.00115
Lu17 -0.00719 -0.00213 -0.00663
Lu18 -0.00127 0.00109 0.00243
Lu19 0.00084 -0.00027 -0.00019
Lu20 -0.00042 0.00154 -0.00057
Lu21 0.00093 -0.00016 -0.00132
Lu22 -0.00015 0.00010 -0.00187
Lu23 -0.00051 -0.00009 0.00066
Lu24 -0.00009 0.00043 -0.00015
Lu25 0.00047 -0.00076 0.00088
Lu26 0.00041 -0.00058 0.00023
Lu27 -0.00148 0.00067 0.00037
Lu28 -0.00247 0.01529 -0.00697
Lu29 -0.00116 -0.00180 -0.00123
Lu30 -0.00109 0.00001 -0.00090
Lu31 -0.00007 0.00074 -0.00057
Lu32 -0.00082 0.00078 0.00055
Lu33 0.00071 0.00067 -0.00034
Lu34 0.00052 -0.00139 0.00168
Lu35 -0.00013 -0.00024 0.00042
Lu36 0.00006 0.00017 -0.00051
Lu37 -0.00035 -0.00008 0.00007
Lu38 0.00038 0.00107 -0.00043
Lu39 0.00103 0.00040 0.00018
Lu40 0.00001 -0.00037 -0.00039
Lu41 -0.00096 0.00072 0.00086
Lu42 -0.00016 0.00015 0.00014
Lu43 0.00088 -0.00113 -0.00059
Lu44 0.01697 0.00259 -0.00738
Lu45 -0.00046 0.00041 0.00007
Lu46 0.00020 0.00042 0.00034
Lu47 -0.00013 0.00003 0.00018
Lu48 0.00023 0.00045 -0.00148
Au1 0.00048 0.00028 -0.00110
Au2 -0.00041 -0.00003 -0.00004
Au3 0.00091 -0.00042 -0.00004
Au4 -0.00420 -0.00619 -0.03605
Au5 0.00029 0.00027 -0.00080
Au6 0.00020 -0.00003 0.00068
Au7 -0.00049 -0.00112 0.00001
Au8 -0.00100 -0.00132 0.00061

Lu8 moved by 0.01500 0.00000 0.00000; energy -847291.924040
Ge1 -0.00003 0.00084 0.00018
Ge2 0.00056 -0.00023 0.00102
Ge3 -0.00065 -0.00029 0.00038
Ge4 0.00459 -0.00038 -0.00108
Ge5 0.00008 -0.00018 0.00073
Ge6 0.00144 0.00490 0.00246
Ge7 0.00059 -0.00099 -0.00010
Ge8 0.00064 0.00030 0.00005
Lu1 -0.00053 -0.00021 -0.00005
Lu2 0.01830 -0.00516 0.00690
Lu3 -0.00066 0.00027 0.00013
Lu4 -0.00013 -0.00116 -0.00113
Lu5 -0.00124 0.00204 0.00161
Lu6 0.00020 -0.00056 -0.00001
Lu7 0.00066 0.00046 -0.00039
Lu8 -0.07896 -0.00797 0.00903
Lu9 0.00076 -0.00012 -0.00362
Lu10 -0.00108 0.00047 -0.00030
Lu11 0.00573 -0.00155 -0.00853
Lu12 0.00082 0.00109 0.00038
Lu13 -0.00066 -0.00078 0.00110
Lu14 0.01146 0.00329 0.00593
Lu15 0.00103 0.00018 -0.00053
Lu16 -0.00022 -0.00027 -0.00060
Lu17 0.00019 -0.00050 -0.00091
Lu18 -0.00200 0.00060 -0.00033
Lu19 0.00440 -0.00546 0.00414
Lu20 -0.00028 0.00061 -0.00064
Lu21 0.00061 -0.00069 -0.00006
Lu22 -0.00052 0.00043 -0.00163
Lu23 -0.00017 0.00010 -0.00032
Lu24 -0.00011 0.00026 -0.00058
Lu25 0.00124 -0.00072 0.00046
Lu26 0.00071 -0.00098 0.00024
Lu27 0.01446 -0.00233 -0.00391
Lu28 -0.00121 -0.00029 -0.00022
Lu29 -0.00219 0.00108 -0.00040
Lu30 0.00028 -0.00059 0.00060
Lu31 -0.00015 0.00131 0.00003
Lu32 -0.00021 -0.00002 0.00009
Lu33 0.00091 0.00072 -0.00021
Lu34 -0.00101 -0.00423 0.00539
Lu35 -0.00001 -0.00153 -0.00031
Lu36 0.00011 0.00168 0.00081
Lu37 0.00002 -0.00083 0.00009
Lu38 -0.00130 0.00339 -0.00170
Lu39 0.00157 -0.00004 0.00078
Lu40 0.00016 -0.00015 -0.00107
Lu41 -0.00164 0.00168 0.00034
Lu42 0.00267 -0.00425 -0.00182
Lu43 0.00048 -0.00001 0.00119
Lu44 -0.00130 -0.00019 -0.00019
Lu45 0.00120 -0.00256 0.00391
Lu46 -0.00036 -0.00064 -0.00003
Lu47 0.00002 0.00062 0.00005
Lu48 0.00073 0.00043 -0.00130
Au1 0.00144 -0.00158 0.00009
Au2 -0.00214 0.00001 -0.00958
Au3 0.01789 0.02251 -0.00697
Au4 0.00227 0.00080 0.00057
Au5 0.00062 -0.00098 -0.00150
Au6 0.00024 0.00050 0.00029
Au7 -0.00058 -0.00130 0.00035
Au8 0.00030 -0.00085 0.00072

Lu8 moved by -0.01500 0.00000 0.00000; energy -847291.923864
Ge1 -0.00014 0.00123 0.00040
Ge2 0.00009 -0.00007 0.00087
Ge3 0.00006 -0.00020 -0.00025
Ge4 -0.00420 0.00189 -0.00006
Ge5 0.00031 0.00007 0.00024
Ge6 -0.00018 -0.00202 -0.00013
Ge7 -0.00114 0.00000 -0.00083
Ge8 0.00021 -0.00059 -0.00159
Lu1 -0.00096 -0.00005 0.00005
Lu2 -0.01650 0.00357 -0.00571
Lu3 -0.00038 -0.00025 -0.00047
Lu4 0.00032 -0.00034 -0.00007
Lu5 0.00199 -0.00055 -0.00060
Lu6 -0.00010 -0.00090 -0.00077
Lu7 -0.00071 -0.00048 -0.00049
Lu8 0.07946 0.00751 -0.00911
Lu9 0.00143 0.00028 0.00379
Lu10 0.00020 -0.00020 0.00126
Lu11 -0.00604 0.00094 0.01011
Lu12 0.00038 0.00159 0.00028
Lu13 -0.00020 0.00018 -0.00185
Lu14 -0.01254 -0.00162 -0.00687
Lu15 -0.00074 -0.00003 0.00040
Lu16 -0.00054 -0.00063 -0.00109
Lu17 -0.00002 -0.00100 -0.00049
Lu18 0.00053 0.00055 0.00045
Lu19 -0.00320 0.00460 -0.00448
Lu20 -0.00065 0.00066 -0.00066
Lu21 0.00084 0.00068 -0.00151
Lu22 -0.00012 -0.00027 -0.00201
Lu23 -0.00052 -0.00054 0.00084
Lu24 0.00020 0.00083 0.00066
Lu25 0.00142 -0.00105 0.00061
Lu26 0.00034 0.00008 -0.00033
Lu27 -0.01549 0.00231 0.00566
Lu28 -0.00085 -0.00107 -0.00042
Lu29 0.00239 -0.00133 0.00165
Lu30 -0.00127 -0.00137 -0.00189
Lu31 0.00015 0.00031 -0.00053
Lu32 -0.00054 0.00075 0.00042
Lu33 0.00037 0.00034 0.00015
Lu34 0.00233 0.00205 -0.00165
Lu35 0.00022 0.00041 0.00145
Lu36 -0.00030 -0.00159 -0.00175
Lu37 -0.00053 0.00023 0.00016
Lu38 0.00159 -0.00165 0.00168
Lu39 -0.00040 0.00034 0.00048
Lu40 -0.00023 -0.00032 0.00027
Lu41 -0.00109 0.00149 0.00050
Lu42 -0.00281 0.00509 0.00157
Lu43 -0.00040 -0.00084 -0.00042
Lu44 0.00046 -0.00095 -0.00019
Lu45 -0.00158 0.00257 -0.00310
Lu46 -0.00051 0.00022 0.00069
Lu47 -0.00051 -0.00026 -0.00053
Lu48 0.00027 0.00079 -0.00169
Au1 -0.00174 0.00084 -0.00122
Au2 0.00133 -0.00012 0.00947
Au3 -0.01742 -0.02102 0.00761
Au4 -0.00065 -0.00010 -0.00025
Au5 -0.00056 0.00091 -0.00061
Au6 0.00018 -0.00063 0.00085
Au7 -0.00051 -0.00103 -0.00008
Au8 -0.00076 -0.00022 0.00112

Lu8 moved by -0.00373 0.01453 0.00000; energy -847291.923957
Ge1 -0.00022 0.00105 0.00025
Ge2 0.00042 -0.00028 0.00085
Ge3 -0.00033 -0.00007 -0.00007
Ge4 -0.00186 0.00462 -0.00037
Ge5 0.00007 -0.00038 0.00075
Ge6 0.00302 0.00250 0.00186
Ge7 -0.00175 0.00172 -0.00082
Ge8 0.00047 0.00027 0.00003
Lu1 -0.00060 -0.00029 -0.00019
Lu2 -0.00303 -0.00089 -0.00078
Lu3 0.00017 0.00100 0.00066
Lu4 0.00040 -0.00129 -0.00030
Lu5 0.00254 -0.00069 -0.00048
Lu6 0.00042 -0.00089 -0.00021
Lu7 0.00038 0.00027 0.00006
Lu8 0.01239 -0.07977 0.02352
Lu9 0.00216 0.00072 0.00117
Lu10 -0.00125 0.00002 -0.00011
Lu11 -0.00198 -0.00210 0.00259
Lu12 0.00067 0.00168 -0.00012
Lu13 -0.00043 -0.00001 -0.00079
Lu14 0.00019 0.00194 0.00036
Lu15 0.00225 -0.00058 -0.00134
Lu16 -0.00085 -0.00053 -0.00103
Lu17 -0.00014 -0.00077 -0.00088
Lu18 -0.00168 0.00060 0.00057
Lu19 -0.00682 0.01409 -0.00724
Lu20 0.00005 0.00072 -0.00091
Lu21 -0.00129 -0.00054 -0.00021
Lu22 0.00008 0.00029 -0.00202
Lu23 -0.00001 0.00003 -0.00029
Lu24 -0.00043 0.00087 0.00073
Lu25 0.00141 -0.00083 0.00049
Lu26 0.00075 -0.00026 -0.00039
Lu27 -0.00449 0.00199 0.00339
Lu28 -0.00116 -0.00071 -0.00024
Lu29 0.00236 -0.00069 0.00183
Lu30 -0.00040 -0.00062 0.00033
Lu31 -0.00045 0.00151 -0.00098
Lu32 -0.00078 0.00019 0.00031
Lu33 0.00033 0.00055 -0.00006
Lu34 -0.00418 0.00558 -0.01268
Lu35 0.00106 -0.00104 0.00024
Lu36 -0.00011 -0.00011 -0.00395
Lu37 -0.00001 0.00002 0.00033
Lu38 0.00071 0.00249 -0.00138
Lu39 0.00018 0.01332 0.00484
Lu40 -0.00059 -0.00078 0.00100
Lu41 -0.00159 0.00203 0.00059
Lu42 -0.00824 0.01439 0.00528
Lu43 -0.00001 -0.00046 0.00058
Lu44 -0.00051 -0.00083 -0.00038
Lu45 -0.00291 0.00009 0.00401
Lu46 -0.00032 0.00027 0.00070
Lu47 0.00012 0.00032 0.00038
Lu48 0.00032 0.00061 -0.00180
Au1 -0.00123 0.00031 -0.00117
Au2 0.00056 -0.00124 -0.01093
Au3 0.01701 0.02102 -0.00688
Au4 0.00022 0.00036 0.00036
Au5 -0.00121 0.00080 -0.00082
Au6 0.00086 0.00029 0.00060
Au7 -0.00029 -0.00126 -0.00002
Au8 -0.00043 -0.00061 0.00122

Lu8 moved by 0.00373 -0.01453 0.00000; energy -847291.923936
Ge1 0.00005 0.00102 0.00033
Ge2 0.00023 -0.00004 0.00104
Ge3 -0.00027 -0.00043 0.00020
Ge4 0.00229 -0.00314 -0.00077
Ge5 0.00034 0.00026 0.00022
Ge6 -0.00178 0.00042 0.00047
Ge7 0.00127 -0.00279 -0.00012
Ge8 0.00037 -0.00054 -0.00158
Lu1 -0.00090 0.00004 0.00021
Lu2 0.00403 -0.00059 0.00182
Lu3 -0.00124 -0.00096 -0.00099
Lu4 -0.00022 -0.00019 -0.00090
Lu5 -0.00181 0.00213 0.00151
Lu6 -0.00034 -0.00058 -0.00057
Lu7 -0.00041 -0.00028 -0.00093
Lu8 -0.01191 0.07956 -0.02357
Lu9 0.00000 -0.00055 -0.00096
Lu10 0.00035 0.00024 0.00106
Lu11 0.00150 0.00159 -0.00072
Lu12 0.00052 0.00101 0.00079
Lu13 -0.00043 -0.00054 0.00002
Lu14 -0.00087 -0.00012 -0.00104
Lu15 -0.00201 0.00068 0.00128
Lu16 0.00008 -0.00037 -0.00066
Lu17 0.00029 -0.00072 -0.00053
Lu18 0.00017 0.00053 -0.00044
Lu19 0.00833 -0.01546 0.00712
Lu20 -0.00098 0.00056 -0.00037
Lu21 0.00272 0.00053 -0.00139
Lu22 -0.00073 -0.00014 -0.00161
Lu23 -0.00068 -0.00048 0.00082
Lu24 0.00049 0.00020 -0.00064
Lu25 0.00123 -0.00094 0.00061
Lu26 0.00031 -0.00060 0.00029
Lu27 0.00399 -0.00214 -0.00184
Lu28 -0.00089 -0.00064 -0.00040
Lu29 -0.00215 0.00044 -0.00057
Lu30 -0.00060 -0.00134 -0.00165
Lu31 0.00044 0.00014 0.00049
Lu32 0.00003 0.00052 0.00020
Lu33 0.00095 0.00050 -0.00001
Lu34 0.00537 -0.00760 0.01600
Lu35 -0.00087 -0.00006 0.00090
Lu36 -0.00008 0.00020 0.00298
Lu37 -0.00050 -0.00062 -0.00008
Lu38 -0.00041 -0.00072 0.00135
Lu39 0.00097 -0.01353 -0.00375
Lu40 0.00046 0.00031 -0.00180
Lu41 -0.00113 0.00113 0.00023
Lu42 0.00780 -0.01287 -0.00542
Lu43 0.00007 -0.00037 0.00017
Lu44 -0.00032 -0.00030 -0.00002
Lu45 0.00266 -0.00016 -0.00317
Lu46 -0.00056 -0.00068 -0.00006
Lu47 -0.00062 0.00004 -0.00085
Lu48 0.00069 0.00062 -0.00119
Au1 0.00093 -0.00104 0.00004
Au2 -0.00145 0.00119 0.01080
Au3 -0.01624 -0.01990 0.00752
Au4 0.00150 0.00032 -0.00005
Au5 0.00126 -0.00087 -0.00128
Au6 -0.00044 -0.00041 0.00055
Au7 -0.00080 -0.00107 0.00030
Au8 -0.00002 -0.00046 0.00063

Lu8 moved by -0.00452 -0.00573 0.01310; energy -847291.923513
Ge1 0.00030 0.00164 0.00010
Ge2 -0.00004 0.00011 0.00086
Ge3 -0.00036 -0.00025 -0.00017
Ge4 -0.00122 -0.00229 0.00154
Ge5 0.00066 0.00053 0.00090
Ge6 -0.00068 -0.00088 -0.00016
Ge7 -0.00078 -0.00146 -0.00095
Ge8 0.00047 -0.00021 -0.00193
Lu1 -0.00064 0.00024 0.00057
Lu2 -0.00264 0.00112 -0.00081
Lu3 -0.00051 -0.00071 -0.00066
Lu4 0.00003 0.00000 -0.00028
Lu5 0.00105 0.00015 0.00058
Lu6 -0.00047 -0.00093 -0.00029
Lu7 -0.00078 -0.00012 -0.00088
Lu8 0.03495 0.05745 -0.10239
Lu9 0.00144 0.00084 0.00071
Lu10 -0.00013 -0.00001 0.00125
Lu11 -0.01051 0.00162 0.01266
Lu12 0.00033 0.00118 0.00039
Lu13 0.00045 -0.00164 -0.00070
Lu14 0.00342 0.00186 -0.00042
Lu15 -0.00128 0.00012 0.00048
Lu16 -0.00055 -0.00065 -0.00078
Lu17 0.00088 -0.00070 -0.00047
Lu18 0.00110 0.00076 0.00032
Lu19 0.00655 -0.01204 0.00455
Lu20 -0.00079 0.00033 -0.00059
Lu21 0.00062 -0.00102 -0.00146
Lu22 0.00024 -0.00011 -0.00181
Lu23 -0.00059 -0.00010 0.00150
Lu24 -0.00012 0.00090 0.00053
Lu25 0.00143 -0.00028 0.00018
Lu26 0.00052 -0.00001 0.00063
Lu27 -0.01074 0.00147 0.00389
Lu28 -0.00073 -0.00096 -0.00050
Lu29 -0.00100 0.00028 0.00127
Lu30 -0.00047 -0.00075 -0.00100
Lu31 0.00100 0.00014 -0.00051
Lu32 -0.00017 0.00065 0.00036
Lu33 0.00063 0.00015 -0.00007
Lu34 0.00792 -0.01360 0.01955
Lu35 -0.00063 -0.00021 0.00126
Lu36 0.00023 0.00005 -0.00037
Lu37 -0.00057 -0.00040 0.00022
Lu38 0.00067 -0.00178 0.00126
Lu39 0.00119 0.00427 0.00073
Lu40 -0.00162 0.00035 -0.00023
Lu41 -0.00104 0.00122 0.00060
Lu42 0.00097 -0.00212 -0.00006
Lu43 -0.00008 -0.00024 0.00003
Lu44 0.00021 -0.00092 -0.00033
Lu45 -0.00171 -0.00127 -0.00291
Lu46 -0.00059 0.00040 0.00021
Lu47 -0.00048 0.00007 -0.00063
Lu48 0.00073 0.00027 -0.00106
Au1 -0.00001 -0.00053 -0.00001
Au2 -0.00725 -0.00876 0.05515
Au3 -0.01898 -0.02274 0.00905
Au4 0.00086 0.00005 -0.00062
Au5 -0.00037 0.00064 -0.00016
Au6 0.00053 0.00024 0.00065
Au7 -0.00058 -0.00111 0.00017
Au8 -0.00026 -0.00028 0.00107

Lu8 moved by 0.00452 0.00573 -0.01310; energy -847291.923766
Ge1 -0.00046 0.00045 0.00048
Ge2 0.00070 -0.00043 0.00103
Ge3 -0.00023 -0.00026 0.00030
Ge4 0.00164 0.00378 -0.00300
Ge5 -0.00027 -0.00065 0.00008
Ge6 0.00190 0.00374 0.00250
Ge7 0.00024 0.00049 0.00005
Ge8 0.00038 -0.00004 0.00038
Lu1 -0.00084 -0.00050 -0.00053
Lu2 0.00366 -0.00261 0.00182
Lu3 -0.00054 0.00075 0.00032
Lu4 0.00015 -0.00148 -0.00092
Lu5 -0.00026 0.00127 0.00039
Lu6 0.00053 -0.00058 -0.00049
Lu7 0.00073 0.00012 0.00002
Lu8 -0.03464 -0.05811 0.09991
Lu9 0.00080 -0.00063 -0.00046
Lu10 -0.00075 0.00027 -0.00031
Lu11 0.01039 -0.00225 -0.01120
Lu12 0.00086 0.00151 0.00026
Lu13 -0.00128 0.00100 -0.00009
Lu14 -0.00397 -0.00006 -0.00010
Lu15 0.00154 -0.00001 -0.00055
Lu16 -0.00022 -0.00025 -0.00091
Lu17 -0.00072 -0.00078 -0.00093
Lu18 -0.00260 0.00039 -0.00019
Lu19 -0.00517 0.01093 -0.00490
Lu20 -0.00014 0.00096 -0.00069
Lu21 0.00079 0.00097 -0.00012
Lu22 -0.00088 0.00025 -0.00182
Lu23 -0.00009 -0.00034 -0.00099
Lu24 0.00020 0.00018 -0.00046
Lu25 0.00123 -0.00150 0.00092
Lu26 0.00053 -0.00086 -0.00071
Lu27 0.01004 -0.00157 -0.00231
Lu28 -0.00131 -0.00039 -0.00015
Lu29 0.00116 -0.00051 -0.00005
Lu30 -0.00048 -0.00119 -0.00030
Lu31 -0.00097 0.00146 0.00003
Lu32 -0.00056 0.00010 0.00014
Lu33 0.00066 0.00090 0.00000
Lu34 -0.00689 0.01185 -0.01642
Lu35 0.00082 -0.00089 -0.00012
Lu36 -0.00041 0.00011 -0.00053
Lu37 0.00005 -0.00021 0.00002
Lu38 -0.00038 0.00353 -0.00129
Lu39 -0.00005 -0.00382 0.00068
Lu40 0.00146 -0.00081 -0.00059
Lu41 -0.00169 0.00196 0.00026
Lu42 -0.00112 0.00294 -0.00022
Lu43 0.00016 -0.00058 0.00072
Lu44 -0.00104 -0.00021 -0.00006
Lu45 0.00127 0.00109 0.00371
Lu46 -0.00030 -0.00081 0.00045
Lu47 0.00001 0.00033 0.00019
Lu48 0.00027 0.00095 -0.00193
Au1 -0.00030 -0.00019 -0.00113
Au2 0.00587 0.00802 -0.05211
Au3 0.02009 0.02467 -0.00841
Au4 0.00087 0.00063 0.00094
Au5 0.00043 -0.00072 -0.00194
Au6 -0.00012 -0.00035 0.00048
Au7 -0.00051 -0.00122 0.00010
Au8 -0.00019 -0.00080 0.00076

Lu9 moved by 0.01500 0.00000 0.00000; energy -847291.923991
Ge1 0.00020 0.00081 0.00067
Ge2 0.00032 0.00018 0.00102
Ge3 -0.00025 -0.00040 -0.00012
Ge4 0.00054 0.00081 -0.00049
Ge5 0.00246 -0.00917 -0.00571
Ge6 0.00100 0.00113 0.00127
Ge7 -0.00015 0.00032 -0.00031
Ge8 0.00052 -0.00027 -0.00044
Lu1 -0.00002 -0.00154 -0.00082
Lu2 0.00242 -0.00071 -0.00723
Lu3 -0.00043 -0.00188 -0.00128
Lu4 -0.00028 0.00001 0.00010
Lu5 0.00056 0.00085 0.00135
Lu6 0.00065 -0.00044 -0.00114
Lu7 0.00012 -0.00015 -0.00073
Lu8 0.00028 0.00132 0.00036
Lu9 -0.08568 0.00961 -0.00429
Lu10 -0.00058 0.00011 0.00011
Lu11 -0.00046 -0.00035 0.00092
Lu12 0.00126 0.00101 0.00018
Lu13 0.00535 0.00929 -0.00380
Lu14 -0.00090 0.00084 -0.00076
Lu15 0.00015 0.00024 -0.00035
Lu16 -0.00007 0.00009 -0.00054
Lu17 -0.00017 -0.00074 -0.00100
Lu18 0.00036 0.00017 -0.00101
Lu19 -0.00003 0.00276 0.00258
Lu20 -0.00118 0.00038 -0.00159
Lu21 0.00004 -0.00122 0.00047
Lu22 0.01923 0.00005 -0.00342
Lu23 -0.00030 -0.00020 0.00045
Lu24 0.00120 0.00098 -0.00043
Lu25 0.00157 -0.00188 0.00055
Lu26 0.00045 -0.00066 -0.00028
Lu27 0.00217 -0.00077 0.00216
Lu28 -0.00074 -0.00054 0.00067
Lu29 -0.00037 -0.00021 0.00074
Lu30 -0.00038 -0.00077 0.00006
Lu31 -0.00017 0.00053 -0.00026
Lu32 -0.00038 0.00001 -0.00005
Lu33 0.00043 0.00054 0.00018
Lu34 0.00049 -0.00108 0.00177
Lu35 0.00023 -0.00105 0.00037
Lu36 0.00712 -0.00644 -0.00202
Lu37 0.00096 0.00083 0.00121
Lu38 -0.00004 0.00125 -0.00013
Lu39 0.00040 0.00049 0.00117
Lu40 -0.00073 -0.00099 -0.00142
Lu41 0.00171 0.00188 0.00635
Lu42 -0.00086 0.00016 -0.00009
Lu43 -0.00103 -0.00174 0.00124
Lu44 0.00011 -0.00041 -0.00002
Lu45 0.00088 0.00280 0.00138
Lu46 -0.00087 -0.00106 0.00005
Lu47 0.00401 -0.00044 -0.00492
Lu48 0.00734 -0.00859 0.00458
Au1 0.00106 -0.00006 -0.00090
Au2 0.02823 0.00444 0.01073
Au3 0.00024 0.00042 0.00051
Au4 0.00069 0.00057 -0.00021
Au5 -0.00025 0.00009 -0.00112
Au6 0.00085 -0.00008 0.00024
Au7 0.00048 -0.00024 0.00171
Au8 0.00022 -0.00089 0.00169

Lu9 moved by -0.01500 0.00000 0.00000; energy -847291.923791
Ge1 -0.00037 0.00128 -0.00011
Ge2 0.00037 -0.00046 0.00086
Ge3 -0.00036 -0.00008 0.00026
Ge4 -0.00012 0.00069 -0.00067
Ge5 -0.00191 0.00895 0.00664
Ge6 0.00021 0.00172 0.00109
Ge7 -0.00037 -0.00131 -0.00061
Ge8 0.00032 -0.00001 -0.00113
Lu1 -0.00148 0.00127 0.00083
Lu2 -0.00135 -0.00079 0.00823
Lu3 -0.00065 0.00191 0.00093
Lu4 0.00045 -0.00149 -0.00132
Lu5 0.00021 0.00056 -0.00035
Lu6 -0.00056 -0.00103 0.00038
Lu7 -0.00016 0.00014 -0.00013
Lu8 0.00096 -0.00073 -0.00103
Lu9 0.08917 -0.00869 0.00514
Lu10 -0.00030 0.00013 0.00083
Lu11 0.00001 -0.00020 0.00091
Lu12 -0.00005 0.00168 0.00050
Lu13 -0.00629 -0.01014 0.00318
Lu14 0.00024 0.00091 0.00015
Lu15 0.00012 -0.00011 0.00024
Lu16 -0.00070 -0.00096 -0.00116
Lu17 0.00032 -0.00075 -0.00042
Lu18 -0.00187 0.00097 0.00112
Lu19 0.00124 -0.00368 -0.00295
Lu20 0.00027 0.00088 0.00031
Lu21 0.00137 0.00105 -0.00207
Lu22 -0.01900 0.00011 -0.00033
Lu23 -0.00040 -0.00026 0.00008
Lu24 -0.00112 0.00009 0.00049
Lu25 0.00108 0.00013 0.00051
Lu26 0.00060 -0.00025 0.00020
Lu27 -0.00272 0.00066 -0.00068
Lu28 -0.00131 -0.00081 -0.00133
Lu29 0.00053 -0.00001 0.00048
Lu30 -0.00060 -0.00120 -0.00137
Lu31 0.00017 0.00110 -0.00023
Lu32 -0.00038 0.00071 0.00055
Lu33 0.00085 0.00052 -0.00023
Lu34 0.00078 -0.00107 0.00188
Lu35 -0.00005 -0.00006 0.00077
Lu36 -0.00746 0.00680 0.00114
Lu37 -0.00139 -0.00127 -0.00093
Lu38 0.00034 0.00049 0.00008
Lu39 0.00069 -0.00022 0.00014
Lu40 0.00058 0.00056 0.00071
Lu41 -0.00447 0.00132 -0.00540
Lu42 0.00065 0.00069 -0.00014
Lu43 0.00111 0.00088 -0.00047
Lu44 -0.00095 -0.00074 -0.00038
Lu45 -0.00119 -0.00292 -0.00063
Lu46 -0.00003 0.00065 0.00059
Lu47 -0.00459 0.00083 0.00460
Lu48 -0.00644 0.00958 -0.00742
Au1 -0.00121 -0.00077 -0.00032
Au2 -0.03113 -0.00500 -0.01166
Au3 -0.00026 0.00009 0.00054
Au4 0.00105 0.00011 0.00051
Au5 0.00028 -0.00016 -0.00100
Au6 -0.00044 -0.00002 0.00092
Au7 -0.00163 -0.00208 -0.00146
Au8 -0.00067 -0.00020 0.00015

Lu9 moved by -0.00373 0.01453 0.00000; energy -847291.923762
Ge1 -0.00001 0.00156 -0.00014
Ge2 0.00058 0.00160 0.00060
Ge3 -0.00025 -0.00003 -0.00008
Ge4 0.00002 0.00055 -0.00047
Ge5 -0.01217 0.03478 0.02306
Ge6 0.00082 0.00167 0.00101
Ge7 -0.00079 -0.00036 -0.00086
Ge8 0.00083 -0.00002 -0.00114
Lu1 -0.00088 0.00234 0.00080
Lu2 0.00018 -0.00277 0.00421
Lu3 -0.00184 0.00192 0.00104
Lu4 -0.00017 -0.00076 -0.00064
Lu5 0.00018 0.00057 0.00004
Lu6 0.00015 -0.00090 -0.00083
Lu7 -0.00011 -0.00015 -0.00009
Lu8 0.00052 0.00062 0.00052
Lu9 0.03174 -0.09449 -0.01190
Lu10 -0.00005 0.00048 -0.00023
Lu11 -0.00024 -0.00042 0.00046
Lu12 0.00021 0.00187 -0.00042
Lu13 0.00331 0.00884 -0.00411
Lu14 -0.00052 0.00101 -0.00037
Lu15 0.00035 0.00007 -0.00034
Lu16 -0.00239 0.00226 -0.00048
Lu17 -0.00016 -0.00052 -0.00028
Lu18 -0.00179 0.00044 0.00062
Lu19 0.00468 0.00487 0.00651
Lu20 -0.00056 0.00069 -0.00094
Lu21 0.00026 0.01411 -0.01253
Lu22 -0.00799 -0.00095 -0.00151
Lu23 -0.00052 -0.00061 0.00039
Lu24 0.00060 0.00081 0.00035
Lu25 0.00182 -0.00083 0.00079
Lu26 0.00053 -0.00033 -0.00005
Lu27 -0.00143 -0.00038 0.00058
Lu28 -0.00132 -0.00131 0.00220
Lu29 0.00058 -0.00015 0.00071
Lu30 -0.00028 -0.00025 0.00025
Lu31 -0.00016 0.00084 0.00003
Lu32 -0.00045 0.00029 0.00052
Lu33 0.00081 0.00056 0.00010
Lu34 0.00047 -0.00088 0.00187
Lu35 0.00016 -0.00023 -0.00043
Lu36 -0.00716 0.00458 -0.00170
Lu37 0.00590 0.00150 0.00040
Lu38 0.00031 0.00041 -0.00017
Lu39 0.00079 -0.00020 0.00040
Lu40 0.00105 -0.00036 -0.00011
Lu41 -0.00046 0.00128 0.00067
Lu42 0.00017 0.00060 0.00017
Lu43 -0.00098 -0.00031 0.00050
Lu44 -0.00058 -0.00014 -0.00011
Lu45 0.00016 -0.00088 0.00071
Lu46 0.00092 -0.00090 -0.00029
Lu47 -0.00287 -0.00282 0.00212
Lu48 -0.00997 0.01736 -0.01033
Au1 0.00094 0.00284 -0.00089
Au2 -0.00227 0.00054 0.00038
Au3 -0.00024 0.00071 -0.00014
Au4 0.00110 0.00074 -0.00001
Au5 0.00001 -0.00020 -0.00120
Au6 -0.00009 0.00032 0.00106
Au7 -0.00093 -0.00097 0.00011
Au8 -0.00051 -0.00053 -0.00038

Lu9 moved by 0.00373 -0.01453 0.00000; energy -847291.923853
Ge1 -0.00018 0.00052 0.00071
Ge2 0.00008 -0.00193 0.00129
Ge3 -0.00035 -0.00045 0.00021
Ge4 0.00041 0.00095 -0.00068
Ge5 0.01204 -0.03314 -0.02074
Ge6 0.00041 0.00118 0.00135
Ge7 0.00025 -0.00062 -0.00006
Ge8 0.00003 -0.00025 -0.00042
Lu1 -0.00062 -0.00256 -0.00073
Lu2 0.00083 0.00123 -0.00303
Lu3 0.00078 -0.00191 -0.00139
Lu4 0.00033 -0.00074 -0.00060
Lu5 0.00058 0.00085 0.00097
Lu6 -0.00006 -0.00057 0.00007
Lu7 0.00008 0.00015 -0.00078
Lu8 0.00074 -0.00003 -0.00114
Lu9 -0.02938 0.09315 0.01096
Lu10 -0.00084 -0.00024 0.00116
Lu11 -0.00021 -0.00011 0.00138
Lu12 0.00099 0.00080 0.00112
Lu13 -0.00427 -0.00956 0.00345
Lu14 -0.00016 0.00074 -0.00028
Lu15 -0.00010 0.00006 0.00022
Lu16 0.00162 -0.00313 -0.00119
Lu17 0.00032 -0.00098 -0.00114
Lu18 0.00028 0.00071 -0.00052
Lu19 -0.00358 -0.00595 -0.00705
Lu20 -0.00034 0.00058 -0.00034
Lu21 0.00112 -0.01372 0.01063
Lu22 0.00738 0.00115 -0.00210
Lu23 -0.00018 0.00014 0.00013
Lu24 -0.00054 0.00026 -0.00027
Lu25 0.00081 -0.00093 0.00028
Lu26 0.00052 -0.00057 -0.00004
Lu27 0.00091 0.00021 0.00092
Lu28 -0.00073 -0.00004 -0.00287
Lu29 -0.00041 -0.00008 0.00050
Lu30 -0.00071 -0.00170 -0.00153
Lu31 0.00017 0.00080 -0.00052
Lu32 -0.00031 0.00043 -0.00003
Lu33 0.00047 0.00051 -0.00014
Lu34 0.00081 -0.00126 0.00179
Lu35 0.00003 -0.00087 0.00157
Lu36 0.00680 -0.00441 0.00074
Lu37 -0.00629 -0.00196 -0.00011
Lu38 -0.00002 0.00133 0.00011
Lu39 0.00030 0.00046 0.00092
Lu40 -0.00117 -0.00011 -0.00066
Lu41 -0.00231 0.00188 0.00000
Lu42 -0.00036 0.00025 -0.00039
Lu43 0.00105 -0.00053 0.00026
Lu44 -0.00025 -0.00100 -0.00031
Lu45 -0.00044 0.00086 0.00010
Lu46 -0.00181 0.00051 0.00096
Lu47 0.00241 0.00320 -0.00263
Lu48 0.01122 -0.01662 0.00772
Au1 -0.00093 -0.00393 -0.00057
Au2 0.00154 -0.00055 -0.00035
Au3 0.00022 -0.00020 0.00117
Au4 0.00062 -0.00005 0.00034
Au5 0.00003 0.00013 -0.00092
Au6 0.00051 -0.00045 0.00011
Au7 -0.00020 -0.00135 0.00014
Au8 0.00005 -0.00055 0.00223

Lu9 moved by -0.00452 -0.00573 0.01310; energy -847291.924009
Ge1 -0.00019 0.00060 0.00010
Ge2 -0.00014 -0.00142 0.00206
Ge3 -0.00042 -0.00048 0.00017
Ge4 0.00026 0.00064 -0.00079
Ge5 -0.00215 0.00745 0.00443
Ge6 0.00044 0.00144 0.00146
Ge7 -0.00002 -0.00091 -0.00007
Ge8 0.00022 -0.00012 -0.00092
Lu1 -0.00132 0.00098 0.00030
Lu2 -0.00617 -0.00092 0.01988
Lu3 -0.00042 0.00083 -0.00009
Lu4 -0.00024 -0.00126 -0.00084
Lu5 0.00047 0.00079 0.00078
Lu6 -0.00080 -0.00105 0.00070
Lu7 0.00013 0.00006 -0.00003
Lu8 -0.00243 -0.00012 -0.00135
Lu9 0.01954 0.02202 -0.06772
Lu10 -0.00009 0.00013 0.00073
Lu11 -0.00029 0.00035 0.00138
Lu12 -0.00013 0.00123 0.00086
Lu13 -0.00750 -0.01179 0.00308
Lu14 -0.00037 0.00102 -0.00031
Lu15 -0.00035 0.00002 0.00043
Lu16 -0.00050 -0.00153 -0.00075
Lu17 0.00062 -0.00060 -0.00067
Lu18 -0.00204 0.00125 0.00021
Lu19 0.00226 0.00338 0.00337
Lu20 -0.00071 0.00080 -0.00033
Lu21 0.00122 -0.01365 0.00801
Lu22 -0.00971 0.00063 0.00009
Lu23 -0.00051 -0.00054 0.00016
Lu24 0.00015 0.00059 0.00012
Lu25 0.00062 -0.00098 0.00048
Lu26 0.00068 -0.00051 0.00009
Lu27 0.00020 -0.00088 0.00078
Lu28 -0.00024 0.00135 -0.00530
Lu29 -0.00046 -0.00016 0.00032
Lu30 -0.00061 -0.00096 0.00019
Lu31 -0.00001 0.00097 -0.00040
Lu32 -0.00036 0.00099 0.00020
Lu33 0.00098 0.00077 0.00007
Lu34 0.00108 -0.00110 0.00199
Lu35 0.00036 -0.00038 0.00130
Lu36 0.00016 -0.00132 -0.00080
Lu37 -0.00024 -0.00115 -0.00064
Lu38 0.00017 0.00107 0.00010
Lu39 0.00037 0.00023 0.00063
Lu40 0.00086 0.00018 -0.00083
Lu41 0.00568 0.00252 0.01401
Lu42 0.00001 0.00027 -0.00069
Lu43 0.00174 0.00041 -0.00066
Lu44 -0.00091 -0.00036 -0.00031
Lu45 0.00052 0.00091 0.00023
Lu46 -0.00029 0.00015 0.00083
Lu47 -0.00809 0.00256 0.00794
Lu48 0.00720 -0.00937 0.00267
Au1 -0.00016 -0.00262 0.00002
Au2 0.00079 0.00172 0.00005
Au3 0.00036 -0.00104 0.00157
Au4 0.00078 -0.00006 0.00029
Au5 0.00024 -0.00024 -0.00078
Au6 -0.00034 -0.00056 0.00054
Au7 0.00022 -0.00132 -0.00044
Au8 -0.00015 -0.00093 0.00209

Lu9 moved by 0.00452 0.00573 -0.01310; energy -847291.923984
Ge1 0.00003 0.00147 0.00048
Ge2 0.00080 0.00109 -0.00015
Ge3 -0.00018 -0.00001 -0.00003
Ge4 0.00017 0.00086 -0.00037
Ge5 0.00269 -0.00770 -0.00367
Ge6 0.00077 0.00142 0.00090
Ge7 -0.00051 -0.00007 -0.00086
Ge8 0.00062 -0.00016 -0.00065
Lu1 -0.00018 -0.00122 -0.00028
Lu2 0.00754 -0.00070 -0.01943
Lu3 -0.00065 -0.00077 -0.00024
Lu4 0.00041 -0.00024 -0.00039
Lu5 0.00029 0.00064 0.00021
Lu6 0.00086 -0.00042 -0.00146
Lu7 -0.00016 -0.00007 -0.00086
Lu8 0.00369 0.00069 0.00081
Lu9 -0.01796 -0.02195 0.06817
Lu10 -0.00078 0.00012 0.00022
Lu11 -0.00015 -0.00091 0.00045
Lu12 0.00130 0.00146 -0.00018
Lu13 0.00648 0.01093 -0.00380
Lu14 -0.00031 0.00073 -0.00032
Lu15 0.00062 0.00011 -0.00054
Lu16 -0.00027 0.00063 -0.00096
Lu17 -0.00046 -0.00089 -0.00075
Lu18 0.00050 -0.00013 -0.00007
Lu19 -0.00102 -0.00427 -0.00364
Lu20 -0.00020 0.00046 -0.00095
Lu21 0.00015 0.01403 -0.00980
Lu22 0.00915 -0.00050 -0.00371
Lu23 -0.00019 0.00009 0.00039
Lu24 -0.00008 0.00049 -0.00005
Lu25 0.00203 -0.00078 0.00059
Lu26 0.00037 -0.00039 -0.00018
Lu27 -0.00068 0.00072 0.00075
Lu28 -0.00181 -0.00267 0.00458
Lu29 0.00062 -0.00006 0.00089
Lu30 -0.00037 -0.00102 -0.00149
Lu31 0.00000 0.00065 -0.00009
Lu32 -0.00040 -0.00027 0.00029
Lu33 0.00029 0.00029 -0.00013
Lu34 0.00019 -0.00104 0.00166
Lu35 -0.00018 -0.00072 -0.00016
Lu36 -0.00031 0.00137 -0.00013
Lu37 -0.00024 0.00059 0.00089
Lu38 0.00014 0.00068 -0.00015
Lu39 0.00072 0.00003 0.00068
Lu40 -0.00099 -0.00063 0.00005
Lu41 -0.00820 0.00076 -0.01296
Lu42 -0.00023 0.00057 0.00047
Lu43 -0.00170 -0.00126 0.00144
Lu44 0.00006 -0.00080 -0.00010
Lu45 -0.00081 -0.00093 0.00056
Lu46 -0.00060 -0.00054 -0.00019
Lu47 0.00733 -0.00211 -0.00808
Lu48 -0.00609 0.01049 -0.00571
Au1 -0.00004 0.00189 -0.00121
Au2 -0.00155 -0.00175 -0.00004
Au3 -0.00038 0.00157 -0.00053
Au4 0.00093 0.00074 0.00001
Au5 -0.00019 0.00015 -0.00131
Au6 0.00076 0.00045 0.00061
Au7 -0.00133 -0.00101 0.00070
Au8 -0.00029 -0.00017 -0.00021

Lu10 moved by 0.01500 0.00000 0.00000; energy -847291.923977
Ge1 0.00016 0.00110 0.00062
Ge2 0.00065 0.00003 0.00104
Ge3 0.00855 -0.00501 0.00412
Ge4 0.00169 0.00102 0.00011
Ge5 0.00038 0.00014 -0.00060
Ge6 0.01530 -0.00227 0.01751
Ge7 0.00026 -0.00025 -0.00061
Ge8 0.00098 0.00277 -0.00113
Lu1 -0.00090 -0.00092 0.00166
Lu2 0.00025 -0.00023 0.00077
Lu3 -0.00065 -0.00042 -0.00023
Lu4 0.00231 -0.00215 -0.00007
Lu5 0.01592 0.00123 -0.00648
Lu6 -0.00015 -0.00003 -0.00022
Lu7 0.00055 -0.00466 -0.00017
Lu8 -0.00003 -0.00070 -0.00060
Lu9 0.00094 0.00045 0.00063
Lu10 -0.07348 0.00343 -0.01556
Lu11 -0.00003 0.00026 0.00117
Lu12 0.00084 0.00179 0.00016
Lu13 -0.00060 -0.00066 -0.00067
Lu14 0.00342 0.01096 0.00238
Lu15 0.00020 -0.00123 0.00076
Lu16 -0.00038 -0.00001 -0.00146
Lu17 0.00036 -0.00096 -0.00077
Lu18 -0.00145 0.00164 -0.00078
Lu19 0.00024 -0.00066 -0.00044
Lu20 0.00531 0.00654 0.00500
Lu21 0.00086 -0.00023 -0.00134
Lu22 -0.00033 0.00020 -0.00190
Lu23 -0.00008 -0.00016 0.00018
Lu24 -0.00064 0.00056 0.00053
Lu25 0.00143 -0.00060 0.00062
Lu26 0.00190 0.00043 0.00087
Lu27 -0.00021 -0.00018 0.00085
Lu28 -0.00142 -0.00188 -0.00074
Lu29 0.00034 -0.00018 0.00088
Lu30 0.00955 0.00229 -0.00776
Lu31 0.00030 0.00087 0.00008
Lu32 -0.00149 -0.00114 0.00056
Lu33 0.00076 0.00089 -0.00053
Lu34 0.00090 -0.00091 0.00186
Lu35 0.00824 -0.00887 -0.00074
Lu36 0.00012 0.00007 0.00004
Lu37 -0.00030 -0.00072 -0.00017
Lu38 -0.00104 -0.00293 0.00238
Lu39 0.00046 -0.00019 0.00028
Lu40 0.00012 -0.00026 -0.00023
Lu41 -0.00179 0.00264 0.00077
Lu42 0.00006 0.00053 -0.00023
Lu43 0.00060 -0.00048 -0.00007
Lu44 -0.00054 -0.00121 0.00028
Lu45 0.00087 -0.00029 -0.00019
Lu46 -0.00053 0.00020 -0.00011
Lu47 0.00091 0.00048 -0.00045
Lu48 0.00058 0.00087 -0.00132
Au1 0.00012 -0.00049 -0.00117
Au2 -0.00001 0.00023 0.00031
Au3 0.00000 0.00165 -0.00005
Au4 0.00037 0.00014 -0.00007
Au5 -0.00006 0.00001 -0.00112
Au6 0.00024 -0.00033 0.00079
Au7 -0.00066 -0.00146 -0.00006
Au8 -0.00025 -0.00080 0.00084

Lu10 moved by -0.01500 0.00000 0.00000; energy -847291.924027
Ge1 -0.00033 0.00096 -0.00006
Ge2 -0.00001 -0.00034 0.00085
Ge3 -0.00966 0.00492 -0.00440
Ge4 -0.00127 0.00051 -0.00126
Ge5 -0.00001 -0.00027 0.00155
Ge6 -0.01332 0.00505 -0.01433
Ge7 -0.00081 -0.00075 -0.00031
Ge8 -0.00010 -0.00288 -0.00039
Lu1 -0.00062 0.00061 -0.00153
Lu2 0.00082 -0.00133 0.00031
Lu3 -0.00039 0.00048 -0.00014
Lu4 -0.00219 0.00065 -0.00116
Lu5 -0.01561 0.00021 0.00773
Lu6 0.00023 -0.00141 -0.00057
Lu7 -0.00055 0.00455 -0.00068
Lu8 0.00125 0.00128 0.00000
Lu9 0.00122 -0.00029 -0.00039
Lu10 0.07219 -0.00352 0.01621
Lu11 -0.00043 -0.00079 0.00064
Lu12 0.00035 0.00089 0.00052
Lu13 -0.00025 0.00006 -0.00007
Lu14 -0.00400 -0.00910 -0.00297
Lu15 0.00006 0.00141 -0.00087
Lu16 -0.00039 -0.00089 -0.00021
Lu17 -0.00021 -0.00053 -0.00067
Lu18 -0.00011 -0.00055 0.00079
Lu19 0.00099 -0.00028 0.00005
Lu20 -0.00629 -0.00543 -0.00642
Lu21 0.00055 0.00018 -0.00029
Lu22 -0.00029 -0.00004 -0.00173
Lu23 -0.00062 -0.00030 0.00035
Lu24 0.00071 0.00055 -0.00047
Lu25 0.00122 -0.00116 0.00044
Lu26 -0.00084 -0.00134 -0.00093
Lu27 -0.00033 0.00002 0.00065
Lu28 -0.00064 0.00053 0.00010
Lu29 -0.00018 -0.00006 0.00033
Lu30 -0.01004 -0.00410 0.00622
Lu31 -0.00028 0.00077 -0.00056
Lu32 0.00076 0.00190 -0.00014
Lu33 0.00051 0.00017 0.00047
Lu34 0.00038 -0.00125 0.00179
Lu35 -0.00783 0.00754 0.00184
Lu36 -0.00031 -0.00001 -0.00094
Lu37 -0.00019 0.00012 0.00043
Lu38 0.00135 0.00470 -0.00245
Lu39 0.00060 0.00045 0.00098
Lu40 -0.00024 -0.00019 -0.00056
Lu41 -0.00097 0.00058 0.00010
Lu42 -0.00028 0.00032 0.00000
Lu43 -0.00051 -0.00034 0.00084
Lu44 -0.00029 0.00006 -0.00068
Lu45 -0.00116 0.00027 0.00103
Lu46 -0.00037 -0.00062 0.00078
Lu47 -0.00141 -0.00016 0.00000
Lu48 0.00042 0.00036 -0.00167
Au1 -0.00042 -0.00025 0.00004
Au2 -0.00081 -0.00029 -0.00037
Au3 -0.00001 -0.00113 0.00108
Au4 0.00136 0.00054 0.00038
Au5 0.00011 -0.00009 -0.00098
Au6 0.00016 0.00020 0.00037
Au7 -0.00044 -0.00087 0.00034
Au8 -0.00020 -0.00028 0.00100

Lu10 moved by -0.00373 0.01453 0.00000; energy -847291.923970
Ge1 -0.00028 0.00097 0.00027
Ge2 0.00009 -0.00016 0.00083
Ge3 -0.00582 0.00429 -0.00198
Ge4 0.00045 0.00144 -0.00070
Ge5 0.00072 -0.00039 0.00022
Ge6 -0.00390 0.00512 -0.00293
Ge7 -0.00046 -0.00042 -0.00026
Ge8 -0.00058 0.03696 0.00638
Lu1 0.00031 0.00306 -0.00867
Lu2 0.00014 -0.00087 0.00037
Lu3 -0.00044 0.00028 0.00047
Lu4 -0.00035 0.00024 -0.00045
Lu5 -0.00542 0.00020 0.00460
Lu6 -0.00001 0.00148 -0.00071
Lu7 -0.00234 0.01589 -0.00115
Lu8 0.00110 0.00051 -0.00027
Lu9 0.00110 0.00034 0.00015
Lu10 0.02102 -0.08580 0.00648
Lu11 -0.00078 -0.00029 0.00052
Lu12 0.00032 0.00110 0.00048
Lu13 -0.00018 -0.00046 -0.00042
Lu14 0.00250 0.00397 0.00223
Lu15 0.00061 0.00388 -0.00056
Lu16 -0.00049 -0.00060 -0.00097
Lu17 -0.00067 0.00086 -0.00189
Lu18 -0.00139 0.00137 0.00223
Lu19 0.00100 -0.00019 -0.00010
Lu20 0.00431 -0.00071 0.00209
Lu21 0.00113 -0.00017 -0.00061
Lu22 -0.00044 -0.00005 -0.00203
Lu23 -0.00052 -0.00020 0.00035
Lu24 0.00042 -0.00010 -0.00040
Lu25 0.00080 -0.00093 0.00033
Lu26 -0.00054 -0.00056 -0.00056
Lu27 -0.00017 0.00050 0.00112
Lu28 -0.00080 0.00098 -0.00023
Lu29 0.00074 0.00062 0.00034
Lu30 -0.00107 -0.00066 -0.00056
Lu31 0.00011 0.00092 -0.00045
Lu32 -0.00221 0.00427 -0.00794
Lu33 0.00060 0.00061 -0.00007
Lu34 0.00034 -0.00147 0.00151
Lu35 -0.00939 0.00528 -0.00068
Lu36 -0.00011 0.00022 0.00017
Lu37 -0.00015 -0.00056 0.00024
Lu38 0.00314 0.00108 -0.00220
Lu39 0.00076 0.00025 0.00005
Lu40 -0.00021 0.00023 -0.00046
Lu41 -0.00062 0.00084 -0.00021
Lu42 -0.00022 0.00040 0.00015
Lu43 0.00042 -0.00166 -0.00033
Lu44 -0.00111 -0.00098 -0.00024
Lu45 0.00025 -0.00001 0.00189
Lu46 -0.00047 -0.00037 0.00073
Lu47 -0.00118 0.00111 0.00396
Lu48 0.00077 0.00042 -0.00171
Au1 -0.00068 -0.00020 0.00010
Au2 -0.00074 -0.00043 -0.00056
Au3 -0.00071 -0.00001 0.00052
Au4 0.00117 0.00036 0.00004
Au5 0.00016 -0.00024 -0.00106
Au6 0.00001 0.00025 0.00067
Au7 0.00010 -0.00086 0.00052
Au8 -0.00014 -0.00093 0.00134

Lu10 moved by 0.00373 -0.01453 0.00000; energy -847291.923783
Ge1 0.00011 0.00109 0.00029
Ge2 0.00055 -0.00014 0.00106
Ge3 0.00492 -0.00465 0.00202
Ge4 -0.00004 0.00006 -0.00046
Ge5 -0.00033 0.00026 0.00072
Ge6 0.00511 -0.00224 0.00522
Ge7 -0.00008 -0.00057 -0.00066
Ge8 0.00139 -0.03947 -0.00833
Lu1 -0.00178 -0.00333 0.00865
Lu2 0.00094 -0.00069 0.00069
Lu3 -0.00061 -0.00023 -0.00081
Lu4 0.00049 -0.00173 -0.00078
Lu5 0.00616 0.00118 -0.00359
Lu6 0.00005 -0.00301 -0.00010
Lu7 0.00218 -0.01524 0.00018
Lu8 0.00013 0.00007 -0.00032
Lu9 0.00105 -0.00020 0.00008
Lu10 -0.02183 0.08774 -0.00520
Lu11 0.00032 -0.00027 0.00132
Lu12 0.00086 0.00158 0.00019
Lu13 -0.00066 -0.00013 -0.00029
Lu14 -0.00300 -0.00210 -0.00276
Lu15 -0.00032 -0.00383 0.00049
Lu16 -0.00026 -0.00030 -0.00071
Lu17 0.00082 -0.00231 0.00043
Lu18 -0.00020 -0.00023 -0.00205
Lu19 0.00024 -0.00076 -0.00028
Lu20 -0.00519 0.00207 -0.00334
Lu21 0.00028 0.00012 -0.00103
Lu22 -0.00019 0.00021 -0.00162
Lu23 -0.00017 -0.00026 0.00018
Lu24 -0.00036 0.00117 0.00045
Lu25 0.00186 -0.00082 0.00073
Lu26 0.00157 -0.00034 0.00045
Lu27 -0.00036 -0.00065 0.00037
Lu28 -0.00125 -0.00236 -0.00042
Lu29 -0.00059 -0.00083 0.00087
Lu30 0.00006 -0.00133 -0.00070
Lu31 -0.00009 0.00070 -0.00004
Lu32 0.00150 -0.00359 0.00866
Lu33 0.00066 0.00044 0.00000
Lu34 0.00095 -0.00067 0.00214
Lu35 0.00993 -0.00651 0.00187
Lu36 -0.00007 -0.00016 -0.00108
Lu37 -0.00035 -0.00003 0.00001
Lu38 -0.00292 0.00062 0.00222
Lu39 0.00034 0.00004 0.00122
Lu40 0.00010 -0.00067 -0.00031
Lu41 -0.00213 0.00234 0.00108
Lu42 0.00000 0.00046 -0.00038
Lu43 -0.00035 0.00084 0.00109
Lu44 0.00025 -0.00019 -0.00016
Lu45 -0.00057 -0.00001 -0.00107
Lu46 -0.00041 -0.00004 -0.00007
Lu47 0.00069 -0.00078 -0.00454
Lu48 0.00022 0.00080 -0.00129
Au1 0.00039 -0.00054 -0.00123
Au2 -0.00008 0.00038 0.00050
Au3 0.00072 0.00057 0.00048
Au4 0.00055 0.00029 0.00025
Au5 -0.00011 0.00016 -0.00103
Au6 0.00041 -0.00037 0.00048
Au7 -0.00121 -0.00146 -0.00025
Au8 -0.00029 -0.00016 0.00051

Lu10 moved by -0.00452 -0.00573 0.01310; energy -847291.924020
Ge1 -0.00029 0.00090 0.00032
Ge2 0.00027 -0.00099 0.00120
Ge3 0.00118 -0.00235 0.00188
Ge4 -0.00067 -0.00004 -0.00091
Ge5 -0.00094 -0.00035 0.00315
Ge6 0.00577 0.00007 0.00708
Ge7 0.00002 -0.00106 0.00005
Ge8 -0.00178 -0.01032 -0.00173
Lu1 -0.00193 -0.00161 0.01519
Lu2 0.00055 -0.00133 0.00057
Lu3 0.00062 0.00103 -0.00214
Lu4 -0.00082 -0.00133 -0.00120
Lu5 -0.00928 0.00171 0.00441
Lu6 -0.00014 -0.00054 -0.00023
Lu7 0.00126 -0.00771 0.00046
Lu8 0.00000 -0.00009 0.00005
Lu9 0.00081 -0.00087 -0.00027
Lu10 0.00609 0.03445 -0.05846
Lu11 -0.00014 -0.00020 0.00070
Lu12 0.00033 0.00143 0.00038
Lu13 -0.00024 0.00058 -0.00025
Lu14 -0.00155 -0.00004 -0.00209
Lu15 -0.00005 -0.00096 0.00015
Lu16 -0.00035 -0.00053 -0.00001
Lu17 0.00083 -0.00210 0.00027
Lu18 -0.00063 0.00376 0.01281
Lu19 0.00060 -0.00052 -0.00050
Lu20 -0.00051 0.00202 0.00044
Lu21 0.00009 0.00036 -0.00062
Lu22 -0.00020 0.00036 -0.00126
Lu23 0.00008 -0.00070 0.00011
Lu24 0.00029 0.00042 0.00011
Lu25 0.00136 -0.00081 0.00037
Lu26 0.00104 -0.00035 0.00024
Lu27 0.00017 -0.00019 0.00082
Lu28 -0.00009 0.00003 -0.00052
Lu29 0.00010 0.00040 0.00066
Lu30 -0.00657 -0.00316 0.00678
Lu31 -0.00079 0.00103 -0.00027
Lu32 0.00189 -0.00675 0.00862
Lu33 0.00033 0.00060 0.00013
Lu34 0.00057 -0.00101 0.00169
Lu35 0.00075 -0.00128 -0.00159
Lu36 -0.00118 -0.00005 0.00009
Lu37 0.00016 -0.00025 0.00049
Lu38 -0.00008 0.00250 -0.00135
Lu39 0.00078 -0.00020 0.00226
Lu40 0.00050 0.00036 0.00006
Lu41 -0.00128 0.00114 0.00013
Lu42 0.00043 0.00050 -0.00004
Lu43 -0.00016 -0.00032 0.00069
Lu44 0.00042 -0.00022 -0.00044
Lu45 0.00148 0.00067 0.00165
Lu46 -0.00028 -0.00045 0.00074
Lu47 0.00166 -0.00388 -0.00062
Lu48 0.00024 0.00037 -0.00138
Au1 -0.00066 -0.00037 -0.00015
Au2 -0.00006 0.00019 0.00054
Au3 0.00024 -0.00089 0.00052
Au4 0.00077 0.00077 -0.00025
Au5 0.00003 -0.00024 -0.00105
Au6 0.00008 -0.00012 0.00050
Au7 -0.00068 -0.00139 -0.00001
Au8 -0.00044 -0.00005 0.00101

Lu10 moved by 0.00452 0.00573 -0.01310; energy -847291.924071
Ge1 0.00013 0.00118 0.00025
Ge2 0.00037 0.00070 0.00069
Ge3 -0.00178 0.00189 -0.00175
Ge4 0.00108 0.00154 -0.00024
Ge5 0.00135 0.00022 -0.00222
Ge6 -0.00445 0.00280 -0.00480
Ge7 -0.00057 0.00006 -0.00095
Ge8 0.00267 0.01021 0.00004
Lu1 0.00029 0.00164 -0.01582
Lu2 0.00052 -0.00024 0.00050
Lu3 -0.00162 -0.00094 0.00171
Lu4 0.00099 -0.00018 -0.00003
Lu5 0.00988 -0.00025 -0.00339
Lu6 0.00020 -0.00092 -0.00056
Lu7 -0.00131 0.00768 -0.00135
Lu8 0.00123 0.00069 -0.00065
Lu9 0.00134 0.00105 0.00049
Lu10 -0.00745 -0.03463 0.05978
Lu11 -0.00031 -0.00033 0.00111
Lu12 0.00085 0.00125 0.00029
Lu13 -0.00061 -0.00119 -0.00049
Lu14 0.00089 0.00172 0.00147
Lu15 0.00033 0.00109 -0.00025
Lu16 -0.00042 -0.00037 -0.00169
Lu17 -0.00066 0.00063 -0.00168
Lu18 -0.00092 -0.00251 -0.01239
Lu19 0.00064 -0.00042 0.00012
Lu20 -0.00031 -0.00072 -0.00159
Lu21 0.00131 -0.00042 -0.00100
Lu22 -0.00042 -0.00021 -0.00237
Lu23 -0.00078 0.00024 0.00042
Lu24 -0.00019 0.00068 -0.00002
Lu25 0.00128 -0.00094 0.00070
Lu26 0.00002 -0.00057 -0.00032
Lu27 -0.00070 0.00005 0.00068
Lu28 -0.00195 -0.00138 -0.00013
Lu29 0.00007 -0.00063 0.00055
Lu30 0.00603 0.00130 -0.00832
Lu31 0.00079 0.00060 -0.00022
Lu32 -0.00257 0.00721 -0.00778
Lu33 0.00093 0.00046 -0.00021
Lu34 0.00071 -0.00113 0.00196
Lu35 -0.00056 0.00020 0.00274
Lu36 0.00100 0.00014 -0.00097
Lu37 -0.00067 -0.00035 -0.00023
Lu38 0.00033 -0.00078 0.00131
Lu39 0.00029 0.00046 -0.00095
Lu40 -0.00062 -0.00082 -0.00085
Lu41 -0.00147 0.00205 0.00073
Lu42 -0.00064 0.00036 -0.00019
Lu43 0.00023 -0.00049 0.00006
Lu44 -0.00128 -0.00095 0.00004
Lu45 -0.00178 -0.00067 -0.00081
Lu46 -0.00060 0.00002 -0.00008
Lu47 -0.00212 0.00419 0.00007
Lu48 0.00076 0.00085 -0.00162
Au1 0.00036 -0.00036 -0.00097
Au2 -0.00076 -0.00026 -0.00061
Au3 -0.00024 0.00139 0.00050
Au4 0.00095 -0.00006 0.00057
Au5 0.00001 0.00016 -0.00105
Au6 0.00033 0.00001 0.00065
Au7 -0.00042 -0.00094 0.00028
Au8 -0.00002 -0.00105 0.00085

Lu11 moved by 0.01500 0.00000 0.00000; energy -847291.923958
Ge1 -0.00068 0.00154 -0.00001
Ge2 0.00039 -0.00039 0.00057
Ge3 0.00470 -0.00422 -0.00201
Ge4 0.03327 0.00746 0.00462
Ge5 0.00004 -0.00040 0.00056
Ge6 0.00080 0.00134 0.00134
Ge7 0.00020 -0.00063 -0.00029
Ge8 0.00074 0.00053 -0.00118
Lu1 0.00057 -0.00045 -0.00113
Lu2 0.00180 -0.00086 0.00375
Lu3 -0.00036 0.00007 0.00001
Lu4 -0.00161 0.00341 0.00182
Lu5 0.00236 -0.00504 0.00424
Lu6 0.00106 -0.00196 0.00041
Lu7 0.01284 0.00157 -0.00097
Lu8 0.00648 0.00002 -0.01026
Lu9 0.00084 0.00001 -0.00008
Lu10 -0.00026 -0.00040 0.00043
Lu11 -0.08643 -0.00088 0.00594
Lu12 0.00051 0.00154 0.00052
Lu13 -0.00036 -0.00035 -0.00056
Lu14 0.00312 0.00167 -0.00097
Lu15 0.00632 0.00624 0.00381
Lu16 -0.00084 -0.00031 -0.00111
Lu17 0.00282 0.00070 -0.00826
Lu18 -0.00076 0.00009 -0.00015
Lu19 0.00077 -0.00079 0.00060
Lu20 0.00041 0.00081 -0.00050
Lu21 0.00049 -0.00077 -0.00189
Lu22 -0.00035 -0.00006 -0.00191
Lu23 0.00112 -0.00056 0.00463
Lu24 -0.00055 0.00057 -0.00024
Lu25 0.00062 -0.00034 -0.00015
Lu26 0.00051 -0.00064 -0.00004
Lu27 -0.00188 -0.00009 0.00024
Lu28 -0.00139 -0.00163 -0.00024
Lu29 0.00050 0.00094 0.00034
Lu30 0.00177 -0.00015 -0.00046
Lu31 -0.00023 0.00114 -0.00048
Lu32 0.00045 0.00071 -0.00002
Lu33 0.00073 0.00051 0.00041
Lu34 0.01045 -0.00985 0.00134
Lu35 -0.00051 -0.00091 0.00061
Lu36 0.00001 0.00018 -0.00054
Lu37 -0.00001 -0.00027 0.00007
Lu38 -0.00019 0.00050 -0.00060
Lu39 -0.00015 0.00305 -0.00134
Lu40 -0.00041 -0.00024 -0.00058
Lu41 -0.00135 0.00106 0.00006
Lu42 -0.00007 -0.00031 -0.00032
Lu43 0.00045 0.00007 0.00072
Lu44 0.00139 -0.00022 0.00004
Lu45 -0.00021 0.00014 0.00081
Lu46 -0.00045 -0.00015 0.00040
Lu47 -0.00006 -0.00015 -0.00018
Lu48 0.00045 0.00063 -0.00181
Au1 -0.00014 -0.00057 0.00012
Au2 -0.00071 -0.00009 0.00000
Au3 0.00122 -0.00170 -0.00143
Au4 0.00089 0.00025 -0.00021
Au5 -0.00008 -0.00005 -0.00097
Au6 0.00015 -0.00010 0.00031
Au7 -0.00051 -0.00071 0.00064
Au8 -0.00071 -0.00052 0.00153

Lu11 moved by -0.01500 0.00000 0.00000; energy -847291.923831
Ge1 0.00051 0.00053 0.00058
Ge2 0.00028 0.00008 0.00132
Ge3 -0.00517 0.00353 0.00209
Ge4 -0.03497 -0.00652 -0.00612
Ge5 0.00035 0.00028 0.00039
Ge6 0.00044 0.00154 0.00103
Ge7 -0.00073 -0.00035 -0.00062
Ge8 0.00010 -0.00080 -0.00039
Lu1 -0.00202 0.00021 0.00110
Lu2 -0.00072 -0.00069 -0.00265
Lu3 -0.00069 0.00001 -0.00034
Lu4 0.00178 -0.00484 -0.00299
Lu5 -0.00160 0.00636 -0.00321
Lu6 -0.00101 0.00046 -0.00116
Lu7 -0.01223 -0.00154 0.00003
Lu8 -0.00529 0.00060 0.00985
Lu9 0.00131 0.00015 0.00031
Lu10 -0.00065 0.00064 0.00054
Lu11 0.08766 0.00071 -0.00394
Lu12 0.00068 0.00114 0.00015
Lu13 -0.00050 -0.00024 -0.00018
Lu14 -0.00385 0.00010 0.00034
Lu15 -0.00595 -0.00588 -0.00386
Lu16 0.00007 -0.00058 -0.00055
Lu17 -0.00264 -0.00217 0.00679
Lu18 -0.00080 0.00105 0.00027
Lu19 0.00047 -0.00015 -0.00100
Lu20 -0.00131 0.00045 -0.00078
Lu21 0.00093 0.00070 0.00024
Lu22 -0.00028 0.00022 -0.00174
Lu23 -0.00183 0.00010 -0.00419
Lu24 0.00063 0.00051 0.00029
Lu25 0.00205 -0.00143 0.00123
Lu26 0.00053 -0.00026 -0.00005
Lu27 0.00137 -0.00006 0.00127
Lu28 -0.00068 0.00025 -0.00039
Lu29 -0.00033 -0.00119 0.00089
Lu30 -0.00281 -0.00184 -0.00087
Lu31 0.00022 0.00050 0.00000
Lu32 -0.00120 0.00001 0.00052
Lu33 0.00053 0.00055 -0.00047
Lu34 -0.00943 0.00800 0.00238
Lu35 0.00069 -0.00019 0.00053
Lu36 -0.00020 -0.00011 -0.00038
Lu37 -0.00047 -0.00032 0.00019
Lu38 0.00050 0.00124 0.00054
Lu39 0.00122 -0.00287 0.00269
Lu40 0.00029 -0.00021 -0.00022
Lu41 -0.00137 0.00213 0.00078
Lu42 -0.00015 0.00115 0.00007
Lu43 -0.00036 -0.00091 0.00002
Lu44 -0.00227 -0.00094 -0.00044
Lu45 -0.00009 -0.00017 0.00000
Lu46 -0.00044 -0.00026 0.00026
Lu47 -0.00045 0.00052 -0.00027
Lu48 0.00055 0.00059 -0.00119
Au1 -0.00015 -0.00017 -0.00126
Au2 -0.00011 0.00003 -0.00006
Au3 -0.00126 0.00220 0.00248
Au4 0.00081 0.00043 0.00049
Au5 0.00014 -0.00004 -0.00113
Au6 0.00026 -0.00003 0.00083
Au7 -0.00059 -0.00162 -0.00036
Au8 0.00026 -0.00056 0.00032

Lu11 moved by -0.00373 0.01453 0.00000; energy -847291.923972
Ge1 -0.00012 0.00072 -0.00119
Ge2 0.00050 0.00018 0.00130
Ge3 -0.00547 0.00635 0.00292
Ge4 0.00235 0.00292 -0.00002
Ge5 0.00009 0.00019 0.00061
Ge6 0.00156 0.00171 0.00096
Ge7 -0.00021 0.00055 -0.00123
Ge8 0.00086 0.00229 -0.00078
Lu1 -0.00088 0.00018 -0.00005
Lu2 0.00031 -0.00215 0.00105
Lu3 -0.00072 -0.00085 -0.00096
Lu4 0.00433 0.00615 0.00462
Lu5 -0.00303 0.01549 -0.00574
Lu6 -0.00026 0.00911 -0.00466
Lu7 -0.00591 -0.00039 -0.00035
Lu8 -0.00204 -0.00181 0.00296
Lu9 0.00106 -0.00008 0.00076
Lu10 0.00002 0.00038 0.00080
Lu11 0.02049 -0.06993 -0.01078
Lu12 0.00113 0.00151 0.00053
Lu13 -0.00042 -0.00037 -0.00111
Lu14 -0.00185 0.00105 0.00024
Lu15 0.00743 0.01075 0.00324
Lu16 -0.00057 -0.00063 -0.00097
Lu17 -0.00084 -0.00195 0.00032
Lu18 -0.00031 0.00037 0.00059
Lu19 -0.00004 -0.00074 0.00045
Lu20 -0.00223 0.00173 -0.00006
Lu21 0.00031 0.00017 0.00049
Lu22 -0.00048 0.00022 -0.00185
Lu23 -0.00129 0.00051 -0.00046
Lu24 0.00016 0.00015 0.00065
Lu25 0.00202 -0.00098 0.00090
Lu26 0.00055 -0.00007 -0.00028
Lu27 -0.00051 0.00006 0.00058
Lu28 -0.00147 -0.00083 0.00044
Lu29 -0.00045 -0.00004 0.00091
Lu30 0.00038 -0.00069 -0.00114
Lu31 -0.00040 0.00023 -0.00057
Lu32 -0.00105 -0.00042 -0.00006
Lu33 0.00075 0.00110 0.00029
Lu34 -0.00840 0.00724 0.00119
Lu35 -0.00044 -0.00034 0.00044
Lu36 0.00010 -0.00006 -0.00047
Lu37 0.00006 -0.00047 0.00034
Lu38 0.00148 0.00043 -0.00093
Lu39 -0.00254 -0.00207 0.00310
Lu40 -0.00031 -0.00083 -0.00079
Lu41 -0.00111 0.00201 0.00043
Lu42 -0.00026 0.00110 0.00078
Lu43 0.00063 -0.00039 0.00013
Lu44 -0.00157 -0.00097 -0.00086
Lu45 -0.00019 0.00022 0.00109
Lu46 -0.00016 -0.00021 0.00009
Lu47 0.00005 0.00077 0.00025
Lu48 0.00083 0.00109 -0.00171
Au1 -0.00008 -0.00028 -0.00099
Au2 -0.00016 0.00011 -0.00029
Au3 -0.00121 0.01220 0.00438
Au4 0.00083 0.00007 0.00010
Au5 -0.00001 0.00015 -0.00094
Au6 0.00017 -0.00013 0.00072
Au7 -0.00083 -0.00118 0.00006
Au8 -0.00065 -0.00063 0.00054

Lu11 moved by 0.00373 -0.01453 0.00000; energy -847291.924035
Ge1 -0.00005 0.00133 0.00177
Ge2 0.00015 -0.00050 0.00060
Ge3 0.00528 -0.00719 -0.00315
Ge4 -0.00184 -0.00136 -0.00114
Ge5 0.00029 -0.00032 0.00033
Ge6 -0.00034 0.00115 0.00140
Ge7 -0.00031 -0.00156 0.00033
Ge8 -0.00001 -0.00258 -0.00079
Lu1 -0.00060 -0.00044 0.00005
Lu2 0.00071 0.00058 -0.00013
Lu3 -0.00034 0.00090 0.00062
Lu4 -0.00432 -0.00781 -0.00600
Lu5 0.00394 -0.01453 0.00699
Lu6 0.00032 -0.01011 0.00366
Lu7 0.00582 0.00038 -0.00049
Lu8 0.00329 0.00235 -0.00360
Lu9 0.00109 0.00024 -0.00053
Lu10 -0.00090 -0.00012 0.00017
Lu11 -0.02118 0.06896 0.01236
Lu12 0.00007 0.00117 0.00014
Lu13 -0.00042 -0.00024 0.00037
Lu14 0.00121 0.00072 -0.00089
Lu15 -0.00697 -0.01044 -0.00328
Lu16 -0.00018 -0.00027 -0.00072
Lu17 0.00097 0.00044 -0.00164
Lu18 -0.00126 0.00074 -0.00046
Lu19 0.00129 -0.00019 -0.00087
Lu20 0.00132 -0.00051 -0.00124
Lu21 0.00109 -0.00023 -0.00211
Lu22 -0.00016 -0.00006 -0.00179
Lu23 0.00056 -0.00097 0.00102
Lu24 -0.00007 0.00094 -0.00057
Lu25 0.00067 -0.00080 0.00019
Lu26 0.00050 -0.00084 0.00020
Lu27 0.00000 -0.00021 0.00094
Lu28 -0.00059 -0.00051 -0.00107
Lu29 0.00061 -0.00019 0.00031
Lu30 -0.00134 -0.00125 -0.00016
Lu31 0.00043 0.00142 0.00010
Lu32 0.00030 0.00113 0.00057
Lu33 0.00050 -0.00004 -0.00034
Lu34 0.00933 -0.00922 0.00242
Lu35 0.00061 -0.00076 0.00069
Lu36 -0.00029 0.00014 -0.00045
Lu37 -0.00055 -0.00012 -0.00008
Lu38 -0.00118 0.00136 0.00086
Lu39 0.00367 0.00235 -0.00182
Lu40 0.00018 0.00037 0.00000
Lu41 -0.00161 0.00116 0.00040
Lu42 0.00000 -0.00025 -0.00102
Lu43 -0.00054 -0.00045 0.00061
Lu44 0.00073 -0.00019 0.00045
Lu45 -0.00012 -0.00024 -0.00027
Lu46 -0.00073 -0.00021 0.00058
Lu47 -0.00054 -0.00042 -0.00071
Lu48 0.00017 0.00014 -0.00129
Au1 -0.00021 -0.00046 -0.00013
Au2 -0.00067 -0.00018 0.00023
Au3 0.00109 -0.01102 -0.00265
Au4 0.00090 0.00062 0.00023
Au5 0.00006 -0.00022 -0.00116
Au6 0.00025 0.00002 0.00045
Au7 -0.00026 -0.00115 0.00022
Au8 0.00020 -0.00046 0.00130

Lu11 moved by -0.00452 -0.00573 0.01310; energy -847291.924054
Ge1 -0.00001 -0.00006 0.00312
Ge2 -0.00047 -0.00037 0.00132
Ge3 -0.00268 0.00022 0.00219
Ge4 -0.00866 -0.00334 -0.00108
Ge5 0.00037 0.00003 0.00059
Ge6 -0.00024 0.00112 0.00155
Ge7 -0.00025 -0.00087 0.00016
Ge8 -0.00015 -0.00146 -0.00082
Lu1 -0.00223 0.00011 0.00078
Lu2 0.00474 -0.00279 0.01503
Lu3 -0.00068 0.00000 -0.00015
Lu4 0.00133 0.00023 0.00028
Lu5 0.00334 -0.00682 0.00396
Lu6 -0.00034 -0.00732 0.00692
Lu7 -0.00613 -0.00069 0.00085
Lu8 -0.00897 0.00067 0.01147
Lu9 0.00118 -0.00024 0.00023
Lu10 -0.00047 -0.00007 0.00011
Lu11 0.03049 0.01784 -0.06055
Lu12 -0.00012 0.00060 -0.00002
Lu13 -0.00047 0.00004 0.00032
Lu14 -0.00130 0.00023 0.00061
Lu15 -0.00191 -0.00226 -0.00173
Lu16 0.00049 -0.00005 -0.00055
Lu17 -0.00130 -0.00166 0.01497
Lu18 -0.00115 0.00061 0.00022
Lu19 0.00147 0.00057 -0.00225
Lu20 -0.00059 -0.00044 -0.00122
Lu21 -0.00001 0.00043 -0.00083
Lu22 -0.00004 0.00029 -0.00144
Lu23 -0.00450 0.00031 -0.00027
Lu24 -0.00025 0.00067 0.00008
Lu25 0.00104 -0.00099 0.00098
Lu26 0.00029 -0.00033 -0.00003
Lu27 -0.00049 0.00000 0.00076
Lu28 -0.00066 0.00054 -0.00084
Lu29 0.00092 0.00049 0.00067
Lu30 -0.00045 -0.00143 -0.00022
Lu31 -0.00011 0.00050 -0.00022
Lu32 -0.00050 0.00058 0.00026
Lu33 0.00058 -0.00049 0.00067
Lu34 -0.00041 -0.00052 -0.00015
Lu35 0.00049 -0.00067 0.00058
Lu36 -0.00032 -0.00013 -0.00033
Lu37 0.00018 0.00027 0.00053
Lu38 -0.00080 0.00268 -0.00012
Lu39 0.00188 0.00000 -0.00078
Lu40 0.00037 0.00049 -0.00006
Lu41 -0.00134 0.00168 0.00029
Lu42 -0.00071 0.00117 -0.00068
Lu43 0.00052 -0.00030 0.00091
Lu44 0.00002 0.00042 -0.00041
Lu45 0.00019 -0.00038 -0.00010
Lu46 -0.00088 -0.00005 0.00065
Lu47 -0.00087 0.00075 -0.00063
Lu48 -0.00003 0.00034 -0.00145
Au1 -0.00008 -0.00083 -0.00063
Au2 0.00009 -0.00033 -0.00005
Au3 0.00013 0.00243 0.00637
Au4 0.00081 0.00090 0.00008
Au5 -0.00024 -0.00031 -0.00126
Au6 0.00036 0.00012 0.00073
Au7 -0.00077 -0.00128 -0.00025
Au8 0.00031 -0.00086 0.00092

Lu11 moved by 0.00452 0.00573 -0.01310; energy -847291.923988
Ge1 -0.00017 0.00215 -0.00257
Ge2 0.00114 0.00006 0.00057
Ge3 0.00207 -0.00067 -0.00205
Ge4 0.00913 0.00490 -0.00020
Ge5 0.00001 -0.00015 0.00036
Ge6 0.00146 0.00176 0.00082
Ge7 -0.00028 -0.00014 -0.00104
Ge8 0.00099 0.00120 -0.00075
Lu1 0.00076 -0.00033 -0.00076
Lu2 -0.00354 0.00127 -0.01366
Lu3 -0.00037 0.00007 -0.00017
Lu4 -0.00116 -0.00167 -0.00138
Lu5 -0.00250 0.00809 -0.00292
Lu6 0.00039 0.00629 -0.00793
Lu7 0.00612 0.00065 -0.00173
Lu8 0.00991 -0.00002 -0.01170
Lu9 0.00097 0.00041 0.00002
Lu10 -0.00041 0.00032 0.00082
Lu11 -0.03122 -0.01890 0.06258
Lu12 0.00132 0.00208 0.00069
Lu13 -0.00039 -0.00066 -0.00108
Lu14 0.00063 0.00153 -0.00127
Lu15 0.00213 0.00239 0.00165
Lu16 -0.00126 -0.00085 -0.00113
Lu17 0.00179 0.00011 -0.01707
Lu18 -0.00042 0.00051 -0.00010
Lu19 -0.00021 -0.00148 0.00178
Lu20 -0.00033 0.00171 -0.00005
Lu21 0.00140 -0.00052 -0.00083
Lu22 -0.00059 -0.00013 -0.00220
Lu23 0.00376 -0.00072 0.00071
Lu24 0.00033 0.00045 0.00001
Lu25 0.00163 -0.00078 0.00011
Lu26 0.00076 -0.00057 -0.00006
Lu27 -0.00001 -0.00014 0.00076
Lu28 -0.00141 -0.00191 0.00020
Lu29 -0.00076 -0.00071 0.00054
Lu30 -0.00053 -0.00054 -0.00108
Lu31 0.00013 0.00112 -0.00025
Lu32 -0.00025 0.00015 0.00024
Lu33 0.00070 0.00157 -0.00070
Lu34 0.00172 -0.00164 0.00380
Lu35 -0.00031 -0.00043 0.00055
Lu36 0.00013 0.00020 -0.00059
Lu37 -0.00068 -0.00087 -0.00028
Lu38 0.00111 -0.00095 0.00003
Lu39 -0.00078 0.00019 0.00210
Lu40 -0.00050 -0.00097 -0.00073
Lu41 -0.00139 0.00149 0.00056
Lu42 0.00049 -0.00034 0.00045
Lu43 -0.00044 -0.00053 -0.00016
Lu44 -0.00087 -0.00157 0.00000
Lu45 -0.00050 0.00034 0.00094
Lu46 -0.00001 -0.00036 0.00002
Lu47 0.00037 -0.00039 0.00018
Lu48 0.00103 0.00088 -0.00155
Au1 -0.00021 0.00009 -0.00049
Au2 -0.00092 0.00028 -0.00002
Au3 -0.00015 -0.00182 -0.00523
Au4 0.00093 -0.00021 0.00023
Au5 0.00029 0.00022 -0.00085
Au6 0.00005 -0.00024 0.00041
Au7 -0.00032 -0.00105 0.00053
Au8 -0.00076 -0.00023 0.00093

Lu12 moved by 0.01500 0.00000 0.00000; energy -847291.923840
Ge1 0.03909 -0.00216 0.02478
Ge2 0.00201 0.00061 0.00044
Ge3 -0.00006 -0.00007 -0.00013
Ge4 0.00050 0.00120 -0.00101
Ge5 0.00082 0.00016 0.00019
Ge6 0.00078 0.00153 0.00008
Ge7 -0.00003 -0.00099 -0.00085
Ge8 0.00037 -0.00039 -0.00045
Lu1 -0.00031 -0.00046 0.00051
Lu2 0.00041 -0.00199 0.00135
Lu3 0.00310 0.00431 0.00534
Lu4 0.00022 -0.00081 -0.00104
Lu5 0.00020 0.00034 0.00007
Lu6 0.00050 -0.00012 0.00042
Lu7 0.00027 -0.00013 -0.00029
Lu8 0.00085 0.00043 -0.00047
Lu9 0.00173 -0.00015 -0.00055
Lu10 -0.00020 -0.00009 0.00016
Lu11 -0.00031 0.00026 0.00028
Lu12 -0.09942 0.00961 -0.01515
Lu13 0.00258 -0.00129 -0.00006
Lu14 -0.00045 0.00060 -0.00059
Lu15 0.00013 -0.00004 -0.00021
Lu16 0.00798 0.00581 -0.00462
Lu17 0.00221 -0.00025 -0.00039
Lu18 -0.00299 -0.00057 0.00457
Lu19 0.00261 -0.00106 0.00108
Lu20 -0.00028 0.00038 -0.00051
Lu21 -0.00022 0.00004 -0.00097
Lu22 0.00054 -0.00788 -0.00177
Lu23 -0.00253 -0.00366 0.00274
Lu24 0.00002 0.00116 0.00030
Lu25 0.00119 -0.00015 0.00023
Lu26 0.00046 0.00010 0.00031
Lu27 0.00020 -0.00120 0.00097
Lu28 -0.00059 -0.00055 -0.00021
Lu29 -0.00003 0.00025 0.00079
Lu30 -0.00055 -0.00103 -0.00089
Lu31 0.00001 0.00066 -0.00023
Lu32 -0.00077 0.00041 0.00083
Lu33 0.00786 -0.00565 -0.00095
Lu34 0.00110 -0.00105 0.00099
Lu35 0.00015 -0.00047 0.00083
Lu36 -0.00023 0.00012 -0.00033
Lu37 -0.00070 0.00137 0.00039
Lu38 -0.00011 0.00107 -0.00046
Lu39 0.00027 0.00027 0.00069
Lu40 0.00053 0.00651 0.00002
Lu41 -0.00145 0.00192 0.00050
Lu42 0.00000 0.00047 -0.00021
Lu43 0.00002 -0.00163 0.00003
Lu44 -0.00104 -0.00098 0.00201
Lu45 0.01067 0.00250 -0.00981
Lu46 -0.00159 0.00086 -0.00005
Lu47 -0.00077 -0.00009 -0.00043
Lu48 0.01882 -0.00593 -0.01000
Au1 0.00477 0.00121 -0.00019
Au2 0.00030 -0.00005 0.00057
Au3 -0.00012 0.00036 0.00064
Au4 0.00082 0.00072 -0.00007
Au5 -0.00003 -0.00036 -0.00123
Au6 0.00131 -0.00159 0.00224
Au7 -0.00054 -0.00154 0.00010
Au8 -0.00009 -0.00086 -0.00033

Lu12 moved by -0.01500 0.00000 0.00000; energy -847291.923764
Ge1 -0.03736 0.00416 -0.02278
Ge2 -0.00138 -0.00092 0.00144
Ge3 -0.00055 -0.00041 0.00027
Ge4 -0.00008 0.00030 -0.00013
Ge5 -0.00041 -0.00029 0.00076
Ge6 0.00042 0.00133 0.00230
Ge7 -0.00050 0.00000 -0.00007
Ge8 0.00047 0.00012 -0.00111
Lu1 -0.00117 0.00021 -0.00050
Lu2 0.00068 0.00048 -0.00030
Lu3 -0.00426 -0.00440 -0.00580
Lu4 -0.00006 -0.00066 -0.00017
Lu5 0.00057 0.00105 0.00095
Lu6 -0.00042 -0.00134 -0.00115
Lu7 -0.00029 0.00013 -0.00059
Lu8 0.00041 0.00016 -0.00013
Lu9 0.00041 0.00031 0.00083
Lu10 -0.00068 0.00035 0.00079
Lu11 -0.00014 -0.00079 0.00153
Lu12 0.09915 -0.00712 0.01457
Lu13 -0.00340 0.00069 -0.00068
Lu14 -0.00022 0.00115 -0.00009
Lu15 0.00012 0.00017 0.00009
Lu16 -0.00885 -0.00685 0.00304
Lu17 -0.00202 -0.00125 -0.00097
Lu18 0.00150 0.00164 -0.00434
Lu19 -0.00140 0.00012 -0.00148
Lu20 -0.00064 0.00087 -0.00080
Lu21 0.00161 -0.00009 -0.00066
Lu22 -0.00114 0.00808 -0.00184
Lu23 0.00183 0.00325 -0.00225
Lu24 0.00005 -0.00009 -0.00024
Lu25 0.00145 -0.00165 0.00069
Lu26 0.00057 -0.00097 -0.00038
Lu27 -0.00072 0.00105 0.00054
Lu28 -0.00146 -0.00079 -0.00044
Lu29 0.00020 -0.00047 0.00042
Lu30 -0.00043 -0.00092 -0.00041
Lu31 0.00001 0.00096 -0.00026
Lu32 0.00003 0.00031 -0.00037
Lu33 -0.00642 0.00654 0.00084
Lu34 0.00018 -0.00108 0.00266
Lu35 0.00002 -0.00063 0.00031
Lu36 0.00005 -0.00003 -0.00058
Lu37 0.00020 -0.00196 -0.00011
Lu38 0.00041 0.00068 0.00042
Lu39 0.00082 -0.00002 0.00061
Lu40 -0.00054 -0.00682 -0.00078
Lu41 -0.00128 0.00125 0.00034
Lu42 -0.00023 0.00039 -0.00002
Lu43 0.00006 0.00078 0.00072
Lu44 0.00019 -0.00016 -0.00244
Lu45 -0.01060 -0.00246 0.01039
Lu46 0.00072 -0.00126 0.00072
Lu47 0.00025 0.00043 -0.00004
Lu48 -0.01833 0.00727 0.00737
Au1 -0.00558 -0.00171 -0.00132
Au2 -0.00115 0.00000 -0.00061
Au3 0.00010 0.00016 0.00038
Au4 0.00089 -0.00004 0.00041
Au5 0.00008 0.00027 -0.00089
Au6 -0.00088 0.00159 -0.00101
Au7 -0.00056 -0.00081 0.00015
Au8 -0.00035 -0.00022 0.00218

Lu12 moved by -0.00373 0.01453 0.00000; energy -847291.923963
Ge1 -0.00899 0.00034 -0.00561
Ge2 0.00078 -0.00010 0.00104
Ge3 -0.00038 -0.00044 0.00002
Ge4 0.00000 0.00063 -0.00031
Ge5 -0.00020 0.00013 0.00059
Ge6 0.00067 0.00161 0.00064
Ge7 0.00025 -0.00020 -0.00031
Ge8 0.00025 0.00015 -0.00082
Lu1 -0.00065 -0.00031 -0.00026
Lu2 -0.00001 0.00018 -0.00071
Lu3 0.00324 0.00041 0.00298
Lu4 0.00010 -0.00141 -0.00148
Lu5 0.00036 0.00112 0.00137
Lu6 0.00009 -0.00102 0.00038
Lu7 -0.00041 0.00026 -0.00074
Lu8 0.00033 0.00053 -0.00040
Lu9 0.00059 0.00060 0.00025
Lu10 -0.00007 0.00005 0.00074
Lu11 -0.00001 -0.00018 0.00041
Lu12 0.03354 -0.08433 0.00041
Lu13 -0.00013 0.00009 0.00003
Lu14 -0.00005 0.00068 -0.00076
Lu15 0.00010 -0.00007 -0.00008
Lu16 0.00765 0.00752 -0.00477
Lu17 -0.00153 -0.00035 -0.00123
Lu18 -0.00063 0.00273 -0.00851
Lu19 -0.00164 -0.00083 -0.00152
Lu20 0.00013 0.00043 -0.00008
Lu21 0.00309 0.00144 0.00011
Lu22 -0.00469 0.01891 -0.00320
Lu23 -0.00236 0.00423 -0.00520
Lu24 0.00007 0.00151 -0.00029
Lu25 0.00069 0.00243 0.00578
Lu26 0.00059 -0.00128 0.00002
Lu27 -0.00146 -0.00158 0.00134
Lu28 -0.00110 -0.00018 -0.00005
Lu29 0.00001 -0.00061 0.00081
Lu30 -0.00047 -0.00043 -0.00097
Lu31 0.00005 0.00044 -0.00029
Lu32 0.00102 -0.00042 0.00022
Lu33 -0.00990 0.00684 -0.00157
Lu34 0.00060 -0.00138 0.00173
Lu35 -0.00009 -0.00057 0.00030
Lu36 0.00017 -0.00021 -0.00010
Lu37 -0.00127 -0.00136 -0.00114
Lu38 0.00072 0.00087 0.00026
Lu39 0.00053 0.00006 0.00057
Lu40 0.00011 0.00097 0.00050
Lu41 -0.00226 0.00171 0.00045
Lu42 -0.00044 0.00037 -0.00052
Lu43 -0.00117 0.00133 0.00161
Lu44 -0.00051 -0.00051 0.00071
Lu45 -0.00129 -0.00027 0.00172
Lu46 -0.00105 -0.00068 0.00017
Lu47 -0.00012 0.00032 -0.00009
Lu48 -0.00956 0.00514 0.00406
Au1 -0.00149 0.00144 -0.00168
Au2 -0.00042 0.00067 -0.00046
Au3 -0.00015 0.00028 0.00051
Au4 0.00133 0.00005 -0.00009
Au5 -0.00003 -0.00001 -0.00104
Au6 -0.00218 0.03172 0.01095
Au7 0.00021 0.00061 0.00197
Au8 -0.00060 -0.00008 0.00158

Lu12 moved by 0.00373 -0.01453 0.00000; energy -847291.923753
Ge1 0.00865 0.00184 0.00613
Ge2 -0.00010 -0.00018 0.00083
Ge3 -0.00022 -0.00005 0.00011
Ge4 0.00043 0.00087 -0.00084
Ge5 0.00061 -0.00025 0.00034
Ge6 0.00055 0.00126 0.00174
Ge7 -0.00078 -0.00078 -0.00062
Ge8 0.00059 -0.00043 -0.00074
Lu1 -0.00083 0.00005 0.00028
Lu2 0.00109 -0.00171 0.00177
Lu3 -0.00431 -0.00036 -0.00329
Lu4 0.00006 -0.00008 0.00025
Lu5 0.00041 0.00029 -0.00036
Lu6 -0.00003 -0.00043 -0.00114
Lu7 0.00038 -0.00027 -0.00012
Lu8 0.00093 0.00006 -0.00019
Lu9 0.00157 -0.00042 0.00000
Lu10 -0.00081 0.00021 0.00020
Lu11 -0.00045 -0.00036 0.00141
Lu12 -0.03192 0.08855 0.00085
Lu13 -0.00069 -0.00069 -0.00080
Lu14 -0.00063 0.00108 0.00010
Lu15 0.00016 0.00021 -0.00001
Lu16 -0.00866 -0.00856 0.00323
Lu17 0.00167 -0.00116 -0.00020
Lu18 -0.00087 -0.00162 0.00858
Lu19 0.00286 -0.00014 0.00112
Lu20 -0.00104 0.00084 -0.00120
Lu21 -0.00179 -0.00152 -0.00179
Lu22 0.00387 -0.01790 -0.00054
Lu23 0.00171 -0.00474 0.00590
Lu24 -0.00001 -0.00042 0.00034
Lu25 0.00198 -0.00420 -0.00460
Lu26 0.00045 0.00038 -0.00010
Lu27 0.00091 0.00141 0.00019
Lu28 -0.00096 -0.00117 -0.00059
Lu29 0.00015 0.00038 0.00040
Lu30 -0.00051 -0.00153 -0.00033
Lu31 -0.00004 0.00118 -0.00020
Lu32 -0.00177 0.00115 0.00019
Lu33 0.01155 -0.00588 0.00153
Lu34 0.00067 -0.00076 0.00193
Lu35 0.00027 -0.00054 0.00083
Lu36 -0.00036 0.00031 -0.00082
Lu37 0.00081 0.00074 0.00149
Lu38 -0.00042 0.00088 -0.00030
Lu39 0.00057 0.00020 0.00073
Lu40 -0.00010 -0.00133 -0.00126
Lu41 -0.00047 0.00148 0.00039
Lu42 0.00020 0.00049 0.00029
Lu43 0.00132 -0.00217 -0.00090
Lu44 -0.00032 -0.00063 -0.00112
Lu45 0.00090 0.00023 -0.00086
Lu46 0.00017 0.00026 0.00047
Lu47 -0.00038 0.00004 -0.00036
Lu48 0.01036 -0.00407 -0.00690
Au1 0.00104 -0.00206 0.00043
Au2 -0.00040 -0.00072 0.00041
Au3 0.00014 0.00024 0.00051
Au4 0.00038 0.00065 0.00039
Au5 0.00009 -0.00007 -0.00107
Au6 0.00257 -0.03406 -0.01068
Au7 -0.00131 -0.00298 -0.00172
Au8 0.00016 -0.00102 0.00026

Lu12 moved by -0.00452 -0.00573 0.01310; energy -847291.924037
Ge1 0.00771 0.00078 0.00397
Ge2 -0.00061 -0.00089 0.00226
Ge3 -0.00042 -0.00032 0.00014
Ge4 -0.00002 0.00070 -0.00087
Ge5 -0.00019 -0.00030 0.00049
Ge6 -0.00020 0.00095 0.00301
Ge7 -0.00063 -0.00048 -0.00019
Ge8 0.00043 -0.00006 -0.00081
Lu1 -0.00066 0.00045 0.00002
Lu2 0.00137 -0.00207 0.00083
Lu3 0.00181 0.00203 0.00263
Lu4 0.00038 -0.00088 -0.00025
Lu5 0.00064 0.00079 0.00075
Lu6 -0.00026 -0.00088 0.00030
Lu7 -0.00010 -0.00009 0.00022
Lu8 0.00070 -0.00025 -0.00029
Lu9 0.00087 -0.00077 0.00050
Lu10 -0.00084 0.00034 0.00053
Lu11 -0.00012 -0.00029 0.00116
Lu12 0.01443 0.02829 -0.06829
Lu13 -0.00129 -0.00062 -0.00056
Lu14 -0.00048 0.00104 0.00066
Lu15 0.00048 0.00007 0.00011
Lu16 -0.00999 -0.01050 0.00320
Lu17 0.00115 -0.00118 -0.00059
Lu18 0.00090 -0.00624 0.02121
Lu19 0.00112 -0.00007 -0.00026
Lu20 -0.00075 0.00035 -0.00073
Lu21 0.00137 0.00076 -0.00084
Lu22 0.00256 -0.00917 -0.00003
Lu23 0.00473 -0.00811 0.00970
Lu24 0.00011 0.00072 0.00016
Lu25 -0.00012 0.00562 0.01272
Lu26 0.00055 -0.00052 -0.00063
Lu27 -0.00006 0.00140 -0.00012
Lu28 -0.00058 -0.00125 -0.00051
Lu29 0.00021 -0.00048 0.00041
Lu30 -0.00056 -0.00108 -0.00038
Lu31 0.00004 0.00086 -0.00039
Lu32 0.00016 -0.00210 -0.00048
Lu33 -0.00025 0.00065 -0.00066
Lu34 0.00034 -0.00094 0.00253
Lu35 -0.00001 -0.00088 0.00044
Lu36 0.00020 0.00011 -0.00042
Lu37 0.00001 0.00068 0.00000
Lu38 0.00023 0.00080 0.00020
Lu39 0.00118 0.00027 0.00115
Lu40 -0.00091 -0.00034 -0.00112
Lu41 -0.00144 0.00113 0.00052
Lu42 -0.00026 0.00053 0.00006
Lu43 -0.00054 -0.00018 0.00019
Lu44 0.00139 0.00057 -0.00490
Lu45 -0.01017 -0.00261 0.00766
Lu46 -0.00025 0.00005 0.00074
Lu47 -0.00050 -0.00010 -0.00059
Lu48 -0.01054 0.00498 0.00230
Au1 -0.00172 -0.00134 0.00044
Au2 -0.00073 -0.00061 0.00042
Au3 -0.00008 0.00048 0.00072
Au4 0.00036 0.00059 0.00014
Au5 -0.00028 0.00017 -0.00083
Au6 0.00156 0.00025 0.00032
Au7 -0.00087 -0.00028 -0.00021
Au8 -0.00060 -0.00052 0.00213

Lu12 moved by 0.00452 0.00573 -0.01310; energy -847291.923938
Ge1 -0.00809 0.00140 -0.00361
Ge2 0.00124 0.00059 -0.00034
Ge3 -0.00019 -0.00015 0.00001
Ge4 0.00045 0.00080 -0.00029
Ge5 0.00058 0.00019 0.00046
Ge6 0.00142 0.00193 -0.00066
Ge7 0.00009 -0.00052 -0.00073
Ge8 0.00041 -0.00021 -0.00076
Lu1 -0.00081 -0.00069 -0.00002
Lu2 -0.00030 0.00051 0.00026
Lu3 -0.00283 -0.00195 -0.00287
Lu4 -0.00023 -0.00059 -0.00097
Lu5 0.00014 0.00062 0.00025
Lu6 0.00031 -0.00059 -0.00106
Lu7 0.00006 0.00009 -0.00110
Lu8 0.00056 0.00085 -0.00031
Lu9 0.00129 0.00091 -0.00025
Lu10 -0.00004 -0.00008 0.00043
Lu11 -0.00033 -0.00024 0.00067
Lu12 -0.01310 -0.02618 0.06926
Lu13 0.00045 0.00000 -0.00021
Lu14 -0.00020 0.00069 -0.00132
Lu15 -0.00022 0.00006 -0.00022
Lu16 0.00899 0.00935 -0.00484
Lu17 -0.00097 -0.00033 -0.00084
Lu18 -0.00258 0.00760 -0.02174
Lu19 0.00013 -0.00088 -0.00012
Lu20 -0.00018 0.00091 -0.00056
Lu21 0.00002 -0.00080 -0.00079
Lu22 -0.00324 0.00942 -0.00358
Lu23 -0.00526 0.00742 -0.00882
Lu24 -0.00004 0.00036 -0.00010
Lu25 0.00280 -0.00716 -0.01145
Lu26 0.00047 -0.00038 0.00057
Lu27 -0.00047 -0.00159 0.00165
Lu28 -0.00148 -0.00010 -0.00012
Lu29 -0.00005 0.00025 0.00080
Lu30 -0.00043 -0.00090 -0.00091
Lu31 -0.00002 0.00075 -0.00010
Lu32 -0.00091 0.00284 0.00102
Lu33 0.00148 0.00044 0.00059
Lu34 0.00093 -0.00120 0.00113
Lu35 0.00019 -0.00023 0.00068
Lu36 -0.00039 -0.00003 -0.00049
Lu37 -0.00050 -0.00128 0.00027
Lu38 0.00007 0.00095 -0.00025
Lu39 -0.00011 0.00000 0.00015
Lu40 0.00085 -0.00009 0.00034
Lu41 -0.00129 0.00205 0.00033
Lu42 0.00003 0.00033 -0.00030
Lu43 0.00063 -0.00062 0.00059
Lu44 -0.00220 -0.00170 0.00441
Lu45 0.01023 0.00265 -0.00702
Lu46 -0.00062 -0.00046 -0.00009
Lu47 0.00001 0.00045 0.00015
Lu48 0.01143 -0.00370 -0.00535
Au1 0.00139 0.00071 -0.00163
Au2 -0.00008 0.00057 -0.00048
Au3 0.00006 0.00004 0.00031
Au4 0.00135 0.00009 0.00016
Au5 0.00033 -0.00025 -0.00127
Au6 -0.00115 -0.00028 0.00086
Au7 -0.00023 -0.00205 0.00047
Au8 0.00015 -0.00057 -0.00025

Lu13 moved by 0.01500 0.00000 0.00000; energy -847291.923857
Ge1 0.03699 0.00888 -0.00728
Ge2 0.00406 -0.00308 0.00220
Ge3 -0.00032 0.00004 -0.00024
Ge4 0.00019 0.00068 -0.00046
Ge5 0.00049 -0.00005 0.00116
Ge6 0.00060 0.00137 0.00109
Ge7 -0.00009 -0.00117 -0.00083
Ge8 -0.00029 -0.00004 -0.00082
Lu1 0.00011 0.00019 0.00021
Lu2 0.00086 -0.00028 0.00027
Lu3 -0.00057 -0.00035 -0.00007
Lu4 0.00017 -0.00088 -0.00063
Lu5 0.00049 0.00050 0.00056
Lu6 0.00042 -0.00110 -0.00350
Lu7 -0.00020 0.00045 -0.00048
Lu8 0.00041 0.00024 0.00059
Lu9 0.00695 0.00559 -0.00353
Lu10 -0.00062 0.00033 0.00071
Lu11 -0.00015 -0.00025 0.00088
Lu12 0.00356 0.00241 0.00082
Lu13 -0.08725 -0.00491 -0.00546
Lu14 -0.00039 0.00070 -0.00034
Lu15 0.00028 -0.00013 -0.00056
Lu16 -0.00061 -0.00091 -0.00062
Lu17 -0.00231 0.00292 -0.00361
Lu18 -0.00216 0.00074 0.00088
Lu19 0.00246 -0.00049 -0.00586
Lu20 -0.00118 0.00114 -0.00011
Lu21 0.00103 -0.00005 -0.00048
Lu22 0.00020 0.00144 -0.00201
Lu23 0.00197 0.00024 0.00003
Lu24 -0.00018 0.00081 0.00014
Lu25 0.00269 -0.00053 0.00091
Lu26 0.00106 -0.00091 -0.00043
Lu27 -0.00013 0.00005 0.00124
Lu28 0.00369 0.00167 0.01071
Lu29 0.00004 -0.00012 0.00028
Lu30 -0.00054 -0.00154 -0.00080
Lu31 0.00008 0.00101 -0.00045
Lu32 -0.00057 0.00056 0.00016
Lu33 -0.00112 0.00305 0.00187
Lu34 0.00030 -0.00125 0.00206
Lu35 0.00030 -0.00056 0.00058
Lu36 -0.00040 0.00026 -0.00039
Lu37 -0.00033 -0.00074 0.00001
Lu38 0.00015 0.00118 0.00005
Lu39 0.00074 0.00004 0.00084
Lu40 0.01027 -0.00886 -0.00073
Lu41 -0.00148 0.00088 0.00032
Lu42 0.00006 0.00056 -0.00006
Lu43 -0.00009 -0.00052 0.00030
Lu44 0.00045 -0.00083 0.00087
Lu45 0.00467 -0.00075 0.00959
Lu46 0.00131 -0.00528 -0.00326
Lu47 0.00033 0.00022 -0.00033
Lu48 0.01360 0.00219 -0.00040
Au1 -0.00046 -0.00054 0.00009
Au2 0.00066 -0.00253 0.00277
Au3 -0.00015 0.00044 0.00060
Au4 0.00069 0.00026 0.00020
Au5 -0.00015 0.00010 -0.00109
Au6 0.00034 -0.00062 0.00062
Au7 -0.00082 -0.00122 -0.00001
Au8 -0.00010 -0.00065 0.00127

Lu13 moved by -0.01500 0.00000 0.00000; energy -847291.923920
Ge1 -0.03940 -0.00742 0.00830
Ge2 -0.00329 0.00257 -0.00028
Ge3 -0.00029 -0.00052 0.00037
Ge4 0.00023 0.00082 -0.00069
Ge5 -0.00010 -0.00008 -0.00020
Ge6 0.00062 0.00150 0.00127
Ge7 -0.00043 0.00016 -0.00010
Ge8 0.00114 -0.00023 -0.00074
Lu1 -0.00157 -0.00046 -0.00018
Lu2 0.00022 -0.00128 0.00080
Lu3 -0.00049 0.00041 -0.00025
Lu4 0.00001 -0.00060 -0.00059
Lu5 0.00028 0.00091 0.00045
Lu6 -0.00034 -0.00037 0.00281
Lu7 0.00017 -0.00045 -0.00036
Lu8 0.00087 0.00035 -0.00118
Lu9 -0.00469 -0.00522 0.00371
Lu10 -0.00027 -0.00007 0.00023
Lu11 -0.00029 -0.00028 0.00092
Lu12 -0.00243 0.00030 -0.00018
Lu13 0.08828 0.00472 0.00449
Lu14 -0.00029 0.00104 -0.00030
Lu15 -0.00002 0.00025 0.00045
Lu16 -0.00019 0.00000 -0.00107
Lu17 0.00251 -0.00433 0.00215
Lu18 0.00064 0.00038 -0.00076
Lu19 -0.00125 -0.00044 0.00549
Lu20 0.00027 0.00013 -0.00120
Lu21 0.00037 -0.00002 -0.00115
Lu22 -0.00082 -0.00132 -0.00163
Lu23 -0.00272 -0.00075 0.00055
Lu24 0.00026 0.00028 -0.00008
Lu25 -0.00007 -0.00125 0.00014
Lu26 -0.00003 0.00002 0.00035
Lu27 -0.00039 -0.00021 0.00030
Lu28 -0.00574 -0.00299 -0.01132
Lu29 0.00011 -0.00010 0.00092
Lu30 -0.00046 -0.00041 -0.00051
Lu31 -0.00008 0.00063 -0.00003
Lu32 -0.00019 0.00015 0.00034
Lu33 0.00235 -0.00206 -0.00199
Lu34 0.00098 -0.00091 0.00157
Lu35 -0.00011 -0.00054 0.00055
Lu36 0.00022 -0.00018 -0.00053
Lu37 -0.00017 0.00014 0.00024
Lu38 0.00015 0.00057 -0.00010
Lu39 0.00036 0.00022 0.00046
Lu40 -0.01067 0.00867 -0.00013
Lu41 -0.00127 0.00227 0.00051
Lu42 -0.00028 0.00031 -0.00018
Lu43 0.00017 -0.00032 0.00045
Lu44 -0.00125 -0.00034 -0.00122
Lu45 -0.00503 0.00075 -0.00895
Lu46 -0.00219 0.00481 0.00386
Lu47 -0.00088 0.00012 -0.00014
Lu48 -0.01194 -0.00092 -0.00253
Au1 0.00014 -0.00021 -0.00119
Au2 -0.00154 0.00249 -0.00287
Au3 0.00013 0.00008 0.00043
Au4 0.00103 0.00042 0.00010
Au5 0.00021 -0.00019 -0.00102
Au6 0.00008 0.00053 0.00055
Au7 -0.00029 -0.00110 0.00030
Au8 -0.00035 -0.00043 0.00060

Lu13 moved by -0.00373 0.01453 0.00000; energy -847291.923957
Ge1 0.00384 0.00310 -0.00036
Ge2 -0.00333 0.00444 -0.00086
Ge3 -0.00044 0.00045 0.00011
Ge4 -0.00004 0.00081 -0.00082
Ge5 0.00004 0.00198 -0.00008
Ge6 0.00018 0.00176 0.00086
Ge7 -0.00010 -0.00008 0.00020
Ge8 0.00027 0.00013 0.00031
Lu1 -0.00230 0.00162 -0.00132
Lu2 0.00092 -0.00055 0.00030
Lu3 0.00025 -0.00069 -0.00077
Lu4 -0.00032 -0.00058 -0.00038
Lu5 0.00012 0.00061 0.00041
Lu6 -0.00099 0.00035 0.00034
Lu7 0.00025 -0.00062 -0.00075
Lu8 0.00022 0.00044 -0.00208
Lu9 0.00914 0.01045 -0.00328
Lu10 -0.00075 -0.00018 0.00116
Lu11 -0.00029 -0.00035 0.00125
Lu12 -0.00108 0.00123 -0.00040
Lu13 0.01665 -0.06294 0.01579
Lu14 -0.00047 0.00092 -0.00035
Lu15 0.00010 0.00056 -0.00006
Lu16 -0.00054 -0.00084 -0.00151
Lu17 0.00401 0.00687 -0.00853
Lu18 -0.00085 0.00076 0.00035
Lu19 0.00084 -0.00250 0.00111
Lu20 -0.00040 0.00061 -0.00004
Lu21 0.00040 -0.00022 -0.00081
Lu22 -0.00025 0.00035 -0.00197
Lu23 0.00080 -0.00004 0.00080
Lu24 -0.00043 0.00031 -0.00028
Lu25 0.00019 -0.00086 0.00075
Lu26 0.00037 -0.00056 0.00006
Lu27 -0.00173 0.00061 0.00019
Lu28 -0.00127 -0.00221 -0.00209
Lu29 0.00024 0.00012 0.00138
Lu30 -0.00019 -0.00041 -0.00070
Lu31 0.00028 0.00075 0.00002
Lu32 -0.00044 0.00081 0.00025
Lu33 -0.00240 -0.00277 -0.00208
Lu34 0.00049 -0.00098 0.00180
Lu35 -0.00006 -0.00067 0.00131
Lu36 0.00108 -0.00010 0.00097
Lu37 -0.00028 0.00018 0.00018
Lu38 0.00015 0.00084 -0.00018
Lu39 0.00097 0.00009 0.00034
Lu40 -0.00873 0.00662 0.00078
Lu41 -0.00165 0.00145 -0.00038
Lu42 -0.00037 -0.00040 -0.00019
Lu43 0.00016 -0.00024 0.00023
Lu44 -0.00014 -0.00025 -0.00044
Lu45 -0.00246 -0.00195 -0.00189
Lu46 -0.00196 0.01340 0.00683
Lu47 -0.00085 0.00628 0.00351
Lu48 -0.00544 0.00057 -0.00164
Au1 0.00014 -0.00121 -0.00034
Au2 -0.00215 0.01316 -0.00828
Au3 0.00021 -0.00008 0.00077
Au4 0.00064 0.00051 -0.00004
Au5 0.00023 0.00005 -0.00138
Au6 0.00134 0.00029 0.00109
Au7 -0.00105 -0.00126 0.00056
Au8 -0.00082 0.00005 0.00025

Lu13 moved by 0.00373 -0.01453 0.00000; energy -847291.924168
Ge1 -0.00391 -0.00094 0.00095
Ge2 0.00431 -0.00500 0.00299
Ge3 -0.00018 -0.00094 0.00002
Ge4 0.00046 0.00069 -0.00032
Ge5 0.00037 -0.00212 0.00104
Ge6 0.00105 0.00110 0.00149
Ge7 -0.00041 -0.00091 -0.00113
Ge8 0.00058 -0.00041 -0.00187
Lu1 0.00085 -0.00193 0.00137
Lu2 0.00015 -0.00100 0.00078
Lu3 -0.00133 0.00074 0.00044
Lu4 0.00050 -0.00091 -0.00085
Lu5 0.00064 0.00080 0.00057
Lu6 0.00104 -0.00183 -0.00111
Lu7 -0.00027 0.00061 -0.00012
Lu8 0.00103 0.00013 0.00148
Lu9 -0.00680 -0.01010 0.00345
Lu10 -0.00013 0.00043 -0.00022
Lu11 -0.00015 -0.00018 0.00057
Lu12 0.00232 0.00146 0.00107
Lu13 -0.01759 0.06170 -0.01613
Lu14 -0.00020 0.00084 -0.00029
Lu15 0.00015 -0.00044 -0.00005
Lu16 -0.00024 -0.00005 -0.00019
Lu17 -0.00400 -0.00852 0.00728
Lu18 -0.00067 0.00036 -0.00024
Lu19 0.00033 0.00157 -0.00132
Lu20 -0.00048 0.00066 -0.00128
Lu21 0.00102 0.00017 -0.00082
Lu22 -0.00039 -0.00021 -0.00167
Lu23 -0.00147 -0.00040 -0.00027
Lu24 0.00051 0.00080 0.00034
Lu25 0.00244 -0.00091 0.00032
Lu26 0.00067 -0.00034 -0.00012
Lu27 0.00116 -0.00075 0.00133
Lu28 -0.00084 0.00087 0.00133
Lu29 -0.00008 -0.00034 -0.00019
Lu30 -0.00080 -0.00155 -0.00060
Lu31 -0.00027 0.00087 -0.00049
Lu32 -0.00032 -0.00011 0.00024
Lu33 0.00368 0.00385 0.00204
Lu34 0.00079 -0.00116 0.00186
Lu35 0.00024 -0.00043 -0.00017
Lu36 -0.00126 0.00023 -0.00182
Lu37 -0.00022 -0.00078 0.00006
Lu38 0.00015 0.00090 0.00011
Lu39 0.00012 0.00017 0.00094
Lu40 0.00829 -0.00697 -0.00153
Lu41 -0.00110 0.00171 0.00122
Lu42 0.00013 0.00127 -0.00004
Lu43 -0.00008 -0.00059 0.00052
Lu44 -0.00069 -0.00091 0.00008
Lu45 0.00219 0.00189 0.00274
Lu46 0.00119 -0.01425 -0.00640
Lu47 0.00033 -0.00550 -0.00374
Lu48 0.00638 0.00066 -0.00139
Au1 -0.00044 0.00050 -0.00080
Au2 0.00118 -0.01249 0.00736
Au3 -0.00023 0.00060 0.00026
Au4 0.00109 0.00018 0.00034
Au5 -0.00017 -0.00017 -0.00073
Au6 -0.00094 -0.00042 0.00005
Au7 -0.00004 -0.00108 -0.00029
Au8 0.00035 -0.00116 0.00157

Lu13 moved by -0.00452 -0.00573 0.01310; energy -847291.923885
Ge1 -0.02327 -0.00241 0.00478
Ge2 0.00200 -0.00115 0.00370
Ge3 -0.00061 -0.00122 0.00057
Ge4 0.00046 0.00036 -0.00049
Ge5 0.00088 -0.00066 0.00010
Ge6 0.00073 0.00133 0.00091
Ge7 -0.00061 -0.00015 -0.00006
Ge8 0.00086 0.00028 0.00078
Lu1 -0.00017 -0.00040 0.00032
Lu2 -0.00023 -0.00127 0.00103
Lu3 -0.00055 0.00089 0.00006
Lu4 0.00033 -0.00086 -0.00086
Lu5 0.00043 0.00106 0.00055
Lu6 0.00562 -0.00199 0.00046
Lu7 0.00039 0.00001 0.00019
Lu8 0.00217 0.00022 0.00017
Lu9 -0.00732 -0.01014 0.00341
Lu10 -0.00052 0.00004 0.00008
Lu11 -0.00039 -0.00096 0.00112
Lu12 0.00034 0.00142 0.00054
Lu13 0.02372 0.03923 -0.07891
Lu14 -0.00005 0.00094 -0.00016
Lu15 0.00006 0.00087 0.00063
Lu16 -0.00072 0.00010 -0.00117
Lu17 -0.00291 -0.01201 0.00944
Lu18 0.00007 0.00032 -0.00090
Lu19 -0.00771 0.00357 0.02012
Lu20 0.00028 0.00062 -0.00090
Lu21 0.00094 0.00001 -0.00082
Lu22 -0.00137 -0.00160 -0.00185
Lu23 -0.00327 -0.00076 0.00040
Lu24 0.00040 0.00071 0.00069
Lu25 0.00028 -0.00167 0.00027
Lu26 0.00007 -0.00054 -0.00072
Lu27 0.00103 -0.00047 0.00079
Lu28 0.00165 0.00034 0.01589
Lu29 0.00043 -0.00075 0.00080
Lu30 -0.00065 -0.00126 -0.00064
Lu31 0.00000 0.00063 -0.00048
Lu32 -0.00047 0.00033 0.00013
Lu33 0.00225 0.00057 -0.00116
Lu34 0.00031 -0.00150 0.00183
Lu35 -0.00004 -0.00051 0.00065
Lu36 0.00003 -0.00092 -0.00186
Lu37 -0.00047 -0.00025 0.00026
Lu38 0.00072 0.00077 -0.00026
Lu39 -0.00012 0.00019 0.00163
Lu40 0.00029 0.00046 -0.00287
Lu41 -0.00127 0.00148 0.00056
Lu42 0.00022 0.00152 -0.00066
Lu43 -0.00020 -0.00078 0.00054
Lu44 -0.00074 -0.00119 0.00010
Lu45 0.00615 0.00093 0.00630
Lu46 -0.00282 -0.00071 0.00101
Lu47 -0.00061 0.00067 0.00284
Lu48 0.00104 -0.00031 -0.00017
Au1 -0.00025 -0.00041 -0.00074
Au2 0.00046 -0.01186 0.01092
Au3 -0.00016 0.00041 0.00049
Au4 0.00146 0.00036 0.00000
Au5 0.00073 -0.00055 -0.00098
Au6 0.00023 0.00009 0.00047
Au7 -0.00046 -0.00105 0.00008
Au8 0.00091 -0.00042 0.00107

Lu13 moved by 0.00452 0.00573 -0.01310; energy -847291.923839
Ge1 0.02255 0.00437 -0.00422
Ge2 -0.00121 0.00073 -0.00178
Ge3 0.00000 0.00072 -0.00044
Ge4 -0.00004 0.00113 -0.00064
Ge5 -0.00051 0.00052 0.00086
Ge6 0.00050 0.00155 0.00145
Ge7 0.00008 -0.00084 -0.00089
Ge8 0.00001 -0.00056 -0.00233
Lu1 -0.00131 0.00013 -0.00029
Lu2 0.00132 -0.00030 0.00005
Lu3 -0.00052 -0.00083 -0.00040
Lu4 -0.00016 -0.00063 -0.00037
Lu5 0.00032 0.00035 0.00045
Lu6 -0.00563 0.00051 -0.00100
Lu7 -0.00042 -0.00002 -0.00106
Lu8 -0.00091 0.00037 -0.00078
Lu9 0.00972 0.01066 -0.00324
Lu10 -0.00038 0.00022 0.00086
Lu11 -0.00006 0.00041 0.00071
Lu12 0.00085 0.00128 0.00013
Lu13 -0.02419 -0.04032 0.07912
Lu14 -0.00064 0.00083 -0.00048
Lu15 0.00021 -0.00073 -0.00073
Lu16 -0.00005 -0.00099 -0.00052
Lu17 0.00298 0.01009 -0.01062
Lu18 -0.00160 0.00081 0.00103
Lu19 0.00928 -0.00463 -0.02119
Lu20 -0.00120 0.00066 -0.00038
Lu21 0.00047 -0.00003 -0.00081
Lu22 0.00073 0.00176 -0.00178
Lu23 0.00258 0.00026 0.00015
Lu24 -0.00032 0.00039 -0.00062
Lu25 0.00235 -0.00010 0.00079
Lu26 0.00097 -0.00037 0.00065
Lu27 -0.00158 0.00032 0.00075
Lu28 -0.00355 -0.00162 -0.01633
Lu29 -0.00027 0.00053 0.00041
Lu30 -0.00033 -0.00071 -0.00066
Lu31 0.00000 0.00100 0.00001
Lu32 -0.00029 0.00038 0.00037
Lu33 -0.00101 0.00045 0.00106
Lu34 0.00096 -0.00065 0.00181
Lu35 0.00022 -0.00060 0.00047
Lu36 -0.00022 0.00106 0.00097
Lu37 -0.00003 -0.00034 -0.00001
Lu38 -0.00042 0.00098 0.00019
Lu39 0.00123 0.00007 -0.00034
Lu40 -0.00026 -0.00101 0.00204
Lu41 -0.00144 0.00168 0.00030
Lu42 -0.00044 -0.00065 0.00043
Lu43 0.00028 -0.00006 0.00021
Lu44 -0.00012 0.00004 -0.00051
Lu45 -0.00660 -0.00105 -0.00554
Lu46 0.00189 0.00041 -0.00030
Lu47 0.00009 -0.00032 -0.00333
Lu48 -0.00016 0.00152 -0.00283
Au1 -0.00008 -0.00032 -0.00038
Au2 -0.00158 0.01275 -0.01185
Au3 0.00014 0.00009 0.00055
Au4 0.00026 0.00033 0.00031
Au5 -0.00068 0.00046 -0.00113
Au6 0.00019 -0.00020 0.00068
Au7 -0.00064 -0.00128 0.00019
Au8 -0.00136 -0.00067 0.00075

Lu14 moved by 0.01500 0.00000 0.00000; energy -847291.923869
Ge1 -0.00007 0.00098 0.00022
Ge2 -0.00009 0.00016 0.00128
Ge3 0.00119 0.00068 0.00064
Ge4 0.03264 -0.00154 -0.02132
Ge5 0.00070 0.00035 0.00078
Ge6 0.00017 -0.00061 0.00115
Ge7 -0.00057 -0.00061 -0.00047
Ge8 0.00022 0.00023 -0.00049
Lu1 -0.00086 -0.00069 -0.00093
Lu2 0.00347 -0.00114 -0.00091
Lu3 -0.00039 0.00026 0.00008
Lu4 0.00192 -0.00029 -0.00127
Lu5 -0.00028 0.00094 0.00042
Lu6 0.00009 -0.00100 -0.00057
Lu7 0.01589 -0.00521 0.00799
Lu8 0.01286 0.00399 0.00979
Lu9 0.00051 -0.00026 -0.00027
Lu10 0.00320 0.00383 0.00198
Lu11 0.00328 -0.00095 0.00070
Lu12 0.00048 0.00161 0.00025
Lu13 -0.00047 -0.00045 -0.00012
Lu14 -0.09419 0.00756 0.01818
Lu15 0.00106 -0.00005 0.00080
Lu16 0.00015 -0.00048 0.00007
Lu17 0.00035 -0.00045 -0.00084
Lu18 0.00344 0.00611 -0.00519
Lu19 -0.00002 -0.00019 -0.00086
Lu20 -0.00030 0.00057 -0.00086
Lu21 0.00074 0.00026 -0.00071
Lu22 -0.00006 -0.00007 -0.00168
Lu23 0.00068 -0.00007 -0.00106
Lu24 0.00032 0.00038 -0.00016
Lu25 0.00111 -0.00126 0.00033
Lu26 0.00123 -0.00173 0.00044
Lu27 -0.00204 -0.00175 -0.00362
Lu28 -0.00100 -0.00077 -0.00036
Lu29 0.00090 -0.00665 0.00131
Lu30 -0.00324 -0.00396 -0.00423
Lu31 0.00014 0.00134 -0.00030
Lu32 0.00036 0.00201 -0.00015
Lu33 0.00063 0.00036 -0.00012
Lu34 0.00028 0.00363 0.00216
Lu35 0.00023 0.00028 0.00040
Lu36 -0.00013 0.00014 -0.00045
Lu37 -0.00017 0.00018 0.00065
Lu38 -0.00038 0.00077 -0.00023
Lu39 0.00710 -0.00604 0.00291
Lu40 0.00003 -0.00017 0.00006
Lu41 -0.00123 0.00191 0.00086
Lu42 -0.00003 0.00027 -0.00051
Lu43 0.00003 -0.00168 -0.00077
Lu44 -0.00032 -0.00003 -0.00209
Lu45 0.00127 0.00071 -0.00169
Lu46 -0.00073 -0.00021 -0.00004
Lu47 -0.00029 0.00044 0.00059
Lu48 0.00059 0.00042 -0.00101
Au1 0.00032 -0.00034 -0.00079
Au2 0.00114 0.00098 0.00196
Au3 0.00102 -0.00004 0.00036
Au4 0.00818 -0.00134 -0.00363
Au5 0.00020 0.00032 -0.00069
Au6 -0.00004 0.00002 0.00071
Au7 -0.00067 -0.00096 0.00017
Au8 -0.00053 -0.00072 0.00116

Lu14 moved by -0.01500 0.00000 0.00000; energy -847291.923826
Ge1 -0.00010 0.00109 0.00034
Ge2 0.00076 -0.00046 0.00060
Ge3 -0.00180 -0.00119 -0.00050
Ge4 -0.03063 0.00298 0.01890
Ge5 -0.00030 -0.00047 0.00018
Ge6 0.00104 0.00365 0.00114
Ge7 0.00003 -0.00037 -0.00045
Ge8 0.00062 -0.00049 -0.00106
Lu1 -0.00064 0.00045 0.00099
Lu2 -0.00245 -0.00041 0.00200
Lu3 -0.00064 -0.00019 -0.00041
Lu4 -0.00171 -0.00120 0.00002
Lu5 0.00107 0.00049 0.00057
Lu6 -0.00002 -0.00047 -0.00019
Lu7 -0.01639 0.00539 -0.00924
Lu8 -0.01115 -0.00327 -0.01011
Lu9 0.00164 0.00041 0.00049
Lu10 -0.00421 -0.00375 -0.00110
Lu11 -0.00369 0.00041 0.00110
Lu12 0.00071 0.00107 0.00042
Lu13 -0.00037 -0.00014 -0.00063
Lu14 0.09270 -0.00608 -0.01788
Lu15 -0.00081 0.00015 -0.00094
Lu16 -0.00091 -0.00042 -0.00175
Lu17 -0.00016 -0.00105 -0.00055
Lu18 -0.00510 -0.00516 0.00547
Lu19 0.00125 -0.00071 0.00043
Lu20 -0.00062 0.00070 -0.00042
Lu21 0.00067 -0.00031 -0.00093
Lu22 -0.00057 0.00022 -0.00197
Lu23 -0.00137 -0.00037 0.00156
Lu24 -0.00024 0.00071 0.00024
Lu25 0.00154 -0.00051 0.00077
Lu26 -0.00017 0.00080 -0.00052
Lu27 0.00154 0.00153 0.00500
Lu28 -0.00105 -0.00060 -0.00029
Lu29 -0.00072 0.00639 -0.00012
Lu30 0.00221 0.00202 0.00300
Lu31 -0.00015 0.00027 -0.00019
Lu32 -0.00112 -0.00129 0.00065
Lu33 0.00062 0.00070 0.00006
Lu34 0.00105 -0.00569 0.00145
Lu35 -0.00005 -0.00136 0.00074
Lu36 -0.00006 -0.00006 -0.00046
Lu37 -0.00034 -0.00077 -0.00039
Lu38 0.00068 0.00097 0.00019
Lu39 -0.00585 0.00615 -0.00157
Lu40 -0.00015 -0.00029 -0.00087
Lu41 -0.00150 0.00127 -0.00003
Lu42 -0.00020 0.00057 0.00028
Lu43 0.00006 0.00090 0.00156
Lu44 -0.00058 -0.00116 0.00181
Lu45 -0.00159 -0.00076 0.00249
Lu46 -0.00016 -0.00019 0.00069
Lu47 -0.00021 -0.00009 -0.00105
Lu48 0.00041 0.00080 -0.00198
Au1 -0.00062 -0.00039 -0.00035
Au2 -0.00199 -0.00103 -0.00202
Au3 -0.00105 0.00055 0.00064
Au4 -0.00714 0.00238 0.00439
Au5 -0.00015 -0.00042 -0.00143
Au6 0.00046 -0.00014 0.00044
Au7 -0.00043 -0.00136 0.00010
Au8 0.00007 -0.00038 0.00070

Lu14 moved by -0.00373 0.01453 0.00000; energy -847291.923941
Ge1 -0.00017 0.00095 0.00027
Ge2 -0.00041 0.00037 0.00086
Ge3 -0.00010 -0.00025 0.00063
Ge4 -0.00661 0.00119 0.00430
Ge5 -0.00004 -0.00019 0.00051
Ge6 0.00014 0.03665 -0.00918
Ge7 -0.00032 -0.00031 -0.00043
Ge8 0.00007 -0.00049 -0.00039
Lu1 -0.00064 -0.00034 -0.00016
Lu2 -0.00157 -0.00135 0.00210
Lu3 -0.00085 0.00007 0.00000
Lu4 -0.00096 -0.00090 -0.00020
Lu5 -0.00010 0.00083 0.00065
Lu6 0.00009 -0.00082 -0.00086
Lu7 -0.00679 0.00516 -0.00516
Lu8 -0.00005 0.00102 -0.00020
Lu9 0.00118 0.00028 0.00041
Lu10 0.00826 0.00468 0.00481
Lu11 -0.00033 0.00027 0.00067
Lu12 0.00036 0.00101 0.00034
Lu13 -0.00058 -0.00027 -0.00043
Lu14 0.02965 -0.07900 -0.00766
Lu15 -0.00100 0.00075 -0.00022
Lu16 -0.00013 -0.00051 -0.00103
Lu17 -0.00008 -0.00033 -0.00072
Lu18 0.00249 -0.00083 -0.00152
Lu19 0.00232 -0.00110 0.00058
Lu20 -0.00054 0.00033 -0.00081
Lu21 0.00009 -0.00001 -0.00046
Lu22 -0.00007 0.00037 -0.00270
Lu23 0.00032 -0.00046 0.00020
Lu24 -0.00014 0.00059 0.00038
Lu25 0.00252 -0.00041 -0.00037
Lu26 0.00086 0.00118 0.00041
Lu27 -0.00016 0.00402 0.01290
Lu28 -0.00199 -0.00098 -0.00069
Lu29 -0.00338 0.01562 0.00069
Lu30 -0.00247 0.00134 0.00597
Lu31 0.00079 0.00103 -0.00049
Lu32 0.00001 0.00251 -0.00055
Lu33 0.00028 0.00034 0.00024
Lu34 -0.00055 -0.00052 0.00063
Lu35 -0.00049 -0.00057 0.00163
Lu36 0.00003 -0.00014 -0.00024
Lu37 -0.00046 -0.00027 0.00044
Lu38 0.00003 0.00016 -0.00005
Lu39 -0.01102 0.00598 0.00009
Lu40 -0.00005 0.00001 -0.00073
Lu41 -0.00089 0.00023 0.00070
Lu42 -0.00098 -0.00017 -0.00087
Lu43 -0.00068 0.00096 0.00156
Lu44 -0.00088 0.00248 -0.00449
Lu45 -0.00155 -0.00118 0.00021
Lu46 -0.00018 -0.00042 0.00036
Lu47 -0.00021 0.00082 -0.00028
Lu48 0.00032 0.00019 -0.00204
Au1 -0.00028 -0.00054 -0.00029
Au2 -0.00006 -0.00065 -0.00111
Au3 0.00014 0.00046 0.00036
Au4 -0.00312 0.00194 0.00241
Au5 0.00023 -0.00063 -0.00127
Au6 0.00059 0.00021 0.00035
Au7 -0.00047 -0.00113 -0.00027
Au8 0.00059 0.00076 0.00021

Lu14 moved by 0.00373 -0.01453 0.00000; energy -847291.923875
Ge1 0.00000 0.00111 0.00029
Ge2 0.00105 -0.00066 0.00104
Ge3 -0.00050 -0.00021 -0.00049
Ge4 0.00695 0.00040 -0.00551
Ge5 0.00043 0.00008 0.00044
Ge6 0.00107 -0.03588 0.01223
Ge7 -0.00022 -0.00070 -0.00048
Ge8 0.00080 0.00025 -0.00115
Lu1 -0.00084 0.00010 0.00023
Lu2 0.00263 -0.00021 -0.00100
Lu3 -0.00019 -0.00001 -0.00034
Lu4 0.00111 -0.00062 -0.00101
Lu5 0.00088 0.00057 0.00036
Lu6 0.00001 -0.00066 0.00010
Lu7 0.00663 -0.00527 0.00415
Lu8 0.00116 -0.00047 -0.00045
Lu9 0.00097 -0.00013 -0.00019
Lu10 -0.00933 -0.00449 -0.00402
Lu11 -0.00013 -0.00080 0.00117
Lu12 0.00083 0.00168 0.00032
Lu13 -0.00027 -0.00033 -0.00031
Lu14 -0.02992 0.08218 0.00657
Lu15 0.00130 -0.00065 0.00012
Lu16 -0.00063 -0.00038 -0.00067
Lu17 0.00026 -0.00116 -0.00070
Lu18 -0.00394 0.00204 0.00155
Lu19 -0.00109 0.00016 -0.00097
Lu20 -0.00038 0.00096 -0.00048
Lu21 0.00132 -0.00004 -0.00119
Lu22 -0.00056 -0.00021 -0.00095
Lu23 -0.00104 0.00001 0.00036
Lu24 0.00021 0.00048 -0.00031
Lu25 0.00015 -0.00136 0.00144
Lu26 0.00020 -0.00214 -0.00048
Lu27 -0.00033 -0.00420 -0.01133
Lu28 -0.00006 -0.00037 0.00003
Lu29 0.00338 -0.01512 0.00059
Lu30 0.00156 -0.00336 -0.00740
Lu31 -0.00081 0.00061 0.00002
Lu32 -0.00077 -0.00185 0.00109
Lu33 0.00099 0.00073 -0.00029
Lu34 0.00193 -0.00155 0.00298
Lu35 0.00068 -0.00052 -0.00048
Lu36 -0.00023 0.00021 -0.00069
Lu37 -0.00004 -0.00032 -0.00019
Lu38 0.00027 0.00159 0.00000
Lu39 0.01239 -0.00580 0.00118
Lu40 -0.00007 -0.00046 -0.00007
Lu41 -0.00183 0.00292 0.00015
Lu42 0.00074 0.00099 0.00061
Lu43 0.00077 -0.00178 -0.00080
Lu44 0.00004 -0.00365 0.00405
Lu45 0.00122 0.00117 0.00057
Lu46 -0.00070 0.00000 0.00028
Lu47 -0.00029 -0.00047 -0.00017
Lu48 0.00069 0.00104 -0.00094
Au1 -0.00005 -0.00020 -0.00084
Au2 -0.00076 0.00060 0.00107
Au3 -0.00015 0.00007 0.00068
Au4 0.00454 -0.00109 -0.00194
Au5 -0.00020 0.00057 -0.00081
Au6 -0.00017 -0.00033 0.00080
Au7 -0.00063 -0.00119 0.00055
Au8 -0.00104 -0.00185 0.00163

Lu14 moved by -0.00452 -0.00573 0.01310; energy -847291.923909
Ge1 -0.00013 0.00101 0.00032
Ge2 0.00085 -0.00045 0.00134
Ge3 -0.00043 0.00008 0.00079
Ge4 -0.02504 0.00406 0.01463
Ge5 0.00005 -0.00059 -0.00031
Ge6 0.00088 -0.02541 0.00638
Ge7 -0.00034 -0.00065 -0.00047
Ge8 0.00063 0.00027 -0.00087
Lu1 -0.00151 -0.00025 -0.00173
Lu2 -0.00129 -0.00041 0.00104
Lu3 -0.00023 -0.00023 0.00004
Lu4 -0.00170 -0.00070 -0.00029
Lu5 0.00112 0.00025 0.00087
Lu6 -0.00004 -0.00030 -0.00034
Lu7 0.00345 -0.00369 0.00069
Lu8 0.00160 0.00062 -0.00170
Lu9 0.00086 -0.00001 -0.00005
Lu10 -0.00304 -0.00032 -0.00162
Lu11 -0.00212 0.00016 0.00200
Lu12 0.00052 0.00091 0.00108
Lu13 -0.00036 -0.00029 -0.00031
Lu14 0.04067 0.02778 -0.07083
Lu15 0.00033 0.00057 -0.00061
Lu16 -0.00053 -0.00056 -0.00026
Lu17 -0.00038 -0.00083 -0.00089
Lu18 -0.00853 -0.00564 0.00959
Lu19 0.00005 -0.00045 -0.00085
Lu20 -0.00084 0.00045 -0.00067
Lu21 0.00094 -0.00009 -0.00101
Lu22 -0.00016 -0.00021 -0.00147
Lu23 -0.00211 -0.00034 0.00247
Lu24 0.00018 0.00046 0.00037
Lu25 0.00090 -0.00065 0.00115
Lu26 0.00006 -0.00088 -0.00060
Lu27 -0.00017 0.00711 0.01650
Lu28 0.00021 -0.00025 -0.00040
Lu29 0.00005 0.00071 0.00148
Lu30 -0.00141 0.00593 0.00656
Lu31 -0.00092 -0.00008 -0.00016
Lu32 -0.00051 -0.00176 0.00079
Lu33 0.00078 0.00083 0.00029
Lu34 0.00227 -0.00563 0.00158
Lu35 0.00034 -0.00140 0.00042
Lu36 -0.00022 0.00046 -0.00021
Lu37 -0.00044 -0.00066 -0.00048
Lu38 0.00040 0.00080 0.00012
Lu39 0.00266 0.00229 -0.00155
Lu40 -0.00018 -0.00031 0.00021
Lu41 -0.00184 0.00260 0.00031
Lu42 -0.00044 0.00039 0.00015
Lu43 -0.00032 0.00058 0.00059
Lu44 -0.00003 -0.00951 0.01374
Lu45 -0.00253 0.00412 -0.00155
Lu46 -0.00062 0.00002 0.00013
Lu47 -0.00006 0.00007 0.00024
Lu48 0.00029 0.00096 -0.00128
Au1 -0.00009 -0.00032 -0.00052
Au2 0.00135 0.00013 0.00124
Au3 -0.00017 0.00097 0.00088
Au4 -0.00221 0.00132 0.00175
Au5 -0.00022 0.00026 -0.00102
Au6 0.00056 -0.00012 0.00049
Au7 -0.00029 -0.00090 0.00037
Au8 -0.00056 -0.00227 0.00145

Lu14 moved by 0.00452 0.00573 -0.01310; energy -847291.923916
Ge1 -0.00004 0.00106 0.00024
Ge2 -0.00023 0.00014 0.00052
Ge3 -0.00018 -0.00056 -0.00066
Ge4 0.02664 -0.00264 -0.01637
Ge5 0.00033 0.00048 0.00126
Ge6 0.00044 0.02750 -0.00394
Ge7 -0.00019 -0.00034 -0.00045
Ge8 0.00024 -0.00051 -0.00068
Lu1 0.00002 0.00003 0.00177
Lu2 0.00235 -0.00113 0.00002
Lu3 -0.00082 0.00030 -0.00038
Lu4 0.00192 -0.00080 -0.00094
Lu5 -0.00037 0.00118 0.00012
Lu6 0.00010 -0.00118 -0.00042
Lu7 -0.00345 0.00362 -0.00152
Lu8 -0.00047 -0.00003 0.00101
Lu9 0.00129 0.00017 0.00028
Lu10 0.00218 0.00062 0.00254
Lu11 0.00173 -0.00070 -0.00015
Lu12 0.00068 0.00176 -0.00042
Lu13 -0.00048 -0.00032 -0.00044
Lu14 -0.04198 -0.02557 0.07100
Lu15 -0.00006 -0.00047 0.00051
Lu16 -0.00023 -0.00031 -0.00143
Lu17 0.00056 -0.00067 -0.00052
Lu18 0.00674 0.00661 -0.00926
Lu19 0.00119 -0.00049 0.00047
Lu20 -0.00010 0.00083 -0.00062
Lu21 0.00046 0.00003 -0.00063
Lu22 -0.00046 0.00037 -0.00217
Lu23 0.00137 -0.00012 -0.00194
Lu24 -0.00011 0.00061 -0.00030
Lu25 0.00175 -0.00115 -0.00005
Lu26 0.00101 -0.00006 0.00052
Lu27 -0.00038 -0.00708 -0.01481
Lu28 -0.00226 -0.00110 -0.00024
Lu29 0.00011 -0.00096 -0.00025
Lu30 0.00044 -0.00810 -0.00801
Lu31 0.00091 0.00170 -0.00031
Lu32 -0.00028 0.00245 -0.00028
Lu33 0.00048 0.00023 -0.00035
Lu34 -0.00084 0.00361 0.00201
Lu35 -0.00015 0.00029 0.00072
Lu36 0.00002 -0.00040 -0.00071
Lu37 -0.00005 0.00007 0.00073
Lu38 -0.00009 0.00096 -0.00017
Lu39 -0.00169 -0.00194 0.00280
Lu40 0.00005 -0.00014 -0.00098
Lu41 -0.00089 0.00057 0.00054
Lu42 0.00021 0.00046 -0.00037
Lu43 0.00041 -0.00141 0.00016
Lu44 -0.00082 0.00873 -0.01476
Lu45 0.00216 -0.00415 0.00241
Lu46 -0.00026 -0.00043 0.00052
Lu47 -0.00043 0.00029 -0.00068
Lu48 0.00071 0.00024 -0.00171
Au1 -0.00021 -0.00041 -0.00062
Au2 -0.00216 -0.00020 -0.00132
Au3 0.00014 -0.00045 0.00014
Au4 0.00366 -0.00045 -0.00136
Au5 0.00025 -0.00034 -0.00107
Au6 -0.00014 -0.00001 0.00066
Au7 -0.00080 -0.00142 -0.00010
Au8 0.00010 0.00116 0.00041

Lu15 moved by 0.01500 0.00000 0.00000; energy -847291.923872
Ge1 -0.00005 0.00096 -0.00012
Ge2 0.00104 -0.00080 0.00040
Ge3 -0.00033 -0.00006 0.00004
Ge4 0.00034 0.00061 -0.00090
Ge5 0.00035 -0.00012 0.00060
Ge6 0.00085 0.00187 0.00187
Ge7 -0.00094 0.00020 -0.00029
Ge8 0.00368 -0.00913 0.00502
Lu1 -0.00051 0.00015 0.00002
Lu2 0.00001 0.00251 -0.00221
Lu3 -0.00048 -0.00063 -0.00113
Lu4 -0.00031 -0.00065 -0.00051
Lu5 0.00007 -0.00021 0.00088
Lu6 0.00513 -0.00150 0.00577
Lu7 0.00645 -0.01021 -0.00741
Lu8 0.00150 0.00268 -0.00054
Lu9 0.00110 0.00032 -0.00034
Lu10 -0.00037 0.00063 0.00050
Lu11 0.00585 0.00861 0.00460
Lu12 0.00060 0.00131 0.00072
Lu13 -0.00027 -0.00028 -0.00040
Lu14 0.00059 -0.00008 -0.00020
Lu15 -0.09727 0.00469 0.00637
Lu16 -0.00070 -0.00042 -0.00039
Lu17 0.00026 -0.00049 -0.00124
Lu18 -0.00083 -0.00136 0.00149
Lu19 0.00061 -0.00050 -0.00053
Lu20 -0.00022 -0.00040 -0.00006
Lu21 -0.00015 0.00091 -0.00104
Lu22 0.00012 0.00016 -0.00239
Lu23 0.00040 0.00016 0.00070
Lu24 0.00028 0.00027 -0.00003
Lu25 0.00027 -0.00090 0.00114
Lu26 0.00016 -0.00170 -0.00068
Lu27 0.00085 -0.00013 0.00212
Lu28 0.00253 0.00018 -0.00734
Lu29 0.02057 0.00232 0.00222
Lu30 -0.00030 -0.00073 -0.00088
Lu31 0.00080 0.00103 0.00001
Lu32 -0.00147 -0.00187 -0.00174
Lu33 0.00043 0.00078 0.00013
Lu34 0.00020 -0.00208 0.00325
Lu35 0.00133 0.00006 -0.00097
Lu36 -0.00027 0.00023 -0.00023
Lu37 -0.00013 -0.00050 0.00008
Lu38 0.00543 -0.00358 0.00142
Lu39 0.00041 0.00018 0.00087
Lu40 -0.00014 -0.00019 -0.00003
Lu41 -0.00107 0.00254 -0.00029
Lu42 0.00145 -0.00047 -0.00064
Lu43 0.00225 0.00062 0.00970
Lu44 -0.00029 -0.00150 -0.00043
Lu45 0.00019 -0.00019 -0.00004
Lu46 -0.00061 0.00003 0.00055
Lu47 -0.00045 0.00031 -0.00076
Lu48 0.00007 0.00049 -0.00160
Au1 -0.00054 -0.00028 -0.00036
Au2 -0.00069 -0.00002 -0.00016
Au3 0.03975 0.00690 -0.01500
Au4 0.00214 0.00009 0.00092
Au5 -0.00004 0.00017 -0.00104
Au6 0.00052 -0.00019 0.00021
Au7 -0.00071 -0.00122 0.00008
Au8 0.00056 0.00042 0.00023

Lu15 moved by -0.01500 0.00000 0.00000; energy -847291.923747
Ge1 -0.00012 0.00112 0.00069
Ge2 -0.00037 0.00049 0.00151
Ge3 -0.00026 -0.00041 0.00011
Ge4 0.00007 0.00091 -0.00024
Ge5 0.00005 -0.00001 0.00034
Ge6 0.00038 0.00101 0.00050
Ge7 0.00040 -0.00118 -0.00063
Ge8 -0.00272 0.00881 -0.00661
Lu1 -0.00098 -0.00038 0.00000
Lu2 0.00105 -0.00405 0.00325
Lu3 -0.00056 0.00069 0.00078
Lu4 0.00048 -0.00084 -0.00070
Lu5 0.00070 0.00162 0.00012
Lu6 -0.00513 0.00007 -0.00672
Lu7 -0.00659 0.00997 0.00639
Lu8 -0.00026 -0.00217 -0.00004
Lu9 0.00107 -0.00015 0.00056
Lu10 -0.00051 -0.00036 0.00046
Lu11 -0.00642 -0.00941 -0.00288
Lu12 0.00059 0.00137 -0.00007
Lu13 -0.00057 -0.00032 -0.00035
Lu14 -0.00128 0.00183 -0.00046
Lu15 0.09929 -0.00379 -0.00722
Lu16 -0.00006 -0.00048 -0.00129
Lu17 -0.00008 -0.00100 -0.00017
Lu18 -0.00072 0.00246 -0.00135
Lu19 0.00062 -0.00044 0.00014
Lu20 -0.00070 0.00165 -0.00123
Lu21 0.00157 -0.00096 -0.00052
Lu22 -0.00076 -0.00001 -0.00126
Lu23 -0.00111 -0.00061 -0.00018
Lu24 -0.00022 0.00082 0.00009
Lu25 0.00237 -0.00086 -0.00007
Lu26 0.00087 0.00078 0.00059
Lu27 -0.00135 0.00000 -0.00059
Lu28 -0.00462 -0.00151 0.00661
Lu29 -0.01952 -0.00249 -0.00089
Lu30 -0.00069 -0.00122 -0.00042
Lu31 -0.00080 0.00057 -0.00049
Lu32 0.00076 0.00245 0.00220
Lu33 0.00083 0.00028 -0.00018
Lu34 0.00103 -0.00006 0.00029
Lu35 -0.00110 -0.00101 0.00206
Lu36 0.00009 -0.00015 -0.00070
Lu37 -0.00036 -0.00011 0.00016
Lu38 -0.00526 0.00556 -0.00149
Lu39 0.00069 0.00008 0.00043
Lu40 0.00001 -0.00028 -0.00076
Lu41 -0.00166 0.00063 0.00113
Lu42 -0.00172 0.00138 0.00044
Lu43 -0.00218 -0.00139 -0.00891
Lu44 -0.00053 0.00037 0.00002
Lu45 -0.00050 0.00018 0.00084
Lu46 -0.00029 -0.00044 0.00009
Lu47 -0.00003 0.00004 0.00031
Lu48 0.00094 0.00075 -0.00138
Au1 0.00023 -0.00045 -0.00077
Au2 -0.00014 -0.00003 0.00009
Au3 -0.04225 -0.00696 0.01713
Au4 -0.00025 0.00048 -0.00052
Au5 0.00011 -0.00026 -0.00105
Au6 -0.00010 0.00007 0.00094
Au7 -0.00039 -0.00110 0.00020
Au8 -0.00105 -0.00152 0.00165

Lu15 moved by -0.00373 0.01453 0.00000; energy -847291.923903
Ge1 0.00027 0.00148 0.00048
Ge2 0.00082 -0.00080 0.00179
Ge3 0.00034 0.00137 0.00041
Ge4 0.00065 0.00068 -0.00034
Ge5 0.00014 -0.00004 0.00037
Ge6 0.00054 0.00237 0.00035
Ge7 -0.00048 -0.00047 -0.00046
Ge8 -0.01144 0.03069 -0.01813
Lu1 -0.00064 0.00034 -0.00025
Lu2 0.00414 0.00416 -0.00505
Lu3 -0.00098 -0.00013 0.00023
Lu4 -0.00037 -0.00034 -0.00088
Lu5 0.00083 -0.00099 0.00102
Lu6 -0.00324 -0.00425 -0.00371
Lu7 -0.01062 0.01614 0.00930
Lu8 0.00051 -0.00092 -0.00039
Lu9 0.00124 0.00007 0.00025
Lu10 -0.00175 0.00356 0.00042
Lu11 0.00405 0.00952 0.00469
Lu12 0.00049 0.00118 0.00014
Lu13 -0.00065 0.00015 0.00066
Lu14 -0.00067 0.00179 0.00047
Lu15 0.02870 -0.08861 0.00487
Lu16 -0.00044 -0.00037 -0.00054
Lu17 -0.00022 -0.00151 -0.00259
Lu18 -0.00197 0.00255 -0.00133
Lu19 0.00084 -0.00058 -0.00006
Lu20 -0.00051 0.00298 -0.00121
Lu21 0.00129 0.00091 -0.00216
Lu22 -0.00037 0.00022 -0.00140
Lu23 -0.00025 -0.00021 0.00097
Lu24 -0.00036 0.00066 -0.00006
Lu25 0.00115 -0.00067 0.00092
Lu26 -0.00027 -0.00046 -0.00053
Lu27 -0.00092 -0.00007 0.00030
Lu28 -0.00026 -0.00081 -0.00187
Lu29 -0.00743 -0.00190 0.00119
Lu30 -0.00103 -0.00117 -0.00040
Lu31 0.00060 0.00122 -0.00021
Lu32 -0.00127 0.01508 0.01424
Lu33 0.00072 0.00054 -0.00003
Lu34 0.00212 -0.00049 0.00182
Lu35 0.00677 0.00213 0.00065
Lu36 -0.00023 0.00001 -0.00050
Lu37 -0.00010 -0.00021 0.00037
Lu38 -0.00424 0.00352 0.00047
Lu39 0.00052 -0.00034 0.00032
Lu40 0.00030 0.00007 0.00022
Lu41 -0.00114 0.00127 0.00003
Lu42 -0.00039 0.00042 0.00017
Lu43 -0.00123 -0.00226 -0.00335
Lu44 -0.00025 -0.00059 -0.00040
Lu45 0.00007 -0.00024 0.00050
Lu46 -0.00059 -0.00050 0.00005
Lu47 -0.00042 0.00078 -0.00098
Lu48 0.00042 0.00090 -0.00122
Au1 -0.00010 0.00000 -0.00100
Au2 -0.00045 -0.00008 0.00014
Au3 -0.00352 -0.00020 0.00145
Au4 0.00133 0.00408 -0.00212
Au5 0.00060 -0.00004 -0.00074
Au6 0.00000 0.00065 0.00184
Au7 -0.00014 -0.00111 -0.00002
Au8 -0.00051 -0.00111 0.00087

Lu15 moved by 0.00373 -0.01453 0.00000; energy -847291.923803
Ge1 -0.00043 0.00058 0.00009
Ge2 -0.00017 0.00051 0.00009
Ge3 -0.00094 -0.00187 -0.00027
Ge4 -0.00024 0.00083 -0.00081
Ge5 0.00025 -0.00008 0.00058
Ge6 0.00069 0.00049 0.00201
Ge7 -0.00005 -0.00052 -0.00046
Ge8 0.01167 -0.02933 0.01542
Lu1 -0.00085 -0.00057 0.00030
Lu2 -0.00320 -0.00586 0.00626
Lu3 -0.00005 0.00018 -0.00059
Lu4 0.00054 -0.00115 -0.00034
Lu5 -0.00006 0.00244 -0.00002
Lu6 0.00337 0.00276 0.00300
Lu7 0.01088 -0.01662 -0.01055
Lu8 0.00075 0.00150 -0.00020
Lu9 0.00092 0.00009 -0.00003
Lu10 0.00085 -0.00325 0.00051
Lu11 -0.00465 -0.01021 -0.00294
Lu12 0.00069 0.00150 0.00053
Lu13 -0.00020 -0.00075 -0.00140
Lu14 -0.00002 -0.00004 -0.00115
Lu15 -0.02828 0.08740 -0.00409
Lu16 -0.00032 -0.00052 -0.00114
Lu17 0.00039 0.00000 0.00120
Lu18 0.00044 -0.00149 0.00147
Lu19 0.00040 -0.00034 -0.00033
Lu20 -0.00042 -0.00167 -0.00011
Lu21 0.00010 -0.00095 0.00054
Lu22 -0.00027 -0.00006 -0.00224
Lu23 -0.00044 -0.00024 -0.00045
Lu24 0.00044 0.00042 0.00013
Lu25 0.00153 -0.00109 0.00015
Lu26 0.00131 -0.00045 0.00045
Lu27 0.00042 -0.00005 0.00124
Lu28 -0.00184 -0.00057 0.00142
Lu29 0.00760 0.00170 -0.00001
Lu30 0.00004 -0.00080 -0.00089
Lu31 -0.00061 0.00039 -0.00027
Lu32 0.00050 -0.01388 -0.01341
Lu33 0.00055 0.00053 -0.00001
Lu34 -0.00084 -0.00165 0.00180
Lu35 -0.00643 -0.00309 0.00044
Lu36 0.00004 0.00007 -0.00041
Lu37 -0.00039 -0.00039 -0.00013
Lu38 0.00439 -0.00171 -0.00049
Lu39 0.00058 0.00060 0.00097
Lu40 -0.00042 -0.00053 -0.00100
Lu41 -0.00161 0.00189 0.00084
Lu42 0.00015 0.00043 -0.00041
Lu43 0.00125 0.00146 0.00398
Lu44 -0.00059 -0.00055 -0.00001
Lu45 -0.00040 0.00023 0.00029
Lu46 -0.00030 0.00009 0.00061
Lu47 -0.00008 -0.00042 0.00049
Lu48 0.00058 0.00033 -0.00177
Au1 -0.00020 -0.00071 -0.00015
Au2 -0.00038 0.00002 -0.00020
Au3 0.00371 0.00077 -0.00053
Au4 0.00074 -0.00377 0.00278
Au5 -0.00055 -0.00004 -0.00139
Au6 0.00042 -0.00079 -0.00069
Au7 -0.00095 -0.00123 0.00030
Au8 0.00003 0.00001 0.00100

Lu15 moved by -0.00452 -0.00573 0.01310; energy -847291.923659
Ge1 -0.00070 0.00087 -0.00007
Ge2 -0.00050 0.00081 0.00190
Ge3 -0.00007 -0.00032 0.00088
Ge4 0.00015 0.00127 -0.00044
Ge5 0.00014 -0.00011 0.00018
Ge6 0.00106 0.00212 0.00118
Ge7 0.00039 -0.00116 -0.00056
Ge8 0.00948 -0.02135 0.01118
Lu1 -0.00067 -0.00075 0.00002
Lu2 -0.00362 -0.01170 0.01143
Lu3 -0.00068 0.00094 0.00004
Lu4 0.00020 -0.00116 -0.00069
Lu5 -0.00007 0.00212 0.00036
Lu6 0.00871 0.00007 0.00755
Lu7 -0.00403 0.00514 0.00140
Lu8 -0.00009 -0.00149 -0.00035
Lu9 0.00075 -0.00032 0.00049
Lu10 0.00074 -0.00169 0.00082
Lu11 -0.00103 -0.00395 -0.00095
Lu12 0.00050 0.00135 0.00034
Lu13 -0.00083 -0.00059 -0.00029
Lu14 0.00017 0.00095 -0.00098
Lu15 0.03459 0.03837 -0.08417
Lu16 0.00003 -0.00038 -0.00128
Lu17 -0.00072 -0.00172 -0.00271
Lu18 -0.00014 -0.00031 0.00024
Lu19 0.00041 -0.00027 0.00002
Lu20 0.00006 -0.00128 -0.00037
Lu21 0.00449 -0.00048 -0.00109
Lu22 -0.00088 0.00001 -0.00175
Lu23 -0.00046 -0.00008 0.00003
Lu24 -0.00012 0.00074 0.00056
Lu25 0.00243 -0.00104 0.00034
Lu26 0.00095 -0.00031 -0.00004
Lu27 0.00052 -0.00032 0.00060
Lu28 -0.01194 -0.00349 0.01974
Lu29 0.00069 -0.00047 0.00071
Lu30 -0.00005 -0.00080 -0.00054
Lu31 -0.00113 0.00052 -0.00060
Lu32 -0.00095 0.00372 0.00144
Lu33 0.00070 0.00051 0.00039
Lu34 -0.00124 -0.00123 -0.00026
Lu35 -0.00632 -0.00235 0.00040
Lu36 0.00025 0.00010 -0.00057
Lu37 -0.00034 -0.00011 0.00019
Lu38 -0.00055 0.00377 -0.00197
Lu39 0.00037 0.00019 0.00051
Lu40 -0.00041 -0.00075 -0.00070
Lu41 -0.00123 0.00160 0.00081
Lu42 -0.00122 0.00185 0.00052
Lu43 0.00682 0.00186 0.01897
Lu44 -0.00026 0.00064 0.00005
Lu45 -0.00001 -0.00016 0.00082
Lu46 -0.00023 -0.00036 0.00013
Lu47 -0.00005 -0.00060 0.00185
Lu48 0.00122 0.00049 -0.00185
Au1 0.00019 -0.00064 -0.00045
Au2 -0.00028 0.00006 -0.00007
Au3 -0.03195 -0.00645 0.01230
Au4 -0.00072 -0.00066 0.00259
Au5 -0.00015 -0.00002 -0.00152
Au6 -0.00025 0.00094 0.00157
Au7 -0.00047 -0.00096 0.00017
Au8 -0.00165 -0.00119 0.00156

Lu15 moved by 0.00452 0.00573 -0.01310; energy -847291.923952
Ge1 0.00053 0.00120 0.00064
Ge2 0.00117 -0.00115 -0.00003
Ge3 -0.00053 -0.00016 -0.00074
Ge4 0.00027 0.00024 -0.00070
Ge5 0.00025 -0.00002 0.00076
Ge6 0.00015 0.00073 0.00118
Ge7 -0.00092 0.00019 -0.00036
Ge8 -0.00899 0.02200 -0.01318
Lu1 -0.00083 0.00052 0.00000
Lu2 0.00455 0.00976 -0.01005
Lu3 -0.00038 -0.00090 -0.00040
Lu4 -0.00004 -0.00034 -0.00053
Lu5 0.00085 -0.00072 0.00064
Lu6 -0.00876 -0.00157 -0.00842
Lu7 0.00391 -0.00520 -0.00226
Lu8 0.00134 0.00205 -0.00026
Lu9 0.00141 0.00049 -0.00027
Lu10 -0.00165 0.00198 0.00016
Lu11 0.00060 0.00343 0.00280
Lu12 0.00069 0.00134 0.00032
Lu13 0.00000 0.00000 -0.00045
Lu14 -0.00085 0.00082 0.00032
Lu15 -0.03331 -0.03876 0.08461
Lu16 -0.00081 -0.00052 -0.00040
Lu17 0.00090 0.00024 0.00130
Lu18 -0.00139 0.00143 -0.00011
Lu19 0.00083 -0.00066 -0.00043
Lu20 -0.00099 0.00258 -0.00093
Lu21 -0.00303 0.00041 -0.00053
Lu22 0.00024 0.00016 -0.00188
Lu23 -0.00023 -0.00037 0.00050
Lu24 0.00018 0.00036 -0.00048
Lu25 0.00025 -0.00072 0.00074
Lu26 0.00011 -0.00059 -0.00004
Lu27 -0.00101 0.00018 0.00090
Lu28 0.01026 0.00225 -0.02112
Lu29 -0.00048 0.00027 0.00049
Lu30 -0.00094 -0.00117 -0.00076
Lu31 0.00113 0.00109 0.00013
Lu32 0.00025 -0.00314 -0.00108
Lu33 0.00055 0.00054 -0.00045
Lu34 0.00246 -0.00091 0.00381
Lu35 0.00661 0.00144 0.00071
Lu36 -0.00043 -0.00001 -0.00034
Lu37 -0.00015 -0.00049 0.00007
Lu38 0.00091 -0.00202 0.00190
Lu39 0.00074 0.00007 0.00080
Lu40 0.00027 0.00029 -0.00010
Lu41 -0.00153 0.00156 0.00006
Lu42 0.00101 -0.00096 -0.00075
Lu43 -0.00651 -0.00260 -0.01793
Lu44 -0.00058 -0.00178 -0.00044
Lu45 -0.00030 0.00014 -0.00002
Lu46 -0.00065 -0.00004 0.00053
Lu47 -0.00044 0.00092 -0.00230
Lu48 -0.00023 0.00073 -0.00114
Au1 -0.00048 -0.00007 -0.00070
Au2 -0.00054 -0.00011 0.00001
Au3 0.03058 0.00675 -0.01105
Au4 0.00259 0.00122 -0.00219
Au5 0.00019 -0.00007 -0.00059
Au6 0.00066 -0.00104 -0.00042
Au7 -0.00061 -0.00137 0.00010
Au8 0.00119 0.00009 0.00031

Lu16 moved by 0.01500 0.00000 0.00000; energy -847291.923963
Ge1 0.00171 0.00132 -0.00042
Ge2 0.00766 -0.00411 -0.00199
Ge3 0.00030 -0.00008 0.00021
Ge4 0.00031 0.00097 0.00049
Ge5 0.00158 0.00397 0.00023
Ge6 0.00050 0.00140 0.00067
Ge7 0.00019 -0.00029 0.00007
Ge8 0.00060 -0.00018 -0.00103
Lu1 0.00579 0.00589 -0.00804
Lu2 0.00059 -0.00086 0.00080
Lu3 -0.00207 -0.00080 0.00125
Lu4 0.00019 -0.00069 -0.00036
Lu5 0.00055 0.00044 0.00051
Lu6 0.00045 0.00011 -0.00036
Lu7 -0.00056 0.00027 -0.00049
Lu8 0.00079 -0.00014 -0.00063
Lu9 0.00138 -0.00188 -0.00078
Lu10 -0.00044 0.00001 0.00046
Lu11 -0.00068 -0.00058 0.00161
Lu12 0.00908 0.01204 -0.00304
Lu13 -0.00063 -0.00051 -0.00093
Lu14 0.00020 0.00126 -0.00015
Lu15 -0.00019 -0.00008 0.00026
Lu16 -0.06864 0.00001 0.01820
Lu17 0.00215 -0.00207 -0.00244
Lu18 -0.00078 0.00095 0.00000
Lu19 -0.00003 0.00021 -0.00044
Lu20 -0.00023 0.00018 -0.00043
Lu21 -0.00070 -0.00321 -0.00355
Lu22 -0.00003 0.00004 -0.00208
Lu23 0.00634 0.00092 0.00400
Lu24 0.00011 0.00015 -0.00019
Lu25 0.00154 -0.00121 -0.00009
Lu26 -0.00010 -0.00126 -0.00028
Lu27 0.00006 -0.00002 0.00060
Lu28 -0.00052 0.00001 -0.00055
Lu29 0.00042 -0.00019 0.00146
Lu30 0.00100 -0.00139 0.00002
Lu31 -0.00023 0.00118 -0.00030
Lu32 -0.00081 -0.00076 -0.00066
Lu33 0.00005 0.00223 0.00190
Lu34 0.00031 -0.00132 0.00255
Lu35 0.00012 -0.00056 0.00029
Lu36 -0.00225 -0.00344 -0.00235
Lu37 0.00836 -0.00683 0.00105
Lu38 0.00017 0.00087 -0.00006
Lu39 0.00061 0.00033 0.00086
Lu40 0.00038 -0.00024 -0.00025
Lu41 -0.00102 0.00000 0.00084
Lu42 -0.00002 0.00011 -0.00006
Lu43 0.00072 -0.00117 -0.00054
Lu44 -0.00137 -0.00076 -0.00181
Lu45 -0.00025 -0.00020 0.00058
Lu46 0.01005 0.00183 0.00548
Lu47 -0.00019 0.00141 0.00022
Lu48 0.00155 -0.00463 -0.00167
Au1 -0.00077 -0.00059 -0.00026
Au2 -0.00025 0.00126 0.00042
Au3 0.00028 0.00040 0.00048
Au4 0.00101 0.00027 0.00001
Au5 0.00007 0.00023 -0.00123
Au6 0.01579 0.00217 -0.00892
Au7 -0.00070 -0.00155 0.00048
Au8 0.00052 -0.00086 0.00043

Lu16 moved by -0.01500 0.00000 0.00000; energy -847291.924113
Ge1 -0.00190 0.00076 0.00101
Ge2 -0.00740 0.00411 0.00417
Ge3 -0.00090 -0.00041 -0.00008
Ge4 0.00010 0.00053 -0.00165
Ge5 -0.00114 -0.00397 0.00073
Ge6 0.00073 0.00146 0.00168
Ge7 -0.00073 -0.00069 -0.00100
Ge8 0.00025 -0.00010 -0.00052
Lu1 -0.00740 -0.00633 0.00822
Lu2 0.00047 -0.00067 0.00026
Lu3 0.00103 0.00081 -0.00143
Lu4 -0.00004 -0.00076 -0.00088
Lu5 0.00022 0.00097 0.00048
Lu6 -0.00038 -0.00158 -0.00040
Lu7 0.00052 -0.00027 -0.00038
Lu8 0.00046 0.00074 0.00003
Lu9 0.00076 0.00209 0.00101
Lu10 -0.00044 0.00025 0.00048
Lu11 0.00023 0.00005 0.00021
Lu12 -0.00775 -0.00911 0.00362
Lu13 -0.00021 -0.00010 0.00017
Lu14 -0.00087 0.00048 -0.00051
Lu15 0.00045 0.00020 -0.00036
Lu16 0.06724 -0.00123 -0.01946
Lu17 -0.00204 0.00059 0.00106
Lu18 -0.00076 0.00018 0.00014
Lu19 0.00127 -0.00117 0.00006
Lu20 -0.00069 0.00111 -0.00086
Lu21 0.00208 0.00318 0.00197
Lu22 -0.00061 0.00010 -0.00156
Lu23 -0.00661 -0.00128 -0.00323
Lu24 0.00000 0.00094 0.00024
Lu25 0.00112 -0.00057 0.00116
Lu26 0.00115 0.00035 0.00020
Lu27 -0.00059 -0.00012 0.00091
Lu28 -0.00156 -0.00135 -0.00005
Lu29 -0.00025 -0.00004 -0.00027
Lu30 -0.00197 -0.00060 -0.00133
Lu31 0.00024 0.00045 -0.00017
Lu32 0.00005 0.00147 0.00113
Lu33 0.00127 -0.00116 -0.00191
Lu34 0.00096 -0.00082 0.00110
Lu35 0.00006 -0.00053 0.00085
Lu36 0.00207 0.00353 0.00146
Lu37 -0.00867 0.00596 -0.00075
Lu38 0.00014 0.00087 0.00000
Lu39 0.00048 -0.00008 0.00043
Lu40 -0.00051 -0.00023 -0.00055
Lu41 -0.00172 0.00316 0.00000
Lu42 -0.00020 0.00075 -0.00014
Lu43 -0.00062 0.00030 0.00131
Lu44 0.00054 -0.00043 0.00130
Lu45 -0.00006 0.00018 0.00023
Lu46 -0.01133 -0.00224 -0.00502
Lu47 -0.00031 -0.00103 -0.00068
Lu48 -0.00054 0.00580 -0.00137
Au1 0.00048 -0.00013 -0.00088
Au2 -0.00057 -0.00133 -0.00050
Au3 -0.00030 0.00011 0.00054
Au4 0.00072 0.00042 0.00030
Au5 -0.00004 -0.00032 -0.00088
Au6 -0.01460 -0.00226 0.00915
Au7 -0.00041 -0.00078 -0.00020
Au8 -0.00097 -0.00025 0.00140

Lu16 moved by -0.00373 0.01453 0.00000; energy -847291.923910
Ge1 -0.00010 0.00144 0.00088
Ge2 -0.00509 0.00346 0.00295
Ge3 0.00000 -0.00029 -0.00020
Ge4 0.00072 0.00023 -0.00078
Ge5 -0.00188 0.03448 -0.00612
Ge6 0.00062 0.00152 0.00094
Ge7 -0.00116 -0.00058 -0.00090
Ge8 0.00012 -0.00023 -0.00068
Lu1 0.00370 -0.00133 -0.00345
Lu2 0.00090 -0.00178 0.00120
Lu3 -0.00126 0.00139 -0.00573
Lu4 0.00058 -0.00132 -0.00010
Lu5 0.00028 0.00088 0.00070
Lu6 -0.00021 -0.00095 -0.00070
Lu7 0.00040 0.00005 -0.00035
Lu8 0.00075 0.00037 -0.00039
Lu9 0.00152 0.00337 0.00054
Lu10 -0.00001 0.00012 0.00051
Lu11 0.00002 -0.00033 0.00116
Lu12 0.00473 0.00839 -0.00355
Lu13 -0.00082 -0.00078 -0.00002
Lu14 -0.00050 0.00071 -0.00054
Lu15 0.00024 0.00018 -0.00002
Lu16 0.01706 -0.08475 -0.00716
Lu17 0.00023 0.00045 -0.00056
Lu18 -0.00011 0.00092 -0.00053
Lu19 0.00021 -0.00045 0.00003
Lu20 -0.00069 0.00068 -0.00076
Lu21 -0.00021 0.00535 0.00824
Lu22 0.00079 0.00080 -0.00189
Lu23 -0.00042 0.00051 0.00038
Lu24 0.00051 0.00039 0.00004
Lu25 0.00073 -0.00137 0.00029
Lu26 0.00044 -0.00014 -0.00007
Lu27 -0.00036 -0.00009 0.00070
Lu28 -0.00176 0.00025 0.00087
Lu29 0.00012 -0.00012 0.00028
Lu30 -0.00063 -0.00070 -0.00398
Lu31 0.00031 0.00097 -0.00037
Lu32 -0.00009 0.00046 0.00138
Lu33 0.00075 0.00036 0.00012
Lu34 0.00060 -0.00094 0.00169
Lu35 0.00018 -0.00067 0.00101
Lu36 0.00300 -0.00046 0.00152
Lu37 -0.01099 0.00711 -0.00015
Lu38 0.00011 0.00093 0.00014
Lu39 0.00040 0.00004 0.00070
Lu40 -0.00055 -0.00051 -0.00033
Lu41 -0.00143 0.00336 0.00064
Lu42 -0.00098 0.00072 -0.00045
Lu43 -0.00025 -0.00030 0.00084
Lu44 0.00070 0.00448 0.01040
Lu45 -0.00030 0.00015 0.00072
Lu46 -0.00500 0.00024 -0.00290
Lu47 -0.00030 0.00223 -0.00032
Lu48 -0.00160 0.01410 -0.00036
Au1 -0.00035 -0.00103 0.00053
Au2 -0.00103 -0.00016 -0.00037
Au3 -0.00017 0.00039 0.00047
Au4 0.00078 0.00014 0.00016
Au5 0.00019 -0.00010 -0.00113
Au6 -0.00259 -0.00021 0.00348
Au7 -0.00028 -0.00153 -0.00002
Au8 -0.00055 -0.00044 0.00137

Lu16 moved by 0.00373 -0.01453 0.00000; energy -847291.923882
Ge1 -0.00008 0.00063 -0.00030
Ge2 0.00549 -0.00369 -0.00102
Ge3 -0.00060 -0.00020 0.00033
Ge4 -0.00030 0.00127 -0.00038
Ge5 0.00225 -0.03679 0.00748
Ge6 0.00060 0.00134 0.00143
Ge7 0.00060 -0.00041 -0.00003
Ge8 0.00072 -0.00004 -0.00088
Lu1 -0.00512 0.00114 0.00342
Lu2 0.00016 0.00024 -0.00012
Lu3 0.00021 -0.00135 0.00543
Lu4 -0.00041 -0.00016 -0.00114
Lu5 0.00049 0.00054 0.00030
Lu6 0.00030 -0.00053 -0.00007
Lu7 -0.00043 -0.00006 -0.00050
Lu8 0.00049 0.00022 -0.00020
Lu9 0.00066 -0.00327 -0.00033
Lu10 -0.00086 0.00014 0.00042
Lu11 -0.00047 -0.00019 0.00067
Lu12 -0.00336 -0.00558 0.00417
Lu13 -0.00004 0.00014 -0.00074
Lu14 -0.00018 0.00104 -0.00010
Lu15 0.00002 -0.00006 -0.00010
Lu16 -0.01783 0.08563 0.00524
Lu17 -0.00008 -0.00193 -0.00086
Lu18 -0.00144 0.00021 0.00066
Lu19 0.00103 -0.00050 -0.00040
Lu20 -0.00022 0.00061 -0.00052
Lu21 0.00165 -0.00545 -0.01006
Lu22 -0.00145 -0.00065 -0.00175
Lu23 -0.00029 -0.00101 0.00014
Lu24 -0.00043 0.00070 0.00003
Lu25 0.00190 -0.00042 0.00078
Lu26 0.00061 -0.00076 -0.00002
Lu27 -0.00017 -0.00006 0.00081
Lu28 -0.00032 -0.00155 -0.00146
Lu29 0.00005 -0.00012 0.00092
Lu30 -0.00036 -0.00128 0.00278
Lu31 -0.00029 0.00065 -0.00012
Lu32 -0.00068 0.00028 -0.00088
Lu33 0.00051 0.00071 -0.00019
Lu34 0.00068 -0.00121 0.00196
Lu35 0.00000 -0.00043 0.00011
Lu36 -0.00326 0.00048 -0.00248
Lu37 0.01081 -0.00789 0.00034
Lu38 0.00019 0.00081 -0.00021
Lu39 0.00070 0.00023 0.00060
Lu40 0.00044 0.00005 -0.00047
Lu41 -0.00131 -0.00022 0.00018
Lu42 0.00077 0.00013 0.00022
Lu43 0.00031 -0.00053 -0.00006
Lu44 -0.00152 -0.00561 -0.01076
Lu45 -0.00001 -0.00017 0.00009
Lu46 0.00405 -0.00066 0.00350
Lu47 -0.00023 -0.00193 -0.00010
Lu48 0.00245 -0.01223 -0.00257
Au1 0.00005 0.00028 -0.00163
Au2 0.00024 0.00012 0.00032
Au3 0.00015 0.00014 0.00055
Au4 0.00094 0.00055 0.00015
Au5 -0.00015 0.00002 -0.00098
Au6 0.00303 0.00004 -0.00234
Au7 -0.00081 -0.00080 0.00029
Au8 0.00011 -0.00064 0.00050

Lu16 moved by -0.00452 -0.00573 0.01310; energy -847291.923873
Ge1 -0.00068 0.00174 0.00014
Ge2 -0.00257 0.00217 0.00418
Ge3 -0.00117 -0.00086 0.00057
Ge4 0.00040 0.00126 0.00116
Ge5 0.00281 -0.02161 0.00438
Ge6 0.00065 0.00120 0.00172
Ge7 0.00028 -0.00086 -0.00003
Ge8 0.00023 -0.00008 -0.00075
Lu1 -0.01132 -0.00621 0.01044
Lu2 0.00017 0.00024 -0.00035
Lu3 0.00512 -0.00590 0.02025
Lu4 -0.00019 0.00006 -0.00059
Lu5 0.00056 0.00086 0.00023
Lu6 -0.00053 -0.00109 -0.00053
Lu7 0.00025 -0.00016 -0.00007
Lu8 0.00072 0.00033 -0.00004
Lu9 0.00106 -0.00004 0.00067
Lu10 -0.00116 -0.00008 0.00100
Lu11 -0.00039 -0.00029 0.00066
Lu12 -0.00757 -0.00993 0.00407
Lu13 0.00002 -0.00059 -0.00080
Lu14 0.00031 0.00083 0.00057
Lu15 0.00061 0.00044 -0.00034
Lu16 0.03602 0.03165 -0.08000
Lu17 -0.00036 -0.00023 -0.00034
Lu18 -0.00104 -0.00017 0.00046
Lu19 0.00127 -0.00042 -0.00021
Lu20 -0.00074 0.00082 -0.00080
Lu21 0.00056 0.00631 0.00407
Lu22 -0.00153 -0.00127 -0.00168
Lu23 -0.00006 -0.00009 0.00347
Lu24 0.00009 0.00094 0.00055
Lu25 0.00102 -0.00076 0.00067
Lu26 0.00154 0.00040 -0.00059
Lu27 -0.00071 -0.00057 0.00078
Lu28 -0.00148 -0.00097 -0.00013
Lu29 -0.00067 -0.00004 0.00072
Lu30 -0.00406 0.00396 0.00079
Lu31 -0.00025 0.00072 -0.00047
Lu32 -0.00061 0.00179 -0.00014
Lu33 -0.00038 0.00009 -0.00113
Lu34 0.00096 -0.00111 0.00190
Lu35 -0.00021 -0.00090 0.00094
Lu36 -0.00066 0.00141 -0.00123
Lu37 -0.00003 0.00018 -0.00247
Lu38 0.00044 0.00062 0.00056
Lu39 0.00049 0.00087 0.00016
Lu40 0.00014 -0.00044 -0.00050
Lu41 -0.00167 0.00013 -0.00015
Lu42 -0.00014 0.00022 -0.00067
Lu43 -0.00097 0.00021 0.00055
Lu44 0.00000 0.00155 0.01522
Lu45 -0.00026 0.00010 0.00039
Lu46 -0.00020 -0.00288 0.00094
Lu47 -0.00001 -0.00232 -0.00015
Lu48 -0.00012 0.00043 -0.00037
Au1 -0.00008 0.00003 -0.00106
Au2 -0.00025 0.00024 -0.00019
Au3 -0.00012 -0.00004 0.00043
Au4 0.00100 0.00081 -0.00008
Au5 -0.00058 0.00035 -0.00091
Au6 -0.01302 -0.00256 0.01297
Au7 -0.00037 -0.00101 0.00008
Au8 -0.00059 0.00051 0.00107

Lu16 moved by 0.00452 0.00573 -0.01310; energy -847291.923830
Ge1 0.00049 0.00031 0.00044
Ge2 0.00304 -0.00236 -0.00225
Ge3 0.00055 0.00036 -0.00044
Ge4 0.00002 0.00026 -0.00230
Ge5 -0.00239 0.02097 -0.00343
Ge6 0.00056 0.00165 0.00064
Ge7 -0.00083 -0.00012 -0.00092
Ge8 0.00061 -0.00019 -0.00081
Lu1 0.00943 0.00574 -0.01019
Lu2 0.00089 -0.00177 0.00142
Lu3 -0.00638 0.00620 -0.02125
Lu4 0.00035 -0.00154 -0.00064
Lu5 0.00021 0.00054 0.00078
Lu6 0.00060 -0.00038 -0.00022
Lu7 -0.00027 0.00016 -0.00080
Lu8 0.00052 0.00026 -0.00056
Lu9 0.00111 0.00021 -0.00044
Lu10 0.00027 0.00033 -0.00005
Lu11 -0.00006 -0.00024 0.00116
Lu12 0.00904 0.01295 -0.00346
Lu13 -0.00085 -0.00003 0.00005
Lu14 -0.00098 0.00093 -0.00121
Lu15 -0.00035 -0.00032 0.00023
Lu16 -0.03740 -0.03228 0.07920
Lu17 0.00050 -0.00127 -0.00107
Lu18 -0.00052 0.00130 -0.00033
Lu19 -0.00003 -0.00053 -0.00018
Lu20 -0.00019 0.00045 -0.00049
Lu21 0.00080 -0.00649 -0.00576
Lu22 0.00091 0.00143 -0.00195
Lu23 -0.00064 -0.00038 -0.00297
Lu24 0.00001 0.00014 -0.00047
Lu25 0.00162 -0.00099 0.00041
Lu26 -0.00048 -0.00130 0.00051
Lu27 0.00018 0.00042 0.00073
Lu28 -0.00057 -0.00039 -0.00051
Lu29 0.00084 -0.00020 0.00050
Lu30 0.00309 -0.00603 -0.00184
Lu31 0.00026 0.00090 0.00001
Lu32 -0.00016 -0.00107 0.00063
Lu33 0.00170 0.00098 0.00108
Lu34 0.00031 -0.00103 0.00175
Lu35 0.00039 -0.00020 0.00019
Lu36 0.00045 -0.00137 0.00030
Lu37 -0.00061 -0.00066 0.00271
Lu38 -0.00014 0.00113 -0.00062
Lu39 0.00061 -0.00061 0.00114
Lu40 -0.00026 -0.00002 -0.00030
Lu41 -0.00106 0.00302 0.00097
Lu42 -0.00009 0.00063 0.00045
Lu43 0.00106 -0.00107 0.00021
Lu44 -0.00081 -0.00251 -0.01538
Lu45 -0.00003 -0.00012 0.00044
Lu46 -0.00056 0.00245 -0.00024
Lu47 -0.00052 0.00267 -0.00029
Lu48 0.00114 0.00067 -0.00263
Au1 -0.00021 -0.00080 -0.00006
Au2 -0.00058 -0.00028 0.00012
Au3 0.00010 0.00057 0.00060
Au4 0.00072 -0.00012 0.00039
Au5 0.00063 -0.00043 -0.00120
Au6 0.01453 0.00238 -0.01272
Au7 -0.00073 -0.00132 0.00019
Au8 0.00015 -0.00161 0.00075

Lu17 moved by 0.01500 0.00000 0.00000; energy -847291.923917
Ge1 0.00590 -0.00366 0.00268
Ge2 0.04087 0.00784 -0.00687
Ge3 0.00133 -0.00518 0.00317
Ge4 0.00173 0.00098 -0.00201
Ge5 0.00017 -0.00041 0.00062
Ge6 0.00054 0.00147 0.00133
Ge7 -0.00032 -0.00079 -0.00075
Ge8 0.00033 -0.00061 -0.00087
Lu1 0.00505 -0.00633 -0.00068
Lu2 0.00036 -0.00084 0.00036
Lu3 -0.00034 -0.00008 0.00024
Lu4 0.00008 -0.00369 -0.00031
Lu5 0.00031 0.00195 -0.00032
Lu6 0.00394 -0.00813 -0.00591
Lu7 0.00495 -0.00152 0.00898
Lu8 0.00073 0.00010 0.00056
Lu9 0.00083 -0.00024 0.00051
Lu10 -0.00015 -0.00057 0.00111
Lu11 0.00248 -0.00050 0.00002
Lu12 0.00267 0.00023 0.00176
Lu13 -0.00284 0.00314 -0.00297
Lu14 -0.00009 0.00076 -0.00083
Lu15 0.00030 -0.00021 -0.00104
Lu16 0.00175 0.00026 -0.00031
Lu17 -0.09678 0.00436 -0.00380
Lu18 -0.00123 0.00036 0.00025
Lu19 0.00079 -0.00039 -0.00016
Lu20 -0.00103 0.00109 -0.00048
Lu21 0.00023 -0.00037 -0.00115
Lu22 -0.00045 -0.00041 -0.00136
Lu23 0.01711 0.00121 -0.00143
Lu24 0.00080 0.00051 0.00095
Lu25 0.00075 -0.00049 0.00115
Lu26 0.00062 -0.00077 -0.00017
Lu27 -0.00033 0.00009 0.00070
Lu28 -0.00025 0.00530 0.00299
Lu29 -0.00011 0.00021 0.00031
Lu30 -0.00091 -0.00023 -0.00140
Lu31 -0.00009 0.00133 -0.00073
Lu32 -0.00057 0.00040 0.00078
Lu33 0.00510 0.00396 0.01008
Lu34 0.00103 -0.00042 0.00159
Lu35 0.00051 -0.00032 0.00080
Lu36 -0.00072 0.00095 0.00056
Lu37 -0.00116 -0.00129 -0.00046
Lu38 0.00061 0.00154 -0.00010
Lu39 0.00115 -0.00021 0.00025
Lu40 0.00038 0.00011 -0.00057
Lu41 -0.00141 0.00100 0.00063
Lu42 -0.00052 0.00028 -0.00024
Lu43 0.00024 -0.00039 0.00054
Lu44 0.00210 0.00050 -0.00082
Lu45 -0.00055 0.00033 0.00016
Lu46 0.00062 -0.00207 -0.00368
Lu47 -0.00023 0.00078 -0.00050
Lu48 0.00313 0.00120 -0.00214
Au1 -0.00011 -0.00042 -0.00067
Au2 -0.00007 0.00052 -0.00050
Au3 0.00031 -0.00005 0.00022
Au4 0.00106 -0.00022 0.00060
Au5 -0.00047 0.00032 -0.00223
Au6 0.00025 -0.00027 0.00045
Au7 -0.00053 -0.00102 0.00033
Au8 0.00015 -0.00095 0.00079

Lu17 moved by -0.01500 0.00000 0.00000; energy -847291.923734
Ge1 -0.00620 0.00600 -0.00219
Ge2 -0.03789 -0.00764 0.00826
Ge3 -0.00196 0.00480 -0.00305
Ge4 -0.00130 0.00054 0.00088
Ge5 0.00023 0.00030 0.00033
Ge6 0.00068 0.00139 0.00103
Ge7 -0.00021 -0.00020 -0.00016
Ge8 0.00051 0.00032 -0.00070
Lu1 -0.00632 0.00575 0.00075
Lu2 0.00072 -0.00069 0.00071
Lu3 -0.00072 0.00014 -0.00057
Lu4 0.00004 0.00210 -0.00088
Lu5 0.00046 -0.00051 0.00130
Lu6 -0.00380 0.00687 0.00524
Lu7 -0.00494 0.00147 -0.00963
Lu8 0.00052 0.00048 -0.00118
Lu9 0.00132 0.00038 -0.00029
Lu10 -0.00072 0.00083 -0.00018
Lu11 -0.00298 -0.00003 0.00186
Lu12 -0.00156 0.00245 -0.00115
Lu13 0.00198 -0.00388 0.00234
Lu14 -0.00060 0.00099 0.00017
Lu15 -0.00004 0.00032 0.00093
Lu16 -0.00244 -0.00113 -0.00138
Lu17 0.09522 -0.00656 0.00262
Lu18 -0.00029 0.00076 -0.00012
Lu19 0.00045 -0.00055 -0.00021
Lu20 0.00008 0.00017 -0.00084
Lu21 0.00118 0.00031 -0.00049
Lu22 -0.00018 0.00056 -0.00227
Lu23 -0.01862 -0.00170 0.00195
Lu24 -0.00066 0.00067 -0.00085
Lu25 0.00192 -0.00130 -0.00007
Lu26 0.00041 -0.00013 0.00009
Lu27 -0.00020 -0.00025 0.00081
Lu28 -0.00179 -0.00648 -0.00353
Lu29 0.00029 -0.00042 0.00089
Lu30 -0.00010 -0.00171 0.00010
Lu31 0.00010 0.00030 0.00024
Lu32 -0.00018 0.00031 -0.00029
Lu33 -0.00387 -0.00295 -0.01024
Lu34 0.00026 -0.00171 0.00210
Lu35 -0.00032 -0.00078 0.00033
Lu36 0.00053 -0.00086 -0.00145
Lu37 0.00067 0.00072 0.00072
Lu38 -0.00030 0.00020 0.00005
Lu39 -0.00005 0.00046 0.00106
Lu40 -0.00051 -0.00054 -0.00023
Lu41 -0.00132 0.00217 0.00022
Lu42 0.00030 0.00056 0.00000
Lu43 -0.00017 -0.00044 0.00021
Lu44 -0.00290 -0.00169 0.00044
Lu45 0.00025 -0.00035 0.00063
Lu46 -0.00150 0.00165 0.00426
Lu47 -0.00025 -0.00044 0.00003
Lu48 -0.00207 0.00008 -0.00092
Au1 -0.00019 -0.00032 -0.00045
Au2 -0.00077 -0.00057 0.00044
Au3 -0.00034 0.00057 0.00081
Au4 0.00067 0.00092 -0.00028
Au5 0.00052 -0.00037 0.00015
Au6 0.00017 0.00017 0.00069
Au7 -0.00056 -0.00131 -0.00005
Au8 -0.00062 -0.00018 0.00101

Lu17 moved by -0.00373 0.01453 0.00000; energy -847291.923929
Ge1 -0.00990 0.00816 -0.00480
Ge2 0.00037 -0.00038 0.00118
Ge3 -0.00675 0.02046 -0.01617
Ge4 0.00052 0.00120 -0.00111
Ge5 0.00033 -0.00024 0.00068
Ge6 0.00105 0.00164 0.00121
Ge7 -0.00047 -0.00057 -0.00043
Ge8 0.00058 0.00060 -0.00037
Lu1 -0.00781 0.00369 0.00096
Lu2 0.00098 -0.00030 0.00110
Lu3 -0.00049 -0.00003 -0.00009
Lu4 0.00341 -0.00130 -0.00037
Lu5 0.00006 0.00089 0.00020
Lu6 -0.00667 0.01562 0.00710
Lu7 -0.00244 -0.00299 -0.00316
Lu8 0.00084 0.00038 -0.00037
Lu9 0.00114 0.00038 0.00027
Lu10 -0.00071 0.00182 -0.00059
Lu11 0.00051 -0.00101 0.00020
Lu12 0.00055 0.00216 -0.00011
Lu13 0.00376 0.00750 -0.00710
Lu14 -0.00011 0.00139 0.00002
Lu15 0.00033 -0.00057 -0.00113
Lu16 -0.00218 0.00025 -0.00046
Lu17 0.02929 -0.07905 0.01429
Lu18 -0.00059 0.00081 0.00076
Lu19 0.00088 -0.00065 -0.00053
Lu20 -0.00046 0.00217 -0.00166
Lu21 0.00137 0.00023 -0.00046
Lu22 -0.00018 0.00043 -0.00168
Lu23 -0.00478 0.00036 0.00067
Lu24 0.00073 0.01388 0.01030
Lu25 0.00201 -0.00090 0.00044
Lu26 0.00003 0.00004 0.00003
Lu27 -0.00037 -0.00061 0.00065
Lu28 -0.00273 -0.00173 -0.00083
Lu29 -0.00004 -0.00012 0.00090
Lu30 -0.00067 -0.00134 -0.00027
Lu31 -0.00043 0.00066 -0.00098
Lu32 -0.00024 0.00062 0.00065
Lu33 0.00112 0.00098 -0.00071
Lu34 0.00109 -0.00179 0.00161
Lu35 0.00002 -0.00043 0.00063
Lu36 0.00004 0.00003 -0.00121
Lu37 -0.00072 -0.00024 -0.00066
Lu38 -0.00020 0.00104 -0.00004
Lu39 0.00036 -0.00032 0.00103
Lu40 -0.00206 0.00148 -0.00150
Lu41 -0.00099 0.00141 0.00058
Lu42 0.00031 0.00053 0.00004
Lu43 0.00013 -0.00085 0.00029
Lu44 -0.00079 -0.00068 -0.00045
Lu45 -0.00043 -0.00076 0.00024
Lu46 -0.00004 0.00201 0.00014
Lu47 0.00003 0.00111 -0.00033
Lu48 0.00157 0.00078 -0.00173
Au1 -0.00034 -0.00045 -0.00056
Au2 -0.00037 0.00015 0.00001
Au3 -0.00024 0.00064 0.00105
Au4 0.00047 0.00064 0.00019
Au5 0.00002 0.00129 0.00116
Au6 0.00044 -0.00012 0.00020
Au7 -0.00107 -0.00005 -0.00055
Au8 0.00097 0.00006 0.00162

Lu17 moved by 0.00373 -0.01453 0.00000; energy -847291.923917
Ge1 0.00926 -0.00571 0.00501
Ge2 0.00008 0.00001 0.00076
Ge3 0.00644 -0.02192 0.01731
Ge4 -0.00009 0.00032 -0.00004
Ge5 0.00005 0.00012 0.00027
Ge6 0.00018 0.00122 0.00115
Ge7 -0.00005 -0.00042 -0.00048
Ge8 0.00026 -0.00086 -0.00119
Lu1 0.00661 -0.00410 -0.00096
Lu2 0.00010 -0.00125 -0.00003
Lu3 -0.00056 0.00009 -0.00024
Lu4 -0.00330 -0.00023 -0.00081
Lu5 0.00071 0.00051 0.00080
Lu6 0.00646 -0.01654 -0.00759
Lu7 0.00238 0.00302 0.00222
Lu8 0.00041 0.00021 -0.00023
Lu9 0.00101 -0.00023 -0.00005
Lu10 -0.00016 -0.00159 0.00156
Lu11 -0.00092 0.00054 0.00148
Lu12 0.00062 0.00055 0.00075
Lu13 -0.00448 -0.00795 0.00615
Lu14 -0.00056 0.00036 -0.00067
Lu15 -0.00007 0.00068 0.00099
Lu16 0.00143 -0.00113 -0.00122
Lu17 -0.02893 0.07793 -0.01615
Lu18 -0.00094 0.00031 -0.00064
Lu19 0.00036 -0.00029 0.00016
Lu20 -0.00046 -0.00090 0.00035
Lu21 0.00004 -0.00028 -0.00117
Lu22 -0.00045 -0.00028 -0.00197
Lu23 0.00414 -0.00083 -0.00014
Lu24 -0.00069 -0.01336 -0.01055
Lu25 0.00064 -0.00085 0.00064
Lu26 0.00101 -0.00093 -0.00011
Lu27 -0.00014 0.00046 0.00087
Lu28 0.00076 0.00050 0.00025
Lu29 0.00020 -0.00010 0.00031
Lu30 -0.00032 -0.00060 -0.00103
Lu31 0.00043 0.00099 0.00049
Lu32 -0.00051 0.00009 -0.00015
Lu33 0.00018 0.00011 0.00073
Lu34 0.00019 -0.00035 0.00205
Lu35 0.00017 -0.00067 0.00050
Lu36 -0.00026 0.00006 0.00033
Lu37 0.00024 -0.00037 0.00091
Lu38 0.00051 0.00069 -0.00002
Lu39 0.00074 0.00058 0.00026
Lu40 0.00191 -0.00189 0.00070
Lu41 -0.00175 0.00175 0.00026
Lu42 -0.00052 0.00031 -0.00028
Lu43 -0.00006 0.00002 0.00046
Lu44 -0.00008 -0.00047 0.00007
Lu45 0.00012 0.00075 0.00056
Lu46 -0.00082 -0.00240 0.00051
Lu47 -0.00053 -0.00080 -0.00012
Lu48 -0.00058 0.00045 -0.00129
Au1 0.00004 -0.00028 -0.00057
Au2 -0.00046 -0.00021 -0.00006
Au3 0.00021 -0.00013 -0.00002
Au4 0.00125 0.00005 0.00012
Au5 0.00003 -0.00134 -0.00324
Au6 0.00000 0.00000 0.00095
Au7 -0.00002 -0.00227 0.00083
Au8 -0.00143 -0.00115 0.00023

Lu17 moved by -0.00452 -0.00573 0.01310; energy -847291.923827
Ge1 0.00517 -0.00360 0.00530
Ge2 -0.02474 -0.00345 0.00556
Ge3 0.00581 -0.01878 0.01542
Ge4 -0.00179 0.00022 0.00063
Ge5 0.00041 0.00020 0.00036
Ge6 0.00040 0.00136 0.00124
Ge7 -0.00011 -0.00019 -0.00039
Ge8 0.00062 -0.00032 -0.00015
Lu1 0.00054 0.00076 -0.00254
Lu2 0.00018 -0.00095 0.00043
Lu3 -0.00099 -0.00003 0.00004
Lu4 -0.00263 0.00184 -0.00165
Lu5 0.00085 -0.00169 0.00307
Lu6 -0.00354 0.00113 0.00094
Lu7 0.00667 0.00162 0.00542
Lu8 0.00032 0.00013 -0.00055
Lu9 0.00090 0.00040 -0.00002
Lu10 -0.00048 -0.00134 0.00114
Lu11 -0.00832 -0.00064 0.01523
Lu12 0.00002 0.00107 -0.00004
Lu13 -0.00356 -0.01234 0.00896
Lu14 -0.00066 0.00067 -0.00052
Lu15 -0.00049 -0.00144 -0.00222
Lu16 -0.00202 -0.00126 -0.00148
Lu17 0.02381 0.04115 -0.07261
Lu18 -0.00078 0.00043 -0.00072
Lu19 -0.00014 -0.00085 0.00083
Lu20 0.00010 0.00028 0.00069
Lu21 0.00078 0.00004 -0.00081
Lu22 -0.00008 -0.00021 -0.00175
Lu23 -0.00211 -0.00068 0.00260
Lu24 0.00012 -0.00068 -0.00101
Lu25 0.00070 -0.00038 -0.00002
Lu26 0.00081 -0.00038 0.00131
Lu27 -0.00016 -0.00026 0.00107
Lu28 0.00009 -0.00245 -0.00141
Lu29 0.00018 0.00017 0.00148
Lu30 -0.00049 -0.00124 -0.00005
Lu31 0.00050 0.00066 0.00053
Lu32 -0.00033 0.00025 0.00007
Lu33 0.00136 0.00105 0.00795
Lu34 0.00069 -0.00177 0.00170
Lu35 -0.00002 -0.00100 0.00043
Lu36 0.00022 -0.00020 -0.00059
Lu37 -0.00004 -0.00096 0.00077
Lu38 0.00014 0.00089 0.00009
Lu39 0.00003 0.00073 0.00031
Lu40 0.00092 -0.00041 -0.00022
Lu41 -0.00152 0.00217 0.00017
Lu42 -0.00025 0.00064 -0.00022
Lu43 0.00025 -0.00032 0.00032
Lu44 0.00024 -0.00113 0.00135
Lu45 0.00040 0.00048 0.00067
Lu46 0.00233 -0.00182 0.00284
Lu47 -0.00031 -0.00040 0.00010
Lu48 -0.00126 0.00081 -0.00150
Au1 0.00040 -0.00007 -0.00075
Au2 -0.00063 -0.00004 -0.00015
Au3 -0.00015 0.00081 0.00071
Au4 0.00065 0.00053 0.00000
Au5 -0.00023 0.00236 0.00031
Au6 0.00089 -0.00013 0.00089
Au7 0.00059 -0.00112 0.00021
Au8 -0.00025 -0.00033 0.00016

Lu17 moved by 0.00452 0.00573 -0.01310; energy -847291.923979
Ge1 -0.00556 0.00587 -0.00482
Ge2 0.02597 0.00321 -0.00367
Ge3 -0.00607 0.01730 -0.01466
Ge4 0.00220 0.00129 -0.00177
Ge5 -0.00003 -0.00032 0.00058
Ge6 0.00081 0.00151 0.00113
Ge7 -0.00042 -0.00079 -0.00051
Ge8 0.00022 0.00005 -0.00141
Lu1 -0.00214 -0.00094 0.00261
Lu2 0.00090 -0.00060 0.00063
Lu3 -0.00006 0.00008 -0.00037
Lu4 0.00273 -0.00344 0.00049
Lu5 -0.00008 0.00311 -0.00205
Lu6 0.00371 -0.00267 -0.00181
Lu7 -0.00665 -0.00156 -0.00623
Lu8 0.00093 0.00045 -0.00007
Lu9 0.00126 -0.00025 0.00024
Lu10 -0.00038 0.00156 -0.00020
Lu11 0.00758 0.00016 -0.01282
Lu12 0.00116 0.00161 0.00071
Lu13 0.00281 0.01212 -0.00991
Lu14 -0.00002 0.00108 -0.00014
Lu15 0.00074 0.00152 0.00209
Lu16 0.00128 0.00035 -0.00020
Lu17 -0.02429 -0.04241 0.07062
Lu18 -0.00075 0.00069 0.00084
Lu19 0.00140 -0.00008 -0.00121
Lu20 -0.00102 0.00098 -0.00198
Lu21 0.00063 -0.00008 -0.00081
Lu22 -0.00054 0.00037 -0.00189
Lu23 0.00146 0.00023 -0.00211
Lu24 -0.00004 0.00189 0.00113
Lu25 0.00195 -0.00138 0.00107
Lu26 0.00022 -0.00052 -0.00143
Lu27 -0.00036 0.00011 0.00046
Lu28 -0.00210 0.00115 0.00079
Lu29 -0.00001 -0.00039 -0.00029
Lu30 -0.00050 -0.00071 -0.00124
Lu31 -0.00050 0.00100 -0.00102
Lu32 -0.00043 0.00046 0.00043
Lu33 -0.00021 0.00000 -0.00812
Lu34 0.00061 -0.00041 0.00197
Lu35 0.00022 -0.00010 0.00071
Lu36 -0.00041 0.00028 -0.00034
Lu37 -0.00046 0.00036 -0.00052
Lu38 0.00018 0.00084 -0.00013
Lu39 0.00104 -0.00049 0.00101
Lu40 -0.00104 -0.00004 -0.00061
Lu41 -0.00120 0.00100 0.00068
Lu42 0.00003 0.00022 -0.00002
Lu43 -0.00017 -0.00052 0.00042
Lu44 -0.00109 -0.00004 -0.00175
Lu45 -0.00072 -0.00050 0.00014
Lu46 -0.00302 0.00143 -0.00250
Lu47 -0.00020 0.00078 -0.00056
Lu48 0.00223 0.00045 -0.00152
Au1 -0.00069 -0.00067 -0.00038
Au2 -0.00021 -0.00001 0.00008
Au3 0.00011 -0.00028 0.00032
Au4 0.00107 0.00015 0.00031
Au5 0.00029 -0.00245 -0.00239
Au6 -0.00046 0.00001 0.00027
Au7 -0.00168 -0.00120 0.00008
Au8 -0.00022 -0.00078 0.00166

Lu18 moved by 0.01500 0.00000 0.00000; energy -847291.923858
Ge1 0.00021 0.00104 0.00137
Ge2 0.00036 -0.00029 0.00052
Ge3 -0.00029 -0.00017 0.00102
Ge4 0.00044 0.00032 -0.00043
Ge5 0.00018 0.00022 0.00071
Ge6 0.01053 -0.00568 -0.00560
Ge7 0.00151 -0.00024 -0.00133
Ge8 0.00118 -0.00016 -0.00099
Lu1 -0.00045 -0.00013 0.00018
Lu2 0.00995 -0.00679 0.00070
Lu3 0.00610 0.00783 -0.00249
Lu4 0.00000 -0.00085 -0.00007
Lu5 0.00843 0.00215 0.00539
Lu6 0.00000 -0.00038 -0.00034
Lu7 0.00056 -0.00059 0.00007
Lu8 -0.00066 -0.00100 0.00084
Lu9 0.00218 -0.00070 -0.00129
Lu10 -0.00111 -0.00065 0.00014
Lu11 -0.00020 0.00022 0.00073
Lu12 -0.00166 0.00091 0.00129
Lu13 -0.00183 -0.00075 -0.00011
Lu14 0.00397 0.00535 -0.00571
Lu15 0.00007 -0.00120 0.00009
Lu16 -0.00039 0.00022 -0.00085
Lu17 -0.00038 -0.00069 -0.00086
Lu18 -0.08114 0.00932 0.01424
Lu19 0.00085 0.00077 0.00133
Lu20 -0.00038 0.00083 0.00009
Lu21 0.00097 -0.00011 -0.00100
Lu22 -0.00139 -0.00299 -0.00497
Lu23 -0.00026 -0.00023 0.00011
Lu24 0.00003 0.00046 -0.00056
Lu25 0.00122 -0.00130 0.00079
Lu26 0.00043 0.00028 -0.00090
Lu27 0.00377 0.00200 0.00221
Lu28 -0.00079 -0.00129 -0.00033
Lu29 -0.00049 0.00081 0.00094
Lu30 -0.00041 -0.00029 -0.00091
Lu31 0.00030 0.00116 0.00029
Lu32 0.00028 -0.00508 -0.00058
Lu33 0.00023 0.00094 -0.00008
Lu34 0.00086 -0.00090 0.00221
Lu35 0.00065 -0.00062 0.00081
Lu36 -0.00004 -0.00027 -0.00087
Lu37 0.00013 -0.00055 0.00055
Lu38 0.00011 0.00086 -0.00042
Lu39 0.00233 -0.00152 -0.00072
Lu40 0.00000 -0.00075 -0.00118
Lu41 -0.00140 0.00114 0.00013
Lu42 0.00014 0.00026 -0.00012
Lu43 0.00001 -0.00114 -0.00010
Lu44 -0.00064 -0.00036 0.00042
Lu45 0.01455 0.00122 0.00587
Lu46 -0.00037 -0.00047 0.00054
Lu47 -0.00042 0.00021 -0.00021
Lu48 0.00035 -0.00061 -0.00307
Au1 0.01943 0.00195 -0.01128
Au2 0.00076 0.00039 0.00138
Au3 0.00002 0.00010 0.00058
Au4 0.00234 -0.00143 0.00070
Au5 0.00035 0.00105 -0.00049
Au6 -0.00031 -0.00051 0.00072
Au7 -0.00031 -0.00083 0.00051
Au8 -0.00043 -0.00051 0.00040

Lu18 moved by -0.01500 0.00000 0.00000; energy -847291.924025
Ge1 -0.00037 0.00101 -0.00079
Ge2 0.00029 -0.00001 0.00137
Ge3 -0.00031 -0.00032 -0.00088
Ge4 -0.00003 0.00118 -0.00071
Ge5 0.00021 -0.00034 0.00024
Ge6 -0.00878 0.00814 0.00751
Ge7 -0.00202 -0.00078 0.00040
Ge8 -0.00033 -0.00012 -0.00057
Lu1 -0.00104 -0.00012 -0.00015
Lu2 -0.00908 0.00552 0.00030
Lu3 -0.00731 -0.00803 0.00224
Lu4 0.00018 -0.00066 -0.00114
Lu5 -0.00801 -0.00081 -0.00462
Lu6 0.00007 -0.00109 -0.00043
Lu7 -0.00061 0.00057 -0.00096
Lu8 0.00186 0.00155 -0.00141
Lu9 -0.00005 0.00087 0.00152
Lu10 0.00023 0.00093 0.00095
Lu11 -0.00025 -0.00077 0.00112
Lu12 0.00282 0.00182 -0.00076
Lu13 0.00097 0.00015 -0.00066
Lu14 -0.00456 -0.00348 0.00497
Lu15 0.00019 0.00133 -0.00020
Lu16 -0.00037 -0.00113 -0.00084
Lu17 0.00055 -0.00081 -0.00055
Lu18 0.08027 -0.00782 -0.01483
Lu19 0.00033 -0.00172 -0.00174
Lu20 -0.00053 0.00046 -0.00138
Lu21 0.00045 0.00007 -0.00063
Lu22 0.00079 0.00313 0.00131
Lu23 -0.00044 -0.00022 0.00042
Lu24 0.00005 0.00062 0.00062
Lu25 0.00142 -0.00046 0.00027
Lu26 0.00061 -0.00119 0.00082
Lu27 -0.00422 -0.00206 -0.00068
Lu28 -0.00125 -0.00006 -0.00030
Lu29 0.00065 -0.00104 0.00030
Lu30 -0.00058 -0.00166 -0.00040
Lu31 -0.00028 0.00046 -0.00077
Lu32 -0.00104 0.00585 0.00112
Lu33 0.00103 0.00014 0.00001
Lu34 0.00041 -0.00125 0.00145
Lu35 -0.00046 -0.00051 0.00031
Lu36 -0.00014 0.00036 -0.00004
Lu37 -0.00062 -0.00007 -0.00029
Lu38 0.00018 0.00092 0.00038
Lu39 -0.00117 0.00176 0.00200
Lu40 -0.00014 0.00029 0.00035
Lu41 -0.00133 0.00202 0.00070
Lu42 -0.00037 0.00059 -0.00012
Lu43 0.00007 0.00032 0.00086
Lu44 -0.00020 -0.00078 -0.00083
Lu45 -0.01438 -0.00128 -0.00485
Lu46 -0.00052 0.00005 0.00012
Lu47 -0.00009 0.00016 -0.00023
Lu48 0.00062 0.00183 0.00010
Au1 -0.02081 -0.00273 0.01125
Au2 -0.00155 -0.00044 -0.00141
Au3 -0.00003 0.00042 0.00044
Au4 -0.00063 0.00206 -0.00035
Au5 -0.00030 -0.00112 -0.00161
Au6 0.00072 0.00036 0.00044
Au7 -0.00078 -0.00148 -0.00023
Au8 -0.00002 -0.00058 0.00144

Lu18 moved by -0.00373 0.01453 0.00000; energy -847291.923856
Ge1 -0.00086 0.00141 -0.00026
Ge2 0.00040 -0.00007 0.00093
Ge3 0.00020 -0.00073 0.00053
Ge4 0.00072 0.00119 -0.00068
Ge5 0.00012 -0.00020 0.00020
Ge6 -0.00742 0.00767 0.00381
Ge7 -0.00009 0.00003 0.00032
Ge8 0.00047 0.00019 -0.00023
Lu1 -0.00054 -0.00027 -0.00031
Lu2 -0.00998 0.00697 0.00158
Lu3 0.00287 0.00553 -0.00333
Lu4 0.00001 -0.00111 -0.00041
Lu5 -0.00079 0.00150 -0.00008
Lu6 0.00020 -0.00102 -0.00005
Lu7 0.00151 0.00034 -0.00055
Lu8 0.00097 0.00065 -0.00035
Lu9 0.00042 0.00004 0.00098
Lu10 0.00077 0.00139 0.00486
Lu11 -0.00070 -0.00070 0.00073
Lu12 0.00008 0.00338 -0.00711
Lu13 0.00009 0.00005 -0.00055
Lu14 0.00405 -0.00026 -0.00391
Lu15 -0.00174 0.00194 -0.00103
Lu16 -0.00001 -0.00017 -0.00133
Lu17 0.00000 -0.00057 -0.00079
Lu18 0.02752 -0.08557 0.00311
Lu19 -0.00026 -0.00113 -0.00048
Lu20 -0.00021 0.00055 -0.00066
Lu21 0.00085 0.00035 -0.00095
Lu22 -0.00123 0.00613 0.00481
Lu23 -0.00008 -0.00027 0.00045
Lu24 0.00004 0.00081 0.00044
Lu25 0.00149 -0.00078 0.00075
Lu26 0.00034 -0.00033 0.00071
Lu27 0.00327 0.00419 0.00279
Lu28 -0.00097 -0.00079 -0.00072
Lu29 0.00236 0.00142 -0.00093
Lu30 -0.00055 -0.00117 -0.00019
Lu31 -0.00058 0.00091 -0.00047
Lu32 -0.00234 0.01390 0.00164
Lu33 0.00070 0.00014 0.00006
Lu34 0.00058 -0.00114 0.00172
Lu35 -0.00079 0.00080 0.00139
Lu36 0.00034 0.00026 -0.00017
Lu37 -0.00018 -0.00104 0.00084
Lu38 -0.00056 -0.00035 -0.00003
Lu39 0.00056 0.00087 0.00067
Lu40 -0.00072 -0.00029 -0.00059
Lu41 -0.00137 0.00140 0.00061
Lu42 -0.00022 0.00055 -0.00011
Lu43 -0.00063 0.00020 0.00211
Lu44 0.00012 -0.00065 -0.00055
Lu45 -0.00732 0.00092 -0.00269
Lu46 -0.00050 -0.00022 0.00038
Lu47 -0.00027 0.00003 -0.00035
Lu48 0.00065 0.00045 -0.00009
Au1 -0.00573 -0.00041 0.00341
Au2 -0.00023 0.00002 -0.00027
Au3 0.00055 -0.00010 -0.00003
Au4 -0.00489 0.03558 -0.01095
Au5 -0.00018 0.00042 -0.00133
Au6 0.00062 -0.00108 0.00117
Au7 -0.00044 -0.00122 0.00007
Au8 -0.00053 -0.00055 0.00146

Lu18 moved by 0.00373 -0.01453 0.00000; energy -847291.923896
Ge1 0.00070 0.00065 0.00083
Ge2 0.00025 -0.00023 0.00095
Ge3 -0.00081 0.00026 -0.00038
Ge4 -0.00031 0.00030 -0.00046
Ge5 0.00027 0.00007 0.00075
Ge6 0.00897 -0.00491 -0.00153
Ge7 -0.00045 -0.00103 -0.00125
Ge8 0.00038 -0.00047 -0.00134
Lu1 -0.00094 0.00002 0.00032
Lu2 0.01071 -0.00837 -0.00048
Lu3 -0.00409 -0.00560 0.00305
Lu4 0.00017 -0.00039 -0.00082
Lu5 0.00161 -0.00007 0.00109
Lu6 -0.00012 -0.00045 -0.00071
Lu7 -0.00154 -0.00037 -0.00038
Lu8 0.00030 -0.00006 -0.00026
Lu9 0.00175 0.00012 -0.00077
Lu10 -0.00168 -0.00115 -0.00396
Lu11 0.00025 0.00015 0.00110
Lu12 0.00111 -0.00065 0.00782
Lu13 -0.00096 -0.00066 -0.00020
Lu14 -0.00474 0.00200 0.00329
Lu15 0.00193 -0.00178 0.00089
Lu16 -0.00075 -0.00074 -0.00035
Lu17 0.00016 -0.00093 -0.00062
Lu18 -0.02911 0.08471 -0.00221
Lu19 0.00149 0.00017 0.00008
Lu20 -0.00072 0.00073 -0.00062
Lu21 0.00058 -0.00040 -0.00066
Lu22 0.00054 -0.00582 -0.00825
Lu23 -0.00062 -0.00018 0.00007
Lu24 0.00003 0.00028 -0.00037
Lu25 0.00116 -0.00099 0.00032
Lu26 0.00071 -0.00055 -0.00078
Lu27 -0.00361 -0.00418 -0.00120
Lu28 -0.00108 -0.00055 0.00011
Lu29 -0.00211 -0.00164 0.00211
Lu30 -0.00044 -0.00077 -0.00114
Lu31 0.00057 0.00071 0.00000
Lu32 0.00169 -0.01382 -0.00125
Lu33 0.00054 0.00092 -0.00014
Lu34 0.00069 -0.00100 0.00193
Lu35 0.00097 -0.00195 -0.00032
Lu36 -0.00052 -0.00017 -0.00073
Lu37 -0.00031 0.00043 -0.00060
Lu38 0.00087 0.00212 -0.00001
Lu39 0.00056 -0.00063 0.00062
Lu40 0.00058 -0.00016 -0.00020
Lu41 -0.00137 0.00177 0.00023
Lu42 -0.00001 0.00031 -0.00013
Lu43 0.00066 -0.00097 -0.00124
Lu44 -0.00096 -0.00050 0.00016
Lu45 0.00707 -0.00088 0.00353
Lu46 -0.00039 -0.00020 0.00027
Lu47 -0.00023 0.00033 -0.00008
Lu48 0.00037 0.00077 -0.00293
Au1 0.00547 -0.00037 -0.00456
Au2 -0.00061 -0.00008 0.00021
Au3 -0.00058 0.00062 0.00106
Au4 0.00650 -0.03261 0.01037
Au5 0.00023 -0.00051 -0.00077
Au6 -0.00021 0.00100 -0.00006
Au7 -0.00065 -0.00111 0.00022
Au8 0.00009 -0.00053 0.00039

Lu18 moved by -0.00452 -0.00573 0.01310; energy -847291.923968
Ge1 0.00049 0.00060 0.00063
Ge2 0.00026 -0.00003 0.00130
Ge3 0.00038 -0.00009 0.00079
Ge4 -0.00032 0.00044 -0.00037
Ge5 0.00029 -0.00001 0.00050
Ge6 -0.00211 0.00205 0.00791
Ge7 -0.00121 0.00013 -0.00031
Ge8 -0.00028 0.00106 -0.00034
Lu1 -0.00054 -0.00027 0.00006
Lu2 0.00195 -0.00079 -0.00137
Lu3 -0.00766 -0.00928 0.00326
Lu4 -0.00010 -0.00064 -0.00065
Lu5 0.00212 0.00163 0.00339
Lu6 -0.00026 -0.00074 -0.00096
Lu7 -0.00292 0.00355 -0.00216
Lu8 0.00065 0.00103 -0.00043
Lu9 -0.00003 0.00069 0.00027
Lu10 -0.00133 0.00164 0.01191
Lu11 -0.00023 0.00012 0.00135
Lu12 0.00567 -0.00611 0.02312
Lu13 0.00063 0.00018 -0.00094
Lu14 -0.00829 -0.00297 0.00978
Lu15 0.00209 -0.00112 0.00046
Lu16 -0.00058 -0.00139 -0.00052
Lu17 0.00046 -0.00017 -0.00104
Lu18 0.03343 0.03606 -0.08246
Lu19 -0.00073 -0.00087 -0.00125
Lu20 -0.00032 0.00054 -0.00061
Lu21 0.00003 -0.00065 -0.00065
Lu22 -0.00049 0.00601 0.00465
Lu23 -0.00027 -0.00028 0.00049
Lu24 0.00013 0.00050 0.00003
Lu25 0.00161 -0.00053 0.00093
Lu26 0.00119 -0.00108 -0.00017
Lu27 -0.00152 -0.00050 0.00000
Lu28 -0.00110 -0.00004 -0.00023
Lu29 -0.00164 -0.00250 0.00123
Lu30 -0.00092 -0.00131 -0.00092
Lu31 0.00001 0.00064 -0.00067
Lu32 -0.00002 0.00244 0.00099
Lu33 0.00066 0.00079 -0.00045
Lu34 0.00038 -0.00113 0.00188
Lu35 -0.00056 0.00040 0.00091
Lu36 -0.00035 -0.00013 -0.00017
Lu37 -0.00060 0.00039 -0.00096
Lu38 -0.00017 0.00090 -0.00028
Lu39 0.00003 0.00114 0.00114
Lu40 -0.00047 -0.00042 -0.00069
Lu41 -0.00139 0.00222 0.00064
Lu42 -0.00019 0.00024 0.00011
Lu43 0.00042 -0.00066 -0.00022
Lu44 -0.00055 -0.00058 -0.00043
Lu45 0.00119 -0.00266 0.00119
Lu46 -0.00057 -0.00021 -0.00002
Lu47 -0.00051 0.00040 0.00006
Lu48 0.00017 0.00214 -0.00103
Au1 -0.01743 -0.00260 0.01374
Au2 -0.00132 0.00017 -0.00071
Au3 -0.00003 0.00047 0.00097
Au4 0.00316 -0.02628 0.00775
Au5 -0.00012 -0.00051 -0.00112
Au6 0.00008 0.00055 -0.00001
Au7 -0.00054 -0.00182 -0.00021
Au8 0.00020 -0.00074 0.00092

Lu18 moved by 0.00452 0.00573 -0.01310; energy -847291.923697
Ge1 -0.00065 0.00146 -0.00004
Ge2 0.00040 -0.00026 0.00057
Ge3 -0.00099 -0.00041 -0.00066
Ge4 0.00075 0.00107 -0.00079
Ge5 0.00010 -0.00011 0.00044
Ge6 0.00345 0.00075 -0.00562
Ge7 0.00069 -0.00113 -0.00062
Ge8 0.00113 -0.00135 -0.00122
Lu1 -0.00095 0.00001 -0.00004
Lu2 -0.00078 -0.00081 0.00243
Lu3 0.00636 0.00903 -0.00355
Lu4 0.00027 -0.00085 -0.00057
Lu5 -0.00131 -0.00020 -0.00236
Lu6 0.00034 -0.00072 0.00020
Lu7 0.00294 -0.00364 0.00131
Lu8 0.00059 -0.00045 -0.00017
Lu9 0.00219 -0.00052 -0.00004
Lu10 0.00048 -0.00151 -0.01120
Lu11 -0.00022 -0.00067 0.00048
Lu12 -0.00430 0.00853 -0.02172
Lu13 -0.00150 -0.00079 0.00018
Lu14 0.00790 0.00481 -0.01071
Lu15 -0.00188 0.00122 -0.00056
Lu16 -0.00017 0.00048 -0.00117
Lu17 -0.00030 -0.00133 -0.00037
Lu18 -0.03411 -0.03553 0.08154
Lu19 0.00196 -0.00008 0.00088
Lu20 -0.00060 0.00074 -0.00067
Lu21 0.00138 0.00061 -0.00098
Lu22 -0.00011 -0.00571 -0.00820
Lu23 -0.00044 -0.00017 0.00004
Lu24 -0.00006 0.00058 0.00004
Lu25 0.00102 -0.00123 0.00013
Lu26 -0.00016 0.00018 0.00010
Lu27 0.00101 0.00036 0.00152
Lu28 -0.00096 -0.00131 -0.00041
Lu29 0.00184 0.00226 0.00000
Lu30 -0.00008 -0.00063 -0.00038
Lu31 0.00001 0.00098 0.00019
Lu32 -0.00074 -0.00174 -0.00046
Lu33 0.00059 0.00028 0.00039
Lu34 0.00090 -0.00101 0.00177
Lu35 0.00075 -0.00154 0.00021
Lu36 0.00016 0.00021 -0.00074
Lu37 0.00010 -0.00101 0.00122
Lu38 0.00047 0.00084 0.00023
Lu39 0.00109 -0.00089 0.00016
Lu40 0.00034 -0.00003 -0.00012
Lu41 -0.00135 0.00094 0.00020
Lu42 -0.00004 0.00061 -0.00035
Lu43 -0.00036 -0.00009 0.00103
Lu44 -0.00029 -0.00057 0.00003
Lu45 -0.00159 0.00267 -0.00044
Lu46 -0.00033 -0.00020 0.00066
Lu47 0.00002 -0.00003 -0.00050
Lu48 0.00084 -0.00092 -0.00193
Au1 0.01593 0.00194 -0.01410
Au2 0.00049 -0.00023 0.00065
Au3 0.00000 0.00005 0.00007
Au4 -0.00156 0.02815 -0.00756
Au5 0.00017 0.00043 -0.00098
Au6 0.00034 -0.00064 0.00116
Au7 -0.00056 -0.00052 0.00048
Au8 -0.00065 -0.00035 0.00092

Lu19 moved by 0.01500 0.00000 0.00000; energy -847291.923888
Ge1 -0.00030 0.00133 -0.00017
Ge2 0.00053 -0.00026 0.00082
Ge3 -0.00020 -0.00047 0.00025
Ge4 0.00085 0.00001 0.00090
Ge5 -0.00001 0.00022 0.00044
Ge6 0.00325 0.00185 0.00286
Ge7 0.00136 -0.00377 -0.00367
Ge8 0.00048 -0.00015 -0.00059
Lu1 -0.00071 -0.00021 0.00008
Lu2 0.00678 0.00796 -0.00287
Lu3 0.00782 -0.01023 -0.00211
Lu4 -0.00013 -0.00063 -0.00071
Lu5 0.00537 -0.00071 -0.00524
Lu6 0.00016 -0.00047 -0.00027
Lu7 0.00002 -0.00003 -0.00069
Lu8 0.00446 -0.00650 0.00470
Lu9 0.00043 0.00418 0.00353
Lu10 -0.00082 0.00042 0.00044
Lu11 -0.00008 -0.00092 0.00164
Lu12 0.00262 -0.00051 0.00082
Lu13 0.00144 0.00045 -0.00911
Lu14 -0.00097 0.00247 -0.00050
Lu15 0.00012 0.00029 -0.00020
Lu16 -0.00103 -0.00104 -0.00058
Lu17 0.00026 -0.00044 -0.00140
Lu18 -0.00048 -0.00030 -0.00182
Lu19 -0.09968 0.00718 -0.00099
Lu20 -0.00008 0.00064 -0.00092
Lu21 0.00057 -0.00039 -0.00073
Lu22 0.00018 0.00337 0.00014
Lu23 -0.00051 -0.00007 -0.00001
Lu24 0.00014 0.00002 0.00013
Lu25 0.00122 -0.00100 0.00048
Lu26 -0.00034 -0.00473 0.00003
Lu27 0.00047 -0.00085 0.00048
Lu28 -0.00104 -0.00034 0.00007
Lu29 0.00005 0.00088 0.00079
Lu30 -0.00094 -0.00144 -0.00045
Lu31 -0.00066 0.00118 0.00146
Lu32 -0.00053 -0.00061 0.00071
Lu33 -0.00006 -0.00044 -0.00058
Lu34 0.00063 -0.00062 0.00191
Lu35 0.00110 -0.00073 0.00119
Lu36 -0.00013 -0.00205 -0.00247
Lu37 -0.00012 -0.00065 -0.00043
Lu38 0.00073 0.00062 -0.00047
Lu39 0.00417 0.00206 0.00482
Lu40 0.00104 0.00015 -0.00141
Lu41 -0.00150 0.00177 0.00098
Lu42 -0.00036 0.00039 0.00013
Lu43 -0.00026 -0.00006 0.00051
Lu44 -0.00049 -0.00080 -0.00036
Lu45 0.01737 0.00136 0.00005
Lu46 0.00016 -0.00023 0.00077
Lu47 -0.00005 0.00024 0.00078
Lu48 -0.00008 0.00187 -0.00097
Au1 0.04325 0.00730 0.01086
Au2 0.00383 -0.00484 -0.00248
Au3 -0.00003 0.00063 0.00032
Au4 0.00075 0.00006 0.00002
Au5 0.00070 0.00026 -0.00164
Au6 -0.00013 -0.00006 0.00091
Au7 -0.00059 -0.00161 -0.00043
Au8 0.00001 -0.00099 0.00024

Lu19 moved by -0.01500 0.00000 0.00000; energy -847291.923722
Ge1 0.00013 0.00074 0.00075
Ge2 0.00013 -0.00005 0.00106
Ge3 -0.00041 -0.00002 -0.00010
Ge4 -0.00043 0.00149 -0.00204
Ge5 0.00040 -0.00032 0.00052
Ge6 -0.00204 0.00102 -0.00051
Ge7 -0.00193 0.00295 0.00289
Ge8 0.00037 -0.00013 -0.00096
Lu1 -0.00077 -0.00004 -0.00007
Lu2 -0.00561 -0.00923 0.00380
Lu3 -0.00871 0.00993 0.00175
Lu4 0.00028 -0.00086 -0.00050
Lu5 -0.00452 0.00209 0.00604
Lu6 -0.00008 -0.00100 -0.00051
Lu7 -0.00004 0.00002 -0.00017
Lu8 -0.00313 0.00719 -0.00536
Lu9 0.00170 -0.00403 -0.00337
Lu10 -0.00007 -0.00016 0.00050
Lu11 -0.00037 0.00038 0.00018
Lu12 -0.00139 0.00311 -0.00011
Lu13 -0.00227 -0.00103 0.00840
Lu14 0.00030 -0.00073 -0.00015
Lu15 0.00013 -0.00016 0.00009
Lu16 0.00027 0.00014 -0.00110
Lu17 -0.00009 -0.00106 -0.00002
Lu18 -0.00100 0.00138 0.00181
Lu19 0.09880 -0.00908 -0.00019
Lu20 -0.00085 0.00063 -0.00037
Lu21 0.00082 0.00035 -0.00088
Lu22 -0.00083 -0.00309 -0.00372
Lu23 -0.00019 -0.00037 0.00054
Lu24 -0.00006 0.00105 -0.00007
Lu25 0.00142 -0.00077 0.00057
Lu26 0.00136 0.00383 -0.00015
Lu27 -0.00096 0.00070 0.00103
Lu28 -0.00101 -0.00102 -0.00071
Lu29 0.00011 -0.00110 0.00043
Lu30 -0.00004 -0.00051 -0.00086
Lu31 0.00066 0.00047 -0.00195
Lu32 -0.00024 0.00135 -0.00019
Lu33 0.00135 0.00154 0.00052
Lu34 0.00065 -0.00152 0.00174
Lu35 -0.00090 -0.00037 -0.00006
Lu36 -0.00003 0.00215 0.00158
Lu37 -0.00039 0.00005 0.00067
Lu38 -0.00043 0.00113 0.00044
Lu39 -0.00308 -0.00183 -0.00360
Lu40 -0.00115 -0.00063 0.00061
Lu41 -0.00124 0.00140 -0.00014
Lu42 0.00015 0.00045 -0.00034
Lu43 0.00035 -0.00078 0.00023
Lu44 -0.00036 -0.00034 -0.00005
Lu45 -0.01848 -0.00146 0.00085
Lu46 -0.00105 -0.00011 -0.00017
Lu47 -0.00045 0.00011 -0.00127
Lu48 0.00106 -0.00068 -0.00192
Au1 -0.04084 -0.00746 -0.01108
Au2 -0.00489 0.00506 0.00263
Au3 0.00000 -0.00014 0.00071
Au4 0.00097 0.00062 0.00029
Au5 -0.00064 -0.00037 -0.00048
Au6 0.00055 -0.00007 0.00023
Au7 -0.00050 -0.00072 0.00070
Au8 -0.00046 -0.00010 0.00161

Lu19 moved by -0.00373 0.01453 0.00000; energy -847291.923907
Ge1 0.00008 0.00112 0.00039
Ge2 0.00003 0.00036 -0.00028
Ge3 -0.00051 -0.00006 0.00010
Ge4 0.00004 0.00063 -0.00186
Ge5 -0.00014 0.00026 -0.00030
Ge6 0.00033 0.00124 0.00101
Ge7 -0.00845 0.02794 0.02139
Ge8 0.00065 -0.00027 -0.00088
Lu1 -0.00079 -0.00025 -0.00056
Lu2 0.00439 0.00788 -0.00246
Lu3 -0.00882 0.00712 -0.00005
Lu4 0.00012 -0.00021 -0.00172
Lu5 -0.00274 -0.00012 0.00288
Lu6 0.00038 -0.00084 -0.00061
Lu7 -0.00010 0.00003 -0.00061
Lu8 -0.00529 0.01577 -0.01024
Lu9 0.00441 0.00535 0.00736
Lu10 -0.00053 0.00030 0.00046
Lu11 -0.00058 -0.00046 0.00160
Lu12 -0.00046 0.00130 0.00025
Lu13 -0.00088 -0.00255 0.00539
Lu14 0.00007 -0.00008 -0.00043
Lu15 0.00010 -0.00012 0.00013
Lu16 0.00043 -0.00011 -0.00054
Lu17 0.00012 -0.00099 -0.00101
Lu18 0.00036 0.00043 0.00034
Lu19 0.03321 -0.08358 -0.02148
Lu20 -0.00028 0.00105 -0.00091
Lu21 0.00120 -0.00069 -0.00157
Lu22 0.00015 -0.00101 -0.00208
Lu23 -0.00033 -0.00030 0.00017
Lu24 0.00002 0.00060 -0.00009
Lu25 0.00107 -0.00090 0.00026
Lu26 0.00353 -0.00134 0.00029
Lu27 -0.00142 0.00077 0.00053
Lu28 -0.00155 -0.00058 -0.00071
Lu29 -0.00057 -0.00093 0.00030
Lu30 -0.00047 -0.00067 -0.00072
Lu31 0.00083 0.00191 -0.00205
Lu32 -0.00050 0.00012 0.00077
Lu33 -0.00050 0.00055 0.00008
Lu34 0.00049 -0.00112 0.00221
Lu35 -0.00043 -0.00109 0.00036
Lu36 -0.00118 0.00208 0.00123
Lu37 -0.00036 0.00000 -0.00012
Lu38 0.00013 0.00221 0.00154
Lu39 0.00347 0.00091 0.00204
Lu40 -0.00121 -0.00082 0.00110
Lu41 -0.00134 0.00166 0.00032
Lu42 -0.00051 0.00202 0.00069
Lu43 -0.00010 -0.00033 0.00047
Lu44 -0.00023 -0.00060 -0.00005
Lu45 -0.00773 -0.00132 -0.00002
Lu46 0.00001 0.00732 -0.00747
Lu47 -0.00008 0.00007 -0.00085
Lu48 0.00001 0.00053 -0.00075
Au1 -0.00446 -0.00051 0.00001
Au2 -0.00441 0.00922 0.00499
Au3 0.00001 0.00136 -0.00022
Au4 0.00160 0.00076 0.00011
Au5 -0.00003 0.00009 -0.00096
Au6 0.00015 0.00006 0.00055
Au7 -0.00034 -0.00119 0.00009
Au8 -0.00007 0.00002 0.00219

Lu19 moved by 0.00373 -0.01453 0.00000; energy -847291.923855
Ge1 -0.00024 0.00094 0.00016
Ge2 0.00062 -0.00066 0.00216
Ge3 -0.00010 -0.00044 0.00004
Ge4 0.00039 0.00086 0.00072
Ge5 0.00054 -0.00039 0.00125
Ge6 0.00094 0.00163 0.00138
Ge7 0.00817 -0.03044 -0.02365
Ge8 0.00021 -0.00001 -0.00067
Lu1 -0.00070 0.00000 0.00058
Lu2 -0.00318 -0.00929 0.00346
Lu3 0.00799 -0.00722 -0.00024
Lu4 0.00006 -0.00129 0.00052
Lu5 0.00348 0.00156 -0.00187
Lu6 -0.00029 -0.00063 -0.00017
Lu7 0.00007 -0.00003 -0.00025
Lu8 0.00633 -0.01468 0.00926
Lu9 -0.00214 -0.00503 -0.00699
Lu10 -0.00035 -0.00004 0.00047
Lu11 0.00011 -0.00008 0.00022
Lu12 0.00168 0.00138 0.00040
Lu13 0.00009 0.00190 -0.00624
Lu14 -0.00074 0.00184 -0.00024
Lu15 0.00016 0.00024 -0.00024
Lu16 -0.00123 -0.00079 -0.00116
Lu17 0.00005 -0.00052 -0.00041
Lu18 -0.00193 0.00069 -0.00022
Lu19 -0.03180 0.08334 0.02214
Lu20 -0.00065 0.00023 -0.00037
Lu21 0.00019 0.00062 -0.00007
Lu22 -0.00079 0.00119 -0.00153
Lu23 -0.00037 -0.00016 0.00035
Lu24 0.00007 0.00048 0.00015
Lu25 0.00156 -0.00086 0.00082
Lu26 -0.00253 0.00038 -0.00039
Lu27 0.00090 -0.00091 0.00097
Lu28 -0.00049 -0.00077 0.00007
Lu29 0.00074 0.00074 0.00092
Lu30 -0.00051 -0.00128 -0.00059
Lu31 -0.00084 -0.00029 0.00155
Lu32 -0.00028 0.00059 -0.00024
Lu33 0.00177 0.00052 -0.00013
Lu34 0.00079 -0.00104 0.00145
Lu35 0.00065 -0.00002 0.00078
Lu36 0.00099 -0.00197 -0.00212
Lu37 -0.00014 -0.00061 0.00036
Lu38 0.00020 -0.00048 -0.00162
Lu39 -0.00232 -0.00061 -0.00059
Lu40 0.00107 0.00032 -0.00186
Lu41 -0.00140 0.00150 0.00052
Lu42 0.00028 -0.00119 -0.00091
Lu43 0.00019 -0.00050 0.00028
Lu44 -0.00061 -0.00053 -0.00037
Lu45 0.00742 0.00128 0.00084
Lu46 -0.00090 -0.00804 0.00831
Lu47 -0.00042 0.00028 0.00038
Lu48 0.00097 0.00067 -0.00220
Au1 0.00401 -0.00024 -0.00128
Au2 0.00294 -0.00866 -0.00458
Au3 -0.00004 -0.00084 0.00123
Au4 0.00013 -0.00008 0.00021
Au5 0.00008 -0.00018 -0.00118
Au6 0.00026 -0.00018 0.00062
Au7 -0.00076 -0.00114 0.00019
Au8 -0.00037 -0.00112 -0.00034

Lu19 moved by -0.00452 -0.00573 0.01310; energy -847291.923928
Ge1 -0.00061 0.00049 0.00067
Ge2 0.00055 -0.00114 0.00279
Ge3 0.00025 -0.00010 -0.00015
Ge4 0.00003 0.00062 0.00035
Ge5 0.00031 -0.00021 0.00088
Ge6 0.00186 0.00151 0.00096
Ge7 -0.00286 0.00588 0.00287
Ge8 0.00057 0.00004 -0.00100
Lu1 -0.00078 0.00046 0.00061
Lu2 -0.00669 -0.01016 0.00385
Lu3 -0.00089 -0.00086 -0.00113
Lu4 0.00040 -0.00069 0.00079
Lu5 -0.00808 0.00331 0.00892
Lu6 0.00019 -0.00068 0.00010
Lu7 0.00009 -0.00035 -0.00038
Lu8 0.00510 -0.00841 0.00514
Lu9 0.00245 0.00310 0.00313
Lu10 -0.00048 -0.00002 0.00012
Lu11 0.00055 0.00082 -0.00106
Lu12 0.00133 0.00117 0.00009
Lu13 -0.00606 0.00016 0.02001
Lu14 -0.00080 0.00117 -0.00084
Lu15 -0.00015 0.00010 0.00007
Lu16 -0.00068 -0.00019 -0.00111
Lu17 0.00003 -0.00108 0.00058
Lu18 0.00002 0.00104 0.00010
Lu19 0.02735 0.00941 -0.06670
Lu20 -0.00048 0.00063 -0.00054
Lu21 0.00126 0.00035 -0.00060
Lu22 0.00057 0.00103 -0.00147
Lu23 -0.00041 -0.00047 0.00023
Lu24 -0.00027 0.00076 -0.00030
Lu25 0.00175 -0.00095 0.00038
Lu26 0.00077 -0.00015 -0.00110
Lu27 -0.00057 -0.00048 0.00052
Lu28 -0.00089 -0.00166 -0.00042
Lu29 0.00018 -0.00114 0.00112
Lu30 -0.00067 -0.00103 -0.00041
Lu31 0.00048 0.00164 0.00101
Lu32 -0.00035 0.00016 0.00026
Lu33 0.00121 0.00089 -0.00037
Lu34 0.00044 -0.00072 0.00201
Lu35 -0.00002 -0.00042 0.00029
Lu36 0.00015 0.00030 -0.00063
Lu37 -0.00006 -0.00032 0.00044
Lu38 0.00003 0.00168 0.00005
Lu39 0.00739 0.00148 0.01154
Lu40 -0.00131 -0.00023 -0.00061
Lu41 -0.00160 0.00174 0.00064
Lu42 -0.00005 -0.00026 0.00019
Lu43 0.00042 -0.00018 0.00039
Lu44 -0.00113 -0.00056 -0.00046
Lu45 -0.01076 0.00031 0.00337
Lu46 -0.00099 -0.00690 0.00691
Lu47 -0.00016 0.00038 -0.00007
Lu48 -0.00245 0.00087 -0.00276
Au1 -0.00191 0.00044 -0.00148
Au2 -0.00192 0.00053 0.00024
Au3 -0.00051 -0.00071 0.00100
Au4 0.00044 0.00018 0.00033
Au5 -0.00108 -0.00039 -0.00109
Au6 0.00041 -0.00028 0.00072
Au7 -0.00043 -0.00107 0.00012
Au8 -0.00044 -0.00083 0.00089

Lu19 moved by 0.00452 0.00573 -0.01310; energy -847291.924118
Ge1 0.00043 0.00159 -0.00011
Ge2 0.00012 0.00083 -0.00089
Ge3 -0.00086 -0.00039 0.00029
Ge4 0.00038 0.00090 -0.00153
Ge5 0.00008 0.00009 0.00007
Ge6 -0.00061 0.00137 0.00140
Ge7 0.00220 -0.00674 -0.00363
Ge8 0.00028 -0.00031 -0.00055
Lu1 -0.00071 -0.00069 -0.00059
Lu2 0.00800 0.00887 -0.00285
Lu3 -0.00021 0.00096 0.00083
Lu4 -0.00024 -0.00079 -0.00201
Lu5 0.00914 -0.00199 -0.00835
Lu6 -0.00010 -0.00079 -0.00088
Lu7 -0.00012 0.00034 -0.00049
Lu8 -0.00397 0.00915 -0.00577
Lu9 -0.00032 -0.00299 -0.00302
Lu10 -0.00043 0.00029 0.00083
Lu11 -0.00101 -0.00140 0.00293
Lu12 -0.00016 0.00151 0.00056
Lu13 0.00497 -0.00066 -0.02012
Lu14 0.00014 0.00058 0.00018
Lu15 0.00041 0.00003 -0.00018
Lu16 -0.00010 -0.00068 -0.00060
Lu17 0.00015 -0.00040 -0.00199
Lu18 -0.00156 0.00008 0.00000
Lu19 -0.02558 -0.01042 0.06635
Lu20 -0.00045 0.00065 -0.00073
Lu21 0.00014 -0.00041 -0.00102
Lu22 -0.00120 -0.00087 -0.00215
Lu23 -0.00028 0.00001 0.00031
Lu24 0.00034 0.00032 0.00036
Lu25 0.00091 -0.00081 0.00068
Lu26 0.00025 -0.00083 0.00098
Lu27 0.00006 0.00035 0.00101
Lu28 -0.00118 0.00030 -0.00025
Lu29 -0.00002 0.00092 0.00011
Lu30 -0.00030 -0.00091 -0.00088
Lu31 -0.00048 0.00001 -0.00149
Lu32 -0.00041 0.00055 0.00025
Lu33 0.00008 0.00019 0.00029
Lu34 0.00082 -0.00143 0.00165
Lu35 0.00023 -0.00068 0.00085
Lu36 -0.00033 -0.00024 -0.00029
Lu37 -0.00045 -0.00028 -0.00020
Lu38 0.00030 0.00004 -0.00009
Lu39 -0.00644 -0.00133 -0.01041
Lu40 0.00120 -0.00026 -0.00021
Lu41 -0.00113 0.00143 0.00020
Lu42 -0.00017 0.00109 -0.00041
Lu43 -0.00034 -0.00065 0.00036
Lu44 0.00029 -0.00059 0.00004
Lu45 0.01034 -0.00029 -0.00258
Lu46 0.00010 0.00619 -0.00610
Lu47 -0.00032 -0.00003 -0.00040
Lu48 0.00342 0.00035 -0.00027
Au1 0.00146 -0.00120 0.00032
Au2 0.00101 -0.00061 -0.00031
Au3 0.00049 0.00126 0.00001
Au4 0.00128 0.00050 -0.00002
Au5 0.00112 0.00030 -0.00104
Au6 0.00001 0.00015 0.00043
Au7 -0.00068 -0.00125 0.00015
Au8 -0.00001 -0.00026 0.00097

Lu20 moved by 0.01500 0.00000 0.00000; energy -847291.924034
Ge1 -0.00025 0.00100 0.00068
Ge2 0.00081 0.00079 0.00050
Ge3 0.00019 0.00213 0.00043
Ge4 0.00005 0.00049 -0.00070
Ge5 0.00096 0.00022 -0.00044
Ge6 0.00056 0.00129 0.00136
Ge7 -0.00049 0.00010 -0.00160
Ge8 0.00874 -0.00558 0.00254
Lu1 -0.00201 -0.00364 0.00209
Lu2 0.00015 -0.00088 0.00052
Lu3 -0.00016 0.00032 -0.00011
Lu4 0.01086 -0.00738 -0.00110
Lu5 0.00088 0.00127 -0.00012
Lu6 0.00230 -0.00713 -0.00120
Lu7 -0.00068 0.00104 -0.00023
Lu8 0.00081 0.00087 -0.00036
Lu9 0.00036 -0.00022 -0.00055
Lu10 0.00540 0.00660 0.00521
Lu11 0.00064 -0.00187 0.00035
Lu12 0.00077 0.00198 0.00035
Lu13 -0.00116 -0.00045 0.00016
Lu14 -0.00019 0.00084 -0.00070
Lu15 0.00038 0.00007 0.00066
Lu16 -0.00015 -0.00063 -0.00116
Lu17 -0.00047 -0.00092 -0.00032
Lu18 -0.00069 0.00085 0.00036
Lu19 0.00102 -0.00018 0.00005
Lu20 -0.07544 0.00782 -0.01734
Lu21 0.00100 -0.00006 -0.00109
Lu22 -0.00066 0.00001 0.00009
Lu23 -0.00068 -0.00047 0.00028
Lu24 -0.00130 -0.00269 0.00479
Lu25 0.00629 0.00530 0.00374
Lu26 0.00039 -0.00084 -0.00028
Lu27 -0.00012 -0.00007 0.00089
Lu28 -0.00119 -0.00064 -0.00070
Lu29 0.00075 0.00036 0.00082
Lu30 -0.00023 -0.00135 -0.00068
Lu31 0.00916 0.00232 -0.00544
Lu32 -0.00081 0.00017 0.00075
Lu33 0.00056 0.00008 0.00004
Lu34 0.00068 -0.00178 0.00245
Lu35 0.00253 -0.00198 0.00172
Lu36 -0.00018 -0.00081 0.00028
Lu37 0.00032 -0.00088 0.00047
Lu38 -0.00144 0.00045 0.00173
Lu39 0.00048 0.00015 0.00116
Lu40 -0.00040 -0.00086 -0.00022
Lu41 -0.00134 0.00232 0.00002
Lu42 -0.00068 0.00031 -0.00067
Lu43 -0.00021 -0.00006 0.00035
Lu44 -0.00056 -0.00043 -0.00066
Lu45 -0.00038 0.00012 0.00071
Lu46 -0.00062 -0.00023 0.00052
Lu47 0.01563 -0.00010 -0.00766
Lu48 0.00014 -0.00023 -0.00158
Au1 -0.00058 -0.00066 -0.00093
Au2 -0.00051 0.00022 -0.00026
Au3 0.00042 0.00051 0.00073
Au4 0.00118 0.00031 -0.00026
Au5 0.00016 0.00023 -0.00125
Au6 0.00019 0.00004 0.00063
Au7 0.01782 0.00120 0.00914
Au8 0.00100 0.00120 0.00099

Lu20 moved by -0.01500 0.00000 0.00000; energy -847291.923934
Ge1 0.00008 0.00109 -0.00010
Ge2 -0.00015 -0.00108 0.00140
Ge3 -0.00083 -0.00272 -0.00029
Ge4 0.00037 0.00101 -0.00045
Ge5 -0.00054 -0.00036 0.00138
Ge6 0.00066 0.00158 0.00099
Ge7 -0.00003 -0.00110 0.00069
Ge8 -0.00743 0.00493 -0.00378
Lu1 0.00053 0.00340 -0.00207
Lu2 0.00091 -0.00069 0.00055
Lu3 -0.00089 -0.00026 -0.00023
Lu4 -0.01097 0.00622 -0.00010
Lu5 -0.00012 0.00014 0.00108
Lu6 -0.00223 0.00572 0.00043
Lu7 0.00063 -0.00108 -0.00062
Lu8 0.00044 -0.00028 -0.00025
Lu9 0.00181 0.00038 0.00080
Lu10 -0.00621 -0.00619 -0.00415
Lu11 -0.00108 0.00135 0.00147
Lu12 0.00041 0.00069 0.00032
Lu13 0.00029 -0.00015 -0.00091
Lu14 -0.00050 0.00092 0.00006
Lu15 -0.00010 0.00004 -0.00072
Lu16 -0.00061 -0.00027 -0.00052
Lu17 0.00064 -0.00064 -0.00109
Lu18 -0.00084 0.00028 -0.00025
Lu19 0.00024 -0.00076 -0.00043
Lu20 0.07521 -0.00623 0.01661
Lu21 0.00040 0.00001 -0.00055
Lu22 0.00002 0.00014 -0.00371
Lu23 -0.00001 0.00001 0.00026
Lu24 0.00144 0.00374 -0.00467
Lu25 -0.00380 -0.00723 -0.00274
Lu26 0.00066 -0.00008 0.00019
Lu27 -0.00040 -0.00007 0.00062
Lu28 -0.00087 -0.00070 0.00005
Lu29 -0.00057 -0.00059 0.00041
Lu30 -0.00078 -0.00061 -0.00062
Lu31 -0.00961 -0.00078 0.00519
Lu32 0.00007 0.00054 -0.00026
Lu33 0.00071 0.00098 -0.00010
Lu34 0.00058 -0.00035 0.00121
Lu35 -0.00228 0.00087 -0.00055
Lu36 -0.00001 0.00089 -0.00117
Lu37 -0.00082 0.00030 -0.00021
Lu38 0.00176 0.00136 -0.00194
Lu39 0.00063 0.00008 0.00011
Lu40 0.00024 0.00046 -0.00045
Lu41 -0.00146 0.00082 0.00083
Lu42 0.00046 0.00054 0.00043
Lu43 0.00030 -0.00077 0.00040
Lu44 -0.00028 -0.00072 0.00025
Lu45 0.00007 -0.00014 0.00011
Lu46 -0.00027 -0.00019 0.00013
Lu47 -0.01562 0.00041 0.00696
Lu48 0.00087 0.00146 -0.00142
Au1 0.00027 -0.00007 -0.00022
Au2 -0.00031 -0.00028 0.00018
Au3 -0.00043 0.00003 0.00028
Au4 0.00055 0.00037 0.00056
Au5 -0.00012 -0.00031 -0.00086
Au6 0.00022 -0.00016 0.00051
Au7 -0.01986 -0.00363 -0.00983
Au8 -0.00145 -0.00230 0.00083

Lu20 moved by -0.00373 0.01453 0.00000; energy -847291.923910
Ge1 -0.00067 0.00289 0.00143
Ge2 -0.00053 -0.00072 0.00054
Ge3 -0.00144 0.03381 0.00402
Ge4 0.00004 0.00075 -0.00068
Ge5 0.00014 0.00009 0.00071
Ge6 0.00094 0.00166 0.00175
Ge7 -0.00006 -0.00119 -0.00020
Ge8 -0.00433 0.00340 -0.00265
Lu1 0.00259 0.00055 -0.00139
Lu2 0.00044 -0.00074 0.00031
Lu3 -0.00057 -0.00035 0.00016
Lu4 -0.01195 0.00834 -0.00022
Lu5 -0.00041 0.00077 0.00430
Lu6 -0.00229 0.01377 0.00125
Lu7 0.00034 0.00285 -0.00006
Lu8 0.00055 0.00022 -0.00061
Lu9 0.00101 0.00014 0.00038
Lu10 0.00386 -0.00138 0.00284
Lu11 -0.00026 0.00133 0.00043
Lu12 0.00031 0.00091 -0.00018
Lu13 0.00024 -0.00015 -0.00032
Lu14 -0.00045 0.00055 -0.00061
Lu15 -0.00091 0.00210 -0.00178
Lu16 -0.00089 -0.00048 -0.00074
Lu17 0.00066 0.00094 -0.00032
Lu18 -0.00061 0.00044 -0.00009
Lu19 0.00053 -0.00013 -0.00007
Lu20 0.02501 -0.08808 0.00688
Lu21 0.00040 -0.00006 -0.00108
Lu22 -0.00037 -0.00110 -0.00282
Lu23 0.00064 -0.00070 0.00095
Lu24 -0.00240 0.00630 -0.01078
Lu25 0.00051 0.00408 0.00351
Lu26 0.00044 -0.00031 -0.00003
Lu27 -0.00029 -0.00031 0.00078
Lu28 -0.00037 -0.00072 -0.00010
Lu29 -0.00049 -0.00040 0.00020
Lu30 0.00015 -0.00074 -0.00078
Lu31 -0.00063 0.00244 0.00005
Lu32 0.00007 0.00002 0.00020
Lu33 0.00095 0.00052 0.00035
Lu34 -0.00090 -0.00298 0.00224
Lu35 0.00038 0.00019 0.00074
Lu36 -0.00029 0.00022 0.00017
Lu37 -0.00071 -0.00016 0.00006
Lu38 0.00275 0.00629 -0.01106
Lu39 0.00139 -0.00023 -0.00028
Lu40 -0.00136 0.00342 0.00076
Lu41 -0.00205 0.00050 0.00007
Lu42 0.00001 0.00055 -0.00012
Lu43 0.00019 -0.00047 0.00025
Lu44 -0.00066 -0.00055 -0.00001
Lu45 -0.00006 0.00006 -0.00032
Lu46 -0.00015 -0.00028 0.00064
Lu47 -0.00726 0.00119 0.00394
Lu48 0.00099 0.00147 -0.00141
Au1 0.00012 -0.00023 -0.00017
Au2 -0.00041 -0.00003 0.00029
Au3 -0.00057 0.00039 0.00036
Au4 0.00085 0.00013 0.00048
Au5 -0.00017 -0.00033 -0.00073
Au6 0.00033 0.00009 0.00095
Au7 -0.00296 -0.00052 -0.00291
Au8 0.00065 -0.00006 0.00056

Lu20 moved by 0.00373 -0.01453 0.00000; energy -847291.923812
Ge1 0.00050 -0.00080 -0.00087
Ge2 0.00117 0.00039 0.00137
Ge3 0.00089 -0.03225 -0.00356
Ge4 0.00038 0.00076 -0.00046
Ge5 0.00024 -0.00023 0.00024
Ge6 0.00027 0.00119 0.00060
Ge7 -0.00047 0.00020 -0.00073
Ge8 0.00542 -0.00374 0.00112
Lu1 -0.00400 -0.00076 0.00135
Lu2 0.00063 -0.00082 0.00075
Lu3 -0.00049 0.00040 -0.00051
Lu4 0.01175 -0.00964 -0.00108
Lu5 0.00116 0.00065 -0.00323
Lu6 0.00258 -0.01595 -0.00200
Lu7 -0.00035 -0.00279 -0.00078
Lu8 0.00069 0.00036 0.00001
Lu9 0.00113 0.00000 -0.00017
Lu10 -0.00485 0.00160 -0.00196
Lu11 -0.00019 -0.00180 0.00139
Lu12 0.00088 0.00176 0.00085
Lu13 -0.00110 -0.00043 -0.00043
Lu14 -0.00024 0.00120 -0.00004
Lu15 0.00118 -0.00203 0.00171
Lu16 0.00013 -0.00041 -0.00093
Lu17 -0.00052 -0.00243 -0.00111
Lu18 -0.00093 0.00067 0.00021
Lu19 0.00071 -0.00080 -0.00030
Lu20 -0.02597 0.08786 -0.00815
Lu21 0.00100 0.00001 -0.00055
Lu22 -0.00023 0.00127 -0.00078
Lu23 -0.00133 0.00022 -0.00041
Lu24 0.00245 -0.00516 0.01065
Lu25 0.00196 -0.00605 -0.00252
Lu26 0.00060 -0.00060 -0.00007
Lu27 -0.00024 0.00016 0.00073
Lu28 -0.00172 -0.00059 -0.00054
Lu29 0.00065 0.00019 0.00101
Lu30 -0.00115 -0.00119 -0.00051
Lu31 0.00065 -0.00075 -0.00052
Lu32 -0.00084 0.00070 0.00031
Lu33 0.00032 0.00051 -0.00038
Lu34 0.00220 0.00085 0.00139
Lu35 -0.00016 -0.00130 0.00040
Lu36 0.00009 -0.00014 -0.00107
Lu37 0.00024 -0.00044 0.00020
Lu38 -0.00248 -0.00457 0.01107
Lu39 -0.00028 0.00048 0.00157
Lu40 0.00124 -0.00392 -0.00161
Lu41 -0.00067 0.00264 0.00077
Lu42 -0.00024 0.00031 -0.00012
Lu43 -0.00011 -0.00036 0.00050
Lu44 -0.00018 -0.00060 -0.00040
Lu45 -0.00024 -0.00008 0.00114
Lu46 -0.00075 -0.00013 0.00003
Lu47 0.00691 -0.00075 -0.00447
Lu48 0.00000 -0.00024 -0.00159
Au1 -0.00042 -0.00050 -0.00095
Au2 -0.00041 -0.00004 -0.00035
Au3 0.00056 0.00014 0.00068
Au4 0.00087 0.00057 -0.00016
Au5 0.00023 0.00023 -0.00139
Au6 0.00009 -0.00021 0.00020
Au7 0.00186 -0.00176 0.00317
Au8 -0.00109 -0.00101 0.00128

Lu20 moved by -0.00452 -0.00573 0.01310; energy -847291.923907
Ge1 -0.00003 0.00173 -0.00009
Ge2 0.00044 -0.00066 0.00146
Ge3 -0.00124 -0.00891 -0.00035
Ge4 0.00032 0.00088 -0.00044
Ge5 -0.00011 -0.00030 0.00098
Ge6 0.00039 0.00193 0.00143
Ge7 -0.00109 -0.00098 0.00223
Ge8 0.00193 -0.00179 0.00193
Lu1 -0.00118 0.00119 -0.00134
Lu2 0.00084 -0.00016 0.00092
Lu3 -0.00162 -0.00031 0.00050
Lu4 0.00020 -0.00197 -0.00296
Lu5 0.00250 -0.00246 -0.00052
Lu6 0.00095 -0.00718 0.00063
Lu7 -0.00017 -0.00111 -0.00062
Lu8 0.00058 -0.00015 -0.00021
Lu9 0.00056 -0.00031 0.00008
Lu10 0.00048 0.00188 0.00196
Lu11 -0.00043 0.00033 0.00102
Lu12 0.00076 0.00179 0.00072
Lu13 0.00007 0.00039 -0.00041
Lu14 -0.00056 0.00083 -0.00024
Lu15 0.00096 -0.00114 0.00066
Lu16 -0.00009 -0.00042 -0.00087
Lu17 0.00022 -0.00224 0.00000
Lu18 -0.00023 0.00065 0.00032
Lu19 0.00027 -0.00103 -0.00045
Lu20 0.00500 0.03570 -0.06617
Lu21 0.00100 -0.00018 0.00013
Lu22 0.00056 0.00020 -0.00177
Lu23 -0.00048 0.00025 0.00072
Lu24 0.00371 -0.00979 0.01304
Lu25 -0.00032 -0.00279 0.00095
Lu26 0.00094 -0.00060 0.00046
Lu27 -0.00058 -0.00010 0.00146
Lu28 -0.00208 -0.00029 -0.00097
Lu29 0.00040 -0.00055 0.00060
Lu30 -0.00092 -0.00134 -0.00069
Lu31 -0.00638 -0.00145 0.00700
Lu32 -0.00038 0.00026 0.00063
Lu33 0.00084 0.00050 0.00009
Lu34 0.00223 0.00084 0.00065
Lu35 -0.00161 -0.00112 -0.00034
Lu36 0.00099 0.00117 -0.00286
Lu37 0.00083 -0.00066 -0.00018
Lu38 -0.00034 -0.00665 0.02029
Lu39 0.00001 0.00069 0.00038
Lu40 -0.00187 0.00438 0.01002
Lu41 0.00058 0.00188 -0.00020
Lu42 0.00012 0.00076 0.00012
Lu43 -0.00005 -0.00034 0.00047
Lu44 -0.00024 -0.00078 -0.00005
Lu45 -0.00048 0.00011 0.00039
Lu46 -0.00094 -0.00035 -0.00012
Lu47 -0.00822 0.00241 0.00206
Lu48 0.00025 0.00023 -0.00199
Au1 -0.00023 -0.00039 -0.00056
Au2 -0.00071 -0.00055 0.00028
Au3 0.00006 -0.00046 0.00083
Au4 0.00056 0.00032 0.00020
Au5 -0.00013 0.00044 -0.00115
Au6 0.00014 -0.00028 0.00051
Au7 0.00379 -0.00025 0.00888
Au8 -0.00077 -0.00166 0.00054

Lu20 moved by 0.00452 0.00573 -0.01310; energy -847291.924107
Ge1 -0.00014 0.00034 0.00065
Ge2 0.00020 0.00036 0.00044
Ge3 0.00060 0.00829 0.00058
Ge4 0.00010 0.00063 -0.00071
Ge5 0.00052 0.00017 -0.00007
Ge6 0.00083 0.00093 0.00095
Ge7 0.00055 0.00000 -0.00313
Ge8 -0.00111 0.00153 -0.00350
Lu1 -0.00021 -0.00141 0.00133
Lu2 0.00022 -0.00139 0.00015
Lu3 0.00055 0.00036 -0.00087
Lu4 -0.00001 0.00046 0.00172
Lu5 -0.00179 0.00394 0.00162
Lu6 -0.00084 0.00576 -0.00143
Lu7 0.00017 0.00110 -0.00022
Lu8 0.00066 0.00074 -0.00039
Lu9 0.00159 0.00047 0.00014
Lu10 -0.00143 -0.00165 -0.00114
Lu11 -0.00002 -0.00086 0.00079
Lu12 0.00043 0.00089 -0.00005
Lu13 -0.00093 -0.00099 -0.00034
Lu14 -0.00013 0.00094 -0.00041
Lu15 -0.00070 0.00123 -0.00077
Lu16 -0.00068 -0.00048 -0.00082
Lu17 -0.00008 0.00071 -0.00140
Lu18 -0.00132 0.00049 -0.00019
Lu19 0.00098 0.00008 0.00007
Lu20 -0.00542 -0.03403 0.06463
Lu21 0.00041 0.00013 -0.00174
Lu22 -0.00117 -0.00001 -0.00183
Lu23 -0.00022 -0.00070 -0.00019
Lu24 -0.00378 0.01123 -0.01341
Lu25 0.00291 0.00106 0.00014
Lu26 0.00012 -0.00031 -0.00054
Lu27 0.00005 -0.00005 0.00004
Lu28 -0.00001 -0.00104 0.00032
Lu29 -0.00023 0.00033 0.00062
Lu30 -0.00009 -0.00062 -0.00062
Lu31 0.00595 0.00299 -0.00724
Lu32 -0.00040 0.00044 -0.00016
Lu33 0.00044 0.00053 -0.00013
Lu34 -0.00095 -0.00296 0.00299
Lu35 0.00182 0.00003 0.00149
Lu36 -0.00120 -0.00112 0.00204
Lu37 -0.00129 0.00004 0.00042
Lu38 0.00072 0.00800 -0.01964
Lu39 0.00111 -0.00045 0.00089
Lu40 0.00175 -0.00498 -0.01108
Lu41 -0.00330 0.00128 0.00106
Lu42 -0.00034 0.00011 -0.00036
Lu43 0.00013 -0.00049 0.00028
Lu44 -0.00060 -0.00038 -0.00035
Lu45 0.00016 -0.00013 0.00044
Lu46 0.00005 -0.00006 0.00076
Lu47 0.00789 -0.00209 -0.00252
Lu48 0.00073 0.00098 -0.00102
Au1 -0.00007 -0.00035 -0.00057
Au2 -0.00011 0.00049 -0.00036
Au3 -0.00008 0.00101 0.00018
Au4 0.00117 0.00037 0.00012
Au5 0.00017 -0.00053 -0.00096
Au6 0.00027 0.00016 0.00064
Au7 -0.00496 -0.00214 -0.00862
Au8 0.00032 0.00057 0.00130

Lu21 moved by 0.01500 0.00000 0.00000; energy -847291.924011
Ge1 -0.00017 0.00069 -0.00013
Ge2 0.00051 -0.00067 0.00109
Ge3 -0.00016 -0.00013 0.00000
Ge4 0.00033 0.00093 -0.00055
Ge5 0.00435 -0.00132 0.00075
Ge6 0.00075 0.00157 0.00113
Ge7 0.00009 -0.00152 -0.00032
Ge8 0.00008 -0.00028 -0.00087
Lu1 -0.00091 0.00021 0.00039
Lu2 0.00365 -0.00457 -0.00233
Lu3 0.00015 -0.00466 0.00157
Lu4 0.00012 -0.00061 0.00006
Lu5 0.00054 0.00006 0.00072
Lu6 0.00041 -0.00031 -0.00101
Lu7 -0.00010 -0.00039 -0.00089
Lu8 0.00049 -0.00180 -0.00135
Lu9 0.00043 -0.00050 0.00021
Lu10 -0.00028 0.00061 0.00003
Lu11 -0.00044 -0.00072 -0.00017
Lu12 -0.00033 0.00361 0.00177
Lu13 -0.00010 -0.00053 -0.00010
Lu14 -0.00030 0.00025 -0.00031
Lu15 -0.00072 0.00045 0.00416
Lu16 -0.00176 -0.00179 -0.00205
Lu17 -0.00039 -0.00019 -0.00054
Lu18 -0.00051 0.00076 -0.00053
Lu19 0.00049 0.00004 0.00061
Lu20 -0.00017 0.00041 -0.00030
Lu21 -0.06989 -0.00299 -0.00844
Lu22 -0.00213 0.00128 -0.00228
Lu23 -0.00042 -0.00001 0.00049
Lu24 0.00023 0.00058 0.00031
Lu25 0.00156 -0.00097 0.00028
Lu26 0.00066 -0.00040 -0.00048
Lu27 -0.00045 -0.00019 0.00141
Lu28 -0.00132 -0.00056 -0.00017
Lu29 0.00008 -0.00014 0.00049
Lu30 -0.00048 -0.00055 -0.00003
Lu31 0.00084 0.00011 0.00000
Lu32 0.00164 0.00130 -0.00227
Lu33 0.00130 0.00108 0.00140
Lu34 0.00019 -0.00093 0.00237
Lu35 -0.00009 -0.00063 0.00054
Lu36 0.01232 0.00258 -0.00727
Lu37 0.00490 -0.00220 0.00940
Lu38 0.00075 0.00245 -0.00241
Lu39 0.00072 0.00049 0.00096
Lu40 -0.00044 -0.00037 -0.00056
Lu41 -0.00148 0.00155 0.00056
Lu42 0.01363 -0.00058 0.00363
Lu43 0.01889 -0.00468 -0.00554
Lu44 -0.00012 -0.00066 -0.00023
Lu45 0.00035 -0.00023 0.00026
Lu46 -0.00292 0.00131 0.00109
Lu47 0.00031 0.00031 -0.00126
Lu48 0.00090 0.00107 -0.00230
Au1 0.00027 -0.00097 -0.00018
Au2 -0.00103 -0.00037 -0.00061
Au3 -0.00062 0.00138 0.00593
Au4 0.00194 -0.00057 -0.00018
Au5 0.00172 0.00070 -0.00123
Au6 0.01314 0.01366 0.00445
Au7 -0.00058 -0.00104 0.00003
Au8 -0.00043 -0.00041 0.00081

Lu21 moved by -0.01500 0.00000 0.00000; energy -847291.924033
Ge1 0.00000 0.00136 0.00070
Ge2 0.00014 0.00036 0.00080
Ge3 -0.00044 -0.00036 0.00012
Ge4 0.00009 0.00056 -0.00060
Ge5 -0.00397 0.00119 0.00020
Ge6 0.00047 0.00129 0.00125
Ge7 -0.00062 0.00054 -0.00060
Ge8 0.00076 0.00001 -0.00070
Lu1 -0.00058 -0.00046 -0.00039
Lu2 -0.00259 0.00303 0.00336
Lu3 -0.00112 0.00462 -0.00190
Lu4 0.00004 -0.00089 -0.00129
Lu5 0.00023 0.00135 0.00028
Lu6 -0.00031 -0.00115 0.00025
Lu7 0.00006 0.00038 0.00002
Lu8 0.00072 0.00240 0.00075
Lu9 0.00177 0.00076 -0.00002
Lu10 -0.00060 -0.00035 0.00091
Lu11 -0.00001 0.00020 0.00200
Lu12 0.00150 -0.00095 -0.00115
Lu13 -0.00076 -0.00006 -0.00066
Lu14 -0.00038 0.00150 -0.00034
Lu15 0.00100 -0.00033 -0.00420
Lu16 0.00101 0.00085 0.00032
Lu17 0.00055 -0.00131 -0.00088
Lu18 -0.00103 0.00035 0.00066
Lu19 0.00074 -0.00094 -0.00101
Lu20 -0.00077 0.00087 -0.00098
Lu21 0.07062 0.00221 0.00639
Lu22 0.00147 -0.00108 -0.00138
Lu23 -0.00028 -0.00044 0.00005
Lu24 -0.00015 0.00049 -0.00023
Lu25 0.00108 -0.00080 0.00080
Lu26 0.00039 -0.00050 0.00038
Lu27 0.00000 0.00007 0.00010
Lu28 -0.00074 -0.00079 -0.00046
Lu29 0.00007 -0.00008 0.00074
Lu30 -0.00050 -0.00140 -0.00125
Lu31 -0.00083 0.00153 -0.00048
Lu32 -0.00232 -0.00052 0.00268
Lu33 0.00000 -0.00002 -0.00143
Lu34 0.00111 -0.00122 0.00129
Lu35 0.00026 -0.00047 0.00060
Lu36 -0.01284 -0.00259 0.00660
Lu37 -0.00526 0.00155 -0.00891
Lu38 -0.00045 -0.00071 0.00239
Lu39 0.00037 -0.00023 0.00034
Lu40 0.00032 -0.00009 -0.00023
Lu41 -0.00124 0.00163 0.00027
Lu42 -0.01434 0.00150 -0.00408
Lu43 -0.01808 0.00379 0.00617
Lu44 -0.00072 -0.00048 -0.00017
Lu45 -0.00066 0.00021 0.00056
Lu46 0.00207 -0.00174 -0.00047
Lu47 -0.00082 0.00005 0.00080
Lu48 0.00009 0.00016 -0.00069
Au1 -0.00057 0.00023 -0.00096
Au2 0.00021 0.00027 0.00056
Au3 0.00060 -0.00085 -0.00481
Au4 -0.00020 0.00124 0.00049
Au5 -0.00175 -0.00077 -0.00089
Au6 -0.01232 -0.01301 -0.00296
Au7 -0.00051 -0.00129 0.00024
Au8 -0.00001 -0.00068 0.00104

Lu21 moved by -0.00373 0.01453 0.00000; energy -847291.924024
Ge1 -0.00018 0.00108 -0.00006
Ge2 0.00031 -0.00039 0.00083
Ge3 0.00012 -0.00028 0.00006
Ge4 -0.00005 0.00075 -0.00052
Ge5 -0.00224 0.00348 0.00212
Ge6 0.00099 0.00179 0.00141
Ge7 -0.00163 0.00020 -0.00092
Ge8 0.00058 -0.00085 -0.00109
Lu1 -0.00096 -0.00057 0.00029
Lu2 -0.00593 0.01098 0.00493
Lu3 -0.00904 0.01812 -0.00722
Lu4 0.00010 -0.00080 -0.00057
Lu5 -0.00021 0.00173 0.00025
Lu6 0.00035 0.00001 -0.00143
Lu7 -0.00033 0.00007 -0.00031
Lu8 0.00000 0.00010 -0.00167
Lu9 0.00016 0.01367 -0.00953
Lu10 -0.00068 -0.00018 0.00087
Lu11 -0.00090 -0.00013 0.00147
Lu12 0.00090 0.00227 0.00152
Lu13 -0.00052 -0.00043 -0.00051
Lu14 -0.00007 0.00112 -0.00026
Lu15 0.00125 0.00113 -0.00076
Lu16 -0.00316 0.00453 0.00760
Lu17 -0.00013 -0.00072 -0.00072
Lu18 -0.00093 0.00086 -0.00037
Lu19 0.00030 -0.00129 -0.00043
Lu20 -0.00058 0.00065 -0.00093
Lu21 0.01524 -0.07228 -0.01004
Lu22 0.00139 -0.00098 -0.00120
Lu23 -0.00008 -0.00030 0.00040
Lu24 0.00045 0.00080 -0.00020
Lu25 0.00126 -0.00096 0.00095
Lu26 0.00107 -0.00003 -0.00076
Lu27 -0.00011 -0.00051 0.00119
Lu28 -0.00103 -0.00044 -0.00032
Lu29 0.00012 0.00000 0.00038
Lu30 -0.00022 -0.00095 -0.00018
Lu31 -0.00099 0.00117 -0.00033
Lu32 -0.00183 0.00202 -0.00180
Lu33 0.00366 -0.00019 0.00135
Lu34 0.00072 -0.00235 0.00094
Lu35 0.00045 -0.00049 0.00011
Lu36 0.00029 0.00013 -0.00099
Lu37 -0.00101 -0.00209 -0.00163
Lu38 0.00015 0.00059 0.00470
Lu39 -0.00022 0.00013 0.00024
Lu40 -0.00065 0.00009 -0.00025
Lu41 -0.00091 0.00091 0.00061
Lu42 -0.00199 0.00334 -0.00260
Lu43 -0.00531 0.00037 0.00186
Lu44 -0.00043 -0.00029 0.00010
Lu45 -0.00056 0.00068 0.00071
Lu46 0.00165 -0.00152 -0.00087
Lu47 -0.00031 0.00070 -0.00106
Lu48 0.00070 0.00135 -0.00126
Au1 0.00005 0.00017 -0.00028
Au2 0.00027 -0.00112 -0.00088
Au3 0.00079 0.00138 0.01022
Au4 -0.00052 0.00067 0.00041
Au5 -0.00091 -0.00012 -0.00066
Au6 0.01215 0.01495 0.00578
Au7 -0.00088 -0.00107 0.00026
Au8 0.00004 -0.00066 0.00101

Lu21 moved by 0.00373 -0.01453 0.00000; energy -847291.923970
Ge1 -0.00001 0.00098 0.00062
Ge2 0.00033 0.00009 0.00106
Ge3 -0.00073 -0.00021 0.00007
Ge4 0.00048 0.00075 -0.00063
Ge5 0.00266 -0.00361 -0.00117
Ge6 0.00023 0.00107 0.00096
Ge7 0.00106 -0.00121 -0.00001
Ge8 0.00027 0.00056 -0.00048
Lu1 -0.00052 0.00033 -0.00029
Lu2 0.00724 -0.01296 -0.00406
Lu3 0.00779 -0.01742 0.00677
Lu4 0.00007 -0.00070 -0.00066
Lu5 0.00097 -0.00033 0.00076
Lu6 -0.00026 -0.00146 0.00066
Lu7 0.00030 -0.00008 -0.00058
Lu8 0.00127 0.00047 0.00109
Lu9 0.00201 -0.01391 0.01004
Lu10 -0.00020 0.00044 0.00008
Lu11 0.00043 -0.00038 0.00036
Lu12 0.00031 0.00042 -0.00084
Lu13 -0.00032 -0.00015 -0.00023
Lu14 -0.00061 0.00063 -0.00039
Lu15 -0.00099 -0.00100 0.00066
Lu16 0.00234 -0.00533 -0.00907
Lu17 0.00029 -0.00078 -0.00069
Lu18 -0.00062 0.00026 0.00048
Lu19 0.00096 0.00044 0.00004
Lu20 -0.00036 0.00063 -0.00036
Lu21 -0.01458 0.07158 0.00804
Lu22 -0.00208 0.00117 -0.00246
Lu23 -0.00062 -0.00015 0.00013
Lu24 -0.00038 0.00027 0.00028
Lu25 0.00138 -0.00081 0.00013
Lu26 -0.00002 -0.00086 0.00068
Lu27 -0.00037 0.00037 0.00031
Lu28 -0.00103 -0.00093 -0.00031
Lu29 0.00002 -0.00023 0.00084
Lu30 -0.00076 -0.00100 -0.00111
Lu31 0.00099 0.00046 -0.00016
Lu32 0.00111 -0.00124 0.00223
Lu33 -0.00241 0.00123 -0.00143
Lu34 0.00057 0.00020 0.00271
Lu35 -0.00028 -0.00062 0.00103
Lu36 -0.00041 0.00001 0.00006
Lu37 0.00049 0.00149 0.00187
Lu38 0.00015 0.00117 -0.00467
Lu39 0.00132 0.00014 0.00106
Lu40 0.00055 -0.00056 -0.00056
Lu41 -0.00182 0.00226 0.00021
Lu42 0.00182 -0.00245 0.00233
Lu43 0.00537 -0.00113 -0.00108
Lu44 -0.00041 -0.00086 -0.00051
Lu45 0.00028 -0.00071 0.00010
Lu46 -0.00248 0.00111 0.00149
Lu47 -0.00018 -0.00035 0.00059
Lu48 0.00027 -0.00012 -0.00172
Au1 -0.00031 -0.00099 -0.00087
Au2 -0.00114 0.00105 0.00084
Au3 -0.00085 -0.00086 -0.00925
Au4 0.00227 0.00003 -0.00011
Au5 0.00097 0.00003 -0.00143
Au6 -0.01111 -0.01458 -0.00431
Au7 -0.00021 -0.00125 0.00002
Au8 -0.00048 -0.00042 0.00084

Lu21 moved by -0.00452 -0.00573 0.01310; energy -847291.924065
Ge1 -0.00025 0.00113 0.00019
Ge2 0.00043 0.00022 0.00099
Ge3 -0.00051 -0.00005 0.00020
Ge4 -0.00017 0.00039 -0.00082
Ge5 0.00118 0.00029 0.00020
Ge6 -0.00018 0.00042 0.00150
Ge7 0.00039 -0.00076 0.00032
Ge8 -0.00022 -0.00059 0.00080
Lu1 -0.00077 -0.00017 -0.00008
Lu2 -0.00108 0.00089 0.00191
Lu3 0.00287 -0.00696 0.00305
Lu4 -0.00056 -0.00083 -0.00059
Lu5 0.00085 -0.00026 0.00057
Lu6 -0.00011 -0.00106 -0.00054
Lu7 -0.00002 0.00066 0.00038
Lu8 0.00156 0.00190 0.00054
Lu9 0.00285 -0.01548 0.00884
Lu10 -0.00087 0.00013 0.00056
Lu11 -0.00079 0.00078 0.00122
Lu12 0.00072 0.00087 -0.00044
Lu13 -0.00022 -0.00006 -0.00030
Lu14 -0.00037 0.00139 -0.00036
Lu15 -0.00017 -0.00177 -0.00236
Lu16 -0.00114 0.00582 0.00376
Lu17 0.00007 -0.00074 -0.00075
Lu18 -0.00098 0.00019 0.00050
Lu19 0.00086 -0.00096 -0.00047
Lu20 -0.00077 0.00042 0.00006
Lu21 0.01656 0.01992 -0.06789
Lu22 -0.00111 0.00061 -0.00137
Lu23 0.00029 -0.00015 0.00066
Lu24 0.00040 0.00012 -0.00027
Lu25 0.00158 -0.00081 0.00029
Lu26 -0.00002 -0.00100 0.00040
Lu27 -0.00129 0.00008 0.00040
Lu28 -0.00121 -0.00104 -0.00011
Lu29 -0.00040 0.00007 0.00040
Lu30 -0.00081 -0.00150 -0.00105
Lu31 0.00070 0.00033 -0.00003
Lu32 0.00057 0.00063 0.00266
Lu33 0.00027 0.00077 -0.00117
Lu34 0.00122 -0.00104 0.00218
Lu35 0.00030 -0.00103 0.00098
Lu36 -0.01531 -0.00305 0.00582
Lu37 0.00633 0.00003 0.00621
Lu38 -0.00070 -0.00061 -0.00278
Lu39 0.00143 0.00020 0.00107
Lu40 0.00058 -0.00001 -0.00058
Lu41 -0.00127 0.00190 0.00023
Lu42 0.00060 -0.00134 0.00147
Lu43 -0.00785 0.00145 0.00377
Lu44 -0.00048 -0.00158 -0.00049
Lu45 0.00043 0.00016 0.00000
Lu46 0.00040 -0.00088 0.00107
Lu47 -0.00081 -0.00071 0.00094
Lu48 0.00000 0.00072 -0.00167
Au1 -0.00022 -0.00086 -0.00105
Au2 0.00000 0.00094 0.00087
Au3 0.00494 0.01092 0.03198
Au4 0.00058 0.00070 0.00097
Au5 -0.00065 -0.00024 -0.00169
Au6 -0.00706 -0.00768 -0.00245
Au7 -0.00030 -0.00141 0.00020
Au8 -0.00029 -0.00042 0.00115

Lu21 moved by 0.00452 0.00573 -0.01310; energy -847291.923962
Ge1 0.00007 0.00093 0.00038
Ge2 0.00021 -0.00052 0.00091
Ge3 -0.00010 -0.00044 -0.00006
Ge4 0.00061 0.00112 -0.00032
Ge5 -0.00079 -0.00043 0.00112
Ge6 0.00140 0.00245 0.00087
Ge7 -0.00091 -0.00025 -0.00124
Ge8 0.00106 0.00031 -0.00241
Lu1 -0.00071 -0.00007 0.00009
Lu2 0.00213 -0.00247 -0.00084
Lu3 -0.00393 0.00707 -0.00336
Lu4 0.00072 -0.00067 -0.00064
Lu5 -0.00009 0.00167 0.00043
Lu6 0.00021 -0.00037 -0.00023
Lu7 -0.00002 -0.00066 -0.00123
Lu8 -0.00030 -0.00131 -0.00109
Lu9 -0.00063 0.01523 -0.00847
Lu10 -0.00001 0.00012 0.00039
Lu11 0.00037 -0.00136 0.00061
Lu12 0.00049 0.00178 0.00108
Lu13 -0.00062 -0.00052 -0.00045
Lu14 -0.00032 0.00037 -0.00029
Lu15 0.00048 0.00194 0.00226
Lu16 0.00040 -0.00662 -0.00546
Lu17 0.00010 -0.00076 -0.00065
Lu18 -0.00057 0.00094 -0.00038
Lu19 0.00037 0.00006 0.00010
Lu20 -0.00014 0.00084 -0.00134
Lu21 -0.01485 -0.01926 0.06683
Lu22 0.00047 -0.00045 -0.00226
Lu23 -0.00100 -0.00031 -0.00014
Lu24 -0.00031 0.00096 0.00034
Lu25 0.00107 -0.00095 0.00078
Lu26 0.00106 0.00009 -0.00049
Lu27 0.00078 -0.00023 0.00111
Lu28 -0.00086 -0.00031 -0.00054
Lu29 0.00056 -0.00030 0.00081
Lu30 -0.00021 -0.00049 -0.00021
Lu31 -0.00069 0.00129 -0.00045
Lu32 -0.00119 0.00023 -0.00231
Lu33 0.00095 0.00029 0.00110
Lu34 0.00001 -0.00110 0.00145
Lu35 -0.00012 -0.00008 0.00017
Lu36 0.01474 0.00305 -0.00661
Lu37 -0.00672 -0.00058 -0.00596
Lu38 0.00099 0.00247 0.00268
Lu39 -0.00033 0.00006 0.00023
Lu40 -0.00069 -0.00045 -0.00022
Lu41 -0.00145 0.00128 0.00060
Lu42 -0.00083 0.00220 -0.00175
Lu43 0.00804 -0.00228 -0.00300
Lu44 -0.00037 0.00041 0.00007
Lu45 -0.00072 -0.00019 0.00083
Lu46 -0.00129 0.00047 -0.00041
Lu47 0.00031 0.00107 -0.00137
Lu48 0.00099 0.00051 -0.00133
Au1 -0.00007 0.00013 -0.00010
Au2 -0.00082 -0.00100 -0.00094
Au3 -0.00531 -0.01106 -0.03214
Au4 0.00115 -0.00001 -0.00065
Au5 0.00071 0.00017 -0.00044
Au6 0.00748 0.00755 0.00379
Au7 -0.00079 -0.00093 0.00008
Au8 -0.00015 -0.00067 0.00070

Lu22 moved by 0.01500 0.00000 0.00000; energy -847291.924019
Ge1 0.00030 -0.00008 0.00052
Ge2 0.00044 0.00053 0.00070
Ge3 -0.00035 0.00006 0.00044
Ge4 0.00031 0.00072 -0.00055
Ge5 0.00087 -0.00100 -0.00002
Ge6 0.00050 0.00140 0.00127
Ge7 -0.00009 -0.00064 -0.00070
Ge8 0.00017 0.00007 -0.00113
Lu1 -0.00062 -0.00044 -0.00028
Lu2 0.00718 -0.00247 0.01015
Lu3 -0.00156 0.00253 0.00128
Lu4 -0.00078 -0.00089 -0.00130
Lu5 0.00030 0.00059 0.00051
Lu6 0.00056 -0.00175 -0.00017
Lu7 0.00010 -0.00001 -0.00059
Lu8 0.00043 0.00067 0.00043
Lu9 0.01984 -0.00293 -0.00537
Lu10 -0.00046 0.00000 0.00054
Lu11 -0.00026 -0.00044 0.00114
Lu12 0.00141 -0.00283 0.00209
Lu13 0.00007 -0.00009 -0.00130
Lu14 -0.00008 0.00120 0.00008
Lu15 0.00057 0.00012 -0.00051
Lu16 -0.00009 0.00078 -0.00160
Lu17 -0.00006 -0.00064 -0.00044
Lu18 -0.00187 -0.00064 -0.00105
Lu19 0.00110 0.00014 0.00124
Lu20 -0.00081 0.00049 0.00017
Lu21 -0.00109 0.00128 -0.00175
Lu22 -0.06988 -0.00201 -0.00952
Lu23 -0.00019 -0.00059 0.00048
Lu24 0.00066 -0.00140 -0.00125
Lu25 0.00132 0.00061 -0.00172
Lu26 0.00094 -0.00131 0.00039
Lu27 0.01281 0.00285 -0.00795
Lu28 -0.00062 -0.00071 -0.00036
Lu29 -0.00008 -0.00037 0.00075
Lu30 0.00002 -0.00152 -0.00057
Lu31 0.00039 0.00137 -0.00093
Lu32 -0.00017 0.00051 0.00007
Lu33 0.00084 0.00111 0.00104
Lu34 0.00085 -0.00128 0.00197
Lu35 0.00031 -0.00040 0.00070
Lu36 -0.00213 -0.00153 -0.00039
Lu37 0.00285 -0.00341 -0.00270
Lu38 0.00021 0.00073 0.00001
Lu39 0.00021 0.00042 0.00086
Lu40 0.01547 -0.00249 0.00347
Lu41 -0.00202 0.00197 0.00571
Lu42 -0.00050 0.00033 -0.00036
Lu43 -0.00071 -0.00140 0.00021
Lu44 -0.00031 -0.00043 -0.00012
Lu45 -0.00183 0.00158 0.00123
Lu46 -0.00011 -0.00061 0.00015
Lu47 0.00049 -0.00003 -0.00046
Lu48 0.00382 0.00127 -0.00440
Au1 0.01049 0.01135 0.00369
Au2 0.00116 0.00016 -0.00006
Au3 0.00026 0.00018 0.00069
Au4 0.00160 0.00055 0.00073
Au5 -0.00096 0.00059 -0.00201
Au6 0.00090 -0.00075 0.00061
Au7 -0.00158 -0.00034 0.00597
Au8 -0.00053 -0.00071 0.00028

Lu22 moved by -0.01500 0.00000 0.00000; energy -847291.924031
Ge1 -0.00048 0.00213 0.00003
Ge2 0.00023 -0.00082 0.00118
Ge3 -0.00026 -0.00055 -0.00031
Ge4 0.00011 0.00077 -0.00060
Ge5 -0.00048 0.00091 0.00098
Ge6 0.00071 0.00148 0.00109
Ge7 -0.00044 -0.00033 -0.00021
Ge8 0.00067 -0.00034 -0.00044
Lu1 -0.00086 0.00019 0.00032
Lu2 -0.00628 0.00098 -0.00934
Lu3 0.00053 -0.00245 -0.00158
Lu4 0.00095 -0.00062 0.00007
Lu5 0.00047 0.00081 0.00048
Lu6 -0.00049 0.00028 -0.00060
Lu7 -0.00013 0.00000 -0.00026
Lu8 0.00082 -0.00007 -0.00104
Lu9 -0.01840 0.00314 0.00569
Lu10 -0.00042 0.00026 0.00041
Lu11 -0.00019 -0.00010 0.00068
Lu12 -0.00027 0.00558 -0.00146
Lu13 -0.00094 -0.00050 0.00057
Lu14 -0.00059 0.00055 -0.00072
Lu15 -0.00032 0.00000 0.00041
Lu16 -0.00067 -0.00168 -0.00008
Lu17 0.00021 -0.00085 -0.00097
Lu18 0.00032 0.00175 0.00119
Lu19 0.00010 -0.00109 -0.00166
Lu20 -0.00013 0.00080 -0.00144
Lu21 0.00251 -0.00138 0.00013
Lu22 0.06974 0.00290 0.00629
Lu23 -0.00051 0.00015 0.00005
Lu24 -0.00054 0.00246 0.00131
Lu25 0.00132 -0.00238 0.00278
Lu26 0.00011 0.00038 -0.00047
Lu27 -0.01299 -0.00292 0.00925
Lu28 -0.00143 -0.00064 -0.00027
Lu29 0.00026 0.00013 0.00048
Lu30 -0.00100 -0.00044 -0.00074
Lu31 -0.00038 0.00026 0.00046
Lu32 -0.00058 0.00020 0.00043
Lu33 0.00044 -0.00009 -0.00109
Lu34 0.00042 -0.00086 0.00167
Lu35 -0.00011 -0.00070 0.00043
Lu36 0.00185 0.00155 -0.00052
Lu37 -0.00337 0.00279 0.00297
Lu38 0.00008 0.00102 -0.00007
Lu39 0.00089 -0.00016 0.00045
Lu40 -0.01507 0.00192 -0.00405
Lu41 -0.00072 0.00118 -0.00494
Lu42 0.00028 0.00052 0.00012
Lu43 0.00074 0.00052 0.00060
Lu44 -0.00053 -0.00070 -0.00027
Lu45 0.00149 -0.00158 -0.00037
Lu46 -0.00078 0.00019 0.00049
Lu47 -0.00098 0.00041 0.00000
Lu48 -0.00291 -0.00014 0.00152
Au1 -0.01105 -0.01271 -0.00512
Au2 -0.00193 -0.00023 0.00000
Au3 -0.00029 0.00034 0.00033
Au4 0.00013 0.00015 -0.00047
Au5 0.00100 -0.00063 -0.00012
Au6 -0.00048 0.00061 0.00054
Au7 0.00047 -0.00198 -0.00573
Au8 0.00010 -0.00037 0.00156

Lu22 moved by -0.00373 0.01453 0.00000; energy -847291.923980
Ge1 -0.00129 0.00162 -0.00036
Ge2 0.00101 -0.00002 0.00069
Ge3 -0.00029 -0.00022 0.00044
Ge4 0.00056 0.00061 -0.00093
Ge5 -0.00081 0.00009 0.00080
Ge6 0.00041 0.00141 0.00117
Ge7 -0.00023 -0.00051 -0.00076
Ge8 0.00043 -0.00008 -0.00065
Lu1 -0.00057 -0.00014 0.00014
Lu2 -0.00009 -0.00196 -0.00049
Lu3 -0.00029 0.00087 0.00124
Lu4 -0.00019 -0.00086 0.00017
Lu5 0.00040 0.00023 0.00058
Lu6 -0.00054 -0.00036 -0.00028
Lu7 0.00016 -0.00001 -0.00036
Lu8 0.00101 0.00051 -0.00044
Lu9 -0.00366 -0.00024 0.00163
Lu10 -0.00032 0.00006 0.00077
Lu11 -0.00035 -0.00012 0.00109
Lu12 -0.00723 0.01847 -0.00585
Lu13 0.00079 0.00027 -0.00126
Lu14 -0.00055 0.00104 -0.00068
Lu15 0.00010 0.00021 0.00009
Lu16 -0.00048 -0.00004 -0.00184
Lu17 -0.00036 -0.00054 -0.00115
Lu18 -0.00342 0.00600 0.00798
Lu19 0.00364 -0.00090 0.00147
Lu20 -0.00044 -0.00053 -0.00128
Lu21 0.00232 -0.00115 0.00007
Lu22 0.01492 -0.06685 -0.00602
Lu23 -0.00078 0.00028 -0.00023
Lu24 -0.00172 0.00070 -0.00139
Lu25 0.00174 -0.00126 0.00557
Lu26 0.00032 -0.00089 -0.00023
Lu27 -0.00064 -0.00071 0.00039
Lu28 -0.00084 -0.00071 -0.00024
Lu29 -0.00007 -0.00053 0.00084
Lu30 -0.00145 -0.00051 -0.00022
Lu31 0.00047 0.00135 -0.00109
Lu32 0.00026 0.00058 0.00065
Lu33 -0.00001 -0.00151 0.00031
Lu34 0.00058 -0.00082 0.00173
Lu35 -0.00029 -0.00065 0.00067
Lu36 0.00031 -0.00014 0.00065
Lu37 -0.00559 0.01285 0.00356
Lu38 0.00050 0.00058 0.00029
Lu39 0.00050 0.00024 0.00059
Lu40 -0.00388 0.00247 -0.00343
Lu41 -0.00026 0.00215 -0.00174
Lu42 -0.00110 0.00067 0.00044
Lu43 -0.00152 0.01308 -0.00923
Lu44 -0.00068 -0.00016 -0.00033
Lu45 0.00131 -0.00105 -0.00032
Lu46 -0.00062 0.00037 0.00041
Lu47 -0.00068 0.00024 -0.00016
Lu48 0.00041 0.00416 -0.00442
Au1 0.00892 0.01265 0.00395
Au2 -0.00132 0.00044 0.00015
Au3 -0.00009 0.00045 0.00034
Au4 0.00080 0.00127 0.00033
Au5 0.00067 -0.00073 -0.00202
Au6 0.00033 0.00069 0.00058
Au7 0.00018 -0.00137 0.00728
Au8 -0.00037 -0.00104 0.00033

Lu22 moved by 0.00373 -0.01453 0.00000; energy -847291.924085
Ge1 0.00115 0.00046 0.00093
Ge2 -0.00034 -0.00028 0.00119
Ge3 -0.00032 -0.00027 -0.00030
Ge4 -0.00014 0.00089 -0.00022
Ge5 0.00119 -0.00023 0.00014
Ge6 0.00080 0.00146 0.00119
Ge7 -0.00029 -0.00048 -0.00015
Ge8 0.00041 -0.00019 -0.00091
Lu1 -0.00090 -0.00012 -0.00011
Lu2 0.00116 0.00041 0.00157
Lu3 -0.00077 -0.00086 -0.00161
Lu4 0.00038 -0.00064 -0.00138
Lu5 0.00036 0.00118 0.00040
Lu6 0.00061 -0.00110 -0.00049
Lu7 -0.00019 0.00001 -0.00049
Lu8 0.00024 0.00009 -0.00017
Lu9 0.00589 0.00037 -0.00143
Lu10 -0.00057 0.00019 0.00017
Lu11 -0.00010 -0.00042 0.00073
Lu12 0.00864 -0.01647 0.00661
Lu13 -0.00164 -0.00088 0.00052
Lu14 -0.00014 0.00070 0.00004
Lu15 0.00015 -0.00009 -0.00018
Lu16 -0.00027 -0.00087 0.00017
Lu17 0.00051 -0.00096 -0.00026
Lu18 0.00197 -0.00503 -0.00809
Lu19 -0.00237 -0.00001 -0.00182
Lu20 -0.00048 0.00180 -0.00002
Lu21 -0.00086 0.00107 -0.00167
Lu22 -0.01496 0.06771 0.00276
Lu23 0.00010 -0.00073 0.00073
Lu24 0.00175 0.00042 0.00145
Lu25 0.00090 -0.00053 -0.00456
Lu26 0.00070 -0.00002 0.00013
Lu27 0.00009 0.00049 0.00116
Lu28 -0.00121 -0.00063 -0.00039
Lu29 0.00021 0.00031 0.00041
Lu30 0.00046 -0.00145 -0.00108
Lu31 -0.00047 0.00027 0.00061
Lu32 -0.00099 0.00013 -0.00015
Lu33 0.00126 0.00247 -0.00037
Lu34 0.00069 -0.00132 0.00191
Lu35 0.00047 -0.00045 0.00046
Lu36 -0.00053 0.00022 -0.00154
Lu37 0.00487 -0.01299 -0.00312
Lu38 -0.00019 0.00117 -0.00034
Lu39 0.00060 0.00002 0.00070
Lu40 0.00374 -0.00296 0.00266
Lu41 -0.00248 0.00101 0.00257
Lu42 0.00086 0.00018 -0.00067
Lu43 0.00157 -0.01356 0.00975
Lu44 -0.00017 -0.00098 -0.00008
Lu45 -0.00167 0.00102 0.00117
Lu46 -0.00027 -0.00077 0.00023
Lu47 0.00020 0.00014 -0.00029
Lu48 0.00052 -0.00304 0.00154
Au1 -0.00976 -0.01380 -0.00538
Au2 0.00047 -0.00050 -0.00022
Au3 0.00006 0.00007 0.00067
Au4 0.00094 -0.00056 -0.00006
Au5 -0.00058 0.00066 -0.00011
Au6 0.00005 -0.00076 0.00058
Au7 -0.00125 -0.00098 -0.00700
Au8 -0.00007 -0.00003 0.00151

Lu22 moved by -0.00452 -0.00573 0.01310; energy -847291.924004
Ge1 0.00031 0.00099 0.00116
Ge2 -0.00031 -0.00106 0.00199
Ge3 -0.00072 -0.00078 -0.00058
Ge4 -0.00006 0.00086 -0.00029
Ge5 0.00032 0.00031 0.00129
Ge6 0.00098 0.00146 0.00122
Ge7 -0.00061 -0.00064 -0.00105
Ge8 0.00055 -0.00038 -0.00060
Lu1 -0.00082 0.00038 0.00045
Lu2 0.00498 -0.00177 0.00642
Lu3 -0.00052 0.00025 -0.00036
Lu4 -0.00051 0.00122 -0.00005
Lu5 0.00073 0.00129 0.00109
Lu6 0.00094 -0.00145 -0.00018
Lu7 -0.00054 -0.00023 -0.00060
Lu8 0.00071 -0.00008 -0.00054
Lu9 -0.00603 0.00134 0.00311
Lu10 -0.00056 0.00000 0.00077
Lu11 -0.00024 -0.00030 0.00109
Lu12 0.00343 -0.00507 0.00333
Lu13 -0.00128 -0.00079 0.00019
Lu14 -0.00023 -0.00007 -0.00027
Lu15 -0.00054 0.00023 0.00009
Lu16 -0.00069 -0.00123 -0.00013
Lu17 0.00070 -0.00063 -0.00033
Lu18 -0.00201 0.00398 0.00504
Lu19 0.00094 -0.00035 -0.00041
Lu20 0.00137 0.00066 -0.00031
Lu21 0.00040 0.00035 -0.00028
Lu22 0.01454 0.02153 -0.07066
Lu23 -0.00006 -0.00054 0.00028
Lu24 0.00023 0.00067 0.00061
Lu25 0.00128 -0.00305 -0.00191
Lu26 0.00035 0.00005 -0.00061
Lu27 -0.01339 -0.00295 0.01116
Lu28 -0.00179 -0.00126 0.00017
Lu29 0.00037 0.00045 0.00041
Lu30 -0.00123 -0.00048 -0.00053
Lu31 -0.00051 0.00025 0.00026
Lu32 -0.00079 0.00057 -0.00025
Lu33 0.00081 0.00039 -0.00064
Lu34 0.00096 -0.00163 0.00283
Lu35 -0.00021 -0.00064 0.00134
Lu36 -0.00026 0.00014 -0.00087
Lu37 -0.00237 0.00078 0.00194
Lu38 0.00016 0.00092 -0.00042
Lu39 0.00044 -0.00014 0.00017
Lu40 0.00169 -0.00217 0.00144
Lu41 -0.00290 0.00106 -0.00242
Lu42 0.00061 0.00041 -0.00080
Lu43 0.00175 -0.01339 0.01141
Lu44 -0.00075 -0.00124 0.00019
Lu45 0.00020 -0.00017 0.00087
Lu46 -0.00012 0.00037 0.00020
Lu47 -0.00071 0.00021 -0.00044
Lu48 -0.00106 -0.00163 0.00233
Au1 -0.00392 -0.00513 -0.00563
Au2 -0.00190 -0.00021 -0.00037
Au3 -0.00003 0.00036 0.00075
Au4 0.00076 -0.00004 -0.00465
Au5 0.00086 0.00106 0.00036
Au6 0.00024 -0.00126 0.00018
Au7 0.00670 0.00942 0.02922
Au8 -0.00066 -0.00114 0.00281

Lu22 moved by 0.00452 0.00573 -0.01310; energy -847291.923999
Ge1 -0.00050 0.00109 -0.00060
Ge2 0.00098 0.00077 -0.00011
Ge3 0.00010 0.00028 0.00071
Ge4 0.00049 0.00064 -0.00086
Ge5 0.00008 -0.00045 -0.00035
Ge6 0.00023 0.00141 0.00114
Ge7 0.00008 -0.00035 0.00012
Ge8 0.00028 0.00012 -0.00096
Lu1 -0.00065 -0.00063 -0.00043
Lu2 -0.00405 0.00019 -0.00544
Lu3 -0.00054 -0.00016 0.00004
Lu4 0.00066 -0.00264 -0.00114
Lu5 0.00003 0.00012 -0.00010
Lu6 -0.00086 0.00000 -0.00059
Lu7 0.00051 0.00022 -0.00033
Lu8 0.00053 0.00067 -0.00006
Lu9 0.00816 -0.00117 -0.00290
Lu10 -0.00032 0.00025 0.00018
Lu11 -0.00022 -0.00023 0.00074
Lu12 -0.00222 0.00773 -0.00270
Lu13 0.00042 0.00018 -0.00093
Lu14 -0.00045 0.00183 -0.00037
Lu15 0.00079 -0.00011 -0.00018
Lu16 -0.00007 0.00032 -0.00154
Lu17 -0.00054 -0.00085 -0.00109
Lu18 0.00048 -0.00300 -0.00500
Lu19 0.00034 -0.00058 0.00005
Lu20 -0.00221 0.00060 -0.00094
Lu21 0.00100 -0.00040 -0.00138
Lu22 -0.01563 -0.02204 0.06676
Lu23 -0.00065 0.00008 0.00024
Lu24 -0.00015 0.00041 -0.00061
Lu25 0.00140 0.00114 0.00307
Lu26 0.00068 -0.00096 0.00051
Lu27 0.01342 0.00287 -0.00989
Lu28 -0.00027 -0.00009 -0.00081
Lu29 -0.00019 -0.00066 0.00079
Lu30 0.00025 -0.00148 -0.00078
Lu31 0.00051 0.00137 -0.00072
Lu32 0.00004 0.00013 0.00075
Lu33 0.00045 0.00067 0.00059
Lu34 0.00031 -0.00050 0.00081
Lu35 0.00040 -0.00046 -0.00021
Lu36 0.00006 -0.00006 -0.00005
Lu37 0.00188 -0.00137 -0.00171
Lu38 0.00015 0.00082 0.00037
Lu39 0.00066 0.00041 0.00113
Lu40 -0.00182 0.00172 -0.00226
Lu41 0.00004 0.00209 0.00331
Lu42 -0.00084 0.00044 0.00056
Lu43 -0.00176 0.01309 -0.01092
Lu44 -0.00010 0.00009 -0.00059
Lu45 -0.00050 0.00013 -0.00007
Lu46 -0.00078 -0.00080 0.00045
Lu47 0.00022 0.00015 -0.00002
Lu48 0.00188 0.00262 -0.00512
Au1 0.00370 0.00451 0.00438
Au2 0.00106 0.00015 0.00033
Au3 0.00000 0.00017 0.00027
Au4 0.00097 0.00074 0.00495
Au5 -0.00084 -0.00118 -0.00248
Au6 0.00018 0.00112 0.00100
Au7 -0.00745 -0.01123 -0.02807
Au8 0.00022 0.00005 -0.00094

Lu23 moved by 0.01500 0.00000 0.00000; energy -847291.923882
Ge1 0.01074 0.01356 -0.00993
Ge2 0.00166 -0.00056 0.00088
Ge3 0.00041 -0.00142 0.00055
Ge4 0.00153 0.00392 -0.00676
Ge5 0.00136 0.00172 0.00111
Ge6 0.00093 0.00129 0.00107
Ge7 -0.00026 -0.00053 -0.00029
Ge8 0.00080 0.00030 -0.00079
Lu1 0.00034 0.00068 0.00032
Lu2 0.00041 -0.00050 0.00071
Lu3 -0.00102 -0.00017 -0.00018
Lu4 0.00293 -0.00466 0.00356
Lu5 0.00161 -0.00040 0.00091
Lu6 0.00155 -0.00190 0.00245
Lu7 0.00069 -0.00023 -0.00011
Lu8 0.00080 0.00068 -0.00035
Lu9 0.00113 -0.00009 -0.00013
Lu10 -0.00017 0.00002 0.00101
Lu11 0.00129 -0.00083 -0.00352
Lu12 -0.00157 -0.00132 0.00415
Lu13 0.00194 0.00147 -0.00213
Lu14 0.00068 0.00183 -0.00156
Lu15 0.00089 0.00036 0.00020
Lu16 0.00593 0.00114 0.00232
Lu17 0.01831 -0.00077 0.00342
Lu18 -0.00069 0.00086 0.00033
Lu19 0.00046 -0.00050 -0.00032
Lu20 -0.00080 0.00157 -0.00050
Lu21 0.00063 0.00023 0.00001
Lu22 -0.00016 -0.00034 -0.00160
Lu23 -0.08257 -0.00295 0.01901
Lu24 -0.00155 0.00277 0.00173
Lu25 0.00309 -0.00200 -0.00094
Lu26 0.00070 -0.00040 -0.00014
Lu27 -0.00032 0.00015 0.00119
Lu28 -0.00071 -0.00119 -0.00001
Lu29 0.00087 -0.00068 -0.00048
Lu30 0.00019 -0.00021 -0.00019
Lu31 -0.00032 0.00063 -0.00015
Lu32 -0.00016 0.00065 -0.00009
Lu33 0.00511 -0.00186 -0.00972
Lu34 0.00032 -0.00102 0.00395
Lu35 0.00021 -0.00020 0.00020
Lu36 -0.00014 0.00027 -0.00041
Lu37 -0.00011 0.00099 -0.00001
Lu38 0.00002 0.00070 0.00025
Lu39 0.00037 0.00011 0.00118
Lu40 0.00022 -0.00023 -0.00047
Lu41 -0.00113 0.00089 0.00098
Lu42 0.00017 0.00032 -0.00029
Lu43 0.00022 -0.00046 0.00061
Lu44 0.02217 -0.00896 -0.00966
Lu45 0.00045 0.00009 -0.00004
Lu46 0.00037 -0.00050 -0.00017
Lu47 -0.00062 -0.00089 -0.00029
Lu48 -0.00057 0.00163 -0.00208
Au1 0.00044 -0.00047 -0.00110
Au2 -0.00022 0.00006 0.00040
Au3 -0.00020 0.00094 0.00135
Au4 0.00046 0.00035 0.00051
Au5 0.00002 0.00011 -0.00072
Au6 0.00065 -0.00019 -0.00021
Au7 -0.00067 -0.00218 -0.00020
Au8 0.00085 -0.00169 0.00121

Lu23 moved by -0.01500 0.00000 0.00000; energy -847291.923984
Ge1 -0.01078 -0.01110 0.01020
Ge2 -0.00106 0.00026 0.00100
Ge3 -0.00103 0.00092 -0.00044
Ge4 -0.00105 -0.00240 0.00560
Ge5 -0.00093 -0.00184 -0.00017
Ge6 0.00030 0.00158 0.00129
Ge7 -0.00028 -0.00045 -0.00064
Ge8 0.00004 -0.00058 -0.00078
Lu1 -0.00181 -0.00092 -0.00027
Lu2 0.00066 -0.00105 0.00036
Lu3 -0.00004 0.00025 -0.00013
Lu4 -0.00278 0.00317 -0.00477
Lu5 -0.00084 0.00181 0.00010
Lu6 -0.00136 0.00057 -0.00316
Lu7 -0.00072 0.00022 -0.00077
Lu8 0.00045 -0.00010 -0.00024
Lu9 0.00103 0.00024 0.00035
Lu10 -0.00071 0.00024 -0.00006
Lu11 -0.00167 0.00031 0.00541
Lu12 0.00278 0.00399 -0.00346
Lu13 -0.00276 -0.00207 0.00140
Lu14 -0.00137 -0.00010 0.00087
Lu15 -0.00062 -0.00023 -0.00032
Lu16 -0.00703 -0.00205 -0.00422
Lu17 -0.01742 -0.00073 -0.00479
Lu18 -0.00086 0.00026 -0.00019
Lu19 0.00078 -0.00045 -0.00005
Lu20 -0.00013 -0.00029 -0.00078
Lu21 0.00077 -0.00030 -0.00165
Lu22 -0.00048 0.00049 -0.00203
Lu23 0.08176 0.00187 -0.01835
Lu24 0.00161 -0.00167 -0.00165
Lu25 -0.00044 0.00019 0.00200
Lu26 0.00036 -0.00050 0.00006
Lu27 -0.00020 -0.00029 0.00033
Lu28 -0.00133 -0.00016 -0.00064
Lu29 -0.00069 0.00047 0.00170
Lu30 -0.00125 -0.00178 -0.00105
Lu31 0.00034 0.00098 -0.00035
Lu32 -0.00060 0.00006 0.00059
Lu33 -0.00382 0.00285 0.00950
Lu34 0.00094 -0.00110 -0.00023
Lu35 -0.00004 -0.00092 0.00093
Lu36 -0.00006 -0.00018 -0.00051
Lu37 -0.00034 -0.00161 0.00023
Lu38 0.00029 0.00103 -0.00030
Lu39 0.00074 0.00015 0.00010
Lu40 -0.00035 -0.00021 -0.00033
Lu41 -0.00161 0.00231 -0.00013
Lu42 -0.00040 0.00053 0.00006
Lu43 -0.00013 -0.00037 0.00015
Lu44 -0.02372 0.00806 0.00963
Lu45 -0.00075 -0.00011 0.00086
Lu46 -0.00123 0.00009 0.00080
Lu47 0.00012 0.00123 -0.00016
Lu48 0.00159 -0.00047 -0.00091
Au1 -0.00074 -0.00026 -0.00004
Au2 -0.00060 -0.00011 -0.00045
Au3 0.00016 -0.00041 -0.00033
Au4 0.00127 0.00033 -0.00020
Au5 0.00004 -0.00018 -0.00139
Au6 -0.00025 0.00006 0.00134
Au7 -0.00044 -0.00015 0.00047
Au8 -0.00128 0.00061 0.00064

Lu23 moved by -0.00373 0.01453 0.00000; energy -847291.924029
Ge1 0.01067 0.01416 -0.01002
Ge2 0.00069 -0.00017 0.00059
Ge3 -0.00088 -0.00013 0.00003
Ge4 0.00227 0.00296 -0.00710
Ge5 0.00183 0.00120 0.00107
Ge6 0.00046 0.00173 0.00098
Ge7 -0.00015 -0.00060 -0.00015
Ge8 0.00032 0.00008 -0.00064
Lu1 -0.00049 0.00000 0.00009
Lu2 0.00062 -0.00082 0.00023
Lu3 -0.00018 0.00019 0.00002
Lu4 -0.00678 0.01391 -0.00648
Lu5 -0.00064 0.00144 -0.00011
Lu6 0.00178 0.00158 0.00322
Lu7 -0.00048 0.00024 -0.00068
Lu8 0.00089 0.00054 0.00010
Lu9 0.00109 -0.00024 -0.00032
Lu10 -0.00044 0.00021 -0.00013
Lu11 -0.00092 0.00053 0.00279
Lu12 -0.00225 0.00566 -0.00889
Lu13 -0.00051 -0.00043 -0.00021
Lu14 -0.00046 0.00044 -0.00019
Lu15 0.00031 0.00010 0.00021
Lu16 -0.00093 0.00021 -0.00068
Lu17 -0.00300 0.00022 -0.00132
Lu18 -0.00079 0.00044 -0.00008
Lu19 0.00081 -0.00050 -0.00039
Lu20 -0.00062 -0.00011 -0.00046
Lu21 0.00093 -0.00011 -0.00087
Lu22 -0.00072 0.00060 -0.00216
Lu23 0.01758 -0.07000 0.01395
Lu24 0.00194 -0.00108 -0.00129
Lu25 -0.00503 0.01232 0.00664
Lu26 0.00008 -0.00036 0.00001
Lu27 0.00001 -0.00030 0.00055
Lu28 -0.00157 -0.00097 -0.00074
Lu29 -0.00075 0.00063 0.00166
Lu30 -0.00131 0.00049 0.00005
Lu31 0.00083 0.00143 0.00009
Lu32 -0.00018 0.00044 0.00006
Lu33 -0.00153 -0.00135 0.00398
Lu34 0.00104 -0.00161 -0.00223
Lu35 -0.00040 -0.00042 0.00089
Lu36 -0.00062 -0.00018 -0.00068
Lu37 -0.00087 0.00716 0.00382
Lu38 0.00045 0.00122 0.00029
Lu39 0.00135 0.00112 -0.00120
Lu40 0.00038 0.00254 -0.00184
Lu41 -0.00130 -0.00019 -0.00019
Lu42 -0.00035 0.00041 0.00032
Lu43 -0.00006 -0.00054 0.00056
Lu44 -0.00939 0.00171 0.00626
Lu45 -0.00002 0.00035 0.00008
Lu46 -0.00113 0.00010 0.00094
Lu47 -0.00081 -0.00025 -0.00025
Lu48 0.00185 0.00026 -0.00058
Au1 -0.00044 -0.00039 -0.00039
Au2 -0.00052 0.00046 0.00025
Au3 0.00044 0.00025 0.00091
Au4 0.00091 0.00028 -0.00004
Au5 -0.00016 0.00027 -0.00125
Au6 0.00033 0.00077 0.00008
Au7 -0.00095 0.00180 0.00036
Au8 -0.00224 0.00031 0.00054

Lu23 moved by 0.00373 -0.01453 0.00000; energy -847291.923985
Ge1 -0.01053 -0.01191 0.01035
Ge2 -0.00003 -0.00014 0.00131
Ge3 0.00027 -0.00034 0.00008
Ge4 -0.00184 -0.00138 0.00592
Ge5 -0.00143 -0.00131 -0.00013
Ge6 0.00076 0.00114 0.00138
Ge7 -0.00038 -0.00039 -0.00077
Ge8 0.00051 -0.00035 -0.00092
Lu1 -0.00098 -0.00025 -0.00007
Lu2 0.00045 -0.00073 0.00084
Lu3 -0.00087 -0.00013 -0.00035
Lu4 0.00721 -0.01597 0.00555
Lu5 0.00141 -0.00002 0.00112
Lu6 -0.00156 -0.00291 -0.00390
Lu7 0.00045 -0.00024 -0.00017
Lu8 0.00036 0.00005 -0.00071
Lu9 0.00106 0.00041 0.00055
Lu10 -0.00045 0.00005 0.00109
Lu11 0.00046 -0.00107 -0.00092
Lu12 0.00337 -0.00291 0.00936
Lu13 -0.00031 -0.00016 -0.00055
Lu14 -0.00024 0.00132 -0.00047
Lu15 -0.00006 0.00003 -0.00032
Lu16 0.00016 -0.00107 -0.00102
Lu17 0.00305 -0.00171 -0.00009
Lu18 -0.00074 0.00068 0.00021
Lu19 0.00044 -0.00044 0.00001
Lu20 -0.00032 0.00139 -0.00083
Lu21 0.00047 0.00006 -0.00076
Lu22 0.00008 -0.00043 -0.00149
Lu23 -0.01851 0.06927 -0.01332
Lu24 -0.00190 0.00217 0.00135
Lu25 0.00746 -0.01337 -0.00550
Lu26 0.00096 -0.00055 -0.00009
Lu27 -0.00055 0.00015 0.00097
Lu28 -0.00049 -0.00039 0.00010
Lu29 0.00092 -0.00085 -0.00044
Lu30 0.00031 -0.00250 -0.00132
Lu31 -0.00082 0.00020 -0.00057
Lu32 -0.00057 0.00028 0.00044
Lu33 0.00278 0.00240 -0.00399
Lu34 0.00024 -0.00045 0.00596
Lu35 0.00058 -0.00070 0.00024
Lu36 0.00043 0.00027 -0.00023
Lu37 0.00037 -0.00807 -0.00378
Lu38 -0.00015 0.00052 -0.00034
Lu39 -0.00024 -0.00086 0.00246
Lu40 -0.00052 -0.00300 0.00105
Lu41 -0.00143 0.00342 0.00103
Lu42 0.00012 0.00044 -0.00056
Lu43 0.00016 -0.00029 0.00022
Lu44 0.00846 -0.00294 -0.00664
Lu45 -0.00027 -0.00037 0.00075
Lu46 0.00024 -0.00052 -0.00029
Lu47 0.00031 0.00061 -0.00022
Lu48 -0.00080 0.00094 -0.00240
Au1 0.00014 -0.00034 -0.00073
Au2 -0.00030 -0.00052 -0.00030
Au3 -0.00046 0.00026 0.00010
Au4 0.00082 0.00040 0.00036
Au5 0.00021 -0.00034 -0.00086
Au6 0.00009 -0.00090 0.00105
Au7 -0.00012 -0.00420 -0.00009
Au8 0.00179 -0.00140 0.00130

Lu23 moved by -0.00452 -0.00573 0.01310; energy -847291.923811
Ge1 -0.01588 -0.01859 0.01665
Ge2 -0.00018 0.00001 0.00148
Ge3 0.00038 -0.00002 0.00054
Ge4 -0.00626 -0.00857 0.02793
Ge5 -0.00021 0.00025 0.00025
Ge6 0.00072 0.00153 0.00132
Ge7 -0.00021 -0.00041 -0.00068
Ge8 0.00033 -0.00002 -0.00033
Lu1 -0.00140 -0.00076 -0.00013
Lu2 0.00054 -0.00070 0.00070
Lu3 -0.00103 0.00110 0.00016
Lu4 0.00512 -0.01119 0.00178
Lu5 0.00056 0.00056 0.00043
Lu6 -0.00191 -0.00262 -0.00376
Lu7 0.00058 -0.00059 -0.00087
Lu8 -0.00007 -0.00060 0.00037
Lu9 0.00121 0.00043 0.00039
Lu10 -0.00062 0.00021 0.00033
Lu11 0.00336 -0.00003 0.00300
Lu12 0.00467 -0.00363 0.01031
Lu13 -0.00152 -0.00052 0.00048
Lu14 -0.00187 0.00029 0.00176
Lu15 0.00014 0.00067 -0.00005
Lu16 0.00038 -0.00041 0.00250
Lu17 -0.00736 -0.00116 -0.00024
Lu18 -0.00093 0.00063 0.00026
Lu19 0.00037 -0.00059 -0.00023
Lu20 -0.00026 0.00117 -0.00004
Lu21 0.00083 0.00007 -0.00060
Lu22 -0.00003 -0.00034 -0.00184
Lu23 0.04140 0.04436 -0.08228
Lu24 0.00128 -0.00038 -0.00038
Lu25 0.00291 -0.00615 0.00058
Lu26 0.00066 -0.00069 0.00020
Lu27 -0.00014 -0.00046 0.00042
Lu28 -0.00085 -0.00022 0.00034
Lu29 -0.00033 -0.00005 0.00079
Lu30 -0.00250 -0.00492 -0.00128
Lu31 -0.00036 0.00160 -0.00039
Lu32 0.00031 0.00079 -0.00048
Lu33 -0.00484 0.00362 0.00949
Lu34 0.00067 0.00222 0.00375
Lu35 0.00050 -0.00076 0.00043
Lu36 0.00032 0.00006 -0.00039
Lu37 -0.00044 -0.00031 0.00422
Lu38 0.00074 0.00132 -0.00001
Lu39 -0.00004 -0.00131 0.00331
Lu40 -0.00055 -0.00144 0.00074
Lu41 -0.00127 0.00320 0.00031
Lu42 -0.00049 0.00063 0.00020
Lu43 0.00075 -0.00057 0.00049
Lu44 -0.01392 0.00548 0.00252
Lu45 -0.00110 -0.00106 0.00079
Lu46 -0.00071 -0.00053 -0.00003
Lu47 -0.00010 0.00064 0.00019
Lu48 0.00040 0.00058 -0.00234
Au1 -0.00017 -0.00019 -0.00065
Au2 -0.00043 -0.00027 0.00017
Au3 -0.00006 0.00000 0.00062
Au4 0.00101 0.00032 0.00001
Au5 0.00007 -0.00002 -0.00123
Au6 -0.00090 -0.00106 -0.00303
Au7 -0.00066 -0.00091 -0.00017
Au8 -0.00060 0.00034 0.00121

Lu23 moved by 0.00452 0.00573 -0.01310; energy -847291.923758
Ge1 0.01671 0.02191 -0.01694
Ge2 0.00085 -0.00034 0.00042
Ge3 -0.00096 -0.00048 -0.00042
Ge4 0.00628 0.00956 -0.02726
Ge5 0.00062 -0.00034 0.00071
Ge6 0.00051 0.00135 0.00103
Ge7 -0.00032 -0.00059 -0.00024
Ge8 0.00051 -0.00026 -0.00124
Lu1 -0.00011 0.00051 0.00018
Lu2 0.00052 -0.00084 0.00035
Lu3 -0.00002 -0.00104 -0.00048
Lu4 -0.00482 0.00956 -0.00305
Lu5 0.00019 0.00086 0.00056
Lu6 0.00202 0.00118 0.00305
Lu7 -0.00062 0.00058 0.00001
Lu8 0.00130 0.00117 -0.00093
Lu9 0.00094 -0.00028 -0.00017
Lu10 -0.00026 0.00006 0.00059
Lu11 -0.00370 -0.00049 -0.00105
Lu12 -0.00364 0.00652 -0.00999
Lu13 0.00072 -0.00006 -0.00125
Lu14 0.00115 0.00145 -0.00240
Lu15 0.00012 -0.00055 -0.00007
Lu16 -0.00119 -0.00047 -0.00418
Lu17 0.00746 -0.00039 -0.00113
Lu18 -0.00060 0.00049 -0.00012
Lu19 0.00087 -0.00035 -0.00014
Lu20 -0.00066 0.00009 -0.00124
Lu21 0.00057 -0.00013 -0.00106
Lu22 -0.00060 0.00051 -0.00178
Lu23 -0.04268 -0.04548 0.08228
Lu24 -0.00120 0.00145 0.00042
Lu25 -0.00028 0.00433 0.00049
Lu26 0.00038 -0.00020 -0.00027
Lu27 -0.00038 0.00032 0.00110
Lu28 -0.00121 -0.00114 -0.00098
Lu29 0.00050 -0.00017 0.00042
Lu30 0.00135 0.00277 0.00002
Lu31 0.00037 0.00004 -0.00008
Lu32 -0.00108 -0.00009 0.00097
Lu33 0.00634 -0.00266 -0.00990
Lu34 0.00059 -0.00423 0.00007
Lu35 -0.00031 -0.00035 0.00069
Lu36 -0.00053 0.00002 -0.00054
Lu37 -0.00004 -0.00033 -0.00394
Lu38 -0.00044 0.00041 -0.00005
Lu39 0.00116 0.00154 -0.00198
Lu40 0.00043 0.00101 -0.00156
Lu41 -0.00146 -0.00004 0.00054
Lu42 0.00027 0.00022 -0.00044
Lu43 -0.00066 -0.00026 0.00028
Lu44 0.01299 -0.00652 -0.00302
Lu45 0.00082 0.00105 0.00004
Lu46 -0.00017 0.00011 0.00068
Lu47 -0.00042 -0.00030 -0.00066
Lu48 0.00060 0.00065 -0.00069
Au1 -0.00013 -0.00053 -0.00049
Au2 -0.00039 0.00024 -0.00024
Au3 0.00002 0.00050 0.00039
Au4 0.00071 0.00036 0.00030
Au5 0.00000 -0.00005 -0.00089
Au6 0.00132 0.00097 0.00420
Au7 -0.00046 -0.00139 0.00044
Au8 0.00016 -0.00144 0.00062

Lu24 moved by 0.01500 0.00000 0.00000; energy -847291.923856
Ge1 0.00098 -0.00007 0.00044
Ge2 0.00073 0.00275 0.00206
Ge3 0.00375 -0.00142 -0.00083
Ge4 0.00019 0.00069 -0.00016
Ge5 0.00293 -0.00131 0.00045
Ge6 0.00089 0.00147 0.00133
Ge7 -0.00039 -0.00064 -0.00063
Ge8 0.00048 -0.00026 -0.00121
Lu1 0.01324 0.00378 0.00406
Lu2 0.00076 -0.00084 0.00040
Lu3 -0.00030 -0.00043 -0.00006
Lu4 0.00549 -0.00226 -0.01076
Lu5 0.00081 0.00106 -0.00021
Lu6 -0.00062 0.00001 0.00011
Lu7 0.00058 0.00037 0.00008
Lu8 0.00046 -0.00022 -0.00077
Lu9 0.00224 0.00098 0.00103
Lu10 -0.00112 0.00036 0.00061
Lu11 -0.00082 -0.00031 0.00034
Lu12 0.00058 0.00138 0.00043
Lu13 -0.00065 -0.00084 -0.00027
Lu14 -0.00006 0.00077 -0.00010
Lu15 0.00038 -0.00029 -0.00029
Lu16 -0.00034 0.00004 -0.00054
Lu17 0.00075 0.00017 0.00006
Lu18 -0.00077 0.00056 0.00017
Lu19 0.00071 -0.00047 -0.00051
Lu20 -0.00185 -0.00220 0.00189
Lu21 0.00089 0.00044 -0.00013
Lu22 0.00026 -0.00158 -0.00212
Lu23 -0.00192 0.00133 0.00183
Lu24 -0.08545 -0.00535 0.01267
Lu25 0.00003 0.00175 -0.00102
Lu26 0.00022 -0.00168 0.00132
Lu27 -0.00039 0.00178 0.00236
Lu28 -0.00121 -0.00145 -0.00055
Lu29 0.00007 -0.00001 0.00154
Lu30 0.00040 -0.00107 -0.00137
Lu31 -0.00006 0.00078 -0.00071
Lu32 0.00005 0.00043 0.00081
Lu33 0.00539 -0.00647 0.00542
Lu34 0.00058 -0.00092 0.00174
Lu35 -0.00013 -0.00026 0.00072
Lu36 0.01865 -0.00459 -0.01017
Lu37 0.01415 -0.00462 0.00587
Lu38 0.00014 0.00103 0.00014
Lu39 0.00052 0.00012 0.00026
Lu40 0.00181 -0.00194 -0.00161
Lu41 -0.00047 0.00283 -0.00091
Lu42 -0.00014 0.00066 -0.00104
Lu43 -0.00023 -0.00061 -0.00318
Lu44 -0.00024 -0.00036 -0.00092
Lu45 -0.00017 0.00011 -0.00005
Lu46 0.00211 -0.00238 0.00320
Lu47 -0.00214 0.00251 -0.00156
Lu48 0.00079 0.00048 -0.00162
Au1 -0.00007 0.00021 -0.00038
Au2 0.00052 -0.00136 -0.00048
Au3 -0.00013 0.00035 0.00101
Au4 0.00085 0.00025 -0.00001
Au5 0.00023 0.00036 -0.00592
Au6 0.00104 -0.00095 0.00109
Au7 0.01499 0.01801 -0.00511
Au8 0.00005 -0.00068 0.00178

Lu24 moved by -0.01500 0.00000 0.00000; energy -847291.923954
Ge1 -0.00114 0.00213 0.00013
Ge2 -0.00012 -0.00308 -0.00016
Ge3 -0.00432 0.00094 0.00097
Ge4 0.00023 0.00082 -0.00098
Ge5 -0.00247 0.00116 0.00052
Ge6 0.00034 0.00139 0.00104
Ge7 -0.00014 -0.00035 -0.00029
Ge8 0.00037 -0.00002 -0.00034
Lu1 -0.01422 -0.00394 -0.00376
Lu2 0.00031 -0.00069 0.00067
Lu3 -0.00074 0.00049 -0.00027
Lu4 -0.00545 0.00082 0.00982
Lu5 -0.00004 0.00035 0.00120
Lu6 0.00071 -0.00147 -0.00086
Lu7 -0.00061 -0.00039 -0.00095
Lu8 0.00077 0.00081 0.00015
Lu9 -0.00008 -0.00080 -0.00081
Lu10 0.00022 -0.00010 0.00031
Lu11 0.00036 -0.00023 0.00145
Lu12 0.00061 0.00131 0.00023
Lu13 -0.00021 0.00024 -0.00047
Lu14 -0.00062 0.00098 -0.00054
Lu15 -0.00012 0.00040 0.00018
Lu16 -0.00046 -0.00096 -0.00111
Lu17 -0.00072 -0.00167 -0.00143
Lu18 -0.00075 0.00056 -0.00004
Lu19 0.00051 -0.00047 0.00012
Lu20 0.00089 0.00353 -0.00326
Lu21 0.00051 -0.00051 -0.00149
Lu22 -0.00094 0.00169 -0.00154
Lu23 0.00123 -0.00183 -0.00130
Lu24 0.08587 0.00725 -0.01305
Lu25 0.00261 -0.00348 0.00209
Lu26 0.00082 0.00078 -0.00141
Lu27 -0.00013 -0.00196 -0.00083
Lu28 -0.00087 0.00010 -0.00008
Lu29 0.00009 -0.00021 -0.00033
Lu30 -0.00140 -0.00089 0.00007
Lu31 0.00007 0.00085 0.00024
Lu32 -0.00080 0.00029 -0.00032
Lu33 -0.00404 0.00749 -0.00550
Lu34 0.00070 -0.00122 0.00191
Lu35 0.00032 -0.00083 0.00041
Lu36 -0.01833 0.00446 0.00891
Lu37 -0.01537 0.00407 -0.00574
Lu38 0.00016 0.00072 -0.00020
Lu39 0.00058 0.00014 0.00101
Lu40 -0.00202 0.00153 0.00083
Lu41 -0.00228 0.00033 0.00176
Lu42 -0.00012 0.00020 0.00081
Lu43 0.00030 -0.00022 0.00399
Lu44 -0.00059 -0.00080 0.00050
Lu45 -0.00015 -0.00013 0.00088
Lu46 -0.00292 0.00197 -0.00260
Lu47 0.00163 -0.00210 0.00107
Lu48 0.00020 0.00072 -0.00138
Au1 -0.00023 -0.00094 -0.00075
Au2 -0.00135 0.00130 0.00042
Au3 0.00010 0.00017 0.00001
Au4 0.00088 0.00045 0.00032
Au5 -0.00010 -0.00039 0.00389
Au6 -0.00063 0.00084 0.00006
Au7 -0.01646 -0.02117 0.00578
Au8 -0.00050 -0.00041 0.00005

Lu24 moved by -0.00373 0.01453 0.00000; energy -847291.923932
Ge1 -0.00197 0.00375 0.00023
Ge2 0.00323 0.00129 0.00213
Ge3 -0.00242 0.00325 -0.00087
Ge4 0.00022 0.00079 -0.00092
Ge5 -0.00104 0.00048 0.00054
Ge6 0.00047 0.00117 0.00137
Ge7 -0.00054 -0.00043 -0.00071
Ge8 0.00043 -0.00008 -0.00033
Lu1 -0.00028 0.00072 0.00073
Lu2 0.00078 -0.00068 0.00066
Lu3 -0.00068 0.00018 -0.00038
Lu4 -0.00200 -0.00266 0.00177
Lu5 0.00065 0.00109 -0.00009
Lu6 -0.00058 0.00016 -0.00130
Lu7 0.00028 0.00095 0.00018
Lu8 0.00039 0.00070 0.00023
Lu9 0.00122 0.00025 0.00025
Lu10 -0.00027 -0.00057 0.00001
Lu11 -0.00004 -0.00065 0.00100
Lu12 0.00122 0.00245 0.00120
Lu13 -0.00012 -0.00037 -0.00020
Lu14 -0.00057 0.00092 -0.00051
Lu15 -0.00020 0.00020 0.00015
Lu16 -0.00078 -0.00083 -0.00072
Lu17 -0.00020 0.01286 0.00374
Lu18 -0.00084 0.00080 0.00007
Lu19 0.00010 -0.00053 -0.00007
Lu20 -0.00320 0.00622 -0.01172
Lu21 0.00070 0.00012 -0.00132
Lu22 -0.00234 0.00012 -0.00240
Lu23 0.00221 -0.00169 -0.00089
Lu24 0.01554 -0.08001 0.01487
Lu25 0.00221 0.00042 -0.00051
Lu26 0.00073 -0.00026 -0.00083
Lu27 -0.00053 -0.00064 -0.00336
Lu28 -0.00063 -0.00062 -0.00120
Lu29 -0.00006 -0.00025 0.00158
Lu30 0.00019 -0.00138 -0.00037
Lu31 0.00018 0.00083 -0.00030
Lu32 -0.00085 0.00043 -0.00045
Lu33 -0.00853 0.01702 -0.00894
Lu34 0.00093 -0.00118 0.00171
Lu35 -0.00006 -0.00060 0.00038
Lu36 -0.00743 0.00280 0.00513
Lu37 -0.00267 0.00068 -0.00074
Lu38 0.00021 0.00090 -0.00024
Lu39 0.00048 0.00031 0.00077
Lu40 -0.00706 0.01095 0.00466
Lu41 0.00111 0.00099 -0.00116
Lu42 -0.00079 -0.00009 0.00122
Lu43 0.00165 -0.00022 0.00175
Lu44 -0.00104 -0.00077 -0.00070
Lu45 0.00021 0.00040 0.00096
Lu46 -0.00266 0.00185 0.00317
Lu47 0.00157 -0.00093 0.00117
Lu48 0.00022 0.00081 -0.00158
Au1 0.00025 -0.00002 -0.00042
Au2 -0.00208 0.00104 0.00064
Au3 0.00020 0.00013 0.00047
Au4 0.00100 0.00027 0.00005
Au5 0.00035 -0.00041 -0.00593
Au6 -0.00066 0.00058 0.00019
Au7 0.01461 0.01747 -0.00539
Au8 -0.00041 -0.00048 0.00151

Lu24 moved by 0.00373 -0.01453 0.00000; energy -847291.923932
Ge1 0.00175 -0.00162 0.00036
Ge2 -0.00259 -0.00164 -0.00024
Ge3 0.00181 -0.00370 0.00101
Ge4 0.00020 0.00072 -0.00022
Ge5 0.00142 -0.00060 0.00041
Ge6 0.00076 0.00169 0.00100
Ge7 0.00000 -0.00056 -0.00021
Ge8 0.00043 -0.00019 -0.00123
Lu1 -0.00118 -0.00110 -0.00067
Lu2 0.00029 -0.00086 0.00040
Lu3 -0.00037 -0.00013 0.00005
Lu4 0.00221 0.00113 -0.00307
Lu5 0.00012 0.00032 0.00107
Lu6 0.00066 -0.00163 0.00054
Lu7 -0.00032 -0.00096 -0.00104
Lu8 0.00087 -0.00009 -0.00084
Lu9 0.00094 -0.00009 -0.00003
Lu10 -0.00061 0.00081 0.00091
Lu11 -0.00039 0.00010 0.00080
Lu12 0.00000 0.00023 -0.00054
Lu13 -0.00074 -0.00028 -0.00052
Lu14 -0.00011 0.00083 -0.00015
Lu15 0.00046 -0.00007 -0.00024
Lu16 0.00002 -0.00007 -0.00097
Lu17 0.00032 -0.01388 -0.00489
Lu18 -0.00069 0.00031 0.00006
Lu19 0.00114 -0.00040 -0.00031
Lu20 0.00235 -0.00506 0.01071
Lu21 0.00071 -0.00018 -0.00031
Lu22 0.00169 -0.00001 -0.00126
Lu23 -0.00287 0.00124 0.00138
Lu24 -0.01475 0.08157 -0.01526
Lu25 0.00043 -0.00219 0.00159
Lu26 0.00033 -0.00066 0.00075
Lu27 0.00001 0.00049 0.00494
Lu28 -0.00144 -0.00072 0.00055
Lu29 0.00023 0.00002 -0.00037
Lu30 -0.00116 -0.00057 -0.00092
Lu31 -0.00016 0.00080 -0.00017
Lu32 0.00009 0.00028 0.00093
Lu33 0.00947 -0.01551 0.00855
Lu34 0.00035 -0.00096 0.00194
Lu35 0.00024 -0.00051 0.00076
Lu36 0.00716 -0.00267 -0.00606
Lu37 0.00224 -0.00134 0.00100
Lu38 0.00010 0.00086 0.00015
Lu39 0.00062 -0.00005 0.00053
Lu40 0.00714 -0.01205 -0.00556
Lu41 -0.00382 0.00219 0.00199
Lu42 0.00057 0.00094 -0.00145
Lu43 -0.00159 -0.00062 -0.00099
Lu44 0.00021 -0.00040 0.00029
Lu45 -0.00053 -0.00044 -0.00013
Lu46 0.00175 -0.00218 -0.00256
Lu47 -0.00212 0.00130 -0.00162
Lu48 0.00076 0.00040 -0.00143
Au1 -0.00054 -0.00071 -0.00071
Au2 0.00127 -0.00111 -0.00072
Au3 -0.00023 0.00039 0.00055
Au4 0.00073 0.00043 0.00026
Au5 -0.00025 0.00039 0.00388
Au6 0.00108 -0.00072 0.00097
Au7 -0.01639 -0.02031 0.00603
Au8 -0.00004 -0.00062 0.00032

Lu24 moved by -0.00452 -0.00573 0.01310; energy -847291.923882
Ge1 -0.00045 0.00056 -0.00024
Ge2 -0.00102 -0.00184 -0.00078
Ge3 -0.00229 -0.00285 -0.00135
Ge4 0.00001 0.00079 -0.00078
Ge5 -0.00007 -0.00028 -0.00015
Ge6 0.00057 0.00172 0.00115
Ge7 0.00025 0.00002 -0.00014
Ge8 0.00046 -0.00007 -0.00099
Lu1 0.00274 0.00107 0.00190
Lu2 0.00048 -0.00093 0.00042
Lu3 -0.00057 0.00013 -0.00051
Lu4 -0.00983 0.00222 0.01281
Lu5 0.00016 0.00088 0.00165
Lu6 0.00113 -0.00167 -0.00014
Lu7 -0.00006 0.00000 -0.00035
Lu8 0.00024 0.00083 0.00019
Lu9 0.00016 -0.00017 -0.00029
Lu10 0.00019 0.00003 0.00068
Lu11 -0.00029 0.00038 0.00125
Lu12 0.00059 0.00067 0.00006
Lu13 -0.00036 -0.00033 0.00010
Lu14 -0.00054 0.00116 0.00005
Lu15 0.00010 0.00004 0.00042
Lu16 -0.00044 -0.00055 -0.00058
Lu17 0.00065 0.00313 0.00063
Lu18 -0.00125 0.00070 -0.00006
Lu19 0.00087 -0.00053 -0.00045
Lu20 0.00541 -0.00922 0.01386
Lu21 0.00087 -0.00044 -0.00118
Lu22 -0.00088 -0.00087 -0.00195
Lu23 0.00074 -0.00109 -0.00014
Lu24 0.04006 0.05207 -0.08719
Lu25 0.00162 -0.00352 0.00170
Lu26 0.00127 -0.00098 -0.00032
Lu27 -0.00006 -0.00042 0.00067
Lu28 -0.00097 -0.00067 0.00029
Lu29 0.00007 0.00003 -0.00041
Lu30 -0.00162 -0.00041 -0.00067
Lu31 -0.00036 0.00064 0.00130
Lu32 0.00026 -0.00051 0.00091
Lu33 0.00679 -0.01086 0.00476
Lu34 0.00056 -0.00124 0.00202
Lu35 0.00033 -0.00073 0.00075
Lu36 -0.01393 0.00340 0.00475
Lu37 -0.00508 0.00111 -0.00089
Lu38 0.00023 0.00116 -0.00011
Lu39 0.00103 0.00017 0.00098
Lu40 0.00139 -0.00421 -0.00056
Lu41 -0.00339 0.00125 0.00162
Lu42 -0.00094 0.00101 -0.00013
Lu43 0.00015 -0.00037 0.00035
Lu44 -0.00057 -0.00050 0.00031
Lu45 -0.00023 -0.00023 0.00019
Lu46 -0.00217 -0.00191 -0.00146
Lu47 -0.00150 0.00080 -0.00029
Lu48 0.00047 0.00034 -0.00125
Au1 0.00030 0.00009 -0.00052
Au2 -0.00081 0.00085 0.00059
Au3 0.00003 0.00014 0.00015
Au4 0.00154 0.00111 0.00073
Au5 -0.00330 -0.00520 0.03918
Au6 0.00092 -0.00045 0.00129
Au7 -0.01943 -0.02487 0.00660
Au8 -0.00023 -0.00058 -0.00041

Lu24 moved by 0.00452 0.00573 -0.01310; energy -847291.923591
Ge1 0.00029 0.00151 0.00079
Ge2 0.00166 0.00152 0.00269
Ge3 0.00167 0.00234 0.00165
Ge4 0.00040 0.00072 -0.00036
Ge5 0.00045 0.00016 0.00108
Ge6 0.00065 0.00114 0.00121
Ge7 -0.00080 -0.00102 -0.00079
Ge8 0.00040 -0.00021 -0.00057
Lu1 -0.00437 -0.00142 -0.00199
Lu2 0.00059 -0.00061 0.00066
Lu3 -0.00048 -0.00008 0.00019
Lu4 0.00964 -0.00361 -0.01361
Lu5 0.00062 0.00053 -0.00064
Lu6 -0.00107 0.00023 -0.00061
Lu7 0.00000 -0.00002 -0.00053
Lu8 0.00101 -0.00023 -0.00080
Lu9 0.00200 0.00032 0.00051
Lu10 -0.00108 0.00021 0.00025
Lu11 -0.00016 -0.00093 0.00055
Lu12 0.00059 0.00202 0.00060
Lu13 -0.00049 -0.00029 -0.00085
Lu14 -0.00014 0.00059 -0.00070
Lu15 0.00015 0.00007 -0.00053
Lu16 -0.00033 -0.00036 -0.00110
Lu17 -0.00054 -0.00480 -0.00217
Lu18 -0.00029 0.00043 0.00020
Lu19 0.00036 -0.00041 0.00008
Lu20 -0.00613 0.01016 -0.01471
Lu21 0.00055 0.00038 -0.00045
Lu22 0.00025 0.00101 -0.00172
Lu23 -0.00147 0.00064 0.00070
Lu24 -0.03893 -0.04964 0.08878
Lu25 0.00102 0.00177 -0.00064
Lu26 -0.00022 0.00012 0.00027
Lu27 -0.00047 0.00022 0.00083
Lu28 -0.00111 -0.00068 -0.00093
Lu29 0.00007 -0.00030 0.00158
Lu30 0.00067 -0.00156 -0.00063
Lu31 0.00041 0.00103 -0.00179
Lu32 -0.00101 0.00123 -0.00043
Lu33 -0.00567 0.01207 -0.00484
Lu34 0.00072 -0.00091 0.00162
Lu35 -0.00015 -0.00037 0.00038
Lu36 0.01393 -0.00342 -0.00570
Lu37 0.00461 -0.00174 0.00119
Lu38 0.00006 0.00061 0.00002
Lu39 0.00009 0.00009 0.00030
Lu40 -0.00158 0.00378 -0.00019
Lu41 0.00068 0.00193 -0.00078
Lu42 0.00075 -0.00015 -0.00010
Lu43 -0.00011 -0.00048 0.00038
Lu44 -0.00026 -0.00067 -0.00072
Lu45 -0.00008 0.00021 0.00062
Lu46 0.00143 0.00168 0.00198
Lu47 0.00101 -0.00045 -0.00013
Lu48 0.00050 0.00084 -0.00176
Au1 -0.00060 -0.00083 -0.00061
Au2 -0.00003 -0.00091 -0.00063
Au3 -0.00006 0.00038 0.00088
Au4 0.00019 -0.00043 -0.00042
Au5 0.00369 0.00562 -0.04387
Au6 -0.00050 0.00030 -0.00012
Au7 0.01724 0.02116 -0.00584
Au8 -0.00022 -0.00051 0.00225

Lu25 moved by 0.01500 0.00000 0.00000; energy -847291.923923
Ge1 0.00012 0.00050 0.00065
Ge2 0.00284 0.00120 0.00134
Ge3 0.00023 0.00030 0.00037
Ge4 -0.00018 0.00168 -0.00147
Ge5 0.00027 -0.00041 0.00027
Ge6 0.00068 0.00130 0.00123
Ge7 -0.00044 -0.00091 -0.00048
Ge8 0.00222 -0.00014 0.00132
Lu1 -0.00107 -0.00075 0.00055
Lu2 0.00065 -0.00117 0.00056
Lu3 -0.00079 0.00030 0.00032
Lu4 -0.00052 -0.00063 -0.00105
Lu5 0.00015 0.00115 0.00055
Lu6 0.02433 -0.00292 0.00805
Lu7 -0.00009 -0.00087 0.00014
Lu8 0.00054 0.00037 -0.00019
Lu9 0.00133 0.00066 -0.00034
Lu10 -0.00034 -0.00039 0.00033
Lu11 -0.00095 0.00025 0.00055
Lu12 0.00045 0.00067 -0.00163
Lu13 0.00097 -0.00112 -0.00145
Lu14 -0.00055 0.00204 -0.00037
Lu15 -0.00091 -0.00040 0.00062
Lu16 -0.00017 -0.00099 -0.00136
Lu17 -0.00050 -0.00018 -0.00137
Lu18 -0.00087 0.00070 0.00043
Lu19 0.00052 -0.00075 0.00014
Lu20 0.00464 0.00123 -0.00051
Lu21 0.00094 -0.00003 -0.00044
Lu22 -0.00033 0.00052 -0.00170
Lu23 0.00141 -0.00621 0.00008
Lu24 -0.00126 0.00112 0.00020
Lu25 -0.08151 0.00381 0.00133
Lu26 0.00049 -0.00083 -0.00043
Lu27 -0.00039 0.00008 0.00076
Lu28 -0.00100 -0.00047 0.00093
Lu29 -0.00045 -0.00047 -0.00216
Lu30 -0.00077 -0.00143 -0.00098
Lu31 -0.00004 -0.00216 -0.00598
Lu32 0.00042 0.00058 0.00002
Lu33 0.00084 0.00125 0.00072
Lu34 -0.00065 -0.00151 0.00298
Lu35 0.00100 -0.00114 -0.00028
Lu36 0.00003 0.00026 -0.00021
Lu37 -0.00038 -0.00168 0.00087
Lu38 -0.00057 0.00022 -0.00220
Lu39 0.00152 -0.00020 0.00059
Lu40 0.00547 0.00340 -0.00510
Lu41 0.00481 -0.00112 0.00016
Lu42 -0.00036 0.00051 -0.00031
Lu43 -0.00030 -0.00045 0.00046
Lu44 0.00379 0.00435 -0.00214
Lu45 -0.00076 -0.00029 0.00036
Lu46 -0.00019 -0.00025 0.00000
Lu47 -0.00218 -0.00077 0.00033
Lu48 0.01524 0.00365 0.01100
Au1 0.00066 -0.00048 0.00065
Au2 0.00002 -0.00012 -0.00045
Au3 -0.00016 0.00056 0.00138
Au4 0.00065 0.00027 0.00031
Au5 0.00019 0.00009 -0.00110
Au6 0.00010 0.00014 0.00014
Au7 -0.00147 -0.00501 0.00108
Au8 0.02263 0.00306 -0.00802

Lu25 moved by -0.01500 0.00000 0.00000; energy -847291.923918
Ge1 -0.00015 0.00147 -0.00018
Ge2 -0.00217 -0.00153 0.00051
Ge3 -0.00086 -0.00079 -0.00024
Ge4 0.00062 -0.00013 0.00029
Ge5 0.00012 0.00028 0.00067
Ge6 0.00054 0.00156 0.00113
Ge7 -0.00009 -0.00008 -0.00043
Ge8 -0.00140 -0.00013 -0.00287
Lu1 -0.00042 0.00050 -0.00052
Lu2 0.00042 -0.00038 0.00053
Lu3 -0.00027 -0.00026 -0.00065
Lu4 0.00071 -0.00087 -0.00019
Lu5 0.00061 0.00026 0.00045
Lu6 -0.02356 0.00136 -0.00855
Lu7 0.00007 0.00087 -0.00098
Lu8 0.00072 0.00022 -0.00042
Lu9 0.00084 -0.00051 0.00059
Lu10 -0.00055 0.00064 0.00061
Lu11 0.00048 -0.00078 0.00128
Lu12 0.00071 0.00207 0.00241
Lu13 -0.00178 0.00050 0.00069
Lu14 -0.00013 -0.00029 -0.00027
Lu15 0.00119 0.00053 -0.00075
Lu16 -0.00060 0.00011 -0.00034
Lu17 0.00067 -0.00129 -0.00002
Lu18 -0.00067 0.00042 -0.00029
Lu19 0.00072 -0.00019 -0.00052
Lu20 -0.00544 0.00015 -0.00077
Lu21 0.00046 -0.00002 -0.00118
Lu22 -0.00032 -0.00035 -0.00193
Lu23 -0.00212 0.00578 0.00045
Lu24 0.00132 -0.00006 -0.00011
Lu25 0.08529 -0.00541 -0.00103
Lu26 0.00055 -0.00008 0.00035
Lu27 -0.00013 -0.00023 0.00077
Lu28 -0.00108 -0.00091 -0.00157
Lu29 0.00061 0.00023 0.00339
Lu30 -0.00021 -0.00053 -0.00032
Lu31 0.00014 0.00377 0.00552
Lu32 -0.00116 0.00014 0.00051
Lu33 0.00041 -0.00019 -0.00078
Lu34 0.00183 -0.00053 0.00051
Lu35 -0.00081 0.00003 0.00141
Lu36 -0.00022 -0.00019 -0.00069
Lu37 -0.00012 0.00112 -0.00063
Lu38 0.00086 0.00152 0.00211
Lu39 -0.00042 0.00047 0.00071
Lu40 -0.00542 -0.00373 0.00417
Lu41 -0.00774 0.00451 0.00064
Lu42 0.00014 0.00035 0.00008
Lu43 0.00037 -0.00038 0.00032
Lu44 -0.00484 -0.00569 0.00178
Lu45 0.00044 0.00026 0.00045
Lu46 -0.00069 -0.00017 0.00065
Lu47 0.00165 0.00110 -0.00077
Lu48 -0.01474 -0.00255 -0.01432
Au1 -0.00095 -0.00024 -0.00176
Au2 -0.00086 0.00006 0.00041
Au3 0.00015 -0.00003 -0.00035
Au4 0.00108 0.00041 0.00000
Au5 -0.00014 -0.00016 -0.00101
Au6 0.00032 -0.00025 0.00103
Au7 0.00039 0.00252 -0.00079
Au8 -0.02439 -0.00427 0.01081

Lu25 moved by -0.00373 0.01453 0.00000; energy -847291.923818
Ge1 0.00163 0.00360 -0.00109
Ge2 0.00035 0.00030 0.00147
Ge3 -0.00042 0.00031 0.00003
Ge4 0.00038 0.00264 -0.00181
Ge5 0.00081 -0.00066 0.00052
Ge6 0.00042 0.00148 0.00124
Ge7 -0.00040 -0.00030 -0.00010
Ge8 0.00111 0.00007 -0.00115
Lu1 -0.00037 -0.00021 -0.00016
Lu2 0.00034 -0.00068 0.00038
Lu3 -0.00044 0.00008 -0.00031
Lu4 -0.00077 -0.00091 0.00159
Lu5 0.00030 0.00128 0.00118
Lu6 -0.01445 0.00053 -0.00546
Lu7 0.00033 0.00088 -0.00031
Lu8 0.00081 0.00038 0.00044
Lu9 0.00004 -0.00026 -0.00030
Lu10 -0.00020 0.00027 0.00068
Lu11 0.00046 -0.00034 0.00108
Lu12 0.00133 0.00501 0.00967
Lu13 -0.00043 0.00001 -0.00081
Lu14 -0.00065 0.00097 0.00002
Lu15 0.00036 0.00038 -0.00031
Lu16 -0.00074 -0.00086 -0.00094
Lu17 0.00061 -0.00080 0.00018
Lu18 -0.00115 0.00052 0.00022
Lu19 0.00053 -0.00045 -0.00041
Lu20 0.00447 0.00724 0.00222
Lu21 0.00056 -0.00012 -0.00090
Lu22 0.00114 -0.00005 -0.00369
Lu23 -0.00176 0.01345 -0.00041
Lu24 0.00293 0.00236 -0.00123
Lu25 0.02650 -0.09998 0.01181
Lu26 0.00067 -0.00060 -0.00003
Lu27 -0.00016 0.00020 0.00012
Lu28 -0.00261 -0.00112 -0.00053
Lu29 0.00011 -0.00113 0.00146
Lu30 -0.00081 -0.00108 -0.00100
Lu31 -0.00155 0.00634 0.00605
Lu32 -0.00045 0.00036 0.00062
Lu33 0.00020 0.00107 0.00061
Lu34 -0.00117 0.00502 -0.00517
Lu35 -0.00043 -0.00041 0.00107
Lu36 -0.00021 0.00014 -0.00058
Lu37 -0.00198 0.00182 -0.00083
Lu38 -0.00024 0.00142 -0.00022
Lu39 0.00065 0.00047 0.00025
Lu40 0.00377 -0.00098 -0.00342
Lu41 -0.00698 0.00661 0.00156
Lu42 0.00001 0.00061 -0.00027
Lu43 0.00041 -0.00067 0.00042
Lu44 0.00013 0.00464 -0.00380
Lu45 0.00019 -0.00004 0.00051
Lu46 -0.00109 0.00011 -0.00012
Lu47 -0.00003 0.00059 0.00002
Lu48 -0.00092 -0.00051 -0.00283
Au1 -0.00009 -0.00020 -0.00038
Au2 0.00001 0.00010 -0.00043
Au3 0.00014 0.00016 0.00041
Au4 0.00113 0.00063 0.00014
Au5 0.00020 -0.00035 -0.00103
Au6 0.00033 -0.00032 0.00078
Au7 -0.00673 0.04187 -0.01194
Au8 -0.00619 -0.00091 0.00519

Lu25 moved by 0.00373 -0.01453 0.00000; energy -847291.923757
Ge1 -0.00170 -0.00163 0.00167
Ge2 0.00030 -0.00062 0.00040
Ge3 -0.00021 -0.00081 0.00010
Ge4 0.00005 -0.00112 0.00064
Ge5 -0.00043 0.00054 0.00042
Ge6 0.00080 0.00138 0.00112
Ge7 -0.00014 -0.00069 -0.00081
Ge8 -0.00029 -0.00036 -0.00041
Lu1 -0.00111 -0.00002 0.00017
Lu2 0.00073 -0.00087 0.00069
Lu3 -0.00062 -0.00003 -0.00003
Lu4 0.00092 -0.00051 -0.00270
Lu5 0.00046 0.00013 -0.00019
Lu6 0.01473 -0.00182 0.00477
Lu7 -0.00034 -0.00085 -0.00055
Lu8 0.00044 0.00022 -0.00105
Lu9 0.00211 0.00042 0.00053
Lu10 -0.00069 -0.00001 0.00027
Lu11 -0.00095 -0.00018 0.00073
Lu12 -0.00020 -0.00234 -0.00907
Lu13 -0.00044 -0.00063 0.00007
Lu14 -0.00003 0.00078 -0.00065
Lu15 -0.00012 -0.00027 0.00022
Lu16 -0.00001 -0.00003 -0.00074
Lu17 -0.00046 -0.00067 -0.00159
Lu18 -0.00038 0.00059 -0.00008
Lu19 0.00070 -0.00049 0.00003
Lu20 -0.00516 -0.00574 -0.00342
Lu21 0.00085 0.00007 -0.00072
Lu22 -0.00175 0.00016 0.00001
Lu23 0.00123 -0.01467 0.00085
Lu24 -0.00277 -0.00126 0.00126
Lu25 -0.02379 0.09593 -0.01032
Lu26 0.00038 -0.00030 -0.00006
Lu27 -0.00037 -0.00035 0.00140
Lu28 0.00056 -0.00024 -0.00012
Lu29 0.00007 0.00089 -0.00026
Lu30 -0.00018 -0.00089 -0.00031
Lu31 0.00155 -0.00463 -0.00634
Lu32 -0.00031 0.00036 -0.00012
Lu33 0.00106 -0.00006 -0.00069
Lu34 0.00241 -0.00717 0.00894
Lu35 0.00063 -0.00070 0.00005
Lu36 0.00001 -0.00006 -0.00032
Lu37 0.00144 -0.00240 0.00106
Lu38 0.00051 0.00033 0.00016
Lu39 0.00046 -0.00022 0.00105
Lu40 -0.00395 0.00054 0.00268
Lu41 0.00395 -0.00335 -0.00067
Lu42 -0.00025 0.00024 0.00001
Lu43 -0.00034 -0.00017 0.00035
Lu44 -0.00116 -0.00601 0.00348
Lu45 -0.00051 0.00001 0.00030
Lu46 0.00020 -0.00052 0.00077
Lu47 -0.00045 -0.00024 -0.00048
Lu48 0.00202 0.00173 -0.00011
Au1 -0.00021 -0.00052 -0.00073
Au2 -0.00084 -0.00017 0.00038
Au3 -0.00016 0.00036 0.00060
Au4 0.00059 0.00006 0.00018
Au5 -0.00014 0.00027 -0.00108
Au6 0.00010 0.00019 0.00037
Au7 0.00543 -0.04144 0.01132
Au8 0.00576 -0.00017 -0.00343

Lu25 moved by -0.00452 -0.00573 0.01310; energy -847291.923842
Ge1 0.00125 -0.00039 0.00317
Ge2 -0.00188 -0.00047 -0.00034
Ge3 -0.00036 -0.00065 -0.00015
Ge4 0.00057 -0.00199 0.00058
Ge5 -0.00007 0.00044 0.00050
Ge6 0.00070 0.00166 0.00107
Ge7 0.00045 -0.00067 -0.00074
Ge8 -0.00061 -0.00022 -0.00082
Lu1 -0.00072 0.00045 -0.00036
Lu2 0.00091 -0.00089 0.00039
Lu3 -0.00048 0.00030 -0.00017
Lu4 0.00026 -0.00111 -0.00227
Lu5 0.00058 0.00082 0.00046
Lu6 0.00362 -0.00276 -0.00022
Lu7 -0.00022 0.00014 -0.00102
Lu8 0.00052 0.00017 -0.00107
Lu9 0.00141 0.00022 0.00051
Lu10 -0.00050 0.00012 0.00025
Lu11 -0.00083 -0.00027 0.00129
Lu12 0.00014 0.00474 0.01142
Lu13 -0.00064 0.00017 0.00020
Lu14 -0.00032 -0.00049 -0.00028
Lu15 0.00099 0.00060 -0.00004
Lu16 -0.00087 -0.00043 -0.00082
Lu17 0.00064 -0.00088 -0.00112
Lu18 -0.00035 0.00076 0.00043
Lu19 0.00065 -0.00063 -0.00051
Lu20 -0.00153 0.00132 0.00105
Lu21 0.00043 0.00032 -0.00112
Lu22 -0.00284 0.00401 -0.00257
Lu23 -0.00175 0.00175 0.00244
Lu24 -0.00193 -0.00170 0.00060
Lu25 0.02621 0.04594 -0.07965
Lu26 0.00041 -0.00042 0.00006
Lu27 -0.00037 -0.00055 0.00145
Lu28 -0.00241 -0.00022 -0.00277
Lu29 0.00061 0.00114 0.00213
Lu30 -0.00007 -0.00097 -0.00008
Lu31 -0.00208 0.00680 0.00882
Lu32 -0.00048 0.00028 0.00062
Lu33 0.00034 0.00023 -0.00051
Lu34 0.00527 -0.01314 0.02329
Lu35 -0.00069 -0.00004 0.00015
Lu36 0.00015 -0.00010 -0.00067
Lu37 0.00140 -0.00153 0.00045
Lu38 -0.00057 0.00003 -0.00241
Lu39 -0.00021 0.00008 0.00094
Lu40 -0.01048 -0.00424 0.00925
Lu41 -0.00043 0.00064 -0.00164
Lu42 0.00020 0.00013 0.00178
Lu43 -0.00006 -0.00065 0.00046
Lu44 -0.00343 -0.00697 0.00403
Lu45 -0.00007 0.00033 0.00025
Lu46 -0.00029 -0.00010 0.00068
Lu47 -0.00032 0.00079 -0.00071
Lu48 0.00202 0.00165 0.00137
Au1 0.00102 0.00010 0.00030
Au2 -0.00103 -0.00008 0.00084
Au3 0.00036 0.00014 0.00057
Au4 0.00095 0.00044 -0.00010
Au5 0.00017 0.00013 -0.00115
Au6 0.00030 0.00108 0.00104
Au7 0.00434 -0.03052 0.00755
Au8 -0.01800 -0.00482 0.01290

Lu25 moved by 0.00452 0.00573 -0.01310; energy -847291.923825
Ge1 -0.00136 0.00243 -0.00266
Ge2 0.00255 0.00016 0.00222
Ge3 -0.00027 0.00016 0.00027
Ge4 -0.00015 0.00349 -0.00176
Ge5 0.00046 -0.00056 0.00044
Ge6 0.00051 0.00121 0.00128
Ge7 -0.00100 -0.00034 -0.00018
Ge8 0.00141 -0.00006 -0.00074
Lu1 -0.00076 -0.00070 0.00038
Lu2 0.00016 -0.00066 0.00069
Lu3 -0.00056 -0.00025 -0.00017
Lu4 -0.00009 -0.00033 0.00113
Lu5 0.00019 0.00059 0.00054
Lu6 -0.00360 0.00139 -0.00065
Lu7 0.00019 -0.00014 0.00016
Lu8 0.00072 0.00044 0.00045
Lu9 0.00076 -0.00005 -0.00030
Lu10 -0.00038 0.00014 0.00071
Lu11 0.00036 -0.00026 0.00054
Lu12 0.00105 -0.00218 -0.01088
Lu13 -0.00021 -0.00078 -0.00095
Lu14 -0.00035 0.00224 -0.00037
Lu15 -0.00071 -0.00048 -0.00008
Lu16 0.00010 -0.00048 -0.00087
Lu17 -0.00047 -0.00059 -0.00028
Lu18 -0.00119 0.00034 -0.00033
Lu19 0.00059 -0.00031 0.00013
Lu20 0.00063 -0.00002 -0.00240
Lu21 0.00097 -0.00038 -0.00051
Lu22 0.00223 -0.00385 -0.00116
Lu23 0.00105 -0.00223 -0.00190
Lu24 0.00202 0.00279 -0.00053
Lu25 -0.02266 -0.04811 0.07961
Lu26 0.00064 -0.00048 -0.00014
Lu27 -0.00015 0.00042 0.00008
Lu28 0.00036 -0.00114 0.00213
Lu29 -0.00047 -0.00139 -0.00088
Lu30 -0.00091 -0.00097 -0.00122
Lu31 0.00211 -0.00500 -0.00915
Lu32 -0.00028 0.00044 -0.00011
Lu33 0.00091 0.00082 0.00045
Lu34 -0.00388 0.01061 -0.01885
Lu35 0.00088 -0.00107 0.00098
Lu36 -0.00034 0.00018 -0.00022
Lu37 -0.00190 0.00094 -0.00020
Lu38 0.00085 0.00171 0.00234
Lu39 0.00132 0.00018 0.00034
Lu40 0.01079 0.00396 -0.01033
Lu41 -0.00226 0.00247 0.00247
Lu42 -0.00042 0.00072 -0.00201
Lu43 0.00013 -0.00017 0.00031
Lu44 0.00238 0.00554 -0.00437
Lu45 -0.00025 -0.00037 0.00058
Lu46 -0.00059 -0.00033 -0.00004
Lu47 -0.00021 -0.00045 0.00026
Lu48 -0.00097 -0.00042 -0.00420
Au1 -0.00134 -0.00084 -0.00141
Au2 0.00021 0.00002 -0.00090
Au3 -0.00038 0.00038 0.00046
Au4 0.00079 0.00025 0.00041
Au5 -0.00012 -0.00022 -0.00096
Au6 0.00012 -0.00121 0.00012
Au7 -0.00558 0.02911 -0.00732
Au8 0.01637 0.00369 -0.01046

Lu26 moved by 0.01500 0.00000 0.00000; energy -847291.923906
Ge1 0.00018 0.00031 -0.00042
Ge2 0.00037 -0.00033 0.00068
Ge3 -0.00048 -0.00029 0.00005
Ge4 0.00047 0.00106 -0.00075
Ge5 0.00019 -0.00001 0.00029
Ge6 0.00466 -0.00239 0.00306
Ge7 0.03141 0.00745 -0.00576
Ge8 0.00043 -0.00013 -0.00035
Lu1 -0.00083 -0.00023 0.00007
Lu2 0.00060 -0.00106 0.00037
Lu3 0.00146 0.00092 0.00017
Lu4 0.00013 -0.00046 -0.00050
Lu5 0.00234 0.00075 0.00100
Lu6 0.00012 -0.00070 -0.00003
Lu7 -0.00024 -0.00011 -0.00042
Lu8 0.00081 0.00057 -0.00012
Lu9 0.00101 0.00007 0.00027
Lu10 0.00091 -0.00061 0.00119
Lu11 -0.00024 -0.00025 0.00065
Lu12 0.00054 0.00139 0.00038
Lu13 0.00013 -0.00032 -0.00071
Lu14 0.00035 0.00140 -0.00040
Lu15 -0.00022 -0.00083 -0.00008
Lu16 -0.00101 -0.00070 -0.00001
Lu17 0.00019 -0.00122 -0.00054
Lu18 -0.00085 0.00035 0.00071
Lu19 -0.00021 0.00250 0.00112
Lu20 -0.00060 0.00052 -0.00026
Lu21 0.00083 0.00059 -0.00113
Lu22 0.00009 -0.00001 -0.00190
Lu23 -0.00018 -0.00064 0.00030
Lu24 -0.00028 0.00068 0.00084
Lu25 0.00129 -0.00074 0.00045
Lu26 -0.07401 0.00161 -0.00099
Lu27 -0.00132 -0.00002 0.00136
Lu28 -0.00126 -0.00052 -0.00014
Lu29 0.00092 -0.00068 0.00001
Lu30 -0.00077 -0.00109 -0.00038
Lu31 -0.00092 -0.00035 -0.00132
Lu32 0.01239 0.00063 0.00051
Lu33 0.00258 0.00084 -0.00658
Lu34 -0.00014 -0.00086 0.00236
Lu35 0.00327 0.00047 0.00808
Lu36 0.00014 0.00021 0.00005
Lu37 -0.00020 0.00025 -0.00018
Lu38 0.00207 0.00110 0.00010
Lu39 -0.00150 0.00391 -0.00299
Lu40 0.00042 -0.00017 -0.00047
Lu41 -0.00121 0.00178 0.00002
Lu42 0.00889 -0.00902 -0.00011
Lu43 0.00310 0.00255 -0.00194
Lu44 -0.00052 -0.00058 -0.00012
Lu45 0.00200 -0.00438 -0.00268
Lu46 0.00253 -0.00014 0.00624
Lu47 -0.00031 0.00014 -0.00032
Lu48 0.00051 0.00058 -0.00166
Au1 0.00021 -0.00077 -0.00054
Au2 -0.00072 0.00012 -0.00009
Au3 -0.00024 0.00019 0.00007
Au4 0.00110 0.00073 0.00061
Au5 0.00140 -0.00206 0.00081
Au6 -0.00073 -0.00001 0.00185
Au7 -0.00060 -0.00112 0.00024
Au8 -0.00047 -0.00089 -0.00002

Lu26 moved by -0.01500 0.00000 0.00000; energy -847291.924082
Ge1 -0.00037 0.00177 0.00100
Ge2 0.00028 0.00002 0.00122
Ge3 -0.00012 -0.00019 0.00009
Ge4 -0.00005 0.00043 -0.00040
Ge5 0.00020 -0.00012 0.00066
Ge6 -0.00359 0.00548 -0.00074
Ge7 -0.03007 -0.00793 0.00446
Ge8 0.00041 -0.00013 -0.00122
Lu1 -0.00065 -0.00001 -0.00005
Lu2 0.00046 -0.00049 0.00071
Lu3 -0.00249 -0.00089 -0.00049
Lu4 0.00005 -0.00105 -0.00071
Lu5 -0.00152 0.00070 -0.00005
Lu6 -0.00003 -0.00076 -0.00074
Lu7 0.00021 0.00009 -0.00045
Lu8 0.00044 0.00001 -0.00049
Lu9 0.00115 0.00009 -0.00003
Lu10 -0.00183 0.00087 -0.00028
Lu11 -0.00022 -0.00030 0.00118
Lu12 0.00066 0.00128 0.00028
Lu13 -0.00096 -0.00029 -0.00005
Lu14 -0.00105 0.00036 -0.00024
Lu15 0.00049 0.00098 0.00000
Lu16 0.00024 -0.00020 -0.00167
Lu17 -0.00003 -0.00027 -0.00087
Lu18 -0.00066 0.00077 -0.00059
Lu19 0.00149 -0.00333 -0.00143
Lu20 -0.00033 0.00076 -0.00101
Lu21 0.00056 -0.00061 -0.00050
Lu22 -0.00073 0.00017 -0.00173
Lu23 -0.00052 0.00018 0.00022
Lu24 0.00032 0.00041 -0.00078
Lu25 0.00136 -0.00103 0.00062
Lu26 0.07352 -0.00295 0.00113
Lu27 0.00079 -0.00011 0.00015
Lu28 -0.00081 -0.00084 -0.00050
Lu29 -0.00073 0.00053 0.00125
Lu30 -0.00021 -0.00086 -0.00094
Lu31 0.00093 0.00199 0.00081
Lu32 -0.01375 0.00007 -0.00013
Lu33 -0.00127 0.00019 0.00653
Lu34 0.00140 -0.00128 0.00132
Lu35 -0.00309 -0.00162 -0.00699
Lu36 -0.00033 -0.00012 -0.00099
Lu37 -0.00030 -0.00084 0.00044
Lu38 -0.00173 0.00067 -0.00016
Lu39 0.00256 -0.00373 0.00434
Lu40 -0.00055 -0.00030 -0.00032
Lu41 -0.00152 0.00140 0.00083
Lu42 -0.00887 0.00960 -0.00007
Lu43 -0.00312 -0.00353 0.00272
Lu44 -0.00032 -0.00057 -0.00028
Lu45 -0.00229 0.00441 0.00353
Lu46 -0.00335 -0.00030 -0.00549
Lu47 -0.00018 0.00021 -0.00012
Lu48 0.00048 0.00065 -0.00136
Au1 -0.00051 0.00001 -0.00059
Au2 -0.00010 -0.00018 0.00003
Au3 0.00022 0.00032 0.00095
Au4 0.00062 -0.00005 -0.00029
Au5 -0.00130 0.00196 -0.00287
Au6 0.00117 -0.00011 -0.00072
Au7 -0.00049 -0.00121 0.00002
Au8 0.00000 -0.00020 0.00186

Lu26 moved by -0.00373 0.01453 0.00000; energy -847291.923962
Ge1 -0.00014 0.00141 0.00134
Ge2 -0.00030 -0.00058 0.00052
Ge3 -0.00038 -0.00019 0.00014
Ge4 -0.00030 0.00140 -0.00059
Ge5 0.00038 -0.00003 0.00071
Ge6 -0.00502 0.00834 -0.00151
Ge7 0.00095 -0.00026 -0.00128
Ge8 0.00034 0.00029 -0.00117
Lu1 -0.00034 -0.00029 0.00010
Lu2 0.00047 -0.00051 0.00057
Lu3 -0.00156 -0.00064 -0.00087
Lu4 0.00012 -0.00099 -0.00040
Lu5 0.00156 0.00124 0.00035
Lu6 0.00025 -0.00076 -0.00038
Lu7 -0.00009 0.00008 -0.00031
Lu8 0.00007 0.00025 -0.00002
Lu9 0.00089 0.00015 -0.00003
Lu10 0.00006 0.00043 0.00075
Lu11 -0.00041 0.00006 0.00119
Lu12 0.00114 0.00064 0.00012
Lu13 -0.00100 -0.00053 -0.00066
Lu14 -0.00175 0.00213 -0.00061
Lu15 -0.00097 -0.00003 -0.00043
Lu16 -0.00101 -0.00028 -0.00032
Lu17 -0.00025 -0.00023 -0.00059
Lu18 -0.00003 0.00091 -0.00043
Lu19 -0.00332 -0.00312 -0.00239
Lu20 -0.00080 0.00072 -0.00100
Lu21 0.00072 0.00026 -0.00113
Lu22 -0.00125 -0.00056 -0.00181
Lu23 -0.00034 -0.00002 0.00004
Lu24 -0.00108 0.00041 -0.00121
Lu25 0.00097 -0.00116 0.00036
Lu26 0.02110 -0.06798 0.01204
Lu27 0.00100 -0.00030 0.00053
Lu28 -0.00017 -0.00070 0.00054
Lu29 -0.00186 0.01037 0.00847
Lu30 -0.00051 -0.00098 -0.00103
Lu31 -0.00167 0.00266 -0.00102
Lu32 -0.00611 0.00004 -0.00048
Lu33 0.00089 -0.00207 0.00054
Lu34 0.00073 -0.00092 0.00163
Lu35 0.00002 -0.00149 -0.00201
Lu36 -0.00125 0.00086 -0.00178
Lu37 0.00040 -0.00011 -0.00041
Lu38 -0.00144 0.00075 0.00043
Lu39 0.00507 0.00726 -0.00637
Lu40 0.00001 -0.00131 0.00007
Lu41 -0.00119 0.00135 0.00079
Lu42 -0.00687 0.00736 0.00191
Lu43 0.00541 0.00761 -0.00165
Lu44 -0.00058 -0.00050 0.00017
Lu45 -0.00064 0.01450 0.00592
Lu46 -0.00170 -0.00176 -0.00203
Lu47 -0.00060 0.00016 -0.00032
Lu48 0.00082 0.00050 -0.00131
Au1 0.00087 0.00005 -0.00002
Au2 -0.00005 0.00056 0.00094
Au3 -0.00054 -0.00005 0.00048
Au4 0.00162 0.00195 -0.00088
Au5 -0.00056 0.01464 -0.00712
Au6 0.00046 -0.00050 0.00054
Au7 0.00006 -0.00125 -0.00016
Au8 -0.00032 0.00076 0.00259

Lu26 moved by 0.00373 -0.01453 0.00000; energy -847291.924071
Ge1 -0.00005 0.00066 -0.00075
Ge2 0.00094 0.00027 0.00137
Ge3 -0.00022 -0.00030 0.00000
Ge4 0.00071 0.00009 -0.00057
Ge5 0.00001 -0.00010 0.00024
Ge6 0.00582 -0.00507 0.00355
Ge7 -0.00159 -0.00080 0.00034
Ge8 0.00049 -0.00056 -0.00038
Lu1 -0.00114 0.00004 -0.00008
Lu2 0.00060 -0.00103 0.00051
Lu3 0.00046 0.00070 0.00053
Lu4 0.00005 -0.00049 -0.00083
Lu5 -0.00080 0.00017 0.00064
Lu6 -0.00017 -0.00071 -0.00038
Lu7 0.00006 -0.00008 -0.00055
Lu8 0.00119 0.00031 -0.00056
Lu9 0.00126 0.00001 0.00026
Lu10 -0.00097 -0.00016 0.00018
Lu11 -0.00005 -0.00060 0.00063
Lu12 0.00007 0.00205 0.00055
Lu13 0.00017 -0.00009 -0.00012
Lu14 0.00105 -0.00031 -0.00007
Lu15 0.00125 0.00014 0.00033
Lu16 0.00024 -0.00063 -0.00135
Lu17 0.00042 -0.00127 -0.00080
Lu18 -0.00149 0.00021 0.00055
Lu19 0.00455 0.00217 0.00203
Lu20 -0.00013 0.00056 -0.00028
Lu21 0.00069 -0.00030 -0.00048
Lu22 0.00060 0.00069 -0.00183
Lu23 -0.00035 -0.00043 0.00048
Lu24 0.00115 0.00067 0.00133
Lu25 0.00167 -0.00061 0.00072
Lu26 -0.01992 0.06788 -0.01254
Lu27 -0.00153 0.00009 0.00095
Lu28 -0.00189 -0.00064 -0.00117
Lu29 0.00208 -0.01111 -0.00751
Lu30 -0.00048 -0.00097 -0.00027
Lu31 0.00171 -0.00106 0.00059
Lu32 0.00543 0.00067 0.00099
Lu33 0.00043 0.00314 -0.00078
Lu34 0.00052 -0.00121 0.00204
Lu35 0.00018 0.00039 0.00323
Lu36 0.00108 -0.00080 0.00083
Lu37 -0.00091 -0.00048 0.00066
Lu38 0.00174 0.00102 -0.00048
Lu39 -0.00383 -0.00684 0.00753
Lu40 -0.00013 0.00084 -0.00088
Lu41 -0.00153 0.00180 0.00008
Lu42 0.00698 -0.00667 -0.00219
Lu43 -0.00547 -0.00859 0.00246
Lu44 -0.00027 -0.00064 -0.00057
Lu45 0.00021 -0.01413 -0.00490
Lu46 0.00079 0.00133 0.00263
Lu47 0.00011 0.00020 -0.00013
Lu48 0.00017 0.00073 -0.00168
Au1 -0.00114 -0.00078 -0.00111
Au2 -0.00077 -0.00059 -0.00098
Au3 0.00052 0.00059 0.00054
Au4 0.00007 -0.00127 0.00120
Au5 0.00076 -0.01560 0.00592
Au6 -0.00007 0.00035 0.00063
Au7 -0.00117 -0.00107 0.00043
Au8 -0.00014 -0.00182 -0.00073

Lu26 moved by -0.00452 -0.00573 0.01310; energy -847291.923973
Ge1 -0.00028 0.00138 0.00067
Ge2 0.00037 -0.00040 0.00084
Ge3 -0.00039 -0.00047 0.00010
Ge4 0.00019 0.00002 0.00009
Ge5 0.00041 -0.00023 0.00059
Ge6 0.00234 -0.00069 0.00431
Ge7 -0.01882 -0.00438 0.00230
Ge8 0.00147 -0.00038 -0.00053
Lu1 -0.00070 0.00018 0.00000
Lu2 0.00031 -0.00065 0.00071
Lu3 -0.00072 0.00031 0.00065
Lu4 0.00014 -0.00156 -0.00061
Lu5 -0.00195 0.00057 0.00047
Lu6 0.00027 -0.00120 -0.00073
Lu7 0.00015 0.00003 -0.00073
Lu8 0.00103 -0.00006 0.00017
Lu9 0.00096 0.00000 0.00015
Lu10 -0.00042 0.00005 0.00050
Lu11 -0.00014 -0.00062 0.00082
Lu12 0.00072 0.00173 -0.00004
Lu13 -0.00075 -0.00022 -0.00095
Lu14 0.00035 0.00071 -0.00038
Lu15 0.00015 -0.00013 -0.00034
Lu16 -0.00011 -0.00050 -0.00203
Lu17 0.00005 -0.00073 0.00053
Lu18 -0.00176 0.00098 -0.00019
Lu19 0.00259 -0.00025 -0.00067
Lu20 -0.00048 0.00062 -0.00023
Lu21 0.00027 -0.00112 -0.00058
Lu22 0.00025 0.00028 -0.00224
Lu23 -0.00050 -0.00013 0.00055
Lu24 0.00179 0.00014 0.00015
Lu25 0.00114 -0.00091 0.00059
Lu26 0.02085 0.03651 -0.07095
Lu27 0.00034 -0.00195 0.00043
Lu28 -0.00066 -0.00058 -0.00062
Lu29 0.00044 0.00393 0.00341
Lu30 -0.00034 -0.00123 -0.00068
Lu31 0.00652 -0.00136 -0.00125
Lu32 0.00089 0.00056 0.00166
Lu33 -0.00840 0.00363 0.02235
Lu34 0.00188 -0.00056 0.00150
Lu35 0.00070 -0.00250 0.01190
Lu36 0.00150 -0.00062 -0.00003
Lu37 -0.00081 -0.00077 0.00090
Lu38 -0.00140 -0.00009 -0.00027
Lu39 -0.00309 -0.00903 0.01036
Lu40 -0.00002 0.00098 -0.00116
Lu41 -0.00145 0.00148 0.00199
Lu42 0.00079 0.00147 -0.00342
Lu43 -0.00576 -0.00747 0.00280
Lu44 -0.00020 -0.00020 -0.00057
Lu45 -0.00318 -0.00066 0.00133
Lu46 0.00309 -0.00015 0.00501
Lu47 0.00045 0.00004 0.00035
Lu48 0.00063 0.00066 -0.00142
Au1 -0.00031 -0.00048 -0.00052
Au2 0.00027 -0.00091 -0.00063
Au3 0.00030 0.00025 0.00089
Au4 0.00067 -0.00036 0.00062
Au5 -0.00028 -0.01330 0.00978
Au6 0.00066 -0.00008 -0.00067
Au7 -0.00094 -0.00091 0.00035
Au8 -0.00106 0.00134 0.00261

Lu26 moved by 0.00452 0.00573 -0.01310; energy -847291.923898
Ge1 0.00009 0.00070 -0.00009
Ge2 0.00028 0.00009 0.00106
Ge3 -0.00021 -0.00001 0.00004
Ge4 0.00023 0.00149 -0.00125
Ge5 -0.00002 0.00011 0.00035
Ge6 -0.00120 0.00365 -0.00200
Ge7 0.01870 0.00346 -0.00326
Ge8 -0.00063 0.00011 -0.00102
Lu1 -0.00078 -0.00043 0.00002
Lu2 0.00075 -0.00090 0.00038
Lu3 -0.00035 -0.00028 -0.00100
Lu4 0.00004 0.00007 -0.00062
Lu5 0.00273 0.00088 0.00050
Lu6 -0.00018 -0.00026 -0.00003
Lu7 -0.00018 -0.00003 -0.00013
Lu8 0.00024 0.00063 -0.00077
Lu9 0.00119 0.00016 0.00008
Lu10 -0.00049 0.00019 0.00043
Lu11 -0.00031 0.00009 0.00099
Lu12 0.00049 0.00096 0.00071
Lu13 -0.00009 -0.00039 0.00018
Lu14 -0.00104 0.00108 -0.00027
Lu15 0.00010 0.00025 0.00023
Lu16 -0.00068 -0.00041 0.00035
Lu17 0.00010 -0.00076 -0.00194
Lu18 0.00024 0.00012 0.00031
Lu19 -0.00135 -0.00066 0.00035
Lu20 -0.00044 0.00066 -0.00104
Lu21 0.00113 0.00106 -0.00106
Lu22 -0.00089 -0.00016 -0.00139
Lu23 -0.00018 -0.00034 -0.00003
Lu24 -0.00172 0.00095 -0.00008
Lu25 0.00151 -0.00086 0.00048
Lu26 -0.02004 -0.03693 0.06984
Lu27 -0.00085 0.00177 0.00108
Lu28 -0.00140 -0.00075 0.00000
Lu29 -0.00026 -0.00422 -0.00206
Lu30 -0.00064 -0.00074 -0.00063
Lu31 -0.00644 0.00304 0.00059
Lu32 -0.00155 0.00015 -0.00118
Lu33 0.00933 -0.00248 -0.02164
Lu34 -0.00064 -0.00158 0.00215
Lu35 -0.00068 0.00146 -0.01107
Lu36 -0.00169 0.00071 -0.00091
Lu37 0.00031 0.00018 -0.00065
Lu38 0.00172 0.00185 0.00022
Lu39 0.00429 0.00970 -0.00925
Lu40 -0.00010 -0.00146 0.00035
Lu41 -0.00129 0.00171 -0.00118
Lu42 -0.00113 -0.00053 0.00320
Lu43 0.00564 0.00639 -0.00201
Lu44 -0.00065 -0.00096 0.00018
Lu45 0.00294 0.00054 -0.00055
Lu46 -0.00386 -0.00023 -0.00429
Lu47 -0.00094 0.00031 -0.00080
Lu48 0.00036 0.00058 -0.00158
Au1 0.00001 -0.00027 -0.00061
Au2 -0.00109 0.00085 0.00056
Au3 -0.00033 0.00028 0.00014
Au4 0.00105 0.00106 -0.00031
Au5 0.00058 0.01223 -0.01109
Au6 -0.00019 -0.00005 0.00182
Au7 -0.00017 -0.00140 -0.00008
Au8 0.00061 -0.00243 -0.00072

Lu27 moved by 0.01500 0.00000 0.00000; energy -847291.923849
Ge1 0.00031 0.00122 0.00057
Ge2 0.00037 0.00015 0.00072
Ge3 -0.00034 0.00011 0.00051
Ge4 0.00078 0.00071 -0.00158
Ge5 0.00050 -0.00039 0.00004
Ge6 0.00014 0.00009 0.00087
Ge7 -0.00036 -0.00050 -0.00108
Ge8 0.00021 -0.00049 -0.00097
Lu1 -0.00096 -0.00010 0.00016
Lu2 0.00154 -0.00051 0.00007
Lu3 -0.00036 0.00042 0.00014
Lu4 -0.00013 -0.00055 -0.00046
Lu5 0.00049 -0.00043 0.00043
Lu6 0.00017 -0.00085 -0.00061
Lu7 -0.00004 -0.00082 0.00061
Lu8 0.01585 -0.00026 -0.00742
Lu9 0.00355 -0.00050 0.00122
Lu10 -0.00038 0.00024 0.00104
Lu11 -0.00186 -0.00095 -0.00022
Lu12 0.00105 0.00024 0.00023
Lu13 -0.00030 -0.00177 0.00056
Lu14 -0.00213 0.00053 -0.00089
Lu15 0.00121 -0.00034 0.00103
Lu16 -0.00006 -0.00046 -0.00125
Lu17 0.00002 -0.00088 -0.00067
Lu18 0.00316 0.00503 0.00196
Lu19 0.00133 -0.00148 -0.00077
Lu20 -0.00032 0.00065 -0.00095
Lu21 0.00047 0.00005 -0.00206
Lu22 0.01237 0.00298 -0.01128
Lu23 -0.00041 0.00005 0.00050
Lu24 -0.00010 0.00021 0.00010
Lu25 0.00120 -0.00081 0.00041
Lu26 -0.00054 0.00057 0.00073
Lu27 -0.07318 0.00619 -0.00537
Lu28 -0.00126 -0.00074 -0.00016
Lu29 -0.00126 -0.00449 0.00565
Lu30 -0.00015 -0.00110 -0.00060
Lu31 0.00034 0.00148 0.00011
Lu32 -0.00069 -0.00002 0.00076
Lu33 0.00029 -0.00067 -0.00036
Lu34 0.00044 -0.00161 0.00280
Lu35 0.00032 -0.00004 0.00067
Lu36 0.00356 0.00458 0.00630
Lu37 0.00013 0.00022 -0.00012
Lu38 0.00050 0.00059 0.00009
Lu39 -0.00071 0.00106 0.00097
Lu40 -0.00213 -0.00086 0.00382
Lu41 -0.00183 0.00156 0.00016
Lu42 0.00618 0.00431 -0.00153
Lu43 0.00970 -0.00608 0.00014
Lu44 -0.00014 -0.00065 -0.00079
Lu45 0.00160 -0.00753 0.00024
Lu46 -0.00130 0.00031 -0.00009
Lu47 -0.00049 0.00001 -0.00026
Lu48 0.00075 0.00063 -0.00142
Au1 0.00045 0.00082 -0.00105
Au2 0.00269 0.00207 0.00003
Au3 0.00072 0.00045 -0.00020
Au4 0.01775 0.00483 0.00840
Au5 0.00165 -0.00411 -0.00026
Au6 -0.00024 -0.00015 0.00042
Au7 -0.00008 -0.00159 -0.00052
Au8 -0.00005 -0.00063 0.00049

Lu27 moved by -0.01500 0.00000 0.00000; energy -847291.924145
Ge1 -0.00049 0.00086 -0.00001
Ge2 0.00029 -0.00047 0.00117
Ge3 -0.00027 -0.00060 -0.00038
Ge4 -0.00036 0.00077 0.00041
Ge5 -0.00011 0.00026 0.00090
Ge6 0.00106 0.00284 0.00151
Ge7 -0.00018 -0.00049 0.00016
Ge8 0.00063 0.00022 -0.00058
Lu1 -0.00052 -0.00014 -0.00012
Lu2 -0.00053 -0.00107 0.00100
Lu3 -0.00069 -0.00037 -0.00047
Lu4 0.00031 -0.00095 -0.00077
Lu5 0.00027 0.00185 0.00057
Lu6 -0.00007 -0.00061 -0.00016
Lu7 -0.00002 0.00081 -0.00153
Lu8 -0.01410 0.00082 0.00651
Lu9 -0.00134 0.00066 -0.00097
Lu10 -0.00050 0.00001 -0.00010
Lu11 0.00139 0.00041 0.00204
Lu12 0.00013 0.00245 0.00042
Lu13 -0.00056 0.00114 -0.00125
Lu14 0.00145 0.00126 0.00041
Lu15 -0.00098 0.00048 -0.00112
Lu16 -0.00071 -0.00043 -0.00045
Lu17 0.00014 -0.00062 -0.00075
Lu18 -0.00483 -0.00412 -0.00189
Lu19 -0.00010 0.00055 0.00034
Lu20 -0.00059 0.00063 -0.00034
Lu21 0.00091 -0.00010 0.00040
Lu22 -0.01343 -0.00288 0.00793
Lu23 -0.00029 -0.00050 0.00002
Lu24 0.00016 0.00083 -0.00001
Lu25 0.00145 -0.00096 0.00067
Lu26 0.00158 -0.00150 -0.00080
Lu27 0.07364 -0.00606 0.00754
Lu28 -0.00080 -0.00061 -0.00047
Lu29 0.00145 0.00422 -0.00437
Lu30 -0.00084 -0.00085 -0.00070
Lu31 -0.00034 0.00015 -0.00058
Lu32 -0.00006 0.00070 -0.00025
Lu33 0.00097 0.00174 0.00028
Lu34 0.00083 -0.00054 0.00088
Lu35 -0.00013 -0.00108 0.00047
Lu36 -0.00365 -0.00435 -0.00708
Lu37 -0.00061 -0.00084 0.00034
Lu38 -0.00020 0.00115 -0.00014
Lu39 0.00180 -0.00079 0.00031
Lu40 0.00197 0.00042 -0.00464
Lu41 -0.00090 0.00162 0.00067
Lu42 -0.00630 -0.00335 0.00126
Lu43 -0.00993 0.00553 0.00066
Lu44 -0.00070 -0.00050 0.00039
Lu45 -0.00197 0.00743 0.00053
Lu46 0.00040 -0.00074 0.00073
Lu47 -0.00002 0.00034 -0.00021
Lu48 0.00025 0.00061 -0.00159
Au1 -0.00075 -0.00155 -0.00011
Au2 -0.00309 -0.00225 0.00021
Au3 -0.00073 0.00006 0.00121
Au4 -0.01707 -0.00430 -0.00911
Au5 -0.00155 0.00391 -0.00188
Au6 0.00066 0.00003 0.00075
Au7 -0.00100 -0.00073 0.00078
Au8 -0.00039 -0.00045 0.00135

Lu27 moved by -0.00373 0.01453 0.00000; energy -847291.923946
Ge1 0.00022 0.00084 -0.00009
Ge2 0.00050 0.00002 0.00114
Ge3 -0.00054 -0.00013 0.00012
Ge4 -0.00055 0.00116 0.00014
Ge5 0.00060 -0.00005 0.00057
Ge6 0.00044 0.00354 0.00193
Ge7 -0.00073 0.00013 -0.00041
Ge8 0.00046 -0.00019 -0.00062
Lu1 -0.00084 0.00012 0.00021
Lu2 0.00004 -0.00123 0.00083
Lu3 -0.00056 -0.00016 0.00004
Lu4 0.00025 -0.00079 -0.00068
Lu5 0.00076 0.00100 0.00060
Lu6 0.00005 -0.00059 -0.00034
Lu7 0.00056 0.00034 -0.00126
Lu8 -0.00530 0.00196 0.00297
Lu9 -0.00022 -0.00024 -0.00148
Lu10 -0.00056 0.00064 0.00040
Lu11 0.00015 0.00003 0.00132
Lu12 -0.00059 -0.00015 0.00085
Lu13 -0.00033 0.00077 -0.00068
Lu14 -0.00147 0.00470 0.00871
Lu15 -0.00019 0.00014 -0.00062
Lu16 -0.00041 -0.00045 -0.00128
Lu17 0.00026 -0.00121 -0.00110
Lu18 0.00013 0.00402 0.00182
Lu19 -0.00031 0.00044 -0.00049
Lu20 -0.00050 0.00040 -0.00070
Lu21 0.00063 -0.00052 -0.00059
Lu22 -0.00068 -0.00050 -0.00167
Lu23 -0.00012 -0.00046 -0.00023
Lu24 0.00187 0.00050 0.00028
Lu25 0.00151 -0.00059 0.00023
Lu26 0.00082 -0.00087 -0.00241
Lu27 0.02386 -0.09153 -0.00606
Lu28 -0.00114 -0.00050 -0.00075
Lu29 -0.00084 0.00749 -0.00827
Lu30 -0.00103 -0.00138 -0.00062
Lu31 -0.00049 0.00084 -0.00102
Lu32 -0.00084 0.00034 0.00064
Lu33 -0.00109 0.00267 0.00042
Lu34 0.00007 -0.00085 0.00237
Lu35 0.00010 -0.00060 0.00100
Lu36 0.00407 0.00099 0.00364
Lu37 -0.00056 -0.00063 0.00064
Lu38 0.00029 0.00120 -0.00009
Lu39 0.00147 -0.00070 0.00065
Lu40 0.00014 0.00120 -0.00667
Lu41 -0.00099 0.00162 0.00028
Lu42 0.00568 0.00585 -0.00324
Lu43 -0.01132 0.00670 -0.00148
Lu44 -0.00042 -0.00046 -0.00019
Lu45 -0.00422 0.01598 -0.00120
Lu46 0.00148 0.00121 0.00214
Lu47 -0.00015 0.00003 0.00018
Lu48 0.00007 0.00062 -0.00140
Au1 0.00010 -0.00005 -0.00037
Au2 -0.00217 0.00136 0.00035
Au3 0.00037 0.00052 0.00044
Au4 -0.00190 0.00087 -0.00101
Au5 -0.00550 0.03654 0.01014
Au6 0.00042 -0.00047 0.00091
Au7 -0.00074 -0.00102 0.00001
Au8 -0.00007 -0.00047 0.00106

Lu27 moved by 0.00373 -0.01453 0.00000; energy -847291.923746
Ge1 -0.00038 0.00122 0.00067
Ge2 0.00015 -0.00034 0.00074
Ge3 -0.00007 -0.00036 0.00002
Ge4 0.00098 0.00033 -0.00129
Ge5 -0.00021 -0.00007 0.00039
Ge6 0.00079 -0.00061 0.00045
Ge7 0.00019 -0.00112 -0.00051
Ge8 0.00039 -0.00008 -0.00093
Lu1 -0.00063 -0.00037 -0.00018
Lu2 0.00102 -0.00032 0.00025
Lu3 -0.00048 0.00021 -0.00037
Lu4 -0.00008 -0.00070 -0.00054
Lu5 0.00000 0.00041 0.00041
Lu6 0.00003 -0.00088 -0.00044
Lu7 -0.00059 -0.00035 0.00039
Lu8 0.00662 -0.00129 -0.00362
Lu9 0.00238 0.00041 0.00173
Lu10 -0.00033 -0.00039 0.00053
Lu11 -0.00062 -0.00056 0.00050
Lu12 0.00182 0.00285 -0.00021
Lu13 -0.00052 -0.00137 -0.00007
Lu14 0.00082 -0.00289 -0.00947
Lu15 0.00047 -0.00001 0.00053
Lu16 -0.00036 -0.00046 -0.00041
Lu17 -0.00010 -0.00029 -0.00035
Lu18 -0.00182 -0.00308 -0.00173
Lu19 0.00154 -0.00136 0.00010
Lu20 -0.00042 0.00087 -0.00059
Lu21 0.00077 0.00046 -0.00104
Lu22 0.00013 0.00072 -0.00202
Lu23 -0.00058 0.00001 0.00076
Lu24 -0.00182 0.00055 -0.00014
Lu25 0.00114 -0.00118 0.00085
Lu26 0.00020 0.00001 0.00222
Lu27 -0.02442 0.08933 0.00692
Lu28 -0.00090 -0.00086 0.00012
Lu29 0.00094 -0.00760 0.00928
Lu30 0.00005 -0.00057 -0.00068
Lu31 0.00047 0.00079 0.00055
Lu32 0.00009 0.00036 -0.00014
Lu33 0.00229 -0.00161 -0.00047
Lu34 0.00120 -0.00129 0.00128
Lu35 0.00009 -0.00050 0.00015
Lu36 -0.00427 -0.00093 -0.00458
Lu37 0.00007 0.00004 -0.00041
Lu38 0.00001 0.00054 0.00003
Lu39 -0.00039 0.00096 0.00065
Lu40 -0.00027 -0.00165 0.00590
Lu41 -0.00175 0.00155 0.00055
Lu42 -0.00569 -0.00485 0.00290
Lu43 0.01101 -0.00739 0.00220
Lu44 -0.00042 -0.00069 -0.00021
Lu45 0.00414 -0.01682 0.00214
Lu46 -0.00227 -0.00159 -0.00146
Lu47 -0.00036 0.00033 -0.00067
Lu48 0.00092 0.00061 -0.00160
Au1 -0.00042 -0.00067 -0.00076
Au2 0.00148 -0.00150 -0.00031
Au3 -0.00040 -0.00001 0.00058
Au4 0.00371 -0.00020 0.00138
Au5 0.00540 -0.03417 -0.01129
Au6 -0.00001 0.00036 0.00024
Au7 -0.00036 -0.00132 0.00025
Au8 -0.00037 -0.00061 0.00080

Lu27 moved by -0.00452 -0.00573 0.01310; energy -847291.923992
Ge1 -0.00018 0.00010 0.00055
Ge2 0.00004 -0.00029 0.00098
Ge3 -0.00018 -0.00029 -0.00008
Ge4 -0.00029 0.00065 0.00041
Ge5 0.00001 0.00015 0.00101
Ge6 0.00092 0.00276 0.00055
Ge7 -0.00043 -0.00046 -0.00028
Ge8 0.00063 -0.00008 -0.00084
Lu1 -0.00062 -0.00014 0.00028
Lu2 0.00242 -0.00029 0.00031
Lu3 -0.00034 0.00030 -0.00030
Lu4 0.00003 -0.00100 -0.00054
Lu5 0.00024 0.00058 0.00009
Lu6 0.00027 -0.00075 -0.00004
Lu7 -0.00026 -0.00067 -0.00051
Lu8 -0.00710 0.00113 0.00337
Lu9 0.00185 0.00061 0.00082
Lu10 -0.00033 0.00024 0.00053
Lu11 -0.00020 -0.00039 0.00092
Lu12 0.00109 0.00296 -0.00042
Lu13 -0.00011 -0.00054 -0.00064
Lu14 -0.00294 0.00938 0.01493
Lu15 0.00101 0.00007 -0.00004
Lu16 -0.00064 -0.00053 -0.00057
Lu17 -0.00001 -0.00062 -0.00034
Lu18 -0.00151 -0.00057 -0.00080
Lu19 0.00047 -0.00068 -0.00030
Lu20 -0.00038 0.00078 0.00027
Lu21 0.00138 0.00067 -0.00034
Lu22 -0.01305 -0.00316 0.00901
Lu23 -0.00004 -0.00034 0.00011
Lu24 0.00075 -0.00273 -0.00117
Lu25 0.00130 -0.00161 0.00115
Lu26 0.00135 -0.00075 0.00039
Lu27 0.01397 0.02605 -0.07024
Lu28 -0.00080 -0.00092 -0.00063
Lu29 0.00277 -0.01040 0.01287
Lu30 -0.00026 -0.00101 -0.00063
Lu31 0.00013 0.00042 0.00042
Lu32 -0.00043 0.00039 0.00044
Lu33 0.00003 0.00110 0.00009
Lu34 0.00146 -0.00029 0.00004
Lu35 0.00032 -0.00096 0.00026
Lu36 0.00077 0.00184 0.00172
Lu37 -0.00044 -0.00039 -0.00041
Lu38 0.00036 0.00116 -0.00032
Lu39 0.00112 -0.00096 0.00014
Lu40 0.00131 -0.00386 0.01522
Lu41 -0.00135 0.00187 0.00052
Lu42 -0.00671 -0.00599 0.00263
Lu43 -0.00076 -0.00160 -0.00041
Lu44 -0.00048 -0.00038 0.00086
Lu45 0.00237 -0.00898 0.00309
Lu46 0.00002 0.00016 0.00013
Lu47 0.00001 0.00046 -0.00013
Lu48 0.00090 0.00074 -0.00176
Au1 -0.00061 -0.00100 -0.00069
Au2 -0.00209 -0.00171 -0.00006
Au3 -0.00004 -0.00083 0.00082
Au4 0.00420 0.00057 0.00667
Au5 0.00155 0.00106 -0.00250
Au6 0.00016 0.00009 0.00053
Au7 -0.00183 -0.00116 0.00174
Au8 -0.00081 0.00004 0.00113

Lu27 moved by 0.00452 0.00573 -0.01310; energy -847291.923955
Ge1 0.00002 0.00196 0.00002
Ge2 0.00061 -0.00003 0.00091
Ge3 -0.00043 -0.00020 0.00023
Ge4 0.00073 0.00084 -0.00158
Ge5 0.00039 -0.00028 -0.00006
Ge6 0.00030 0.00013 0.00182
Ge7 -0.00011 -0.00053 -0.00065
Ge8 0.00022 -0.00020 -0.00072
Lu1 -0.00087 -0.00011 -0.00027
Lu2 -0.00134 -0.00126 0.00077
Lu3 -0.00072 -0.00024 -0.00003
Lu4 0.00013 -0.00049 -0.00068
Lu5 0.00054 0.00083 0.00090
Lu6 -0.00018 -0.00071 -0.00073
Lu7 0.00024 0.00065 -0.00036
Lu8 0.00852 -0.00060 -0.00403
Lu9 0.00030 -0.00044 -0.00059
Lu10 -0.00056 0.00002 0.00041
Lu11 -0.00030 -0.00015 0.00090
Lu12 0.00012 -0.00024 0.00107
Lu13 -0.00075 -0.00004 -0.00013
Lu14 0.00226 -0.00785 -0.01584
Lu15 -0.00074 0.00005 -0.00005
Lu16 -0.00013 -0.00037 -0.00111
Lu17 0.00018 -0.00087 -0.00109
Lu18 -0.00008 0.00164 0.00093
Lu19 0.00078 -0.00026 -0.00009
Lu20 -0.00053 0.00050 -0.00155
Lu21 0.00000 -0.00074 -0.00130
Lu22 0.01196 0.00325 -0.01241
Lu23 -0.00066 -0.00011 0.00041
Lu24 -0.00068 0.00378 0.00120
Lu25 0.00136 -0.00016 -0.00007
Lu26 -0.00030 -0.00017 -0.00049
Lu27 -0.01436 -0.02579 0.07199
Lu28 -0.00124 -0.00043 -0.00001
Lu29 -0.00274 0.01051 -0.01211
Lu30 -0.00071 -0.00093 -0.00066
Lu31 -0.00012 0.00122 -0.00091
Lu32 -0.00032 0.00031 0.00007
Lu33 0.00124 -0.00006 -0.00015
Lu34 -0.00022 -0.00187 0.00367
Lu35 -0.00013 -0.00015 0.00088
Lu36 -0.00100 -0.00180 -0.00270
Lu37 -0.00004 -0.00021 0.00063
Lu38 -0.00005 0.00059 0.00027
Lu39 -0.00004 0.00124 0.00115
Lu40 -0.00131 0.00319 -0.01541
Lu41 -0.00138 0.00131 0.00032
Lu42 0.00663 0.00706 -0.00291
Lu43 0.00089 0.00072 0.00119
Lu44 -0.00035 -0.00077 -0.00126
Lu45 -0.00262 0.00887 -0.00233
Lu46 -0.00091 -0.00058 0.00051
Lu47 -0.00052 -0.00010 -0.00033
Lu48 0.00009 0.00050 -0.00125
Au1 0.00030 0.00026 -0.00045
Au2 0.00125 0.00163 -0.00001
Au3 0.00005 0.00136 0.00019
Au4 -0.00250 0.00011 -0.00632
Au5 -0.00150 -0.00124 0.00031
Au6 0.00025 -0.00020 0.00061
Au7 0.00073 -0.00118 -0.00147
Au8 0.00036 -0.00113 0.00074

Lu28 moved by 0.01500 0.00000 0.00000; energy -847291.923636
Ge1 0.00177 0.00160 0.00186
Ge2 0.00344 -0.00809 -0.00518
Ge3 0.00007 -0.00014 -0.00056
Ge4 -0.00043 0.00107 -0.00050
Ge5 -0.00018 0.00047 0.00074
Ge6 0.00075 0.00224 0.00173
Ge7 0.00003 -0.00003 -0.00055
Ge8 0.00278 0.00257 0.00039
Lu1 -0.00062 0.00031 -0.00048
Lu2 0.00052 -0.00042 0.00063
Lu3 -0.00060 -0.00052 -0.00013
Lu4 0.00005 -0.00037 -0.00065
Lu5 0.00078 0.00010 0.00066
Lu6 0.01898 0.00161 0.00066
Lu7 -0.00084 -0.00172 0.00014
Lu8 0.00045 0.00011 -0.00011
Lu9 0.00137 -0.00016 0.00101
Lu10 -0.00083 0.00025 0.00145
Lu11 -0.00058 -0.00080 0.00098
Lu12 0.00102 0.00139 0.00102
Lu13 0.00429 0.00067 0.00462
Lu14 -0.00032 -0.00012 0.00066
Lu15 0.00371 0.00177 -0.01076
Lu16 0.00014 -0.00105 -0.00145
Lu17 0.00082 -0.00241 0.00008
Lu18 -0.00054 0.00067 0.00011
Lu19 0.00060 -0.00101 -0.00027
Lu20 -0.00061 0.00129 -0.00160
Lu21 0.00042 -0.00010 -0.00114
Lu22 0.00009 0.00036 -0.00241
Lu23 -0.00005 -0.00071 0.00038
Lu24 -0.00013 0.00092 0.00022
Lu25 0.00141 -0.00253 -0.00182
Lu26 0.00030 0.00038 0.00067
Lu27 -0.00049 -0.00025 0.00085
Lu28 -0.10416 0.00030 -0.00834
Lu29 0.00036 0.00044 0.00311
Lu30 0.00005 -0.00101 -0.00101
Lu31 -0.00053 0.00372 0.00243
Lu32 -0.00088 0.00083 -0.00019
Lu33 0.00147 0.00022 0.00020
Lu34 0.00208 -0.00157 0.00198
Lu35 -0.00207 0.00282 0.00351
Lu36 -0.00019 0.00041 -0.00024
Lu37 -0.00003 0.00038 -0.00030
Lu38 0.00081 0.00069 -0.00088
Lu39 0.00036 -0.00047 0.00086
Lu40 -0.00073 0.00116 -0.00099
Lu41 0.00311 0.00647 -0.00166
Lu42 -0.00019 0.00048 0.00026
Lu43 0.00004 -0.00044 0.00069
Lu44 0.00303 -0.00241 -0.00113
Lu45 0.00023 0.00024 -0.00026
Lu46 -0.00055 0.00065 0.00168
Lu47 0.00439 -0.01297 0.00595
Lu48 0.00903 -0.00225 -0.01157
Au1 -0.00018 -0.00002 -0.00023
Au2 -0.00036 -0.00061 0.00061
Au3 0.00011 0.00016 0.00059
Au4 0.00086 0.00005 0.00009
Au5 -0.00007 -0.00005 -0.00102
Au6 0.00009 0.00008 0.00083
Au7 0.00025 -0.00067 0.00037
Au8 0.04611 0.00599 0.01342

Lu28 moved by -0.01500 0.00000 0.00000; energy -847291.923929
Ge1 -0.00190 0.00048 -0.00128
Ge2 -0.00284 0.00785 0.00707
Ge3 -0.00067 -0.00035 0.00071
Ge4 0.00085 0.00043 -0.00064
Ge5 0.00056 -0.00061 0.00023
Ge6 0.00047 0.00062 0.00061
Ge7 -0.00057 -0.00096 -0.00037
Ge8 -0.00203 -0.00276 -0.00195
Lu1 -0.00087 -0.00056 0.00053
Lu2 0.00055 -0.00113 0.00044
Lu3 -0.00045 0.00058 -0.00021
Lu4 0.00012 -0.00113 -0.00058
Lu5 0.00000 0.00131 0.00034
Lu6 -0.01974 -0.00315 -0.00136
Lu7 0.00079 0.00179 -0.00103
Lu8 0.00082 0.00048 -0.00049
Lu9 0.00080 0.00030 -0.00079
Lu10 -0.00005 -0.00002 -0.00051
Lu11 0.00013 0.00028 0.00084
Lu12 0.00015 0.00131 -0.00035
Lu13 -0.00514 -0.00130 -0.00545
Lu14 -0.00037 0.00186 -0.00132
Lu15 -0.00345 -0.00169 0.01065
Lu16 -0.00089 0.00017 -0.00023
Lu17 -0.00071 0.00080 -0.00155
Lu18 -0.00100 0.00044 0.00001
Lu19 0.00062 0.00009 -0.00011
Lu20 -0.00029 -0.00002 0.00031
Lu21 0.00099 0.00005 -0.00049
Lu22 -0.00072 -0.00022 -0.00121
Lu23 -0.00068 0.00025 0.00017
Lu24 0.00021 0.00017 -0.00015
Lu25 0.00134 0.00074 0.00275
Lu26 0.00075 -0.00128 -0.00075
Lu27 -0.00003 0.00012 0.00066
Lu28 0.09964 -0.00227 0.00734
Lu29 -0.00023 -0.00069 -0.00179
Lu30 -0.00103 -0.00092 -0.00029
Lu31 0.00054 -0.00201 -0.00282
Lu32 0.00013 -0.00012 0.00070
Lu33 -0.00019 0.00083 -0.00026
Lu34 -0.00077 -0.00062 0.00169
Lu35 0.00229 -0.00402 -0.00245
Lu36 -0.00001 -0.00034 -0.00068
Lu37 -0.00047 -0.00098 0.00055
Lu38 -0.00055 0.00103 0.00085
Lu39 0.00075 0.00074 0.00042
Lu40 0.00061 -0.00165 0.00019
Lu41 -0.00568 -0.00305 0.00242
Lu42 -0.00004 0.00037 -0.00051
Lu43 0.00005 -0.00039 0.00005
Lu44 -0.00378 0.00105 0.00068
Lu45 -0.00052 -0.00027 0.00108
Lu46 -0.00033 -0.00104 -0.00100
Lu47 -0.00477 0.01350 -0.00647
Lu48 -0.00785 0.00345 0.00834
Au1 -0.00014 -0.00071 -0.00090
Au2 -0.00048 0.00056 -0.00066
Au3 -0.00014 0.00037 0.00044
Au4 0.00087 0.00063 0.00022
Au5 0.00012 -0.00004 -0.00110
Au6 0.00032 -0.00020 0.00032
Au7 -0.00135 -0.00167 -0.00008
Au8 -0.04371 -0.00648 -0.01080

Lu28 moved by -0.00373 0.01453 0.00000; energy -847291.923963
Ge1 0.00112 0.00129 0.00116
Ge2 -0.00883 0.02292 0.01767
Ge3 -0.00032 0.00136 0.00127
Ge4 0.00021 0.00066 -0.00059
Ge5 0.00052 0.00125 -0.00036
Ge6 0.00101 0.00170 0.00196
Ge7 -0.00056 -0.00027 0.00004
Ge8 -0.00093 0.00018 0.00005
Lu1 -0.00103 0.00229 0.00143
Lu2 0.00079 -0.00120 0.00039
Lu3 -0.00035 -0.00002 -0.00099
Lu4 -0.00020 -0.00087 -0.00026
Lu5 0.00014 0.00099 0.00062
Lu6 -0.00519 -0.00054 -0.00019
Lu7 -0.00130 0.01323 -0.01270
Lu8 0.00105 0.00040 -0.00051
Lu9 0.00113 -0.00047 0.00191
Lu10 -0.00153 0.00147 0.00120
Lu11 -0.00104 -0.00053 0.00176
Lu12 0.00060 0.00186 -0.00020
Lu13 0.00068 -0.00150 -0.00009
Lu14 -0.00043 0.00080 -0.00028
Lu15 0.00011 -0.00027 -0.00034
Lu16 0.00016 0.00076 -0.00034
Lu17 0.00553 -0.00004 -0.00081
Lu18 -0.00143 0.00026 0.00043
Lu19 0.00095 -0.00015 -0.00107
Lu20 -0.00039 0.00042 -0.00001
Lu21 0.00088 0.00026 -0.00098
Lu22 -0.00045 -0.00004 -0.00234
Lu23 -0.00093 -0.00053 0.00040
Lu24 -0.00067 0.00033 -0.00033
Lu25 0.00152 -0.00085 0.00152
Lu26 0.00073 -0.00065 -0.00008
Lu27 -0.00026 0.00013 0.00051
Lu28 0.02542 -0.07443 -0.00720
Lu29 0.00059 0.00158 0.00035
Lu30 -0.00059 -0.00185 -0.00081
Lu31 0.00059 -0.00088 -0.00092
Lu32 -0.00032 0.00001 0.00043
Lu33 0.00042 -0.00008 -0.00010
Lu34 0.00032 -0.00112 0.00198
Lu35 0.00330 0.00710 0.00690
Lu36 -0.00007 0.00086 -0.00010
Lu37 -0.00047 -0.00030 -0.00009
Lu38 0.00078 0.00117 -0.00040
Lu39 0.00063 0.00042 0.00027
Lu40 0.00090 -0.00121 0.00012
Lu41 -0.00127 0.00564 -0.00044
Lu42 0.00003 0.00033 -0.00024
Lu43 -0.00012 -0.00003 0.00042
Lu44 -0.00399 0.00201 0.00013
Lu45 -0.00013 0.00000 0.00051
Lu46 -0.00093 0.00028 0.00009
Lu47 -0.00899 0.02133 -0.00900
Lu48 -0.00342 -0.00250 0.00131
Au1 -0.00050 -0.00042 -0.00076
Au2 -0.00052 0.00012 -0.00095
Au3 -0.00015 0.00058 0.00079
Au4 0.00107 0.00102 -0.00132
Au5 -0.00011 0.00014 -0.00088
Au6 0.00023 0.00007 0.00053
Au7 0.00005 -0.00055 -0.00029
Au8 -0.00404 -0.00389 -0.00019

Lu28 moved by 0.00373 -0.01453 0.00000; energy -847291.923960
Ge1 -0.00127 0.00080 -0.00057
Ge2 0.00993 -0.02445 -0.01685
Ge3 -0.00029 -0.00186 -0.00114
Ge4 0.00020 0.00085 -0.00055
Ge5 -0.00012 -0.00138 0.00131
Ge6 0.00020 0.00115 0.00038
Ge7 0.00002 -0.00073 -0.00095
Ge8 0.00163 -0.00032 -0.00151
Lu1 -0.00045 -0.00258 -0.00138
Lu2 0.00026 -0.00035 0.00069
Lu3 -0.00070 0.00008 0.00065
Lu4 0.00038 -0.00063 -0.00098
Lu5 0.00064 0.00043 0.00038
Lu6 0.00535 -0.00096 -0.00060
Lu7 0.00125 -0.01376 0.01219
Lu8 0.00020 0.00018 -0.00009
Lu9 0.00101 0.00062 -0.00167
Lu10 0.00062 -0.00119 -0.00026
Lu11 0.00060 -0.00001 0.00006
Lu12 0.00059 0.00083 0.00087
Lu13 -0.00149 0.00092 -0.00047
Lu14 -0.00026 0.00096 -0.00038
Lu15 0.00024 0.00040 0.00006
Lu16 -0.00090 -0.00168 -0.00139
Lu17 -0.00549 -0.00153 -0.00065
Lu18 -0.00012 0.00086 -0.00030
Lu19 0.00028 -0.00078 0.00068
Lu20 -0.00053 0.00086 -0.00128
Lu21 0.00052 -0.00032 -0.00066
Lu22 -0.00018 0.00020 -0.00127
Lu23 0.00023 0.00007 0.00014
Lu24 0.00075 0.00079 0.00040
Lu25 0.00112 -0.00090 -0.00045
Lu26 0.00031 -0.00026 -0.00002
Lu27 -0.00025 -0.00028 0.00100
Lu28 -0.02766 0.07377 0.00736
Lu29 -0.00040 -0.00182 0.00087
Lu30 -0.00040 -0.00013 -0.00050
Lu31 -0.00059 0.00249 0.00042
Lu32 -0.00043 0.00072 0.00006
Lu33 0.00086 0.00114 0.00005
Lu34 0.00096 -0.00101 0.00167
Lu35 -0.00297 -0.00800 -0.00554
Lu36 -0.00011 -0.00080 -0.00080
Lu37 -0.00002 -0.00030 0.00035
Lu38 -0.00048 0.00058 0.00037
Lu39 0.00046 -0.00015 0.00104
Lu40 -0.00103 0.00075 -0.00094
Lu41 -0.00134 -0.00224 0.00122
Lu42 -0.00026 0.00053 0.00001
Lu43 0.00021 -0.00080 0.00033
Lu44 0.00330 -0.00323 -0.00055
Lu45 -0.00017 -0.00003 0.00029
Lu46 0.00004 -0.00069 0.00057
Lu47 0.00816 -0.02035 0.00826
Lu48 0.00438 0.00378 -0.00421
Au1 0.00020 -0.00031 -0.00038
Au2 -0.00030 -0.00017 0.00089
Au3 0.00013 -0.00004 0.00022
Au4 0.00065 -0.00032 0.00164
Au5 0.00016 -0.00023 -0.00123
Au6 0.00019 -0.00019 0.00063
Au7 -0.00114 -0.00179 0.00055
Au8 0.00330 0.00283 0.00197

Lu28 moved by -0.00452 -0.00573 0.01310; energy -847291.923995
Ge1 0.00018 0.00093 -0.00010
Ge2 -0.00240 0.00498 0.00465
Ge3 -0.00160 -0.00083 -0.00046
Ge4 0.00017 0.00094 -0.00078
Ge5 0.00000 -0.00136 0.00148
Ge6 0.00077 0.00091 0.00160
Ge7 -0.00034 -0.00069 -0.00034
Ge8 0.00124 -0.00346 0.00075
Lu1 -0.00098 -0.00178 0.00047
Lu2 0.00025 -0.00009 0.00045
Lu3 -0.00022 0.00018 -0.00009
Lu4 0.00035 -0.00134 -0.00064
Lu5 -0.00006 0.00091 0.00004
Lu6 -0.01167 -0.00181 0.00065
Lu7 0.00155 -0.00994 0.00893
Lu8 0.00063 0.00042 -0.00040
Lu9 0.00181 0.00287 -0.00445
Lu10 -0.00023 -0.00047 -0.00054
Lu11 0.00031 0.00076 0.00035
Lu12 0.00050 0.00140 0.00024
Lu13 0.00679 0.00065 0.01724
Lu14 -0.00035 0.00097 -0.00099
Lu15 -0.00757 -0.00358 0.02162
Lu16 -0.00101 0.00031 -0.00026
Lu17 0.00044 -0.00018 -0.00101
Lu18 -0.00061 0.00026 -0.00019
Lu19 0.00084 -0.00064 0.00011
Lu20 -0.00074 0.00058 -0.00122
Lu21 0.00087 -0.00008 -0.00034
Lu22 -0.00046 0.00006 -0.00086
Lu23 0.00002 -0.00023 0.00080
Lu24 0.00018 -0.00036 0.00028
Lu25 0.00237 -0.00015 -0.00100
Lu26 0.00069 0.00012 -0.00021
Lu27 -0.00002 -0.00044 0.00040
Lu28 0.02250 0.01987 -0.07298
Lu29 -0.00484 -0.00072 -0.00185
Lu30 -0.00060 -0.00143 -0.00047
Lu31 0.00067 0.00243 -0.00021
Lu32 -0.00021 -0.00010 0.00041
Lu33 0.00081 0.00104 -0.00014
Lu34 0.00171 -0.00239 0.00232
Lu35 0.00226 0.00640 0.00583
Lu36 -0.00026 -0.00080 -0.00038
Lu37 0.00005 -0.00058 0.00040
Lu38 -0.00048 0.00092 0.00087
Lu39 0.00064 0.00026 0.00053
Lu40 -0.00135 0.00035 -0.00056
Lu41 -0.00621 -0.00433 0.00318
Lu42 0.00013 0.00067 -0.00039
Lu43 -0.00018 -0.00112 0.00079
Lu44 0.00010 -0.00186 -0.00056
Lu45 -0.00043 0.00010 -0.00002
Lu46 -0.00017 0.00061 0.00148
Lu47 0.00671 -0.00957 0.00180
Lu48 -0.01084 0.00376 0.01137
Au1 0.00019 -0.00036 -0.00036
Au2 -0.00031 -0.00016 0.00076
Au3 -0.00111 0.00008 0.00042
Au4 0.00093 -0.00173 0.00215
Au5 -0.00016 0.00012 -0.00070
Au6 0.00005 -0.00010 0.00073
Au7 -0.00105 -0.00190 0.00030
Au8 -0.00024 0.00070 -0.00089

Lu28 moved by 0.00452 0.00573 -0.01310; energy -847291.923925
Ge1 -0.00031 0.00116 0.00067
Ge2 0.00298 -0.00520 -0.00262
Ge3 0.00099 0.00036 0.00060
Ge4 0.00025 0.00057 -0.00037
Ge5 0.00038 0.00123 -0.00053
Ge6 0.00046 0.00195 0.00078
Ge7 -0.00020 -0.00029 -0.00056
Ge8 -0.00039 0.00317 -0.00230
Lu1 -0.00050 0.00154 -0.00041
Lu2 0.00082 -0.00147 0.00064
Lu3 -0.00085 -0.00013 -0.00025
Lu4 -0.00018 -0.00014 -0.00059
Lu5 0.00082 0.00050 0.00096
Lu6 0.01168 0.00035 -0.00147
Lu7 -0.00155 0.00950 -0.00965
Lu8 0.00063 0.00017 -0.00020
Lu9 0.00034 -0.00276 0.00476
Lu10 -0.00066 0.00071 0.00148
Lu11 -0.00075 -0.00128 0.00146
Lu12 0.00065 0.00130 0.00045
Lu13 -0.00782 -0.00137 -0.01825
Lu14 -0.00033 0.00079 0.00032
Lu15 0.00745 0.00363 -0.02107
Lu16 0.00026 -0.00120 -0.00143
Lu17 -0.00030 -0.00136 -0.00039
Lu18 -0.00092 0.00087 0.00030
Lu19 0.00041 -0.00031 -0.00049
Lu20 -0.00016 0.00070 -0.00008
Lu21 0.00053 0.00003 -0.00127
Lu22 -0.00016 0.00008 -0.00277
Lu23 -0.00073 -0.00022 -0.00024
Lu24 -0.00010 0.00144 -0.00021
Lu25 0.00037 -0.00163 0.00201
Lu26 0.00036 -0.00100 0.00014
Lu27 -0.00048 0.00029 0.00112
Lu28 -0.02426 -0.02090 0.07234
Lu29 0.00500 0.00050 0.00304
Lu30 -0.00038 -0.00052 -0.00083
Lu31 -0.00070 -0.00084 -0.00022
Lu32 -0.00053 0.00079 0.00007
Lu33 0.00045 0.00000 0.00007
Lu34 -0.00046 0.00026 0.00131
Lu35 -0.00205 -0.00753 -0.00483
Lu36 0.00008 0.00089 -0.00054
Lu37 -0.00055 -0.00002 -0.00014
Lu38 0.00076 0.00082 -0.00091
Lu39 0.00045 -0.00001 0.00075
Lu40 0.00122 -0.00081 -0.00024
Lu41 0.00369 0.00775 -0.00240
Lu42 -0.00034 0.00019 0.00014
Lu43 0.00025 0.00030 -0.00005
Lu44 -0.00096 0.00069 0.00015
Lu45 0.00013 -0.00012 0.00084
Lu46 -0.00070 -0.00098 -0.00083
Lu47 -0.00733 0.01006 -0.00219
Lu48 0.01223 -0.00261 -0.01479
Au1 -0.00048 -0.00037 -0.00078
Au2 -0.00052 0.00010 -0.00084
Au3 0.00110 0.00045 0.00060
Au4 0.00079 0.00239 -0.00183
Au5 0.00021 -0.00020 -0.00140
Au6 0.00037 -0.00002 0.00042
Au7 -0.00007 -0.00043 -0.00005
Au8 -0.00040 -0.00178 0.00264

Lu29 moved by 0.01500 0.00000 0.00000; energy -847291.924054
Ge1 0.00011 0.00111 0.00047
Ge2 -0.00030 0.00024 0.00131
Ge3 -0.00011 0.00038 0.00006
Ge4 0.00056 -0.00005 -0.00102
Ge5 0.00028 -0.00015 0.00035
Ge6 0.00158 0.00034 0.00073
Ge7 0.00059 0.00309 0.00076
Ge8 0.00135 -0.00090 -0.00035
Lu1 -0.00075 0.00031 0.00017
Lu2 0.00147 -0.00001 -0.00042
Lu3 -0.00147 0.00047 -0.00112
Lu4 0.00014 -0.00019 -0.00121
Lu5 0.00044 0.00036 0.00098
Lu6 0.00061 -0.00094 -0.00042
Lu7 0.00249 0.00052 0.00206
Lu8 -0.00166 0.00205 -0.00158
Lu9 0.00063 0.00048 -0.00049
Lu10 -0.00018 0.00088 0.00091
Lu11 0.00018 -0.00070 0.00181
Lu12 0.00048 0.00124 0.00039
Lu13 -0.00046 -0.00014 0.00009
Lu14 0.00045 -0.00235 -0.00151
Lu15 0.01979 -0.00253 0.00634
Lu16 -0.00005 -0.00033 -0.00154
Lu17 -0.00012 -0.00093 -0.00075
Lu18 -0.00133 0.00272 -0.00119
Lu19 0.00059 -0.00116 -0.00039
Lu20 0.00020 0.00022 -0.00024
Lu21 0.00071 0.00003 -0.00134
Lu22 -0.00049 -0.00012 -0.00164
Lu23 0.00043 -0.00089 -0.00024
Lu24 0.00002 0.00038 -0.00003
Lu25 0.00079 -0.00100 0.00093
Lu26 0.00133 -0.00229 -0.00016
Lu27 -0.00161 -0.00135 0.00288
Lu28 -0.00074 -0.00009 -0.00556
Lu29 -0.06688 -0.00650 0.01119
Lu30 -0.00020 -0.00187 -0.00069
Lu31 0.00259 -0.00129 0.00101
Lu32 -0.00161 0.00192 0.00129
Lu33 0.00076 0.00047 0.00037
Lu34 0.01383 -0.00284 -0.00161
Lu35 0.00235 -0.00275 0.00351
Lu36 -0.00030 -0.00025 -0.00097
Lu37 0.00001 -0.00053 0.00004
Lu38 -0.00244 -0.00054 0.00018
Lu39 0.00071 0.00084 0.00031
Lu40 0.00022 -0.00030 -0.00054
Lu41 -0.00223 0.00118 0.00121
Lu42 0.01124 0.00308 0.00893
Lu43 0.00753 -0.00189 -0.00956
Lu44 0.00040 0.00066 0.00084
Lu45 -0.00013 0.00057 0.00099
Lu46 -0.00091 0.00029 0.00045
Lu47 0.00057 -0.00027 -0.00006
Lu48 0.00032 0.00014 -0.00117
Au1 0.00000 -0.00025 -0.00034
Au2 0.00004 -0.00022 -0.00008
Au3 0.00087 0.00095 0.00100
Au4 0.00826 0.00943 -0.00360
Au5 0.00052 0.00038 -0.00140
Au6 0.00013 -0.00029 0.00048
Au7 -0.00054 -0.00054 0.00001
Au8 -0.00105 0.00174 -0.01081

Lu29 moved by -0.01500 0.00000 0.00000; energy -847291.924034
Ge1 -0.00029 0.00097 0.00009
Ge2 0.00096 -0.00056 0.00058
Ge3 -0.00049 -0.00086 0.00009
Ge4 -0.00014 0.00154 -0.00012
Ge5 0.00011 0.00002 0.00059
Ge6 -0.00036 0.00253 0.00164
Ge7 -0.00116 -0.00410 -0.00168
Ge8 -0.00050 0.00066 -0.00122
Lu1 -0.00073 -0.00054 -0.00015
Lu2 -0.00043 -0.00154 0.00152
Lu3 0.00041 -0.00043 0.00078
Lu4 0.00003 -0.00132 -0.00001
Lu5 0.00033 0.00104 0.00001
Lu6 -0.00050 -0.00051 -0.00033
Lu7 -0.00260 -0.00064 -0.00302
Lu8 0.00292 -0.00143 0.00094
Lu9 0.00153 -0.00031 0.00071
Lu10 -0.00070 -0.00063 0.00003
Lu11 -0.00065 0.00018 -0.00001
Lu12 0.00072 0.00145 0.00027
Lu13 -0.00039 -0.00046 -0.00082
Lu14 -0.00118 0.00422 0.00086
Lu15 -0.02029 0.00270 -0.00654
Lu16 -0.00071 -0.00057 -0.00014
Lu17 0.00029 -0.00057 -0.00067
Lu18 -0.00019 -0.00160 0.00130
Lu19 0.00065 0.00021 0.00000
Lu20 -0.00112 0.00106 -0.00105
Lu21 0.00070 -0.00007 -0.00028
Lu22 -0.00015 0.00026 -0.00200
Lu23 -0.00113 0.00043 0.00076
Lu24 0.00005 0.00069 0.00011
Lu25 0.00185 -0.00077 0.00016
Lu26 -0.00032 0.00137 0.00006
Lu27 0.00110 0.00119 -0.00139
Lu28 -0.00134 -0.00127 0.00498
Lu29 0.06749 0.00670 -0.01030
Lu30 -0.00078 -0.00007 -0.00060
Lu31 -0.00249 0.00292 -0.00148
Lu32 0.00088 -0.00126 -0.00082
Lu33 0.00050 0.00058 -0.00043
Lu34 -0.01203 0.00063 0.00507
Lu35 -0.00218 0.00163 -0.00242
Lu36 0.00011 0.00033 0.00004
Lu37 -0.00052 -0.00007 0.00020
Lu38 0.00266 0.00225 -0.00024
Lu39 0.00040 -0.00056 0.00099
Lu40 -0.00035 -0.00016 -0.00027
Lu41 -0.00052 0.00198 -0.00035
Lu42 -0.01111 -0.00213 -0.00895
Lu43 -0.00760 0.00111 0.01058
Lu44 -0.00125 -0.00180 -0.00124
Lu45 -0.00017 -0.00061 -0.00018
Lu46 0.00002 -0.00071 0.00018
Lu47 -0.00107 0.00063 -0.00039
Lu48 0.00068 0.00111 -0.00182
Au1 -0.00030 -0.00048 -0.00080
Au2 -0.00086 0.00015 0.00002
Au3 -0.00083 -0.00043 0.00003
Au4 -0.00672 -0.00920 0.00413
Au5 -0.00046 -0.00043 -0.00066
Au6 0.00028 0.00016 0.00067
Au7 -0.00056 -0.00178 0.00025
Au8 0.00051 -0.00283 0.01270

Lu29 moved by -0.00373 0.01453 0.00000; energy -847291.924097
Ge1 -0.00027 0.00110 0.00007
Ge2 0.00074 -0.00081 0.00131
Ge3 0.00026 0.00032 -0.00015
Ge4 -0.00075 0.00105 0.00013
Ge5 0.00016 0.00019 0.00059
Ge6 -0.00039 0.00325 0.00139
Ge7 0.00342 0.00189 0.00098
Ge8 -0.00066 -0.00009 -0.00110
Lu1 -0.00083 0.00005 -0.00033
Lu2 0.00321 -0.00097 -0.00095
Lu3 -0.00117 0.00014 -0.00032
Lu4 -0.00048 -0.00025 -0.00012
Lu5 -0.00030 0.00035 0.00108
Lu6 -0.00091 -0.00064 -0.00046
Lu7 -0.00158 0.00274 0.00173
Lu8 0.00235 -0.00041 0.00073
Lu9 0.00110 -0.00007 0.00015
Lu10 -0.00056 0.00065 0.00122
Lu11 0.00069 0.00018 0.00185
Lu12 0.00098 0.00096 -0.00015
Lu13 -0.00042 -0.00011 -0.00109
Lu14 -0.00675 0.01512 0.00468
Lu15 -0.00245 -0.00050 -0.00177
Lu16 -0.00054 -0.00050 -0.00061
Lu17 0.00045 -0.00064 -0.00026
Lu18 0.00026 0.00178 -0.00119
Lu19 0.00159 -0.00089 -0.00122
Lu20 -0.00017 0.00056 -0.00116
Lu21 0.00068 0.00007 -0.00044
Lu22 -0.00052 -0.00036 -0.00155
Lu23 -0.00109 0.00053 0.00053
Lu24 0.00013 0.00047 0.00022
Lu25 0.00112 -0.00195 0.00126
Lu26 -0.00030 0.01079 0.00905
Lu27 -0.00410 0.00667 -0.00986
Lu28 -0.00055 0.00101 0.00131
Lu29 0.01054 -0.06477 0.01303
Lu30 -0.00087 -0.00034 -0.00039
Lu31 -0.00216 0.00245 0.00150
Lu32 0.00185 -0.00033 -0.00083
Lu33 0.00050 0.00041 -0.00059
Lu34 -0.00236 0.00100 0.00459
Lu35 -0.00426 0.00935 -0.00320
Lu36 -0.00012 0.00023 -0.00010
Lu37 -0.00037 -0.00011 0.00003
Lu38 0.00063 0.00147 -0.00003
Lu39 -0.00028 -0.00157 0.00049
Lu40 -0.00040 0.00009 -0.00028
Lu41 -0.00131 0.00121 0.00052
Lu42 -0.00090 0.00027 0.00015
Lu43 -0.00073 -0.00192 0.00218
Lu44 0.00027 0.00027 -0.00398
Lu45 -0.00050 -0.00016 -0.00029
Lu46 0.00024 -0.00046 0.00065
Lu47 -0.00108 0.00070 -0.00053
Lu48 0.00022 0.00034 -0.00124
Au1 -0.00030 0.00010 -0.00006
Au2 -0.00047 -0.00008 -0.00006
Au3 -0.00119 0.00064 0.00042
Au4 0.00795 0.01066 -0.00413
Au5 0.00011 0.00007 -0.00151
Au6 0.00005 0.00022 0.00024
Au7 -0.00016 -0.00121 0.00010
Au8 0.00274 -0.00022 -0.01227

Lu29 moved by 0.00373 -0.01453 0.00000; energy -847291.924017
Ge1 0.00010 0.00097 0.00049
Ge2 -0.00009 0.00050 0.00058
Ge3 -0.00086 -0.00080 0.00029
Ge4 0.00120 0.00047 -0.00128
Ge5 0.00024 -0.00032 0.00035
Ge6 0.00158 -0.00030 0.00101
Ge7 -0.00394 -0.00294 -0.00189
Ge8 0.00148 -0.00019 -0.00045
Lu1 -0.00065 -0.00029 0.00035
Lu2 -0.00215 -0.00056 0.00202
Lu3 0.00011 -0.00010 -0.00002
Lu4 0.00066 -0.00126 -0.00110
Lu5 0.00106 0.00107 -0.00009
Lu6 0.00102 -0.00081 -0.00029
Lu7 0.00146 -0.00287 -0.00271
Lu8 -0.00112 0.00099 -0.00135
Lu9 0.00106 0.00024 0.00008
Lu10 -0.00031 -0.00040 -0.00028
Lu11 -0.00116 -0.00072 -0.00004
Lu12 0.00022 0.00173 0.00081
Lu13 -0.00043 -0.00049 0.00035
Lu14 0.00628 -0.01401 -0.00543
Lu15 0.00284 0.00061 0.00170
Lu16 -0.00022 -0.00040 -0.00107
Lu17 -0.00027 -0.00086 -0.00116
Lu18 -0.00181 -0.00068 0.00132
Lu19 -0.00035 -0.00005 0.00083
Lu20 -0.00076 0.00071 -0.00013
Lu21 0.00073 -0.00012 -0.00119
Lu22 -0.00013 0.00051 -0.00209
Lu23 0.00040 -0.00099 0.00000
Lu24 -0.00007 0.00062 -0.00015
Lu25 0.00153 0.00018 -0.00016
Lu26 0.00128 -0.01130 -0.00889
Lu27 0.00366 -0.00689 0.01164
Lu28 -0.00149 -0.00237 -0.00194
Lu29 -0.00999 0.06510 -0.01219
Lu30 -0.00011 -0.00160 -0.00090
Lu31 0.00214 -0.00071 -0.00198
Lu32 -0.00257 0.00102 0.00131
Lu33 0.00075 0.00065 0.00050
Lu34 0.00360 -0.00318 -0.00099
Lu35 0.00426 -0.01001 0.00415
Lu36 -0.00006 -0.00015 -0.00081
Lu37 -0.00013 -0.00048 0.00021
Lu38 -0.00032 0.00029 -0.00004
Lu39 0.00135 0.00176 0.00079
Lu40 0.00027 -0.00056 -0.00052
Lu41 -0.00142 0.00195 0.00034
Lu42 0.00066 0.00055 -0.00039
Lu43 0.00080 0.00109 -0.00144
Lu44 -0.00113 -0.00144 0.00360
Lu45 0.00021 0.00009 0.00112
Lu46 -0.00112 0.00003 -0.00002
Lu47 0.00058 -0.00035 0.00007
Lu48 0.00080 0.00089 -0.00175
Au1 0.00000 -0.00083 -0.00108
Au2 -0.00036 0.00001 0.00000
Au3 0.00116 -0.00011 0.00062
Au4 -0.00667 -0.01034 0.00470
Au5 -0.00003 -0.00015 -0.00056
Au6 0.00035 -0.00034 0.00093
Au7 -0.00093 -0.00112 0.00016
Au8 -0.00317 -0.00095 0.01411

Lu29 moved by -0.00452 -0.00573 0.01310; energy -847291.923716
Ge1 -0.00013 0.00105 0.00059
Ge2 0.00162 0.00156 0.00324
Ge3 0.00014 0.00014 0.00048
Ge4 0.00020 0.00130 0.00023
Ge5 0.00031 -0.00004 0.00069
Ge6 -0.00007 0.00205 0.00095
Ge7 -0.00213 -0.00290 -0.00226
Ge8 0.00060 -0.00004 0.00007
Lu1 -0.00034 -0.00063 0.00091
Lu2 -0.00236 -0.00134 0.00201
Lu3 -0.00009 -0.00010 0.00056
Lu4 -0.00011 -0.00111 -0.00084
Lu5 0.00015 0.00031 0.00040
Lu6 0.00090 -0.00083 -0.00013
Lu7 -0.00050 -0.00156 -0.00063
Lu8 -0.00003 0.00072 0.00053
Lu9 0.00137 0.00011 0.00015
Lu10 -0.00026 -0.00057 0.00006
Lu11 -0.00100 -0.00007 0.00024
Lu12 0.00065 0.00176 0.00046
Lu13 -0.00069 0.00020 0.00011
Lu14 0.00252 -0.00332 -0.00068
Lu15 -0.00542 0.00222 -0.00096
Lu16 0.00030 -0.00057 -0.00032
Lu17 -0.00023 -0.00052 0.00002
Lu18 -0.00068 -0.00211 0.00119
Lu19 0.00040 -0.00028 0.00074
Lu20 -0.00067 0.00051 -0.00069
Lu21 0.00060 -0.00031 -0.00110
Lu22 -0.00005 0.00055 -0.00203
Lu23 -0.00132 0.00044 0.00053
Lu24 0.00082 0.00172 -0.00024
Lu25 -0.00075 -0.00027 0.00083
Lu26 -0.00004 0.00298 0.00203
Lu27 0.00631 -0.00920 0.01541
Lu28 0.00073 -0.00126 -0.00046
Lu29 0.03223 0.04187 -0.09242
Lu30 -0.00098 -0.00034 -0.00080
Lu31 -0.00143 -0.00057 -0.00131
Lu32 -0.00003 -0.00039 0.00088
Lu33 0.00145 0.00041 0.00004
Lu34 -0.00862 0.00043 0.00398
Lu35 0.00413 -0.00802 0.00311
Lu36 -0.00046 0.00066 -0.00070
Lu37 -0.00042 -0.00004 0.00020
Lu38 0.00150 0.00161 -0.00012
Lu39 0.00099 0.00062 0.00109
Lu40 0.00028 -0.00029 -0.00061
Lu41 -0.00062 -0.00042 0.00079
Lu42 0.00317 0.00106 0.00302
Lu43 -0.01040 0.00289 0.01379
Lu44 -0.00138 0.00134 -0.00001
Lu45 0.00019 -0.00047 0.00004
Lu46 -0.00056 -0.00019 0.00173
Lu47 0.00074 -0.00033 -0.00003
Lu48 0.00163 0.00240 -0.00093
Au1 -0.00010 -0.00063 -0.00128
Au2 -0.00040 -0.00011 0.00039
Au3 0.00144 -0.00023 0.00000
Au4 -0.00895 -0.01205 0.00285
Au5 -0.00086 -0.00125 -0.00715
Au6 0.00021 -0.00019 0.00104
Au7 0.00007 -0.00043 -0.00056
Au8 -0.01356 -0.01794 0.05087

Lu29 moved by 0.00452 0.00573 -0.01310; energy -847291.923759
Ge1 -0.00004 0.00103 -0.00003
Ge2 -0.00097 -0.00187 -0.00133
Ge3 -0.00074 -0.00060 -0.00033
Ge4 0.00022 0.00020 -0.00138
Ge5 0.00010 -0.00009 0.00025
Ge6 0.00130 0.00083 0.00142
Ge7 0.00158 0.00188 0.00136
Ge8 0.00025 -0.00024 -0.00163
Lu1 -0.00115 0.00040 -0.00088
Lu2 0.00339 -0.00021 -0.00095
Lu3 -0.00097 0.00014 -0.00090
Lu4 0.00028 -0.00040 -0.00039
Lu5 0.00063 0.00110 0.00060
Lu6 -0.00081 -0.00063 -0.00062
Lu7 0.00045 0.00152 -0.00029
Lu8 0.00130 -0.00014 -0.00111
Lu9 0.00079 0.00005 0.00008
Lu10 -0.00063 0.00081 0.00089
Lu11 0.00054 -0.00047 0.00158
Lu12 0.00054 0.00093 0.00021
Lu13 -0.00015 -0.00080 -0.00086
Lu14 -0.00321 0.00514 0.00001
Lu15 0.00578 -0.00208 0.00089
Lu16 -0.00107 -0.00032 -0.00136
Lu17 0.00040 -0.00098 -0.00142
Lu18 -0.00086 0.00319 -0.00108
Lu19 0.00084 -0.00068 -0.00113
Lu20 -0.00027 0.00075 -0.00061
Lu21 0.00081 0.00027 -0.00054
Lu22 -0.00059 -0.00040 -0.00157
Lu23 0.00062 -0.00089 0.00001
Lu24 -0.00075 -0.00064 0.00032
Lu25 0.00351 -0.00152 0.00022
Lu26 0.00108 -0.00390 -0.00227
Lu27 -0.00658 0.00871 -0.01342
Lu28 -0.00294 -0.00009 -0.00023
Lu29 -0.03217 -0.04221 0.09605
Lu30 0.00001 -0.00161 -0.00049
Lu31 0.00162 0.00245 0.00085
Lu32 -0.00075 0.00110 -0.00036
Lu33 -0.00018 0.00064 -0.00012
Lu34 0.01002 -0.00261 -0.00037
Lu35 -0.00400 0.00703 -0.00200
Lu36 0.00026 -0.00058 -0.00023
Lu37 -0.00008 -0.00056 0.00006
Lu38 -0.00119 0.00015 0.00006
Lu39 0.00012 -0.00035 0.00020
Lu40 -0.00042 -0.00017 -0.00018
Lu41 -0.00217 0.00368 0.00004
Lu42 -0.00345 -0.00021 -0.00343
Lu43 0.01008 -0.00358 -0.01260
Lu44 0.00058 -0.00264 -0.00045
Lu45 -0.00047 0.00045 0.00078
Lu46 -0.00033 -0.00023 -0.00109
Lu47 -0.00123 0.00069 -0.00042
Lu48 -0.00062 -0.00117 -0.00212
Au1 -0.00019 -0.00008 0.00013
Au2 -0.00042 0.00005 -0.00045
Au3 -0.00147 0.00075 0.00102
Au4 0.00999 0.01184 -0.00226
Au5 0.00090 0.00116 0.00502
Au6 0.00020 0.00007 0.00012
Au7 -0.00118 -0.00191 0.00082
Au8 0.01387 0.01787 -0.05208

Lu30 moved by 0.01500 0.00000 0.00000; energy -847291.923847
Ge1 0.00020 0.00114 0.00000
Ge2 0.00060 -0.00126 0.00122
Ge3 0.00235 -0.00109 -0.00071
Ge4 0.01314 0.01536 0.01122
Ge5 0.00141 0.00250 0.00704
Ge6 0.00204 0.00119 0.00279
Ge7 -0.00037 -0.00002 -0.00054
Ge8 0.00101 0.00198 -0.00174
Lu1 0.01585 -0.00384 0.00700
Lu2 0.00032 -0.00051 0.00077
Lu3 -0.00063 -0.00017 -0.00005
Lu4 0.01679 -0.00434 -0.00453
Lu5 0.00074 0.00055 0.00084
Lu6 -0.00034 -0.00138 -0.00043
Lu7 -0.00186 0.00206 0.00053
Lu8 0.00140 0.00061 0.00010
Lu9 0.00120 0.00033 0.00014
Lu10 0.00917 0.00202 -0.00240
Lu11 0.00207 0.00122 0.00239
Lu12 0.00054 0.00134 0.00024
Lu13 -0.00046 0.00000 -0.00043
Lu14 -0.00306 -0.00192 -0.00358
Lu15 0.00032 -0.00044 0.00030
Lu16 0.00110 -0.00021 -0.00434
Lu17 -0.00032 -0.00103 -0.00096
Lu18 -0.00068 0.00052 -0.00041
Lu19 0.00017 -0.00056 -0.00061
Lu20 -0.00018 0.00138 -0.00069
Lu21 0.00071 0.00025 -0.00103
Lu22 0.00020 -0.00078 -0.00286
Lu23 0.00043 -0.00080 -0.00200
Lu24 0.00095 0.00147 -0.00056
Lu25 0.00104 -0.00128 0.00074
Lu26 0.00024 -0.00053 -0.00001
Lu27 0.00009 -0.00055 0.00093
Lu28 -0.00048 -0.00063 -0.00025
Lu29 0.00038 -0.00043 0.00000
Lu30 -0.07773 -0.00277 -0.01510
Lu31 -0.00071 0.00243 -0.00101
Lu32 0.00033 0.00080 -0.00014
Lu33 0.00125 0.00073 0.00008
Lu34 0.00066 -0.00110 0.00176
Lu35 0.00016 0.00090 0.00142
Lu36 0.00103 0.00134 0.00113
Lu37 -0.00006 -0.00016 0.00422
Lu38 -0.00002 0.00105 0.00021
Lu39 0.00181 -0.00138 0.00512
Lu40 0.00015 -0.00047 -0.00048
Lu41 0.00292 -0.00497 -0.00448
Lu42 -0.00004 0.00055 -0.00053
Lu43 0.00018 -0.00038 0.00026
Lu44 0.00081 -0.00285 0.00112
Lu45 -0.00009 0.00013 0.00062
Lu46 0.00011 -0.00115 0.00051
Lu47 0.00113 -0.00130 -0.00157
Lu48 0.00095 0.00038 -0.00136
Au1 -0.00014 -0.00034 -0.00057
Au2 -0.00016 -0.00036 0.00031
Au3 0.00015 0.00031 0.00047
Au4 0.00100 0.00043 0.00027
Au5 -0.00005 0.00003 -0.00128
Au6 -0.00018 0.00030 0.00033
Au7 0.00091 -0.00309 0.00007
Au8 -0.00047 -0.00121 0.00055

Lu30 moved by -0.01500 0.00000 0.00000; energy -847291.924093
Ge1 -0.00037 0.00092 0.00057
Ge2 0.00006 0.00097 0.00069
Ge3 -0.00302 0.00062 0.00087
Ge4 -0.01250 -0.01342 -0.01200
Ge5 -0.00096 -0.00261 -0.00610
Ge6 -0.00084 0.00167 -0.00042
Ge7 -0.00016 -0.00097 -0.00037
Ge8 -0.00014 -0.00225 0.00020
Lu1 -0.01793 0.00372 -0.00732
Lu2 0.00075 -0.00104 0.00030
Lu3 -0.00042 0.00023 -0.00028
Lu4 -0.01586 0.00277 0.00330
Lu5 0.00007 0.00086 0.00016
Lu6 0.00042 -0.00010 -0.00033
Lu7 0.00186 -0.00213 -0.00140
Lu8 -0.00015 0.00000 -0.00070
Lu9 0.00097 -0.00017 0.00011
Lu10 -0.01042 -0.00183 0.00357
Lu11 -0.00250 -0.00173 -0.00057
Lu12 0.00066 0.00132 0.00043
Lu13 -0.00038 -0.00061 -0.00031
Lu14 0.00239 0.00364 0.00286
Lu15 -0.00006 0.00056 -0.00041
Lu16 -0.00186 -0.00069 0.00262
Lu17 0.00049 -0.00046 -0.00045
Lu18 -0.00085 0.00060 0.00053
Lu19 0.00107 -0.00038 0.00021
Lu20 -0.00073 -0.00010 -0.00058
Lu21 0.00070 -0.00030 -0.00059
Lu22 -0.00082 0.00094 -0.00077
Lu23 -0.00101 0.00050 0.00247
Lu24 -0.00085 -0.00038 0.00064
Lu25 0.00159 -0.00049 0.00033
Lu26 0.00080 -0.00036 -0.00009
Lu27 -0.00061 0.00039 0.00058
Lu28 -0.00156 -0.00071 -0.00041
Lu29 -0.00021 0.00020 0.00120
Lu30 0.07646 0.00047 0.01360
Lu31 0.00072 -0.00079 0.00051
Lu32 -0.00108 -0.00008 0.00064
Lu33 0.00002 0.00032 -0.00014
Lu34 0.00063 -0.00101 0.00189
Lu35 0.00007 -0.00200 -0.00025
Lu36 -0.00123 -0.00126 -0.00201
Lu37 -0.00037 -0.00042 -0.00404
Lu38 0.00031 0.00070 -0.00027
Lu39 -0.00071 0.00162 -0.00371
Lu40 -0.00029 0.00002 -0.00031
Lu41 -0.00573 0.00808 0.00529
Lu42 -0.00018 0.00031 0.00030
Lu43 -0.00010 -0.00044 0.00050
Lu44 -0.00162 0.00154 -0.00152
Lu45 -0.00022 -0.00017 0.00020
Lu46 -0.00100 0.00074 0.00014
Lu47 -0.00168 0.00162 0.00107
Lu48 0.00004 0.00084 -0.00164
Au1 -0.00017 -0.00039 -0.00057
Au2 -0.00067 0.00030 -0.00037
Au3 -0.00017 0.00021 0.00054
Au4 0.00073 0.00026 0.00006
Au5 0.00011 -0.00011 -0.00083
Au6 0.00059 -0.00042 0.00083
Au7 -0.00203 0.00075 0.00022
Au8 0.00000 0.00013 0.00131

Lu30 moved by -0.00373 0.01453 0.00000; energy -847291.923937
Ge1 0.00030 0.00132 0.00037
Ge2 -0.00099 0.00109 0.00067
Ge3 -0.00112 -0.00023 0.00044
Ge4 0.00997 0.01238 0.00873
Ge5 0.00431 0.00155 0.00736
Ge6 -0.00009 0.00286 0.00274
Ge7 -0.00006 -0.00064 -0.00065
Ge8 0.00189 0.00096 -0.00162
Lu1 -0.00731 0.00182 -0.00564
Lu2 0.00089 -0.00047 0.00032
Lu3 -0.00041 0.00014 -0.00004
Lu4 -0.00259 0.00108 0.00040
Lu5 0.00009 0.00059 0.00001
Lu6 -0.00046 -0.00135 0.00016
Lu7 0.00280 -0.00193 -0.00158
Lu8 0.00082 0.00067 0.00017
Lu9 0.00126 0.00080 0.00057
Lu10 0.00023 0.00080 0.00031
Lu11 0.00003 -0.00013 0.00056
Lu12 0.00056 0.00188 0.00048
Lu13 -0.00096 0.00006 -0.00067
Lu14 -0.00258 0.00318 0.00802
Lu15 0.00032 0.00007 0.00009
Lu16 -0.00114 -0.00029 0.00548
Lu17 0.00090 -0.00087 -0.00077
Lu18 -0.00012 0.00055 0.00001
Lu19 0.00028 -0.00026 -0.00024
Lu20 -0.00089 0.00058 -0.00109
Lu21 0.00111 0.00003 -0.00112
Lu22 -0.00095 0.00063 -0.00104
Lu23 0.00029 0.00170 -0.00246
Lu24 -0.00027 -0.00012 0.00060
Lu25 0.00095 -0.00099 0.00025
Lu26 0.00047 -0.00046 -0.00038
Lu27 -0.00047 -0.00040 0.00044
Lu28 -0.00120 -0.00153 -0.00125
Lu29 -0.00086 0.00038 0.00134
Lu30 0.01681 -0.07931 -0.01627
Lu31 0.00128 -0.00012 0.00107
Lu32 0.00045 0.00100 -0.00045
Lu33 0.00034 0.00048 -0.00047
Lu34 0.00174 0.00137 0.00336
Lu35 -0.00055 0.00793 -0.00238
Lu36 -0.00018 -0.00038 -0.00055
Lu37 -0.00085 -0.00035 -0.00261
Lu38 -0.00038 0.00081 0.00004
Lu39 -0.00140 -0.00233 -0.00177
Lu40 0.00029 0.00005 -0.00037
Lu41 -0.01494 0.02103 0.00795
Lu42 0.00000 0.00063 0.00021
Lu43 -0.00030 -0.00048 0.00047
Lu44 -0.00585 0.02006 -0.00665
Lu45 -0.00036 -0.00011 0.00037
Lu46 -0.00116 0.00086 0.00016
Lu47 0.00084 0.00154 -0.00119
Lu48 0.00017 0.00024 -0.00149
Au1 -0.00015 -0.00036 -0.00042
Au2 -0.00040 0.00044 -0.00014
Au3 -0.00043 0.00043 0.00029
Au4 0.00098 0.00052 0.00024
Au5 -0.00011 -0.00025 -0.00100
Au6 0.00127 0.00005 -0.00006
Au7 -0.00198 -0.00028 0.00000
Au8 -0.00015 0.00107 0.00065

Lu30 moved by 0.00373 -0.01453 0.00000; energy -847291.923956
Ge1 -0.00048 0.00075 0.00020
Ge2 0.00163 -0.00141 0.00124
Ge3 0.00052 -0.00027 -0.00031
Ge4 -0.00925 -0.01072 -0.00969
Ge5 -0.00390 -0.00156 -0.00636
Ge6 0.00131 -0.00001 -0.00037
Ge7 -0.00049 -0.00034 -0.00027
Ge8 -0.00105 -0.00121 0.00008
Lu1 0.00578 -0.00210 0.00562
Lu2 0.00017 -0.00108 0.00075
Lu3 -0.00063 -0.00009 -0.00029
Lu4 0.00270 -0.00255 -0.00161
Lu5 0.00067 0.00082 0.00099
Lu6 0.00054 -0.00012 -0.00092
Lu7 -0.00279 0.00190 0.00069
Lu8 0.00045 -0.00008 -0.00077
Lu9 0.00090 -0.00063 -0.00031
Lu10 -0.00109 -0.00050 0.00066
Lu11 -0.00046 -0.00038 0.00128
Lu12 0.00064 0.00081 0.00020
Lu13 0.00011 -0.00066 -0.00008
Lu14 0.00186 -0.00141 -0.00853
Lu15 -0.00006 0.00006 -0.00020
Lu16 0.00037 -0.00055 -0.00722
Lu17 -0.00074 -0.00064 -0.00065
Lu18 -0.00141 0.00058 0.00010
Lu19 0.00096 -0.00068 -0.00015
Lu20 -0.00004 0.00068 -0.00019
Lu21 0.00029 -0.00008 -0.00051
Lu22 0.00034 -0.00047 -0.00260
Lu23 -0.00087 -0.00201 0.00295
Lu24 0.00035 0.00120 -0.00055
Lu25 0.00168 -0.00077 0.00083
Lu26 0.00057 -0.00044 0.00029
Lu27 -0.00005 0.00025 0.00107
Lu28 -0.00084 0.00023 0.00058
Lu29 0.00103 -0.00059 -0.00012
Lu30 -0.01832 0.07705 0.01493
Lu31 -0.00129 0.00173 -0.00155
Lu32 -0.00120 -0.00028 0.00093
Lu33 0.00092 0.00058 0.00042
Lu34 -0.00046 -0.00352 0.00028
Lu35 0.00075 -0.00936 0.00372
Lu36 -0.00004 0.00048 -0.00036
Lu37 0.00034 -0.00026 0.00282
Lu38 0.00067 0.00095 -0.00011
Lu39 0.00246 0.00263 0.00299
Lu40 -0.00043 -0.00051 -0.00042
Lu41 0.01258 -0.01852 -0.00741
Lu42 -0.00023 0.00023 -0.00047
Lu43 0.00038 -0.00035 0.00029
Lu44 0.00486 -0.02041 0.00619
Lu45 0.00005 0.00008 0.00045
Lu46 0.00027 -0.00128 0.00049
Lu47 -0.00134 -0.00127 0.00072
Lu48 0.00082 0.00096 -0.00149
Au1 -0.00016 -0.00038 -0.00070
Au2 -0.00043 -0.00049 0.00008
Au3 0.00041 0.00011 0.00073
Au4 0.00074 0.00017 0.00007
Au5 0.00016 0.00017 -0.00113
Au6 -0.00084 -0.00018 0.00121
Au7 0.00088 -0.00204 0.00028
Au8 -0.00030 -0.00220 0.00120

Lu30 moved by -0.00452 -0.00573 0.01310; energy -847291.924101
Ge1 -0.00049 0.00062 0.00074
Ge2 0.00110 -0.00115 0.00150
Ge3 -0.00111 0.00031 0.00016
Ge4 0.00048 0.00114 0.00080
Ge5 0.00371 0.00468 0.01944
Ge6 0.00130 0.00186 -0.00304
Ge7 -0.00027 -0.00028 -0.00046
Ge8 -0.00144 -0.00289 -0.00009
Lu1 0.00204 -0.00293 0.00180
Lu2 0.00078 -0.00086 0.00029
Lu3 -0.00070 0.00013 -0.00033
Lu4 -0.00353 -0.00053 0.00164
Lu5 0.00063 0.00078 0.00008
Lu6 0.00089 -0.00014 -0.00009
Lu7 0.00044 -0.00096 -0.00021
Lu8 0.00133 0.00119 -0.00011
Lu9 0.00159 0.00066 0.00141
Lu10 -0.01092 -0.00243 0.00664
Lu11 -0.00106 -0.00131 0.00078
Lu12 0.00042 0.00078 0.00036
Lu13 -0.00032 -0.00064 -0.00030
Lu14 -0.00155 0.00636 0.00623
Lu15 -0.00023 0.00043 -0.00014
Lu16 -0.00012 -0.00339 -0.00183
Lu17 -0.00074 -0.00041 -0.00014
Lu18 -0.00128 0.00095 0.00008
Lu19 0.00112 -0.00052 0.00027
Lu20 -0.00042 0.00024 -0.00054
Lu21 0.00107 0.00040 -0.00062
Lu22 -0.00019 0.00061 -0.00137
Lu23 -0.00042 0.00010 0.00199
Lu24 -0.00083 0.00052 -0.00016
Lu25 0.00129 -0.00107 0.00086
Lu26 0.00090 -0.00069 0.00001
Lu27 -0.00027 0.00028 0.00085
Lu28 -0.00149 -0.00056 -0.00001
Lu29 0.00030 0.00004 0.00049
Lu30 0.01104 0.01335 -0.05557
Lu31 -0.00112 0.00156 -0.00031
Lu32 -0.00146 -0.00075 0.00067
Lu33 0.00024 0.00041 -0.00004
Lu34 -0.00041 -0.00236 0.00179
Lu35 -0.00036 -0.01073 0.00565
Lu36 0.00005 0.00057 0.00069
Lu37 -0.00340 -0.00094 0.00096
Lu38 0.00054 0.00065 -0.00021
Lu39 0.00471 0.00029 0.00434
Lu40 -0.00058 -0.00048 -0.00044
Lu41 -0.00288 0.00327 0.00116
Lu42 -0.00017 0.00051 -0.00027
Lu43 0.00023 -0.00054 0.00047
Lu44 0.00128 -0.00663 0.00301
Lu45 0.00044 0.00029 0.00015
Lu46 -0.00020 -0.00035 0.00016
Lu47 0.00141 0.00292 0.00049
Lu48 0.00082 0.00047 -0.00202
Au1 -0.00007 -0.00044 -0.00074
Au2 -0.00090 -0.00053 -0.00010
Au3 -0.00003 0.00023 0.00124
Au4 0.00049 0.00047 0.00026
Au5 0.00015 0.00007 -0.00119
Au6 -0.00044 -0.00066 0.00181
Au7 -0.00167 0.00000 0.00047
Au8 0.00025 -0.00195 0.00056

Lu30 moved by 0.00452 0.00573 -0.01310; energy -847291.924134
Ge1 0.00031 0.00144 -0.00018
Ge2 -0.00045 0.00082 0.00039
Ge3 0.00048 -0.00079 -0.00005
Ge4 -0.00016 0.00024 -0.00210
Ge5 -0.00347 -0.00498 -0.01909
Ge6 -0.00008 0.00100 0.00533
Ge7 -0.00027 -0.00071 -0.00046
Ge8 0.00227 0.00261 -0.00149
Lu1 -0.00350 0.00267 -0.00168
Lu2 0.00028 -0.00069 0.00078
Lu3 -0.00035 -0.00009 0.00001
Lu4 0.00374 -0.00098 -0.00280
Lu5 0.00015 0.00064 0.00091
Lu6 -0.00080 -0.00132 -0.00066
Lu7 -0.00047 0.00094 -0.00064
Lu8 -0.00008 -0.00061 -0.00049
Lu9 0.00057 -0.00051 -0.00119
Lu10 0.00964 0.00263 -0.00545
Lu11 0.00062 0.00077 0.00104
Lu12 0.00077 0.00190 0.00031
Lu13 -0.00052 0.00005 -0.00044
Lu14 0.00084 -0.00449 -0.00677
Lu15 0.00048 -0.00030 0.00004
Lu16 -0.00072 0.00270 -0.00010
Lu17 0.00089 -0.00108 -0.00129
Lu18 -0.00026 0.00016 0.00004
Lu19 0.00013 -0.00041 -0.00066
Lu20 -0.00048 0.00104 -0.00074
Lu21 0.00033 -0.00045 -0.00104
Lu22 -0.00044 -0.00044 -0.00225
Lu23 -0.00014 -0.00039 -0.00152
Lu24 0.00091 0.00057 0.00022
Lu25 0.00136 -0.00070 0.00020
Lu26 0.00015 -0.00021 -0.00010
Lu27 -0.00025 -0.00042 0.00065
Lu28 -0.00057 -0.00079 -0.00062
Lu29 -0.00014 -0.00027 0.00072
Lu30 -0.01161 -0.01502 0.05468
Lu31 0.00113 0.00005 -0.00015
Lu32 0.00071 0.00147 -0.00015
Lu33 0.00103 0.00065 -0.00001
Lu34 0.00168 0.00023 0.00185
Lu35 0.00055 0.00923 -0.00427
Lu36 -0.00027 -0.00049 -0.00163
Lu37 0.00310 0.00030 -0.00099
Lu38 -0.00024 0.00110 0.00015
Lu39 -0.00353 -0.00002 -0.00294
Lu40 0.00046 0.00002 -0.00037
Lu41 0.00009 -0.00006 -0.00025
Lu42 -0.00006 0.00035 0.00002
Lu43 -0.00015 -0.00029 0.00030
Lu44 -0.00217 0.00552 -0.00336
Lu45 -0.00076 -0.00034 0.00066
Lu46 -0.00070 -0.00006 0.00048
Lu47 -0.00189 -0.00257 -0.00088
Lu48 0.00017 0.00076 -0.00098
Au1 -0.00024 -0.00030 -0.00039
Au2 0.00009 0.00049 0.00005
Au3 0.00002 0.00030 -0.00021
Au4 0.00123 0.00022 0.00006
Au5 -0.00011 -0.00015 -0.00092
Au6 0.00086 0.00053 -0.00068
Au7 0.00055 -0.00232 -0.00019
Au8 -0.00069 0.00086 0.00127

Lu31 moved by 0.01500 0.00000 0.00000; energy -847291.923923
Ge1 -0.00023 0.00095 0.00043
Ge2 0.00011 -0.00030 -0.00012
Ge3 0.00032 0.00166 -0.00024
Ge4 0.00075 -0.00055 -0.00084
Ge5 0.00000 -0.00017 0.00027
Ge6 0.00136 -0.00029 -0.00058
Ge7 -0.00197 0.00149 0.00445
Ge8 0.00308 -0.00066 -0.00116
Lu1 -0.00082 0.00030 -0.00028
Lu2 0.00060 -0.00044 0.00084
Lu3 0.00048 0.00061 0.00077
Lu4 0.00160 -0.00060 -0.00137
Lu5 0.00184 0.00030 -0.00166
Lu6 -0.00133 0.00055 0.00069
Lu7 0.00045 0.00001 -0.00018
Lu8 0.00047 -0.00021 0.00056
Lu9 0.00091 -0.00014 -0.00005
Lu10 -0.00016 0.00029 -0.00025
Lu11 -0.00045 -0.00077 0.00047
Lu12 0.00059 0.00140 0.00039
Lu13 -0.00034 0.00000 -0.00021
Lu14 -0.00020 0.00174 -0.00095
Lu15 0.00093 0.00090 -0.00070
Lu16 -0.00062 -0.00020 -0.00111
Lu17 -0.00002 -0.00123 -0.00037
Lu18 -0.00049 0.00003 -0.00006
Lu19 -0.00004 0.00023 0.00043
Lu20 0.00912 0.00240 -0.00381
Lu21 0.00154 -0.00084 -0.00008
Lu22 0.00006 0.00066 -0.00200
Lu23 -0.00067 0.00054 0.00006
Lu24 -0.00002 0.00072 -0.00036
Lu25 0.00122 -0.00251 -0.00260
Lu26 -0.00043 -0.00245 0.00618
Lu27 0.00008 -0.00047 0.00084
Lu28 -0.00156 -0.00021 0.00046
Lu29 0.00255 -0.00176 -0.00088
Lu30 -0.00120 0.00015 -0.00167
Lu31 -0.08455 -0.00622 -0.02172
Lu32 -0.00053 0.00006 -0.00043
Lu33 0.00085 0.00060 0.00045
Lu34 0.00375 -0.00239 0.00423
Lu35 0.01437 -0.00475 -0.00471
Lu36 -0.00033 -0.00026 -0.00091
Lu37 0.00004 -0.00058 0.00043
Lu38 0.02157 -0.00678 0.01020
Lu39 0.00566 -0.00252 -0.00483
Lu40 -0.00018 -0.00028 -0.00089
Lu41 0.00465 -0.00016 0.01048
Lu42 0.00092 -0.00019 -0.00311
Lu43 0.00043 0.00014 0.00016
Lu44 -0.00186 0.00167 0.00184
Lu45 0.00092 -0.00067 -0.00001
Lu46 -0.00060 0.00009 0.00046
Lu47 0.00040 -0.00001 0.00077
Lu48 -0.00053 0.00098 -0.00104
Au1 -0.00011 -0.00087 -0.00082
Au2 -0.00037 -0.00005 0.00013
Au3 0.00161 -0.00114 0.00110
Au4 0.00136 0.00145 -0.00006
Au5 -0.00017 0.00131 -0.00218
Au6 -0.00023 -0.00004 0.00030
Au7 0.00005 -0.00107 0.00098
Au8 0.01531 0.02056 0.01385

Lu31 moved by -0.01500 0.00000 0.00000; energy -847291.923907
Ge1 0.00005 0.00112 0.00014
Ge2 0.00054 0.00001 0.00202
Ge3 -0.00095 -0.00213 0.00034
Ge4 -0.00032 0.00204 -0.00031
Ge5 0.00039 0.00005 0.00067
Ge6 -0.00015 0.00319 0.00293
Ge7 0.00134 -0.00256 -0.00546
Ge8 -0.00216 0.00039 -0.00042
Lu1 -0.00068 -0.00055 0.00030
Lu2 0.00046 -0.00111 0.00024
Lu3 -0.00151 -0.00056 -0.00114
Lu4 -0.00150 -0.00090 0.00015
Lu5 -0.00102 0.00114 0.00266
Lu6 0.00139 -0.00197 -0.00142
Lu7 -0.00050 -0.00006 -0.00070
Lu8 0.00077 0.00078 -0.00115
Lu9 0.00125 0.00029 0.00027
Lu10 -0.00074 -0.00006 0.00120
Lu11 -0.00001 0.00021 0.00133
Lu12 0.00060 0.00130 0.00028
Lu13 -0.00051 -0.00061 -0.00054
Lu14 -0.00049 0.00001 0.00029
Lu15 -0.00068 -0.00076 0.00061
Lu16 -0.00015 -0.00069 -0.00059
Lu17 0.00018 -0.00029 -0.00104
Lu18 -0.00107 0.00107 0.00019
Lu19 0.00128 -0.00115 -0.00081
Lu20 -0.00964 -0.00108 0.00230
Lu21 -0.00013 0.00078 -0.00153
Lu22 -0.00070 -0.00050 -0.00160
Lu23 -0.00002 -0.00099 0.00046
Lu24 0.00012 0.00040 0.00043
Lu25 0.00139 0.00073 0.00369
Lu26 0.00143 0.00151 -0.00628
Lu27 -0.00059 0.00034 0.00068
Lu28 -0.00049 -0.00114 -0.00114
Lu29 -0.00253 0.00137 0.00221
Lu30 0.00023 -0.00214 0.00039
Lu31 0.08488 0.00870 0.02180
Lu32 -0.00025 0.00066 0.00090
Lu33 0.00043 0.00045 -0.00049
Lu34 -0.00253 0.00031 -0.00063
Lu35 -0.01488 0.00371 0.00589
Lu36 0.00014 0.00034 0.00000
Lu37 -0.00056 -0.00001 -0.00017
Lu38 -0.02062 0.00830 -0.00992
Lu39 -0.00456 0.00276 0.00610
Lu40 0.00007 -0.00019 0.00009
Lu41 -0.00747 0.00340 -0.00988
Lu42 -0.00116 0.00104 0.00287
Lu43 -0.00036 -0.00096 0.00060
Lu44 0.00099 -0.00275 -0.00222
Lu45 -0.00123 0.00065 0.00084
Lu46 -0.00029 -0.00051 0.00021
Lu47 -0.00094 0.00037 -0.00122
Lu48 0.00154 0.00026 -0.00195
Au1 -0.00020 0.00013 -0.00032
Au2 -0.00046 -0.00001 -0.00020
Au3 -0.00162 0.00167 -0.00007
Au4 0.00037 -0.00074 0.00036
Au5 0.00023 -0.00141 0.00007
Au6 0.00063 -0.00009 0.00085
Au7 -0.00112 -0.00126 -0.00075
Au8 -0.01592 -0.02233 -0.01244

Lu31 moved by -0.00373 0.01453 0.00000; energy -847291.923919
Ge1 -0.00019 0.00090 0.00002
Ge2 0.00024 -0.00053 -0.00016
Ge3 0.00155 0.00088 -0.00031
Ge4 -0.00121 0.00357 -0.00068
Ge5 0.00028 -0.00016 0.00073
Ge6 -0.00120 0.00181 0.00145
Ge7 0.00176 -0.00134 0.00588
Ge8 -0.00079 0.00006 -0.00077
Lu1 -0.00129 -0.00066 0.00057
Lu2 0.00000 -0.00095 0.00028
Lu3 0.00044 -0.00057 0.00043
Lu4 -0.00080 0.00993 -0.00425
Lu5 -0.00153 0.00151 -0.00186
Lu6 0.00117 -0.00094 -0.00135
Lu7 -0.00012 0.00016 -0.00033
Lu8 0.00115 0.00121 -0.00073
Lu9 0.00085 0.00008 0.00021
Lu10 -0.00047 0.00020 0.00096
Lu11 0.00013 -0.00069 0.00055
Lu12 0.00045 0.00092 0.00015
Lu13 -0.00026 -0.00040 -0.00057
Lu14 0.00014 0.00101 -0.00082
Lu15 0.00016 0.00033 0.00007
Lu16 0.00003 -0.00026 -0.00065
Lu17 0.00060 -0.00068 -0.00083
Lu18 -0.00050 0.00087 0.00010
Lu19 0.00112 0.00055 0.00117
Lu20 -0.00128 0.00215 -0.00096
Lu21 -0.00019 0.00035 -0.00168
Lu22 0.00013 0.00061 -0.00189
Lu23 -0.00043 0.00014 0.00137
Lu24 0.00003 0.00052 -0.00009
Lu25 -0.00147 0.00423 0.00883
Lu26 -0.00037 0.00160 -0.00374
Lu27 0.00030 0.00022 0.00060
Lu28 0.00191 -0.00177 0.00185
Lu29 -0.00266 0.00124 -0.00087
Lu30 0.00127 -0.00179 0.00077
Lu31 0.01413 -0.07947 -0.01947
Lu32 -0.00053 0.00078 0.00083
Lu33 0.00045 0.00042 -0.00047
Lu34 -0.00738 0.00925 -0.00441
Lu35 -0.00283 0.00163 0.00335
Lu36 -0.00021 0.00026 -0.00003
Lu37 -0.00023 -0.00047 -0.00015
Lu38 -0.00598 0.00388 -0.00735
Lu39 -0.00778 0.01685 0.00872
Lu40 -0.00035 -0.00007 0.00013
Lu41 -0.00325 0.00087 -0.00330
Lu42 -0.00108 -0.00058 0.00516
Lu43 -0.00028 -0.00051 0.00052
Lu44 0.00028 -0.00094 0.00054
Lu45 -0.00127 0.00040 0.00079
Lu46 -0.00031 -0.00003 0.00008
Lu47 0.00041 0.00010 -0.00065
Lu48 0.00094 -0.00050 -0.00073
Au1 -0.00051 -0.00035 -0.00030
Au2 -0.00036 -0.00016 -0.00028
Au3 -0.00200 0.00172 -0.00045
Au4 0.00165 0.00132 -0.00034
Au5 0.00115 -0.00019 -0.00189
Au6 0.00034 0.00000 0.00084
Au7 -0.00033 -0.00047 0.00070
Au8 0.01635 0.02195 0.01469

Lu31 moved by 0.00373 -0.01453 0.00000; energy -847291.923961
Ge1 0.00001 0.00117 0.00055
Ge2 0.00042 0.00022 0.00206
Ge3 -0.00213 -0.00138 0.00041
Ge4 0.00160 -0.00200 -0.00049
Ge5 0.00011 0.00003 0.00023
Ge6 0.00239 0.00104 0.00089
Ge7 -0.00232 0.00020 -0.00686
Ge8 0.00165 -0.00032 -0.00079
Lu1 -0.00022 0.00040 -0.00053
Lu2 0.00106 -0.00060 0.00080
Lu3 -0.00147 0.00060 -0.00077
Lu4 0.00091 -0.01099 0.00281
Lu5 0.00230 -0.00004 0.00286
Lu6 -0.00114 -0.00052 0.00060
Lu7 0.00006 -0.00019 -0.00054
Lu8 0.00011 -0.00066 0.00012
Lu9 0.00132 0.00007 0.00002
Lu10 -0.00042 0.00004 -0.00002
Lu11 -0.00060 0.00010 0.00126
Lu12 0.00074 0.00177 0.00052
Lu13 -0.00058 -0.00021 -0.00019
Lu14 -0.00082 0.00075 0.00019
Lu15 0.00011 -0.00019 -0.00019
Lu16 -0.00079 -0.00063 -0.00104
Lu17 -0.00044 -0.00083 -0.00059
Lu18 -0.00104 0.00024 0.00003
Lu19 0.00011 -0.00147 -0.00160
Lu20 0.00037 -0.00095 -0.00032
Lu21 0.00161 -0.00041 0.00007
Lu22 -0.00076 -0.00045 -0.00171
Lu23 -0.00026 -0.00063 -0.00084
Lu24 0.00006 0.00059 0.00016
Lu25 0.00422 -0.00608 -0.00798
Lu26 0.00143 -0.00252 0.00364
Lu27 -0.00082 -0.00037 0.00092
Lu28 -0.00391 0.00041 -0.00244
Lu29 0.00269 -0.00164 0.00219
Lu30 -0.00220 -0.00017 -0.00204
Lu31 -0.01347 0.08176 0.01956
Lu32 -0.00022 -0.00005 -0.00033
Lu33 0.00081 0.00064 0.00040
Lu34 0.00891 -0.01207 0.00810
Lu35 0.00311 -0.00276 -0.00224
Lu36 0.00001 -0.00018 -0.00088
Lu37 -0.00028 -0.00011 0.00040
Lu38 0.00625 -0.00208 0.00727
Lu39 0.00859 -0.01604 -0.00712
Lu40 0.00022 -0.00041 -0.00092
Lu41 0.00051 0.00226 0.00414
Lu42 0.00085 0.00138 -0.00538
Lu43 0.00036 -0.00031 0.00024
Lu44 -0.00113 -0.00019 -0.00097
Lu45 0.00095 -0.00042 0.00004
Lu46 -0.00059 -0.00037 0.00059
Lu47 -0.00091 0.00027 0.00018
Lu48 0.00006 0.00175 -0.00226
Au1 0.00021 -0.00039 -0.00084
Au2 -0.00047 0.00010 0.00022
Au3 0.00200 -0.00119 0.00148
Au4 0.00009 -0.00063 0.00064
Au5 -0.00111 0.00011 -0.00022
Au6 0.00008 -0.00013 0.00031
Au7 -0.00076 -0.00184 -0.00047
Au8 -0.01743 -0.02345 -0.01331

Lu31 moved by -0.00452 -0.00573 0.01310; energy -847291.923967
Ge1 0.00020 0.00102 0.00044
Ge2 0.00024 -0.00034 0.00174
Ge3 -0.00120 -0.00145 -0.00058
Ge4 0.00069 -0.00019 -0.00050
Ge5 0.00005 0.00024 0.00040
Ge6 0.00021 0.00225 0.00221
Ge7 0.00768 0.01052 0.02684
Ge8 -0.00076 0.00018 -0.00080
Lu1 -0.00093 -0.00068 0.00022
Lu2 0.00062 -0.00045 0.00044
Lu3 -0.00275 0.00135 0.00001
Lu4 0.00014 -0.00962 0.00620
Lu5 0.00126 0.00182 0.00242
Lu6 0.00092 -0.00150 -0.00048
Lu7 -0.00086 -0.00056 -0.00068
Lu8 0.00073 -0.00049 -0.00093
Lu9 0.00122 0.00041 0.00008
Lu10 -0.00027 -0.00009 0.00059
Lu11 -0.00049 -0.00028 0.00101
Lu12 0.00067 0.00146 0.00023
Lu13 -0.00071 -0.00021 -0.00061
Lu14 -0.00064 0.00023 0.00007
Lu15 0.00002 -0.00028 -0.00010
Lu16 -0.00051 -0.00075 -0.00114
Lu17 -0.00051 -0.00139 -0.00049
Lu18 -0.00053 0.00055 -0.00021
Lu19 0.00219 -0.00240 0.00023
Lu20 -0.00830 -0.00155 0.00573
Lu21 0.00094 0.00013 -0.00049
Lu22 -0.00125 -0.00128 -0.00185
Lu23 -0.00009 -0.00036 -0.00008
Lu24 -0.00034 0.00033 0.00158
Lu25 -0.00258 0.00193 0.00755
Lu26 0.00028 -0.00148 -0.00267
Lu27 -0.00031 -0.00066 0.00128
Lu28 0.00040 -0.00045 -0.00067
Lu29 0.00117 0.00176 0.00201
Lu30 -0.00155 -0.00009 -0.00067
Lu31 0.00912 0.01275 -0.05315
Lu32 -0.00116 0.00061 -0.00062
Lu33 0.00066 0.00024 0.00015
Lu34 0.00237 -0.00465 0.00602
Lu35 -0.00346 -0.00016 0.00443
Lu36 -0.00017 -0.00009 -0.00030
Lu37 -0.00101 -0.00010 0.00018
Lu38 0.00225 -0.00090 0.00085
Lu39 -0.00349 0.00082 0.00177
Lu40 0.00032 -0.00086 -0.00050
Lu41 0.00313 -0.00165 0.00799
Lu42 -0.00130 -0.00067 -0.00198
Lu43 -0.00031 -0.00064 0.00100
Lu44 -0.00050 0.00108 -0.00095
Lu45 -0.00025 0.00011 0.00054
Lu46 0.00021 0.00085 -0.00077
Lu47 -0.00049 0.00062 -0.00075
Lu48 0.00051 0.00064 -0.00192
Au1 0.00059 0.00052 -0.00088
Au2 -0.00056 0.00001 0.00004
Au3 0.00095 -0.00058 0.00091
Au4 -0.00029 -0.00112 0.00031
Au5 -0.00066 -0.00088 0.00141
Au6 0.00050 -0.00015 0.00065
Au7 0.00054 0.00015 -0.00493
Au8 -0.00257 -0.00357 -0.00784

Lu31 moved by 0.00452 0.00573 -0.01310; energy -847291.924314
Ge1 -0.00036 0.00105 0.00013
Ge2 0.00039 0.00000 0.00010
Ge3 0.00059 0.00096 0.00070
Ge4 -0.00028 0.00169 -0.00063
Ge5 0.00034 -0.00036 0.00055
Ge6 0.00100 0.00063 0.00016
Ge7 -0.00799 -0.01124 -0.02707
Ge8 0.00161 -0.00046 -0.00073
Lu1 -0.00059 0.00042 -0.00018
Lu2 0.00044 -0.00109 0.00063
Lu3 0.00167 -0.00129 -0.00037
Lu4 0.00003 0.00863 -0.00760
Lu5 -0.00045 -0.00035 -0.00148
Lu6 -0.00083 0.00004 -0.00028
Lu7 0.00081 0.00053 -0.00018
Lu8 0.00053 0.00105 0.00032
Lu9 0.00093 -0.00025 0.00014
Lu10 -0.00061 0.00034 0.00036
Lu11 0.00003 -0.00028 0.00081
Lu12 0.00052 0.00123 0.00043
Lu13 -0.00015 -0.00040 -0.00016
Lu14 -0.00004 0.00151 -0.00072
Lu15 0.00024 0.00041 -0.00002
Lu16 -0.00025 -0.00016 -0.00056
Lu17 0.00067 -0.00015 -0.00090
Lu18 -0.00101 0.00056 0.00033
Lu19 -0.00092 0.00143 -0.00062
Lu20 0.00784 0.00293 -0.00718
Lu21 0.00047 -0.00018 -0.00114
Lu22 0.00062 0.00144 -0.00184
Lu23 -0.00060 -0.00008 0.00061
Lu24 0.00042 0.00076 -0.00149
Lu25 0.00516 -0.00390 -0.00659
Lu26 0.00069 0.00051 0.00273
Lu27 -0.00020 0.00051 0.00024
Lu28 -0.00233 -0.00090 0.00008
Lu29 -0.00108 -0.00205 -0.00064
Lu30 0.00058 -0.00184 -0.00065
Lu31 -0.00963 -0.01183 0.05280
Lu32 0.00039 0.00012 0.00111
Lu33 0.00061 0.00081 -0.00022
Lu34 -0.00111 0.00252 -0.00239
Lu35 0.00371 -0.00096 -0.00332
Lu36 -0.00003 0.00018 -0.00063
Lu37 0.00051 -0.00050 0.00008
Lu38 -0.00198 0.00268 -0.00107
Lu39 0.00461 -0.00056 -0.00062
Lu40 -0.00046 0.00040 -0.00029
Lu41 -0.00606 0.00470 -0.00729
Lu42 0.00103 0.00144 0.00195
Lu43 0.00038 -0.00019 -0.00024
Lu44 -0.00038 -0.00210 0.00057
Lu45 -0.00006 -0.00014 0.00028
Lu46 -0.00109 -0.00125 0.00145
Lu47 0.00000 -0.00025 0.00029
Lu48 0.00048 0.00059 -0.00103
Au1 -0.00088 -0.00124 -0.00028
Au2 -0.00026 -0.00005 -0.00011
Au3 -0.00097 0.00112 0.00011
Au4 0.00202 0.00180 0.00000
Au5 0.00071 0.00079 -0.00351
Au6 -0.00008 0.00002 0.00051
Au7 -0.00163 -0.00247 0.00516
Au8 0.00228 0.00269 0.00941

Lu32 moved by 0.01500 0.00000 0.00000; energy -847291.923938
Ge1 -0.00023 0.00065 0.00027
Ge2 0.00010 -0.00013 0.00100
Ge3 -0.00024 -0.00009 -0.00019
Ge4 -0.00002 0.00060 -0.00072
Ge5 0.00045 -0.00017 0.00046
Ge6 0.01517 0.02140 -0.00691
Ge7 0.00279 -0.00180 -0.00071
Ge8 0.00491 -0.00133 0.00120
Lu1 -0.00098 -0.00027 -0.00013
Lu2 0.00035 -0.00121 0.00051
Lu3 0.01561 -0.00532 -0.00805
Lu4 -0.00028 -0.00030 -0.00108
Lu5 -0.00159 0.00274 -0.00044
Lu6 0.00012 -0.00080 0.00040
Lu7 0.00062 -0.00015 0.00024
Lu8 0.00079 -0.00009 -0.00019
Lu9 0.00108 0.00002 0.00011
Lu10 -0.00157 -0.00210 0.00171
Lu11 0.00059 -0.00075 0.00084
Lu12 0.00020 0.00269 0.00139
Lu13 -0.00061 -0.00041 -0.00059
Lu14 0.00040 0.00148 0.00004
Lu15 -0.00098 -0.00109 -0.00163
Lu16 -0.00079 -0.00025 -0.00117
Lu17 -0.00012 -0.00066 -0.00068
Lu18 -0.00009 -0.00139 -0.00014
Lu19 0.00047 -0.00063 -0.00028
Lu20 -0.00090 0.00100 -0.00061
Lu21 0.00264 -0.00104 0.00046
Lu22 -0.00011 0.00077 -0.00192
Lu23 -0.00012 0.00002 0.00125
Lu24 0.00046 0.00016 0.00075
Lu25 0.00211 -0.00075 0.00074
Lu26 0.01389 -0.00307 0.00480
Lu27 -0.00058 -0.00064 0.00034
Lu28 -0.00153 -0.00075 -0.00034
Lu29 -0.00118 0.00186 0.00147
Lu30 0.00021 0.00005 -0.00119
Lu31 -0.00012 0.00060 -0.00126
Lu32 -0.07787 -0.00133 0.01623
Lu33 -0.00039 0.00044 -0.00322
Lu34 -0.00050 -0.00098 0.00186
Lu35 0.00505 -0.00190 -0.00906
Lu36 -0.00016 -0.00046 0.00008
Lu37 -0.00039 -0.00148 0.00162
Lu38 0.01675 0.00460 0.00733
Lu39 0.00316 0.00216 0.00015
Lu40 0.00041 0.00006 -0.00036
Lu41 -0.00084 0.00193 -0.00007
Lu42 -0.00134 0.00029 -0.00056
Lu43 0.00500 -0.00802 0.00442
Lu44 -0.00019 -0.00075 -0.00029
Lu45 -0.00036 -0.00120 -0.00002
Lu46 0.00044 0.00011 0.00062
Lu47 -0.00042 0.00029 -0.00142
Lu48 0.00068 0.00063 -0.00185
Au1 0.00061 -0.00142 -0.00092
Au2 -0.00017 0.00026 0.00060
Au3 -0.00120 0.00047 0.00215
Au4 0.00101 -0.00060 -0.00010
Au5 0.00090 -0.00107 -0.00101
Au6 -0.00004 0.00071 -0.00712
Au7 -0.00061 -0.00104 0.00000
Au8 -0.00045 -0.00056 0.00120

Lu32 moved by -0.01500 0.00000 0.00000; energy -847291.923997
Ge1 0.00005 0.00143 0.00031
Ge2 0.00055 -0.00017 0.00088
Ge3 -0.00037 -0.00040 0.00031
Ge4 0.00044 0.00091 -0.00044
Ge5 -0.00006 0.00004 0.00050
Ge6 -0.01369 -0.01776 0.00906
Ge7 -0.00339 0.00082 -0.00024
Ge8 -0.00405 0.00107 -0.00274
Lu1 -0.00052 0.00002 0.00015
Lu2 0.00070 -0.00032 0.00056
Lu3 -0.01713 0.00555 0.00798
Lu4 0.00046 -0.00120 -0.00014
Lu5 0.00239 -0.00136 0.00146
Lu6 -0.00003 -0.00068 -0.00117
Lu7 -0.00066 0.00013 -0.00111
Lu8 0.00046 0.00066 -0.00042
Lu9 0.00108 0.00016 0.00012
Lu10 0.00067 0.00231 -0.00070
Lu11 -0.00106 0.00022 0.00098
Lu12 0.00101 0.00001 -0.00073
Lu13 -0.00023 -0.00020 -0.00016
Lu14 -0.00108 0.00030 -0.00073
Lu15 0.00125 0.00131 0.00156
Lu16 0.00007 -0.00065 -0.00053
Lu17 0.00027 -0.00084 -0.00074
Lu18 -0.00141 0.00244 0.00025
Lu19 0.00076 -0.00033 -0.00012
Lu20 -0.00002 0.00028 -0.00064
Lu21 -0.00132 0.00098 -0.00203
Lu22 -0.00052 -0.00061 -0.00172
Lu23 -0.00057 -0.00049 -0.00072
Lu24 -0.00039 0.00092 -0.00067
Lu25 0.00053 -0.00101 0.00031
Lu26 -0.01225 0.00214 -0.00472
Lu27 0.00005 0.00048 0.00118
Lu28 -0.00052 -0.00059 -0.00029
Lu29 0.00131 -0.00207 -0.00021
Lu30 -0.00120 -0.00201 -0.00009
Lu31 0.00016 0.00100 0.00078
Lu32 0.07708 0.00139 -0.01538
Lu33 0.00167 0.00062 0.00313
Lu34 0.00179 -0.00117 0.00179
Lu35 -0.00480 0.00076 0.00989
Lu36 -0.00004 0.00054 -0.00099
Lu37 -0.00011 0.00088 -0.00136
Lu38 -0.01691 -0.00296 -0.00766
Lu39 -0.00206 -0.00190 0.00115
Lu40 -0.00053 -0.00053 -0.00044
Lu41 -0.00190 0.00122 0.00094
Lu42 0.00117 0.00060 0.00031
Lu43 -0.00497 0.00720 -0.00362
Lu44 -0.00066 -0.00039 -0.00011
Lu45 0.00008 0.00115 0.00083
Lu46 -0.00133 -0.00050 0.00002
Lu47 -0.00007 0.00008 0.00095
Lu48 0.00033 0.00060 -0.00115
Au1 -0.00090 0.00068 -0.00021
Au2 -0.00065 -0.00031 -0.00065
Au3 0.00122 0.00001 -0.00114
Au4 0.00071 0.00127 0.00041
Au5 -0.00084 0.00097 -0.00110
Au6 0.00045 -0.00085 0.00815
Au7 -0.00049 -0.00129 0.00027
Au8 0.00001 -0.00054 0.00065

Lu32 moved by -0.00373 0.01453 0.00000; energy -847291.923995
Ge1 -0.00050 0.00094 0.00013
Ge2 0.00032 0.00008 0.00111
Ge3 -0.00049 -0.00028 0.00037
Ge4 -0.00016 0.00079 -0.00072
Ge5 0.00001 0.00022 0.00046
Ge6 0.01663 0.02005 -0.00610
Ge7 -0.00052 -0.00084 -0.00049
Ge8 -0.00263 0.00386 -0.00061
Lu1 -0.00051 0.00010 -0.00004
Lu2 0.00070 -0.00194 0.00052
Lu3 -0.00927 0.00355 0.00614
Lu4 -0.00007 -0.00061 -0.00058
Lu5 0.00308 -0.00129 0.00167
Lu6 0.00005 0.00004 0.00030
Lu7 -0.00050 0.00032 -0.00105
Lu8 0.00020 0.00012 -0.00027
Lu9 0.00074 -0.00006 0.00063
Lu10 -0.00164 0.00428 -0.00662
Lu11 -0.00009 -0.00083 0.00098
Lu12 0.00074 0.00024 -0.00302
Lu13 -0.00018 0.00024 -0.00006
Lu14 0.00107 0.00330 -0.00109
Lu15 -0.00167 0.01409 0.00938
Lu16 -0.00135 -0.00069 0.00036
Lu17 0.00017 -0.00050 -0.00069
Lu18 -0.00629 0.01383 0.00612
Lu19 -0.00030 -0.00092 -0.00092
Lu20 -0.00053 0.00016 -0.00097
Lu21 0.00110 0.00203 0.00023
Lu22 -0.00022 0.00017 -0.00138
Lu23 -0.00012 -0.00014 0.00067
Lu24 0.00000 0.00073 -0.00104
Lu25 0.00134 -0.00086 0.00049
Lu26 -0.00249 -0.00002 -0.00101
Lu27 -0.00054 -0.00004 0.00074
Lu28 -0.00044 -0.00090 -0.00074
Lu29 0.00191 -0.00087 0.00000
Lu30 -0.00024 -0.00048 -0.00126
Lu31 -0.00025 0.00119 0.00033
Lu32 0.01716 -0.07245 0.00370
Lu33 0.00237 0.00071 0.00126
Lu34 -0.00041 -0.00055 0.00150
Lu35 -0.00239 -0.00262 0.00282
Lu36 0.00000 0.00025 -0.00025
Lu37 -0.00016 -0.00013 -0.00033
Lu38 -0.00071 -0.00070 -0.00089
Lu39 0.00093 0.00048 0.00147
Lu40 -0.00010 -0.00023 -0.00086
Lu41 -0.00116 0.00148 0.00031
Lu42 -0.00063 0.00018 -0.00018
Lu43 -0.00854 0.01530 -0.00563
Lu44 -0.00024 -0.00077 -0.00044
Lu45 -0.00078 -0.00029 -0.00023
Lu46 -0.00030 -0.00033 0.00022
Lu47 -0.00015 0.00005 -0.00133
Lu48 0.00025 0.00076 -0.00118
Au1 -0.00155 0.00092 0.00002
Au2 -0.00014 0.00026 0.00063
Au3 0.00045 -0.00050 0.00220
Au4 0.00087 0.00150 -0.00011
Au5 -0.00112 0.00002 -0.00128
Au6 0.00022 -0.00064 -0.00470
Au7 -0.00064 -0.00125 0.00057
Au8 -0.00031 -0.00052 0.00075

Lu32 moved by 0.00373 -0.01453 0.00000; energy -847291.923978
Ge1 0.00033 0.00113 0.00045
Ge2 0.00033 -0.00039 0.00077
Ge3 -0.00013 -0.00019 -0.00025
Ge4 0.00059 0.00071 -0.00044
Ge5 0.00038 -0.00034 0.00048
Ge6 -0.01479 -0.01681 0.00826
Ge7 0.00000 -0.00017 -0.00043
Ge8 0.00349 -0.00413 -0.00093
Lu1 -0.00099 -0.00035 0.00007
Lu2 0.00037 0.00046 0.00054
Lu3 0.00826 -0.00358 -0.00643
Lu4 0.00024 -0.00089 -0.00065
Lu5 -0.00226 0.00269 -0.00064
Lu6 0.00003 -0.00150 -0.00105
Lu7 0.00044 -0.00034 0.00019
Lu8 0.00102 0.00046 -0.00034
Lu9 0.00142 0.00022 -0.00040
Lu10 0.00073 -0.00393 0.00736
Lu11 -0.00036 0.00030 0.00084
Lu12 0.00045 0.00245 0.00363
Lu13 -0.00067 -0.00084 -0.00070
Lu14 -0.00176 -0.00157 0.00041
Lu15 0.00195 -0.01438 -0.00977
Lu16 0.00059 -0.00021 -0.00206
Lu17 -0.00001 -0.00101 -0.00073
Lu18 0.00463 -0.01214 -0.00589
Lu19 0.00153 -0.00003 0.00055
Lu20 -0.00039 0.00111 -0.00029
Lu21 0.00032 -0.00218 -0.00182
Lu22 -0.00041 -0.00001 -0.00226
Lu23 -0.00058 -0.00032 -0.00014
Lu24 0.00008 0.00036 0.00112
Lu25 0.00131 -0.00090 0.00058
Lu26 0.00347 -0.00082 0.00092
Lu27 0.00000 -0.00012 0.00077
Lu28 -0.00162 -0.00046 0.00013
Lu29 -0.00180 0.00067 0.00125
Lu30 -0.00075 -0.00147 -0.00003
Lu31 0.00026 0.00041 -0.00081
Lu32 -0.01863 0.07306 -0.00291
Lu33 -0.00109 0.00035 -0.00132
Lu34 0.00170 -0.00161 0.00214
Lu35 0.00253 0.00151 -0.00159
Lu36 -0.00019 -0.00016 -0.00066
Lu37 -0.00035 -0.00044 0.00058
Lu38 0.00106 0.00254 0.00085
Lu39 0.00018 -0.00021 -0.00019
Lu40 -0.00002 -0.00023 0.00005
Lu41 -0.00157 0.00169 0.00053
Lu42 0.00040 0.00067 -0.00007
Lu43 0.00891 -0.01661 0.00665
Lu44 -0.00061 -0.00037 0.00004
Lu45 0.00047 0.00029 0.00104
Lu46 -0.00058 -0.00007 0.00044
Lu47 -0.00034 0.00031 0.00087
Lu48 0.00074 0.00047 -0.00180
Au1 0.00124 -0.00165 -0.00115
Au2 -0.00068 -0.00032 -0.00068
Au3 -0.00052 0.00102 -0.00117
Au4 0.00088 -0.00088 0.00043
Au5 0.00118 -0.00008 -0.00083
Au6 0.00018 0.00050 0.00572
Au7 -0.00047 -0.00108 -0.00030
Au8 -0.00014 -0.00056 0.00109

Lu32 moved by -0.00452 -0.00573 0.01310; energy -847291.923712
Ge1 0.00034 0.00159 0.00027
Ge2 0.00049 -0.00039 0.00074
Ge3 -0.00025 -0.00016 -0.00012
Ge4 0.00038 0.00075 -0.00032
Ge5 0.00052 0.00028 0.00024
Ge6 -0.01446 -0.01752 0.01235
Ge7 -0.00221 -0.00007 -0.00131
Ge8 -0.00144 -0.00154 0.00222
Lu1 -0.00031 0.00027 0.00050
Lu2 0.00080 0.00114 0.00075
Lu3 -0.01186 0.00359 0.00373
Lu4 0.00026 -0.00137 -0.00019
Lu5 -0.00079 0.00146 0.00023
Lu6 0.00092 -0.00004 -0.00014
Lu7 -0.00008 -0.00054 -0.00096
Lu8 0.00058 0.00053 -0.00029
Lu9 0.00095 0.00035 -0.00014
Lu10 0.00074 -0.00789 0.00768
Lu11 -0.00084 -0.00019 0.00069
Lu12 0.00123 0.00143 0.00073
Lu13 -0.00052 -0.00048 -0.00057
Lu14 -0.00155 -0.00113 -0.00014
Lu15 -0.00043 0.00700 0.00284
Lu16 -0.00063 0.00038 -0.00149
Lu17 0.00059 -0.00041 -0.00053
Lu18 0.00040 -0.00272 -0.00128
Lu19 0.00143 0.00031 0.00052
Lu20 0.00017 0.00075 0.00007
Lu21 -0.00251 -0.00295 -0.00095
Lu22 -0.00060 0.00008 -0.00236
Lu23 -0.00081 -0.00060 -0.00120
Lu24 0.00037 0.00013 0.00080
Lu25 0.00079 -0.00066 0.00089
Lu26 -0.00327 -0.00015 -0.00030
Lu27 0.00040 0.00059 0.00146
Lu28 -0.00143 -0.00050 -0.00007
Lu29 0.00076 -0.00132 0.00114
Lu30 -0.00121 -0.00228 -0.00022
Lu31 -0.00043 0.00110 -0.00095
Lu32 0.03703 0.03578 -0.09674
Lu33 0.00040 0.00083 0.00002
Lu34 0.00135 -0.00194 0.00161
Lu35 -0.00929 0.00002 0.01058
Lu36 -0.00016 -0.00011 -0.00071
Lu37 0.00080 -0.00081 0.00005
Lu38 0.00620 0.00332 0.00137
Lu39 -0.00127 -0.00113 0.00053
Lu40 -0.00032 -0.00057 -0.00040
Lu41 -0.00141 0.00217 0.00101
Lu42 0.00154 0.00084 0.00051
Lu43 0.00564 -0.00954 0.00347
Lu44 -0.00084 -0.00039 0.00001
Lu45 -0.00058 -0.00043 0.00160
Lu46 -0.00038 -0.00038 0.00000
Lu47 0.00076 0.00108 0.00149
Lu48 0.00012 0.00082 -0.00088
Au1 -0.00066 -0.00018 0.00015
Au2 -0.00074 -0.00030 -0.00113
Au3 -0.00056 -0.00067 -0.00074
Au4 0.00089 0.00051 -0.00002
Au5 0.00092 -0.00013 -0.00028
Au6 -0.00514 -0.00609 0.05287
Au7 -0.00073 -0.00114 0.00015
Au8 -0.00004 -0.00039 0.00118

Lu32 moved by 0.00452 0.00573 -0.01310; energy -847291.923757
Ge1 -0.00052 0.00048 0.00030
Ge2 0.00017 0.00008 0.00114
Ge3 -0.00036 -0.00032 0.00025
Ge4 0.00004 0.00075 -0.00084
Ge5 -0.00013 -0.00040 0.00071
Ge6 0.01646 0.02133 -0.01015
Ge7 0.00168 -0.00093 0.00039
Ge8 0.00231 0.00127 -0.00413
Lu1 -0.00118 -0.00053 -0.00047
Lu2 0.00027 -0.00264 0.00033
Lu3 0.01064 -0.00348 -0.00403
Lu4 -0.00009 -0.00013 -0.00103
Lu5 0.00155 -0.00003 0.00074
Lu6 -0.00085 -0.00143 -0.00063
Lu7 0.00005 0.00052 0.00010
Lu8 0.00068 0.00007 -0.00031
Lu9 0.00121 -0.00018 0.00037
Lu10 -0.00170 0.00841 -0.00700
Lu11 0.00039 -0.00034 0.00113
Lu12 -0.00003 0.00133 -0.00004
Lu13 -0.00032 -0.00012 -0.00018
Lu14 0.00086 0.00292 -0.00053
Lu15 0.00068 -0.00678 -0.00274
Lu16 -0.00017 -0.00128 -0.00020
Lu17 -0.00043 -0.00109 -0.00088
Lu18 -0.00190 0.00377 0.00139
Lu19 -0.00020 -0.00127 -0.00089
Lu20 -0.00112 0.00053 -0.00134
Lu21 0.00371 0.00265 -0.00056
Lu22 -0.00004 0.00006 -0.00127
Lu23 0.00014 0.00017 0.00177
Lu24 -0.00030 0.00096 -0.00073
Lu25 0.00187 -0.00110 0.00019
Lu26 0.00426 -0.00073 0.00023
Lu27 -0.00094 -0.00075 0.00005
Lu28 -0.00059 -0.00086 -0.00056
Lu29 -0.00061 0.00110 0.00008
Lu30 0.00024 0.00035 -0.00110
Lu31 0.00042 0.00050 0.00048
Lu32 -0.03839 -0.03575 0.09480
Lu33 0.00096 0.00023 -0.00007
Lu34 -0.00007 -0.00021 0.00203
Lu35 0.00976 -0.00118 -0.00979
Lu36 -0.00003 0.00020 -0.00021
Lu37 -0.00129 0.00017 0.00020
Lu38 -0.00575 -0.00149 -0.00125
Lu39 0.00240 0.00141 0.00076
Lu40 0.00020 0.00011 -0.00042
Lu41 -0.00134 0.00099 -0.00014
Lu42 -0.00172 0.00003 -0.00076
Lu43 -0.00548 0.00861 -0.00262
Lu44 0.00000 -0.00075 -0.00041
Lu45 0.00031 0.00043 -0.00079
Lu46 -0.00050 -0.00003 0.00065
Lu47 -0.00127 -0.00073 -0.00201
Lu48 0.00088 0.00041 -0.00213
Au1 0.00037 -0.00056 -0.00129
Au2 -0.00009 0.00023 0.00107
Au3 0.00052 0.00113 0.00175
Au4 0.00083 0.00017 0.00033
Au5 -0.00086 0.00005 -0.00182
Au6 0.00520 0.00551 -0.04869
Au7 -0.00036 -0.00119 0.00011
Au8 -0.00039 -0.00070 0.00065

Lu33 moved by 0.01500 0.00000 0.00000; energy -847291.923756
Ge1 0.00154 -0.00250 -0.00281
Ge2 0.00293 0.00058 0.00314
Ge3 -0.00003 -0.00049 0.00109
Ge4 0.00011 0.00051 -0.00013
Ge5 0.00044 -0.00066 0.00065
Ge6 0.00038 0.00169 0.00106
Ge7 -0.00034 -0.00043 -0.00085
Ge8 0.00041 -0.00014 -0.00098
Lu1 -0.00091 0.00114 -0.00013
Lu2 0.00074 -0.00100 0.00033
Lu3 0.00118 -0.00182 0.00037
Lu4 0.00006 -0.00144 -0.00001
Lu5 0.00017 0.00097 0.00027
Lu6 -0.00042 -0.00038 0.00022
Lu7 0.00008 -0.00022 -0.00057
Lu8 0.00090 0.00005 -0.00033
Lu9 0.00086 0.00021 0.00049
Lu10 -0.00031 0.00013 0.00017
Lu11 -0.00012 -0.00011 0.00095
Lu12 0.00766 -0.00775 -0.00221
Lu13 -0.00215 -0.00388 -0.00067
Lu14 -0.00033 0.00051 -0.00031
Lu15 -0.00007 0.00010 -0.00002
Lu16 -0.00101 -0.00047 -0.00220
Lu17 0.00458 0.00090 0.00249
Lu18 -0.00117 0.00053 -0.00005
Lu19 -0.00009 -0.00184 -0.00037
Lu20 -0.00054 0.00094 -0.00031
Lu21 0.00134 0.00321 0.00044
Lu22 -0.00011 -0.00053 -0.00181
Lu23 0.00409 -0.00128 -0.00497
Lu24 0.00471 -0.00763 0.00530
Lu25 0.00153 -0.00127 0.00012
Lu26 0.00244 0.00028 -0.00922
Lu27 -0.00062 -0.00190 -0.00085
Lu28 -0.00020 -0.00068 0.00017
Lu29 0.00021 -0.00021 0.00154
Lu30 0.00012 -0.00111 -0.00094
Lu31 0.00022 0.00068 -0.00020
Lu32 -0.00140 0.00189 0.00019
Lu33 -0.09479 0.00652 0.00231
Lu34 0.00084 -0.00100 0.00135
Lu35 0.00013 -0.00064 0.00118
Lu36 0.00074 -0.00110 -0.00088
Lu37 0.00707 0.01119 -0.00491
Lu38 -0.00002 0.00057 -0.00026
Lu39 0.00052 0.00051 -0.00006
Lu40 0.00014 -0.00055 0.00008
Lu41 -0.00126 0.00169 0.00028
Lu42 0.00076 0.00108 -0.00088
Lu43 -0.00005 0.00246 0.00298
Lu44 0.00017 -0.00017 -0.00051
Lu45 0.00036 -0.00049 0.00116
Lu46 0.01905 0.00271 0.00141
Lu47 -0.00012 0.00066 -0.00015
Lu48 0.00075 -0.00030 -0.00110
Au1 -0.00098 -0.00020 -0.00027
Au2 0.00024 0.00032 -0.00040
Au3 0.00008 0.00012 0.00035
Au4 0.00047 0.00017 0.00033
Au5 0.00225 -0.00295 -0.00483
Au6 0.03820 0.00401 0.01219
Au7 -0.00093 -0.00087 0.00037
Au8 -0.00045 -0.00032 0.00121

Lu33 moved by -0.01500 0.00000 0.00000; energy -847291.923896
Ge1 -0.00165 0.00435 0.00326
Ge2 -0.00228 -0.00090 -0.00125
Ge3 -0.00058 0.00000 -0.00096
Ge4 0.00032 0.00099 -0.00102
Ge5 -0.00005 0.00056 0.00029
Ge6 0.00084 0.00117 0.00132
Ge7 -0.00020 -0.00056 -0.00008
Ge8 0.00043 -0.00014 -0.00058
Lu1 -0.00057 -0.00137 0.00015
Lu2 0.00034 -0.00055 0.00075
Lu3 -0.00225 0.00195 -0.00074
Lu4 0.00012 -0.00006 -0.00121
Lu5 0.00060 0.00044 0.00072
Lu6 0.00050 -0.00111 -0.00096
Lu7 -0.00011 0.00022 -0.00029
Lu8 0.00036 0.00056 -0.00026
Lu9 0.00129 -0.00004 -0.00026
Lu10 -0.00056 0.00013 0.00077
Lu11 -0.00032 -0.00042 0.00088
Lu12 -0.00663 0.01073 0.00292
Lu13 0.00133 0.00329 -0.00006
Lu14 -0.00035 0.00124 -0.00034
Lu15 0.00033 0.00002 -0.00009
Lu16 0.00021 -0.00040 0.00064
Lu17 -0.00439 -0.00236 -0.00383
Lu18 -0.00037 0.00057 0.00017
Lu19 0.00132 0.00087 0.00001
Lu20 -0.00040 0.00033 -0.00098
Lu21 0.00005 -0.00339 -0.00212
Lu22 -0.00051 0.00068 -0.00183
Lu23 -0.00485 0.00088 0.00567
Lu24 -0.00472 0.00854 -0.00514
Lu25 0.00110 -0.00050 0.00095
Lu26 -0.00141 -0.00118 0.00910
Lu27 0.00007 0.00176 0.00237
Lu28 -0.00186 -0.00066 -0.00080
Lu29 -0.00005 -0.00001 -0.00032
Lu30 -0.00112 -0.00083 -0.00035
Lu31 -0.00021 0.00094 -0.00028
Lu32 0.00067 -0.00115 0.00022
Lu33 0.09797 -0.00464 -0.00168
Lu34 0.00044 -0.00114 0.00231
Lu35 0.00006 -0.00046 -0.00005
Lu36 -0.00094 0.00120 -0.00003
Lu37 -0.00769 -0.01211 0.00532
Lu38 0.00033 0.00119 0.00021
Lu39 0.00058 -0.00025 0.00136
Lu40 -0.00027 0.00012 -0.00091
Lu41 -0.00147 0.00148 0.00057
Lu42 -0.00097 -0.00021 0.00065
Lu43 0.00011 -0.00329 -0.00217
Lu44 -0.00100 -0.00098 0.00011
Lu45 -0.00064 0.00037 -0.00030
Lu46 -0.01905 -0.00305 -0.00082
Lu47 -0.00038 -0.00030 -0.00031
Lu48 0.00026 0.00152 -0.00192
Au1 0.00066 -0.00053 -0.00086
Au2 -0.00107 -0.00036 0.00033
Au3 -0.00011 0.00040 0.00068
Au4 0.00126 0.00051 -0.00002
Au5 -0.00201 0.00268 0.00257
Au6 -0.04036 -0.00453 -0.01200
Au7 -0.00015 -0.00142 -0.00012
Au8 0.00000 -0.00077 0.00064

Lu33 moved by -0.00373 0.01453 0.00000; energy -847291.923898
Ge1 -0.00773 0.03207 0.02123
Ge2 0.00070 -0.00009 0.00116
Ge3 -0.00014 -0.00050 -0.00120
Ge4 0.00041 0.00125 -0.00102
Ge5 0.00083 0.00006 0.00010
Ge6 0.00054 0.00175 -0.00045
Ge7 -0.00010 -0.00023 -0.00021
Ge8 0.00028 -0.00028 -0.00056
Lu1 -0.00050 -0.00098 0.00020
Lu2 0.00058 -0.00050 0.00016
Lu3 -0.00118 -0.00031 -0.00036
Lu4 -0.00007 -0.00125 0.00040
Lu5 0.00056 0.00050 0.00064
Lu6 0.00007 0.00063 0.00012
Lu7 -0.00009 0.00013 -0.00053
Lu8 0.00074 0.00044 -0.00061
Lu9 0.00114 0.00008 0.00030
Lu10 -0.00012 0.00030 0.00082
Lu11 -0.00027 0.00026 -0.00001
Lu12 -0.00720 0.00857 0.00117
Lu13 0.00251 -0.00206 -0.00053
Lu14 -0.00051 0.00073 -0.00015
Lu15 0.00042 0.00012 0.00003
Lu16 0.00141 -0.00020 -0.00029
Lu17 0.00228 0.00012 0.00074
Lu18 -0.00027 0.00028 0.00039
Lu19 -0.00017 -0.00037 -0.00020
Lu20 -0.00088 0.00046 -0.00094
Lu21 0.00107 -0.00143 -0.00095
Lu22 0.00022 -0.00161 -0.00258
Lu23 -0.00372 -0.00243 0.00319
Lu24 -0.00776 0.01682 -0.00975
Lu25 0.00197 -0.00003 0.00089
Lu26 0.00033 -0.00314 0.00468
Lu27 -0.00134 0.00221 0.00219
Lu28 -0.00154 -0.00136 -0.00027
Lu29 -0.00001 -0.00022 0.00018
Lu30 -0.00044 -0.00094 -0.00064
Lu31 0.00002 0.00076 -0.00058
Lu32 -0.00021 0.00014 0.00060
Lu33 0.02989 -0.08613 -0.01443
Lu34 0.00097 -0.00076 0.00150
Lu35 -0.00023 -0.00011 0.00031
Lu36 -0.00107 0.00087 -0.00178
Lu37 0.00418 0.00911 -0.00347
Lu38 -0.00007 0.00114 -0.00009
Lu39 0.00051 -0.00007 0.00057
Lu40 -0.00114 0.00251 0.00100
Lu41 -0.00120 0.00181 0.00074
Lu42 -0.00146 0.00001 0.00105
Lu43 0.00294 0.00407 0.00415
Lu44 -0.00052 -0.00059 -0.00042
Lu45 0.00072 0.01158 -0.00973
Lu46 -0.00800 -0.00140 -0.00120
Lu47 -0.00073 0.00008 -0.00012
Lu48 0.00000 0.00013 -0.00102
Au1 -0.00018 -0.00022 -0.00068
Au2 -0.00070 0.00035 0.00021
Au3 0.00014 0.00017 0.00055
Au4 0.00100 0.00069 0.00030
Au5 -0.00147 0.00742 0.00442
Au6 -0.00502 0.00068 0.00067
Au7 -0.00008 -0.00036 -0.00084
Au8 -0.00029 -0.00074 0.00093

Lu33 moved by 0.00373 -0.01453 0.00000; energy -847291.923834
Ge1 0.00729 -0.02852 -0.01940
Ge2 -0.00010 -0.00021 0.00072
Ge3 -0.00045 0.00003 0.00133
Ge4 0.00003 0.00025 -0.00013
Ge5 -0.00045 -0.00018 0.00084
Ge6 0.00069 0.00110 0.00281
Ge7 -0.00043 -0.00075 -0.00071
Ge8 0.00057 0.00001 -0.00101
Lu1 -0.00099 0.00073 -0.00017
Lu2 0.00049 -0.00105 0.00092
Lu3 0.00011 0.00035 0.00003
Lu4 0.00023 -0.00025 -0.00164
Lu5 0.00021 0.00090 0.00036
Lu6 0.00002 -0.00207 -0.00084
Lu7 0.00005 -0.00014 -0.00033
Lu8 0.00050 0.00017 0.00001
Lu9 0.00102 0.00009 -0.00007
Lu10 -0.00076 -0.00005 0.00012
Lu11 -0.00018 -0.00079 0.00181
Lu12 0.00815 -0.00572 -0.00051
Lu13 -0.00330 0.00150 -0.00019
Lu14 -0.00018 0.00102 -0.00049
Lu15 -0.00017 0.00001 -0.00014
Lu16 -0.00217 -0.00071 -0.00135
Lu17 -0.00218 -0.00166 -0.00229
Lu18 -0.00125 0.00085 -0.00024
Lu19 0.00140 -0.00057 -0.00020
Lu20 -0.00005 0.00083 -0.00035
Lu21 0.00033 0.00135 -0.00070
Lu22 -0.00083 0.00178 -0.00105
Lu23 0.00305 0.00196 -0.00268
Lu24 0.00809 -0.01627 0.01022
Lu25 0.00068 -0.00171 0.00021
Lu26 0.00066 0.00227 -0.00464
Lu27 0.00082 -0.00239 -0.00069
Lu28 -0.00053 0.00001 -0.00037
Lu29 0.00016 0.00001 0.00105
Lu30 -0.00053 -0.00101 -0.00066
Lu31 -0.00002 0.00087 0.00011
Lu32 -0.00054 0.00058 -0.00015
Lu33 -0.02876 0.08642 0.01333
Lu34 0.00031 -0.00138 0.00213
Lu35 0.00042 -0.00098 0.00083
Lu36 0.00086 -0.00078 0.00092
Lu37 -0.00483 -0.00982 0.00382
Lu38 0.00037 0.00061 0.00003
Lu39 0.00058 0.00033 0.00072
Lu40 0.00098 -0.00291 -0.00179
Lu41 -0.00153 0.00136 0.00009
Lu42 0.00126 0.00087 -0.00131
Lu43 -0.00299 -0.00506 -0.00351
Lu44 -0.00032 -0.00056 0.00000
Lu45 -0.00099 -0.01127 0.01028
Lu46 0.00712 0.00098 0.00187
Lu47 0.00024 0.00027 -0.00034
Lu48 0.00101 0.00109 -0.00199
Au1 -0.00012 -0.00053 -0.00047
Au2 -0.00012 -0.00042 -0.00023
Au3 -0.00016 0.00035 0.00047
Au4 0.00072 0.00000 0.00003
Au5 0.00210 -0.00810 -0.00705
Au6 0.00559 -0.00082 0.00061
Au7 -0.00102 -0.00196 0.00112
Au8 -0.00015 -0.00035 0.00090

Lu33 moved by -0.00452 -0.00573 0.01310; energy -847291.924047
Ge1 -0.00314 0.00675 0.00301
Ge2 0.00115 -0.00048 0.00021
Ge3 -0.00049 -0.00051 0.00127
Ge4 0.00058 0.00062 -0.00121
Ge5 -0.00054 0.00000 0.00046
Ge6 0.00057 0.00053 0.00324
Ge7 -0.00077 -0.00096 -0.00038
Ge8 0.00045 -0.00005 -0.00086
Lu1 -0.00140 0.00006 0.00007
Lu2 0.00058 -0.00106 0.00066
Lu3 0.00013 -0.00054 -0.00065
Lu4 0.00069 0.00053 -0.00329
Lu5 0.00036 0.00079 0.00029
Lu6 0.00014 -0.00011 0.00096
Lu7 -0.00031 -0.00005 -0.00015
Lu8 0.00031 0.00028 -0.00028
Lu9 0.00132 0.00019 0.00012
Lu10 -0.00105 -0.00009 0.00040
Lu11 0.00014 -0.00015 0.00225
Lu12 0.00001 0.00060 -0.00059
Lu13 0.00082 0.00044 -0.00133
Lu14 -0.00035 0.00129 -0.00001
Lu15 0.00023 0.00005 0.00037
Lu16 0.00082 0.00003 -0.00075
Lu17 0.00635 -0.00007 0.00932
Lu18 -0.00084 0.00075 -0.00040
Lu19 0.00073 0.00000 -0.00061
Lu20 -0.00020 0.00093 -0.00037
Lu21 0.00153 0.00077 -0.00130
Lu22 0.00033 0.00154 -0.00158
Lu23 -0.00933 0.00257 0.00886
Lu24 0.00613 -0.00949 0.00543
Lu25 0.00163 -0.00028 0.00064
Lu26 -0.00578 -0.00059 0.02105
Lu27 0.00002 0.00009 0.00099
Lu28 -0.00096 -0.00041 -0.00057
Lu29 0.00041 -0.00041 0.00044
Lu30 -0.00067 -0.00131 -0.00067
Lu31 0.00032 0.00061 0.00009
Lu32 -0.00280 0.00029 -0.00059
Lu33 0.02905 0.02028 -0.06804
Lu34 0.00069 -0.00097 0.00213
Lu35 0.00004 -0.00129 0.00021
Lu36 -0.00126 -0.00071 -0.00052
Lu37 -0.00903 -0.01253 0.00499
Lu38 -0.00018 0.00080 0.00023
Lu39 0.00047 -0.00024 0.00222
Lu40 0.00039 -0.00112 -0.00092
Lu41 -0.00152 0.00176 0.00034
Lu42 -0.00092 0.00049 -0.00016
Lu43 0.00113 0.00202 0.00353
Lu44 -0.00048 -0.00044 0.00002
Lu45 -0.00118 -0.00898 0.00718
Lu46 -0.01156 -0.00067 0.00198
Lu47 -0.00025 -0.00007 -0.00046
Lu48 0.00066 0.00060 -0.00115
Au1 0.00024 -0.00080 -0.00022
Au2 -0.00120 -0.00017 0.00018
Au3 -0.00018 0.00019 0.00069
Au4 0.00098 0.00058 0.00007
Au5 -0.00036 -0.00016 -0.00027
Au6 -0.00076 0.00087 0.00128
Au7 -0.00148 -0.00205 0.00113
Au8 -0.00041 -0.00049 0.00105

Lu33 moved by 0.00452 0.00573 -0.01310; energy -847291.923914
Ge1 0.00309 -0.00485 -0.00263
Ge2 -0.00053 0.00017 0.00167
Ge3 -0.00010 0.00001 -0.00111
Ge4 -0.00016 0.00088 0.00006
Ge5 0.00094 -0.00011 0.00048
Ge6 0.00065 0.00233 -0.00088
Ge7 0.00024 -0.00004 -0.00054
Ge8 0.00039 -0.00023 -0.00071
Lu1 -0.00009 -0.00031 -0.00004
Lu2 0.00048 -0.00049 0.00042
Lu3 -0.00117 0.00059 0.00031
Lu4 -0.00051 -0.00198 0.00202
Lu5 0.00041 0.00063 0.00070
Lu6 -0.00005 -0.00136 -0.00171
Lu7 0.00027 0.00003 -0.00073
Lu8 0.00094 0.00031 -0.00032
Lu9 0.00083 -0.00003 0.00010
Lu10 0.00017 0.00034 0.00053
Lu11 -0.00058 -0.00038 -0.00042
Lu12 0.00122 0.00205 0.00122
Lu13 -0.00165 -0.00098 0.00060
Lu14 -0.00032 0.00045 -0.00064
Lu15 0.00003 0.00008 -0.00049
Lu16 -0.00158 -0.00093 -0.00090
Lu17 -0.00605 -0.00132 -0.01058
Lu18 -0.00069 0.00035 0.00055
Lu19 0.00050 -0.00095 0.00026
Lu20 -0.00072 0.00034 -0.00091
Lu21 -0.00013 -0.00083 -0.00034
Lu22 -0.00095 -0.00137 -0.00206
Lu23 0.00836 -0.00291 -0.00793
Lu24 -0.00590 0.01043 -0.00534
Lu25 0.00099 -0.00144 0.00042
Lu26 0.00710 -0.00041 -0.02186
Lu27 -0.00054 -0.00022 0.00051
Lu28 -0.00110 -0.00093 -0.00006
Lu29 -0.00026 0.00023 0.00079
Lu30 -0.00033 -0.00064 -0.00061
Lu31 -0.00032 0.00103 -0.00055
Lu32 0.00205 0.00043 0.00112
Lu33 -0.02829 -0.01917 0.06810
Lu34 0.00060 -0.00118 0.00152
Lu35 0.00016 0.00020 0.00095
Lu36 0.00105 0.00079 -0.00039
Lu37 0.00826 0.01161 -0.00467
Lu38 0.00047 0.00096 -0.00028
Lu39 0.00061 0.00049 -0.00092
Lu40 -0.00052 0.00069 0.00009
Lu41 -0.00122 0.00141 0.00050
Lu42 0.00067 0.00039 -0.00005
Lu43 -0.00104 -0.00281 -0.00268
Lu44 -0.00036 -0.00073 -0.00043
Lu45 0.00089 0.00930 -0.00650
Lu46 0.01078 0.00020 -0.00128
Lu47 -0.00024 0.00043 0.00001
Lu48 0.00035 0.00063 -0.00188
Au1 -0.00054 0.00006 -0.00091
Au2 0.00039 0.00012 -0.00023
Au3 0.00016 0.00033 0.00034
Au4 0.00074 0.00010 0.00025
Au5 0.00050 0.00012 -0.00183
Au6 0.00133 -0.00099 -0.00009
Au7 0.00037 -0.00030 -0.00083
Au8 -0.00004 -0.00060 0.00079

Lu34 moved by 0.01500 0.00000 0.00000; energy -847291.924026
Ge1 -0.00005 0.00096 -0.00121
Ge2 0.00105 -0.00073 0.00064
Ge3 -0.00065 -0.00046 -0.00008
Ge4 0.00182 0.00173 -0.00004
Ge5 0.00033 -0.00006 0.00053
Ge6 0.00086 0.00216 0.00083
Ge7 -0.00052 -0.00087 -0.00031
Ge8 0.00181 0.00140 -0.00115
Lu1 -0.00066 0.00019 -0.00059
Lu2 0.00125 -0.00142 0.00134
Lu3 -0.00047 0.00082 -0.00019
Lu4 0.00048 -0.00287 -0.00115
Lu5 0.00064 0.00025 0.00038
Lu6 0.00782 0.00205 -0.00489
Lu7 -0.00135 -0.00078 -0.00109
Lu8 -0.00109 -0.00504 0.00522
Lu9 0.00094 -0.00013 0.00048
Lu10 -0.00019 -0.00012 0.00038
Lu11 0.00983 -0.00701 0.00021
Lu12 0.00105 0.00143 0.00019
Lu13 -0.00077 -0.00054 -0.00097
Lu14 -0.00074 -0.00051 0.00070
Lu15 -0.00027 0.00149 -0.00171
Lu16 -0.00070 -0.00057 -0.00063
Lu17 0.00045 -0.00017 -0.00027
Lu18 -0.00054 0.00056 -0.00015
Lu19 0.00061 -0.00063 -0.00048
Lu20 -0.00042 -0.00095 0.00049
Lu21 0.00025 -0.00006 -0.00028
Lu22 -0.00010 0.00007 -0.00137
Lu23 -0.00065 0.00010 0.00036
Lu24 -0.00002 0.00083 0.00005
Lu25 0.00012 -0.00304 0.00443
Lu26 -0.00025 -0.00054 0.00110
Lu27 -0.00045 -0.00070 0.00137
Lu28 0.00038 -0.00064 0.00141
Lu29 0.01274 0.00013 -0.00537
Lu30 -0.00047 0.00019 -0.00133
Lu31 0.00315 -0.00675 -0.00048
Lu32 -0.00152 -0.00102 0.00008
Lu33 0.00083 0.00092 0.00026
Lu34 -0.06774 0.00303 -0.01890
Lu35 -0.00002 -0.00066 0.00082
Lu36 0.00018 -0.00031 -0.00050
Lu37 -0.00039 -0.00078 0.00031
Lu38 0.00854 0.01223 0.00417
Lu39 0.00082 0.00007 0.00114
Lu40 -0.00021 -0.00041 -0.00089
Lu41 -0.00104 0.00090 0.00106
Lu42 -0.00045 -0.00051 -0.00264
Lu43 -0.00059 -0.00074 -0.00001
Lu44 0.00667 0.00534 0.01055
Lu45 -0.00004 0.00003 0.00091
Lu46 -0.00017 -0.00008 0.00063
Lu47 0.00039 0.00066 0.00024
Lu48 0.00079 0.00061 -0.00152
Au1 -0.00020 -0.00023 -0.00053
Au2 -0.00024 0.00024 -0.00001
Au3 0.01643 0.00209 0.00968
Au4 0.00175 0.00070 -0.00045
Au5 0.00018 0.00021 -0.00168
Au6 0.00009 0.00014 0.00088
Au7 -0.00062 -0.00100 0.00007
Au8 0.00133 -0.00115 -0.00005

Lu34 moved by -0.01500 0.00000 0.00000; energy -847291.924047
Ge1 -0.00013 0.00111 0.00180
Ge2 -0.00040 0.00042 0.00125
Ge3 0.00005 -0.00004 0.00020
Ge4 -0.00139 -0.00008 -0.00110
Ge5 0.00006 -0.00007 0.00042
Ge6 0.00037 0.00069 0.00154
Ge7 -0.00001 -0.00017 -0.00062
Ge8 -0.00100 -0.00166 -0.00042
Lu1 -0.00083 -0.00043 0.00061
Lu2 -0.00018 -0.00015 -0.00028
Lu3 -0.00057 -0.00076 -0.00014
Lu4 -0.00032 0.00138 -0.00006
Lu5 0.00012 0.00118 0.00061
Lu6 -0.00735 -0.00344 0.00391
Lu7 0.00140 0.00080 0.00027
Lu8 0.00226 0.00568 -0.00590
Lu9 0.00122 0.00029 -0.00026
Lu10 -0.00070 0.00038 0.00058
Lu11 -0.01005 0.00619 0.00157
Lu12 0.00014 0.00126 0.00048
Lu13 -0.00008 -0.00005 0.00023
Lu14 0.00004 0.00225 -0.00138
Lu15 0.00056 -0.00136 0.00157
Lu16 -0.00006 -0.00032 -0.00105
Lu17 -0.00031 -0.00130 -0.00111
Lu18 -0.00099 0.00056 0.00028
Lu19 0.00063 -0.00031 0.00010
Lu20 -0.00051 0.00222 -0.00178
Lu21 0.00116 0.00002 -0.00131
Lu22 -0.00053 0.00008 -0.00225
Lu23 -0.00003 -0.00057 0.00020
Lu24 0.00010 0.00026 0.00003
Lu25 0.00260 0.00129 -0.00330
Lu26 0.00130 -0.00037 -0.00117
Lu27 -0.00006 0.00056 0.00012
Lu28 -0.00247 -0.00072 -0.00209
Lu29 -0.01312 -0.00034 0.00685
Lu30 -0.00051 -0.00210 0.00005
Lu31 -0.00313 0.00847 0.00002
Lu32 0.00077 0.00174 0.00045
Lu33 0.00042 0.00014 -0.00032
Lu34 0.06832 -0.00543 0.02195
Lu35 0.00021 -0.00047 0.00034
Lu36 -0.00037 0.00038 -0.00040
Lu37 -0.00011 0.00019 -0.00008
Lu38 -0.00815 -0.01030 -0.00417
Lu39 0.00026 0.00025 0.00015
Lu40 0.00009 -0.00005 0.00008
Lu41 -0.00166 0.00230 -0.00024
Lu42 0.00026 0.00132 0.00227
Lu43 0.00068 -0.00008 0.00076
Lu44 -0.00767 -0.00675 -0.01115
Lu45 -0.00027 -0.00007 -0.00009
Lu46 -0.00072 -0.00033 0.00001
Lu47 -0.00088 -0.00030 -0.00069
Lu48 0.00024 0.00062 -0.00147
Au1 -0.00010 -0.00051 -0.00061
Au2 -0.00059 -0.00031 -0.00005
Au3 -0.01561 -0.00148 -0.00778
Au4 -0.00004 0.00000 0.00078
Au5 -0.00013 -0.00028 -0.00041
Au6 0.00033 -0.00027 0.00029
Au7 -0.00048 -0.00135 0.00023
Au8 -0.00206 0.00018 0.00172

Lu34 moved by -0.00373 0.01453 0.00000; energy -847291.923700
Ge1 0.00006 0.00083 0.00029
Ge2 0.00039 0.00001 0.00108
Ge3 -0.00033 -0.00047 -0.00007
Ge4 -0.00284 0.03743 0.00499
Ge5 0.00015 -0.00033 0.00038
Ge6 0.00047 0.00145 0.00126
Ge7 -0.00116 0.00235 0.00096
Ge8 0.00116 0.00040 -0.00119
Lu1 -0.00094 0.00021 -0.00027
Lu2 0.00031 -0.00090 0.00061
Lu3 -0.00103 -0.00009 -0.00100
Lu4 0.00045 0.00167 -0.00162
Lu5 0.00092 0.00021 0.00149
Lu6 -0.00021 -0.00019 -0.00028
Lu7 -0.00036 -0.00067 -0.00052
Lu8 -0.00199 0.00741 -0.01419
Lu9 0.00111 0.00033 0.00007
Lu10 -0.00034 -0.00017 0.00046
Lu11 -0.01118 0.00731 0.00137
Lu12 0.00050 0.00102 0.00039
Lu13 -0.00050 -0.00019 -0.00074
Lu14 0.00423 0.00287 -0.00340
Lu15 -0.00075 0.00004 -0.00002
Lu16 -0.00054 -0.00034 -0.00099
Lu17 0.00061 -0.00146 -0.00158
Lu18 -0.00066 0.00053 0.00010
Lu19 0.00106 -0.00034 0.00044
Lu20 -0.00118 -0.00106 0.00003
Lu21 0.00094 -0.00126 -0.00141
Lu22 -0.00057 0.00028 -0.00253
Lu23 -0.00022 -0.00089 0.00354
Lu24 0.00020 0.00040 -0.00013
Lu25 0.00115 0.00564 -0.01118
Lu26 0.00092 -0.00025 0.00040
Lu27 -0.00073 0.00017 0.00133
Lu28 -0.00185 -0.00086 -0.00248
Lu29 -0.00490 0.00145 0.00400
Lu30 -0.00055 0.00115 -0.00088
Lu31 -0.00218 0.01342 -0.00009
Lu32 0.00000 0.00126 -0.00039
Lu33 0.00065 0.00076 0.00018
Lu34 0.02154 -0.09546 0.01018
Lu35 -0.00121 -0.00084 0.00052
Lu36 0.00006 -0.00010 -0.00068
Lu37 -0.00030 -0.00061 -0.00033
Lu38 0.00201 0.00939 0.00542
Lu39 0.00109 0.00265 0.00140
Lu40 0.00011 -0.00006 -0.00096
Lu41 -0.00162 0.00224 -0.00006
Lu42 -0.00036 0.00424 0.00261
Lu43 -0.00004 -0.00027 0.00077
Lu44 0.00260 -0.00189 0.00298
Lu45 0.00000 0.00007 0.00071
Lu46 -0.00049 -0.00013 -0.00005
Lu47 -0.00063 0.00031 0.00003
Lu48 0.00003 0.00045 -0.00075
Au1 -0.00004 -0.00040 -0.00040
Au2 -0.00059 -0.00039 0.00034
Au3 -0.00320 0.00183 -0.00164
Au4 0.00102 0.00084 0.00002
Au5 -0.00031 0.00015 -0.00047
Au6 0.00035 -0.00008 0.00029
Au7 -0.00015 -0.00123 0.00047
Au8 -0.00017 0.00014 0.00117

Lu34 moved by 0.00373 -0.01453 0.00000; energy -847291.923929
Ge1 -0.00023 0.00124 0.00029
Ge2 0.00025 -0.00033 0.00080
Ge3 -0.00027 -0.00002 0.00018
Ge4 0.00331 -0.03823 -0.00654
Ge5 0.00024 0.00021 0.00057
Ge6 0.00075 0.00143 0.00110
Ge7 0.00062 -0.00336 -0.00187
Ge8 -0.00033 -0.00068 -0.00037
Lu1 -0.00055 -0.00045 0.00030
Lu2 0.00073 -0.00065 0.00043
Lu3 -0.00002 0.00015 0.00066
Lu4 -0.00029 -0.00320 0.00041
Lu5 -0.00015 0.00123 -0.00049
Lu6 0.00026 -0.00134 -0.00047
Lu7 0.00033 0.00064 -0.00034
Lu8 0.00326 -0.00688 0.01381
Lu9 0.00104 -0.00016 0.00016
Lu10 -0.00055 0.00043 0.00048
Lu11 0.01104 -0.00800 0.00049
Lu12 0.00069 0.00167 0.00029
Lu13 -0.00035 -0.00041 -0.00002
Lu14 -0.00500 -0.00116 0.00279
Lu15 0.00100 0.00009 -0.00008
Lu16 -0.00022 -0.00055 -0.00070
Lu17 -0.00044 -0.00005 0.00020
Lu18 -0.00088 0.00058 0.00002
Lu19 0.00017 -0.00057 -0.00085
Lu20 0.00023 0.00233 -0.00131
Lu21 0.00044 0.00120 -0.00023
Lu22 -0.00006 -0.00012 -0.00110
Lu23 -0.00045 0.00042 -0.00309
Lu24 -0.00012 0.00068 0.00020
Lu25 0.00149 -0.00739 0.01218
Lu26 0.00014 -0.00068 -0.00048
Lu27 0.00022 -0.00032 0.00018
Lu28 -0.00022 -0.00050 0.00180
Lu29 0.00489 -0.00175 -0.00270
Lu30 -0.00045 -0.00316 -0.00045
Lu31 0.00199 -0.01101 -0.00038
Lu32 -0.00075 -0.00054 0.00089
Lu33 0.00061 0.00030 -0.00025
Lu34 -0.02039 0.09506 -0.00655
Lu35 0.00140 -0.00029 0.00060
Lu36 -0.00025 0.00017 -0.00024
Lu37 -0.00019 0.00001 0.00059
Lu38 -0.00149 -0.00742 -0.00534
Lu39 0.00005 -0.00242 -0.00008
Lu40 -0.00024 -0.00042 0.00016
Lu41 -0.00110 0.00090 0.00090
Lu42 0.00012 -0.00336 -0.00282
Lu43 0.00014 -0.00056 0.00000
Lu44 -0.00339 0.00081 -0.00330
Lu45 -0.00030 -0.00010 0.00010
Lu46 -0.00040 -0.00029 0.00069
Lu47 0.00014 0.00005 -0.00049
Lu48 0.00098 0.00078 -0.00222
Au1 -0.00027 -0.00034 -0.00073
Au2 -0.00024 0.00033 -0.00039
Au3 0.00318 -0.00134 0.00267
Au4 0.00073 -0.00011 0.00029
Au5 0.00037 -0.00023 -0.00164
Au6 0.00006 -0.00005 0.00085
Au7 -0.00096 -0.00109 -0.00021
Au8 -0.00033 -0.00118 0.00063

Lu34 moved by -0.00452 -0.00573 0.01310; energy -847291.924013
Ge1 -0.00067 0.00051 0.00256
Ge2 0.00068 0.00028 0.00115
Ge3 -0.00017 -0.00007 0.00017
Ge4 -0.00003 -0.00928 -0.00210
Ge5 0.00044 0.00012 0.00042
Ge6 0.00060 0.00092 0.00159
Ge7 -0.00005 0.00113 -0.00055
Ge8 -0.00031 -0.00116 -0.00109
Lu1 -0.00047 -0.00017 0.00029
Lu2 0.00128 -0.00075 0.00001
Lu3 -0.00048 0.00088 0.00027
Lu4 -0.00011 0.00031 -0.00028
Lu5 0.00022 0.00069 0.00099
Lu6 -0.00645 -0.00260 0.00740
Lu7 0.00060 0.00058 0.00001
Lu8 0.00548 -0.01274 0.01699
Lu9 0.00108 0.00009 0.00014
Lu10 -0.00056 0.00007 0.00027
Lu11 -0.00028 -0.00130 -0.00142
Lu12 -0.00027 0.00116 0.00070
Lu13 -0.00005 -0.00022 0.00011
Lu14 -0.00176 -0.00040 -0.00004
Lu15 0.00192 -0.00016 -0.00085
Lu16 0.00044 -0.00040 -0.00055
Lu17 -0.00052 -0.00094 -0.00083
Lu18 -0.00058 0.00056 0.00030
Lu19 0.00052 -0.00008 0.00002
Lu20 0.00034 0.00246 -0.00212
Lu21 0.00124 -0.00021 -0.00056
Lu22 -0.00017 -0.00005 -0.00067
Lu23 0.00158 -0.00334 -0.00006
Lu24 -0.00008 0.00035 0.00021
Lu25 0.00289 -0.00848 0.02202
Lu26 0.00114 -0.00058 -0.00087
Lu27 0.00086 0.00080 -0.00096
Lu28 -0.00115 -0.00045 0.00044
Lu29 -0.00614 0.00095 0.00366
Lu30 -0.00055 -0.00090 0.00026
Lu31 0.00167 -0.00606 0.00254
Lu32 -0.00003 0.00028 0.00025
Lu33 0.00011 -0.00011 -0.00024
Lu34 0.00151 0.03762 -0.07117
Lu35 -0.00006 -0.00040 0.00043
Lu36 -0.00068 0.00036 0.00034
Lu37 0.00024 0.00014 0.00010
Lu38 -0.00184 -0.00247 -0.00083
Lu39 0.00054 -0.00199 0.00114
Lu40 0.00024 0.00010 0.00028
Lu41 -0.00108 0.00073 -0.00007
Lu42 -0.00262 0.00479 0.01274
Lu43 -0.00019 -0.00061 -0.00012
Lu44 0.00157 0.00256 0.00289
Lu45 -0.00060 -0.00025 0.00027
Lu46 -0.00064 -0.00010 0.00053
Lu47 0.00014 -0.00013 -0.00046
Lu48 0.00057 0.00080 -0.00173
Au1 -0.00008 -0.00023 -0.00086
Au2 -0.00060 0.00047 -0.00048
Au3 0.00356 0.00078 0.00771
Au4 0.00075 -0.00041 0.00025
Au5 -0.00050 -0.00045 -0.00082
Au6 -0.00004 -0.00007 0.00065
Au7 -0.00123 -0.00147 -0.00011
Au8 -0.00119 -0.00148 -0.00023

Lu34 moved by 0.00452 0.00573 -0.01310; energy -847291.923894
Ge1 0.00050 0.00156 -0.00200
Ge2 -0.00003 -0.00059 0.00072
Ge3 -0.00044 -0.00042 -0.00004
Ge4 0.00050 0.01094 0.00085
Ge5 -0.00004 -0.00024 0.00053
Ge6 0.00064 0.00195 0.00079
Ge7 -0.00049 -0.00214 -0.00037
Ge8 0.00116 0.00090 -0.00047
Lu1 -0.00101 -0.00009 -0.00026
Lu2 -0.00025 -0.00079 0.00106
Lu3 -0.00056 -0.00083 -0.00061
Lu4 0.00027 -0.00181 -0.00093
Lu5 0.00056 0.00072 0.00000
Lu6 0.00697 0.00120 -0.00844
Lu7 -0.00061 -0.00059 -0.00086
Lu8 -0.00406 0.01290 -0.01708
Lu9 0.00108 0.00007 0.00009
Lu10 -0.00033 0.00019 0.00067
Lu11 -0.00020 0.00080 0.00324
Lu12 0.00148 0.00153 -0.00002
Lu13 -0.00082 -0.00039 -0.00085
Lu14 0.00096 0.00205 -0.00058
Lu15 -0.00169 0.00028 0.00074
Lu16 -0.00121 -0.00050 -0.00113
Lu17 0.00065 -0.00053 -0.00055
Lu18 -0.00097 0.00056 -0.00017
Lu19 0.00071 -0.00083 -0.00043
Lu20 -0.00126 -0.00119 0.00084
Lu21 0.00014 0.00015 -0.00107
Lu22 -0.00046 0.00020 -0.00296
Lu23 -0.00222 0.00285 0.00049
Lu24 0.00015 0.00072 -0.00015
Lu25 -0.00038 0.00709 -0.02167
Lu26 -0.00008 -0.00034 0.00078
Lu27 -0.00135 -0.00093 0.00242
Lu28 -0.00090 -0.00090 -0.00108
Lu29 0.00616 -0.00113 -0.00245
Lu30 -0.00046 -0.00104 -0.00157
Lu31 -0.00171 0.00770 -0.00297
Lu32 -0.00071 0.00045 0.00024
Lu33 0.00113 0.00117 0.00018
Lu34 -0.00063 -0.04007 0.07494
Lu35 0.00025 -0.00070 0.00071
Lu36 0.00049 -0.00028 -0.00125
Lu37 -0.00073 -0.00073 0.00015
Lu38 0.00217 0.00416 0.00075
Lu39 0.00058 0.00229 0.00016
Lu40 -0.00038 -0.00058 -0.00108
Lu41 -0.00164 0.00241 0.00093
Lu42 0.00236 -0.00378 -0.01267
Lu43 0.00030 -0.00021 0.00087
Lu44 -0.00238 -0.00374 -0.00315
Lu45 0.00029 0.00021 0.00056
Lu46 -0.00024 -0.00031 0.00011
Lu47 -0.00063 0.00049 0.00000
Lu48 0.00047 0.00042 -0.00124
Au1 -0.00022 -0.00051 -0.00028
Au2 -0.00023 -0.00053 0.00041
Au3 -0.00347 -0.00023 -0.00664
Au4 0.00094 0.00110 0.00007
Au5 0.00055 0.00037 -0.00126
Au6 0.00045 -0.00006 0.00049
Au7 0.00012 -0.00087 0.00038
Au8 0.00077 0.00042 0.00208

Lu35 moved by 0.01500 0.00000 0.00000; energy -847291.923752
Ge1 -0.00031 0.00131 0.00014
Ge2 0.00030 -0.00022 0.00079
Ge3 -0.00030 -0.00042 -0.00012
Ge4 0.00100 0.00168 -0.00072
Ge5 0.00012 -0.00008 0.00047
Ge6 0.00343 -0.00260 -0.00313
Ge7 0.00269 0.00053 0.00148
Ge8 0.03817 0.00604 0.00583
Lu1 -0.00161 0.00020 -0.00055
Lu2 0.00091 -0.00073 0.00056
Lu3 0.00030 0.00042 0.00011
Lu4 -0.00094 -0.00139 -0.00044
Lu5 -0.00007 0.00094 0.00171
Lu6 0.00221 -0.00017 -0.00073
Lu7 -0.00020 -0.00083 -0.00059
Lu8 0.00052 0.00126 -0.00075
Lu9 0.00121 0.00018 0.00052
Lu10 0.00750 -0.00765 0.00056
Lu11 -0.00082 -0.00096 0.00085
Lu12 0.00066 0.00117 0.00017
Lu13 -0.00021 -0.00040 -0.00049
Lu14 -0.00021 0.00030 -0.00025
Lu15 0.00135 0.00713 -0.00387
Lu16 -0.00035 -0.00035 -0.00113
Lu17 0.00050 -0.00072 -0.00069
Lu18 -0.00022 -0.00022 -0.00085
Lu19 0.00161 -0.00077 -0.00013
Lu20 0.00191 0.00153 -0.00139
Lu21 0.00053 0.00030 -0.00049
Lu22 -0.00011 -0.00026 -0.00224
Lu23 -0.00022 -0.00070 0.00057
Lu24 -0.00020 0.00033 0.00014
Lu25 0.00221 -0.00119 -0.00019
Lu26 0.00372 0.00028 0.00218
Lu27 -0.00004 -0.00001 0.00113
Lu28 -0.00318 0.00202 0.00260
Lu29 0.00233 -0.00402 0.00442
Lu30 -0.00046 -0.00166 -0.00142
Lu31 0.01503 0.00150 0.00100
Lu32 0.00453 -0.00089 -0.00939
Lu33 0.00067 0.00020 -0.00023
Lu34 0.00051 -0.00245 0.00101
Lu35 -0.09500 -0.00193 0.00769
Lu36 0.00017 0.00010 -0.00023
Lu37 -0.00014 -0.00015 -0.00023
Lu38 0.00297 0.00240 0.00088
Lu39 0.00215 0.00021 0.00337
Lu40 -0.00056 -0.00021 -0.00093
Lu41 0.00620 0.00371 -0.01292
Lu42 -0.00036 0.00096 0.00038
Lu43 0.00030 -0.00084 0.00106
Lu44 -0.00017 -0.00157 -0.00188
Lu45 -0.00090 0.00044 0.00212
Lu46 -0.00032 -0.00018 -0.00017
Lu47 0.00013 -0.00062 0.00411
Lu48 0.00095 0.00010 -0.00083
Au1 -0.00025 -0.00015 -0.00045
Au2 -0.00064 -0.00044 -0.00078
Au3 -0.00022 0.00001 0.00054
Au4 0.00120 0.00074 -0.00002
Au5 0.00021 -0.00049 -0.00049
Au6 0.00055 -0.00002 0.00071
Au7 -0.00083 -0.00084 0.00049
Au8 0.00010 0.00015 0.00113

Lu35 moved by -0.01500 0.00000 0.00000; energy -847291.923899
Ge1 0.00013 0.00076 0.00043
Ge2 0.00035 -0.00010 0.00108
Ge3 -0.00031 -0.00008 0.00024
Ge4 -0.00058 -0.00017 -0.00045
Ge5 0.00027 -0.00004 0.00049
Ge6 -0.00220 0.00545 0.00542
Ge7 -0.00323 -0.00154 -0.00237
Ge8 -0.03964 -0.00683 -0.00782
Lu1 0.00011 -0.00045 0.00058
Lu2 0.00015 -0.00081 0.00051
Lu3 -0.00132 -0.00037 -0.00046
Lu4 0.00111 -0.00013 -0.00078
Lu5 0.00087 0.00049 -0.00071
Lu6 -0.00214 -0.00132 -0.00008
Lu7 0.00015 0.00080 -0.00027
Lu8 0.00074 -0.00068 0.00015
Lu9 0.00094 -0.00002 -0.00028
Lu10 -0.00857 0.00818 0.00045
Lu11 0.00038 0.00043 0.00096
Lu12 0.00053 0.00151 0.00050
Lu13 -0.00062 -0.00020 -0.00025
Lu14 -0.00048 0.00144 -0.00041
Lu15 -0.00108 -0.00712 0.00385
Lu16 -0.00041 -0.00055 -0.00056
Lu17 -0.00033 -0.00078 -0.00073
Lu18 -0.00133 0.00132 0.00094
Lu19 -0.00040 -0.00017 -0.00027
Lu20 -0.00290 -0.00027 0.00010
Lu21 0.00088 -0.00036 -0.00114
Lu22 -0.00053 0.00042 -0.00140
Lu23 -0.00047 0.00025 -0.00003
Lu24 0.00026 0.00076 -0.00007
Lu25 0.00041 -0.00056 0.00125
Lu26 -0.00264 -0.00119 -0.00224
Lu27 -0.00049 -0.00013 0.00041
Lu28 0.00118 -0.00333 -0.00317
Lu29 -0.00219 0.00362 -0.00311
Lu30 -0.00056 -0.00034 0.00016
Lu31 -0.01421 0.00014 -0.00147
Lu32 -0.00532 0.00166 0.01013
Lu33 0.00059 0.00085 0.00017
Lu34 0.00074 0.00030 0.00264
Lu35 0.09698 0.00123 -0.00642
Lu36 -0.00037 -0.00003 -0.00069
Lu37 -0.00036 -0.00045 0.00049
Lu38 -0.00274 -0.00062 -0.00092
Lu39 -0.00098 0.00022 -0.00195
Lu40 0.00045 -0.00024 0.00016
Lu41 -0.00892 -0.00055 0.01365
Lu42 0.00010 -0.00010 -0.00059
Lu43 -0.00023 0.00002 -0.00030
Lu44 -0.00069 0.00041 0.00143
Lu45 0.00059 -0.00049 -0.00130
Lu46 -0.00058 -0.00023 0.00082
Lu47 -0.00067 0.00098 -0.00467
Lu48 0.00005 0.00112 -0.00213
Au1 -0.00005 -0.00059 -0.00068
Au2 -0.00019 0.00039 0.00071
Au3 0.00023 0.00056 0.00047
Au4 0.00055 -0.00003 0.00033
Au5 -0.00015 0.00042 -0.00163
Au6 -0.00013 -0.00011 0.00044
Au7 -0.00026 -0.00149 -0.00023
Au8 -0.00046 -0.00128 0.00062

Lu35 moved by -0.00373 0.01453 0.00000; energy -847291.924040
Ge1 0.00013 0.00084 0.00040
Ge2 -0.00065 0.00046 0.00025
Ge3 -0.00047 -0.00040 0.00008
Ge4 0.00064 0.00203 0.00007
Ge5 0.00053 0.00017 -0.00068
Ge6 -0.00671 0.02063 0.02384
Ge7 -0.00056 -0.00084 -0.00020
Ge8 0.00094 0.00014 -0.00096
Lu1 0.00008 0.00024 0.00072
Lu2 0.00021 -0.00077 0.00049
Lu3 -0.00050 0.00019 -0.00095
Lu4 -0.00107 -0.00095 0.00036
Lu5 0.00028 0.00068 0.00057
Lu6 0.00047 -0.00024 -0.00028
Lu7 0.00008 -0.00073 -0.00114
Lu8 -0.00029 -0.00069 -0.00046
Lu9 0.00057 0.00026 0.00013
Lu10 -0.01052 0.00604 -0.00144
Lu11 -0.00042 0.00002 0.00072
Lu12 0.00066 0.00139 0.00004
Lu13 -0.00048 -0.00039 -0.00035
Lu14 0.00043 0.00119 -0.00095
Lu15 0.00031 0.00101 0.00017
Lu16 -0.00040 -0.00060 -0.00122
Lu17 0.00020 -0.00058 -0.00106
Lu18 -0.00096 0.00211 0.00195
Lu19 0.00018 -0.00097 -0.00038
Lu20 -0.00244 0.00081 -0.00139
Lu21 0.00067 -0.00006 -0.00143
Lu22 -0.00023 0.00010 -0.00178
Lu23 -0.00004 0.00012 0.00018
Lu24 0.00037 0.00062 -0.00008
Lu25 0.00055 -0.00078 0.00108
Lu26 0.00073 -0.00134 -0.00281
Lu27 0.00019 -0.00002 0.00042
Lu28 0.00273 0.00699 0.01141
Lu29 -0.00252 0.00975 -0.00527
Lu30 0.00091 0.00842 -0.00719
Lu31 -0.00770 0.00180 -0.00101
Lu32 -0.00286 -0.00171 0.00181
Lu33 0.00053 0.00102 -0.00065
Lu34 0.00056 -0.00103 0.00204
Lu35 0.02241 -0.06608 -0.02417
Lu36 0.00003 0.00001 -0.00010
Lu37 -0.00021 -0.00050 0.00004
Lu38 0.00031 0.00091 0.00046
Lu39 0.00871 0.00479 0.00295
Lu40 -0.00026 -0.00053 -0.00024
Lu41 -0.00349 0.00048 0.00499
Lu42 0.00021 -0.00015 0.00097
Lu43 -0.00030 -0.00089 0.00064
Lu44 -0.00108 0.00121 0.00152
Lu45 -0.00036 0.00088 -0.00047
Lu46 -0.00035 -0.00006 0.00054
Lu47 -0.00032 0.00090 -0.00048
Lu48 0.00030 0.00082 -0.00142
Au1 0.00013 -0.00049 -0.00080
Au2 -0.00003 0.00071 0.00067
Au3 0.00120 0.00107 -0.00024
Au4 0.00112 0.00066 -0.00017
Au5 0.00012 0.00043 -0.00186
Au6 -0.00004 -0.00005 0.00106
Au7 -0.00035 -0.00103 0.00009
Au8 -0.00189 0.00202 0.00095

Lu35 moved by 0.00373 -0.01453 0.00000; energy -847291.924023
Ge1 -0.00031 0.00122 0.00017
Ge2 0.00129 -0.00077 0.00166
Ge3 -0.00015 -0.00009 0.00005
Ge4 -0.00019 -0.00054 -0.00123
Ge5 -0.00015 -0.00030 0.00164
Ge6 0.00767 -0.01685 -0.02042
Ge7 -0.00003 -0.00018 -0.00076
Ge8 0.00009 -0.00041 -0.00055
Lu1 -0.00154 -0.00049 -0.00065
Lu2 0.00085 -0.00078 0.00058
Lu3 -0.00053 -0.00014 0.00061
Lu4 0.00126 -0.00054 -0.00160
Lu5 0.00051 0.00074 0.00043
Lu6 -0.00034 -0.00122 -0.00049
Lu7 -0.00010 0.00077 0.00030
Lu8 0.00154 0.00125 -0.00014
Lu9 0.00159 -0.00010 0.00010
Lu10 0.00936 -0.00561 0.00234
Lu11 -0.00003 -0.00057 0.00110
Lu12 0.00053 0.00130 0.00062
Lu13 -0.00036 -0.00020 -0.00039
Lu14 -0.00110 0.00055 0.00027
Lu15 -0.00011 -0.00094 -0.00030
Lu16 -0.00035 -0.00030 -0.00047
Lu17 -0.00004 -0.00092 -0.00036
Lu18 -0.00058 -0.00099 -0.00180
Lu19 0.00103 0.00005 -0.00001
Lu20 0.00151 0.00046 0.00012
Lu21 0.00074 0.00001 -0.00020
Lu22 -0.00041 0.00006 -0.00184
Lu23 -0.00067 -0.00057 0.00035
Lu24 -0.00030 0.00047 0.00015
Lu25 0.00213 -0.00094 -0.00002
Lu26 0.00029 0.00039 0.00258
Lu27 -0.00071 -0.00015 0.00108
Lu28 -0.00498 -0.00849 -0.01223
Lu29 0.00284 -0.01042 0.00676
Lu30 -0.00189 -0.00992 0.00570
Lu31 0.00776 -0.00015 0.00054
Lu32 0.00216 0.00245 -0.00139
Lu33 0.00072 0.00003 0.00061
Lu34 0.00069 -0.00112 0.00162
Lu35 -0.02219 0.06418 0.02452
Lu36 -0.00022 0.00007 -0.00080
Lu37 -0.00028 -0.00010 0.00020
Lu38 0.00003 0.00085 -0.00050
Lu39 -0.00752 -0.00438 -0.00160
Lu40 0.00013 0.00007 -0.00057
Lu41 0.00070 0.00273 -0.00405
Lu42 -0.00045 0.00101 -0.00120
Lu43 0.00038 0.00008 0.00009
Lu44 0.00024 -0.00240 -0.00194
Lu45 0.00005 -0.00089 0.00130
Lu46 -0.00053 -0.00035 0.00012
Lu47 -0.00019 -0.00055 0.00005
Lu48 0.00070 0.00043 -0.00157
Au1 -0.00043 -0.00025 -0.00034
Au2 -0.00079 -0.00076 -0.00072
Au3 -0.00124 -0.00055 0.00128
Au4 0.00061 0.00002 0.00048
Au5 -0.00007 -0.00051 -0.00024
Au6 0.00045 -0.00008 0.00011
Au7 -0.00076 -0.00131 0.00019
Au8 0.00170 -0.00338 0.00069

Lu35 moved by -0.00452 -0.00573 0.01310; energy -847291.924011
Ge1 -0.00010 0.00109 0.00043
Ge2 0.00065 0.00076 0.00163
Ge3 -0.00017 0.00003 0.00011
Ge4 -0.00077 -0.00052 -0.00091
Ge5 -0.00015 -0.00077 0.00282
Ge6 -0.00352 0.00903 0.00804
Ge7 0.00117 -0.00046 -0.00092
Ge8 -0.00845 -0.00281 -0.00252
Lu1 -0.00088 -0.00083 -0.00019
Lu2 0.00062 -0.00061 0.00078
Lu3 -0.00076 -0.00019 0.00012
Lu4 0.00093 0.00030 -0.00146
Lu5 0.00054 0.00033 0.00103
Lu6 -0.00004 -0.00090 -0.00001
Lu7 0.00065 0.00018 0.00009
Lu8 0.00027 -0.00022 0.00014
Lu9 0.00105 -0.00097 0.00021
Lu10 -0.00083 -0.00045 -0.00197
Lu11 0.00013 -0.00021 0.00099
Lu12 0.00078 0.00122 0.00039
Lu13 -0.00047 0.00045 0.00005
Lu14 -0.00084 0.00187 0.00008
Lu15 -0.00182 -0.00349 0.00070
Lu16 -0.00063 -0.00009 -0.00014
Lu17 0.00006 -0.00071 -0.00060
Lu18 -0.00071 0.00109 0.00046
Lu19 0.00093 -0.00018 -0.00026
Lu20 0.00035 0.00062 -0.00044
Lu21 0.00076 -0.00057 -0.00048
Lu22 -0.00032 0.00033 -0.00079
Lu23 -0.00084 0.00004 0.00003
Lu24 0.00013 0.00046 0.00021
Lu25 0.00053 -0.00051 0.00007
Lu26 0.00583 -0.00107 0.01374
Lu27 -0.00044 0.00029 0.00064
Lu28 0.00091 0.00152 0.00292
Lu29 0.00287 -0.00528 0.00378
Lu30 -0.00035 -0.00669 0.00618
Lu31 -0.00743 0.00147 0.00245
Lu32 -0.00981 0.00158 0.01099
Lu33 0.00120 0.00036 0.00007
Lu34 0.00092 -0.00053 0.00201
Lu35 0.03567 0.00514 -0.07018
Lu36 -0.00063 -0.00056 -0.00089
Lu37 -0.00014 0.00012 0.00080
Lu38 -0.00249 0.00055 0.00052
Lu39 0.00066 -0.00135 -0.00051
Lu40 0.00041 0.00043 -0.00036
Lu41 -0.00911 0.00058 0.02135
Lu42 -0.00047 0.00108 -0.00125
Lu43 0.00078 0.00116 -0.00203
Lu44 -0.00022 -0.00093 0.00052
Lu45 0.00010 0.00155 0.00191
Lu46 -0.00019 -0.00015 0.00057
Lu47 -0.00392 0.00145 0.00002
Lu48 0.00029 0.00082 -0.00173
Au1 -0.00019 -0.00011 -0.00065
Au2 -0.00045 0.00017 0.00058
Au3 -0.00113 0.00005 0.00066
Au4 0.00018 -0.00019 0.00080
Au5 -0.00026 -0.00052 -0.00070
Au6 0.00050 -0.00022 0.00066
Au7 -0.00073 -0.00191 -0.00022
Au8 -0.00060 -0.00212 -0.00033

Lu35 moved by 0.00452 0.00573 -0.01310; energy -847291.923957
Ge1 -0.00007 0.00100 0.00015
Ge2 0.00001 -0.00107 0.00025
Ge3 -0.00044 -0.00052 0.00002
Ge4 0.00119 0.00203 -0.00024
Ge5 0.00054 0.00065 -0.00187
Ge6 0.00471 -0.00603 -0.00572
Ge7 -0.00171 -0.00055 0.00001
Ge8 0.00952 0.00263 0.00087
Lu1 -0.00059 0.00057 0.00024
Lu2 0.00045 -0.00094 0.00029
Lu3 -0.00026 0.00023 -0.00049
Lu4 -0.00076 -0.00180 0.00024
Lu5 0.00023 0.00110 -0.00004
Lu6 0.00015 -0.00061 -0.00077
Lu7 -0.00069 -0.00019 -0.00094
Lu8 0.00100 0.00078 -0.00075
Lu9 0.00111 0.00115 0.00004
Lu10 0.00000 0.00070 0.00296
Lu11 -0.00058 -0.00033 0.00084
Lu12 0.00042 0.00148 0.00027
Lu13 -0.00037 -0.00105 -0.00081
Lu14 0.00016 -0.00015 -0.00073
Lu15 0.00196 0.00346 -0.00077
Lu16 -0.00013 -0.00082 -0.00154
Lu17 0.00008 -0.00078 -0.00081
Lu18 -0.00085 0.00005 -0.00035
Lu19 0.00031 -0.00072 -0.00012
Lu20 -0.00127 0.00067 -0.00084
Lu21 0.00064 0.00051 -0.00114
Lu22 -0.00032 -0.00017 -0.00284
Lu23 0.00015 -0.00049 0.00050
Lu24 -0.00006 0.00062 -0.00014
Lu25 0.00210 -0.00125 0.00102
Lu26 -0.00462 0.00018 -0.01353
Lu27 -0.00009 -0.00043 0.00088
Lu28 -0.00301 -0.00280 -0.00341
Lu29 -0.00262 0.00492 -0.00255
Lu30 -0.00066 0.00514 -0.00771
Lu31 0.00741 0.00011 -0.00290
Lu32 0.00871 -0.00081 -0.01008
Lu33 0.00007 0.00068 -0.00013
Lu34 0.00036 -0.00163 0.00165
Lu35 -0.03574 -0.00674 0.07147
Lu36 0.00044 0.00062 -0.00003
Lu37 -0.00037 -0.00072 -0.00056
Lu38 0.00281 0.00122 -0.00056
Lu39 0.00038 0.00167 0.00181
Lu40 -0.00053 -0.00088 -0.00044
Lu41 0.00678 0.00256 -0.02122
Lu42 0.00020 -0.00022 0.00102
Lu43 -0.00070 -0.00196 0.00272
Lu44 -0.00063 -0.00020 -0.00092
Lu45 -0.00041 -0.00160 -0.00110
Lu46 -0.00070 -0.00026 0.00007
Lu47 0.00338 -0.00108 -0.00057
Lu48 0.00070 0.00043 -0.00124
Au1 -0.00012 -0.00063 -0.00048
Au2 -0.00037 -0.00022 -0.00064
Au3 0.00111 0.00049 0.00037
Au4 0.00156 0.00085 -0.00047
Au5 0.00031 0.00045 -0.00139
Au6 -0.00008 0.00010 0.00049
Au7 -0.00039 -0.00043 0.00050
Au8 0.00018 0.00107 0.00216

Lu36 moved by 0.01500 0.00000 0.00000; energy -847291.923912
Ge1 -0.00023 0.00163 -0.00032
Ge2 0.00023 0.00050 0.00129
Ge3 -0.00062 -0.00019 -0.00083
Ge4 -0.00002 0.00049 -0.00042
Ge5 0.02966 -0.00062 0.01913
Ge6 0.00080 0.00182 0.00120
Ge7 -0.00004 -0.00024 -0.00004
Ge8 0.00084 0.00018 -0.00117
Lu1 -0.00095 0.00248 0.00165
Lu2 0.00041 -0.00073 0.00064
Lu3 -0.00038 -0.00081 -0.00015
Lu4 -0.00001 -0.00109 -0.00088
Lu5 0.00023 0.00086 0.00056
Lu6 0.00001 -0.00075 -0.00042
Lu7 0.00005 0.00020 -0.00049
Lu8 0.00083 0.00033 0.00015
Lu9 0.00846 -0.00534 0.00056
Lu10 -0.00023 0.00016 -0.00070
Lu11 -0.00012 -0.00004 0.00078
Lu12 0.00046 0.00158 0.00073
Lu13 -0.00074 0.00084 0.00018
Lu14 -0.00037 0.00100 -0.00042
Lu15 -0.00005 -0.00013 0.00020
Lu16 -0.00253 0.00226 -0.00104
Lu17 -0.00054 -0.00076 -0.00056
Lu18 -0.00071 0.00102 -0.00001
Lu19 0.00056 -0.00161 -0.00044
Lu20 -0.00055 0.00042 0.00048
Lu21 0.01346 0.00362 -0.01225
Lu22 -0.00230 0.00001 -0.00272
Lu23 -0.00039 -0.00078 0.00049
Lu24 0.01823 -0.00219 -0.01054
Lu25 0.00145 -0.00096 0.00082
Lu26 0.00077 -0.00158 0.00134
Lu27 0.00329 0.00507 0.00524
Lu28 -0.00112 -0.00068 -0.00056
Lu29 -0.00011 -0.00020 0.00009
Lu30 0.00064 -0.00076 0.00003
Lu31 -0.00022 0.00063 -0.00047
Lu32 -0.00043 0.00042 0.00020
Lu33 0.00148 -0.00025 -0.00138
Lu34 0.00092 -0.00084 0.00135
Lu35 0.00036 -0.00035 0.00013
Lu36 -0.08728 0.00629 -0.01056
Lu37 0.00290 -0.00079 0.00131
Lu38 0.00009 0.00097 -0.00006
Lu39 0.00095 -0.00014 0.00038
Lu40 0.00729 0.00530 -0.00361
Lu41 -0.00025 0.00237 0.00074
Lu42 -0.00214 -0.00068 0.00406
Lu43 0.00293 -0.00086 0.00199
Lu44 -0.00094 -0.00116 -0.00019
Lu45 -0.00141 -0.00038 0.00067
Lu46 0.00029 -0.00714 -0.00126
Lu47 -0.00206 -0.00356 0.00293
Lu48 0.00008 -0.00001 -0.00119
Au1 -0.00005 -0.00011 -0.00060
Au2 0.00147 -0.00457 -0.00087
Au3 0.00092 0.00031 -0.00051
Au4 0.00156 0.00035 0.00056
Au5 0.00482 0.00041 0.00394
Au6 0.00047 -0.00031 0.00083
Au7 0.00019 -0.00027 -0.00086
Au8 -0.00031 -0.00067 0.00088

Lu36 moved by -0.01500 0.00000 0.00000; energy -847291.923881
Ge1 0.00007 0.00044 0.00089
Ge2 0.00044 -0.00085 0.00060
Ge3 0.00003 -0.00029 0.00096
Ge4 0.00043 0.00101 -0.00073
Ge5 -0.02784 0.00056 -0.01698
Ge6 0.00041 0.00105 0.00116
Ge7 -0.00049 -0.00074 -0.00088
Ge8 0.00001 -0.00044 -0.00040
Lu1 -0.00056 -0.00283 -0.00178
Lu2 0.00066 -0.00079 0.00045
Lu3 -0.00067 0.00086 -0.00021
Lu4 0.00020 -0.00041 -0.00036
Lu5 0.00053 0.00056 0.00044
Lu6 0.00007 -0.00071 -0.00034
Lu7 -0.00009 -0.00022 -0.00037
Lu8 0.00042 0.00026 -0.00077
Lu9 -0.00612 0.00534 -0.00034
Lu10 -0.00065 0.00009 0.00162
Lu11 -0.00033 -0.00049 0.00103
Lu12 0.00074 0.00111 -0.00005
Lu13 -0.00012 -0.00142 -0.00088
Lu14 -0.00030 0.00075 -0.00022
Lu15 0.00030 0.00024 -0.00030
Lu16 0.00179 -0.00309 -0.00063
Lu17 0.00070 -0.00075 -0.00085
Lu18 -0.00082 0.00010 0.00013
Lu19 0.00066 0.00066 0.00005
Lu20 -0.00038 0.00086 -0.00178
Lu21 -0.01170 -0.00355 0.01032
Lu22 0.00168 0.00017 -0.00092
Lu23 -0.00031 0.00032 0.00003
Lu24 -0.01876 0.00339 0.01104
Lu25 0.00120 -0.00080 0.00024
Lu26 0.00030 0.00071 -0.00147
Lu27 -0.00393 -0.00540 -0.00386
Lu28 -0.00094 -0.00067 -0.00010
Lu29 0.00030 -0.00003 0.00113
Lu30 -0.00161 -0.00119 -0.00130
Lu31 0.00024 0.00098 0.00000
Lu32 -0.00031 0.00026 0.00031
Lu33 -0.00020 0.00131 0.00137
Lu34 0.00036 -0.00130 0.00230
Lu35 -0.00018 -0.00075 0.00100
Lu36 0.08640 -0.00646 0.00871
Lu37 -0.00333 0.00019 -0.00105
Lu38 0.00020 0.00079 0.00000
Lu39 0.00015 0.00041 0.00092
Lu40 -0.00746 -0.00592 0.00290
Lu41 -0.00246 0.00081 0.00014
Lu42 0.00196 0.00148 -0.00416
Lu43 -0.00288 0.00001 -0.00125
Lu44 0.00010 0.00000 -0.00022
Lu45 0.00110 0.00035 0.00012
Lu46 -0.00118 0.00674 0.00191
Lu47 0.00153 0.00395 -0.00343
Lu48 0.00092 0.00124 -0.00182
Au1 -0.00025 -0.00063 -0.00055
Au2 -0.00236 0.00464 0.00094
Au3 -0.00095 0.00020 0.00154
Au4 0.00017 0.00033 -0.00023
Au5 -0.00539 -0.00012 -0.00651
Au6 -0.00007 0.00018 0.00037
Au7 -0.00129 -0.00206 0.00114
Au8 -0.00015 -0.00042 0.00095

Lu36 moved by -0.00373 0.01453 0.00000; energy -847291.923915
Ge1 -0.00070 0.00155 0.00080
Ge2 0.00062 0.00217 0.00306
Ge3 -0.00054 -0.00004 0.00078
Ge4 0.00020 0.00090 -0.00062
Ge5 -0.00501 0.00060 -0.00318
Ge6 0.00074 0.00164 0.00147
Ge7 -0.00029 -0.00033 -0.00093
Ge8 0.00031 -0.00038 -0.00023
Lu1 -0.00045 0.00481 0.00449
Lu2 0.00031 -0.00128 0.00088
Lu3 -0.00165 -0.00098 0.00014
Lu4 0.00031 -0.00080 -0.00019
Lu5 0.00056 0.00049 0.00009
Lu6 0.00038 -0.00019 -0.00113
Lu7 -0.00017 0.00009 -0.00055
Lu8 0.00216 0.00054 0.00017
Lu9 -0.00700 0.00423 -0.00243
Lu10 -0.00045 0.00032 0.00076
Lu11 -0.00011 -0.00039 0.00077
Lu12 0.00070 0.00104 0.00024
Lu13 -0.00012 -0.00070 -0.00152
Lu14 -0.00023 0.00070 0.00014
Lu15 0.00036 0.00012 0.00003
Lu16 -0.00321 -0.00243 -0.00098
Lu17 0.00112 -0.00054 -0.00061
Lu18 -0.00108 0.00059 -0.00015
Lu19 -0.00137 0.00132 0.00011
Lu20 -0.00126 0.00067 0.00005
Lu21 0.00004 -0.00022 -0.00020
Lu22 -0.00132 -0.00046 -0.00225
Lu23 -0.00012 -0.00026 0.00023
Lu24 -0.00901 0.00279 0.00574
Lu25 0.00151 -0.00070 0.00045
Lu26 0.00063 0.00071 -0.00070
Lu27 0.00317 0.00069 0.00406
Lu28 -0.00064 0.00025 -0.00067
Lu29 -0.00014 0.00003 0.00139
Lu30 0.00048 -0.00114 0.00016
Lu31 -0.00022 0.00100 -0.00036
Lu32 -0.00085 0.00042 -0.00004
Lu33 -0.00068 0.00126 -0.00067
Lu34 0.00023 -0.00135 0.00209
Lu35 0.00009 -0.00062 0.00003
Lu36 0.02777 -0.08603 -0.00264
Lu37 -0.00012 0.00006 0.00034
Lu38 0.00035 0.00105 -0.00078
Lu39 0.00030 -0.00025 0.00028
Lu40 0.00756 0.00887 -0.00460
Lu41 -0.00206 0.00174 -0.00006
Lu42 0.00012 0.00234 -0.00934
Lu43 -0.00157 -0.00116 -0.00095
Lu44 -0.00044 0.00019 0.00034
Lu45 0.00208 0.00144 0.00091
Lu46 -0.00262 0.01863 0.00158
Lu47 -0.00240 0.00409 -0.00556
Lu48 -0.00039 0.00061 -0.00137
Au1 0.00045 -0.00114 -0.00013
Au2 -0.00552 0.03393 0.01171
Au3 -0.00014 0.00019 0.00068
Au4 0.00097 0.00009 0.00032
Au5 -0.00173 0.00090 -0.00345
Au6 0.00031 0.00039 0.00028
Au7 -0.00017 -0.00144 0.00044
Au8 -0.00003 -0.00061 0.00126

Lu36 moved by 0.00373 -0.01453 0.00000; energy -847291.923813
Ge1 0.00056 0.00052 -0.00024
Ge2 0.00002 -0.00248 -0.00115
Ge3 -0.00007 -0.00044 -0.00064
Ge4 0.00021 0.00060 -0.00053
Ge5 0.00523 -0.00068 0.00407
Ge6 0.00047 0.00122 0.00089
Ge7 -0.00024 -0.00067 0.00000
Ge8 0.00053 0.00011 -0.00134
Lu1 -0.00100 -0.00504 -0.00438
Lu2 0.00074 -0.00026 0.00020
Lu3 0.00056 0.00101 -0.00046
Lu4 -0.00014 -0.00071 -0.00104
Lu5 0.00020 0.00093 0.00089
Lu6 -0.00029 -0.00129 0.00037
Lu7 0.00014 -0.00009 -0.00033
Lu8 -0.00091 0.00005 -0.00085
Lu9 0.00944 -0.00412 0.00270
Lu10 -0.00043 -0.00007 0.00019
Lu11 -0.00034 -0.00014 0.00104
Lu12 0.00050 0.00164 0.00043
Lu13 -0.00070 0.00008 0.00089
Lu14 -0.00044 0.00106 -0.00080
Lu15 -0.00010 0.00000 -0.00012
Lu16 0.00247 0.00157 -0.00068
Lu17 -0.00094 -0.00096 -0.00080
Lu18 -0.00045 0.00054 0.00028
Lu19 0.00267 -0.00225 -0.00053
Lu20 0.00034 0.00061 -0.00134
Lu21 0.00128 0.00015 -0.00138
Lu22 0.00068 0.00062 -0.00140
Lu23 -0.00058 -0.00020 0.00030
Lu24 0.00894 -0.00182 -0.00557
Lu25 0.00114 -0.00106 0.00061
Lu26 0.00042 -0.00160 0.00061
Lu27 -0.00368 -0.00085 -0.00251
Lu28 -0.00142 -0.00160 0.00003
Lu29 0.00032 -0.00025 -0.00016
Lu30 -0.00147 -0.00081 -0.00146
Lu31 0.00024 0.00063 -0.00011
Lu32 0.00010 0.00030 0.00054
Lu33 0.00196 -0.00020 0.00061
Lu34 0.00104 -0.00079 0.00157
Lu35 0.00010 -0.00048 0.00111
Lu36 -0.02767 0.08800 0.00235
Lu37 -0.00036 -0.00065 -0.00011
Lu38 -0.00006 0.00070 0.00073
Lu39 0.00080 0.00053 0.00104
Lu40 -0.00792 -0.00955 0.00395
Lu41 -0.00068 0.00143 0.00090
Lu42 -0.00034 -0.00151 0.00907
Lu43 0.00166 0.00031 0.00171
Lu44 -0.00039 -0.00134 -0.00074
Lu45 -0.00248 -0.00151 -0.00014
Lu46 0.00156 -0.01821 -0.00100
Lu47 0.00195 -0.00377 0.00524
Lu48 0.00138 0.00064 -0.00164
Au1 -0.00073 0.00038 -0.00101
Au2 0.00496 -0.03647 -0.01268
Au3 0.00011 0.00034 0.00036
Au4 0.00075 0.00059 -0.00001
Au5 0.00156 -0.00083 0.00120
Au6 0.00013 -0.00052 0.00088
Au7 -0.00091 -0.00087 -0.00019
Au8 -0.00042 -0.00048 0.00059

Lu36 moved by -0.00452 -0.00573 0.01310; energy -847291.924022
Ge1 0.00017 0.00017 0.00024
Ge2 -0.00036 0.00045 0.00012
Ge3 -0.00084 -0.00044 0.00121
Ge4 0.00026 0.00063 -0.00111
Ge5 0.00569 -0.00146 0.00383
Ge6 0.00045 0.00136 0.00142
Ge7 -0.00022 -0.00127 -0.00038
Ge8 0.00007 0.00037 -0.00134
Lu1 -0.00132 0.00741 0.01141
Lu2 0.00031 -0.00051 0.00015
Lu3 0.00004 0.00068 -0.00087
Lu4 0.00042 -0.00040 -0.00055
Lu5 0.00075 0.00056 0.00037
Lu6 -0.00058 -0.00133 0.00040
Lu7 0.00001 -0.00023 -0.00036
Lu8 0.00103 -0.00266 -0.00144
Lu9 0.00002 -0.00087 -0.00051
Lu10 -0.00009 0.00071 0.00180
Lu11 -0.00039 -0.00034 0.00110
Lu12 0.00072 0.00172 0.00044
Lu13 -0.00036 0.00068 -0.00094
Lu14 -0.00036 0.00109 -0.00013
Lu15 0.00031 0.00013 -0.00022
Lu16 -0.00005 0.00067 -0.00144
Lu17 0.00080 -0.00131 -0.00082
Lu18 -0.00102 0.00053 0.00041
Lu19 -0.00034 0.00035 -0.00054
Lu20 0.00054 0.00144 -0.00331
Lu21 -0.00994 -0.00336 0.00664
Lu22 0.00093 0.00133 -0.00125
Lu23 -0.00038 -0.00019 0.00019
Lu24 -0.01224 0.00372 0.00576
Lu25 0.00140 -0.00099 0.00027
Lu26 0.00085 -0.00152 -0.00021
Lu27 0.00282 0.00275 0.00419
Lu28 -0.00097 -0.00067 0.00021
Lu29 -0.00017 0.00008 0.00022
Lu30 0.00003 -0.00074 0.00052
Lu31 -0.00020 0.00108 0.00006
Lu32 0.00030 0.00061 0.00042
Lu33 0.00045 -0.00077 0.00000
Lu34 0.00063 -0.00127 0.00260
Lu35 0.00018 -0.00023 0.00076
Lu36 0.01531 0.02715 -0.07034
Lu37 -0.00127 -0.00051 0.00004
Lu38 -0.00002 0.00044 0.00044
Lu39 0.00032 -0.00022 0.00083
Lu40 -0.00875 -0.01085 0.00405
Lu41 -0.00084 0.00191 0.00051
Lu42 0.00076 -0.00652 0.02082
Lu43 0.00022 -0.00027 0.00080
Lu44 -0.00013 -0.00045 -0.00052
Lu45 0.00069 0.00105 0.00011
Lu46 0.00178 -0.01074 0.00226
Lu47 0.00484 -0.00760 0.00820
Lu48 0.00034 0.00103 -0.00105
Au1 -0.00057 -0.00020 -0.00025
Au2 0.00124 0.00076 0.00165
Au3 -0.00166 0.00054 0.00161
Au4 0.00081 0.00021 0.00021
Au5 -0.00114 0.00026 -0.00122
Au6 -0.00004 -0.00080 0.00062
Au7 -0.00112 -0.00243 0.00091
Au8 -0.00015 -0.00073 0.00097

Lu36 moved by 0.00452 0.00573 -0.01310; energy -847291.923930
Ge1 -0.00034 0.00190 0.00033
Ge2 0.00102 -0.00080 0.00176
Ge3 0.00020 -0.00003 -0.00105
Ge4 0.00016 0.00087 -0.00004
Ge5 -0.00548 0.00140 -0.00305
Ge6 0.00076 0.00147 0.00093
Ge7 -0.00032 0.00029 -0.00054
Ge8 0.00077 -0.00065 -0.00023
Lu1 -0.00008 -0.00748 -0.01122
Lu2 0.00074 -0.00104 0.00094
Lu3 -0.00112 -0.00065 0.00055
Lu4 -0.00025 -0.00109 -0.00068
Lu5 0.00002 0.00086 0.00062
Lu6 0.00066 -0.00014 -0.00116
Lu7 -0.00005 0.00021 -0.00052
Lu8 0.00018 0.00324 0.00088
Lu9 0.00211 0.00107 0.00072
Lu10 -0.00078 -0.00046 -0.00085
Lu11 -0.00007 -0.00020 0.00071
Lu12 0.00048 0.00097 0.00022
Lu13 -0.00050 -0.00126 0.00022
Lu14 -0.00031 0.00064 -0.00051
Lu15 -0.00006 0.00000 0.00012
Lu16 -0.00068 -0.00152 -0.00026
Lu17 -0.00064 -0.00020 -0.00058
Lu18 -0.00051 0.00059 -0.00028
Lu19 0.00157 -0.00126 0.00015
Lu20 -0.00142 -0.00015 0.00198
Lu21 0.01173 0.00340 -0.00839
Lu22 -0.00156 -0.00117 -0.00239
Lu23 -0.00032 -0.00026 0.00034
Lu24 0.01212 -0.00252 -0.00565
Lu25 0.00123 -0.00079 0.00079
Lu26 0.00022 0.00060 0.00014
Lu27 -0.00328 -0.00288 -0.00258
Lu28 -0.00111 -0.00067 -0.00086
Lu29 0.00037 -0.00030 0.00101
Lu30 -0.00103 -0.00122 -0.00181
Lu31 0.00023 0.00053 -0.00053
Lu32 -0.00105 0.00011 0.00006
Lu33 0.00082 0.00181 -0.00006
Lu34 0.00063 -0.00087 0.00106
Lu35 -0.00001 -0.00086 0.00038
Lu36 -0.01537 -0.02758 0.06954
Lu37 0.00079 -0.00008 0.00018
Lu38 0.00030 0.00132 -0.00048
Lu39 0.00077 0.00050 0.00048
Lu40 0.00842 0.01007 -0.00478
Lu41 -0.00185 0.00125 0.00032
Lu42 -0.00113 0.00765 -0.02176
Lu43 -0.00012 -0.00056 -0.00005
Lu44 -0.00070 -0.00070 0.00012
Lu45 -0.00099 -0.00105 0.00067
Lu46 -0.00274 0.01039 -0.00158
Lu47 -0.00517 0.00772 -0.00829
Lu48 0.00066 0.00020 -0.00197
Au1 0.00027 -0.00054 -0.00088
Au2 -0.00207 -0.00071 -0.00161
Au3 0.00165 -0.00002 -0.00058
Au4 0.00092 0.00047 0.00010
Au5 0.00121 -0.00025 -0.00089
Au6 0.00046 0.00068 0.00054
Au7 0.00000 0.00008 -0.00061
Au8 -0.00031 -0.00035 0.00088

Lu37 moved by 0.01500 0.00000 0.00000; energy -847291.924012
Ge1 0.00040 0.00151 0.00092
Ge2 0.00040 -0.00034 0.00105
Ge3 -0.00038 0.00009 0.00034
Ge4 0.00017 0.00118 -0.00038
Ge5 0.03353 0.00505 -0.00535
Ge6 0.00075 0.00142 0.00133
Ge7 -0.00041 -0.00043 -0.00053
Ge8 0.00010 -0.00044 -0.00077
Lu1 0.00129 0.00033 0.00035
Lu2 0.00076 -0.00157 0.00041
Lu3 -0.00085 -0.00028 0.00015
Lu4 0.00361 -0.00039 0.00618
Lu5 0.00019 0.00068 0.00071
Lu6 0.00009 -0.00084 -0.00051
Lu7 -0.00001 0.00011 -0.00026
Lu8 0.00090 0.00062 -0.00042
Lu9 0.00224 0.00661 0.00337
Lu10 -0.00050 0.00022 0.00096
Lu11 0.00000 0.00011 0.00164
Lu12 0.00015 0.00014 -0.00006
Lu13 -0.00050 -0.00035 -0.00067
Lu14 -0.00025 0.00069 -0.00060
Lu15 0.00025 0.00024 -0.00005
Lu16 0.00805 -0.00940 -0.00156
Lu17 -0.00084 -0.00149 -0.00110
Lu18 -0.00039 0.00073 -0.00014
Lu19 0.00075 -0.00055 0.00004
Lu20 0.00011 0.00029 0.00061
Lu21 0.00575 0.00052 0.00855
Lu22 0.00278 -0.00461 -0.00523
Lu23 -0.00024 -0.00087 -0.00020
Lu24 0.01518 0.00183 0.00016
Lu25 0.00119 -0.00269 0.00161
Lu26 0.00057 0.00024 -0.00036
Lu27 0.00010 -0.00030 0.00056
Lu28 -0.00080 -0.00085 0.00002
Lu29 0.00035 -0.00017 0.00048
Lu30 -0.00034 -0.00155 -0.00454
Lu31 0.00031 0.00092 -0.00097
Lu32 -0.00050 0.00041 0.00143
Lu33 0.00807 0.00719 -0.00457
Lu34 0.00050 -0.00116 0.00229
Lu35 0.00020 -0.00049 0.00077
Lu36 0.00299 0.00097 -0.00016
Lu37 -0.08452 -0.00512 -0.00387
Lu38 0.00026 0.00083 0.00010
Lu39 0.00034 0.00026 0.00025
Lu40 -0.00012 -0.00083 -0.00069
Lu41 -0.00331 0.00392 -0.00173
Lu42 -0.00100 0.00018 0.00061
Lu43 0.00108 -0.00018 -0.00270
Lu44 -0.00144 0.00061 0.00088
Lu45 0.00002 0.00001 0.00056
Lu46 -0.00050 0.00087 -0.00017
Lu47 0.00219 0.00074 -0.00034
Lu48 0.00027 0.00050 -0.00137
Au1 0.00020 -0.00032 -0.00075
Au2 -0.00049 -0.00063 -0.00030
Au3 0.00003 0.00012 0.00017
Au4 0.00080 0.00002 -0.00021
Au5 -0.00073 -0.00014 0.00031
Au6 0.00152 -0.00171 0.00205
Au7 0.00033 -0.00155 0.00090
Au8 -0.00062 -0.00089 0.00082

Lu37 moved by -0.01500 0.00000 0.00000; energy -847291.923805
Ge1 -0.00057 0.00055 -0.00034
Ge2 0.00025 0.00004 0.00084
Ge3 -0.00022 -0.00058 -0.00019
Ge4 0.00024 0.00032 -0.00077
Ge5 -0.03530 -0.00561 0.00672
Ge6 0.00047 0.00145 0.00103
Ge7 -0.00013 -0.00056 -0.00039
Ge8 0.00074 0.00017 -0.00079
Lu1 -0.00283 -0.00060 -0.00033
Lu2 0.00029 0.00004 0.00067
Lu3 -0.00020 0.00032 -0.00046
Lu4 -0.00340 -0.00111 -0.00733
Lu5 0.00057 0.00074 0.00028
Lu6 -0.00002 -0.00062 -0.00024
Lu7 -0.00002 -0.00011 -0.00060
Lu8 0.00034 -0.00004 -0.00019
Lu9 -0.00012 -0.00658 -0.00321
Lu10 -0.00038 0.00004 -0.00004
Lu11 -0.00046 -0.00064 0.00017
Lu12 0.00106 0.00253 0.00071
Lu13 -0.00033 -0.00025 -0.00007
Lu14 -0.00042 0.00108 -0.00005
Lu15 0.00002 -0.00012 -0.00006
Lu16 -0.00898 0.00874 -0.00016
Lu17 0.00099 -0.00003 -0.00031
Lu18 -0.00114 0.00040 0.00026
Lu19 0.00048 -0.00039 -0.00043
Lu20 -0.00103 0.00099 -0.00191
Lu21 -0.00441 -0.00054 -0.01036
Lu22 -0.00344 0.00460 0.00151
Lu23 -0.00047 0.00036 0.00071
Lu24 -0.01435 -0.00067 -0.00002
Lu25 0.00145 0.00090 -0.00052
Lu26 0.00047 -0.00114 0.00029
Lu27 -0.00063 0.00016 0.00096
Lu28 -0.00125 -0.00049 -0.00066
Lu29 -0.00018 -0.00006 0.00074
Lu30 -0.00066 -0.00040 0.00329
Lu31 -0.00029 0.00071 0.00046
Lu32 -0.00022 0.00029 -0.00091
Lu33 -0.00669 -0.00588 0.00440
Lu34 0.00078 -0.00098 0.00137
Lu35 -0.00002 -0.00061 0.00037
Lu36 -0.00324 -0.00087 -0.00075
Lu37 0.08573 0.00483 0.00383
Lu38 0.00004 0.00090 -0.00015
Lu39 0.00076 0.00000 0.00105
Lu40 -0.00003 0.00038 -0.00011
Lu41 0.00062 -0.00070 0.00251
Lu42 0.00079 0.00067 -0.00084
Lu43 -0.00100 -0.00063 0.00346
Lu44 0.00060 -0.00177 -0.00130
Lu45 -0.00032 -0.00004 0.00024
Lu46 -0.00038 -0.00130 0.00080
Lu47 -0.00273 -0.00042 -0.00008
Lu48 0.00072 0.00072 -0.00163
Au1 -0.00048 -0.00039 -0.00037
Au2 -0.00033 0.00061 0.00026
Au3 -0.00006 0.00040 0.00086
Au4 0.00094 0.00066 0.00053
Au5 0.00075 0.00005 -0.00237
Au6 -0.00115 0.00158 -0.00091
Au7 -0.00136 -0.00088 -0.00055
Au8 0.00017 -0.00021 0.00102

Lu37 moved by -0.00373 0.01453 0.00000; energy -847291.923965
Ge1 0.00047 0.00273 -0.00033
Ge2 0.00001 -0.00069 0.00078
Ge3 -0.00035 -0.00008 -0.00030
Ge4 0.00024 0.00093 0.00092
Ge5 -0.00032 0.00211 0.00047
Ge6 0.00071 0.00159 0.00093
Ge7 -0.00014 -0.00060 -0.00054
Ge8 0.00048 0.00008 -0.00088
Lu1 -0.00260 -0.00031 0.00059
Lu2 -0.00030 -0.00059 -0.00016
Lu3 -0.00180 0.00047 -0.00174
Lu4 -0.00099 -0.00108 -0.00391
Lu5 0.00058 0.00060 0.00054
Lu6 0.00070 -0.00044 -0.00075
Lu7 0.00043 0.00045 -0.00035
Lu8 0.00004 0.00040 -0.00047
Lu9 0.00176 0.00039 -0.00044
Lu10 -0.00083 -0.00026 0.00010
Lu11 -0.00025 -0.00053 0.00129
Lu12 0.00234 0.00101 0.00181
Lu13 -0.00082 0.00008 -0.00023
Lu14 0.00011 0.00107 -0.00044
Lu15 -0.00009 0.00006 0.00011
Lu16 -0.00885 0.00781 0.00028
Lu17 -0.00067 -0.00075 -0.00176
Lu18 -0.00109 -0.00027 0.00046
Lu19 0.00025 -0.00024 -0.00029
Lu20 -0.00117 0.00073 -0.00153
Lu21 -0.00237 -0.00244 -0.00443
Lu22 -0.00401 0.01314 0.00435
Lu23 0.00089 0.00808 0.00440
Lu24 -0.00785 0.00019 0.00010
Lu25 0.00001 0.00131 -0.00077
Lu26 0.00104 -0.00030 -0.00016
Lu27 0.00015 -0.00022 0.00080
Lu28 -0.00042 -0.00047 -0.00042
Lu29 -0.00021 0.00003 0.00091
Lu30 -0.00041 -0.00085 -0.00035
Lu31 -0.00035 0.00054 -0.00005
Lu32 -0.00149 0.00021 -0.00106
Lu33 0.01018 0.01134 -0.00303
Lu34 0.00020 -0.00148 0.00184
Lu35 0.00021 -0.00073 0.00097
Lu36 -0.00133 0.00005 -0.00083
Lu37 0.01596 -0.06502 0.01498
Lu38 0.00000 0.00091 -0.00016
Lu39 0.00055 0.00056 0.00078
Lu40 0.00003 -0.00028 -0.00034
Lu41 0.00270 0.00776 -0.00813
Lu42 0.00002 0.00077 0.00033
Lu43 -0.00013 -0.00227 0.00170
Lu44 0.00032 -0.00085 -0.00123
Lu45 -0.00050 -0.00087 0.00061
Lu46 -0.00102 -0.00005 0.00051
Lu47 0.00047 0.00086 -0.00073
Lu48 0.00056 -0.00050 -0.00063
Au1 0.00004 0.00029 0.00027
Au2 0.00086 0.00069 0.00061
Au3 0.00012 0.00054 0.00095
Au4 0.00096 0.00084 0.00053
Au5 0.00005 -0.00032 -0.00142
Au6 -0.00100 0.01314 -0.00610
Au7 -0.00229 0.00082 -0.00025
Au8 0.00021 -0.00008 0.00131

Lu37 moved by 0.00373 -0.01453 0.00000; energy -847291.924134
Ge1 -0.00063 -0.00068 0.00090
Ge2 0.00064 0.00038 0.00112
Ge3 -0.00025 -0.00042 0.00044
Ge4 0.00018 0.00056 -0.00209
Ge5 0.00087 -0.00220 0.00046
Ge6 0.00052 0.00128 0.00143
Ge7 -0.00040 -0.00039 -0.00037
Ge8 0.00036 -0.00035 -0.00068
Lu1 0.00113 0.00005 -0.00057
Lu2 0.00137 -0.00094 0.00126
Lu3 0.00070 -0.00040 0.00141
Lu4 0.00118 -0.00038 0.00270
Lu5 0.00018 0.00082 0.00044
Lu6 -0.00063 -0.00101 -0.00001
Lu7 -0.00046 -0.00045 -0.00051
Lu8 0.00121 0.00019 -0.00013
Lu9 0.00032 -0.00032 0.00068
Lu10 -0.00005 0.00052 0.00084
Lu11 -0.00019 0.00000 0.00053
Lu12 -0.00112 0.00168 -0.00112
Lu13 -0.00001 -0.00068 -0.00052
Lu14 -0.00078 0.00068 -0.00022
Lu15 0.00035 0.00006 -0.00022
Lu16 0.00776 -0.00852 -0.00190
Lu17 0.00082 -0.00074 0.00034
Lu18 -0.00044 0.00140 -0.00033
Lu19 0.00099 -0.00071 -0.00009
Lu20 0.00026 0.00057 0.00027
Lu21 0.00379 0.00235 0.00283
Lu22 0.00354 -0.01345 -0.00826
Lu23 -0.00158 -0.00811 -0.00367
Lu24 0.00790 0.00095 -0.00005
Lu25 0.00265 -0.00312 0.00188
Lu26 0.00001 -0.00060 0.00008
Lu27 -0.00069 0.00007 0.00072
Lu28 -0.00163 -0.00089 -0.00022
Lu29 0.00036 -0.00025 0.00031
Lu30 -0.00059 -0.00110 -0.00099
Lu31 0.00035 0.00110 -0.00044
Lu32 0.00072 0.00051 0.00151
Lu33 -0.00873 -0.01013 0.00290
Lu34 0.00107 -0.00066 0.00181
Lu35 -0.00003 -0.00037 0.00017
Lu36 0.00117 0.00004 -0.00008
Lu37 -0.01665 0.06395 -0.01426
Lu38 0.00030 0.00082 0.00012
Lu39 0.00055 -0.00029 0.00052
Lu40 -0.00018 -0.00019 -0.00047
Lu41 -0.00560 -0.00483 0.00913
Lu42 -0.00023 0.00009 -0.00058
Lu43 0.00018 0.00145 -0.00079
Lu44 -0.00111 -0.00031 0.00078
Lu45 0.00020 0.00084 0.00019
Lu46 0.00012 -0.00036 0.00014
Lu47 -0.00095 -0.00049 0.00027
Lu48 0.00043 0.00178 -0.00239
Au1 -0.00032 -0.00104 -0.00142
Au2 -0.00170 -0.00074 -0.00068
Au3 -0.00015 -0.00003 0.00006
Au4 0.00077 -0.00016 -0.00023
Au5 0.00003 0.00025 -0.00071
Au6 0.00128 -0.01257 0.00650
Au7 0.00148 -0.00348 0.00074
Au8 -0.00066 -0.00099 0.00052

Lu37 moved by -0.00452 -0.00573 0.01310; energy -847291.923870
Ge1 0.00000 0.00062 0.00032
Ge2 0.00057 0.00051 0.00135
Ge3 0.00055 -0.00026 0.00005
Ge4 0.00043 0.00137 0.00082
Ge5 -0.01940 -0.00365 0.00367
Ge6 0.00017 0.00144 0.00127
Ge7 -0.00022 -0.00045 -0.00049
Ge8 0.00037 -0.00042 -0.00049
Lu1 -0.00213 -0.00070 -0.00064
Lu2 0.00050 -0.00118 -0.00009
Lu3 0.00081 -0.00090 0.00024
Lu4 -0.00026 -0.00012 0.00902
Lu5 0.00052 0.00065 0.00082
Lu6 -0.00025 -0.00093 -0.00036
Lu7 0.00006 -0.00009 -0.00034
Lu8 0.00071 0.00030 -0.00002
Lu9 0.00124 -0.00224 -0.00122
Lu10 -0.00053 0.00028 0.00070
Lu11 -0.00036 -0.00014 0.00093
Lu12 0.00032 0.00084 -0.00065
Lu13 -0.00032 -0.00040 -0.00020
Lu14 -0.00009 0.00128 -0.00045
Lu15 0.00013 0.00021 0.00002
Lu16 0.00033 -0.00011 -0.00332
Lu17 0.00023 -0.00130 -0.00003
Lu18 -0.00042 0.00158 -0.00065
Lu19 0.00024 -0.00087 -0.00024
Lu20 -0.00012 0.00077 -0.00099
Lu21 0.00783 0.00115 0.00585
Lu22 -0.00256 -0.00092 -0.00093
Lu23 -0.00100 0.00023 0.00437
Lu24 0.00230 0.00070 0.00090
Lu25 0.00255 -0.00172 0.00088
Lu26 0.00003 -0.00134 0.00058
Lu27 -0.00078 0.00050 0.00042
Lu28 -0.00173 -0.00098 -0.00040
Lu29 0.00001 -0.00024 0.00055
Lu30 0.00297 -0.00232 0.00244
Lu31 0.00028 0.00070 0.00003
Lu32 0.00142 0.00031 0.00061
Lu33 -0.01036 -0.01057 0.00426
Lu34 0.00104 -0.00125 0.00150
Lu35 -0.00032 -0.00067 0.00085
Lu36 0.00017 0.00014 0.00007
Lu37 0.02416 0.03919 -0.06369
Lu38 0.00022 0.00103 -0.00015
Lu39 0.00042 0.00057 0.00115
Lu40 -0.00021 -0.00029 -0.00074
Lu41 -0.00514 -0.00702 0.01170
Lu42 0.00080 0.00042 -0.00131
Lu43 -0.00395 0.00257 0.01481
Lu44 -0.00013 -0.00124 -0.00038
Lu45 -0.00006 0.00013 0.00021
Lu46 -0.00030 -0.00152 0.00057
Lu47 -0.00268 -0.00059 0.00044
Lu48 0.00083 0.00085 -0.00176
Au1 0.00046 -0.00077 -0.00110
Au2 -0.00038 -0.00001 -0.00006
Au3 -0.00053 0.00018 0.00021
Au4 0.00093 0.00059 0.00017
Au5 0.00008 -0.00018 -0.00164
Au6 -0.00023 -0.01032 0.00945
Au7 0.00125 -0.00266 -0.00011
Au8 -0.00048 -0.00072 0.00123

Lu37 moved by 0.00452 0.00573 -0.01310; energy -847291.924051
Ge1 -0.00018 0.00142 0.00026
Ge2 0.00008 -0.00081 0.00055
Ge3 -0.00116 -0.00023 0.00007
Ge4 -0.00001 0.00013 -0.00197
Ge5 0.01929 0.00345 -0.00271
Ge6 0.00104 0.00141 0.00109
Ge7 -0.00032 -0.00054 -0.00044
Ge8 0.00047 0.00014 -0.00106
Lu1 0.00062 0.00045 0.00064
Lu2 0.00056 -0.00034 0.00117
Lu3 -0.00188 0.00095 -0.00057
Lu4 0.00055 -0.00136 -0.00999
Lu5 0.00024 0.00076 0.00017
Lu6 0.00034 -0.00053 -0.00039
Lu7 -0.00008 0.00010 -0.00052
Lu8 0.00054 0.00029 -0.00058
Lu9 0.00088 0.00237 0.00144
Lu10 -0.00035 -0.00002 0.00024
Lu11 -0.00010 -0.00040 0.00089
Lu12 0.00088 0.00187 0.00130
Lu13 -0.00050 -0.00019 -0.00055
Lu14 -0.00058 0.00048 -0.00020
Lu15 0.00012 -0.00008 -0.00013
Lu16 -0.00099 -0.00087 0.00163
Lu17 -0.00006 -0.00020 -0.00138
Lu18 -0.00111 -0.00044 0.00078
Lu19 0.00100 -0.00007 -0.00014
Lu20 -0.00082 0.00052 -0.00031
Lu21 -0.00653 -0.00126 -0.00756
Lu22 0.00190 0.00113 -0.00267
Lu23 0.00027 -0.00067 -0.00387
Lu24 -0.00228 0.00037 -0.00084
Lu25 0.00010 -0.00004 0.00019
Lu26 0.00103 0.00043 -0.00066
Lu27 0.00025 -0.00064 0.00110
Lu28 -0.00033 -0.00038 -0.00024
Lu29 0.00014 0.00002 0.00067
Lu30 -0.00405 0.00036 -0.00354
Lu31 -0.00027 0.00093 -0.00051
Lu32 -0.00216 0.00039 -0.00014
Lu33 0.01194 0.01199 -0.00437
Lu34 0.00024 -0.00090 0.00214
Lu35 0.00049 -0.00044 0.00031
Lu36 -0.00039 -0.00006 -0.00098
Lu37 -0.02423 -0.04029 0.06467
Lu38 0.00007 0.00071 0.00010
Lu39 0.00069 -0.00029 0.00016
Lu40 0.00007 -0.00017 -0.00008
Lu41 0.00222 0.00981 -0.01055
Lu42 -0.00102 0.00045 0.00107
Lu43 0.00423 -0.00347 -0.01462
Lu44 -0.00069 0.00007 -0.00002
Lu45 -0.00025 -0.00017 0.00061
Lu46 -0.00061 0.00110 0.00007
Lu47 0.00221 0.00094 -0.00091
Lu48 0.00016 0.00040 -0.00126
Au1 -0.00075 0.00004 -0.00003
Au2 -0.00043 -0.00004 0.00001
Au3 0.00050 0.00035 0.00080
Au4 0.00080 0.00009 0.00015
Au5 -0.00004 0.00009 -0.00045
Au6 0.00041 0.01105 -0.00904
Au7 -0.00221 0.00021 0.00041
Au8 0.00003 -0.00036 0.00061

Lu38 moved by 0.01500 0.00000 0.00000; energy -847291.923777
Ge1 0.00002 0.00124 0.00045
Ge2 0.00035 -0.00004 0.00076
Ge3 -0.00023 0.00044 -0.00032
Ge4 0.00048 0.00154 -0.00008
Ge5 0.00028 -0.00019 0.00023
Ge6 0.00180 0.00146 -0.00021
Ge7 0.00350 -0.00341 -0.00274
Ge8 0.02978 0.00019 -0.01937
Lu1 -0.00140 -0.00041 0.00033
Lu2 0.00067 -0.00148 0.00069
Lu3 -0.00019 0.00043 -0.00037
Lu4 -0.00078 -0.00062 -0.00016
Lu5 0.00150 -0.00329 0.00041
Lu6 -0.00144 -0.00360 -0.00202
Lu7 0.00024 -0.00066 -0.00088
Lu8 -0.00082 0.00050 -0.00011
Lu9 0.00089 0.00020 0.00012
Lu10 -0.00164 0.00298 0.00105
Lu11 -0.00057 0.00101 0.00025
Lu12 0.00033 0.00188 0.00056
Lu13 -0.00042 -0.00031 0.00028
Lu14 -0.00087 0.00061 -0.00034
Lu15 0.00556 -0.00310 -0.00041
Lu16 -0.00037 -0.00048 -0.00053
Lu17 0.00054 -0.00100 -0.00068
Lu18 -0.00080 -0.00019 -0.00065
Lu19 0.00120 -0.00036 -0.00008
Lu20 -0.00207 0.00288 -0.00073
Lu21 0.00130 0.00013 -0.00148
Lu22 -0.00025 0.00045 -0.00162
Lu23 -0.00048 0.00005 0.00102
Lu24 0.00003 0.00059 0.00014
Lu25 0.00061 -0.00145 -0.00078
Lu26 0.00240 -0.00161 -0.00168
Lu27 0.00009 0.00016 0.00122
Lu28 -0.00033 0.00015 -0.00044
Lu29 -0.00246 -0.00027 0.00119
Lu30 -0.00067 -0.00156 -0.00051
Lu31 0.02073 -0.00002 0.00893
Lu32 0.01671 0.00385 0.01458
Lu33 0.00045 0.00025 -0.00059
Lu34 0.00893 0.00277 0.00409
Lu35 0.00299 0.00033 -0.00109
Lu36 -0.00014 0.00024 -0.00058
Lu37 -0.00014 -0.00043 0.00019
Lu38 -0.09444 0.00281 0.00350
Lu39 0.00107 -0.00015 -0.00030
Lu40 0.00022 -0.00031 0.00051
Lu41 -0.00099 0.00111 -0.00005
Lu42 0.00651 0.00541 -0.00495
Lu43 -0.00013 0.00006 -0.00003
Lu44 -0.00061 -0.00080 -0.00050
Lu45 -0.00035 0.00011 0.00066
Lu46 -0.00112 -0.00067 0.00017
Lu47 0.00051 0.00027 -0.00080
Lu48 0.00095 0.00078 -0.00100
Au1 -0.00024 -0.00015 -0.00068
Au2 -0.00058 -0.00008 -0.00014
Au3 0.00096 -0.00708 0.00192
Au4 0.00072 0.00004 0.00007
Au5 0.00029 0.00010 -0.00108
Au6 0.00111 -0.00001 0.00168
Au7 -0.00050 -0.00115 0.00094
Au8 0.00134 -0.00012 0.00203

Lu38 moved by -0.01500 0.00000 0.00000; energy -847291.923905
Ge1 -0.00018 0.00085 0.00013
Ge2 0.00031 -0.00026 0.00114
Ge3 -0.00037 -0.00092 0.00046
Ge4 -0.00003 -0.00005 -0.00106
Ge5 0.00012 0.00006 0.00071
Ge6 -0.00055 0.00142 0.00259
Ge7 -0.00433 0.00262 0.00202
Ge8 -0.02756 -0.00045 0.01665
Lu1 -0.00008 0.00016 -0.00030
Lu2 0.00037 -0.00009 0.00037
Lu3 -0.00085 -0.00046 -0.00009
Lu4 0.00093 -0.00089 -0.00107
Lu5 -0.00071 0.00470 0.00056
Lu6 0.00149 0.00214 0.00130
Lu7 -0.00027 0.00065 0.00002
Lu8 0.00206 0.00009 -0.00049
Lu9 0.00127 -0.00005 0.00010
Lu10 0.00074 -0.00266 -0.00012
Lu11 0.00012 -0.00156 0.00154
Lu12 0.00085 0.00083 0.00011
Lu13 -0.00042 -0.00031 -0.00102
Lu14 0.00019 0.00114 -0.00031
Lu15 -0.00513 0.00306 0.00028
Lu16 -0.00041 -0.00041 -0.00117
Lu17 -0.00037 -0.00050 -0.00073
Lu18 -0.00073 0.00130 0.00077
Lu19 0.00004 -0.00058 -0.00028
Lu20 0.00114 -0.00169 -0.00042
Lu21 0.00011 -0.00019 -0.00010
Lu22 -0.00038 -0.00029 -0.00200
Lu23 -0.00021 -0.00050 -0.00048
Lu24 0.00005 0.00049 -0.00008
Lu25 0.00205 -0.00031 0.00184
Lu26 -0.00140 0.00070 0.00159
Lu27 -0.00061 -0.00030 0.00030
Lu28 -0.00170 -0.00150 -0.00021
Lu29 0.00264 0.00006 0.00001
Lu30 -0.00033 -0.00039 -0.00079
Lu31 -0.02147 0.00179 -0.00968
Lu32 -0.01695 -0.00295 -0.01369
Lu33 0.00080 0.00080 0.00052
Lu34 -0.00776 -0.00512 -0.00053
Lu35 -0.00272 -0.00142 0.00224
Lu36 -0.00004 -0.00016 -0.00035
Lu37 -0.00036 -0.00017 0.00006
Lu38 0.09403 -0.00115 -0.00268
Lu39 -0.00001 0.00041 0.00156
Lu40 -0.00035 -0.00016 -0.00129
Lu41 -0.00172 0.00208 0.00089
Lu42 -0.00691 -0.00475 0.00493
Lu43 0.00021 -0.00085 0.00077
Lu44 -0.00023 -0.00035 0.00009
Lu45 0.00003 -0.00014 0.00016
Lu46 0.00024 0.00025 0.00050
Lu47 -0.00100 0.00011 0.00030
Lu48 0.00005 0.00046 -0.00200
Au1 -0.00006 -0.00059 -0.00046
Au2 -0.00025 0.00002 0.00007
Au3 -0.00108 0.00780 -0.00098
Au4 0.00099 0.00065 0.00026
Au5 -0.00023 -0.00018 -0.00105
Au6 -0.00070 -0.00012 -0.00055
Au7 -0.00060 -0.00118 -0.00067
Au8 -0.00178 -0.00094 -0.00018

Lu38 moved by -0.00373 0.01453 0.00000; energy -847291.923890
Ge1 0.00001 0.00103 0.00019
Ge2 0.00000 -0.00027 0.00094
Ge3 -0.00014 0.00161 -0.00136
Ge4 -0.00042 0.00109 -0.00071
Ge5 0.00011 0.00004 0.00030
Ge6 0.00069 0.00179 0.00193
Ge7 -0.00111 0.00294 -0.00097
Ge8 -0.00557 0.00028 0.00357
Lu1 -0.00117 0.00041 -0.00050
Lu2 -0.00160 0.00145 -0.00059
Lu3 0.00104 0.00355 0.00886
Lu4 0.00139 -0.00078 -0.00053
Lu5 -0.00236 0.01761 0.00036
Lu6 -0.00150 0.00141 0.00187
Lu7 -0.00064 -0.00025 -0.00091
Lu8 0.00337 0.00245 -0.00146
Lu9 0.00150 -0.00032 0.00029
Lu10 -0.00384 -0.00127 0.00056
Lu11 -0.00049 -0.00118 0.00266
Lu12 0.00085 0.00126 0.00028
Lu13 -0.00013 -0.00027 -0.00053
Lu14 -0.00030 0.00020 -0.00077
Lu15 -0.00550 0.00229 0.00234
Lu16 -0.00039 -0.00037 -0.00119
Lu17 0.00061 -0.00034 -0.00032
Lu18 -0.00080 -0.00050 -0.00028
Lu19 0.00022 0.00083 0.00119
Lu20 -0.00048 0.00539 -0.00661
Lu21 0.00207 0.00006 -0.00174
Lu22 -0.00048 -0.00035 -0.00200
Lu23 -0.00047 0.00000 0.00066
Lu24 0.00020 0.00059 0.00040
Lu25 0.00088 -0.00036 -0.00012
Lu26 0.00025 -0.00025 -0.00068
Lu27 -0.00062 0.00013 0.00098
Lu28 -0.00136 -0.00063 -0.00017
Lu29 -0.00065 0.00017 0.00091
Lu30 -0.00028 -0.00086 -0.00088
Lu31 -0.01262 0.00207 -0.00660
Lu32 -0.00096 -0.00118 0.00035
Lu33 0.00038 0.00078 -0.00001
Lu34 0.00934 0.00900 0.00615
Lu35 0.00087 -0.00037 0.00130
Lu36 0.00001 0.00019 -0.00080
Lu37 -0.00031 -0.00023 0.00029
Lu38 0.02550 -0.08871 0.00932
Lu39 0.00019 0.00088 0.00233
Lu40 0.00002 0.00002 -0.00064
Lu41 -0.00130 0.00212 0.00005
Lu42 0.00445 -0.00089 -0.00398
Lu43 -0.00055 -0.00062 -0.00002
Lu44 -0.00020 -0.00026 0.00002
Lu45 -0.00064 0.00025 -0.00018
Lu46 -0.00003 -0.00031 0.00068
Lu47 0.00017 -0.00003 -0.00095
Lu48 0.00028 0.00067 -0.00130
Au1 -0.00047 -0.00037 -0.00054
Au2 -0.00032 -0.00011 0.00008
Au3 -0.00836 0.03988 -0.01141
Au4 0.00100 -0.00001 -0.00003
Au5 0.00070 0.00012 -0.00184
Au6 0.00005 0.00008 0.00061
Au7 -0.00060 -0.00109 -0.00032
Au8 0.00050 -0.00047 0.00149

Lu38 moved by 0.00373 -0.01453 0.00000; energy -847291.923795
Ge1 -0.00018 0.00105 0.00038
Ge2 0.00065 -0.00004 0.00096
Ge3 -0.00049 -0.00211 0.00149
Ge4 0.00087 0.00041 -0.00043
Ge5 0.00028 -0.00017 0.00065
Ge6 0.00055 0.00108 0.00044
Ge7 0.00036 -0.00385 0.00008
Ge8 0.00623 -0.00060 -0.00508
Lu1 -0.00032 -0.00065 0.00051
Lu2 0.00271 -0.00302 0.00169
Lu3 -0.00202 -0.00351 -0.00917
Lu4 -0.00120 -0.00073 -0.00070
Lu5 0.00297 -0.01539 0.00070
Lu6 0.00162 -0.00292 -0.00273
Lu7 0.00062 0.00025 0.00006
Lu8 -0.00223 -0.00191 0.00089
Lu9 0.00067 0.00048 -0.00007
Lu10 0.00295 0.00156 0.00039
Lu11 0.00005 0.00057 -0.00096
Lu12 0.00034 0.00143 0.00039
Lu13 -0.00072 -0.00036 -0.00022
Lu14 -0.00037 0.00155 0.00012
Lu15 0.00601 -0.00220 -0.00250
Lu16 -0.00038 -0.00051 -0.00051
Lu17 -0.00045 -0.00115 -0.00111
Lu18 -0.00076 0.00160 0.00040
Lu19 0.00100 -0.00168 -0.00154
Lu20 -0.00039 -0.00410 0.00522
Lu21 -0.00069 -0.00007 0.00018
Lu22 -0.00016 0.00050 -0.00162
Lu23 -0.00022 -0.00047 -0.00013
Lu24 -0.00011 0.00049 -0.00032
Lu25 0.00178 -0.00141 0.00119
Lu26 0.00078 -0.00066 0.00059
Lu27 0.00010 -0.00027 0.00053
Lu28 -0.00070 -0.00072 -0.00045
Lu29 0.00079 -0.00040 0.00030
Lu30 -0.00070 -0.00110 -0.00041
Lu31 0.01247 -0.00058 0.00605
Lu32 0.00008 0.00187 0.00011
Lu33 0.00089 0.00027 -0.00005
Lu34 -0.00834 -0.01145 -0.00268
Lu35 -0.00063 -0.00074 -0.00014
Lu36 -0.00019 -0.00010 -0.00012
Lu37 -0.00018 -0.00037 -0.00003
Lu38 -0.02509 0.09302 -0.00995
Lu39 0.00092 -0.00064 -0.00104
Lu40 -0.00016 -0.00049 -0.00017
Lu41 -0.00142 0.00105 0.00077
Lu42 -0.00457 0.00173 0.00367
Lu43 0.00063 -0.00020 0.00077
Lu44 -0.00064 -0.00088 -0.00042
Lu45 0.00034 -0.00028 0.00100
Lu46 -0.00085 -0.00012 -0.00001
Lu47 -0.00068 0.00039 0.00048
Lu48 0.00074 0.00056 -0.00169
Au1 0.00016 -0.00037 -0.00059
Au2 -0.00052 0.00005 -0.00015
Au3 0.00882 -0.04216 0.01340
Au4 0.00073 0.00068 0.00034
Au5 -0.00064 -0.00020 -0.00029
Au6 0.00037 -0.00021 0.00053
Au7 -0.00051 -0.00123 0.00060
Au8 -0.00092 -0.00059 0.00039

Lu38 moved by -0.00452 -0.00573 0.01310; energy -847291.923927
Ge1 -0.00003 0.00074 0.00005
Ge2 0.00033 -0.00010 0.00092
Ge3 -0.00016 -0.00294 0.00135
Ge4 0.00069 0.00024 -0.00088
Ge5 0.00019 0.00009 0.00044
Ge6 0.00015 0.00201 0.00155
Ge7 -0.00157 0.00000 0.00409
Ge8 -0.02302 0.00058 0.01366
Lu1 -0.00007 -0.00041 -0.00022
Lu2 0.00310 -0.00230 0.00129
Lu3 0.00010 0.00338 0.00825
Lu4 -0.00106 -0.00010 -0.00092
Lu5 -0.00045 0.00176 0.00247
Lu6 -0.00124 0.00433 0.00345
Lu7 0.00065 0.00040 0.00054
Lu8 -0.00139 -0.00225 0.00015
Lu9 0.00091 0.00003 0.00007
Lu10 0.00350 -0.00187 -0.00104
Lu11 -0.00047 -0.00138 -0.00025
Lu12 0.00021 0.00132 0.00043
Lu13 -0.00047 -0.00044 -0.00082
Lu14 -0.00032 0.00118 -0.00009
Lu15 0.00150 0.00120 -0.00203
Lu16 -0.00042 -0.00031 -0.00018
Lu17 -0.00038 -0.00084 -0.00079
Lu18 -0.00109 0.00118 0.00006
Lu19 0.00015 0.00033 -0.00026
Lu20 0.00176 -0.01153 0.01773
Lu21 -0.00219 0.00357 -0.00194
Lu22 -0.00025 0.00039 -0.00207
Lu23 0.00000 -0.00009 0.00006
Lu24 0.00013 0.00037 -0.00022
Lu25 -0.00008 -0.00151 -0.00199
Lu26 -0.00001 0.00037 0.00085
Lu27 -0.00016 -0.00027 0.00021
Lu28 -0.00190 -0.00157 0.00006
Lu29 0.00157 -0.00010 0.00025
Lu30 -0.00031 -0.00067 -0.00067
Lu31 0.00533 -0.00374 0.00071
Lu32 -0.00045 0.00049 -0.00155
Lu33 0.00060 0.00043 0.00032
Lu34 -0.00253 -0.00089 0.00218
Lu35 -0.00051 -0.00035 0.00204
Lu36 -0.00014 -0.00079 -0.00013
Lu37 -0.00016 -0.00038 -0.00010
Lu38 0.03011 0.04562 -0.07130
Lu39 0.00066 -0.00033 -0.00031
Lu40 -0.00024 -0.00071 0.00005
Lu41 -0.00167 0.00154 0.00096
Lu42 -0.01365 -0.00597 0.01060
Lu43 0.00071 -0.00051 0.00053
Lu44 -0.00119 -0.00053 -0.00033
Lu45 -0.00001 -0.00006 0.00037
Lu46 -0.00024 0.00037 0.00034
Lu47 -0.00231 0.00007 0.00237
Lu48 0.00055 0.00027 -0.00105
Au1 -0.00015 0.00019 -0.00057
Au2 -0.00029 0.00030 0.00002
Au3 0.00570 -0.02966 0.00820
Au4 0.00119 0.00084 0.00073
Au5 -0.00066 -0.00021 -0.00101
Au6 0.00184 0.00046 0.00143
Au7 -0.00036 -0.00114 0.00056
Au8 -0.00001 -0.00010 0.00140

Lu38 moved by 0.00452 0.00573 -0.01310; energy -847291.923839
Ge1 -0.00015 0.00135 0.00052
Ge2 0.00031 -0.00021 0.00098
Ge3 -0.00047 0.00246 -0.00120
Ge4 -0.00025 0.00126 -0.00025
Ge5 0.00019 -0.00022 0.00051
Ge6 0.00108 0.00085 0.00082
Ge7 0.00092 -0.00088 -0.00495
Ge8 0.02508 -0.00089 -0.01582
Lu1 -0.00140 0.00020 0.00021
Lu2 -0.00203 0.00080 -0.00022
Lu3 -0.00115 -0.00328 -0.00854
Lu4 0.00125 -0.00140 -0.00031
Lu5 0.00123 -0.00034 -0.00145
Lu6 0.00133 -0.00586 -0.00433
Lu7 -0.00070 -0.00042 -0.00141
Lu8 0.00262 0.00285 -0.00075
Lu9 0.00127 0.00012 0.00016
Lu10 -0.00435 0.00218 0.00197
Lu11 0.00003 0.00083 0.00198
Lu12 0.00097 0.00136 0.00024
Lu13 -0.00037 -0.00017 0.00009
Lu14 -0.00036 0.00057 -0.00055
Lu15 -0.00131 -0.00101 0.00194
Lu16 -0.00036 -0.00058 -0.00149
Lu17 0.00053 -0.00067 -0.00062
Lu18 -0.00044 -0.00006 0.00005
Lu19 0.00110 -0.00124 -0.00013
Lu20 -0.00275 0.01318 -0.01972
Lu21 0.00356 -0.00362 0.00042
Lu22 -0.00040 -0.00023 -0.00156
Lu23 -0.00069 -0.00038 0.00047
Lu24 -0.00005 0.00071 0.00030
Lu25 0.00276 -0.00024 0.00306
Lu26 0.00106 -0.00127 -0.00093
Lu27 -0.00036 0.00013 0.00130
Lu28 -0.00010 0.00022 -0.00070
Lu29 -0.00141 -0.00012 0.00096
Lu30 -0.00070 -0.00129 -0.00063
Lu31 -0.00528 0.00527 -0.00103
Lu32 -0.00052 0.00022 0.00192
Lu33 0.00067 0.00062 -0.00038
Lu34 0.00382 -0.00125 0.00150
Lu35 0.00079 -0.00077 -0.00089
Lu36 -0.00005 0.00086 -0.00079
Lu37 -0.00034 -0.00023 0.00035
Lu38 -0.03062 -0.04322 0.07223
Lu39 0.00041 0.00055 0.00158
Lu40 0.00012 0.00025 -0.00085
Lu41 -0.00106 0.00162 -0.00014
Lu42 0.01306 0.00664 -0.01057
Lu43 -0.00062 -0.00032 0.00023
Lu44 0.00035 -0.00062 -0.00009
Lu45 -0.00030 0.00004 0.00045
Lu46 -0.00064 -0.00078 0.00031
Lu47 0.00179 0.00029 -0.00284
Lu48 0.00046 0.00095 -0.00195
Au1 -0.00015 -0.00092 -0.00056
Au2 -0.00055 -0.00036 -0.00009
Au3 -0.00549 0.02921 -0.00715
Au4 0.00054 -0.00016 -0.00042
Au5 0.00071 0.00013 -0.00109
Au6 -0.00140 -0.00057 -0.00030
Au7 -0.00074 -0.00119 -0.00029
Au8 -0.00042 -0.00096 0.00045

Lu39 moved by 0.01500 0.00000 0.00000; energy -847291.923947
Ge1 -0.00027 0.00086 0.00042
Ge2 0.00027 -0.00040 0.00114
Ge3 0.00139 0.00018 -0.00173
Ge4 0.00125 -0.00358 0.00286
Ge5 0.00014 -0.00014 0.00039
Ge6 0.03453 0.00891 -0.00865
Ge7 0.00388 -0.00689 0.00109
Ge8 0.00022 -0.00083 -0.00081
Lu1 -0.00066 0.00010 0.00011
Lu2 -0.00019 -0.00217 0.00071
Lu3 0.00216 -0.00030 0.00173
Lu4 0.00356 -0.00051 -0.00361
Lu5 0.01517 0.00116 -0.00076
Lu6 0.00020 -0.00062 -0.00062
Lu7 -0.00012 0.00025 -0.00091
Lu8 0.00159 0.00010 0.00065
Lu9 0.00093 0.00030 -0.00004
Lu10 -0.00053 0.00034 0.00080
Lu11 -0.00090 -0.00363 0.00072
Lu12 0.00033 0.00125 0.00094
Lu13 -0.00023 0.00019 -0.00087
Lu14 0.00606 -0.00942 -0.00020
Lu15 -0.00001 -0.00001 -0.00034
Lu16 -0.00032 -0.00059 -0.00096
Lu17 0.00068 -0.00079 -0.00110
Lu18 0.00093 0.00100 0.00027
Lu19 0.00424 0.00346 0.01072
Lu20 -0.00054 0.00149 -0.00094
Lu21 0.00088 -0.00077 -0.00008
Lu22 -0.00065 -0.00006 -0.00211
Lu23 -0.00053 0.00053 -0.00014
Lu24 0.00001 0.00047 0.00053
Lu25 0.00229 -0.00053 0.00014
Lu26 -0.00148 0.00369 -0.00323
Lu27 -0.00151 0.00057 0.00127
Lu28 -0.00122 -0.00064 -0.00026
Lu29 0.00023 -0.00092 0.00081
Lu30 0.00076 -0.00263 0.00375
Lu31 0.00511 -0.00640 -0.00624
Lu32 0.00221 0.00139 -0.00046
Lu33 0.00061 0.00049 -0.00014
Lu34 0.00092 -0.00045 0.00218
Lu35 0.00164 0.00811 0.00501
Lu36 0.00030 -0.00012 -0.00064
Lu37 -0.00046 -0.00035 -0.00013
Lu38 0.00067 0.00065 0.00019
Lu39 -0.08136 0.00819 0.00122
Lu40 0.00018 -0.00014 -0.00041
Lu41 -0.00131 0.00161 -0.00021
Lu42 0.00013 0.00035 -0.00025
Lu43 -0.00005 -0.00058 0.00073
Lu44 -0.00011 -0.00108 0.00054
Lu45 0.00031 -0.00199 -0.00166
Lu46 -0.00118 0.00049 0.00054
Lu47 -0.00010 0.00035 -0.00065
Lu48 0.00071 0.00075 -0.00156
Au1 -0.00029 -0.00095 -0.00078
Au2 -0.00113 0.00001 -0.00054
Au3 0.00020 0.00059 0.00116
Au4 0.00039 0.00072 0.00019
Au5 0.00019 0.00051 -0.00165
Au6 0.00018 -0.00002 0.00031
Au7 -0.00013 -0.00142 -0.00023
Au8 -0.00018 -0.00011 0.00181

Lu39 moved by -0.01500 0.00000 0.00000; energy -847291.923914
Ge1 0.00009 0.00121 0.00015
Ge2 0.00038 0.00008 0.00075
Ge3 -0.00197 -0.00068 0.00184
Ge4 -0.00078 0.00496 -0.00401
Ge5 0.00026 0.00002 0.00055
Ge6 -0.03539 -0.00648 0.01162
Ge7 -0.00427 0.00559 -0.00191
Ge8 0.00065 0.00061 -0.00073
Lu1 -0.00084 -0.00035 -0.00009
Lu2 0.00123 0.00060 0.00035
Lu3 -0.00316 0.00036 -0.00201
Lu4 -0.00338 -0.00095 0.00236
Lu5 -0.01368 0.00026 0.00178
Lu6 -0.00011 -0.00083 -0.00014
Lu7 0.00010 -0.00026 0.00005
Lu8 -0.00037 0.00042 -0.00131
Lu9 0.00122 -0.00013 0.00027
Lu10 -0.00038 -0.00006 0.00011
Lu11 0.00047 0.00313 0.00110
Lu12 0.00087 0.00144 -0.00028
Lu13 -0.00061 -0.00079 0.00012
Lu14 -0.00688 0.01144 -0.00051
Lu15 0.00027 0.00013 0.00024
Lu16 -0.00045 -0.00031 -0.00074
Lu17 -0.00052 -0.00071 -0.00033
Lu18 -0.00257 0.00011 -0.00011
Lu19 -0.00301 -0.00438 -0.01104
Lu20 -0.00039 -0.00020 -0.00037
Lu21 0.00053 0.00073 -0.00156
Lu22 0.00003 0.00021 -0.00150
Lu23 -0.00017 -0.00101 0.00068
Lu24 0.00007 0.00062 -0.00045
Lu25 0.00035 -0.00123 0.00092
Lu26 0.00258 -0.00444 0.00305
Lu27 0.00099 -0.00071 0.00024
Lu28 -0.00083 -0.00071 -0.00038
Lu29 -0.00007 0.00068 0.00041
Lu30 -0.00176 0.00071 -0.00510
Lu31 -0.00511 0.00788 0.00574
Lu32 -0.00301 -0.00072 0.00101
Lu33 0.00067 0.00058 0.00008
Lu34 0.00035 -0.00167 0.00150
Lu35 -0.00150 -0.00945 -0.00407
Lu36 -0.00050 0.00019 -0.00027
Lu37 -0.00005 -0.00025 0.00036
Lu38 -0.00041 0.00114 -0.00025
Lu39 0.08389 -0.00721 -0.00033
Lu40 -0.00032 -0.00033 -0.00038
Lu41 -0.00144 0.00156 0.00106
Lu42 -0.00034 0.00049 0.00001
Lu43 0.00014 -0.00024 0.00002
Lu44 -0.00075 -0.00005 -0.00094
Lu45 -0.00060 0.00197 0.00250
Lu46 0.00028 -0.00091 0.00014
Lu47 -0.00040 0.00001 0.00020
Lu48 0.00029 0.00048 -0.00143
Au1 0.00000 0.00020 -0.00036
Au2 0.00031 -0.00007 0.00048
Au3 -0.00023 -0.00005 -0.00013
Au4 0.00133 -0.00004 0.00010
Au5 -0.00013 -0.00061 -0.00047
Au6 0.00023 -0.00010 0.00084
Au7 -0.00096 -0.00091 0.00050
Au8 -0.00026 -0.00096 0.00004

Lu39 moved by -0.00373 0.01453 0.00000; energy -847291.923782
Ge1 -0.00005 0.00097 0.00017
Ge2 0.00052 -0.00013 0.00068
Ge3 -0.00010 -0.00015 0.00014
Ge4 -0.00693 0.02857 -0.02217
Ge5 0.00031 0.00025 0.00076
Ge6 -0.00076 -0.00161 0.00141
Ge7 -0.00934 0.00721 -0.00574
Ge8 0.00143 -0.00001 -0.00044
Lu1 -0.00053 0.00040 0.00010
Lu2 -0.00027 -0.00081 -0.00003
Lu3 -0.00086 0.00070 -0.00067
Lu4 0.00159 -0.00146 -0.00059
Lu5 -0.00319 0.00087 0.00069
Lu6 -0.00038 -0.00115 -0.00068
Lu7 -0.00037 0.00019 -0.00063
Lu8 0.00020 0.01397 0.00988
Lu9 0.00146 -0.00022 0.00028
Lu10 -0.00073 0.00010 -0.00009
Lu11 0.00284 -0.00091 0.00119
Lu12 0.00081 0.00133 0.00037
Lu13 -0.00055 -0.00048 -0.00025
Lu14 -0.00796 0.00791 0.00187
Lu15 0.00021 -0.00038 -0.00010
Lu16 -0.00020 -0.00046 0.00006
Lu17 -0.00039 -0.00128 -0.00027
Lu18 -0.00281 0.00078 0.00075
Lu19 0.00158 -0.00022 -0.00020
Lu20 -0.00041 0.00007 -0.00008
Lu21 0.00101 0.00025 -0.00076
Lu22 0.00005 0.00030 -0.00187
Lu23 -0.00032 0.00057 -0.00081
Lu24 0.00004 0.00074 0.00003
Lu25 0.00076 -0.00070 0.00058
Lu26 0.00466 0.00643 -0.00476
Lu27 0.00096 -0.00083 -0.00056
Lu28 -0.00158 -0.00055 -0.00033
Lu29 0.00073 -0.00138 0.00067
Lu30 -0.00226 -0.00343 -0.00330
Lu31 -0.00364 0.01809 0.00791
Lu32 0.00095 0.00094 0.00007
Lu33 0.00101 0.00044 -0.00033
Lu34 0.00048 0.00132 0.00045
Lu35 -0.00036 0.00178 -0.00025
Lu36 -0.00047 -0.00039 -0.00111
Lu37 -0.00008 0.00017 0.00091
Lu38 -0.00026 0.00161 -0.00037
Lu39 0.02844 -0.08787 0.01734
Lu40 -0.00002 -0.00020 -0.00039
Lu41 -0.00184 0.00129 -0.00028
Lu42 -0.00210 0.00224 -0.00157
Lu43 0.00017 -0.00005 0.00049
Lu44 0.00020 0.00051 -0.00084
Lu45 -0.00081 0.00221 -0.00100
Lu46 -0.00079 -0.00075 -0.00008
Lu47 0.00017 0.00018 0.00065
Lu48 0.00023 0.00113 -0.00077
Au1 0.00016 -0.00034 -0.00092
Au2 0.00050 0.00192 0.00200
Au3 -0.00040 0.00047 0.00021
Au4 0.00066 0.00000 0.00029
Au5 -0.00029 0.00012 -0.00072
Au6 0.00006 -0.00014 0.00058
Au7 -0.00094 -0.00098 0.00059
Au8 -0.00017 0.00088 0.00183

Lu39 moved by 0.00373 -0.01453 0.00000; energy -847291.923933
Ge1 -0.00012 0.00110 0.00039
Ge2 0.00014 -0.00018 0.00122
Ge3 -0.00051 -0.00033 -0.00002
Ge4 0.00708 -0.02584 0.01978
Ge5 0.00009 -0.00035 0.00020
Ge6 0.00213 0.00447 0.00086
Ge7 0.00929 -0.00863 0.00521
Ge8 -0.00057 -0.00025 -0.00111
Lu1 -0.00096 -0.00065 -0.00007
Lu2 0.00133 -0.00072 0.00111
Lu3 -0.00018 -0.00066 0.00035
Lu4 -0.00149 -0.00010 -0.00049
Lu5 0.00390 0.00055 0.00028
Lu6 0.00047 -0.00034 -0.00008
Lu7 0.00034 -0.00020 -0.00024
Lu8 0.00105 -0.01287 -0.01018
Lu9 0.00070 0.00037 -0.00004
Lu10 -0.00014 0.00015 0.00101
Lu11 -0.00324 0.00036 0.00061
Lu12 0.00039 0.00135 0.00030
Lu13 -0.00029 -0.00012 -0.00051
Lu14 0.00706 -0.00603 -0.00250
Lu15 0.00005 0.00050 -0.00001
Lu16 -0.00056 -0.00044 -0.00173
Lu17 0.00055 -0.00022 -0.00113
Lu18 0.00124 0.00032 -0.00061
Lu19 -0.00038 -0.00076 -0.00030
Lu20 -0.00052 0.00119 -0.00120
Lu21 0.00040 -0.00030 -0.00086
Lu22 -0.00068 -0.00014 -0.00176
Lu23 -0.00036 -0.00100 0.00131
Lu24 0.00004 0.00034 0.00004
Lu25 0.00189 -0.00105 0.00050
Lu26 -0.00376 -0.00754 0.00489
Lu27 -0.00145 0.00068 0.00203
Lu28 -0.00049 -0.00080 -0.00031
Lu29 -0.00055 0.00121 0.00053
Lu30 0.00127 0.00145 0.00205
Lu31 0.00401 -0.01704 -0.00864
Lu32 -0.00169 -0.00023 0.00042
Lu33 0.00026 0.00063 0.00026
Lu34 0.00079 -0.00341 0.00323
Lu35 0.00043 -0.00302 0.00134
Lu36 0.00026 0.00046 0.00018
Lu37 -0.00043 -0.00077 -0.00065
Lu38 0.00055 0.00011 0.00030
Lu39 -0.02747 0.08776 -0.01527
Lu40 -0.00010 -0.00026 -0.00042
Lu41 -0.00091 0.00188 0.00113
Lu42 0.00188 -0.00144 0.00133
Lu43 -0.00008 -0.00077 0.00027
Lu44 -0.00104 -0.00162 0.00040
Lu45 0.00046 -0.00225 0.00181
Lu46 -0.00010 0.00034 0.00074
Lu47 -0.00066 0.00017 -0.00110
Lu48 0.00076 0.00011 -0.00224
Au1 -0.00047 -0.00040 -0.00022
Au2 -0.00130 -0.00199 -0.00206
Au3 0.00037 0.00005 0.00081
Au4 0.00107 0.00066 0.00005
Au5 0.00034 -0.00019 -0.00140
Au6 0.00036 0.00001 0.00058
Au7 -0.00016 -0.00134 -0.00032
Au8 -0.00027 -0.00196 -0.00002

Lu39 moved by -0.00452 -0.00573 0.01310; energy -847291.923997
Ge1 0.00004 0.00107 0.00010
Ge2 0.00042 0.00000 0.00108
Ge3 -0.00201 -0.00079 0.00088
Ge4 0.00732 -0.02290 0.01666
Ge5 0.00014 -0.00031 -0.00010
Ge6 -0.02379 -0.00152 0.00503
Ge7 0.00516 -0.00540 0.00440
Ge8 0.00058 0.00051 -0.00079
Lu1 -0.00089 -0.00066 0.00000
Lu2 0.00076 -0.00116 0.00046
Lu3 -0.00026 -0.00039 -0.00045
Lu4 -0.01008 -0.00108 0.01428
Lu5 -0.00049 0.00041 0.00288
Lu6 0.00007 -0.00033 -0.00023
Lu7 -0.00010 0.00005 0.00032
Lu8 0.00055 -0.00112 -0.00290
Lu9 0.00143 -0.00001 0.00019
Lu10 -0.00061 -0.00054 0.00179
Lu11 -0.00289 0.00313 -0.00042
Lu12 0.00065 0.00132 0.00055
Lu13 -0.00028 -0.00066 0.00072
Lu14 0.00206 0.00223 -0.00275
Lu15 0.00034 0.00002 -0.00010
Lu16 -0.00029 -0.00030 -0.00153
Lu17 -0.00032 -0.00026 -0.00110
Lu18 -0.00188 0.00002 -0.00032
Lu19 0.00251 -0.00001 0.00868
Lu20 0.00001 -0.00018 -0.00116
Lu21 0.00078 -0.00013 -0.00074
Lu22 -0.00015 0.00004 -0.00209
Lu23 0.00019 -0.00238 0.00297
Lu24 -0.00028 0.00052 0.00009
Lu25 0.00110 -0.00147 0.00078
Lu26 -0.00358 -0.01211 0.00882
Lu27 0.00004 0.00005 0.00069
Lu28 -0.00055 -0.00103 -0.00051
Lu29 -0.00053 0.00049 0.00075
Lu30 0.00351 -0.00051 0.00307
Lu31 -0.00532 0.00270 0.00111
Lu32 -0.00238 0.00032 0.00063
Lu33 -0.00013 0.00036 0.00138
Lu34 0.00101 -0.00144 0.00322
Lu35 0.00194 -0.00235 -0.00014
Lu36 -0.00035 -0.00014 -0.00022
Lu37 -0.00059 -0.00043 0.00029
Lu38 -0.00072 0.00199 -0.00063
Lu39 0.02346 0.04635 -0.06780
Lu40 -0.00053 -0.00035 -0.00033
Lu41 -0.00137 -0.00023 -0.00159
Lu42 0.00107 0.00009 0.00059
Lu43 -0.00020 -0.00044 0.00002
Lu44 -0.00130 -0.00164 -0.00013
Lu45 0.00378 -0.00175 0.00057
Lu46 0.00020 0.00008 0.00090
Lu47 -0.00034 0.00063 0.00033
Lu48 0.00037 0.00020 -0.00088
Au1 0.00035 -0.00036 -0.00033
Au2 -0.00027 0.00180 0.00045
Au3 0.00092 0.00075 0.00095
Au4 0.00118 0.00034 0.00020
Au5 0.00029 -0.00034 -0.00115
Au6 0.00043 0.00019 0.00041
Au7 -0.00061 -0.00062 0.00062
Au8 0.00040 -0.00032 0.00153

Lu39 moved by 0.00452 0.00573 -0.01310; energy -847291.923829
Ge1 -0.00021 0.00099 0.00046
Ge2 0.00023 -0.00032 0.00081
Ge3 0.00144 0.00030 -0.00075
Ge4 -0.00723 0.02559 -0.01852
Ge5 0.00026 0.00019 0.00105
Ge6 0.02438 0.00435 -0.00264
Ge7 -0.00546 0.00422 -0.00523
Ge8 0.00028 -0.00075 -0.00077
Lu1 -0.00061 0.00040 0.00002
Lu2 0.00030 -0.00039 0.00061
Lu3 -0.00078 0.00045 0.00011
Lu4 0.01060 -0.00042 -0.01609
Lu5 0.00120 0.00101 -0.00186
Lu6 0.00001 -0.00116 -0.00051
Lu7 0.00007 -0.00007 -0.00120
Lu8 0.00073 0.00153 0.00224
Lu9 0.00072 0.00016 0.00004
Lu10 -0.00028 0.00081 -0.00084
Lu11 0.00249 -0.00361 0.00221
Lu12 0.00053 0.00137 0.00010
Lu13 -0.00056 0.00005 -0.00144
Lu14 -0.00261 -0.00062 0.00209
Lu15 -0.00009 0.00010 0.00000
Lu16 -0.00046 -0.00060 -0.00013
Lu17 0.00049 -0.00122 -0.00035
Lu18 0.00030 0.00112 0.00045
Lu19 -0.00118 -0.00093 -0.00895
Lu20 -0.00093 0.00148 -0.00013
Lu21 0.00063 0.00008 -0.00088
Lu22 -0.00049 0.00011 -0.00154
Lu23 -0.00088 0.00191 -0.00246
Lu24 0.00035 0.00056 0.00000
Lu25 0.00154 -0.00030 0.00027
Lu26 0.00453 0.01084 -0.00870
Lu27 -0.00058 -0.00018 0.00083
Lu28 -0.00151 -0.00031 -0.00013
Lu29 0.00069 -0.00075 0.00047
Lu30 -0.00458 -0.00145 -0.00444
Lu31 0.00529 -0.00098 -0.00143
Lu32 0.00162 0.00035 -0.00012
Lu33 0.00138 0.00070 -0.00145
Lu34 0.00024 -0.00064 0.00043
Lu35 -0.00177 0.00126 0.00125
Lu36 0.00016 0.00022 -0.00070
Lu37 0.00009 -0.00016 -0.00005
Lu38 0.00101 -0.00025 0.00058
Lu39 -0.02185 -0.04653 0.06985
Lu40 0.00039 -0.00012 -0.00046
Lu41 -0.00135 0.00342 0.00243
Lu42 -0.00130 0.00075 -0.00081
Lu43 0.00028 -0.00039 0.00073
Lu44 0.00044 0.00055 -0.00027
Lu45 -0.00417 0.00166 0.00043
Lu46 -0.00108 -0.00049 -0.00025
Lu47 -0.00016 -0.00026 -0.00078
Lu48 0.00064 0.00103 -0.00212
Au1 -0.00065 -0.00038 -0.00081
Au2 -0.00056 -0.00186 -0.00054
Au3 -0.00095 -0.00022 0.00005
Au4 0.00055 0.00034 0.00011
Au5 -0.00022 0.00025 -0.00096
Au6 -0.00001 -0.00032 0.00074
Au7 -0.00048 -0.00172 -0.00036
Au8 -0.00084 -0.00076 0.00031

Lu40 moved by 0.01500 0.00000 0.00000; energy -847291.923925
Ge1 0.00153 0.00095 -0.00044
Ge2 0.00017 -0.00061 0.00097
Ge3 -0.00026 -0.00040 -0.00030
Ge4 0.00050 0.00040 -0.00070
Ge5 0.00174 0.00134 -0.00003
Ge6 0.00071 0.00097 0.00074
Ge7 -0.00024 -0.00056 -0.00044
Ge8 0.00050 -0.00025 0.00093
Lu1 -0.00062 -0.00092 -0.00097
Lu2 -0.00023 -0.00117 0.00111
Lu3 -0.00031 -0.00025 -0.00057
Lu4 0.00012 -0.00125 -0.00146
Lu5 0.00044 0.00083 0.00045
Lu6 0.00002 -0.00056 0.00006
Lu7 0.00037 0.00039 -0.00021
Lu8 0.00082 -0.00020 -0.00223
Lu9 0.00043 0.00107 0.00139
Lu10 -0.00026 0.00002 0.00113
Lu11 -0.00057 -0.00061 0.00114
Lu12 0.00110 0.00155 -0.00038
Lu13 0.01019 -0.00654 0.00092
Lu14 -0.00025 0.00091 -0.00042
Lu15 0.00005 0.00041 -0.00032
Lu16 0.00007 -0.00084 -0.00064
Lu17 0.00052 -0.00267 -0.00028
Lu18 -0.00069 -0.00009 -0.00065
Lu19 0.00173 -0.00138 -0.00164
Lu20 -0.00077 -0.00078 -0.00343
Lu21 0.00032 -0.00074 -0.00054
Lu22 0.01470 0.00008 0.00531
Lu23 -0.00006 0.00032 0.00004
Lu24 0.00198 -0.00629 -0.00060
Lu25 0.00668 0.00439 -0.00731
Lu26 0.00101 -0.00026 0.00025
Lu27 -0.00230 -0.00040 0.00150
Lu28 -0.00171 0.00017 -0.00168
Lu29 0.00037 -0.00039 0.00098
Lu30 -0.00026 -0.00055 -0.00099
Lu31 -0.00012 0.00049 0.00001
Lu32 0.00009 0.00043 0.00014
Lu33 0.00083 -0.00050 0.00010
Lu34 0.00049 -0.00093 0.00219
Lu35 -0.00041 -0.00088 0.00078
Lu36 0.00733 0.01001 -0.00344
Lu37 -0.00029 -0.00021 -0.00002
Lu38 0.00043 0.00104 -0.00007
Lu39 0.00080 0.00024 0.00026
Lu40 -0.06371 0.00046 0.00993
Lu41 0.00073 0.00090 -0.00082
Lu42 -0.00017 0.00088 -0.00001
Lu43 -0.00029 -0.00021 0.00037
Lu44 -0.00042 0.00010 -0.00023
Lu45 -0.00092 -0.00274 -0.00257
Lu46 -0.00038 -0.00072 0.00046
Lu47 0.00741 0.00305 0.00396
Lu48 -0.00130 0.00047 -0.00026
Au1 0.00075 -0.00019 0.00039
Au2 0.01029 0.00245 -0.00440
Au3 -0.00002 0.00043 0.00035
Au4 0.00113 0.00065 0.00062
Au5 -0.00041 0.00008 -0.00142
Au6 0.00071 0.00122 0.00128
Au7 -0.00001 -0.00224 0.00042
Au8 -0.00006 -0.00034 0.00124

Lu40 moved by -0.01500 0.00000 0.00000; energy -847291.924214
Ge1 -0.00171 0.00129 0.00099
Ge2 0.00048 0.00029 0.00092
Ge3 -0.00037 -0.00007 0.00043
Ge4 -0.00007 0.00110 -0.00045
Ge5 -0.00136 -0.00145 0.00098
Ge6 0.00050 0.00190 0.00161
Ge7 -0.00029 -0.00043 -0.00047
Ge8 0.00032 -0.00003 -0.00251
Lu1 -0.00087 0.00066 0.00099
Lu2 0.00131 -0.00037 -0.00004
Lu3 -0.00075 0.00030 0.00024
Lu4 0.00008 -0.00023 0.00026
Lu5 0.00033 0.00057 0.00052
Lu6 0.00007 -0.00091 -0.00087
Lu7 -0.00039 -0.00040 -0.00066
Lu8 0.00043 0.00078 0.00159
Lu9 0.00173 -0.00089 -0.00114
Lu10 -0.00063 0.00024 -0.00018
Lu11 0.00013 0.00008 0.00069
Lu12 0.00003 0.00106 0.00105
Lu13 -0.01075 0.00567 -0.00159
Lu14 -0.00043 0.00083 -0.00025
Lu15 0.00020 -0.00029 0.00020
Lu16 -0.00083 -0.00005 -0.00105
Lu17 -0.00037 0.00119 -0.00113
Lu18 -0.00083 0.00121 0.00080
Lu19 -0.00046 0.00041 0.00127
Lu20 -0.00013 0.00208 0.00217
Lu21 0.00108 0.00070 -0.00109
Lu22 -0.01585 0.00012 -0.00923
Lu23 -0.00063 -0.00075 0.00049
Lu24 -0.00185 0.00738 0.00066
Lu25 -0.00421 -0.00637 0.00856
Lu26 0.00004 -0.00064 -0.00035
Lu27 0.00179 0.00022 0.00018
Lu28 -0.00037 -0.00147 0.00100
Lu29 -0.00020 0.00015 0.00023
Lu30 -0.00071 -0.00141 -0.00032
Lu31 0.00014 0.00114 -0.00050
Lu32 -0.00085 0.00028 0.00035
Lu33 0.00043 0.00159 -0.00016
Lu34 0.00079 -0.00121 0.00146
Lu35 0.00060 -0.00023 0.00034
Lu36 -0.00742 -0.00974 0.00247
Lu37 -0.00021 -0.00041 0.00025
Lu38 -0.00013 0.00071 0.00000
Lu39 0.00030 0.00002 0.00105
Lu40 0.06326 -0.00118 -0.01029
Lu41 -0.00351 0.00227 0.00169
Lu42 -0.00006 -0.00001 -0.00022
Lu43 0.00037 -0.00064 0.00039
Lu44 -0.00043 -0.00123 -0.00017
Lu45 0.00057 0.00272 0.00340
Lu46 -0.00051 0.00031 0.00018
Lu47 -0.00754 -0.00260 -0.00422
Lu48 0.00234 0.00074 -0.00275
Au1 -0.00106 -0.00052 -0.00153
Au2 -0.01054 -0.00244 0.00367
Au3 0.00000 0.00010 0.00066
Au4 0.00059 0.00004 -0.00032
Au5 0.00046 -0.00014 -0.00070
Au6 -0.00029 -0.00137 -0.00013
Au7 -0.00140 0.00006 0.00000
Au8 -0.00038 -0.00075 0.00058

Lu40 moved by -0.00373 0.01453 0.00000; energy -847291.923967
Ge1 -0.00335 0.03710 -0.00618
Ge2 0.00011 -0.00029 0.00110
Ge3 0.00010 -0.00008 0.00033
Ge4 0.00020 0.00050 -0.00042
Ge5 0.00060 0.00038 0.00107
Ge6 0.00031 0.00128 0.00116
Ge7 -0.00014 -0.00062 -0.00045
Ge8 0.00072 -0.00032 -0.00048
Lu1 -0.00106 -0.00068 -0.00033
Lu2 0.00061 -0.00051 0.00033
Lu3 -0.00056 -0.00005 0.00003
Lu4 -0.00025 -0.00039 0.00054
Lu5 0.00018 0.00045 0.00080
Lu6 -0.00081 -0.00075 -0.00476
Lu7 -0.00015 -0.00003 -0.00032
Lu8 0.00065 -0.00010 0.00063
Lu9 0.00048 -0.00048 -0.00016
Lu10 -0.00052 0.00059 0.00114
Lu11 -0.00015 -0.00079 0.00139
Lu12 0.00686 0.00406 0.00379
Lu13 -0.01137 0.00577 -0.00080
Lu14 -0.00031 0.00112 -0.00027
Lu15 0.00020 0.00029 -0.00041
Lu16 -0.00050 -0.00063 -0.00125
Lu17 0.00028 0.00147 -0.00014
Lu18 -0.00129 0.00052 -0.00023
Lu19 0.00072 -0.00073 0.00012
Lu20 -0.00103 0.00451 0.00659
Lu21 0.00066 0.00044 -0.00056
Lu22 -0.00633 0.00222 -0.00562
Lu23 -0.00044 0.00238 0.00019
Lu24 -0.00217 0.01367 0.00005
Lu25 0.00344 -0.00207 -0.00082
Lu26 0.00046 -0.00156 0.00080
Lu27 -0.00036 0.00126 -0.00298
Lu28 0.00050 -0.00152 0.00083
Lu29 -0.00006 0.00027 0.00056
Lu30 -0.00078 -0.00086 -0.00083
Lu31 -0.00001 0.00105 -0.00097
Lu32 -0.00021 0.00041 0.00002
Lu33 0.00029 0.00340 -0.00003
Lu34 0.00050 -0.00097 0.00210
Lu35 0.00023 -0.00077 0.00111
Lu36 0.00362 0.00829 -0.00486
Lu37 -0.00081 -0.00053 -0.00019
Lu38 0.00001 0.00107 -0.00047
Lu39 0.00057 0.00015 0.00068
Lu40 0.01638 -0.08292 -0.00130
Lu41 -0.00299 0.00100 0.00152
Lu42 0.00060 0.00099 -0.00039
Lu43 -0.00054 -0.00008 0.00025
Lu44 -0.00057 -0.00038 0.00006
Lu45 -0.00145 0.00391 0.00865
Lu46 0.00090 -0.00026 -0.00021
Lu47 -0.00085 0.00009 -0.00069
Lu48 0.00032 0.00043 -0.00146
Au1 -0.00008 0.00014 -0.00062
Au2 -0.00170 0.00068 0.00088
Au3 0.00007 0.00019 0.00101
Au4 0.00055 0.00015 -0.00036
Au5 0.00015 -0.00017 -0.00040
Au6 -0.00038 -0.00006 0.00049
Au7 0.00024 -0.00070 0.00038
Au8 -0.00027 -0.00098 0.00037

Lu40 moved by 0.00373 -0.01453 0.00000; energy -847291.923849
Ge1 0.00331 -0.03737 0.00717
Ge2 0.00054 -0.00002 0.00080
Ge3 -0.00071 -0.00039 -0.00019
Ge4 0.00022 0.00099 -0.00072
Ge5 -0.00021 -0.00051 -0.00011
Ge6 0.00092 0.00159 0.00121
Ge7 -0.00039 -0.00037 -0.00047
Ge8 0.00013 0.00005 -0.00108
Lu1 -0.00044 0.00041 0.00034
Lu2 0.00047 -0.00103 0.00073
Lu3 -0.00049 0.00009 -0.00037
Lu4 0.00042 -0.00112 -0.00176
Lu5 0.00059 0.00096 0.00018
Lu6 0.00090 -0.00073 0.00406
Lu7 0.00011 0.00001 -0.00054
Lu8 0.00058 0.00070 -0.00121
Lu9 0.00166 0.00065 0.00037
Lu10 -0.00036 -0.00034 -0.00021
Lu11 -0.00029 0.00026 0.00042
Lu12 -0.00579 -0.00143 -0.00320
Lu13 0.01080 -0.00649 0.00001
Lu14 -0.00038 0.00064 -0.00039
Lu15 0.00007 -0.00016 0.00031
Lu16 -0.00027 -0.00026 -0.00043
Lu17 -0.00012 -0.00302 -0.00127
Lu18 -0.00025 0.00058 0.00036
Lu19 0.00051 -0.00022 -0.00048
Lu20 0.00009 -0.00321 -0.00781
Lu21 0.00074 -0.00049 -0.00108
Lu22 0.00553 -0.00213 0.00188
Lu23 -0.00027 -0.00288 0.00039
Lu24 0.00214 -0.01186 0.00009
Lu25 -0.00076 0.00035 0.00185
Lu26 0.00058 0.00066 -0.00087
Lu27 -0.00014 -0.00142 0.00449
Lu28 -0.00256 0.00015 -0.00150
Lu29 0.00023 -0.00049 0.00066
Lu30 -0.00019 -0.00109 -0.00047
Lu31 0.00002 0.00058 0.00046
Lu32 -0.00055 0.00030 0.00047
Lu33 0.00103 -0.00238 -0.00003
Lu34 0.00078 -0.00117 0.00154
Lu35 -0.00005 -0.00034 0.00002
Lu36 -0.00359 -0.00801 0.00384
Lu37 0.00034 -0.00009 0.00045
Lu38 0.00029 0.00068 0.00042
Lu39 0.00051 0.00011 0.00063
Lu40 -0.01669 0.08434 0.00022
Lu41 0.00024 0.00215 -0.00066
Lu42 -0.00082 -0.00012 0.00016
Lu43 0.00064 -0.00076 0.00052
Lu44 -0.00026 -0.00076 -0.00046
Lu45 0.00119 -0.00400 -0.00799
Lu46 -0.00179 -0.00014 0.00085
Lu47 0.00030 0.00023 0.00022
Lu48 0.00066 0.00079 -0.00154
Au1 -0.00019 -0.00084 -0.00049
Au2 0.00085 -0.00079 -0.00095
Au3 -0.00010 0.00033 0.00003
Au4 0.00118 0.00054 0.00067
Au5 -0.00009 0.00005 -0.00166
Au6 0.00083 -0.00004 0.00069
Au7 -0.00142 -0.00159 -0.00006
Au8 -0.00020 -0.00012 0.00147

Lu40 moved by -0.00452 -0.00573 0.01310; energy -847291.924031
Ge1 0.00168 -0.01956 0.00415
Ge2 0.00068 0.00026 0.00111
Ge3 -0.00036 0.00055 0.00009
Ge4 -0.00032 0.00091 -0.00034
Ge5 -0.00029 -0.00042 0.00030
Ge6 0.00075 0.00183 0.00107
Ge7 -0.00033 -0.00047 -0.00058
Ge8 0.00121 0.00024 0.00056
Lu1 -0.00138 -0.00002 0.00054
Lu2 0.00127 -0.00031 -0.00011
Lu3 -0.00089 -0.00011 0.00026
Lu4 0.00026 -0.00050 -0.00095
Lu5 0.00021 0.00096 0.00095
Lu6 -0.00068 0.00177 0.00336
Lu7 -0.00001 0.00019 -0.00039
Lu8 -0.00004 0.00177 0.00056
Lu9 0.00065 -0.00007 -0.00105
Lu10 -0.00035 -0.00005 0.00042
Lu11 -0.00027 -0.00032 0.00073
Lu12 -0.00178 0.00102 -0.00100
Lu13 -0.00055 0.00073 -0.00283
Lu14 0.00001 0.00058 0.00032
Lu15 0.00045 0.00047 0.00028
Lu16 -0.00038 -0.00010 -0.00077
Lu17 -0.00033 -0.00190 -0.00142
Lu18 -0.00126 0.00049 -0.00020
Lu19 -0.00073 0.00109 0.00026
Lu20 -0.00002 0.00085 0.00882
Lu21 0.00073 0.00018 -0.00121
Lu22 -0.00076 -0.00268 -0.00106
Lu23 -0.00050 -0.00278 0.00093
Lu24 -0.00094 0.00255 0.00163
Lu25 -0.00591 -0.00648 0.01113
Lu26 0.00029 0.00032 -0.00109
Lu27 0.00423 -0.00509 0.01620
Lu28 -0.00188 -0.00033 -0.00043
Lu29 -0.00009 -0.00008 0.00025
Lu30 -0.00054 -0.00119 -0.00050
Lu31 -0.00037 0.00122 -0.00016
Lu32 -0.00060 -0.00010 0.00022
Lu33 0.00114 0.00117 0.00016
Lu34 0.00032 -0.00179 0.00184
Lu35 -0.00024 -0.00031 0.00015
Lu36 -0.00717 -0.01153 0.00384
Lu37 -0.00025 -0.00027 -0.00013
Lu38 0.00088 0.00072 0.00088
Lu39 0.00042 0.00008 0.00086
Lu40 0.02736 0.03411 -0.06455
Lu41 -0.00216 0.00241 0.00076
Lu42 -0.00067 -0.00029 0.00022
Lu43 0.00081 -0.00074 0.00025
Lu44 -0.00026 -0.00132 -0.00026
Lu45 -0.00133 0.00639 0.00681
Lu46 -0.00169 -0.00014 0.00051
Lu47 0.00047 -0.00067 0.00382
Lu48 0.00096 0.00070 -0.00190
Au1 -0.00066 0.00015 -0.00108
Au2 -0.00799 -0.00321 0.00674
Au3 -0.00016 0.00004 0.00046
Au4 0.00111 0.00040 0.00015
Au5 -0.00004 -0.00067 -0.00108
Au6 0.00032 -0.00016 0.00042
Au7 -0.00151 0.00012 -0.00038
Au8 -0.00050 -0.00061 0.00146

Lu40 moved by 0.00452 0.00573 -0.01310; energy -847291.923900
Ge1 -0.00180 0.02114 -0.00359
Ge2 -0.00003 -0.00057 0.00079
Ge3 -0.00025 -0.00105 0.00004
Ge4 0.00073 0.00059 -0.00080
Ge5 0.00066 0.00028 0.00066
Ge6 0.00049 0.00106 0.00129
Ge7 -0.00020 -0.00053 -0.00034
Ge8 -0.00038 -0.00050 -0.00213
Lu1 -0.00010 -0.00021 -0.00051
Lu2 -0.00021 -0.00123 0.00119
Lu3 -0.00017 0.00017 -0.00059
Lu4 -0.00007 -0.00100 -0.00028
Lu5 0.00056 0.00045 0.00004
Lu6 0.00081 -0.00336 -0.00389
Lu7 -0.00001 -0.00019 -0.00046
Lu8 0.00130 -0.00117 -0.00118
Lu9 0.00153 0.00024 0.00127
Lu10 -0.00055 0.00030 0.00050
Lu11 -0.00018 -0.00021 0.00108
Lu12 0.00294 0.00162 0.00163
Lu13 -0.00041 -0.00125 0.00209
Lu14 -0.00070 0.00118 -0.00100
Lu15 -0.00020 -0.00034 -0.00039
Lu16 -0.00038 -0.00077 -0.00091
Lu17 0.00050 0.00039 -0.00001
Lu18 -0.00027 0.00063 0.00033
Lu19 0.00199 -0.00204 -0.00062
Lu20 -0.00092 0.00057 -0.00986
Lu21 0.00068 -0.00024 -0.00042
Lu22 0.00018 0.00282 -0.00252
Lu23 -0.00021 0.00236 -0.00041
Lu24 0.00102 -0.00151 -0.00157
Lu25 0.00821 0.00445 -0.00974
Lu26 0.00076 -0.00122 0.00100
Lu27 -0.00489 0.00515 -0.01528
Lu28 -0.00018 -0.00102 -0.00020
Lu29 0.00026 -0.00016 0.00096
Lu30 -0.00045 -0.00076 -0.00079
Lu31 0.00037 0.00041 -0.00032
Lu32 -0.00016 0.00082 0.00028
Lu33 0.00014 -0.00013 -0.00022
Lu34 0.00095 -0.00037 0.00183
Lu35 0.00042 -0.00079 0.00099
Lu36 0.00725 0.01196 -0.00481
Lu37 -0.00023 -0.00034 0.00035
Lu38 -0.00058 0.00103 -0.00092
Lu39 0.00067 0.00017 0.00043
Lu40 -0.02798 -0.03434 0.06443
Lu41 -0.00056 0.00075 0.00009
Lu42 0.00043 0.00116 -0.00045
Lu43 -0.00071 -0.00010 0.00051
Lu44 -0.00058 0.00016 -0.00014
Lu45 0.00101 -0.00656 -0.00605
Lu46 0.00081 -0.00028 0.00013
Lu47 -0.00094 0.00099 -0.00431
Lu48 0.00006 0.00050 -0.00111
Au1 0.00037 -0.00087 -0.00005
Au2 0.00792 0.00318 -0.00751
Au3 0.00012 0.00049 0.00056
Au4 0.00060 0.00029 0.00017
Au5 0.00009 0.00059 -0.00101
Au6 0.00011 0.00005 0.00074
Au7 0.00030 -0.00237 0.00065
Au8 0.00005 -0.00047 0.00038

Lu41 moved by 0.01500 0.00000 0.00000; energy -847291.923809
Ge1 -0.00092 0.00150 0.00020
Ge2 0.00075 -0.00008 0.00151
Ge3 0.00027 -0.00027 -0.00004
Ge4 0.00026 0.00116 -0.00086
Ge5 0.00342 0.00127 -0.00056
Ge6 0.00048 0.00143 0.00083
Ge7 0.00029 -0.00054 -0.00020
Ge8 0.00221 0.00004 -0.00195
Lu1 -0.00098 0.00035 0.00105
Lu2 0.00047 -0.00116 0.00049
Lu3 -0.00066 0.00034 -0.00018
Lu4 0.00449 0.00481 0.00192
Lu5 0.00114 0.00071 0.00126
Lu6 -0.00005 -0.00118 -0.00093
Lu7 0.00078 0.00052 -0.00040
Lu8 0.00035 -0.00001 -0.00016
Lu9 0.00417 0.00180 0.00987
Lu10 -0.00084 0.00079 0.00073
Lu11 -0.00021 -0.00001 0.00105
Lu12 0.00051 0.00040 -0.00020
Lu13 -0.00052 -0.00061 -0.00044
Lu14 -0.00021 0.00140 -0.00060
Lu15 0.00042 0.00038 0.00036
Lu16 -0.00004 -0.00043 -0.00106
Lu17 0.00004 -0.00036 -0.00074
Lu18 -0.00080 0.00056 0.00002
Lu19 0.00049 -0.00047 -0.00051
Lu20 -0.00037 -0.00006 0.00134
Lu21 0.00059 0.00041 -0.00057
Lu22 -0.00098 0.00106 -0.00332
Lu23 -0.00011 -0.00009 0.00051
Lu24 0.00094 0.00336 -0.00078
Lu25 0.00769 -0.00504 0.00200
Lu26 0.00068 -0.00024 0.00001
Lu27 -0.00073 0.00020 0.00074
Lu28 0.00329 0.00037 -0.00392
Lu29 -0.00078 -0.00027 0.00112
Lu30 0.00389 -0.01397 -0.00654
Lu31 0.00611 0.00043 0.00703
Lu32 0.00015 0.00070 0.00054
Lu33 0.00074 0.00072 -0.00007
Lu34 0.00094 -0.00126 0.00216
Lu35 0.00766 -0.00079 -0.00595
Lu36 0.00098 -0.00040 0.00030
Lu37 -0.00220 0.00346 -0.00309
Lu38 0.00051 0.00103 -0.00019
Lu39 0.00061 -0.00034 0.00046
Lu40 0.00207 -0.00138 -0.00109
Lu41 -0.10821 0.00162 0.01192
Lu42 -0.00031 0.00052 -0.00010
Lu43 0.00034 -0.00031 -0.00029
Lu44 -0.00065 -0.00230 -0.00016
Lu45 -0.00003 0.00016 0.00047
Lu46 -0.00002 -0.00058 -0.00007
Lu47 0.01423 0.00266 -0.00107
Lu48 -0.00003 -0.00104 -0.00294
Au1 0.00020 -0.00041 -0.00032
Au2 -0.00053 -0.00002 0.00007
Au3 0.00000 0.00014 0.00053
Au4 0.00102 0.00046 0.00015
Au5 -0.00033 -0.00011 -0.00110
Au6 0.00013 0.00036 0.00007
Au7 0.04637 0.00452 -0.01334
Au8 0.00084 -0.00591 0.00501

Lu41 moved by -0.01500 0.00000 0.00000; energy -847291.923695
Ge1 0.00076 0.00056 0.00035
Ge2 -0.00010 -0.00023 0.00036
Ge3 -0.00087 -0.00024 0.00017
Ge4 0.00015 0.00032 -0.00029
Ge5 -0.00315 -0.00130 0.00152
Ge6 0.00073 0.00145 0.00153
Ge7 -0.00082 -0.00046 -0.00070
Ge8 -0.00134 -0.00030 0.00038
Lu1 -0.00047 -0.00061 -0.00101
Lu2 0.00059 -0.00038 0.00060
Lu3 -0.00039 -0.00029 -0.00015
Lu4 -0.00416 -0.00606 -0.00305
Lu5 -0.00037 0.00070 -0.00027
Lu6 0.00011 -0.00029 0.00016
Lu7 -0.00078 -0.00051 -0.00046
Lu8 0.00090 0.00061 -0.00044
Lu9 -0.00201 -0.00171 -0.00969
Lu10 -0.00002 -0.00057 0.00020
Lu11 -0.00023 -0.00052 0.00077
Lu12 0.00068 0.00228 0.00087
Lu13 -0.00031 0.00001 -0.00029
Lu14 -0.00048 0.00036 -0.00006
Lu15 -0.00017 -0.00026 -0.00046
Lu16 -0.00074 -0.00048 -0.00062
Lu17 0.00013 -0.00112 -0.00068
Lu18 -0.00072 0.00057 0.00010
Lu19 0.00074 -0.00047 0.00012
Lu20 -0.00048 0.00133 -0.00252
Lu21 0.00082 -0.00047 -0.00108
Lu22 0.00031 -0.00089 -0.00036
Lu23 -0.00059 -0.00034 0.00002
Lu24 -0.00088 -0.00220 0.00082
Lu25 -0.00486 0.00302 -0.00089
Lu26 0.00037 -0.00067 -0.00011
Lu27 0.00020 -0.00035 0.00080
Lu28 -0.00550 -0.00195 0.00335
Lu29 0.00093 0.00004 0.00008
Lu30 -0.00476 0.01223 0.00533
Lu31 -0.00601 0.00120 -0.00734
Lu32 -0.00090 0.00001 -0.00005
Lu33 0.00053 0.00033 0.00003
Lu34 0.00033 -0.00088 0.00148
Lu35 -0.00746 -0.00034 0.00721
Lu36 -0.00122 0.00046 -0.00124
Lu37 0.00173 -0.00410 0.00338
Lu38 -0.00022 0.00072 0.00013
Lu39 0.00048 0.00059 0.00084
Lu40 -0.00217 0.00087 0.00027
Lu41 0.10310 0.00103 -0.01066
Lu42 0.00008 0.00034 -0.00015
Lu43 -0.00026 -0.00052 0.00105
Lu44 -0.00020 0.00114 -0.00024
Lu45 -0.00027 -0.00020 0.00036
Lu46 -0.00086 0.00017 0.00072
Lu47 -0.01554 -0.00233 0.00054
Lu48 0.00100 0.00234 0.00000
Au1 -0.00049 -0.00032 -0.00079
Au2 -0.00030 -0.00003 -0.00014
Au3 -0.00003 0.00038 0.00048
Au4 0.00071 0.00022 0.00017
Au5 0.00039 0.00003 -0.00101
Au6 0.00028 -0.00050 0.00111
Au7 -0.04463 -0.00630 0.01268
Au8 -0.00128 0.00484 -0.00323

Lu41 moved by -0.00373 0.01453 0.00000; energy -847291.923995
Ge1 -0.00024 0.00105 0.00018
Ge2 0.00107 0.00277 0.00113
Ge3 0.00032 0.00040 0.00041
Ge4 0.00004 0.00251 0.00144
Ge5 -0.00166 0.00062 -0.00022
Ge6 0.00082 0.00149 0.00116
Ge7 -0.00088 -0.00051 -0.00048
Ge8 0.00079 -0.00020 -0.00197
Lu1 -0.00034 -0.00073 -0.00080
Lu2 0.00062 -0.00065 0.00084
Lu3 -0.00072 -0.00014 0.00017
Lu4 -0.00070 0.00333 -0.00047
Lu5 0.00068 0.00087 0.00055
Lu6 -0.00036 -0.00098 -0.00040
Lu7 -0.00118 -0.00036 0.00010
Lu8 0.00079 0.00085 -0.00050
Lu9 0.00061 -0.00059 -0.00128
Lu10 0.00066 -0.00054 0.00003
Lu11 -0.00075 -0.00004 0.00093
Lu12 0.00094 0.00178 0.00015
Lu13 -0.00106 -0.00053 -0.00083
Lu14 -0.00006 -0.00050 0.00040
Lu15 0.00097 -0.00010 0.00015
Lu16 -0.00200 0.00096 -0.00232
Lu17 -0.00048 -0.00116 -0.00038
Lu18 -0.00119 0.00027 0.00051
Lu19 0.00082 -0.00034 0.00018
Lu20 0.00024 -0.00007 -0.00093
Lu21 0.00069 -0.00083 -0.00085
Lu22 0.00023 0.00050 -0.00159
Lu23 -0.00111 -0.00225 0.00090
Lu24 0.00101 -0.00045 0.00015
Lu25 -0.00283 0.00433 0.00007
Lu26 0.00067 -0.00068 -0.00020
Lu27 -0.00018 -0.00012 0.00108
Lu28 0.00243 0.00403 -0.00226
Lu29 -0.00010 -0.00055 -0.00212
Lu30 -0.00801 0.02074 0.00856
Lu31 -0.00324 -0.00018 -0.00662
Lu32 -0.00016 0.00025 0.00094
Lu33 0.00071 0.00073 0.00033
Lu34 -0.00011 -0.00052 0.00079
Lu35 0.00034 -0.00111 0.00148
Lu36 0.00038 0.00049 0.00012
Lu37 0.00252 0.00573 -0.00469
Lu38 -0.00041 0.00125 -0.00002
Lu39 0.00055 -0.00005 -0.00147
Lu40 -0.00124 -0.00070 0.00013
Lu41 0.02508 -0.07313 0.00297
Lu42 -0.00042 0.00024 -0.00059
Lu43 0.00032 -0.00048 0.00051
Lu44 -0.00017 -0.00051 0.00114
Lu45 -0.00034 -0.00018 0.00065
Lu46 -0.00043 -0.00021 0.00009
Lu47 -0.00667 0.00051 -0.00040
Lu48 -0.00029 0.01440 0.01035
Au1 -0.00053 0.00017 0.00062
Au2 -0.00030 0.00004 -0.00051
Au3 0.00001 0.00059 0.00046
Au4 0.00087 0.00025 -0.00005
Au5 0.00022 0.00001 -0.00115
Au6 -0.00019 0.00023 0.00032
Au7 -0.00414 -0.00334 0.00074
Au8 -0.00293 0.02132 -0.00763

Lu41 moved by 0.00373 -0.01453 0.00000; energy -847291.923905
Ge1 0.00007 0.00102 0.00038
Ge2 -0.00044 -0.00308 0.00071
Ge3 -0.00092 -0.00090 -0.00028
Ge4 0.00039 -0.00102 -0.00257
Ge5 0.00187 -0.00060 0.00102
Ge6 0.00038 0.00137 0.00121
Ge7 0.00034 -0.00047 -0.00043
Ge8 0.00009 -0.00006 0.00039
Lu1 -0.00112 0.00049 0.00086
Lu2 0.00044 -0.00090 0.00025
Lu3 -0.00033 0.00020 -0.00050
Lu4 0.00094 -0.00469 -0.00074
Lu5 0.00009 0.00054 0.00044
Lu6 0.00044 -0.00047 -0.00036
Lu7 0.00115 0.00036 -0.00093
Lu8 0.00046 -0.00026 -0.00009
Lu9 0.00161 0.00074 0.00166
Lu10 -0.00153 0.00078 0.00093
Lu11 0.00029 -0.00049 0.00088
Lu12 0.00025 0.00091 0.00051
Lu13 0.00023 -0.00008 0.00008
Lu14 -0.00061 0.00229 -0.00109
Lu15 -0.00073 0.00021 -0.00026
Lu16 0.00123 -0.00182 0.00061
Lu17 0.00064 -0.00034 -0.00103
Lu18 -0.00035 0.00086 -0.00037
Lu19 0.00041 -0.00059 -0.00056
Lu20 -0.00117 0.00135 -0.00037
Lu21 0.00071 0.00076 -0.00079
Lu22 -0.00085 -0.00035 -0.00202
Lu23 0.00039 0.00177 -0.00036
Lu24 -0.00096 0.00151 -0.00007
Lu25 0.00574 -0.00623 0.00095
Lu26 0.00038 -0.00022 0.00012
Lu27 -0.00035 -0.00004 0.00045
Lu28 -0.00461 -0.00563 0.00166
Lu29 0.00026 0.00031 0.00336
Lu30 0.00676 -0.02208 -0.00960
Lu31 0.00322 0.00190 0.00618
Lu32 -0.00059 0.00047 -0.00044
Lu33 0.00056 0.00033 -0.00037
Lu34 0.00139 -0.00161 0.00286
Lu35 -0.00004 -0.00002 -0.00049
Lu36 -0.00058 -0.00042 -0.00105
Lu37 -0.00294 -0.00613 0.00481
Lu38 0.00071 0.00049 -0.00004
Lu39 0.00054 0.00031 0.00272
Lu40 0.00114 0.00023 -0.00094
Lu41 -0.02793 0.07735 -0.00285
Lu42 0.00021 0.00062 0.00036
Lu43 -0.00024 -0.00035 0.00026
Lu44 -0.00069 -0.00066 -0.00156
Lu45 0.00004 0.00014 0.00017
Lu46 -0.00047 -0.00020 0.00056
Lu47 0.00623 -0.00016 -0.00005
Lu48 0.00131 -0.01366 -0.01365
Au1 0.00025 -0.00090 -0.00173
Au2 -0.00052 -0.00009 0.00046
Au3 -0.00004 -0.00007 0.00057
Au4 0.00084 0.00043 0.00036
Au5 -0.00016 -0.00008 -0.00096
Au6 0.00060 -0.00037 0.00086
Au7 0.00287 0.00097 -0.00044
Au8 0.00267 -0.02365 0.01036

Lu41 moved by -0.00452 -0.00573 0.01310; energy -847291.923772
Ge1 0.00047 0.00087 0.00027
Ge2 0.00060 -0.00241 -0.00026
Ge3 -0.00066 -0.00042 0.00009
Ge4 0.00038 0.00011 -0.00074
Ge5 -0.00110 0.00047 0.00422
Ge6 0.00142 0.00170 0.00204
Ge7 -0.00093 0.00006 -0.00075
Ge8 -0.00202 0.00005 0.00029
Lu1 -0.00095 0.00051 -0.00033
Lu2 0.00067 -0.00040 0.00095
Lu3 -0.00062 -0.00023 -0.00061
Lu4 0.00095 -0.00129 0.00101
Lu5 0.00018 0.00072 0.00036
Lu6 -0.00012 -0.00024 0.00030
Lu7 0.00028 0.00000 -0.00100
Lu8 0.00061 0.00034 -0.00006
Lu9 0.00510 0.00124 0.01269
Lu10 -0.00041 -0.00040 0.00012
Lu11 -0.00033 -0.00053 0.00057
Lu12 0.00057 0.00160 0.00075
Lu13 -0.00021 -0.00083 -0.00039
Lu14 -0.00012 0.00158 -0.00035
Lu15 -0.00095 -0.00053 -0.00037
Lu16 0.00048 -0.00071 -0.00048
Lu17 0.00049 -0.00055 -0.00093
Lu18 -0.00084 0.00079 0.00009
Lu19 0.00108 -0.00047 0.00020
Lu20 -0.00108 0.00079 -0.00219
Lu21 0.00088 0.00031 -0.00095
Lu22 0.00437 -0.00121 -0.00293
Lu23 0.00033 0.00008 -0.00022
Lu24 -0.00188 -0.00189 0.00035
Lu25 0.00027 -0.00039 -0.00159
Lu26 0.00004 -0.00022 0.00155
Lu27 -0.00033 -0.00035 0.00060
Lu28 -0.00607 -0.00439 0.00357
Lu29 0.00117 0.00037 0.00223
Lu30 -0.00352 0.00162 -0.00012
Lu31 0.00783 0.00033 0.00973
Lu32 -0.00111 0.00005 0.00019
Lu33 0.00043 0.00062 -0.00015
Lu34 0.00138 -0.00150 0.00167
Lu35 -0.01483 0.00087 0.02095
Lu36 -0.00047 -0.00034 -0.00097
Lu37 -0.00236 -0.01217 0.01002
Lu38 -0.00019 0.00024 0.00024
Lu39 -0.00004 -0.00040 -0.00099
Lu40 -0.00153 0.00110 -0.00008
Lu41 0.03992 0.03663 -0.08337
Lu42 0.00008 0.00013 0.00034
Lu43 -0.00057 -0.00068 0.00099
Lu44 0.00034 -0.00157 -0.00270
Lu45 -0.00003 -0.00036 -0.00003
Lu46 -0.00042 0.00002 0.00064
Lu47 0.00203 -0.00082 0.00198
Lu48 0.00095 0.00234 0.00138
Au1 0.00003 0.00091 0.00014
Au2 0.00070 0.00010 0.00033
Au3 0.00024 0.00021 0.00048
Au4 0.00095 0.00063 0.00011
Au5 0.00012 0.00016 -0.00103
Au6 0.00043 -0.00033 0.00128
Au7 -0.03237 -0.00430 0.00835
Au8 0.00030 -0.01763 0.01251

Lu41 moved by 0.00452 0.00573 -0.01310; energy -847291.923842
Ge1 -0.00064 0.00120 0.00029
Ge2 0.00005 0.00211 0.00214
Ge3 0.00005 -0.00008 0.00004
Ge4 0.00004 0.00136 -0.00042
Ge5 0.00143 -0.00052 -0.00332
Ge6 -0.00020 0.00117 0.00033
Ge7 0.00038 -0.00107 -0.00018
Ge8 0.00286 -0.00032 -0.00187
Lu1 -0.00051 -0.00075 0.00037
Lu2 0.00039 -0.00115 0.00011
Lu3 -0.00043 0.00029 0.00028
Lu4 -0.00076 -0.00018 -0.00229
Lu5 0.00059 0.00069 0.00064
Lu6 0.00021 -0.00122 -0.00106
Lu7 -0.00030 -0.00002 0.00015
Lu8 0.00065 0.00025 -0.00053
Lu9 -0.00309 -0.00113 -0.01258
Lu10 -0.00046 0.00063 0.00082
Lu11 -0.00011 0.00000 0.00126
Lu12 0.00063 0.00109 -0.00010
Lu13 -0.00064 0.00023 -0.00036
Lu14 -0.00057 0.00019 -0.00032
Lu15 0.00120 0.00065 0.00026
Lu16 -0.00125 -0.00019 -0.00121
Lu17 -0.00034 -0.00094 -0.00048
Lu18 -0.00069 0.00033 0.00004
Lu19 0.00016 -0.00045 -0.00057
Lu20 0.00023 0.00049 0.00099
Lu21 0.00052 -0.00039 -0.00067
Lu22 -0.00502 0.00141 -0.00076
Lu23 -0.00103 -0.00055 0.00075
Lu24 0.00195 0.00300 -0.00030
Lu25 0.00232 -0.00134 0.00264
Lu26 0.00099 -0.00068 -0.00165
Lu27 -0.00018 0.00019 0.00094
Lu28 0.00379 0.00276 -0.00417
Lu29 -0.00102 -0.00062 -0.00097
Lu30 0.00263 -0.00360 -0.00126
Lu31 -0.00766 0.00135 -0.01006
Lu32 0.00036 0.00067 0.00030
Lu33 0.00083 0.00042 0.00011
Lu34 -0.00010 -0.00064 0.00199
Lu35 0.01458 -0.00194 -0.01905
Lu36 0.00027 0.00040 0.00005
Lu37 0.00194 0.01205 -0.01005
Lu38 0.00047 0.00152 -0.00031
Lu39 0.00112 0.00065 0.00229
Lu40 0.00141 -0.00157 -0.00072
Lu41 -0.04328 -0.03277 0.08309
Lu42 -0.00030 0.00074 -0.00058
Lu43 0.00067 -0.00015 -0.00023
Lu44 -0.00120 0.00042 0.00228
Lu45 -0.00027 0.00032 0.00085
Lu46 -0.00048 -0.00042 0.00001
Lu47 -0.00254 0.00116 -0.00241
Lu48 0.00002 -0.00105 -0.00422
Au1 -0.00033 -0.00167 -0.00127
Au2 -0.00154 -0.00016 -0.00038
Au3 -0.00027 0.00032 0.00053
Au4 0.00078 0.00007 0.00020
Au5 -0.00007 -0.00024 -0.00108
Au6 -0.00002 0.00020 -0.00011
Au7 0.03227 0.00207 -0.00811
Au8 -0.00051 0.01543 -0.01007

Lu42 moved by 0.01500 0.00000 0.00000; energy -847291.923982
Ge1 0.00003 0.00110 0.00036
Ge2 0.00033 -0.00098 0.00035
Ge3 -0.00006 -0.00040 0.00035
Ge4 0.00029 0.00069 -0.00106
Ge5 0.00052 0.00004 0.00136
Ge6 0.00078 0.00115 0.00116
Ge7 -0.00015 -0.00169 -0.00122
Ge8 0.00131 -0.00067 -0.00077
Lu1 -0.00011 -0.00040 0.00066
Lu2 0.00067 -0.00089 0.00042
Lu3 -0.00063 -0.00175 -0.00159
Lu4 0.00022 -0.00099 -0.00080
Lu5 0.00106 0.00265 -0.00031
Lu6 0.00036 -0.00117 -0.00001
Lu7 0.00019 -0.00012 -0.00036
Lu8 0.00334 -0.00729 -0.00146
Lu9 0.00033 0.00018 0.00003
Lu10 -0.00027 0.00006 0.00111
Lu11 -0.00019 -0.00040 0.00017
Lu12 0.00071 0.00104 0.00007
Lu13 -0.00026 -0.00052 -0.00003
Lu14 -0.00027 0.00002 -0.00104
Lu15 0.00173 0.00020 -0.00075
Lu16 -0.00030 -0.00133 -0.00124
Lu17 -0.00033 -0.00042 -0.00087
Lu18 -0.00052 0.00052 0.00004
Lu19 0.00037 -0.00096 -0.00042
Lu20 -0.00103 0.00062 -0.00059
Lu21 0.01491 0.00158 0.00568
Lu22 -0.00072 -0.00105 -0.00161
Lu23 -0.00006 -0.00038 -0.00015
Lu24 0.00002 -0.00016 -0.00121
Lu25 0.00107 -0.00081 0.00086
Lu26 0.00926 -0.00518 0.00196
Lu27 0.00593 0.00731 -0.00143
Lu28 -0.00110 -0.00054 -0.00001
Lu29 0.01102 0.00191 0.00903
Lu30 -0.00042 -0.00084 -0.00062
Lu31 0.00103 0.00009 -0.00150
Lu32 -0.00165 -0.00050 0.00133
Lu33 0.00147 -0.00064 -0.00118
Lu34 0.00027 -0.00141 -0.00131
Lu35 -0.00013 -0.00029 0.00024
Lu36 -0.00214 -0.00023 -0.00031
Lu37 -0.00116 -0.00041 0.00080
Lu38 0.00694 0.00737 -0.01030
Lu39 0.00079 -0.00187 0.00121
Lu40 -0.00011 0.00048 -0.00073
Lu41 -0.00156 0.00120 0.00042
Lu42 -0.06947 0.00174 0.01252
Lu43 0.00024 0.00103 0.00078
Lu44 -0.00099 0.00002 0.00053
Lu45 0.00009 0.00027 0.00037
Lu46 -0.00106 -0.00248 -0.00306
Lu47 0.00018 0.00012 -0.00024
Lu48 0.00044 0.00099 -0.00122
Au1 0.00010 0.00068 -0.00017
Au2 -0.00055 0.00002 -0.00029
Au3 -0.00055 -0.00070 0.00121
Au4 0.00194 0.00177 -0.00042
Au5 0.01633 0.00327 -0.00885
Au6 0.00123 0.00033 0.00206
Au7 -0.00053 -0.00065 -0.00045
Au8 0.00076 -0.00032 0.00250

Lu42 moved by -0.01500 0.00000 0.00000; energy -847291.924066
Ge1 -0.00020 0.00098 0.00021
Ge2 0.00032 0.00067 0.00154
Ge3 -0.00054 -0.00008 -0.00021
Ge4 0.00014 0.00080 -0.00008
Ge5 -0.00011 -0.00017 -0.00039
Ge6 0.00044 0.00172 0.00120
Ge7 -0.00038 0.00051 0.00029
Ge8 -0.00047 0.00039 -0.00079
Lu1 -0.00137 0.00015 -0.00063
Lu2 0.00038 -0.00065 0.00067
Lu3 -0.00040 0.00185 0.00126
Lu4 -0.00005 -0.00052 -0.00042
Lu5 -0.00031 -0.00126 0.00131
Lu6 -0.00028 -0.00030 -0.00073
Lu7 -0.00023 0.00011 -0.00051
Lu8 -0.00214 0.00787 0.00087
Lu9 0.00183 0.00001 0.00020
Lu10 -0.00061 0.00020 -0.00017
Lu11 -0.00027 -0.00015 0.00162
Lu12 0.00049 0.00164 0.00058
Lu13 -0.00059 -0.00009 -0.00071
Lu14 -0.00044 0.00175 0.00040
Lu15 -0.00144 -0.00005 0.00061
Lu16 -0.00048 0.00043 -0.00047
Lu17 0.00049 -0.00107 -0.00055
Lu18 -0.00102 0.00059 0.00008
Lu19 0.00088 -0.00001 0.00004
Lu20 0.00011 0.00065 -0.00071
Lu21 -0.01306 -0.00165 -0.00702
Lu22 0.00006 0.00118 -0.00202
Lu23 -0.00064 -0.00005 0.00068
Lu24 0.00004 0.00124 0.00135
Lu25 0.00156 -0.00095 0.00025
Lu26 -0.00850 0.00456 -0.00209
Lu27 -0.00655 -0.00762 0.00300
Lu28 -0.00096 -0.00081 -0.00061
Lu29 -0.01133 -0.00221 -0.00807
Lu30 -0.00056 -0.00111 -0.00067
Lu31 -0.00105 0.00154 0.00109
Lu32 0.00086 0.00121 -0.00080
Lu33 -0.00025 0.00172 0.00108
Lu34 0.00098 -0.00073 0.00492
Lu35 0.00034 -0.00086 0.00092
Lu36 0.00196 0.00035 -0.00081
Lu37 0.00064 -0.00020 -0.00057
Lu38 -0.00648 -0.00539 0.01005
Lu39 0.00032 0.00213 0.00009
Lu40 -0.00001 -0.00096 -0.00007
Lu41 -0.00117 0.00195 0.00044
Lu42 0.07036 -0.00061 -0.01340
Lu43 -0.00020 -0.00189 -0.00005
Lu44 0.00014 -0.00116 -0.00094
Lu45 -0.00039 -0.00029 0.00046
Lu46 0.00017 0.00202 0.00365
Lu47 -0.00068 0.00025 -0.00021
Lu48 0.00055 0.00025 -0.00176
Au1 -0.00040 -0.00139 -0.00096
Au2 -0.00028 -0.00011 0.00024
Au3 0.00076 0.00110 -0.00031
Au4 -0.00020 -0.00110 0.00074
Au5 -0.01725 -0.00344 0.00769
Au6 -0.00078 -0.00046 -0.00089
Au7 -0.00056 -0.00169 0.00073
Au8 -0.00118 -0.00077 -0.00065

Lu42 moved by -0.00373 0.01453 0.00000; energy -847291.923885
Ge1 -0.00002 0.00119 0.00011
Ge2 0.00002 -0.00043 0.00063
Ge3 -0.00026 -0.00039 0.00001
Ge4 0.00044 0.00085 -0.00019
Ge5 -0.00062 0.00014 -0.00014
Ge6 0.00041 0.00140 0.00124
Ge7 -0.00117 0.03706 -0.00721
Ge8 0.00053 0.00007 -0.00078
Lu1 -0.00092 -0.00013 0.00024
Lu2 0.00013 -0.00093 0.00094
Lu3 0.00413 0.00135 0.00237
Lu4 -0.00007 -0.00102 -0.00012
Lu5 -0.00034 0.00273 0.00096
Lu6 -0.00024 -0.00057 -0.00110
Lu7 -0.00050 -0.00012 -0.00036
Lu8 -0.00449 0.01427 0.00102
Lu9 0.00100 0.00017 -0.00007
Lu10 -0.00038 0.00014 0.00042
Lu11 -0.00095 0.00026 0.00190
Lu12 0.00060 0.00137 0.00050
Lu13 -0.00035 -0.00105 0.00043
Lu14 -0.00050 0.00048 -0.00050
Lu15 -0.00114 -0.00020 0.00124
Lu16 -0.00072 -0.00001 -0.00098
Lu17 0.00005 -0.00076 -0.00046
Lu18 -0.00099 0.00064 -0.00016
Lu19 0.00063 0.00125 -0.00019
Lu20 -0.00044 0.00073 -0.00029
Lu21 -0.00372 0.00223 -0.00350
Lu22 -0.00031 0.00058 -0.00182
Lu23 -0.00052 -0.00022 0.00055
Lu24 0.00027 0.00025 0.00087
Lu25 0.00147 -0.00069 0.00026
Lu26 -0.01085 0.00553 -0.00047
Lu27 0.00183 0.00429 -0.00187
Lu28 -0.00096 -0.00079 -0.00014
Lu29 -0.00013 -0.00009 0.00030
Lu30 -0.00039 -0.00078 -0.00042
Lu31 -0.00084 -0.00013 -0.00179
Lu32 -0.00021 0.00030 0.00026
Lu33 0.00106 0.00055 0.00039
Lu34 -0.00016 0.00258 0.00858
Lu35 0.00066 -0.00108 0.00136
Lu36 -0.00063 0.00179 -0.00801
Lu37 -0.00027 0.00000 -0.00002
Lu38 0.00338 -0.00078 -0.00279
Lu39 0.00044 0.00248 0.00091
Lu40 0.00038 0.00025 -0.00068
Lu41 -0.00123 0.00151 0.00004
Lu42 0.01838 -0.07758 0.00088
Lu43 -0.00038 -0.00113 0.00056
Lu44 0.00008 -0.00076 0.00026
Lu45 0.00060 -0.00012 -0.00029
Lu46 -0.00144 0.00337 0.00689
Lu47 -0.00073 0.00040 -0.00036
Lu48 0.00045 0.00081 -0.00192
Au1 -0.00069 -0.00020 -0.00038
Au2 0.00033 -0.00117 0.00090
Au3 0.00193 0.00077 -0.00006
Au4 0.00109 0.00078 0.00030
Au5 -0.00226 0.00069 0.00083
Au6 0.00025 0.00000 0.00036
Au7 -0.00041 -0.00116 0.00037
Au8 -0.00030 -0.00097 0.00024

Lu42 moved by 0.00373 -0.01453 0.00000; energy -847291.924020
Ge1 -0.00015 0.00087 0.00045
Ge2 0.00063 0.00012 0.00127
Ge3 -0.00034 -0.00009 0.00013
Ge4 -0.00002 0.00064 -0.00098
Ge5 0.00103 -0.00028 0.00109
Ge6 0.00080 0.00148 0.00112
Ge7 0.00062 -0.03589 0.00583
Ge8 0.00030 -0.00034 -0.00078
Lu1 -0.00056 -0.00012 -0.00021
Lu2 0.00091 -0.00061 0.00013
Lu3 -0.00507 -0.00125 -0.00264
Lu4 0.00024 -0.00048 -0.00108
Lu5 0.00111 -0.00127 -0.00002
Lu6 0.00031 -0.00091 0.00037
Lu7 0.00046 0.00012 -0.00051
Lu8 0.00592 -0.01443 -0.00173
Lu9 0.00114 -0.00001 0.00030
Lu10 -0.00050 0.00012 0.00052
Lu11 0.00049 -0.00079 -0.00008
Lu12 0.00058 0.00132 0.00017
Lu13 -0.00050 0.00046 -0.00118
Lu14 -0.00016 0.00129 -0.00014
Lu15 0.00143 0.00034 -0.00139
Lu16 -0.00005 -0.00088 -0.00070
Lu17 0.00012 -0.00074 -0.00097
Lu18 -0.00055 0.00046 0.00028
Lu19 0.00056 -0.00218 -0.00019
Lu20 -0.00050 0.00054 -0.00098
Lu21 0.00524 -0.00224 0.00197
Lu22 -0.00032 -0.00042 -0.00181
Lu23 -0.00018 -0.00023 -0.00001
Lu24 -0.00019 0.00081 -0.00080
Lu25 0.00118 -0.00107 0.00082
Lu26 0.01159 -0.00630 0.00043
Lu27 -0.00249 -0.00460 0.00343
Lu28 -0.00110 -0.00055 -0.00049
Lu29 0.00037 -0.00008 0.00095
Lu30 -0.00059 -0.00117 -0.00088
Lu31 0.00086 0.00177 0.00130
Lu32 -0.00053 0.00044 0.00023
Lu33 0.00023 0.00051 -0.00048
Lu34 0.00143 -0.00474 -0.00497
Lu35 -0.00047 -0.00003 -0.00021
Lu36 0.00044 -0.00167 0.00710
Lu37 -0.00024 -0.00061 0.00027
Lu38 -0.00313 0.00248 0.00278
Lu39 0.00069 -0.00216 0.00038
Lu40 -0.00051 -0.00072 -0.00011
Lu41 -0.00150 0.00165 0.00080
Lu42 -0.01858 0.07670 -0.00083
Lu43 0.00049 0.00031 0.00020
Lu44 -0.00091 -0.00039 -0.00067
Lu45 -0.00087 0.00007 0.00112
Lu46 0.00051 -0.00371 -0.00612
Lu47 0.00024 -0.00003 -0.00010
Lu48 0.00055 0.00043 -0.00110
Au1 0.00036 -0.00054 -0.00076
Au2 -0.00116 0.00115 -0.00098
Au3 -0.00190 -0.00027 0.00108
Au4 0.00064 -0.00010 0.00001
Au5 0.00232 -0.00073 -0.00292
Au6 0.00014 -0.00015 0.00078
Au7 -0.00069 -0.00117 -0.00011
Au8 -0.00016 -0.00013 0.00161

Lu42 moved by -0.00452 -0.00573 0.01310; energy -847291.923893
Ge1 -0.00046 0.00122 0.00045
Ge2 0.00029 -0.00016 0.00083
Ge3 -0.00078 -0.00050 0.00016
Ge4 0.00013 0.00172 -0.00040
Ge5 0.00065 -0.00030 0.00103
Ge6 0.00063 0.00120 0.00131
Ge7 -0.00043 -0.02116 0.00226
Ge8 -0.00031 -0.00031 -0.00006
Lu1 -0.00088 -0.00024 0.00106
Lu2 0.00063 -0.00067 0.00015
Lu3 -0.00182 0.00049 -0.00118
Lu4 0.00033 -0.00082 -0.00041
Lu5 0.00049 -0.00214 0.00104
Lu6 -0.00020 -0.00109 -0.00037
Lu7 0.00003 0.00027 -0.00070
Lu8 0.00009 0.00213 0.00114
Lu9 0.00143 0.00027 -0.00024
Lu10 -0.00063 0.00037 0.00037
Lu11 -0.00013 0.00035 0.00054
Lu12 0.00047 0.00107 0.00035
Lu13 -0.00047 0.00002 -0.00138
Lu14 -0.00065 0.00062 -0.00017
Lu15 -0.00047 0.00026 0.00023
Lu16 -0.00026 -0.00056 -0.00131
Lu17 0.00016 -0.00075 -0.00083
Lu18 -0.00079 0.00054 0.00038
Lu19 0.00090 -0.00018 0.00061
Lu20 -0.00073 0.00048 -0.00079
Lu21 0.00022 -0.00290 -0.00010
Lu22 -0.00039 0.00077 -0.00245
Lu23 -0.00055 0.00020 0.00074
Lu24 -0.00086 0.00192 0.00037
Lu25 0.00120 -0.00115 0.00227
Lu26 0.00144 0.00096 -0.00317
Lu27 -0.00491 -0.00803 0.00370
Lu28 -0.00069 -0.00071 -0.00066
Lu29 0.00349 0.00132 0.00428
Lu30 -0.00092 -0.00089 -0.00092
Lu31 -0.00267 0.00561 -0.00029
Lu32 -0.00032 0.00058 0.00026
Lu33 -0.00054 0.00189 0.00035
Lu34 -0.00102 -0.00054 0.01304
Lu35 0.00038 0.00061 -0.00012
Lu36 0.00461 -0.00806 0.02210
Lu37 0.00074 0.00019 -0.00081
Lu38 -0.00795 -0.00545 0.01209
Lu39 0.00039 -0.00130 0.00041
Lu40 -0.00012 -0.00094 0.00012
Lu41 -0.00132 0.00134 0.00086
Lu42 0.03219 0.03394 -0.07359
Lu43 -0.00177 -0.00047 -0.00021
Lu44 -0.00036 -0.00049 -0.00061
Lu45 -0.00143 -0.00045 0.00088
Lu46 -0.00192 0.00456 0.00656
Lu47 -0.00021 0.00006 -0.00030
Lu48 0.00056 0.00062 -0.00125
Au1 -0.00034 -0.00058 -0.00054
Au2 -0.00124 0.00074 -0.00081
Au3 0.00038 0.00024 -0.00041
Au4 0.00009 -0.00036 0.00021
Au5 -0.01431 -0.00410 0.01078
Au6 -0.00052 0.00054 -0.00008
Au7 -0.00031 -0.00149 0.00040
Au8 0.00172 -0.00032 0.00283

Lu42 moved by 0.00452 0.00573 -0.01310; energy -847291.923910
Ge1 0.00029 0.00085 0.00012
Ge2 0.00035 -0.00016 0.00105
Ge3 0.00018 0.00001 -0.00003
Ge4 0.00029 -0.00023 -0.00074
Ge5 -0.00023 0.00017 -0.00006
Ge6 0.00059 0.00167 0.00105
Ge7 -0.00012 0.02064 -0.00322
Ge8 0.00117 0.00005 -0.00150
Lu1 -0.00060 -0.00002 -0.00104
Lu2 0.00042 -0.00087 0.00094
Lu3 0.00081 -0.00043 0.00089
Lu4 -0.00016 -0.00068 -0.00080
Lu5 0.00029 0.00354 -0.00006
Lu6 0.00028 -0.00037 -0.00039
Lu7 -0.00007 -0.00027 -0.00016
Lu8 0.00114 -0.00150 -0.00173
Lu9 0.00072 -0.00011 0.00047
Lu10 -0.00025 -0.00011 0.00057
Lu11 -0.00033 -0.00087 0.00131
Lu12 0.00073 0.00161 0.00031
Lu13 -0.00038 -0.00064 0.00063
Lu14 -0.00003 0.00112 -0.00050
Lu15 0.00072 -0.00013 -0.00034
Lu16 -0.00051 -0.00033 -0.00038
Lu17 0.00001 -0.00074 -0.00059
Lu18 -0.00076 0.00056 -0.00026
Lu19 0.00032 -0.00076 -0.00100
Lu20 -0.00020 0.00079 -0.00051
Lu21 0.00112 0.00287 -0.00154
Lu22 -0.00028 -0.00062 -0.00118
Lu23 -0.00015 -0.00065 -0.00021
Lu24 0.00093 -0.00086 -0.00028
Lu25 0.00146 -0.00060 -0.00123
Lu26 -0.00028 -0.00195 0.00311
Lu27 0.00421 0.00761 -0.00216
Lu28 -0.00137 -0.00065 0.00003
Lu29 -0.00340 -0.00154 -0.00295
Lu30 -0.00006 -0.00106 -0.00037
Lu31 0.00271 -0.00389 -0.00039
Lu32 -0.00044 0.00013 0.00023
Lu33 0.00181 -0.00082 -0.00042
Lu34 0.00237 -0.00173 -0.00969
Lu35 -0.00020 -0.00174 0.00125
Lu36 -0.00462 0.00783 -0.02226
Lu37 -0.00125 -0.00080 0.00106
Lu38 0.00862 0.00747 -0.01244
Lu39 0.00071 0.00161 0.00091
Lu40 0.00001 0.00047 -0.00090
Lu41 -0.00141 0.00183 -0.00002
Lu42 -0.03174 -0.03330 0.07227
Lu43 0.00181 -0.00035 0.00098
Lu44 -0.00048 -0.00065 0.00022
Lu45 0.00114 0.00042 -0.00006
Lu46 0.00102 -0.00485 -0.00583
Lu47 -0.00029 0.00030 -0.00016
Lu48 0.00044 0.00061 -0.00175
Au1 0.00002 -0.00017 -0.00059
Au2 0.00041 -0.00077 0.00074
Au3 -0.00033 0.00026 0.00142
Au4 0.00167 0.00104 0.00009
Au5 0.01322 0.00400 -0.01207
Au6 0.00093 -0.00067 0.00124
Au7 -0.00077 -0.00083 -0.00014
Au8 -0.00218 -0.00078 -0.00093

Lu43 moved by 0.01500 0.00000 0.00000; energy -847291.923879
Ge1 -0.00002 0.00162 0.00026
Ge2 0.00048 -0.00014 0.00113
Ge3 -0.00034 -0.00037 -0.00007
Ge4 0.00011 0.00074 -0.00037
Ge5 -0.00016 0.00024 -0.00007
Ge6 0.00077 0.00137 0.00102
Ge7 0.00002 -0.00073 -0.00033
Ge8 0.00100 -0.00056 -0.00018
Lu1 -0.00129 0.00002 -0.00040
Lu2 0.00659 0.00617 0.00302
Lu3 -0.00014 -0.00004 -0.00027
Lu4 -0.00011 -0.00096 -0.00080
Lu5 0.00079 0.00131 0.00059
Lu6 -0.00020 -0.00127 -0.00050
Lu7 -0.00016 0.00037 -0.00130
Lu8 0.00107 0.00038 -0.00026
Lu9 0.00001 -0.00122 0.00112
Lu10 0.00011 0.00065 0.00067
Lu11 0.00017 0.00044 0.00191
Lu12 0.00059 0.00006 -0.00090
Lu13 -0.00056 -0.00022 -0.00065
Lu14 -0.00037 0.00014 -0.00107
Lu15 0.00236 -0.00064 0.00800
Lu16 0.00028 -0.00057 -0.00182
Lu17 0.00029 -0.00060 -0.00034
Lu18 -0.00081 -0.00011 0.00020
Lu19 0.00031 -0.00070 0.00003
Lu20 -0.00071 0.00072 -0.00080
Lu21 0.01876 -0.00080 -0.00379
Lu22 -0.00103 -0.00166 -0.00086
Lu23 -0.00017 -0.00030 0.00110
Lu24 -0.00024 0.00214 0.00083
Lu25 0.00099 -0.00058 0.00044
Lu26 0.00368 0.00608 -0.00274
Lu27 0.00968 -0.00926 -0.00075
Lu28 -0.00104 -0.00085 -0.00064
Lu29 0.00772 0.00103 -0.00811
Lu30 -0.00035 -0.00129 -0.00053
Lu31 0.00040 0.00058 -0.00059
Lu32 0.00466 -0.00729 0.00489
Lu33 0.00057 0.00357 0.00251
Lu34 0.00000 -0.00133 0.00122
Lu35 0.00036 -0.00084 0.00138
Lu36 0.00282 -0.00091 0.00034
Lu37 0.00079 -0.00021 -0.00412
Lu38 -0.00003 0.00021 0.00039
Lu39 0.00046 0.00023 0.00040
Lu40 -0.00039 -0.00093 0.00006
Lu41 -0.00107 0.00195 -0.00002
Lu42 0.00013 0.00003 -0.00232
Lu43 -0.09251 0.00123 -0.00843
Lu44 -0.00039 -0.00056 -0.00055
Lu45 -0.00031 0.00006 0.00055
Lu46 0.00056 0.00187 0.00185
Lu47 -0.00053 0.00026 -0.00066
Lu48 0.00080 0.00015 -0.00145
Au1 0.00023 -0.00045 -0.00043
Au2 -0.00111 0.00028 0.00016
Au3 -0.00101 0.00085 0.00031
Au4 0.00369 -0.00340 -0.00152
Au5 0.03323 0.00472 0.01072
Au6 0.00111 0.00106 0.00158
Au7 -0.00007 -0.00123 -0.00008
Au8 -0.00047 -0.00050 0.00102

Lu43 moved by -0.01500 0.00000 0.00000; energy -847291.923840
Ge1 -0.00016 0.00045 0.00031
Ge2 0.00016 -0.00018 0.00075
Ge3 -0.00028 -0.00012 0.00021
Ge4 0.00030 0.00075 -0.00077
Ge5 0.00055 -0.00036 0.00103
Ge6 0.00043 0.00148 0.00135
Ge7 -0.00054 -0.00028 -0.00058
Ge8 -0.00018 0.00029 -0.00138
Lu1 -0.00020 -0.00026 0.00039
Lu2 -0.00565 -0.00797 -0.00199
Lu3 -0.00092 0.00008 -0.00008
Lu4 0.00027 -0.00053 -0.00043
Lu5 -0.00002 0.00011 0.00041
Lu6 0.00027 -0.00019 -0.00025
Lu7 0.00012 -0.00036 0.00044
Lu8 0.00019 0.00023 -0.00035
Lu9 0.00215 0.00142 -0.00092
Lu10 -0.00100 -0.00043 0.00027
Lu11 -0.00063 -0.00098 -0.00009
Lu12 0.00062 0.00264 0.00158
Lu13 -0.00029 -0.00040 -0.00010
Lu14 -0.00033 0.00164 0.00045
Lu15 -0.00206 0.00078 -0.00816
Lu16 -0.00106 -0.00033 0.00015
Lu17 -0.00012 -0.00090 -0.00109
Lu18 -0.00074 0.00123 -0.00008
Lu19 0.00092 -0.00024 -0.00042
Lu20 -0.00020 0.00054 -0.00049
Lu21 -0.01821 0.00075 0.00232
Lu22 0.00042 0.00191 -0.00282
Lu23 -0.00053 -0.00016 -0.00058
Lu24 0.00030 -0.00107 -0.00069
Lu25 0.00166 -0.00118 0.00063
Lu26 -0.00254 -0.00675 0.00255
Lu27 -0.00995 0.00877 0.00225
Lu28 -0.00103 -0.00050 0.00001
Lu29 -0.00741 -0.00127 0.00910
Lu30 -0.00063 -0.00067 -0.00078
Lu31 -0.00039 0.00103 0.00011
Lu32 -0.00532 0.00817 -0.00453
Lu33 0.00073 -0.00251 -0.00257
Lu34 0.00127 -0.00082 0.00244
Lu35 -0.00017 -0.00028 -0.00024
Lu36 -0.00299 0.00093 -0.00125
Lu37 -0.00129 -0.00042 0.00443
Lu38 0.00031 0.00152 -0.00044
Lu39 0.00065 0.00002 0.00091
Lu40 0.00026 0.00046 -0.00086
Lu41 -0.00167 0.00122 0.00087
Lu42 -0.00031 0.00082 0.00197
Lu43 0.09077 -0.00255 0.00857
Lu44 -0.00045 -0.00058 0.00015
Lu45 0.00000 -0.00008 0.00027
Lu46 -0.00144 -0.00220 -0.00118
Lu47 0.00004 0.00010 0.00020
Lu48 0.00021 0.00107 -0.00156
Au1 -0.00050 -0.00030 -0.00071
Au2 0.00029 -0.00033 -0.00022
Au3 0.00105 -0.00031 0.00076
Au4 -0.00199 0.00410 0.00184
Au5 -0.03097 -0.00424 -0.01188
Au6 -0.00077 -0.00115 -0.00040
Au7 -0.00104 -0.00110 0.00033
Au8 0.00003 -0.00058 0.00084

Lu43 moved by -0.00373 0.01453 0.00000; energy -847291.923881
Ge1 -0.00039 0.00092 0.00033
Ge2 0.00039 -0.00006 0.00083
Ge3 -0.00026 0.00006 0.00019
Ge4 0.00017 0.00075 -0.00063
Ge5 0.00046 0.00013 0.00084
Ge6 0.00074 0.00288 0.00073
Ge7 -0.00054 -0.00041 -0.00110
Ge8 0.00035 -0.00006 -0.00150
Lu1 -0.00080 -0.00016 0.00017
Lu2 0.00712 0.00780 0.00256
Lu3 -0.00105 0.00009 -0.00121
Lu4 0.00020 -0.00057 -0.00069
Lu5 -0.00054 0.00046 0.00056
Lu6 0.00002 -0.00014 -0.00034
Lu7 -0.00081 -0.00014 0.00029
Lu8 0.00093 0.00034 0.00004
Lu9 0.00009 0.00019 0.00025
Lu10 -0.00064 -0.00128 -0.00006
Lu11 0.00014 -0.00029 0.00102
Lu12 -0.00057 0.00313 0.00113
Lu13 -0.00049 -0.00017 -0.00067
Lu14 -0.00158 0.00212 0.00100
Lu15 0.00056 -0.00138 0.00013
Lu16 -0.00128 -0.00050 -0.00014
Lu17 0.00006 -0.00122 -0.00087
Lu18 -0.00148 0.00111 -0.00035
Lu19 0.00105 -0.00023 0.00020
Lu20 -0.00006 0.00065 -0.00039
Lu21 -0.00803 -0.00018 0.00045
Lu22 -0.00104 0.01340 -0.01119
Lu23 -0.00043 -0.00035 -0.00019
Lu24 -0.00009 0.00028 -0.00008
Lu25 0.00137 -0.00121 0.00017
Lu26 0.00274 0.00687 -0.00221
Lu27 -0.00814 0.00767 0.00038
Lu28 -0.00105 -0.00026 -0.00087
Lu29 -0.00327 -0.00227 0.00504
Lu30 -0.00049 -0.00096 -0.00084
Lu31 0.00044 0.00091 -0.00020
Lu32 -0.00910 0.01658 -0.00754
Lu33 0.00351 0.00513 0.00536
Lu34 0.00047 -0.00094 0.00167
Lu35 -0.00039 -0.00108 0.00171
Lu36 -0.00125 -0.00058 -0.00101
Lu37 -0.00028 -0.00215 0.00382
Lu38 0.00064 0.00093 -0.00012
Lu39 0.00040 0.00042 0.00077
Lu40 0.00021 0.00034 -0.00063
Lu41 -0.00134 0.00145 0.00026
Lu42 0.00125 0.00017 0.00068
Lu43 0.02461 -0.07574 0.00057
Lu44 -0.00031 -0.00071 0.00004
Lu45 -0.00018 0.00017 -0.00042
Lu46 0.00017 -0.00053 0.00004
Lu47 -0.00011 0.00026 -0.00011
Lu48 0.00044 0.00107 -0.00155
Au1 0.00070 0.00072 -0.00088
Au2 -0.00056 -0.00058 -0.00039
Au3 -0.00030 -0.00004 0.00058
Au4 0.00002 0.01557 0.00589
Au5 -0.00308 0.00117 -0.00028
Au6 0.00226 0.00160 -0.00154
Au7 -0.00118 -0.00088 -0.00035
Au8 -0.00045 -0.00029 0.00065

Lu43 moved by 0.00373 -0.01453 0.00000; energy -847291.924017
Ge1 0.00021 0.00114 0.00023
Ge2 0.00026 -0.00024 0.00106
Ge3 -0.00035 -0.00054 -0.00006
Ge4 0.00025 0.00075 -0.00051
Ge5 -0.00006 -0.00025 0.00009
Ge6 0.00048 0.00001 0.00164
Ge7 0.00000 -0.00059 0.00018
Ge8 0.00048 -0.00021 -0.00007
Lu1 -0.00069 -0.00008 -0.00015
Lu2 -0.00626 -0.00955 -0.00155
Lu3 0.00000 -0.00005 0.00082
Lu4 -0.00004 -0.00094 -0.00054
Lu5 0.00130 0.00095 0.00044
Lu6 0.00007 -0.00132 -0.00042
Lu7 0.00077 0.00011 -0.00122
Lu8 0.00034 0.00027 -0.00064
Lu9 0.00209 -0.00003 -0.00004
Lu10 -0.00024 0.00153 0.00101
Lu11 -0.00061 -0.00024 0.00080
Lu12 0.00176 -0.00041 -0.00043
Lu13 -0.00036 -0.00043 -0.00008
Lu14 0.00092 -0.00036 -0.00165
Lu15 -0.00028 0.00150 -0.00006
Lu16 0.00048 -0.00042 -0.00150
Lu17 0.00011 -0.00028 -0.00054
Lu18 -0.00009 -0.00004 0.00048
Lu19 0.00020 -0.00070 -0.00060
Lu20 -0.00087 0.00062 -0.00090
Lu21 0.00935 0.00003 -0.00211
Lu22 0.00046 -0.01365 0.00785
Lu23 -0.00025 -0.00011 0.00072
Lu24 0.00015 0.00077 0.00017
Lu25 0.00128 -0.00055 0.00091
Lu26 -0.00160 -0.00765 0.00207
Lu27 0.00798 -0.00801 0.00119
Lu28 -0.00101 -0.00109 0.00023
Lu29 0.00339 0.00206 -0.00376
Lu30 -0.00048 -0.00099 -0.00047
Lu31 -0.00043 0.00072 -0.00028
Lu32 0.00812 -0.01539 0.00771
Lu33 -0.00210 -0.00393 -0.00527
Lu34 0.00079 -0.00120 0.00197
Lu35 0.00058 -0.00003 -0.00053
Lu36 0.00104 0.00066 0.00009
Lu37 -0.00020 0.00151 -0.00356
Lu38 -0.00033 0.00080 0.00007
Lu39 0.00069 -0.00015 0.00054
Lu40 -0.00037 -0.00079 -0.00019
Lu41 -0.00139 0.00172 0.00059
Lu42 -0.00147 0.00068 -0.00093
Lu43 -0.02453 0.07592 0.00080
Lu44 -0.00053 -0.00044 -0.00044
Lu45 -0.00013 -0.00022 0.00120
Lu46 -0.00107 0.00010 0.00060
Lu47 -0.00039 0.00009 -0.00034
Lu48 0.00058 0.00015 -0.00146
Au1 -0.00100 -0.00145 -0.00028
Au2 -0.00027 0.00051 0.00033
Au3 0.00025 0.00056 0.00044
Au4 0.00189 -0.01589 -0.00646
Au5 0.00304 -0.00126 -0.00187
Au6 -0.00198 -0.00144 0.00287
Au7 0.00007 -0.00143 0.00062
Au8 0.00000 -0.00078 0.00119

Lu43 moved by -0.00452 -0.00573 0.01310; energy -847291.923899
Ge1 0.00004 0.00080 0.00062
Ge2 0.00035 -0.00043 0.00084
Ge3 -0.00037 -0.00034 0.00007
Ge4 0.00002 0.00067 -0.00072
Ge5 -0.00061 -0.00031 0.00065
Ge6 0.00037 0.00048 0.00182
Ge7 -0.00025 -0.00073 -0.00009
Ge8 0.00058 -0.00010 0.00026
Lu1 -0.00063 -0.00032 0.00006
Lu2 -0.00136 -0.00342 -0.00084
Lu3 -0.00099 -0.00001 0.00013
Lu4 0.00025 -0.00037 0.00019
Lu5 0.00050 0.00077 0.00005
Lu6 0.00010 -0.00078 -0.00053
Lu7 -0.00059 0.00007 0.00033
Lu8 0.00105 0.00062 -0.00039
Lu9 0.00267 0.00088 -0.00102
Lu10 -0.00098 -0.00030 0.00046
Lu11 -0.00022 -0.00068 0.00105
Lu12 0.00076 0.00222 0.00068
Lu13 -0.00041 -0.00054 -0.00007
Lu14 -0.00086 0.00150 -0.00033
Lu15 0.00710 -0.00033 0.01725
Lu16 -0.00111 -0.00019 -0.00075
Lu17 0.00015 -0.00066 -0.00082
Lu18 -0.00090 0.00201 0.00002
Lu19 0.00070 -0.00036 -0.00033
Lu20 -0.00054 0.00047 -0.00065
Lu21 -0.00843 0.00035 0.00151
Lu22 0.00013 -0.01337 0.00903
Lu23 -0.00018 0.00005 0.00037
Lu24 -0.00296 0.00042 -0.00115
Lu25 0.00150 -0.00082 0.00083
Lu26 -0.00354 -0.00814 0.00250
Lu27 -0.00125 -0.00127 -0.00010
Lu28 -0.00074 -0.00066 0.00060
Lu29 -0.01025 -0.00036 0.01199
Lu30 -0.00065 -0.00080 -0.00056
Lu31 -0.00051 0.00095 0.00047
Lu32 0.00448 -0.00745 0.00359
Lu33 0.00180 0.00153 0.00247
Lu34 0.00060 -0.00076 0.00163
Lu35 0.00076 0.00015 -0.00216
Lu36 0.00060 -0.00019 -0.00001
Lu37 -0.00345 0.00085 0.01463
Lu38 -0.00032 0.00066 -0.00033
Lu39 0.00095 0.00015 0.00054
Lu40 -0.00006 -0.00030 -0.00069
Lu41 -0.00209 0.00146 0.00106
Lu42 -0.00038 0.00094 0.00005
Lu43 0.01972 0.02684 -0.07025
Lu44 -0.00073 -0.00041 -0.00025
Lu45 -0.00018 0.00049 0.00068
Lu46 0.00010 0.00031 0.00013
Lu47 -0.00045 0.00028 -0.00041
Lu48 0.00022 0.00098 -0.00164
Au1 -0.00057 -0.00078 -0.00074
Au2 -0.00019 -0.00010 0.00008
Au3 0.00035 0.00053 0.00037
Au4 0.00062 0.00194 0.00525
Au5 0.00056 0.00135 -0.00143
Au6 -0.00051 -0.00242 0.00154
Au7 -0.00026 -0.00235 0.00149
Au8 0.00045 -0.00070 0.00097

Lu43 moved by 0.00452 0.00573 -0.01310; energy -847291.924023
Ge1 -0.00022 0.00127 -0.00006
Ge2 0.00030 0.00012 0.00105
Ge3 -0.00024 -0.00015 0.00007
Ge4 0.00040 0.00083 -0.00043
Ge5 0.00098 0.00019 0.00030
Ge6 0.00085 0.00240 0.00053
Ge7 -0.00029 -0.00027 -0.00084
Ge8 0.00025 -0.00015 -0.00184
Lu1 -0.00085 0.00008 -0.00005
Lu2 0.00240 0.00184 0.00189
Lu3 -0.00005 0.00006 -0.00049
Lu4 -0.00008 -0.00111 -0.00141
Lu5 0.00027 0.00065 0.00093
Lu6 -0.00001 -0.00067 -0.00022
Lu7 0.00055 -0.00007 -0.00120
Lu8 0.00022 -0.00002 -0.00020
Lu9 -0.00047 -0.00069 0.00123
Lu10 0.00010 0.00052 0.00049
Lu11 -0.00022 0.00015 0.00077
Lu12 0.00043 0.00047 -0.00002
Lu13 -0.00044 -0.00007 -0.00068
Lu14 0.00017 0.00027 -0.00031
Lu15 -0.00706 0.00040 -0.01766
Lu16 0.00035 -0.00071 -0.00095
Lu17 0.00001 -0.00084 -0.00061
Lu18 -0.00064 -0.00088 0.00011
Lu19 0.00054 -0.00058 -0.00005
Lu20 -0.00038 0.00079 -0.00064
Lu21 0.00971 -0.00038 -0.00317
Lu22 -0.00069 0.01308 -0.01239
Lu23 -0.00051 -0.00052 0.00016
Lu24 0.00299 0.00064 0.00117
Lu25 0.00116 -0.00093 0.00023
Lu26 0.00473 0.00746 -0.00263
Lu27 0.00068 0.00116 0.00164
Lu28 -0.00132 -0.00069 -0.00124
Lu29 0.01076 0.00009 -0.01119
Lu30 -0.00033 -0.00115 -0.00075
Lu31 0.00053 0.00069 -0.00096
Lu32 -0.00534 0.00826 -0.00312
Lu33 -0.00054 -0.00053 -0.00260
Lu34 0.00065 -0.00138 0.00201
Lu35 -0.00059 -0.00129 0.00337
Lu36 -0.00081 0.00026 -0.00091
Lu37 0.00274 -0.00138 -0.01382
Lu38 0.00063 0.00108 0.00026
Lu39 0.00014 0.00011 0.00077
Lu40 -0.00008 -0.00015 -0.00014
Lu41 -0.00066 0.00172 -0.00022
Lu42 0.00016 -0.00009 -0.00031
Lu43 -0.01926 -0.02745 0.07128
Lu44 -0.00012 -0.00073 -0.00015
Lu45 -0.00012 -0.00053 0.00013
Lu46 -0.00098 -0.00072 0.00052
Lu47 -0.00004 0.00007 -0.00004
Lu48 0.00078 0.00024 -0.00136
Au1 0.00027 0.00003 -0.00040
Au2 -0.00064 0.00004 -0.00015
Au3 -0.00041 -0.00001 0.00065
Au4 0.00110 -0.00128 -0.00493
Au5 -0.00058 -0.00145 -0.00075
Au6 0.00088 0.00229 -0.00038
Au7 -0.00085 0.00002 -0.00121
Au8 -0.00089 -0.00039 0.00090

Lu44 moved by 0.01500 0.00000 0.00000; energy -847291.924018
Ge1 0.00088 0.00139 -0.00037
Ge2 0.02182 -0.00241 0.01553
Ge3 0.00103 0.00000 0.00120
Ge4 0.00275 -0.00167 0.00146
Ge5 0.00026 0.00100 0.00122
Ge6 0.00074 0.00152 0.00134
Ge7 -0.00007 -0.00072 -0.00035
Ge8 0.00019 -0.00014 -0.00078
Lu1 -0.00188 0.00427 -0.00057
Lu2 0.00047 -0.00127 0.00074
Lu3 -0.00022 0.00020 -0.00070
Lu4 0.00007 -0.00073 0.00007
Lu5 0.00044 0.00060 0.00056
Lu6 -0.00040 -0.00093 -0.00047
Lu7 0.01517 0.00314 -0.01319
Lu8 -0.00025 -0.00003 -0.00002
Lu9 0.00161 0.00004 -0.00027
Lu10 -0.00057 -0.00061 0.00108
Lu11 0.00162 -0.00099 0.00174
Lu12 -0.00002 0.00108 0.00207
Lu13 0.00042 0.00020 -0.00023
Lu14 -0.00021 0.00046 -0.00006
Lu15 0.00025 0.00026 0.00024
Lu16 -0.00133 0.00048 -0.00023
Lu17 0.00256 -0.00048 0.00105
Lu18 -0.00099 0.00105 0.00006
Lu19 0.00055 -0.00029 -0.00095
Lu20 -0.00060 0.00036 -0.00061
Lu21 0.00100 0.00004 -0.00075
Lu22 -0.00021 -0.00016 -0.00224
Lu23 0.02295 -0.00365 -0.00883
Lu24 0.00022 -0.00005 -0.00035
Lu25 0.00573 0.00098 -0.00056
Lu26 0.00042 -0.00064 0.00010
Lu27 0.00002 0.00000 0.00081
Lu28 0.00231 -0.00349 0.00019
Lu29 0.00090 0.00082 0.00018
Lu30 0.00069 -0.00616 -0.00056
Lu31 -0.00143 0.00117 -0.00065
Lu32 -0.00014 0.00061 -0.00004
Lu33 0.00121 0.00058 0.00013
Lu34 0.00788 0.00396 0.00882
Lu35 0.00036 -0.00116 0.00062
Lu36 -0.00062 -0.00012 -0.00038
Lu37 -0.00127 0.00018 0.00030
Lu38 -0.00004 0.00105 -0.00090
Lu39 0.00087 0.00085 0.00009
Lu40 -0.00006 -0.00039 -0.00028
Lu41 -0.00159 0.00180 0.00131
Lu42 -0.00067 0.00079 -0.00009
Lu43 0.00007 -0.00029 0.00009
Lu44 -0.08109 0.00690 -0.00354
Lu45 -0.00016 0.00034 -0.00001
Lu46 0.00018 -0.00052 -0.00018
Lu47 -0.00036 -0.00016 -0.00027
Lu48 -0.00136 -0.00331 0.00061
Au1 -0.00032 -0.00064 -0.00062
Au2 -0.00038 0.00028 0.00005
Au3 0.00035 0.00050 0.00038
Au4 0.00174 0.00069 -0.00118
Au5 0.00017 0.00000 -0.00075
Au6 0.00033 -0.00018 -0.00024
Au7 -0.00021 -0.00037 -0.00031
Au8 -0.00179 -0.00607 -0.00050

Lu44 moved by -0.01500 0.00000 0.00000; energy -847291.923863
Ge1 -0.00106 0.00067 0.00094
Ge2 -0.02230 0.00222 -0.01459
Ge3 -0.00167 -0.00049 -0.00108
Ge4 -0.00208 0.00302 -0.00244
Ge5 0.00013 -0.00111 -0.00025
Ge6 0.00048 0.00135 0.00102
Ge7 -0.00047 -0.00028 -0.00056
Ge8 0.00065 -0.00014 -0.00078
Lu1 0.00037 -0.00464 0.00056
Lu2 0.00059 -0.00028 0.00033
Lu3 -0.00082 -0.00015 0.00036
Lu4 0.00011 -0.00077 -0.00130
Lu5 0.00033 0.00083 0.00043
Lu6 0.00045 -0.00056 -0.00030
Lu7 -0.01571 -0.00332 0.01271
Lu8 0.00151 0.00062 -0.00056
Lu9 0.00055 0.00012 0.00051
Lu10 -0.00032 0.00087 -0.00013
Lu11 -0.00204 0.00045 0.00008
Lu12 0.00120 0.00159 -0.00139
Lu13 -0.00128 -0.00081 -0.00054
Lu14 -0.00047 0.00135 -0.00069
Lu15 0.00001 -0.00016 -0.00038
Lu16 0.00058 -0.00133 -0.00130
Lu17 -0.00244 -0.00103 -0.00244
Lu18 -0.00055 0.00005 0.00007
Lu19 0.00068 -0.00065 0.00056
Lu20 -0.00033 0.00092 -0.00068
Lu21 0.00040 -0.00010 -0.00089
Lu22 -0.00043 0.00032 -0.00137
Lu23 -0.02294 0.00302 0.00906
Lu24 -0.00012 0.00115 0.00042
Lu25 -0.00289 -0.00257 0.00156
Lu26 0.00063 -0.00026 -0.00019
Lu27 -0.00054 -0.00014 0.00070
Lu28 -0.00450 0.00228 -0.00084
Lu29 -0.00075 -0.00104 0.00104
Lu30 -0.00174 0.00429 -0.00078
Lu31 0.00142 0.00044 0.00015
Lu32 -0.00061 0.00010 0.00054
Lu33 0.00004 0.00048 -0.00018
Lu34 -0.00646 -0.00591 -0.00497
Lu35 -0.00016 0.00007 0.00051
Lu36 0.00042 0.00020 -0.00053
Lu37 0.00077 -0.00077 -0.00006
Lu38 0.00034 0.00069 0.00084
Lu39 0.00023 -0.00059 0.00123
Lu40 -0.00007 -0.00007 -0.00051
Lu41 -0.00114 0.00138 -0.00048
Lu42 0.00045 0.00006 -0.00016
Lu43 0.00001 -0.00053 0.00066
Lu44 0.08070 -0.00799 0.00375
Lu45 -0.00014 -0.00036 0.00082
Lu46 -0.00106 0.00011 0.00083
Lu47 -0.00013 0.00052 -0.00017
Lu48 0.00243 0.00451 -0.00352
Au1 0.00002 -0.00009 -0.00052
Au2 -0.00044 -0.00034 -0.00010
Au3 -0.00038 0.00002 0.00063
Au4 0.00000 0.00000 0.00149
Au5 -0.00013 -0.00008 -0.00135
Au6 0.00008 0.00005 0.00139
Au7 -0.00090 -0.00196 0.00058
Au8 0.00146 0.00475 0.00229

Lu44 moved by -0.00373 0.01453 0.00000; energy -847291.923728
Ge1 0.00041 0.00081 0.00039
Ge2 -0.00685 0.00079 -0.00424
Ge3 -0.00046 0.00010 -0.00050
Ge4 0.00070 0.00403 -0.00058
Ge5 0.00008 0.00201 0.00204
Ge6 0.00081 0.00131 0.00175
Ge7 0.00017 -0.00010 -0.00057
Ge8 0.00107 -0.00088 -0.00064
Lu1 -0.00271 -0.00098 0.00076
Lu2 0.00059 -0.00060 0.00077
Lu3 -0.00069 0.00007 -0.00017
Lu4 0.00058 -0.00047 -0.00151
Lu5 -0.00020 0.00098 0.00066
Lu6 -0.00025 -0.00016 -0.00058
Lu7 -0.00138 -0.00157 -0.00023
Lu8 0.00121 0.00021 -0.00070
Lu9 0.00111 0.00055 0.00072
Lu10 -0.00102 -0.00024 0.00028
Lu11 -0.00033 -0.00039 0.00181
Lu12 0.00034 0.00137 0.00100
Lu13 -0.00087 -0.00015 -0.00105
Lu14 0.00016 0.00419 -0.00892
Lu15 -0.00081 -0.00025 0.00079
Lu16 -0.00033 0.00432 0.00336
Lu17 0.00051 -0.00066 -0.00129
Lu18 -0.00052 0.00041 0.00013
Lu19 0.00042 -0.00061 -0.00010
Lu20 -0.00028 0.00077 -0.00080
Lu21 0.00054 0.00023 -0.00184
Lu22 -0.00022 0.00058 -0.00220
Lu23 -0.01423 0.00089 0.00636
Lu24 0.00021 0.00056 0.00024
Lu25 0.00522 0.00536 -0.00162
Lu26 0.00054 -0.00034 0.00036
Lu27 -0.00040 0.00001 0.00097
Lu28 -0.00365 0.00225 -0.00150
Lu29 0.00108 0.00080 0.00389
Lu30 -0.00286 0.01959 0.00050
Lu31 0.00254 0.00090 0.00248
Lu32 -0.00061 0.00005 0.00035
Lu33 0.00088 0.00060 0.00026
Lu34 0.00465 -0.00215 0.00565
Lu35 -0.00096 0.00116 0.00050
Lu36 -0.00053 0.00070 -0.00026
Lu37 0.00114 -0.00039 -0.00023
Lu38 -0.00002 0.00109 0.00027
Lu39 -0.00003 0.00087 -0.00017
Lu40 0.00058 0.00016 -0.00087
Lu41 -0.00301 0.00122 -0.00170
Lu42 0.00060 0.00030 0.00015
Lu43 0.00004 -0.00058 0.00057
Lu44 0.02684 -0.09845 -0.00998
Lu45 -0.00009 -0.00027 0.00036
Lu46 0.00038 0.00008 0.00160
Lu47 -0.00082 0.00020 0.00013
Lu48 -0.00387 0.00744 -0.01052
Au1 -0.00002 -0.00022 -0.00039
Au2 -0.00026 -0.00005 0.00006
Au3 0.00091 0.00030 0.00098
Au4 0.00063 0.00010 0.00003
Au5 0.00004 -0.00007 -0.00106
Au6 -0.00041 0.00002 0.00143
Au7 -0.00027 -0.00052 0.00049
Au8 -0.00605 0.04267 0.01215

Lu44 moved by 0.00373 -0.01453 0.00000; energy -847291.923861
Ge1 -0.00060 0.00125 0.00019
Ge2 0.00758 -0.00113 0.00614
Ge3 -0.00013 -0.00058 0.00064
Ge4 -0.00011 -0.00262 -0.00053
Ge5 0.00032 -0.00210 -0.00108
Ge6 0.00040 0.00154 0.00061
Ge7 -0.00070 -0.00090 -0.00035
Ge8 -0.00022 0.00061 -0.00092
Lu1 0.00113 0.00066 -0.00080
Lu2 0.00046 -0.00095 0.00031
Lu3 -0.00034 -0.00001 -0.00017
Lu4 -0.00042 -0.00101 0.00028
Lu5 0.00096 0.00045 0.00034
Lu6 0.00036 -0.00129 -0.00018
Lu7 0.00145 0.00156 -0.00068
Lu8 0.00004 0.00039 0.00012
Lu9 0.00106 -0.00041 -0.00048
Lu10 0.00015 0.00051 0.00067
Lu11 -0.00012 -0.00015 0.00002
Lu12 0.00084 0.00132 -0.00035
Lu13 0.00003 -0.00043 0.00032
Lu14 -0.00087 -0.00244 0.00827
Lu15 0.00106 0.00036 -0.00090
Lu16 -0.00048 -0.00523 -0.00514
Lu17 -0.00036 -0.00085 -0.00009
Lu18 -0.00103 0.00070 0.00000
Lu19 0.00083 -0.00033 -0.00029
Lu20 -0.00064 0.00051 -0.00049
Lu21 0.00086 -0.00027 0.00022
Lu22 -0.00043 -0.00043 -0.00142
Lu23 0.01366 -0.00118 -0.00588
Lu24 -0.00013 0.00053 -0.00017
Lu25 -0.00237 -0.00690 0.00261
Lu26 0.00050 -0.00057 -0.00047
Lu27 -0.00012 -0.00015 0.00053
Lu28 0.00138 -0.00357 0.00082
Lu29 -0.00090 -0.00106 -0.00257
Lu30 0.00200 -0.02238 -0.00172
Lu31 -0.00244 0.00073 -0.00287
Lu32 -0.00015 0.00067 0.00015
Lu33 0.00038 0.00045 -0.00033
Lu34 -0.00349 0.00000 -0.00207
Lu35 0.00110 -0.00225 0.00064
Lu36 0.00033 -0.00062 -0.00065
Lu37 -0.00167 -0.00020 0.00049
Lu38 0.00032 0.00066 -0.00033
Lu39 0.00113 -0.00064 0.00149
Lu40 -0.00071 -0.00063 0.00007
Lu41 0.00021 0.00203 0.00241
Lu42 -0.00082 0.00056 -0.00037
Lu43 0.00005 -0.00025 0.00019
Lu44 -0.02772 0.09489 0.00925
Lu45 -0.00021 0.00024 0.00045
Lu46 -0.00123 -0.00048 -0.00094
Lu47 0.00033 0.00012 -0.00058
Lu48 0.00482 -0.00608 0.00732
Au1 -0.00027 -0.00053 -0.00076
Au2 -0.00057 0.00000 -0.00011
Au3 -0.00093 0.00021 0.00003
Au4 0.00109 0.00058 0.00027
Au5 0.00000 -0.00001 -0.00105
Au6 0.00082 -0.00014 -0.00027
Au7 -0.00084 -0.00180 -0.00021
Au8 0.00540 -0.04094 -0.00964

Lu44 moved by -0.00452 -0.00573 0.01310; energy -847291.923932
Ge1 -0.00105 0.00057 0.00132
Ge2 0.00477 -0.00166 0.00466
Ge3 -0.00053 -0.00119 -0.00025
Ge4 -0.00187 0.00035 0.00183
Ge5 0.00022 0.00000 0.00032
Ge6 0.00062 0.00124 0.00113
Ge7 -0.00057 -0.00048 -0.00010
Ge8 0.00074 -0.00018 -0.00095
Lu1 -0.00045 0.00088 -0.00050
Lu2 0.00055 -0.00068 0.00017
Lu3 -0.00088 0.00000 -0.00010
Lu4 -0.00019 -0.00102 -0.00110
Lu5 0.00072 0.00028 0.00007
Lu6 0.00007 -0.00089 -0.00011
Lu7 -0.01193 -0.00160 0.00936
Lu8 0.00074 0.00029 -0.00046
Lu9 0.00103 0.00002 0.00005
Lu10 0.00027 0.00066 0.00024
Lu11 -0.00071 -0.00047 -0.00013
Lu12 0.00286 0.00275 -0.00399
Lu13 0.00033 -0.00054 0.00046
Lu14 -0.00228 -0.00471 0.01501
Lu15 0.00026 -0.00013 -0.00045
Lu16 -0.00142 0.00641 0.01598
Lu17 -0.00164 -0.00127 0.00005
Lu18 -0.00024 0.00022 -0.00007
Lu19 0.00060 -0.00039 -0.00017
Lu20 -0.00087 0.00077 -0.00055
Lu21 0.00062 0.00012 -0.00059
Lu22 -0.00034 -0.00012 -0.00111
Lu23 -0.01235 0.00430 0.00291
Lu24 -0.00072 0.00017 0.00014
Lu25 -0.00351 -0.00759 0.00375
Lu26 0.00063 -0.00007 -0.00046
Lu27 -0.00082 -0.00026 0.00148
Lu28 -0.00218 -0.00057 -0.00065
Lu29 0.00027 -0.00403 -0.00136
Lu30 0.00114 -0.01267 0.00002
Lu31 0.00135 0.00174 -0.00077
Lu32 -0.00046 0.00015 0.00040
Lu33 0.00003 0.00023 -0.00020
Lu34 0.00561 0.00264 0.00607
Lu35 -0.00105 0.00021 0.00131
Lu36 0.00029 0.00033 -0.00067
Lu37 0.00055 -0.00111 0.00006
Lu38 0.00004 0.00085 0.00004
Lu39 0.00129 -0.00086 0.00133
Lu40 -0.00035 -0.00010 -0.00023
Lu41 -0.00062 0.00293 -0.00110
Lu42 0.00048 0.00093 -0.00016
Lu43 -0.00028 -0.00025 0.00033
Lu44 0.01806 0.02523 -0.06722
Lu45 -0.00004 -0.00012 0.00077
Lu46 0.00064 0.00010 0.00162
Lu47 -0.00030 0.00032 0.00009
Lu48 0.00572 -0.00901 0.01028
Au1 -0.00025 0.00012 -0.00028
Au2 -0.00056 -0.00029 0.00014
Au3 -0.00044 0.00012 0.00021
Au4 -0.00123 -0.00012 0.00193
Au5 0.00008 -0.00027 -0.00094
Au6 -0.00007 -0.00010 0.00106
Au7 -0.00097 -0.00175 0.00005
Au8 0.00058 -0.00042 0.00006

Lu44 moved by 0.00452 0.00573 -0.01310; energy -847291.924052
Ge1 0.00088 0.00150 -0.00077
Ge2 -0.00404 0.00134 -0.00264
Ge3 -0.00006 0.00071 0.00038
Ge4 0.00230 0.00115 -0.00297
Ge5 0.00018 -0.00009 0.00063
Ge6 0.00060 0.00162 0.00124
Ge7 0.00004 -0.00051 -0.00080
Ge8 0.00010 -0.00010 -0.00060
Lu1 -0.00108 -0.00117 0.00053
Lu2 0.00051 -0.00085 0.00089
Lu3 -0.00018 0.00005 -0.00024
Lu4 0.00036 -0.00046 -0.00013
Lu5 0.00005 0.00114 0.00092
Lu6 0.00001 -0.00057 -0.00066
Lu7 0.01147 0.00150 -0.01009
Lu8 0.00050 0.00029 -0.00015
Lu9 0.00116 0.00011 0.00021
Lu10 -0.00113 -0.00037 0.00069
Lu11 0.00025 -0.00006 0.00196
Lu12 -0.00172 -0.00008 0.00473
Lu13 -0.00118 -0.00004 -0.00121
Lu14 0.00164 0.00613 -0.01509
Lu15 0.00001 0.00025 0.00032
Lu16 0.00060 -0.00750 -0.01795
Lu17 0.00180 -0.00022 -0.00143
Lu18 -0.00131 0.00087 0.00021
Lu19 0.00066 -0.00057 -0.00021
Lu20 -0.00004 0.00050 -0.00073
Lu21 0.00078 -0.00016 -0.00101
Lu22 -0.00030 0.00028 -0.00252
Lu23 0.01182 -0.00486 -0.00233
Lu24 0.00080 0.00092 -0.00007
Lu25 0.00635 0.00611 -0.00273
Lu26 0.00042 -0.00083 0.00037
Lu27 0.00032 0.00010 0.00003
Lu28 0.00012 -0.00079 0.00002
Lu29 -0.00011 0.00382 0.00257
Lu30 -0.00210 0.01069 -0.00137
Lu31 -0.00137 -0.00018 0.00033
Lu32 -0.00030 0.00058 0.00010
Lu33 0.00124 0.00084 0.00013
Lu34 -0.00441 -0.00480 -0.00256
Lu35 0.00124 -0.00132 -0.00018
Lu36 -0.00049 -0.00025 -0.00025
Lu37 -0.00105 0.00052 0.00020
Lu38 0.00026 0.00089 -0.00011
Lu39 -0.00020 0.00110 -0.00003
Lu40 0.00022 -0.00037 -0.00057
Lu41 -0.00214 0.00032 0.00189
Lu42 -0.00069 -0.00005 -0.00005
Lu43 0.00036 -0.00056 0.00044
Lu44 -0.01868 -0.02608 0.06696
Lu45 -0.00026 0.00010 0.00005
Lu46 -0.00149 -0.00050 -0.00097
Lu47 -0.00019 0.00002 -0.00052
Lu48 -0.00487 0.01056 -0.01368
Au1 -0.00004 -0.00085 -0.00087
Au2 -0.00027 0.00024 -0.00020
Au3 0.00041 0.00039 0.00079
Au4 0.00293 0.00081 -0.00164
Au5 -0.00003 0.00018 -0.00116
Au6 0.00048 -0.00003 0.00008
Au7 -0.00013 -0.00059 0.00020
Au8 -0.00097 -0.00081 0.00167

Lu45 moved by 0.01500 0.00000 0.00000; energy -847291.924016
Ge1 0.00336 -0.00037 0.00277
Ge2 0.00025 -0.00012 0.00102
Ge3 -0.00019 -0.00021 -0.00005
Ge4 -0.00004 0.00152 -0.00111
Ge5 0.00020 -0.00012 -0.00005
Ge6 0.00218 0.00654 0.00817
Ge7 0.00074 -0.00173 -0.00092
Ge8 0.00033 -0.00005 -0.00086
Lu1 -0.00095 -0.00025 -0.00033
Lu2 0.00118 -0.00089 -0.00004
Lu3 -0.00113 -0.00025 -0.00068
Lu4 0.00002 -0.00046 -0.00100
Lu5 0.00093 0.00019 0.00079
Lu6 0.00016 -0.00037 0.00010
Lu7 0.00010 0.00019 0.00002
Lu8 0.00204 -0.00220 -0.00266
Lu9 0.00211 0.00067 0.00149
Lu10 0.00056 0.00080 0.00299
Lu11 -0.00028 -0.00032 0.00126
Lu12 0.01105 0.00291 -0.00686
Lu13 0.00447 -0.00147 0.00818
Lu14 0.00110 -0.00017 -0.00298
Lu15 0.00047 0.00039 0.00037
Lu16 -0.00047 -0.00062 -0.00108
Lu17 -0.00031 -0.00113 -0.00038
Lu18 0.01341 -0.00311 0.00490
Lu19 0.01889 -0.00371 -0.00753
Lu20 -0.00069 0.00067 -0.00107
Lu21 0.00121 -0.00033 -0.00011
Lu22 -0.00196 0.00118 -0.00151
Lu23 0.00025 0.00006 -0.00051
Lu24 0.00003 0.00092 0.00011
Lu25 0.00072 -0.00068 0.00052
Lu26 0.00267 -0.00035 -0.00277
Lu27 0.00156 -0.00395 0.00256
Lu28 -0.00066 -0.00056 -0.00047
Lu29 0.00010 -0.00048 0.00084
Lu30 -0.00043 -0.00118 -0.00003
Lu31 0.00109 -0.00006 -0.00036
Lu32 -0.00059 -0.00032 -0.00063
Lu33 0.00115 0.00157 -0.00060
Lu34 0.00075 -0.00089 0.00144
Lu35 -0.00065 -0.00095 0.00043
Lu36 -0.00135 0.00206 0.00095
Lu37 -0.00009 -0.00061 0.00015
Lu38 -0.00003 0.00032 -0.00017
Lu39 0.00102 -0.00040 0.00513
Lu40 -0.00080 -0.00179 -0.00269
Lu41 -0.00124 0.00142 0.00053
Lu42 0.00013 0.00124 -0.00114
Lu43 -0.00011 -0.00046 0.00026
Lu44 -0.00043 -0.00052 -0.00005
Lu45 -0.07273 -0.00958 -0.01291
Lu46 -0.00230 0.00231 -0.00074
Lu47 -0.00064 0.00001 -0.00060
Lu48 0.00120 0.00086 -0.00110
Au1 0.00071 -0.00003 -0.00017
Au2 0.01154 0.01800 0.00828
Au3 0.00025 0.00070 0.00034
Au4 0.00142 -0.00080 0.00016
Au5 0.00025 -0.00131 -0.00047
Au6 -0.00081 0.00013 -0.00002
Au7 -0.00038 -0.00139 0.00014
Au8 -0.00038 -0.00046 0.00073

Lu45 moved by -0.01500 0.00000 0.00000; energy -847291.923994
Ge1 -0.00355 0.00246 -0.00220
Ge2 0.00040 -0.00018 0.00087
Ge3 -0.00041 -0.00028 0.00019
Ge4 0.00045 -0.00004 -0.00004
Ge5 0.00020 0.00000 0.00098
Ge6 -0.00092 -0.00372 -0.00586
Ge7 -0.00130 0.00071 -0.00001
Ge8 0.00051 -0.00022 -0.00070
Lu1 -0.00053 0.00000 0.00036
Lu2 -0.00010 -0.00067 0.00110
Lu3 0.00015 0.00032 0.00034
Lu4 0.00015 -0.00103 -0.00023
Lu5 -0.00016 0.00122 0.00021
Lu6 -0.00009 -0.00109 -0.00086
Lu7 -0.00014 -0.00018 -0.00090
Lu8 -0.00074 0.00284 0.00200
Lu9 0.00004 -0.00048 -0.00125
Lu10 -0.00146 -0.00056 -0.00203
Lu11 -0.00016 -0.00022 0.00056
Lu12 -0.01021 -0.00028 0.00776
Lu13 -0.00523 0.00084 -0.00876
Lu14 -0.00176 0.00195 0.00233
Lu15 -0.00021 -0.00027 -0.00048
Lu16 -0.00027 -0.00027 -0.00060
Lu17 0.00048 -0.00036 -0.00104
Lu18 -0.01551 0.00433 -0.00500
Lu19 -0.01696 0.00275 0.00708
Lu20 -0.00023 0.00060 -0.00022
Lu21 0.00020 0.00028 -0.00151
Lu22 0.00137 -0.00105 -0.00214
Lu23 -0.00095 -0.00051 0.00103
Lu24 0.00004 0.00016 -0.00004
Lu25 0.00193 -0.00109 0.00054
Lu26 -0.00161 -0.00056 0.00266
Lu27 -0.00201 0.00378 -0.00101
Lu28 -0.00141 -0.00080 -0.00019
Lu29 0.00006 0.00024 0.00039
Lu30 -0.00056 -0.00079 -0.00128
Lu31 -0.00106 0.00168 -0.00012
Lu32 -0.00015 0.00107 0.00114
Lu33 0.00015 -0.00044 0.00053
Lu34 0.00052 -0.00126 0.00221
Lu35 0.00084 -0.00015 0.00073
Lu36 0.00116 -0.00201 -0.00189
Lu37 -0.00043 0.00003 0.00009
Lu38 0.00035 0.00143 0.00011
Lu39 0.00012 0.00068 -0.00381
Lu40 0.00069 0.00132 0.00187
Lu41 -0.00149 0.00175 0.00032
Lu42 -0.00035 -0.00040 0.00092
Lu43 0.00020 -0.00032 0.00049
Lu44 -0.00041 -0.00063 -0.00035
Lu45 0.07195 0.00868 0.01340
Lu46 0.00140 -0.00266 0.00137
Lu47 0.00014 0.00035 0.00013
Lu48 -0.00020 0.00035 -0.00188
Au1 -0.00109 -0.00070 -0.00099
Au2 -0.01209 -0.01730 -0.00797
Au3 -0.00027 -0.00019 0.00069
Au4 0.00031 0.00148 0.00014
Au5 -0.00022 0.00124 -0.00164
Au6 0.00123 -0.00028 0.00119
Au7 -0.00072 -0.00094 0.00013
Au8 -0.00006 -0.00063 0.00112

Lu45 moved by -0.00373 0.01453 0.00000; energy -847291.924003
Ge1 -0.00206 0.00407 0.00089
Ge2 -0.00021 0.00010 0.00107
Ge3 -0.00048 -0.00018 0.00010
Ge4 0.00090 0.00057 -0.00121
Ge5 -0.00010 -0.00017 0.00001
Ge6 0.00446 0.00121 0.00625
Ge7 -0.00109 -0.00039 0.00023
Ge8 0.00045 0.00005 -0.00079
Lu1 -0.00060 -0.00026 -0.00011
Lu2 0.00070 -0.00086 0.00016
Lu3 0.00010 0.00016 0.00019
Lu4 0.00006 -0.00077 -0.00044
Lu5 0.00012 0.00114 0.00024
Lu6 0.00013 -0.00066 0.00035
Lu7 -0.00067 -0.00018 -0.00129
Lu8 -0.00220 0.00046 -0.00215
Lu9 0.00359 -0.00022 0.00167
Lu10 -0.00096 -0.00011 0.00048
Lu11 -0.00006 0.00001 0.00059
Lu12 0.00039 0.00134 0.00021
Lu13 -0.00237 -0.00211 -0.00259
Lu14 0.00002 0.00017 0.00475
Lu15 -0.00013 -0.00031 -0.00051
Lu16 -0.00053 -0.00029 -0.00068
Lu17 0.00052 -0.00132 -0.00042
Lu18 -0.00315 0.00268 -0.00318
Lu19 -0.00252 -0.00059 0.00204
Lu20 -0.00028 0.00073 -0.00032
Lu21 0.00037 0.00069 -0.00058
Lu22 0.00165 -0.00085 -0.00183
Lu23 -0.00040 0.00009 -0.00051
Lu24 0.00016 0.00090 0.00002
Lu25 0.00120 -0.00102 0.00079
Lu26 -0.00418 0.01249 0.00416
Lu27 -0.00806 0.01576 -0.00577
Lu28 -0.00088 -0.00063 -0.00004
Lu29 0.00065 0.00001 0.00026
Lu30 -0.00036 -0.00099 -0.00043
Lu31 -0.00088 0.00127 -0.00018
Lu32 -0.00145 -0.00004 -0.00066
Lu33 0.00009 0.01144 -0.00512
Lu34 0.00065 -0.00102 0.00173
Lu35 0.00073 0.00054 0.00296
Lu36 -0.00013 0.00092 0.00085
Lu37 -0.00027 -0.00106 -0.00008
Lu38 0.00032 0.00130 0.00013
Lu39 -0.00148 0.00202 -0.00225
Lu40 -0.00255 0.00349 0.00797
Lu41 -0.00122 0.00151 0.00003
Lu42 0.00010 0.00020 -0.00027
Lu43 0.00015 -0.00015 0.00109
Lu44 -0.00007 -0.00076 -0.00032
Lu45 0.00869 -0.06831 -0.01456
Lu46 0.00198 -0.00283 0.00115
Lu47 0.00008 -0.00017 -0.00019
Lu48 0.00085 0.00088 -0.00211
Au1 -0.00114 -0.00018 -0.00015
Au2 0.01201 0.01820 0.00733
Au3 0.00050 0.00071 0.00044
Au4 -0.00050 0.00134 -0.00019
Au5 -0.00005 0.00258 -0.00083
Au6 -0.00006 -0.00088 0.00063
Au7 -0.00037 -0.00123 0.00008
Au8 -0.00017 -0.00049 0.00094

Lu45 moved by 0.00373 -0.01453 0.00000; energy -847291.924070
Ge1 0.00190 -0.00202 -0.00030
Ge2 0.00086 -0.00041 0.00082
Ge3 -0.00013 -0.00031 0.00004
Ge4 -0.00048 0.00093 0.00006
Ge5 0.00049 0.00005 0.00093
Ge6 -0.00327 0.00169 -0.00387
Ge7 0.00054 -0.00060 -0.00115
Ge8 0.00038 -0.00033 -0.00078
Lu1 -0.00090 0.00002 0.00013
Lu2 0.00034 -0.00070 0.00092
Lu3 -0.00112 -0.00009 -0.00054
Lu4 0.00011 -0.00072 -0.00078
Lu5 0.00064 0.00029 0.00076
Lu6 -0.00004 -0.00080 -0.00110
Lu7 0.00063 0.00018 0.00042
Lu8 0.00346 0.00023 0.00147
Lu9 -0.00144 0.00037 -0.00147
Lu10 0.00009 0.00037 0.00049
Lu11 -0.00040 -0.00055 0.00122
Lu12 0.00087 0.00140 0.00043
Lu13 0.00149 0.00153 0.00178
Lu14 -0.00069 0.00161 -0.00537
Lu15 0.00039 0.00042 0.00041
Lu16 -0.00021 -0.00061 -0.00101
Lu17 -0.00035 -0.00018 -0.00100
Lu18 0.00161 -0.00158 0.00329
Lu19 0.00364 -0.00029 -0.00236
Lu20 -0.00064 0.00054 -0.00097
Lu21 0.00104 -0.00074 -0.00104
Lu22 -0.00223 0.00099 -0.00183
Lu23 -0.00030 -0.00055 0.00103
Lu24 -0.00009 0.00019 0.00007
Lu25 0.00144 -0.00073 0.00028
Lu26 0.00539 -0.01391 -0.00450
Lu27 0.00731 -0.01524 0.00719
Lu28 -0.00118 -0.00073 -0.00060
Lu29 -0.00048 -0.00022 0.00098
Lu30 -0.00062 -0.00097 -0.00086
Lu31 0.00093 0.00034 -0.00030
Lu32 0.00072 0.00078 0.00115
Lu33 0.00117 -0.01070 0.00525
Lu34 0.00062 -0.00112 0.00193
Lu35 -0.00055 -0.00166 -0.00179
Lu36 -0.00005 -0.00084 -0.00175
Lu37 -0.00023 0.00048 0.00033
Lu38 -0.00002 0.00044 -0.00018
Lu39 0.00258 -0.00173 0.00355
Lu40 0.00237 -0.00384 -0.00856
Lu41 -0.00151 0.00166 0.00082
Lu42 -0.00033 0.00066 0.00002
Lu43 -0.00007 -0.00061 -0.00033
Lu44 -0.00076 -0.00039 -0.00008
Lu45 -0.00953 0.06744 0.01497
Lu46 -0.00289 0.00245 -0.00052
Lu47 -0.00058 0.00052 -0.00029
Lu48 0.00016 0.00033 -0.00088
Au1 0.00083 -0.00056 -0.00099
Au2 -0.01214 -0.01763 -0.00695
Au3 -0.00053 -0.00020 0.00060
Au4 0.00222 -0.00066 0.00049
Au5 0.00011 -0.00275 -0.00130
Au6 0.00045 0.00076 0.00053
Au7 -0.00074 -0.00110 0.00019
Au8 -0.00029 -0.00059 0.00091

Lu45 moved by -0.00452 -0.00573 0.01310; energy -847291.924209
Ge1 0.00048 0.00248 -0.00155
Ge2 0.00079 -0.00009 0.00106
Ge3 0.00001 -0.00038 0.00034
Ge4 -0.00020 0.00013 0.00163
Ge5 0.00017 -0.00025 0.00077
Ge6 0.00886 0.01162 0.02266
Ge7 -0.00113 0.00082 0.00005
Ge8 0.00053 0.00025 -0.00090
Lu1 -0.00067 -0.00018 -0.00019
Lu2 0.00031 -0.00073 0.00103
Lu3 -0.00099 0.00001 0.00001
Lu4 0.00012 -0.00122 -0.00024
Lu5 -0.00032 0.00091 0.00016
Lu6 0.00003 -0.00114 -0.00019
Lu7 0.00042 0.00046 0.00033
Lu8 0.00426 0.00531 0.00081
Lu9 0.00052 0.00048 -0.00070
Lu10 -0.00119 0.00114 0.00104
Lu11 0.00008 0.00034 0.00081
Lu12 -0.01256 -0.00040 0.00719
Lu13 0.00656 0.00093 0.00580
Lu14 -0.00285 0.00097 -0.00419
Lu15 -0.00028 0.00007 0.00024
Lu16 -0.00012 -0.00012 -0.00065
Lu17 -0.00013 -0.00055 -0.00085
Lu18 -0.00095 -0.00042 0.00110
Lu19 -0.00564 0.00041 0.00451
Lu20 -0.00018 -0.00001 -0.00080
Lu21 0.00051 0.00006 -0.00153
Lu22 0.00028 -0.00049 -0.00145
Lu23 -0.00096 -0.00087 0.00096
Lu24 -0.00042 0.00065 -0.00017
Lu25 0.00158 -0.00082 0.00030
Lu26 -0.00116 -0.00156 0.00116
Lu27 0.00194 -0.00615 0.00460
Lu28 -0.00184 -0.00081 -0.00104
Lu29 0.00036 -0.00051 0.00025
Lu30 -0.00039 -0.00088 -0.00118
Lu31 -0.00044 0.00122 -0.00011
Lu32 -0.00023 0.00013 0.00174
Lu33 0.00129 -0.01328 0.00550
Lu34 0.00102 -0.00078 0.00220
Lu35 0.00163 -0.00125 0.00154
Lu36 0.00067 -0.00062 -0.00151
Lu37 -0.00018 0.00037 0.00013
Lu38 0.00038 0.00046 -0.00020
Lu39 -0.00062 -0.00210 -0.00138
Lu40 -0.00136 0.00585 0.00577
Lu41 -0.00142 0.00190 0.00021
Lu42 -0.00034 -0.00046 0.00053
Lu43 0.00018 -0.00117 0.00016
Lu44 -0.00091 -0.00066 -0.00004
Lu45 0.01384 0.01437 -0.04940
Lu46 -0.00191 0.00064 0.00096
Lu47 0.00001 0.00089 -0.00034
Lu48 0.00070 0.00022 -0.00190
Au1 -0.00094 -0.00044 -0.00109
Au2 -0.00785 -0.01057 -0.00591
Au3 -0.00126 -0.00134 0.00044
Au4 0.00183 -0.00036 0.00102
Au5 0.00043 -0.00105 -0.00208
Au6 0.00078 0.00043 0.00107
Au7 -0.00072 -0.00115 0.00025
Au8 -0.00040 -0.00070 0.00124

Lu45 moved by 0.00452 0.00573 -0.01310; energy -847291.924088
Ge1 -0.00066 -0.00042 0.00241
Ge2 -0.00012 -0.00023 0.00084
Ge3 -0.00062 -0.00011 -0.00020
Ge4 0.00063 0.00137 -0.00282
Ge5 0.00024 0.00015 0.00018
Ge6 -0.00795 -0.00910 -0.02095
Ge7 0.00058 -0.00181 -0.00097
Ge8 0.00031 -0.00055 -0.00065
Lu1 -0.00082 -0.00006 0.00023
Lu2 0.00076 -0.00082 0.00006
Lu3 -0.00004 0.00005 -0.00034
Lu4 0.00004 -0.00026 -0.00098
Lu5 0.00109 0.00050 0.00083
Lu6 0.00003 -0.00035 -0.00054
Lu7 -0.00045 -0.00046 -0.00120
Lu8 -0.00299 -0.00467 -0.00150
Lu9 0.00158 -0.00031 0.00091
Lu10 0.00028 -0.00090 -0.00009
Lu11 -0.00055 -0.00088 0.00102
Lu12 0.01340 0.00304 -0.00637
Lu13 -0.00728 -0.00141 -0.00656
Lu14 0.00223 0.00082 0.00346
Lu15 0.00055 0.00006 -0.00035
Lu16 -0.00062 -0.00078 -0.00105
Lu17 0.00029 -0.00093 -0.00058
Lu18 -0.00064 0.00151 -0.00095
Lu19 0.00694 -0.00133 -0.00487
Lu20 -0.00075 0.00127 -0.00050
Lu21 0.00091 -0.00010 -0.00008
Lu22 -0.00091 0.00065 -0.00219
Lu23 0.00026 0.00042 -0.00040
Lu24 0.00049 0.00045 0.00025
Lu25 0.00108 -0.00094 0.00077
Lu26 0.00220 0.00058 -0.00126
Lu27 -0.00245 0.00607 -0.00308
Lu28 -0.00024 -0.00056 0.00038
Lu29 -0.00020 0.00030 0.00097
Lu30 -0.00060 -0.00107 -0.00013
Lu31 0.00045 0.00041 -0.00038
Lu32 -0.00052 0.00059 -0.00123
Lu33 -0.00001 0.01398 -0.00541
Lu34 0.00025 -0.00137 0.00146
Lu35 -0.00145 0.00013 -0.00038
Lu36 -0.00084 0.00062 0.00058
Lu37 -0.00033 -0.00094 0.00010
Lu38 -0.00008 0.00130 0.00016
Lu39 0.00178 0.00241 0.00253
Lu40 0.00131 -0.00616 -0.00657
Lu41 -0.00130 0.00126 0.00063
Lu42 0.00010 0.00131 -0.00075
Lu43 -0.00011 0.00036 0.00060
Lu44 0.00007 -0.00050 -0.00038
Lu45 -0.01377 -0.01392 0.05029
Lu46 0.00103 -0.00105 -0.00030
Lu47 -0.00053 -0.00055 -0.00018
Lu48 0.00030 0.00099 -0.00110
Au1 0.00064 -0.00029 -0.00007
Au2 0.00702 0.01049 0.00619
Au3 0.00125 0.00187 0.00060
Au4 -0.00011 0.00102 -0.00071
Au5 -0.00037 0.00096 -0.00006
Au6 -0.00035 -0.00053 0.00008
Au7 -0.00039 -0.00118 0.00002
Au8 -0.00005 -0.00039 0.00062

Lu46 moved by 0.01500 0.00000 0.00000; energy -847291.924120
Ge1 0.00075 0.00003 -0.00033
Ge2 0.00077 0.00292 0.00663
Ge3 -0.00062 0.00048 -0.00063
Ge4 0.00028 0.00062 -0.00074
Ge5 0.00056 -0.00075 0.00119
Ge6 0.00048 0.00163 0.00129
Ge7 0.00304 -0.00138 0.00187
Ge8 0.00047 -0.00029 -0.00080
Lu1 0.00138 -0.00152 -0.00273
Lu2 0.00067 -0.00121 0.00068
Lu3 0.00855 0.00169 -0.00554
Lu4 0.00001 -0.00082 -0.00068
Lu5 0.00067 0.00076 0.00002
Lu6 0.00155 -0.00151 -0.00050
Lu7 0.00029 0.00046 -0.00086
Lu8 0.00070 0.00044 -0.00038
Lu9 0.00066 0.00137 0.00072
Lu10 -0.00052 0.00008 0.00060
Lu11 -0.00023 0.00003 0.00054
Lu12 -0.00060 0.00041 -0.00026
Lu13 0.00132 -0.00145 -0.00296
Lu14 -0.00062 0.00108 -0.00054
Lu15 -0.00003 -0.00013 0.00005
Lu16 0.01055 -0.00241 0.00230
Lu17 0.00111 -0.00008 0.00305
Lu18 -0.00070 0.00052 -0.00006
Lu19 0.00121 0.00013 -0.00033
Lu20 -0.00063 0.00090 -0.00115
Lu21 -0.00181 0.00148 -0.00004
Lu22 0.00002 -0.00003 -0.00136
Lu23 0.00045 -0.00073 0.00000
Lu24 0.00249 -0.00115 -0.00180
Lu25 0.00157 -0.00148 0.00053
Lu26 0.00343 -0.00096 0.00465
Lu27 -0.00111 0.00165 0.00176
Lu28 -0.00115 -0.00121 -0.00029
Lu29 -0.00038 0.00047 0.00057
Lu30 0.00007 -0.00158 -0.00043
Lu31 -0.00015 0.00092 0.00050
Lu32 0.00051 0.00073 0.00078
Lu33 0.01929 -0.00238 -0.00751
Lu34 0.00091 -0.00105 0.00171
Lu35 0.00022 -0.00042 0.00096
Lu36 0.00062 -0.00189 0.00150
Lu37 -0.00032 -0.00090 0.00002
Lu38 -0.00053 0.00112 0.00007
Lu39 -0.00018 -0.00042 0.00090
Lu40 0.00001 0.00117 -0.00120
Lu41 -0.00094 0.00171 0.00066
Lu42 -0.00071 -0.00073 -0.00252
Lu43 0.00103 0.00047 0.00173
Lu44 0.00020 0.00041 0.00165
Lu45 -0.00200 0.00201 -0.00101
Lu46 -0.06074 -0.00178 -0.00415
Lu47 0.00004 -0.00005 -0.00053
Lu48 0.00068 -0.00034 -0.00257
Au1 -0.00021 -0.00009 -0.00095
Au2 -0.00039 -0.00099 0.00062
Au3 0.00012 0.00013 0.00039
Au4 0.00085 0.00022 0.00037
Au5 0.00504 0.00508 0.00350
Au6 0.00175 0.00018 0.00060
Au7 0.00008 -0.00063 -0.00037
Au8 0.00019 -0.00093 0.00082

Lu46 moved by -0.01500 0.00000 0.00000; energy -847291.924067
Ge1 -0.00089 0.00204 0.00088
Ge2 -0.00021 -0.00321 -0.00471
Ge3 0.00003 -0.00096 0.00075
Ge4 0.00014 0.00088 -0.00041
Ge5 -0.00019 0.00064 -0.00025
Ge6 0.00075 0.00123 0.00109
Ge7 -0.00358 0.00037 -0.00278
Ge8 0.00038 0.00002 -0.00076
Lu1 -0.00285 0.00124 0.00279
Lu2 0.00039 -0.00035 0.00039
Lu3 -0.00930 -0.00158 0.00503
Lu4 0.00016 -0.00067 -0.00053
Lu5 0.00010 0.00066 0.00097
Lu6 -0.00147 0.00005 -0.00027
Lu7 -0.00032 -0.00046 -0.00001
Lu8 0.00055 0.00016 -0.00022
Lu9 0.00149 -0.00124 -0.00048
Lu10 -0.00036 0.00018 0.00033
Lu11 -0.00023 -0.00056 0.00128
Lu12 0.00172 0.00226 0.00092
Lu13 -0.00218 0.00091 0.00226
Lu14 -0.00006 0.00068 -0.00011
Lu15 0.00029 0.00026 -0.00016
Lu16 -0.01082 0.00146 -0.00379
Lu17 -0.00100 -0.00143 -0.00441
Lu18 -0.00085 0.00059 0.00019
Lu19 0.00000 -0.00111 -0.00005
Lu20 -0.00028 0.00037 -0.00013
Lu21 0.00318 -0.00150 -0.00157
Lu22 -0.00065 0.00016 -0.00227
Lu23 -0.00114 0.00028 0.00051
Lu24 -0.00254 0.00210 0.00200
Lu25 0.00106 -0.00028 0.00054
Lu26 -0.00245 0.00011 -0.00486
Lu27 0.00059 -0.00179 -0.00023
Lu28 -0.00093 -0.00015 -0.00036
Lu29 0.00055 -0.00070 0.00064
Lu30 -0.00104 -0.00039 -0.00086
Lu31 0.00016 0.00071 -0.00097
Lu32 -0.00126 -0.00001 -0.00029
Lu33 -0.01881 0.00347 0.00749
Lu34 0.00036 -0.00109 0.00196
Lu35 -0.00003 -0.00067 0.00019
Lu36 -0.00085 0.00206 -0.00246
Lu37 -0.00020 0.00031 0.00024
Lu38 0.00083 0.00063 -0.00013
Lu39 0.00128 0.00067 0.00041
Lu40 -0.00012 -0.00164 0.00040
Lu41 -0.00179 0.00146 0.00018
Lu42 0.00051 0.00160 0.00229
Lu43 -0.00097 -0.00132 -0.00099
Lu44 -0.00104 -0.00157 -0.00208
Lu45 0.00170 -0.00208 0.00184
Lu46 0.06042 0.00172 0.00479
Lu47 -0.00053 0.00043 0.00008
Lu48 0.00031 0.00156 -0.00045
Au1 -0.00009 -0.00062 -0.00020
Au2 -0.00044 0.00092 -0.00068
Au3 -0.00014 0.00039 0.00062
Au4 0.00088 0.00048 -0.00006
Au5 -0.00515 -0.00553 -0.00576
Au6 -0.00125 -0.00032 0.00056
Au7 -0.00117 -0.00167 0.00062
Au8 -0.00064 -0.00017 0.00102

Lu46 moved by -0.00373 0.01453 0.00000; energy -847291.924183
Ge1 -0.00084 0.00123 0.00094
Ge2 0.00344 0.00019 0.00533
Ge3 0.00058 -0.00045 -0.00083
Ge4 -0.00005 0.00086 -0.00077
Ge5 -0.00098 0.00054 -0.00013
Ge6 -0.00011 0.00132 0.00124
Ge7 -0.00168 0.00213 0.00114
Ge8 0.00050 -0.00003 -0.00092
Lu1 -0.00027 0.00071 0.00439
Lu2 0.00041 -0.00099 0.00049
Lu3 -0.00045 0.00048 -0.00030
Lu4 0.00039 -0.00086 -0.00104
Lu5 0.00020 0.00095 0.00015
Lu6 -0.00110 -0.00027 -0.00022
Lu7 0.00019 0.00038 -0.00070
Lu8 0.00018 0.00063 0.00040
Lu9 0.00035 -0.00119 -0.00033
Lu10 -0.00003 0.00007 0.00029
Lu11 -0.00018 -0.00033 0.00119
Lu12 0.00190 0.00136 0.00104
Lu13 -0.00584 0.01284 0.00358
Lu14 -0.00027 0.00061 -0.00011
Lu15 0.00040 -0.00012 -0.00029
Lu16 -0.00104 0.00098 -0.00343
Lu17 -0.00200 0.00082 -0.00328
Lu18 -0.00104 0.00049 -0.00003
Lu19 0.00041 0.00717 -0.00416
Lu20 -0.00043 0.00049 -0.00072
Lu21 0.00277 -0.00133 -0.00165
Lu22 -0.00079 0.00057 -0.00121
Lu23 -0.00083 0.00013 -0.00003
Lu24 -0.00273 0.00234 -0.00150
Lu25 0.00122 -0.00043 0.00079
Lu26 -0.00013 -0.00183 -0.00181
Lu27 0.00045 0.00102 0.00176
Lu28 -0.00019 0.00015 0.00113
Lu29 0.00068 -0.00037 0.00075
Lu30 -0.00154 0.00001 -0.00082
Lu31 0.00033 0.00103 0.00095
Lu32 -0.00030 0.00021 0.00000
Lu33 -0.00126 0.00077 0.00207
Lu34 0.00070 -0.00096 0.00208
Lu35 0.00009 -0.00043 0.00061
Lu36 -0.00688 0.01687 -0.00765
Lu37 0.00081 0.00028 -0.00075
Lu38 -0.00013 0.00060 0.00034
Lu39 0.00141 -0.00010 0.00097
Lu40 -0.00057 -0.00077 -0.00037
Lu41 -0.00183 0.00145 0.00044
Lu42 -0.00211 0.00366 0.00616
Lu43 0.00175 -0.00044 0.00138
Lu44 -0.00088 -0.00062 -0.00035
Lu45 0.00273 -0.00255 0.00166
Lu46 0.01301 -0.05833 -0.00910
Lu47 -0.00076 0.00064 -0.00037
Lu48 -0.00014 0.00048 -0.00230
Au1 0.00002 -0.00024 -0.00110
Au2 -0.00049 0.00261 0.00014
Au3 0.00004 0.00028 0.00059
Au4 0.00076 0.00025 0.00009
Au5 0.00350 0.00597 0.00275
Au6 -0.00038 -0.00021 0.00114
Au7 -0.00014 -0.00028 -0.00031
Au8 -0.00083 -0.00042 0.00060

Lu46 moved by 0.00373 -0.01453 0.00000; energy -847291.924015
Ge1 0.00070 0.00081 -0.00039
Ge2 -0.00278 -0.00057 -0.00343
Ge3 -0.00117 -0.00003 0.00094
Ge4 0.00047 0.00065 -0.00037
Ge5 0.00137 -0.00064 0.00106
Ge6 0.00133 0.00154 0.00112
Ge7 0.00115 -0.00313 -0.00205
Ge8 0.00035 -0.00024 -0.00065
Lu1 -0.00121 -0.00101 -0.00434
Lu2 0.00065 -0.00057 0.00058
Lu3 -0.00067 -0.00046 -0.00002
Lu4 -0.00022 -0.00063 -0.00018
Lu5 0.00056 0.00047 0.00084
Lu6 0.00116 -0.00120 -0.00052
Lu7 -0.00022 -0.00037 -0.00017
Lu8 0.00106 -0.00004 -0.00101
Lu9 0.00180 0.00128 0.00057
Lu10 -0.00086 0.00018 0.00066
Lu11 -0.00028 -0.00020 0.00063
Lu12 -0.00074 0.00131 -0.00036
Lu13 0.00480 -0.01289 -0.00410
Lu14 -0.00040 0.00114 -0.00053
Lu15 -0.00014 0.00025 0.00017
Lu16 0.00033 -0.00188 0.00180
Lu17 0.00213 -0.00232 0.00191
Lu18 -0.00051 0.00062 0.00015
Lu19 0.00083 -0.00784 0.00363
Lu20 -0.00048 0.00078 -0.00056
Lu21 -0.00141 0.00129 0.00004
Lu22 0.00014 -0.00042 -0.00243
Lu23 0.00014 -0.00059 0.00055
Lu24 0.00272 -0.00141 0.00170
Lu25 0.00142 -0.00134 0.00029
Lu26 0.00118 0.00096 0.00175
Lu27 -0.00098 -0.00118 -0.00026
Lu28 -0.00188 -0.00150 -0.00179
Lu29 -0.00052 0.00016 0.00046
Lu30 0.00056 -0.00197 -0.00049
Lu31 -0.00032 0.00059 -0.00142
Lu32 -0.00045 0.00051 0.00050
Lu33 0.00263 0.00027 -0.00219
Lu34 0.00059 -0.00118 0.00159
Lu35 0.00011 -0.00068 0.00053
Lu36 0.00692 -0.01750 0.00680
Lu37 -0.00132 -0.00087 0.00100
Lu38 0.00042 0.00114 -0.00040
Lu39 -0.00030 0.00037 0.00032
Lu40 0.00046 0.00030 -0.00041
Lu41 -0.00089 0.00171 0.00040
Lu42 0.00194 -0.00287 -0.00656
Lu43 -0.00168 -0.00037 -0.00062
Lu44 0.00004 -0.00054 -0.00006
Lu45 -0.00300 0.00251 -0.00082
Lu46 -0.01366 0.05847 0.00974
Lu47 0.00028 -0.00027 -0.00010
Lu48 0.00114 0.00074 -0.00069
Au1 -0.00029 -0.00049 -0.00006
Au2 -0.00035 -0.00260 -0.00019
Au3 -0.00006 0.00023 0.00044
Au4 0.00098 0.00044 0.00022
Au5 -0.00376 -0.00630 -0.00501
Au6 0.00080 0.00008 0.00002
Au7 -0.00094 -0.00203 0.00057
Au8 0.00037 -0.00067 0.00122

Lu46 moved by -0.00452 -0.00573 0.01310; energy -847291.924219
Ge1 -0.00060 0.00167 0.00104
Ge2 0.00430 0.00426 0.01354
Ge3 -0.00098 -0.00105 0.00246
Ge4 0.00042 0.00090 -0.00058
Ge5 0.00102 -0.00039 0.00130
Ge6 0.00100 0.00165 0.00113
Ge7 -0.00002 0.00028 -0.00607
Ge8 0.00045 -0.00011 -0.00095
Lu1 -0.00213 -0.00298 -0.00039
Lu2 0.00071 -0.00039 0.00050
Lu3 -0.01088 -0.00152 0.00593
Lu4 0.00030 -0.00044 -0.00071
Lu5 0.00065 0.00084 0.00094
Lu6 -0.00049 -0.00038 -0.00050
Lu7 0.00040 0.00018 0.00025
Lu8 0.00046 0.00037 -0.00067
Lu9 0.00130 -0.00059 0.00021
Lu10 -0.00097 0.00043 0.00088
Lu11 -0.00018 -0.00058 0.00119
Lu12 0.00019 0.00148 0.00050
Lu13 -0.00213 0.00029 0.00099
Lu14 -0.00057 0.00085 -0.00065
Lu15 0.00029 0.00002 -0.00023
Lu16 0.00023 -0.00194 0.00039
Lu17 -0.00310 -0.00267 -0.00001
Lu18 -0.00052 0.00069 -0.00008
Lu19 0.00086 -0.01052 0.00490
Lu20 -0.00023 0.00091 -0.00065
Lu21 0.00155 -0.00099 -0.00020
Lu22 -0.00042 -0.00005 -0.00240
Lu23 -0.00090 0.00027 0.00018
Lu24 0.00257 0.00358 0.00209
Lu25 0.00096 -0.00130 0.00049
Lu26 0.00468 -0.00049 0.00480
Lu27 -0.00057 0.00035 0.00033
Lu28 -0.00015 -0.00069 0.00069
Lu29 0.00016 0.00010 0.00216
Lu30 -0.00014 -0.00123 -0.00082
Lu31 0.00006 0.00050 -0.00215
Lu32 -0.00050 0.00024 -0.00012
Lu33 -0.00526 0.00046 0.00356
Lu34 0.00077 -0.00138 0.00197
Lu35 -0.00037 -0.00057 0.00055
Lu36 0.00096 -0.00516 0.00337
Lu37 -0.00107 -0.00023 0.00064
Lu38 0.00038 0.00115 -0.00012
Lu39 0.00068 0.00011 0.00093
Lu40 0.00024 -0.00103 -0.00006
Lu41 -0.00170 0.00127 0.00038
Lu42 -0.00201 0.00466 0.00572
Lu43 0.00030 -0.00068 -0.00025
Lu44 -0.00091 0.00008 0.00071
Lu45 -0.00147 0.00069 0.00102
Lu46 0.01451 0.01394 -0.04401
Lu47 0.00019 -0.00026 -0.00039
Lu48 0.00212 0.00280 -0.00054
Au1 -0.00023 -0.00054 -0.00014
Au2 0.00018 -0.00140 -0.00056
Au3 -0.00004 0.00052 0.00067
Au4 0.00035 -0.00016 0.00027
Au5 -0.00204 -0.00327 -0.00649
Au6 -0.00097 0.00024 0.00012
Au7 -0.00173 -0.00274 0.00091
Au8 0.00006 -0.00002 0.00200

Lu46 moved by 0.00452 0.00573 -0.01310; energy -847291.924149
Ge1 0.00045 0.00039 -0.00050
Ge2 -0.00357 -0.00447 -0.01136
Ge3 0.00037 0.00057 -0.00232
Ge4 0.00000 0.00060 -0.00057
Ge5 -0.00065 0.00029 -0.00037
Ge6 0.00021 0.00122 0.00123
Ge7 -0.00053 -0.00130 0.00513
Ge8 0.00040 -0.00016 -0.00061
Lu1 0.00073 0.00256 0.00070
Lu2 0.00035 -0.00117 0.00058
Lu3 0.01017 0.00163 -0.00642
Lu4 -0.00012 -0.00105 -0.00052
Lu5 0.00012 0.00058 0.00006
Lu6 0.00058 -0.00108 -0.00027
Lu7 -0.00044 -0.00020 -0.00109
Lu8 0.00080 0.00022 0.00006
Lu9 0.00086 0.00073 0.00002
Lu10 0.00007 -0.00017 0.00006
Lu11 -0.00026 0.00003 0.00063
Lu12 0.00098 0.00121 0.00017
Lu13 0.00130 -0.00084 -0.00175
Lu14 -0.00010 0.00090 0.00000
Lu15 -0.00003 0.00012 0.00012
Lu16 -0.00095 0.00107 -0.00209
Lu17 0.00306 0.00122 -0.00109
Lu18 -0.00103 0.00042 0.00021
Lu19 0.00037 0.00992 -0.00544
Lu20 -0.00069 0.00037 -0.00064
Lu21 -0.00014 0.00094 -0.00143
Lu22 -0.00023 0.00018 -0.00124
Lu23 0.00021 -0.00073 0.00036
Lu24 -0.00264 -0.00270 -0.00183
Lu25 0.00166 -0.00047 0.00058
Lu26 -0.00373 -0.00045 -0.00495
Lu27 0.00003 -0.00047 0.00120
Lu28 -0.00191 -0.00063 -0.00133
Lu29 0.00003 -0.00030 -0.00094
Lu30 -0.00085 -0.00072 -0.00048
Lu31 -0.00003 0.00115 0.00169
Lu32 -0.00025 0.00048 0.00061
Lu33 0.00647 0.00060 -0.00369
Lu34 0.00050 -0.00074 0.00170
Lu35 0.00059 -0.00053 0.00061
Lu36 -0.00113 0.00520 -0.00434
Lu37 0.00056 -0.00037 -0.00040
Lu38 -0.00009 0.00059 0.00008
Lu39 0.00042 0.00014 0.00039
Lu40 -0.00037 0.00057 -0.00075
Lu41 -0.00103 0.00187 0.00046
Lu42 0.00177 -0.00392 -0.00603
Lu43 -0.00019 -0.00016 0.00102
Lu44 0.00010 -0.00123 -0.00111
Lu45 0.00116 -0.00071 -0.00021
Lu46 -0.01555 -0.01452 0.04416
Lu47 -0.00069 0.00062 -0.00006
Lu48 -0.00109 -0.00152 -0.00253
Au1 -0.00007 -0.00020 -0.00099
Au2 -0.00101 0.00133 0.00052
Au3 0.00002 0.00000 0.00035
Au4 0.00138 0.00084 0.00003
Au5 0.00219 0.00331 0.00438
Au6 0.00139 -0.00037 0.00106
Au7 0.00064 0.00042 -0.00063
Au8 -0.00054 -0.00110 -0.00019

Lu47 moved by 0.01500 0.00000 0.00000; energy -847291.923983
Ge1 0.00067 0.00304 0.00103
Ge2 0.00010 -0.00007 0.00043
Ge3 -0.00028 -0.00048 -0.00018
Ge4 0.00039 0.00064 -0.00037
Ge5 0.01108 0.01376 -0.01002
Ge6 0.00087 0.00227 0.00154
Ge7 -0.00063 -0.00036 -0.00019
Ge8 0.00198 0.00317 -0.01003
Lu1 0.00107 -0.00279 -0.00044
Lu2 0.00025 -0.00073 0.00058
Lu3 -0.00042 0.00009 -0.00039
Lu4 -0.00075 -0.00111 -0.00045
Lu5 0.00128 -0.00024 -0.00015
Lu6 0.00137 -0.00051 0.00120
Lu7 0.00047 -0.00042 -0.00058
Lu8 0.00089 0.00074 -0.00029
Lu9 0.00542 -0.00157 -0.00802
Lu10 0.00072 -0.00054 0.00277
Lu11 -0.00003 0.00009 0.00043
Lu12 0.00009 0.00135 -0.00013
Lu13 0.00019 -0.00075 -0.00077
Lu14 -0.00038 0.00090 -0.00012
Lu15 -0.00007 -0.00018 -0.00001
Lu16 -0.00032 -0.00046 -0.00054
Lu17 0.00009 -0.00045 -0.00064
Lu18 -0.00093 0.00050 -0.00033
Lu19 0.00082 -0.00024 0.00007
Lu20 0.01486 -0.00262 -0.00580
Lu21 0.00127 0.00006 -0.00123
Lu22 0.00042 -0.00019 -0.00222
Lu23 -0.00072 -0.00091 0.00002
Lu24 -0.00184 0.00195 -0.00143
Lu25 -0.00056 -0.00115 -0.00031
Lu26 0.00045 -0.00083 0.00056
Lu27 -0.00050 -0.00002 0.00101
Lu28 0.00352 -0.00841 0.00595
Lu29 0.00090 -0.00076 0.00173
Lu30 0.00096 0.00058 0.00241
Lu31 0.00068 0.00167 0.00009
Lu32 -0.00055 0.00041 0.00137
Lu33 0.00077 0.00006 -0.00019
Lu34 0.00126 -0.00131 0.00238
Lu35 0.00054 -0.00050 -0.00341
Lu36 -0.00189 -0.00267 0.00350
Lu37 0.00221 0.00106 -0.00123
Lu38 0.00091 0.00151 -0.00185
Lu39 0.00069 0.00060 0.00081
Lu40 0.00728 0.00106 0.00347
Lu41 0.01390 -0.00127 0.00696
Lu42 0.00032 0.00004 -0.00010
Lu43 -0.00025 -0.00035 0.00007
Lu44 -0.00054 -0.00120 -0.00058
Lu45 -0.00054 0.00023 0.00069
Lu46 -0.00016 -0.00067 0.00072
Lu47 -0.07235 -0.00069 0.01329
Lu48 -0.00012 0.00200 -0.00075
Au1 -0.00029 -0.00058 -0.00032
Au2 -0.00005 -0.00018 -0.00040
Au3 0.00041 0.00031 -0.00003
Au4 0.00089 0.00038 0.00012
Au5 0.00049 0.00012 -0.00140
Au6 0.00065 -0.00004 0.00062
Au7 0.00207 -0.00088 0.00042
Au8 0.00096 -0.00242 0.00064

Lu47 moved by -0.01500 0.00000 0.00000; energy -847291.924031
Ge1 -0.00083 -0.00096 -0.00047
Ge2 0.00056 -0.00023 0.00147
Ge3 -0.00031 -0.00001 0.00030
Ge4 0.00003 0.00086 -0.00079
Ge5 -0.01057 -0.01352 0.01070
Ge6 0.00035 0.00059 0.00082
Ge7 0.00009 -0.00063 -0.00073
Ge8 -0.00106 -0.00344 0.00846
Lu1 -0.00254 0.00242 0.00047
Lu2 0.00082 -0.00082 0.00048
Lu3 -0.00063 -0.00003 0.00005
Lu4 0.00094 -0.00039 -0.00076
Lu5 -0.00051 0.00167 0.00115
Lu6 -0.00131 -0.00097 -0.00194
Lu7 -0.00050 0.00042 -0.00028
Lu8 0.00036 -0.00016 -0.00030
Lu9 -0.00318 0.00168 0.00808
Lu10 -0.00160 0.00079 -0.00178
Lu11 -0.00042 -0.00062 0.00140
Lu12 0.00110 0.00133 0.00080
Lu13 -0.00102 0.00016 0.00001
Lu14 -0.00030 0.00084 -0.00053
Lu15 0.00034 0.00029 -0.00011
Lu16 -0.00044 -0.00041 -0.00115
Lu17 0.00007 -0.00103 -0.00078
Lu18 -0.00061 0.00062 0.00045
Lu19 0.00042 -0.00070 -0.00045
Lu20 -0.01639 0.00400 0.00477
Lu21 0.00014 -0.00010 -0.00040
Lu22 -0.00105 0.00035 -0.00143
Lu23 0.00002 0.00045 0.00050
Lu24 0.00193 -0.00090 0.00149
Lu25 0.00327 -0.00059 0.00138
Lu26 0.00059 -0.00007 -0.00065
Lu27 -0.00003 -0.00013 0.00052
Lu28 -0.00564 0.00696 -0.00656
Lu29 -0.00073 0.00053 -0.00051
Lu30 -0.00185 -0.00239 -0.00363
Lu31 -0.00066 -0.00004 -0.00056
Lu32 -0.00020 0.00031 -0.00088
Lu33 0.00051 0.00100 0.00014
Lu34 0.00000 -0.00083 0.00127
Lu35 -0.00027 -0.00058 0.00464
Lu36 0.00170 0.00274 -0.00436
Lu37 -0.00270 -0.00166 0.00148
Lu38 -0.00060 0.00024 0.00176
Lu39 0.00039 -0.00033 0.00050
Lu40 -0.00767 -0.00159 -0.00446
Lu41 -0.01587 0.00441 -0.00606
Lu42 -0.00054 0.00082 -0.00014
Lu43 0.00033 -0.00049 0.00069
Lu44 -0.00031 0.00005 0.00017
Lu45 0.00023 -0.00026 0.00012
Lu46 -0.00073 0.00026 -0.00007
Lu47 0.07153 0.00075 -0.01366
Lu48 0.00107 -0.00074 -0.00222
Au1 -0.00001 -0.00015 -0.00081
Au2 -0.00079 0.00012 0.00031
Au3 -0.00044 0.00022 0.00105
Au4 0.00084 0.00031 0.00020
Au5 -0.00043 -0.00020 -0.00072
Au6 -0.00024 -0.00008 0.00054
Au7 -0.00325 -0.00145 -0.00015
Au8 -0.00142 0.00132 0.00119

Lu47 moved by -0.00373 0.01453 0.00000; energy -847291.923872
Ge1 0.00157 0.00302 0.00086
Ge2 -0.00024 0.00129 0.00094
Ge3 -0.00140 -0.00005 0.00051
Ge4 0.00053 0.00120 -0.00049
Ge5 0.00988 0.01351 -0.01011
Ge6 0.00100 0.00177 0.00133
Ge7 -0.00036 -0.00051 -0.00041
Ge8 0.00389 0.00155 -0.00892
Lu1 -0.00567 0.01768 0.00366
Lu2 0.00046 -0.00042 0.00067
Lu3 -0.00035 -0.00026 -0.00036
Lu4 0.00108 -0.00089 -0.00049
Lu5 -0.00094 0.00200 0.00101
Lu6 0.00080 0.00042 0.00063
Lu7 -0.00057 0.00073 -0.00012
Lu8 0.00098 0.00042 -0.00019
Lu9 -0.00061 -0.00268 0.00312
Lu10 -0.00042 0.00134 -0.00398
Lu11 -0.00060 0.00016 0.00178
Lu12 0.00047 0.00142 0.00009
Lu13 -0.00049 0.00557 0.00278
Lu14 -0.00007 0.00158 -0.00010
Lu15 0.00031 0.00074 -0.00061
Lu16 0.00079 0.00195 -0.00223
Lu17 0.00067 0.00030 -0.00068
Lu18 -0.00070 0.00043 0.00034
Lu19 0.00064 -0.00062 -0.00004
Lu20 -0.00458 0.00236 0.00348
Lu21 0.00070 0.00052 -0.00141
Lu22 -0.00071 0.00014 -0.00175
Lu23 -0.00129 -0.00076 0.00019
Lu24 0.00275 -0.00036 0.00163
Lu25 0.00090 -0.00063 0.00120
Lu26 0.00050 -0.00039 -0.00037
Lu27 -0.00036 -0.00028 0.00086
Lu28 -0.01477 0.01847 -0.00932
Lu29 -0.00055 0.00046 -0.00020
Lu30 -0.00221 -0.00023 0.00164
Lu31 -0.00035 0.00047 0.00003
Lu32 -0.00023 0.00024 0.00096
Lu33 0.00107 0.00067 -0.00009
Lu34 0.00094 -0.00077 0.00161
Lu35 -0.00077 -0.00004 0.00296
Lu36 -0.00332 0.00370 -0.00994
Lu37 -0.00029 0.00018 0.00016
Lu38 0.00004 0.00053 0.00023
Lu39 0.00066 0.00007 0.00118
Lu40 0.00080 0.00009 -0.00110
Lu41 -0.00268 0.00324 -0.00105
Lu42 -0.00027 0.00073 -0.00019
Lu43 0.00019 -0.00033 0.00064
Lu44 -0.00072 -0.00046 -0.00008
Lu45 -0.00023 -0.00045 0.00091
Lu46 -0.00075 0.00032 -0.00018
Lu47 0.01660 -0.07932 0.02045
Lu48 0.00144 -0.00006 -0.00193
Au1 -0.00022 0.00015 -0.00108
Au2 -0.00063 0.00010 -0.00057
Au3 -0.00030 0.00055 0.00059
Au4 0.00112 0.00012 0.00046
Au5 0.00018 -0.00005 -0.00075
Au6 0.00024 0.00045 0.00092
Au7 -0.00161 -0.00142 -0.00006
Au8 -0.00193 0.00033 0.00097

Lu47 moved by 0.00373 -0.01453 0.00000; energy -847291.924001
Ge1 -0.00176 -0.00090 -0.00030
Ge2 0.00091 -0.00165 0.00094
Ge3 0.00079 -0.00046 -0.00041
Ge4 -0.00010 0.00030 -0.00067
Ge5 -0.00915 -0.01342 0.01076
Ge6 0.00021 0.00107 0.00102
Ge7 -0.00017 -0.00048 -0.00051
Ge8 -0.00302 -0.00176 0.00733
Lu1 0.00401 -0.01724 -0.00360
Lu2 0.00060 -0.00114 0.00041
Lu3 -0.00071 0.00032 0.00003
Lu4 -0.00090 -0.00062 -0.00073
Lu5 0.00170 -0.00057 0.00000
Lu6 -0.00072 -0.00196 -0.00133
Lu7 0.00054 -0.00074 -0.00077
Lu8 0.00026 0.00015 -0.00040
Lu9 0.00276 0.00285 -0.00286
Lu10 -0.00047 -0.00103 0.00499
Lu11 0.00015 -0.00068 0.00006
Lu12 0.00072 0.00127 0.00057
Lu13 -0.00029 -0.00645 -0.00372
Lu14 -0.00061 0.00017 -0.00055
Lu15 -0.00006 -0.00064 0.00047
Lu16 -0.00155 -0.00282 0.00055
Lu17 -0.00051 -0.00177 -0.00071
Lu18 -0.00083 0.00069 -0.00022
Lu19 0.00061 -0.00033 -0.00033
Lu20 0.00368 -0.00110 -0.00476
Lu21 0.00072 -0.00057 -0.00022
Lu22 0.00007 0.00002 -0.00188
Lu23 0.00057 0.00030 0.00034
Lu24 -0.00265 0.00143 -0.00155
Lu25 0.00176 -0.00113 -0.00013
Lu26 0.00054 -0.00052 0.00028
Lu27 -0.00016 0.00013 0.00064
Lu28 0.01313 -0.02044 0.00904
Lu29 0.00073 -0.00069 0.00143
Lu30 0.00131 -0.00158 -0.00288
Lu31 0.00035 0.00115 -0.00053
Lu32 -0.00052 0.00047 -0.00047
Lu33 0.00020 0.00038 0.00004
Lu34 0.00033 -0.00138 0.00204
Lu35 0.00097 -0.00107 -0.00178
Lu36 0.00306 -0.00364 0.00888
Lu37 -0.00019 -0.00078 0.00008
Lu38 0.00026 0.00123 -0.00031
Lu39 0.00042 0.00020 0.00013
Lu40 -0.00095 -0.00051 0.00027
Lu41 -0.00012 -0.00008 0.00187
Lu42 0.00006 0.00014 -0.00005
Lu43 -0.00010 -0.00050 0.00011
Lu44 -0.00012 -0.00068 -0.00033
Lu45 -0.00009 0.00044 -0.00011
Lu46 -0.00014 -0.00070 0.00081
Lu47 -0.01768 0.07943 -0.02075
Lu48 -0.00050 0.00129 -0.00105
Au1 -0.00008 -0.00088 -0.00006
Au2 -0.00019 -0.00016 0.00050
Au3 0.00027 -0.00002 0.00043
Au4 0.00061 0.00058 -0.00015
Au5 -0.00012 -0.00003 -0.00136
Au6 0.00018 -0.00057 0.00024
Au7 0.00051 -0.00092 0.00033
Au8 0.00148 -0.00141 0.00088

Lu47 moved by -0.00452 -0.00573 0.01310; energy -847291.923789
Ge1 0.00037 0.00102 0.00033
Ge2 0.00057 -0.00058 0.00147
Ge3 -0.00047 0.00053 0.00082
Ge4 0.00045 0.00067 -0.00051
Ge5 -0.01601 -0.02072 0.01753
Ge6 0.00057 0.00075 0.00196
Ge7 -0.00028 -0.00048 -0.00065
Ge8 -0.00665 -0.00773 0.03398
Lu1 0.00103 -0.00798 0.00024
Lu2 0.00060 -0.00101 0.00068
Lu3 -0.00072 -0.00011 0.00000
Lu4 0.00067 -0.00041 -0.00009
Lu5 0.00028 0.00094 0.00037
Lu6 -0.00383 -0.00511 -0.00198
Lu7 -0.00071 0.00023 -0.00098
Lu8 0.00063 0.00067 -0.00038
Lu9 -0.00402 0.00286 0.00905
Lu10 -0.00112 0.00376 0.00263
Lu11 -0.00011 -0.00012 0.00056
Lu12 0.00067 0.00139 0.00021
Lu13 -0.00069 0.00075 0.00298
Lu14 0.00028 0.00072 0.00027
Lu15 -0.00032 -0.00091 0.00172
Lu16 -0.00046 -0.00135 -0.00021
Lu17 -0.00038 -0.00143 -0.00054
Lu18 -0.00072 0.00051 0.00033
Lu19 0.00143 -0.00083 -0.00002
Lu20 -0.01155 0.00348 0.00084
Lu21 -0.00042 -0.00124 0.00001
Lu22 -0.00066 0.00017 -0.00196
Lu23 0.00010 0.00021 0.00078
Lu24 -0.00143 0.00130 -0.00007
Lu25 0.00274 -0.00052 0.00045
Lu26 0.00047 -0.00043 0.00034
Lu27 -0.00015 0.00036 0.00088
Lu28 0.00813 -0.01170 0.00183
Lu29 0.00016 -0.00031 0.00062
Lu30 -0.00150 -0.00297 -0.00294
Lu31 0.00074 0.00045 -0.00077
Lu32 -0.00141 -0.00089 0.00038
Lu33 0.00049 0.00077 -0.00010
Lu34 0.00067 -0.00076 0.00174
Lu35 0.00418 -0.00002 0.00327
Lu36 0.00458 -0.00439 0.00891
Lu37 -0.00131 -0.00150 0.00106
Lu38 -0.00060 0.00000 0.00271
Lu39 0.00006 0.00066 0.00112
Lu40 0.00017 -0.00036 0.00382
Lu41 -0.00754 0.00171 0.00020
Lu42 -0.00022 0.00035 -0.00021
Lu43 -0.00027 -0.00047 0.00009
Lu44 -0.00030 -0.00007 0.00032
Lu45 -0.00029 0.00003 -0.00012
Lu46 -0.00070 -0.00041 0.00002
Lu47 0.03329 0.05301 -0.08642
Lu48 0.00098 0.00018 -0.00243
Au1 0.00004 -0.00037 -0.00069
Au2 -0.00127 -0.00101 -0.00428
Au3 0.00042 0.00047 0.00002
Au4 0.00084 0.00040 -0.00010
Au5 -0.00010 0.00004 -0.00125
Au6 -0.00013 -0.00015 0.00080
Au7 -0.00032 -0.00110 -0.00010
Au8 0.00110 -0.00093 0.00147

Lu47 moved by 0.00452 0.00573 -0.01310; energy -847291.923720
Ge1 -0.00052 0.00109 0.00025
Ge2 0.00007 0.00027 0.00043
Ge3 -0.00015 -0.00100 -0.00069
Ge4 -0.00003 0.00082 -0.00066
Ge5 0.01739 0.02189 -0.01743
Ge6 0.00063 0.00208 0.00037
Ge7 -0.00025 -0.00052 -0.00028
Ge8 0.00705 0.00690 -0.03347
Lu1 -0.00255 0.00764 -0.00016
Lu2 0.00046 -0.00052 0.00041
Lu3 -0.00033 0.00016 -0.00033
Lu4 -0.00051 -0.00109 -0.00114
Lu5 0.00050 0.00048 0.00063
Lu6 0.00380 0.00344 0.00123
Lu7 0.00068 -0.00026 0.00011
Lu8 0.00061 -0.00010 -0.00019
Lu9 0.00640 -0.00278 -0.00912
Lu10 0.00022 -0.00340 -0.00156
Lu11 -0.00033 -0.00040 0.00125
Lu12 0.00051 0.00129 0.00044
Lu13 -0.00012 -0.00137 -0.00372
Lu14 -0.00097 0.00103 -0.00092
Lu15 0.00059 0.00101 -0.00181
Lu16 -0.00029 0.00050 -0.00149
Lu17 0.00055 -0.00008 -0.00084
Lu18 -0.00081 0.00061 -0.00022
Lu19 -0.00020 -0.00011 -0.00036
Lu20 0.01044 -0.00210 -0.00219
Lu21 0.00182 0.00120 -0.00163
Lu22 0.00003 0.00000 -0.00167
Lu23 -0.00081 -0.00069 -0.00026
Lu24 0.00150 -0.00020 0.00012
Lu25 -0.00009 -0.00125 0.00064
Lu26 0.00057 -0.00047 -0.00043
Lu27 -0.00037 -0.00051 0.00065
Lu28 -0.01007 0.01029 -0.00256
Lu29 0.00001 0.00009 0.00059
Lu30 0.00054 0.00106 0.00169
Lu31 -0.00073 0.00117 0.00029
Lu32 0.00063 0.00158 0.00016
Lu33 0.00079 0.00027 0.00003
Lu34 0.00061 -0.00138 0.00190
Lu35 -0.00385 -0.00107 -0.00196
Lu36 -0.00493 0.00465 -0.01016
Lu37 0.00084 0.00092 -0.00084
Lu38 0.00087 0.00176 -0.00272
Lu39 0.00102 -0.00041 0.00018
Lu40 -0.00031 -0.00008 -0.00460
Lu41 0.00474 0.00143 0.00063
Lu42 0.00001 0.00051 0.00000
Lu43 0.00036 -0.00036 0.00067
Lu44 -0.00054 -0.00109 -0.00073
Lu45 -0.00002 -0.00006 0.00091
Lu46 -0.00019 0.00000 0.00062
Lu47 -0.03426 -0.05339 0.08512
Lu48 0.00002 0.00105 -0.00059
Au1 -0.00033 -0.00036 -0.00045
Au2 0.00046 0.00098 0.00425
Au3 -0.00043 0.00007 0.00097
Au4 0.00088 0.00029 0.00042
Au5 0.00015 -0.00010 -0.00086
Au6 0.00056 0.00004 0.00035
Au7 -0.00075 -0.00125 0.00038
Au8 -0.00156 -0.00015 0.00037

Lu48 moved by 0.01500 0.00000 0.00000; energy -847291.923981
Ge1 0.00232 0.00078 0.00047
Ge2 0.01445 0.01993 -0.01014
Ge3 -0.00036 -0.00041 -0.00003
Ge4 -0.00014 0.00102 -0.00046
Ge5 0.00018 -0.00048 0.00033
Ge6 0.00051 0.00160 0.00130
Ge7 -0.00077 -0.00037 -0.00081
Ge8 0.00032 -0.00035 -0.00099
Lu1 -0.00098 -0.00002 0.00067
Lu2 0.00048 -0.00181 0.00146
Lu3 -0.00062 0.00163 0.00157
Lu4 0.00107 -0.00149 -0.00119
Lu5 0.00065 0.00089 0.00118
Lu6 0.00008 -0.00132 -0.00101
Lu7 0.00013 -0.00004 -0.00009
Lu8 0.00086 0.00018 -0.00002
Lu9 0.00802 -0.00909 0.00607
Lu10 -0.00036 0.00043 0.00033
Lu11 -0.00028 0.00006 0.00043
Lu12 0.01944 -0.00428 -0.00839
Lu13 0.01203 -0.00312 0.00340
Lu14 -0.00025 0.00071 -0.00061
Lu15 -0.00031 -0.00013 0.00054
Lu16 0.00063 -0.00223 -0.00200
Lu17 0.00267 0.00103 -0.00103
Lu18 -0.00092 0.00068 -0.00031
Lu19 0.00004 -0.00112 -0.00400
Lu20 -0.00082 0.00106 -0.00086
Lu21 0.00110 0.00029 -0.00111
Lu22 0.00311 0.00089 -0.00200
Lu23 -0.00144 0.00089 0.00024
Lu24 0.00033 0.00033 0.00004
Lu25 0.01653 0.00149 0.00855
Lu26 0.00054 -0.00011 0.00027
Lu27 -0.00001 -0.00045 0.00114
Lu28 0.00732 -0.00251 -0.01123
Lu29 -0.00010 -0.00046 0.00167
Lu30 -0.00003 -0.00119 -0.00021
Lu31 -0.00103 0.00100 -0.00049
Lu32 -0.00020 0.00015 -0.00022
Lu33 0.00089 0.00008 0.00004
Lu34 0.00091 -0.00149 0.00178
Lu35 0.00054 -0.00066 0.00044
Lu36 -0.00051 -0.00098 -0.00124
Lu37 -0.00047 -0.00030 0.00045
Lu38 0.00060 0.00075 0.00013
Lu39 0.00075 -0.00009 0.00048
Lu40 -0.00192 -0.00090 -0.00078
Lu41 -0.00189 0.00062 0.00035
Lu42 -0.00016 0.00036 -0.00011
Lu43 0.00033 -0.00041 0.00016
Lu44 -0.00232 -0.00555 0.00303
Lu45 0.00054 0.00051 0.00112
Lu46 -0.00027 -0.00082 0.00194
Lu47 -0.00082 0.00103 0.00048
Lu48 -0.08093 0.00530 0.01577
Au1 -0.00226 -0.00018 -0.00861
Au2 0.00102 -0.00144 0.00042
Au3 -0.00016 0.00024 0.00033
Au4 0.00106 0.00072 -0.00057
Au5 -0.00024 -0.00011 -0.00141
Au6 0.00097 -0.00110 -0.00014
Au7 -0.00202 -0.00031 0.00161
Au8 0.00218 0.00066 0.00190

Lu48 moved by -0.01500 0.00000 0.00000; energy -847291.923893
Ge1 -0.00246 0.00129 0.00012
Ge2 -0.01392 -0.02084 0.01234
Ge3 -0.00024 -0.00008 0.00018
Ge4 0.00056 0.00050 -0.00069
Ge5 0.00022 0.00034 0.00062
Ge6 0.00071 0.00128 0.00107
Ge7 0.00024 -0.00062 -0.00009
Ge8 0.00052 0.00008 -0.00058
Lu1 -0.00050 -0.00027 -0.00063
Lu2 0.00058 0.00026 -0.00038
Lu3 -0.00046 -0.00160 -0.00191
Lu4 -0.00089 0.00000 -0.00002
Lu5 0.00011 0.00052 -0.00018
Lu6 -0.00003 -0.00014 0.00024
Lu7 -0.00016 0.00003 -0.00077
Lu8 0.00040 0.00043 -0.00059
Lu9 -0.00577 0.00925 -0.00588
Lu10 -0.00052 -0.00018 0.00060
Lu11 -0.00018 -0.00059 0.00139
Lu12 -0.01771 0.00676 0.00878
Lu13 -0.01350 0.00254 -0.00431
Lu14 -0.00043 0.00104 -0.00005
Lu15 0.00056 0.00025 -0.00066
Lu16 -0.00146 0.00141 0.00031
Lu17 -0.00252 -0.00251 -0.00038
Lu18 -0.00065 0.00045 0.00045
Lu19 0.00119 0.00018 0.00367
Lu20 -0.00009 0.00023 -0.00042
Lu21 0.00030 -0.00035 -0.00053
Lu22 -0.00363 -0.00073 -0.00167
Lu23 0.00072 -0.00130 0.00026
Lu24 -0.00025 0.00075 0.00006
Lu25 -0.01345 -0.00316 -0.00725
Lu26 0.00051 -0.00079 -0.00035
Lu27 -0.00051 0.00030 0.00036
Lu28 -0.00956 0.00122 0.01099
Lu29 0.00026 0.00023 -0.00048
Lu30 -0.00095 -0.00076 -0.00109
Lu31 0.00104 0.00062 0.00003
Lu32 -0.00055 0.00056 0.00071
Lu33 0.00040 0.00099 -0.00008
Lu34 0.00036 -0.00065 0.00185
Lu35 -0.00036 -0.00048 0.00068
Lu36 0.00033 0.00107 0.00032
Lu37 -0.00002 -0.00031 -0.00017
Lu38 -0.00031 0.00099 -0.00018
Lu39 0.00034 0.00035 0.00083
Lu40 0.00173 0.00039 0.00001
Lu41 -0.00086 0.00253 0.00048
Lu42 -0.00005 0.00050 -0.00014
Lu43 -0.00026 -0.00042 0.00059
Lu44 0.00146 0.00440 -0.00344
Lu45 -0.00086 -0.00056 -0.00029
Lu46 -0.00063 0.00041 -0.00132
Lu47 0.00037 -0.00067 -0.00095
Lu48 0.08193 -0.00356 -0.01935
Au1 0.00194 -0.00053 0.00766
Au2 -0.00187 0.00140 -0.00049
Au3 0.00014 0.00029 0.00070
Au4 0.00067 -0.00004 0.00089
Au5 0.00029 0.00002 -0.00069
Au6 -0.00056 0.00098 0.00130
Au7 0.00090 -0.00199 -0.00136
Au8 -0.00262 -0.00173 -0.00007

Lu48 moved by -0.00373 0.01453 0.00000; energy -847291.924037
Ge1 -0.00045 0.00100 0.00040
Ge2 0.01648 0.01883 -0.00999
Ge3 -0.00029 -0.00026 -0.00009
Ge4 0.00006 0.00056 -0.00062
Ge5 -0.00095 0.00234 0.00069
Ge6 0.00039 0.00134 0.00129
Ge7 -0.00024 -0.00092 -0.00096
Ge8 0.00040 -0.00041 -0.00087
Lu1 0.00050 0.00277 -0.00058
Lu2 0.00074 -0.00078 0.00024
Lu3 -0.00031 -0.00058 -0.00380
Lu4 0.00029 -0.00108 -0.00066
Lu5 0.00028 0.00099 0.00099
Lu6 -0.00024 -0.00031 0.00008
Lu7 -0.00026 0.00015 -0.00035
Lu8 0.00040 0.00028 -0.00084
Lu9 -0.00960 0.01733 -0.00912
Lu10 -0.00022 -0.00008 0.00027
Lu11 -0.00019 0.00013 0.00094
Lu12 -0.01041 0.00572 0.00634
Lu13 -0.00205 0.00072 -0.00168
Lu14 -0.00054 0.00044 -0.00013
Lu15 0.00011 0.00036 -0.00027
Lu16 -0.00561 0.01158 0.00268
Lu17 -0.00004 -0.00088 -0.00010
Lu18 -0.00191 0.00007 0.00125
Lu19 0.00198 -0.00008 0.00158
Lu20 -0.00119 0.00119 -0.00101
Lu21 0.00103 0.00073 -0.00010
Lu22 -0.00047 0.00371 -0.00226
Lu23 0.00093 -0.00056 0.00053
Lu24 -0.00015 0.00077 -0.00019
Lu25 0.00058 -0.00182 0.00060
Lu26 0.00049 -0.00066 -0.00015
Lu27 -0.00031 0.00003 0.00080
Lu28 -0.00588 -0.00407 0.00334
Lu29 -0.00034 -0.00042 0.00198
Lu30 -0.00083 -0.00135 -0.00118
Lu31 0.00061 -0.00028 -0.00047
Lu32 -0.00040 0.00056 0.00066
Lu33 -0.00030 -0.00006 -0.00067
Lu34 0.00054 -0.00113 0.00197
Lu35 -0.00051 -0.00046 0.00066
Lu36 -0.00059 0.00014 -0.00008
Lu37 -0.00031 -0.00151 -0.00023
Lu38 0.00019 0.00099 -0.00035
Lu39 0.00063 0.00073 0.00053
Lu40 0.00025 -0.00028 -0.00032
Lu41 -0.00289 0.01564 0.00782
Lu42 0.00026 0.00073 0.00013
Lu43 -0.00048 -0.00007 0.00084
Lu44 -0.00368 0.00638 -0.01044
Lu45 -0.00008 0.00019 0.00004
Lu46 -0.00140 -0.00043 0.00183
Lu47 0.00125 -0.00037 -0.00059
Lu48 0.02525 -0.07694 0.01410
Au1 0.00082 -0.00218 -0.00720
Au2 -0.00176 0.00056 -0.00048
Au3 -0.00021 0.00031 0.00076
Au4 0.00128 0.00070 -0.00066
Au5 0.00005 -0.00036 -0.00123
Au6 -0.00158 0.00109 0.00119
Au7 0.00059 -0.00279 0.00164
Au8 0.00029 0.00209 0.00153

Lu48 moved by 0.00373 -0.01453 0.00000; energy -847291.923840
Ge1 0.00027 0.00108 0.00018
Ge2 -0.01639 -0.01944 0.01219
Ge3 -0.00032 -0.00022 0.00024
Ge4 0.00036 0.00094 -0.00053
Ge5 0.00133 -0.00243 0.00027
Ge6 0.00083 0.00153 0.00108
Ge7 -0.00029 -0.00006 0.00006
Ge8 0.00046 0.00013 -0.00070
Lu1 -0.00197 -0.00303 0.00060
Lu2 0.00034 -0.00078 0.00084
Lu3 -0.00075 0.00063 0.00352
Lu4 -0.00010 -0.00041 -0.00056
Lu5 0.00048 0.00041 0.00000
Lu6 0.00032 -0.00115 -0.00085
Lu7 0.00022 -0.00015 -0.00051
Lu8 0.00086 0.00031 0.00023
Lu9 0.01142 -0.01670 0.00906
Lu10 -0.00066 0.00033 0.00067
Lu11 -0.00026 -0.00067 0.00087
Lu12 0.01159 -0.00296 -0.00573
Lu13 0.00128 -0.00137 0.00093
Lu14 -0.00013 0.00130 -0.00053
Lu15 0.00015 -0.00023 0.00016
Lu16 0.00502 -0.01307 -0.00452
Lu17 0.00017 -0.00061 -0.00129
Lu18 0.00038 0.00104 -0.00112
Lu19 -0.00077 -0.00089 -0.00197
Lu20 0.00027 0.00010 -0.00028
Lu21 0.00035 -0.00080 -0.00152
Lu22 -0.00017 -0.00344 -0.00140
Lu23 -0.00164 0.00015 -0.00004
Lu24 0.00023 0.00031 0.00028
Lu25 0.00203 0.00003 0.00047
Lu26 0.00056 -0.00024 0.00004
Lu27 -0.00021 -0.00017 0.00071
Lu28 0.00383 0.00269 -0.00397
Lu29 0.00051 0.00020 -0.00078
Lu30 -0.00015 -0.00063 -0.00012
Lu31 -0.00059 0.00189 0.00002
Lu32 -0.00034 0.00016 -0.00018
Lu33 0.00158 0.00113 0.00061
Lu34 0.00070 -0.00101 0.00168
Lu35 0.00070 -0.00064 0.00045
Lu36 0.00041 -0.00003 -0.00082
Lu37 -0.00021 0.00083 0.00051
Lu38 0.00010 0.00074 0.00029
Lu39 0.00047 -0.00047 0.00079
Lu40 -0.00039 -0.00017 -0.00046
Lu41 0.00012 -0.01204 -0.00675
Lu42 -0.00048 0.00013 -0.00036
Lu43 0.00056 -0.00077 -0.00009
Lu44 0.00294 -0.00767 0.01041
Lu45 -0.00023 -0.00023 0.00078
Lu46 0.00053 0.00000 -0.00120
Lu47 -0.00169 0.00073 0.00011
Lu48 -0.02373 0.07831 -0.01767
Au1 -0.00110 0.00143 0.00626
Au2 0.00092 -0.00062 0.00042
Au3 0.00019 0.00021 0.00027
Au4 0.00044 -0.00001 0.00098
Au5 0.00000 0.00028 -0.00088
Au6 0.00202 -0.00122 -0.00003
Au7 -0.00165 0.00045 -0.00140
Au8 -0.00072 -0.00317 0.00028

Lu48 moved by -0.00452 -0.00573 0.01310; energy -847291.923397
Ge1 -0.00149 0.00134 -0.00010
Ge2 -0.01911 -0.02528 0.01506
Ge3 -0.00045 -0.00019 0.00024
Ge4 0.00037 0.00073 -0.00069
Ge5 0.00091 -0.00119 0.00012
Ge6 0.00069 0.00150 0.00099
Ge7 0.00032 -0.00011 -0.00060
Ge8 0.00030 -0.00020 -0.00074
Lu1 -0.00126 -0.00199 -0.00023
Lu2 0.00155 -0.00167 0.00117
Lu3 0.00014 0.00015 -0.00022
Lu4 -0.00028 -0.00036 -0.00092
Lu5 0.00062 0.00063 -0.00005
Lu6 0.00023 -0.00042 -0.00065
Lu7 -0.00015 -0.00040 -0.00085
Lu8 0.00080 0.00012 0.00019
Lu9 0.00767 -0.00972 0.00431
Lu10 -0.00041 -0.00007 0.00070
Lu11 -0.00049 -0.00082 0.00093
Lu12 -0.01002 0.00481 0.00388
Lu13 -0.00391 0.00053 0.00031
Lu14 0.00013 0.00073 -0.00011
Lu15 0.00022 0.00025 -0.00051
Lu16 0.00115 -0.00360 -0.00029
Lu17 -0.00147 -0.00175 -0.00113
Lu18 -0.00162 0.00162 0.00012
Lu19 0.00068 0.00038 -0.00013
Lu20 -0.00009 0.00032 -0.00089
Lu21 -0.00030 -0.00043 -0.00138
Lu22 -0.00408 -0.00486 -0.00030
Lu23 -0.00093 0.00016 -0.00054
Lu24 -0.00011 0.00044 0.00031
Lu25 0.00669 0.00016 0.00457
Lu26 0.00040 -0.00037 -0.00004
Lu27 -0.00027 0.00014 0.00040
Lu28 -0.01139 0.00171 0.01311
Lu29 0.00059 0.00043 0.00047
Lu30 -0.00041 -0.00071 -0.00109
Lu31 0.00059 0.00197 0.00000
Lu32 -0.00074 0.00057 0.00088
Lu33 0.00128 0.00149 0.00092
Lu34 0.00053 -0.00022 0.00180
Lu35 0.00072 -0.00035 0.00060
Lu36 0.00055 0.00062 0.00035
Lu37 -0.00003 0.00098 0.00030
Lu38 0.00039 0.00116 0.00076
Lu39 0.00038 0.00063 0.00165
Lu40 0.00162 0.00035 -0.00015
Lu41 -0.00186 0.00701 0.00444
Lu42 0.00000 0.00003 -0.00003
Lu43 0.00017 -0.00059 0.00014
Lu44 0.00353 -0.00912 0.01212
Lu45 -0.00013 -0.00078 -0.00021
Lu46 -0.00107 -0.00085 -0.00067
Lu47 0.00004 -0.00017 -0.00116
Lu48 0.03899 0.04807 -0.11552
Au1 -0.00835 -0.00952 0.05935
Au2 0.00055 -0.00010 0.00105
Au3 0.00002 0.00035 0.00047
Au4 0.00073 0.00036 0.00054
Au5 0.00028 0.00042 -0.00131
Au6 -0.00008 0.00062 0.00159
Au7 -0.00127 -0.00182 -0.00039
Au8 -0.00207 -0.00311 -0.00293

Lu48 moved by 0.00452 0.00573 -0.01310; energy -847291.923748
Ge1 0.00131 0.00075 0.00067
Ge2 0.01884 0.02376 -0.01275
Ge3 -0.00017 -0.00031 -0.00008
Ge4 0.00004 0.00078 -0.00046
Ge5 -0.00050 0.00106 0.00083
Ge6 0.00053 0.00137 0.00138
Ge7 -0.00086 -0.00088 -0.00032
Ge8 0.00055 -0.00009 -0.00082
Lu1 -0.00024 0.00170 0.00024
Lu2 -0.00052 0.00017 -0.00010
Lu3 -0.00119 -0.00017 -0.00012
Lu4 0.00046 -0.00111 -0.00031
Lu5 0.00012 0.00074 0.00099
Lu6 -0.00016 -0.00102 -0.00013
Lu7 0.00015 0.00043 -0.00004
Lu8 0.00046 0.00047 -0.00079
Lu9 -0.00560 0.00997 -0.00414
Lu10 -0.00048 0.00032 0.00023
Lu11 0.00003 0.00027 0.00089
Lu12 0.01131 -0.00218 -0.00326
Lu13 0.00311 -0.00116 -0.00105
Lu14 -0.00081 0.00103 -0.00055
Lu15 0.00005 -0.00012 0.00038
Lu16 -0.00194 0.00273 -0.00139
Lu17 0.00158 0.00023 -0.00028
Lu18 0.00014 -0.00053 0.00000
Lu19 0.00048 -0.00134 -0.00026
Lu20 -0.00082 0.00096 -0.00039
Lu21 0.00170 0.00038 -0.00025
Lu22 0.00367 0.00531 -0.00349
Lu23 0.00025 -0.00063 0.00108
Lu24 0.00019 0.00064 -0.00023
Lu25 -0.00403 -0.00193 -0.00367
Lu26 0.00064 -0.00053 -0.00006
Lu27 -0.00026 -0.00030 0.00111
Lu28 0.00893 -0.00297 -0.01328
Lu29 -0.00045 -0.00069 0.00077
Lu30 -0.00056 -0.00124 -0.00022
Lu31 -0.00056 -0.00032 -0.00048
Lu32 -0.00002 0.00016 -0.00038
Lu33 0.00001 -0.00041 -0.00098
Lu34 0.00073 -0.00192 0.00183
Lu35 -0.00053 -0.00078 0.00050
Lu36 -0.00073 -0.00051 -0.00126
Lu37 -0.00048 -0.00158 -0.00004
Lu38 -0.00009 0.00059 -0.00082
Lu39 0.00072 -0.00037 -0.00036
Lu40 -0.00175 -0.00083 -0.00064
Lu41 -0.00088 -0.00382 -0.00376
Lu42 -0.00022 0.00083 -0.00021
Lu43 -0.00010 -0.00025 0.00062
Lu44 -0.00421 0.00761 -0.01209
Lu45 -0.00019 0.00075 0.00103
Lu46 0.00017 0.00041 0.00131
Lu47 -0.00055 0.00054 0.00073
Lu48 -0.03747 -0.04615 0.11545
Au1 0.00856 0.00936 -0.06407
Au2 -0.00137 0.00004 -0.00109
Au3 -0.00004 0.00017 0.00057
Au4 0.00099 0.00032 -0.00025
Au5 -0.00022 -0.00050 -0.00080
Au6 0.00048 -0.00074 -0.00042
Au7 0.00018 -0.00049 0.00066
Au8 0.00160 0.00200 0.00486

Au1 moved by 0.01500 0.00000 0.00000; energy -847291.923728
Ge1 0.00068 0.00084 0.00066
Ge2 0.00068 0.00007 0.00152
Ge3 0.00011 -0.00011 0.00003
Ge4 0.00038 0.00073 -0.00056
Ge5 0.00040 -0.00032 0.00010
Ge6 0.00117 0.00084 0.00084
Ge7 0.00101 0.00212 0.00185
Ge8 0.00068 -0.00010 -0.00074
Lu1 -0.00083 -0.00009 0.00020
Lu2 0.00100 -0.00237 0.00134
Lu3 -0.00015 -0.00109 0.00064
Lu4 0.00007 -0.00082 -0.00049
Lu5 0.00076 0.00096 -0.00017
Lu6 0.00004 -0.00072 -0.00022
Lu7 -0.00035 -0.00019 -0.00135
Lu8 0.00223 -0.00041 0.00011
Lu9 0.00217 0.00138 0.00103
Lu10 -0.00017 -0.00036 -0.00023
Lu11 -0.00022 -0.00020 0.00102
Lu12 0.00601 0.00123 0.00048
Lu13 -0.00071 -0.00008 -0.00049
Lu14 0.00014 0.00087 -0.00009
Lu15 -0.00026 0.00002 0.00017
Lu16 -0.00101 -0.00082 -0.00115
Lu17 0.00012 -0.00093 -0.00015
Lu18 0.01992 -0.00006 -0.01290
Lu19 0.04135 0.00566 0.01472
Lu20 -0.00088 0.00081 -0.00081
Lu21 0.00113 0.00027 -0.00063
Lu22 0.01063 0.01286 0.00313
Lu23 0.00025 -0.00037 0.00038
Lu24 0.00012 0.00097 0.00076
Lu25 0.00213 -0.00061 0.00228
Lu26 0.00088 0.00068 0.00040
Lu27 0.00034 0.00035 0.00062
Lu28 -0.00104 -0.00105 -0.00010
Lu29 0.00024 -0.00023 0.00067
Lu30 -0.00048 -0.00097 -0.00054
Lu31 0.00005 0.00046 0.00045
Lu32 0.00038 -0.00088 -0.00063
Lu33 -0.00018 0.00030 0.00004
Lu34 0.00059 -0.00097 0.00194
Lu35 -0.00001 -0.00029 0.00061
Lu36 0.00001 0.00068 -0.00063
Lu37 0.00009 -0.00002 0.00106
Lu38 0.00006 0.00053 -0.00020
Lu39 0.00040 0.00042 0.00130
Lu40 0.00086 0.00005 -0.00055
Lu41 -0.00103 0.00126 0.00060
Lu42 0.00014 -0.00005 -0.00045
Lu43 0.00040 0.00056 0.00044
Lu44 -0.00059 -0.00048 -0.00035
Lu45 0.00076 -0.00080 -0.00053
Lu46 -0.00049 -0.00004 0.00027
Lu47 -0.00039 0.00008 -0.00011
Lu48 -0.00159 0.00103 -0.01172
Au1 -0.09153 -0.01814 -0.00380
Au2 0.00243 -0.00135 0.00040
Au3 0.00041 0.00012 0.00041
Au4 0.00117 0.00270 -0.00192
Au5 -0.00040 -0.00024 -0.00051
Au6 0.00062 -0.00199 0.00047
Au7 -0.00004 -0.00112 0.00108
Au8 -0.00061 -0.00057 0.00003

Au1 moved by -0.01500 0.00000 0.00000; energy -847291.923990
Ge1 -0.00083 0.00122 -0.00009
Ge2 -0.00002 -0.00035 0.00037
Ge3 -0.00072 -0.00038 0.00010
Ge4 0.00004 0.00077 -0.00059
Ge5 -0.00001 0.00022 0.00086
Ge6 0.00007 0.00201 0.00152
Ge7 -0.00154 -0.00315 -0.00280
Ge8 0.00017 -0.00018 -0.00082
Lu1 -0.00065 -0.00017 -0.00016
Lu2 0.00015 0.00085 -0.00031
Lu3 -0.00095 0.00130 -0.00089
Lu4 0.00010 -0.00067 -0.00073
Lu5 0.00003 0.00045 0.00115
Lu6 0.00004 -0.00075 -0.00054
Lu7 0.00033 0.00018 0.00048
Lu8 -0.00095 0.00101 -0.00070
Lu9 -0.00010 -0.00113 -0.00072
Lu10 -0.00071 0.00061 0.00117
Lu11 -0.00023 -0.00033 0.00081
Lu12 -0.00435 0.00119 0.00043
Lu13 -0.00011 -0.00052 -0.00028
Lu14 -0.00080 0.00087 -0.00056
Lu15 0.00050 0.00012 -0.00029
Lu16 0.00024 -0.00009 -0.00054
Lu17 0.00004 -0.00055 -0.00126
Lu18 -0.02033 0.00119 0.01194
Lu19 -0.04273 -0.00715 -0.01603
Lu20 -0.00004 0.00047 -0.00048
Lu21 0.00028 -0.00033 -0.00100
Lu22 -0.01091 -0.01194 -0.00643
Lu23 -0.00094 -0.00007 0.00014
Lu24 -0.00004 0.00011 -0.00070
Lu25 0.00052 -0.00115 -0.00122
Lu26 0.00015 -0.00159 -0.00048
Lu27 -0.00086 -0.00050 0.00088
Lu28 -0.00101 -0.00031 -0.00053
Lu29 -0.00007 0.00000 0.00055
Lu30 -0.00050 -0.00098 -0.00076
Lu31 -0.00004 0.00118 -0.00095
Lu32 -0.00113 0.00161 0.00112
Lu33 0.00146 0.00078 -0.00009
Lu34 0.00069 -0.00118 0.00171
Lu35 0.00019 -0.00082 0.00053
Lu36 -0.00020 -0.00059 -0.00028
Lu37 -0.00059 -0.00057 -0.00080
Lu38 0.00024 0.00122 0.00016
Lu39 0.00069 -0.00016 0.00000
Lu40 -0.00095 -0.00052 -0.00023
Lu41 -0.00172 0.00189 0.00022
Lu42 -0.00036 0.00090 0.00022
Lu43 -0.00033 -0.00138 0.00031
Lu44 -0.00026 -0.00066 -0.00007
Lu45 -0.00103 0.00077 0.00135
Lu46 -0.00038 -0.00033 0.00037
Lu47 -0.00010 0.00029 -0.00034
Lu48 0.00261 0.00013 0.00864
Au1 0.09181 0.01720 0.00405
Au2 -0.00332 0.00132 -0.00044
Au3 -0.00043 0.00039 0.00062
Au4 0.00054 -0.00199 0.00223
Au5 0.00045 0.00015 -0.00160
Au6 -0.00019 0.00181 0.00070
Au7 -0.00105 -0.00120 -0.00079
Au8 0.00016 -0.00051 0.00182

Au1 moved by -0.00373 0.01453 0.00000; energy -847291.923812
Ge1 -0.00057 0.00136 -0.00014
Ge2 0.00037 0.00005 0.00129
Ge3 -0.00019 0.00010 0.00004
Ge4 0.00006 0.00090 -0.00043
Ge5 -0.00006 0.00044 0.00098
Ge6 0.00084 0.00172 0.00109
Ge7 0.00206 0.00085 0.00153
Ge8 0.00035 -0.00025 -0.00060
Lu1 -0.00081 -0.00015 0.00048
Lu2 -0.00363 0.01908 -0.01294
Lu3 -0.00275 0.03784 0.01350
Lu4 0.00045 -0.00099 -0.00069
Lu5 0.00059 0.00134 0.00007
Lu6 0.00015 -0.00056 -0.00041
Lu7 -0.00016 -0.00033 -0.00117
Lu8 -0.00093 0.00083 -0.00083
Lu9 0.00099 0.00340 -0.00087
Lu10 -0.00063 0.00038 0.00066
Lu11 -0.00041 -0.00024 0.00033
Lu12 0.00081 0.00342 0.00066
Lu13 -0.00052 -0.00127 -0.00085
Lu14 -0.00042 0.00071 -0.00040
Lu15 0.00030 0.00045 -0.00024
Lu16 -0.00045 -0.00106 -0.00070
Lu17 0.00002 -0.00080 -0.00056
Lu18 -0.00347 0.00134 0.00162
Lu19 -0.00259 -0.00038 0.00015
Lu20 -0.00064 0.00065 -0.00069
Lu21 0.00000 0.00034 -0.00142
Lu22 0.00900 0.01349 0.00293
Lu23 -0.00059 -0.00024 0.00036
Lu24 0.00058 0.00092 0.00076
Lu25 0.00100 -0.00082 0.00062
Lu26 0.00005 -0.00041 -0.00026
Lu27 0.00074 0.00042 0.00075
Lu28 -0.00069 -0.00056 -0.00025
Lu29 0.00016 0.00041 0.00054
Lu30 -0.00047 -0.00097 -0.00074
Lu31 -0.00049 0.00080 0.00035
Lu32 -0.00158 0.00170 0.00078
Lu33 0.00100 0.00079 -0.00037
Lu34 0.00078 -0.00110 0.00200
Lu35 0.00033 -0.00068 0.00089
Lu36 0.00013 -0.00081 -0.00044
Lu37 -0.00030 0.00032 -0.00025
Lu38 0.00038 0.00102 0.00073
Lu39 0.00003 -0.00005 0.00026
Lu40 -0.00013 0.00023 0.00050
Lu41 -0.00150 0.00219 0.00202
Lu42 0.00083 0.00097 0.00027
Lu43 -0.00012 0.00041 0.00035
Lu44 -0.00065 -0.00051 0.00032
Lu45 -0.00005 0.00046 0.00079
Lu46 -0.00016 -0.00004 0.00031
Lu47 -0.00042 0.00067 -0.00013
Lu48 0.00117 -0.00127 -0.01022
Au1 0.00524 -0.08982 -0.00148
Au2 -0.00212 0.00008 -0.00079
Au3 -0.00111 0.00067 0.00028
Au4 0.00298 0.00096 -0.00165
Au5 -0.00016 -0.00049 -0.00042
Au6 -0.00210 0.00329 0.00068
Au7 -0.00039 -0.00042 0.00114
Au8 -0.00013 -0.00083 -0.00009

Au1 moved by 0.00373 -0.01453 0.00000; energy -847291.923958
Ge1 0.00042 0.00071 0.00071
Ge2 0.00031 -0.00034 0.00061
Ge3 -0.00042 -0.00059 0.00010
Ge4 0.00036 0.00060 -0.00071
Ge5 0.00045 -0.00054 -0.00002
Ge6 0.00037 0.00115 0.00129
Ge7 -0.00262 -0.00185 -0.00249
Ge8 0.00049 -0.00003 -0.00096
Lu1 -0.00066 -0.00010 -0.00045
Lu2 0.00448 -0.01959 0.01294
Lu3 0.00167 -0.04029 -0.01468
Lu4 -0.00028 -0.00050 -0.00054
Lu5 0.00017 0.00009 0.00091
Lu6 -0.00007 -0.00091 -0.00035
Lu7 0.00013 0.00033 0.00030
Lu8 0.00219 -0.00026 0.00023
Lu9 0.00086 -0.00292 0.00128
Lu10 -0.00026 -0.00013 0.00028
Lu11 -0.00003 -0.00030 0.00149
Lu12 0.00055 -0.00079 0.00012
Lu13 -0.00034 0.00064 0.00010
Lu14 -0.00024 0.00104 -0.00026
Lu15 -0.00005 -0.00033 0.00012
Lu16 -0.00032 0.00019 -0.00100
Lu17 0.00014 -0.00069 -0.00084
Lu18 0.00199 -0.00010 -0.00156
Lu19 0.00400 -0.00059 -0.00045
Lu20 -0.00028 0.00061 -0.00059
Lu21 0.00138 -0.00037 -0.00020
Lu22 -0.00897 -0.01278 -0.00623
Lu23 -0.00010 -0.00021 0.00016
Lu24 -0.00050 0.00016 -0.00071
Lu25 0.00164 -0.00095 0.00042
Lu26 0.00099 -0.00048 0.00018
Lu27 -0.00126 -0.00058 0.00076
Lu28 -0.00136 -0.00080 -0.00041
Lu29 0.00001 -0.00063 0.00067
Lu30 -0.00051 -0.00099 -0.00056
Lu31 0.00051 0.00083 -0.00083
Lu32 0.00083 -0.00096 -0.00027
Lu33 0.00027 0.00028 0.00033
Lu34 0.00049 -0.00105 0.00166
Lu35 -0.00015 -0.00042 0.00024
Lu36 -0.00032 0.00090 -0.00047
Lu37 -0.00020 -0.00089 0.00050
Lu38 -0.00009 0.00073 -0.00080
Lu39 0.00107 0.00032 0.00105
Lu40 0.00000 -0.00070 -0.00129
Lu41 -0.00124 0.00099 -0.00117
Lu42 -0.00106 -0.00012 -0.00051
Lu43 0.00021 -0.00125 0.00039
Lu44 -0.00020 -0.00064 -0.00072
Lu45 -0.00026 -0.00048 0.00003
Lu46 -0.00070 -0.00035 0.00033
Lu47 -0.00007 -0.00030 -0.00032
Lu48 -0.00021 0.00248 0.00710
Au1 -0.00601 0.08952 0.00173
Au2 0.00123 -0.00014 0.00075
Au3 0.00106 -0.00013 0.00076
Au4 -0.00125 -0.00027 0.00196
Au5 0.00020 0.00041 -0.00169
Au6 0.00256 -0.00347 0.00050
Au7 -0.00071 -0.00189 -0.00085
Au8 -0.00032 -0.00026 0.00193

Au1 moved by -0.00452 -0.00573 0.01310; energy -847291.923918
Ge1 0.00047 0.00084 0.00030
Ge2 -0.00088 -0.00158 0.00067
Ge3 -0.00058 -0.00039 0.00009
Ge4 0.00020 0.00080 -0.00063
Ge5 -0.00011 0.00034 0.00055
Ge6 -0.00062 0.00207 0.00117
Ge7 0.00012 -0.00049 -0.00067
Ge8 0.00055 -0.00010 -0.00095
Lu1 -0.00067 -0.00019 -0.00044
Lu2 0.00422 -0.01737 0.01574
Lu3 0.00144 -0.00541 -0.00276
Lu4 0.00011 -0.00079 -0.00055
Lu5 -0.00009 -0.00028 -0.00320
Lu6 -0.00005 -0.00069 -0.00042
Lu7 0.00039 0.00023 0.00083
Lu8 0.00119 -0.00004 0.00033
Lu9 0.00034 -0.00187 0.00061
Lu10 -0.00100 0.00068 0.00111
Lu11 0.00045 -0.00053 0.00114
Lu12 -0.00103 -0.00032 0.00105
Lu13 0.00032 0.00034 0.00001
Lu14 -0.00069 0.00113 -0.00032
Lu15 0.00039 -0.00041 -0.00003
Lu16 0.00016 0.00102 -0.00074
Lu17 0.00000 -0.00067 -0.00121
Lu18 -0.01697 0.00155 0.01497
Lu19 -0.00521 0.00000 -0.00268
Lu20 -0.00053 0.00083 -0.00054
Lu21 0.00114 0.00006 -0.00085
Lu22 -0.00427 -0.00481 -0.00684
Lu23 -0.00095 -0.00013 -0.00005
Lu24 -0.00005 0.00039 -0.00039
Lu25 0.00218 -0.00059 0.00118
Lu26 0.00058 -0.00042 0.00014
Lu27 -0.00131 -0.00038 0.00059
Lu28 -0.00085 -0.00067 -0.00017
Lu29 0.00019 0.00022 0.00020
Lu30 -0.00050 -0.00086 -0.00078
Lu31 -0.00003 0.00115 -0.00106
Lu32 -0.00051 0.00079 0.00121
Lu33 0.00108 0.00050 0.00051
Lu34 0.00063 -0.00095 0.00150
Lu35 0.00014 -0.00079 0.00030
Lu36 -0.00024 0.00052 0.00009
Lu37 -0.00054 0.00008 -0.00038
Lu38 0.00000 0.00095 -0.00030
Lu39 0.00062 -0.00027 0.00056
Lu40 0.00046 -0.00038 -0.00085
Lu41 -0.00125 0.00259 0.00096
Lu42 -0.00023 0.00066 0.00012
Lu43 0.00008 -0.00136 0.00013
Lu44 -0.00031 -0.00047 0.00000
Lu45 -0.00021 0.00058 0.00045
Lu46 -0.00084 -0.00086 0.00042
Lu47 0.00009 -0.00037 -0.00053
Lu48 -0.00627 -0.00696 0.06359
Au1 0.03048 0.03927 -0.08829
Au2 -0.00035 -0.00006 -0.00048
Au3 0.00098 -0.00078 0.00078
Au4 -0.00225 -0.00342 0.00426
Au5 0.00034 0.00015 -0.00151
Au6 0.00065 -0.00066 -0.00008
Au7 -0.00067 -0.00131 -0.00008
Au8 0.00006 -0.00008 0.00222

Au1 moved by 0.00452 0.00573 -0.01310; energy -847291.923671
Ge1 -0.00063 0.00122 0.00027
Ge2 0.00150 0.00123 0.00123
Ge3 -0.00003 -0.00011 0.00005
Ge4 0.00022 0.00069 -0.00052
Ge5 0.00049 -0.00046 0.00040
Ge6 0.00188 0.00078 0.00119
Ge7 -0.00066 -0.00051 -0.00025
Ge8 0.00029 -0.00018 -0.00060
Lu1 -0.00081 -0.00005 0.00045
Lu2 -0.00354 0.01697 -0.01549
Lu3 -0.00249 0.00561 0.00248
Lu4 0.00005 -0.00070 -0.00067
Lu5 0.00087 0.00171 0.00418
Lu6 0.00013 -0.00077 -0.00035
Lu7 -0.00041 -0.00022 -0.00172
Lu8 0.00008 0.00062 -0.00093
Lu9 0.00181 0.00204 -0.00040
Lu10 0.00013 -0.00043 -0.00017
Lu11 -0.00091 0.00001 0.00068
Lu12 0.00224 0.00301 -0.00040
Lu13 -0.00111 -0.00094 -0.00079
Lu14 0.00001 0.00061 -0.00033
Lu15 -0.00014 0.00053 -0.00008
Lu16 -0.00093 -0.00186 -0.00097
Lu17 0.00018 -0.00082 -0.00020
Lu18 0.01664 -0.00054 -0.01568
Lu19 0.00660 -0.00089 0.00236
Lu20 -0.00039 0.00043 -0.00074
Lu21 0.00025 -0.00013 -0.00078
Lu22 0.00372 0.00506 0.00340
Lu23 0.00025 -0.00033 0.00058
Lu24 0.00012 0.00068 0.00043
Lu25 0.00047 -0.00118 -0.00016
Lu26 0.00046 -0.00048 -0.00022
Lu27 0.00079 0.00022 0.00094
Lu28 -0.00119 -0.00068 -0.00048
Lu29 -0.00003 -0.00047 0.00102
Lu30 -0.00048 -0.00109 -0.00052
Lu31 0.00004 0.00048 0.00055
Lu32 -0.00025 -0.00006 -0.00070
Lu33 0.00020 0.00057 -0.00056
Lu34 0.00064 -0.00120 0.00214
Lu35 0.00004 -0.00032 0.00083
Lu36 0.00006 -0.00043 -0.00100
Lu37 0.00002 -0.00066 0.00062
Lu38 0.00031 0.00079 0.00024
Lu39 0.00046 0.00054 0.00073
Lu40 -0.00055 -0.00010 0.00004
Lu41 -0.00149 0.00058 -0.00016
Lu42 0.00002 0.00019 -0.00036
Lu43 -0.00001 0.00054 0.00063
Lu44 -0.00053 -0.00067 -0.00041
Lu45 -0.00012 -0.00062 0.00036
Lu46 -0.00001 0.00049 0.00024
Lu47 -0.00059 0.00074 0.00008
Lu48 0.00684 0.00770 -0.06298
Au1 -0.03147 -0.04091 0.08511
Au2 -0.00050 0.00001 0.00042
Au3 -0.00104 0.00132 0.00023
Au4 0.00399 0.00413 -0.00396
Au5 -0.00030 -0.00024 -0.00060
Au6 -0.00021 0.00052 0.00123
Au7 -0.00044 -0.00100 0.00037
Au8 -0.00050 -0.00099 -0.00031

Au2 moved by 0.01500 0.00000 0.00000; energy -847291.924078
Ge1 0.00114 0.00346 -0.00099
Ge2 0.00026 0.00003 0.00098
Ge3 -0.00019 -0.00025 0.00032
Ge4 0.00014 0.00079 -0.00115
Ge5 0.00121 0.00250 0.00254
Ge6 0.00025 -0.00021 0.00183
Ge7 0.00019 -0.00128 -0.00100
Ge8 0.00038 -0.00028 -0.00101
Lu1 -0.00069 -0.00056 -0.00061
Lu2 -0.00093 -0.00101 0.00022
Lu3 -0.00053 0.00019 -0.00019
Lu4 0.00023 -0.00060 -0.00069
Lu5 0.00022 0.00062 0.00034
Lu6 -0.00028 -0.00028 -0.00051
Lu7 -0.00028 -0.00010 -0.00056
Lu8 -0.00110 0.00090 -0.00810
Lu9 0.03178 0.00597 0.01458
Lu10 -0.00004 -0.00011 0.00090
Lu11 -0.00052 -0.00009 0.00147
Lu12 0.00133 0.00151 0.00029
Lu13 0.00066 -0.00177 0.00060
Lu14 0.00124 0.00163 0.00257
Lu15 -0.00015 -0.00004 -0.00004
Lu16 -0.00023 -0.00106 -0.00088
Lu17 0.00042 -0.00060 -0.00078
Lu18 0.00037 0.00104 -0.00036
Lu19 0.00507 -0.00326 -0.00162
Lu20 -0.00056 0.00061 -0.00103
Lu21 0.00007 0.00052 -0.00031
Lu22 0.00121 -0.00045 -0.00321
Lu23 -0.00015 -0.00029 0.00027
Lu24 0.00098 -0.00094 -0.00073
Lu25 0.00176 -0.00032 0.00021
Lu26 0.00022 -0.00016 0.00075
Lu27 0.00243 -0.00111 -0.00077
Lu28 -0.00097 -0.00077 -0.00023
Lu29 0.00053 -0.00006 0.00080
Lu30 -0.00024 -0.00090 -0.00109
Lu31 0.00005 0.00088 -0.00037
Lu32 -0.00014 0.00069 0.00011
Lu33 0.00129 0.00042 -0.00077
Lu34 0.00081 -0.00121 0.00162
Lu35 -0.00014 -0.00022 0.00059
Lu36 0.00186 -0.00494 -0.00009
Lu37 -0.00033 0.00101 0.00069
Lu38 -0.00002 0.00093 0.00009
Lu39 -0.00017 0.00088 0.00091
Lu40 0.01010 0.00110 -0.00497
Lu41 -0.00149 0.00167 0.00171
Lu42 -0.00024 0.00117 -0.00078
Lu43 -0.00066 -0.00074 0.00025
Lu44 -0.00039 -0.00040 -0.00028
Lu45 0.01150 0.01508 0.00260
Lu46 -0.00042 -0.00027 0.00098
Lu47 0.00012 0.00004 -0.00114
Lu48 0.00192 -0.00041 -0.00034
Au1 0.00276 -0.00138 0.00006
Au2 -0.07347 -0.01385 -0.00415
Au3 0.00056 0.00038 0.00008
Au4 0.00100 0.00021 0.00098
Au5 0.00075 -0.00151 -0.00212
Au6 0.00007 -0.00046 0.00073
Au7 -0.00037 -0.00171 -0.00020
Au8 -0.00018 -0.00063 0.00098

Au2 moved by -0.01500 0.00000 0.00000; energy -847291.923926
Ge1 -0.00132 -0.00141 0.00160
Ge2 0.00041 -0.00034 0.00090
Ge3 -0.00041 -0.00024 -0.00019
Ge4 0.00028 0.00072 -0.00001
Ge5 -0.00082 -0.00258 -0.00154
Ge6 0.00095 0.00308 0.00051
Ge7 -0.00073 0.00026 0.00006
Ge8 0.00047 0.00000 -0.00054
Lu1 -0.00080 0.00030 0.00063
Lu2 0.00197 -0.00055 0.00088
Lu3 -0.00053 -0.00014 -0.00015
Lu4 -0.00005 -0.00090 -0.00053
Lu5 0.00055 0.00080 0.00065
Lu6 0.00038 -0.00121 -0.00027
Lu7 0.00024 0.00010 -0.00030
Lu8 0.00237 -0.00029 0.00755
Lu9 -0.02758 -0.00532 -0.01351
Lu10 -0.00084 0.00036 0.00004
Lu11 0.00008 -0.00046 0.00036
Lu12 -0.00012 0.00116 0.00037
Lu13 -0.00154 0.00111 -0.00124
Lu14 -0.00189 0.00010 -0.00320
Lu15 0.00041 0.00017 -0.00005
Lu16 -0.00055 0.00017 -0.00082
Lu17 -0.00028 -0.00088 -0.00066
Lu18 -0.00194 0.00006 0.00048
Lu19 -0.00366 0.00209 0.00107
Lu20 -0.00036 0.00067 -0.00026
Lu21 0.00131 -0.00062 -0.00132
Lu22 -0.00189 0.00061 -0.00043
Lu23 -0.00053 -0.00016 0.00025
Lu24 -0.00090 0.00204 0.00082
Lu25 0.00088 -0.00143 0.00084
Lu26 0.00084 -0.00075 -0.00084
Lu27 -0.00334 0.00119 0.00206
Lu28 -0.00109 -0.00058 -0.00043
Lu29 -0.00037 -0.00017 0.00041
Lu30 -0.00075 -0.00106 -0.00020
Lu31 -0.00004 0.00074 -0.00012
Lu32 -0.00062 0.00001 0.00039
Lu33 -0.00002 0.00067 0.00072
Lu34 0.00046 -0.00094 0.00204
Lu35 0.00032 -0.00089 0.00055
Lu36 -0.00196 0.00491 -0.00089
Lu37 -0.00017 -0.00160 -0.00045
Lu38 0.00032 0.00081 -0.00015
Lu39 0.00127 -0.00060 0.00042
Lu40 -0.01073 -0.00161 0.00487
Lu41 -0.00125 0.00151 -0.00085
Lu42 0.00002 -0.00031 0.00056
Lu43 0.00074 -0.00009 0.00051
Lu44 -0.00045 -0.00074 -0.00012
Lu45 -0.01214 -0.01591 -0.00208
Lu46 -0.00048 -0.00014 -0.00035
Lu47 -0.00063 0.00031 0.00070
Lu48 -0.00097 0.00162 -0.00266
Au1 -0.00300 0.00061 -0.00122
Au2 0.07174 0.01438 0.00317
Au3 -0.00058 0.00015 0.00092
Au4 0.00071 0.00046 -0.00069
Au5 -0.00072 0.00147 0.00000
Au6 0.00036 0.00034 0.00042
Au7 -0.00074 -0.00062 0.00045
Au8 -0.00027 -0.00045 0.00088

Au2 moved by -0.00373 0.01453 0.00000; energy -847291.923893
Ge1 0.00147 0.00246 -0.00112
Ge2 0.00014 -0.00022 0.00038
Ge3 -0.00068 -0.00025 0.00004
Ge4 0.00034 0.00054 -0.00138
Ge5 0.00248 0.00199 0.00268
Ge6 -0.00070 0.00072 0.00169
Ge7 -0.00022 -0.00018 -0.00016
Ge8 0.00020 -0.00029 -0.00059
Lu1 -0.00041 0.00011 0.00104
Lu2 0.00119 -0.00117 0.00046
Lu3 -0.00087 -0.00060 -0.00028
Lu4 0.00014 -0.00059 -0.00070
Lu5 0.00059 0.00097 0.00101
Lu6 0.00073 -0.00087 -0.00069
Lu7 0.00007 0.00000 -0.00041
Lu8 0.00113 -0.00105 -0.00812
Lu9 -0.00179 0.00039 0.00085
Lu10 -0.00029 -0.00016 0.00055
Lu11 -0.00021 -0.00019 0.00047
Lu12 0.00041 0.00199 -0.00002
Lu13 -0.00303 0.01193 -0.00929
Lu14 0.00025 0.00032 -0.00068
Lu15 0.00020 0.00004 0.00002
Lu16 0.00084 -0.00011 -0.00005
Lu17 0.00052 -0.00046 -0.00041
Lu18 -0.00065 0.00059 0.00059
Lu19 -0.00495 0.00761 0.00230
Lu20 -0.00019 0.00071 -0.00102
Lu21 0.00053 -0.00135 -0.00048
Lu22 -0.00053 0.00072 -0.00139
Lu23 -0.00031 0.00031 0.00023
Lu24 -0.00148 0.00163 0.00109
Lu25 0.00114 -0.00091 0.00057
Lu26 0.00074 0.00007 -0.00091
Lu27 0.00110 0.00220 0.00081
Lu28 -0.00161 -0.00066 -0.00069
Lu29 -0.00021 -0.00022 0.00037
Lu30 -0.00088 -0.00062 -0.00105
Lu31 -0.00003 0.00066 -0.00025
Lu32 -0.00016 0.00063 0.00024
Lu33 0.00080 0.00103 0.00031
Lu34 0.00086 -0.00133 0.00239
Lu35 -0.00025 0.00000 0.00092
Lu36 -0.00515 0.03652 0.01407
Lu37 -0.00083 -0.00007 0.00003
Lu38 0.00014 0.00076 0.00025
Lu39 0.00076 0.00193 0.00351
Lu40 -0.00027 0.00074 -0.00130
Lu41 -0.00134 0.00163 0.00027
Lu42 -0.00002 -0.00092 0.00041
Lu43 0.00051 -0.00080 0.00023
Lu44 -0.00013 -0.00056 -0.00035
Lu45 0.01365 0.01809 0.00363
Lu46 -0.00138 0.00217 -0.00064
Lu47 -0.00048 0.00030 -0.00111
Lu48 -0.00124 0.00110 -0.00224
Au1 -0.00214 -0.00034 -0.00132
Au2 0.00411 -0.08850 -0.00578
Au3 0.00005 0.00102 0.00011
Au4 0.00022 0.00022 -0.00023
Au5 -0.00208 0.00159 -0.00041
Au6 0.00010 -0.00026 0.00066
Au7 -0.00078 -0.00063 -0.00013
Au8 -0.00010 -0.00041 0.00101

Au2 moved by 0.00373 -0.01453 0.00000; energy -847291.923903
Ge1 -0.00169 -0.00040 0.00174
Ge2 0.00054 -0.00012 0.00151
Ge3 0.00007 -0.00023 0.00010
Ge4 0.00009 0.00096 0.00023
Ge5 -0.00206 -0.00209 -0.00169
Ge6 0.00191 0.00212 0.00064
Ge7 -0.00032 -0.00083 -0.00076
Ge8 0.00066 0.00001 -0.00096
Lu1 -0.00107 -0.00036 -0.00100
Lu2 -0.00013 -0.00038 0.00063
Lu3 -0.00019 0.00066 -0.00005
Lu4 0.00004 -0.00091 -0.00052
Lu5 0.00018 0.00045 -0.00002
Lu6 -0.00065 -0.00061 -0.00009
Lu7 -0.00011 -0.00001 -0.00046
Lu8 0.00013 0.00164 0.00760
Lu9 0.00381 -0.00024 -0.00068
Lu10 -0.00059 0.00041 0.00040
Lu11 -0.00024 -0.00036 0.00136
Lu12 0.00081 0.00070 0.00068
Lu13 0.00236 -0.01319 0.00945
Lu14 -0.00092 0.00144 0.00005
Lu15 0.00005 0.00009 -0.00013
Lu16 -0.00159 -0.00077 -0.00166
Lu17 -0.00036 -0.00102 -0.00104
Lu18 -0.00089 0.00053 -0.00047
Lu19 0.00681 -0.00914 -0.00308
Lu20 -0.00073 0.00057 -0.00028
Lu21 0.00084 0.00126 -0.00114
Lu22 -0.00013 -0.00058 -0.00226
Lu23 -0.00038 -0.00075 0.00029
Lu24 0.00156 -0.00059 -0.00101
Lu25 0.00152 -0.00086 0.00049
Lu26 0.00030 -0.00101 0.00080
Lu27 -0.00166 -0.00231 0.00064
Lu28 -0.00044 -0.00070 0.00004
Lu29 0.00037 -0.00001 0.00084
Lu30 -0.00012 -0.00135 -0.00024
Lu31 0.00004 0.00096 -0.00025
Lu32 -0.00060 0.00007 0.00025
Lu33 0.00047 0.00004 -0.00037
Lu34 0.00041 -0.00081 0.00126
Lu35 0.00044 -0.00109 0.00022
Lu36 0.00471 -0.03405 -0.01408
Lu37 0.00033 -0.00054 0.00021
Lu38 0.00015 0.00098 -0.00030
Lu39 0.00032 -0.00163 -0.00217
Lu40 0.00017 -0.00126 0.00054
Lu41 -0.00140 0.00154 0.00056
Lu42 -0.00021 0.00174 -0.00063
Lu43 -0.00043 -0.00003 0.00052
Lu44 -0.00071 -0.00058 -0.00005
Lu45 -0.01469 -0.01881 -0.00315
Lu46 0.00049 -0.00259 0.00129
Lu47 -0.00001 0.00004 0.00066
Lu48 0.00223 0.00013 -0.00076
Au1 0.00187 -0.00039 0.00016
Au2 -0.00456 0.08817 0.00468
Au3 -0.00007 -0.00050 0.00089
Au4 0.00149 0.00045 0.00052
Au5 0.00209 -0.00163 -0.00172
Au6 0.00033 0.00013 0.00049
Au7 -0.00031 -0.00169 0.00040
Au8 -0.00035 -0.00067 0.00085

Au2 moved by -0.00452 -0.00573 0.01310; energy -847291.923783
Ge1 -0.00310 -0.00325 0.00195
Ge2 0.00095 -0.00082 0.00113
Ge3 -0.00051 -0.00041 -0.00002
Ge4 0.00040 0.00092 -0.00016
Ge5 -0.00006 0.00072 -0.00003
Ge6 -0.00046 0.00065 0.00019
Ge7 -0.00032 -0.00017 -0.00035
Ge8 0.00009 -0.00059 -0.00082
Lu1 -0.00111 -0.00019 -0.00016
Lu2 0.00096 -0.00043 0.00068
Lu3 -0.00051 0.00034 0.00015
Lu4 0.00025 -0.00064 -0.00050
Lu5 0.00050 0.00077 0.00032
Lu6 -0.00112 -0.00169 0.00057
Lu7 -0.00001 0.00001 -0.00042
Lu8 -0.00698 -0.01103 0.04991
Lu9 0.00003 0.00052 -0.00120
Lu10 -0.00036 -0.00007 0.00078
Lu11 -0.00009 -0.00061 0.00077
Lu12 0.00092 0.00076 0.00102
Lu13 0.00285 -0.01156 0.01279
Lu14 0.00057 0.00026 0.00034
Lu15 0.00011 0.00023 -0.00010
Lu16 -0.00052 -0.00055 -0.00127
Lu17 -0.00065 -0.00097 -0.00111
Lu18 -0.00006 0.00044 -0.00020
Lu19 -0.00104 0.00104 0.00043
Lu20 -0.00073 0.00086 0.00002
Lu21 0.00048 -0.00068 -0.00081
Lu22 -0.00088 0.00021 -0.00172
Lu23 -0.00006 -0.00006 0.00076
Lu24 -0.00013 0.00120 0.00063
Lu25 0.00086 -0.00155 0.00118
Lu26 0.00051 0.00006 -0.00027
Lu27 -0.00200 -0.00024 0.00136
Lu28 -0.00026 -0.00134 0.00049
Lu29 -0.00004 -0.00013 0.00102
Lu30 -0.00015 -0.00118 -0.00030
Lu31 0.00015 0.00065 -0.00016
Lu32 0.00000 0.00085 -0.00030
Lu33 -0.00002 0.00050 0.00029
Lu34 0.00050 -0.00060 0.00140
Lu35 -0.00033 -0.00043 0.00102
Lu36 0.00031 -0.00120 -0.00013
Lu37 -0.00023 -0.00039 0.00003
Lu38 0.00012 0.00098 -0.00013
Lu39 0.00030 0.00088 0.00055
Lu40 -0.00804 -0.00121 0.00814
Lu41 -0.00123 0.00112 0.00018
Lu42 -0.00033 0.00142 -0.00055
Lu43 0.00030 -0.00041 0.00053
Lu44 -0.00048 -0.00055 0.00013
Lu45 -0.00333 -0.00521 -0.00201
Lu46 0.00048 -0.00081 0.00022
Lu47 -0.00062 -0.00040 -0.00414
Lu48 0.00099 0.00052 -0.00059
Au1 -0.00013 -0.00059 -0.00113
Au2 0.02376 0.03525 -0.07171
Au3 -0.00078 -0.00071 0.00111
Au4 0.00142 0.00069 -0.00032
Au5 -0.00010 -0.00004 -0.00148
Au6 0.00056 0.00045 0.00083
Au7 -0.00119 -0.00113 0.00033
Au8 -0.00037 -0.00044 0.00084

Au2 moved by 0.00452 0.00573 -0.01310; energy -847291.924047
Ge1 0.00288 0.00526 -0.00132
Ge2 -0.00027 0.00049 0.00076
Ge3 -0.00010 -0.00007 0.00016
Ge4 0.00002 0.00056 -0.00106
Ge5 0.00046 -0.00083 0.00098
Ge6 0.00161 0.00214 0.00217
Ge7 -0.00022 -0.00082 -0.00058
Ge8 0.00075 0.00029 -0.00073
Lu1 -0.00039 -0.00005 0.00021
Lu2 0.00005 -0.00112 0.00042
Lu3 -0.00054 -0.00029 -0.00048
Lu4 -0.00008 -0.00085 -0.00071
Lu5 0.00028 0.00065 0.00066
Lu6 0.00117 0.00019 -0.00134
Lu7 -0.00003 -0.00002 -0.00045
Lu8 0.00870 0.01224 -0.05362
Lu9 0.00196 -0.00040 0.00130
Lu10 -0.00051 0.00032 0.00018
Lu11 -0.00037 0.00006 0.00106
Lu12 0.00030 0.00192 -0.00033
Lu13 -0.00333 0.01004 -0.01272
Lu14 -0.00119 0.00150 -0.00093
Lu15 0.00016 -0.00012 0.00000
Lu16 -0.00025 -0.00036 -0.00044
Lu17 0.00080 -0.00049 -0.00033
Lu18 -0.00148 0.00066 0.00032
Lu19 0.00226 -0.00197 -0.00082
Lu20 -0.00022 0.00042 -0.00130
Lu21 0.00088 0.00056 -0.00081
Lu22 0.00026 -0.00002 -0.00191
Lu23 -0.00063 -0.00039 -0.00022
Lu24 0.00021 -0.00014 -0.00056
Lu25 0.00182 -0.00021 -0.00012
Lu26 0.00054 -0.00098 0.00017
Lu27 0.00155 0.00007 0.00016
Lu28 -0.00178 -0.00003 -0.00111
Lu29 0.00019 -0.00010 0.00021
Lu30 -0.00083 -0.00078 -0.00100
Lu31 -0.00013 0.00097 -0.00033
Lu32 -0.00074 -0.00012 0.00077
Lu33 0.00128 0.00056 -0.00033
Lu34 0.00077 -0.00157 0.00226
Lu35 0.00051 -0.00065 0.00014
Lu36 -0.00048 0.00111 -0.00087
Lu37 -0.00027 -0.00021 0.00020
Lu38 0.00017 0.00078 0.00007
Lu39 0.00079 -0.00056 0.00080
Lu40 0.00716 0.00081 -0.00827
Lu41 -0.00148 0.00205 0.00067
Lu42 0.00011 -0.00062 0.00035
Lu43 -0.00022 -0.00041 0.00022
Lu44 -0.00035 -0.00060 -0.00052
Lu45 0.00308 0.00520 0.00251
Lu46 -0.00137 0.00043 0.00043
Lu47 0.00011 0.00073 0.00366
Lu48 -0.00003 0.00071 -0.00240
Au1 -0.00015 -0.00016 -0.00002
Au2 -0.02445 -0.03465 0.07373
Au3 0.00079 0.00129 -0.00012
Au4 0.00031 -0.00001 0.00061
Au5 0.00013 -0.00003 -0.00064
Au6 -0.00013 -0.00055 0.00032
Au7 0.00006 -0.00118 -0.00005
Au8 -0.00007 -0.00065 0.00101

Au3 moved by 0.01500 0.00000 0.00000; energy -847291.923862
Ge1 -0.00016 0.00114 0.00025
Ge2 0.00009 -0.00005 0.00092
Ge3 -0.00030 -0.00007 -0.00003
Ge4 0.00135 0.00311 0.00104
Ge5 0.00001 0.00019 0.00089
Ge6 0.00029 0.00096 0.00134
Ge7 -0.00022 -0.00021 -0.00038
Ge8 0.00136 0.00267 -0.00311
Lu1 -0.00080 0.00018 0.00004
Lu2 0.00514 -0.00414 0.00233
Lu3 -0.00103 0.00090 0.00009
Lu4 0.00038 -0.00115 -0.00107
Lu5 -0.00024 -0.00003 0.00061
Lu6 0.00044 -0.00054 0.00037
Lu7 0.00158 -0.00086 -0.00130
Lu8 0.01800 0.02144 -0.00691
Lu9 0.00134 -0.00010 0.00054
Lu10 -0.00045 -0.00061 0.00043
Lu11 0.00099 -0.00119 0.00108
Lu12 0.00049 0.00116 0.00014
Lu13 -0.00056 -0.00011 -0.00051
Lu14 0.00069 0.00129 0.00004
Lu15 0.04236 0.00710 -0.01928
Lu16 -0.00009 -0.00054 -0.00091
Lu17 0.00041 -0.00089 -0.00080
Lu18 -0.00075 0.00115 0.00032
Lu19 0.00061 -0.00046 -0.00077
Lu20 -0.00003 0.00016 -0.00062
Lu21 0.00011 0.00072 0.00516
Lu22 -0.00005 0.00007 -0.00175
Lu23 -0.00053 0.00019 0.00034
Lu24 -0.00007 0.00073 0.00013
Lu25 0.00117 -0.00076 0.00097
Lu26 0.00029 -0.00106 -0.00003
Lu27 0.00045 0.00051 0.00121
Lu28 -0.00090 -0.00079 -0.00159
Lu29 0.00091 -0.00111 0.00213
Lu30 -0.00033 -0.00137 -0.00079
Lu31 0.00162 -0.00083 0.00069
Lu32 -0.00160 0.00052 -0.00069
Lu33 0.00072 0.00071 -0.00012
Lu34 0.01623 -0.00031 0.01127
Lu35 -0.00013 0.00066 -0.00027
Lu36 0.00083 0.00015 -0.00198
Lu37 -0.00020 -0.00015 -0.00039
Lu38 0.00122 -0.00773 0.00301
Lu39 0.00077 -0.00020 0.00165
Lu40 -0.00007 -0.00014 -0.00053
Lu41 -0.00134 0.00161 0.00073
Lu42 -0.00087 0.00229 0.00090
Lu43 -0.00100 -0.00096 0.00021
Lu44 -0.00005 0.00048 -0.00009
Lu45 0.00011 0.00059 -0.00069
Lu46 -0.00032 -0.00012 0.00037
Lu47 0.00018 -0.00001 0.00032
Lu48 0.00034 0.00037 -0.00163
Au1 0.00027 -0.00139 0.00030
Au2 0.00016 0.00017 -0.00063
Au3 -0.09144 -0.01961 0.00711
Au4 0.00306 -0.00062 -0.00042
Au5 -0.00013 -0.00029 -0.00164
Au6 0.00014 -0.00019 0.00052
Au7 -0.00032 -0.00131 0.00016
Au8 -0.00013 -0.00132 0.00133

Au3 moved by -0.01500 0.00000 0.00000; energy -847291.923869
Ge1 0.00000 0.00093 0.00032
Ge2 0.00056 -0.00026 0.00097
Ge3 -0.00030 -0.00041 0.00018
Ge4 -0.00092 -0.00162 -0.00221
Ge5 0.00038 -0.00032 0.00005
Ge6 0.00093 0.00191 0.00103
Ge7 -0.00032 -0.00076 -0.00054
Ge8 -0.00054 -0.00294 0.00151
Lu1 -0.00068 -0.00041 -0.00002
Lu2 -0.00394 0.00237 -0.00114
Lu3 -0.00003 -0.00087 -0.00044
Lu4 -0.00022 -0.00033 -0.00013
Lu5 0.00100 0.00143 0.00039
Lu6 -0.00037 -0.00093 -0.00118
Lu7 -0.00166 0.00085 0.00043
Lu8 -0.01732 -0.02193 0.00663
Lu9 0.00084 0.00026 -0.00033
Lu10 -0.00046 0.00085 0.00052
Lu11 -0.00149 0.00055 0.00066
Lu12 0.00071 0.00152 0.00053
Lu13 -0.00028 -0.00050 -0.00024
Lu14 -0.00137 0.00046 -0.00068
Lu15 -0.03964 -0.00646 0.01809
Lu16 -0.00067 -0.00035 -0.00078
Lu17 -0.00024 -0.00060 -0.00060
Lu18 -0.00080 -0.00004 -0.00019
Lu19 0.00064 -0.00049 0.00038
Lu20 -0.00088 0.00111 -0.00065
Lu21 0.00133 -0.00067 -0.00676
Lu22 -0.00059 0.00008 -0.00188
Lu23 -0.00017 -0.00065 0.00018
Lu24 0.00015 0.00035 -0.00006
Lu25 0.00148 -0.00100 0.00011
Lu26 0.00076 0.00016 -0.00006
Lu27 -0.00100 -0.00066 0.00030
Lu28 -0.00116 -0.00056 0.00095
Lu29 -0.00079 0.00088 -0.00092
Lu30 -0.00065 -0.00058 -0.00050
Lu31 -0.00161 0.00247 -0.00118
Lu32 0.00082 0.00014 0.00121
Lu33 0.00053 0.00035 0.00006
Lu34 -0.01581 -0.00193 -0.00855
Lu35 0.00032 -0.00175 0.00140
Lu36 -0.00103 -0.00007 0.00107
Lu37 -0.00029 -0.00045 0.00063
Lu38 -0.00082 0.00949 -0.00300
Lu39 0.00034 0.00049 -0.00034
Lu40 -0.00005 -0.00031 -0.00027
Lu41 -0.00137 0.00155 0.00011
Lu42 0.00044 -0.00132 -0.00104
Lu43 0.00105 0.00013 0.00052
Lu44 -0.00078 -0.00161 -0.00028
Lu45 -0.00041 -0.00061 0.00149
Lu46 -0.00057 -0.00029 0.00028
Lu47 -0.00067 0.00036 -0.00079
Lu48 0.00065 0.00086 -0.00137
Au1 -0.00057 0.00064 -0.00141
Au2 -0.00099 -0.00024 0.00059
Au3 0.09048 0.02099 -0.00465
Au4 -0.00129 0.00128 0.00075
Au5 0.00018 0.00020 -0.00045
Au6 0.00028 0.00005 0.00064
Au7 -0.00077 -0.00102 0.00012
Au8 -0.00033 0.00024 0.00054

Au3 moved by -0.00373 0.01453 0.00000; energy -847291.923853
Ge1 0.00000 0.00115 0.00039
Ge2 0.00042 -0.00003 0.00067
Ge3 -0.00057 -0.00016 0.00067
Ge4 0.00253 0.00266 0.00094
Ge5 0.00031 -0.00029 0.00076
Ge6 0.00011 0.00101 0.00112
Ge7 -0.00029 -0.00030 -0.00027
Ge8 0.00202 0.00208 -0.00292
Lu1 -0.00042 -0.00024 0.00018
Lu2 -0.00458 0.00588 -0.00168
Lu3 -0.00051 0.00004 0.00083
Lu4 0.00012 -0.00042 -0.00042
Lu5 0.00018 0.00277 0.00130
Lu6 -0.00026 -0.00056 0.00056
Lu7 -0.00173 0.00071 0.00029
Lu8 0.01689 0.02042 -0.00616
Lu9 0.00117 0.00063 -0.00118
Lu10 0.00091 0.00038 -0.00030
Lu11 -0.00236 0.01075 0.00705
Lu12 0.00072 0.00143 0.00068
Lu13 -0.00021 -0.00064 -0.00024
Lu14 -0.00087 0.00090 0.00033
Lu15 -0.00341 -0.00037 0.00016
Lu16 -0.00031 -0.00026 -0.00105
Lu17 -0.00030 -0.00040 -0.00004
Lu18 -0.00093 0.00001 0.00000
Lu19 0.00099 0.00072 -0.00049
Lu20 -0.00034 0.00094 -0.00131
Lu21 0.00197 0.00122 0.01093
Lu22 -0.00047 0.00025 -0.00168
Lu23 0.00035 -0.00017 0.00026
Lu24 0.00015 0.00039 -0.00014
Lu25 0.00165 -0.00093 0.00039
Lu26 0.00052 -0.00064 -0.00023
Lu27 -0.00026 0.00010 -0.00036
Lu28 -0.00117 -0.00036 -0.00011
Lu29 0.00053 0.00067 0.00015
Lu30 -0.00048 -0.00070 -0.00056
Lu31 -0.00176 0.00232 -0.00140
Lu32 0.00013 -0.00040 -0.00073
Lu33 0.00047 0.00037 -0.00018
Lu34 -0.00162 0.00070 0.00141
Lu35 -0.00012 -0.00012 0.00076
Lu36 -0.00027 -0.00004 0.00022
Lu37 -0.00039 -0.00009 0.00022
Lu38 -0.00752 0.04356 -0.01925
Lu39 0.00082 0.00051 0.00118
Lu40 0.00010 -0.00028 -0.00058
Lu41 -0.00148 0.00187 0.00037
Lu42 -0.00084 0.00028 -0.00054
Lu43 0.00086 -0.00044 0.00084
Lu44 -0.00028 -0.00073 -0.00024
Lu45 0.00022 0.00041 -0.00071
Lu46 -0.00060 -0.00023 0.00055
Lu47 -0.00031 0.00052 -0.00001
Lu48 0.00051 0.00072 -0.00136
Au1 -0.00039 0.00024 -0.00182
Au2 -0.00045 0.00070 -0.00060
Au3 0.00327 -0.09761 0.01169
Au4 -0.00101 0.00033 0.00079
Au5 -0.00039 0.00012 -0.00111
Au6 0.00016 -0.00002 0.00065
Au7 -0.00080 -0.00111 0.00018
Au8 -0.00038 -0.00019 0.00114

Au3 moved by 0.00373 -0.01453 0.00000; energy -847291.923813
Ge1 -0.00016 0.00092 0.00018
Ge2 0.00023 -0.00028 0.00122
Ge3 -0.00001 -0.00034 -0.00054
Ge4 -0.00215 -0.00116 -0.00213
Ge5 0.00008 0.00016 0.00020
Ge6 0.00111 0.00185 0.00124
Ge7 -0.00028 -0.00065 -0.00064
Ge8 -0.00115 -0.00237 0.00131
Lu1 -0.00107 0.00000 -0.00015
Lu2 0.00619 -0.00796 0.00313
Lu3 -0.00050 -0.00005 -0.00121
Lu4 0.00005 -0.00107 -0.00076
Lu5 0.00058 -0.00141 -0.00030
Lu6 0.00037 -0.00090 -0.00136
Lu7 0.00169 -0.00071 -0.00116
Lu8 -0.01652 -0.02054 0.00586
Lu9 0.00098 -0.00045 0.00139
Lu10 -0.00179 -0.00011 0.00124
Lu11 0.00202 -0.01194 -0.00600
Lu12 0.00047 0.00125 -0.00001
Lu13 -0.00063 0.00005 -0.00053
Lu14 0.00021 0.00086 -0.00098
Lu15 0.00352 0.00052 -0.00019
Lu16 -0.00045 -0.00063 -0.00064
Lu17 0.00046 -0.00110 -0.00137
Lu18 -0.00061 0.00110 0.00012
Lu19 0.00024 -0.00167 0.00010
Lu20 -0.00058 0.00034 0.00001
Lu21 -0.00048 -0.00123 -0.01243
Lu22 -0.00017 -0.00010 -0.00195
Lu23 -0.00105 -0.00029 0.00026
Lu24 -0.00007 0.00069 0.00021
Lu25 0.00100 -0.00083 0.00069
Lu26 0.00053 -0.00027 0.00015
Lu27 -0.00027 -0.00023 0.00189
Lu28 -0.00090 -0.00099 -0.00051
Lu29 -0.00038 -0.00091 0.00106
Lu30 -0.00050 -0.00124 -0.00074
Lu31 0.00177 -0.00072 0.00092
Lu32 -0.00092 0.00110 0.00125
Lu33 0.00079 0.00070 0.00013
Lu34 0.00289 -0.00295 0.00224
Lu35 0.00030 -0.00100 0.00038
Lu36 0.00008 0.00013 -0.00115
Lu37 -0.00010 -0.00052 0.00003
Lu38 0.00738 -0.03906 0.01825
Lu39 0.00030 -0.00024 0.00012
Lu40 -0.00023 -0.00017 -0.00022
Lu41 -0.00124 0.00129 0.00047
Lu42 0.00057 0.00059 0.00030
Lu43 -0.00078 -0.00040 -0.00009
Lu44 -0.00056 -0.00043 -0.00015
Lu45 -0.00052 -0.00042 0.00152
Lu46 -0.00029 -0.00018 0.00010
Lu47 -0.00019 -0.00017 -0.00047
Lu48 0.00048 0.00051 -0.00164
Au1 0.00008 -0.00100 0.00071
Au2 -0.00039 -0.00078 0.00056
Au3 -0.00254 0.09744 -0.00982
Au4 0.00278 0.00036 -0.00045
Au5 0.00044 -0.00020 -0.00098
Au6 0.00025 -0.00012 0.00051
Au7 -0.00029 -0.00122 0.00010
Au8 -0.00005 -0.00088 0.00072

Au3 moved by -0.00452 -0.00573 0.01310; energy -847291.923761
Ge1 -0.00006 0.00105 0.00027
Ge2 0.00053 -0.00029 0.00138
Ge3 -0.00043 0.00041 0.00014
Ge4 0.00069 0.00160 -0.00136
Ge5 0.00002 -0.00019 0.00034
Ge6 0.00062 0.00164 0.00118
Ge7 0.00032 -0.00103 -0.00041
Ge8 -0.00196 -0.00483 0.00262
Lu1 -0.00080 -0.00027 0.00029
Lu2 0.00280 -0.00487 0.00176
Lu3 -0.00046 0.00069 -0.00014
Lu4 0.00028 -0.00068 -0.00066
Lu5 0.00013 -0.00039 -0.00024
Lu6 0.00063 -0.00071 -0.00525
Lu7 -0.00044 0.00022 0.00010
Lu8 -0.01994 -0.02527 0.00789
Lu9 0.00094 -0.00065 0.00122
Lu10 -0.00147 0.00021 0.00059
Lu11 -0.00153 -0.00173 0.00456
Lu12 0.00070 0.00141 0.00053
Lu13 -0.00036 0.00000 -0.00027
Lu14 -0.00067 0.00053 -0.00048
Lu15 -0.02826 -0.00510 0.01286
Lu16 -0.00056 -0.00053 -0.00085
Lu17 -0.00016 -0.00042 -0.00064
Lu18 -0.00065 0.00006 0.00025
Lu19 0.00031 -0.00167 0.00028
Lu20 -0.00048 0.00061 -0.00003
Lu21 0.00532 0.00952 0.03085
Lu22 -0.00021 -0.00010 -0.00165
Lu23 0.00018 0.00013 0.00084
Lu24 0.00048 0.00060 -0.00012
Lu25 0.00200 -0.00080 0.00078
Lu26 0.00023 -0.00026 0.00021
Lu27 -0.00120 -0.00059 0.00102
Lu28 -0.00096 -0.00048 0.00017
Lu29 -0.00002 -0.00001 -0.00017
Lu30 -0.00059 -0.00113 0.00000
Lu31 0.00058 0.00012 0.00011
Lu32 0.00134 0.00247 0.00109
Lu33 0.00052 0.00052 0.00019
Lu34 0.00265 -0.00210 0.00776
Lu35 0.00029 -0.00188 0.00069
Lu36 -0.00129 -0.00005 0.00063
Lu37 -0.00052 -0.00012 0.00003
Lu38 0.00382 -0.02239 0.00951
Lu39 0.00093 -0.00001 0.00063
Lu40 -0.00026 0.00017 -0.00019
Lu41 -0.00130 0.00141 0.00028
Lu42 0.00109 -0.00055 -0.00117
Lu43 -0.00006 -0.00017 0.00006
Lu44 -0.00072 -0.00053 -0.00037
Lu45 -0.00055 -0.00053 0.00109
Lu46 -0.00054 -0.00018 0.00037
Lu47 -0.00087 0.00007 -0.00121
Lu48 0.00039 0.00085 -0.00154
Au1 -0.00032 -0.00044 -0.00026
Au2 -0.00101 -0.00087 0.00074
Au3 0.04016 0.05781 -0.07674
Au4 0.00005 0.00114 -0.00031
Au5 -0.00009 -0.00039 -0.00096
Au6 0.00111 0.00071 0.00036
Au7 -0.00060 -0.00118 0.00056
Au8 0.00024 -0.00059 0.00077

Au3 moved by 0.00452 0.00573 -0.01310; energy -847291.923816
Ge1 -0.00010 0.00102 0.00030
Ge2 0.00012 -0.00002 0.00051
Ge3 -0.00018 -0.00092 0.00000
Ge4 -0.00025 -0.00007 0.00024
Ge5 0.00037 0.00007 0.00062
Ge6 0.00061 0.00124 0.00119
Ge7 -0.00087 0.00006 -0.00050
Ge8 0.00285 0.00464 -0.00424
Lu1 -0.00069 0.00003 -0.00028
Lu2 -0.00157 0.00314 -0.00060
Lu3 -0.00059 -0.00067 -0.00021
Lu4 -0.00010 -0.00080 -0.00055
Lu5 0.00063 0.00180 0.00124
Lu6 -0.00055 -0.00076 0.00455
Lu7 0.00038 -0.00021 -0.00094
Lu8 0.02009 0.02447 -0.00821
Lu9 0.00124 0.00082 -0.00102
Lu10 0.00058 0.00003 0.00036
Lu11 0.00115 0.00107 -0.00294
Lu12 0.00049 0.00128 0.00013
Lu13 -0.00046 -0.00062 -0.00048
Lu14 -0.00003 0.00123 -0.00017
Lu15 0.02980 0.00537 -0.01324
Lu16 -0.00022 -0.00037 -0.00084
Lu17 0.00032 -0.00109 -0.00077
Lu18 -0.00088 0.00104 -0.00013
Lu19 0.00093 0.00069 -0.00067
Lu20 -0.00044 0.00066 -0.00125
Lu21 -0.00357 -0.00895 -0.03127
Lu22 -0.00043 0.00025 -0.00198
Lu23 -0.00088 -0.00059 -0.00031
Lu24 -0.00040 0.00048 0.00018
Lu25 0.00063 -0.00096 0.00028
Lu26 0.00081 -0.00064 -0.00030
Lu27 0.00062 0.00045 0.00048
Lu28 -0.00109 -0.00087 -0.00079
Lu29 0.00017 -0.00022 0.00139
Lu30 -0.00039 -0.00082 -0.00129
Lu31 -0.00054 0.00148 -0.00057
Lu32 -0.00209 -0.00175 -0.00061
Lu33 0.00076 0.00053 -0.00025
Lu34 -0.00157 -0.00004 -0.00427
Lu35 -0.00012 0.00078 0.00046
Lu36 0.00110 0.00015 -0.00154
Lu37 0.00001 -0.00048 0.00021
Lu38 -0.00377 0.02502 -0.00961
Lu39 0.00018 0.00026 0.00067
Lu40 0.00013 -0.00062 -0.00060
Lu41 -0.00143 0.00175 0.00056
Lu42 -0.00133 0.00146 0.00095
Lu43 0.00016 -0.00066 0.00069
Lu44 -0.00010 -0.00062 -0.00003
Lu45 0.00025 0.00050 -0.00029
Lu46 -0.00036 -0.00022 0.00029
Lu47 0.00037 0.00029 0.00074
Lu48 0.00061 0.00038 -0.00147
Au1 0.00001 -0.00029 -0.00086
Au2 0.00016 0.00077 -0.00080
Au3 -0.04049 -0.05733 0.07675
Au4 0.00170 -0.00045 0.00066
Au5 0.00015 0.00030 -0.00114
Au6 -0.00068 -0.00082 0.00077
Au7 -0.00050 -0.00115 -0.00029
Au8 -0.00069 -0.00050 0.00109

Au4 moved by 0.01500 0.00000 0.00000; energy -847291.923920
Ge1 0.00006 0.00084 0.00022
Ge2 0.00005 -0.00026 0.00095
Ge3 -0.00044 -0.00023 -0.00027
Ge4 0.00093 0.00072 -0.00103
Ge5 0.00025 -0.00022 0.00001
Ge6 0.00091 0.00089 0.00169
Ge7 -0.00067 -0.00075 -0.00027
Ge8 0.00071 -0.00045 -0.00008
Lu1 -0.00047 -0.00058 0.00021
Lu2 0.03570 0.00360 -0.01434
Lu3 0.00028 -0.00005 -0.00044
Lu4 0.00002 -0.00072 -0.00063
Lu5 0.00031 0.00133 -0.00009
Lu6 0.00017 -0.00067 -0.00001
Lu7 -0.00085 0.00103 0.00582
Lu8 0.00210 0.00000 0.00007
Lu9 0.00090 0.00028 0.00005
Lu10 -0.00094 0.00033 0.00029
Lu11 -0.00017 -0.00029 0.00085
Lu12 0.00056 0.00182 -0.00004
Lu13 -0.00059 -0.00058 0.00013
Lu14 0.00765 -0.00132 -0.00209
Lu15 0.00126 0.00074 -0.00133
Lu16 -0.00023 -0.00050 -0.00065
Lu17 0.00028 -0.00110 -0.00103
Lu18 0.00069 -0.00491 0.00083
Lu19 0.00052 0.00027 -0.00039
Lu20 -0.00015 0.00070 -0.00086
Lu21 0.00178 -0.00119 -0.00128
Lu22 0.00043 0.00019 -0.00163
Lu23 -0.00076 -0.00028 0.00027
Lu24 0.00002 0.00068 0.00087
Lu25 0.00110 -0.00066 0.00066
Lu26 0.00076 0.00041 0.00019
Lu27 0.01765 0.00157 0.01178
Lu28 -0.00104 -0.00046 -0.00014
Lu29 0.00771 0.00966 -0.00364
Lu30 -0.00035 -0.00082 -0.00095
Lu31 0.00050 0.00174 -0.00097
Lu32 -0.00022 0.00039 0.00035
Lu33 0.00023 0.00057 -0.00001
Lu34 0.00155 -0.00070 0.00219
Lu35 0.00042 -0.00019 0.00005
Lu36 0.00061 0.00032 -0.00016
Lu37 -0.00032 -0.00022 0.00021
Lu38 0.00002 0.00098 0.00034
Lu39 0.00007 -0.00019 0.00070
Lu40 0.00021 -0.00048 -0.00012
Lu41 -0.00122 0.00164 0.00060
Lu42 0.00096 0.00093 -0.00043
Lu43 0.00292 -0.00062 0.00100
Lu44 0.00045 -0.00059 -0.00228
Lu45 0.00039 -0.00127 0.00115
Lu46 -0.00046 -0.00032 -0.00032
Lu47 -0.00023 0.00045 -0.00012
Lu48 0.00069 0.00110 -0.00136
Au1 0.00018 0.00189 -0.00303
Au2 -0.00026 -0.00066 0.00038
Au3 0.00214 -0.00112 -0.00030
Au4 -0.08505 -0.01265 0.00690
Au5 0.00004 0.00228 0.00090
Au6 0.00047 -0.00043 0.00041
Au7 -0.00041 -0.00114 -0.00018
Au8 0.00017 -0.00073 0.00041

Au4 moved by -0.01500 0.00000 0.00000; energy -847291.923885
Ge1 -0.00024 0.00123 0.00034
Ge2 0.00059 -0.00004 0.00095
Ge3 -0.00016 -0.00024 0.00039
Ge4 -0.00049 0.00078 -0.00012
Ge5 0.00014 0.00010 0.00094
Ge6 0.00032 0.00195 0.00068
Ge7 0.00013 -0.00023 -0.00064
Ge8 0.00013 0.00019 -0.00149
Lu1 -0.00103 0.00034 -0.00017
Lu2 -0.03693 -0.00557 0.01629
Lu3 -0.00134 0.00009 0.00010
Lu4 0.00016 -0.00077 -0.00060
Lu5 0.00048 0.00012 0.00110
Lu6 -0.00008 -0.00078 -0.00075
Lu7 0.00082 -0.00109 -0.00665
Lu8 -0.00082 0.00058 -0.00068
Lu9 0.00126 -0.00012 0.00017
Lu10 0.00005 -0.00006 0.00067
Lu11 -0.00025 -0.00024 0.00098
Lu12 0.00063 0.00085 0.00070
Lu13 -0.00026 -0.00002 -0.00089
Lu14 -0.00767 0.00267 0.00110
Lu15 -0.00113 -0.00049 0.00110
Lu16 -0.00053 -0.00040 -0.00103
Lu17 -0.00011 -0.00040 -0.00038
Lu18 -0.00227 0.00611 -0.00079
Lu19 0.00073 -0.00120 0.00001
Lu20 -0.00078 0.00057 -0.00044
Lu21 -0.00036 0.00114 -0.00034
Lu22 -0.00104 -0.00004 -0.00200
Lu23 0.00005 -0.00017 0.00026
Lu24 0.00005 0.00040 -0.00079
Lu25 0.00154 -0.00111 0.00042
Lu26 0.00028 -0.00131 -0.00030
Lu27 -0.01717 -0.00157 -0.00928
Lu28 -0.00103 -0.00089 -0.00048
Lu29 -0.00727 -0.00926 0.00458
Lu30 -0.00062 -0.00114 -0.00035
Lu31 -0.00050 -0.00013 0.00051
Lu32 -0.00052 0.00033 0.00014
Lu33 0.00103 0.00049 -0.00005
Lu34 -0.00024 -0.00145 0.00147
Lu35 -0.00024 -0.00089 0.00109
Lu36 -0.00078 -0.00025 -0.00076
Lu37 -0.00018 -0.00038 0.00004
Lu38 0.00029 0.00077 -0.00041
Lu39 0.00102 0.00046 0.00059
Lu40 -0.00033 0.00003 -0.00067
Lu41 -0.00153 0.00153 0.00025
Lu42 -0.00118 -0.00008 0.00019
Lu43 -0.00276 -0.00015 -0.00020
Lu44 -0.00129 -0.00056 0.00189
Lu45 -0.00072 0.00125 -0.00035
Lu46 -0.00042 -0.00009 0.00097
Lu47 -0.00027 -0.00009 -0.00034
Lu48 0.00030 0.00014 -0.00162
Au1 -0.00045 -0.00263 0.00192
Au2 -0.00055 0.00059 -0.00045
Au3 -0.00221 0.00168 0.00131
Au4 0.08711 0.01307 -0.00778
Au5 0.00000 -0.00234 -0.00298
Au6 -0.00006 0.00030 0.00074
Au7 -0.00069 -0.00119 0.00047
Au8 -0.00060 -0.00035 0.00142

Au4 moved by -0.00373 0.01453 0.00000; energy -847291.923852
Ge1 -0.00035 0.00118 0.00002
Ge2 0.00034 -0.00037 0.00109
Ge3 0.00024 -0.00032 -0.00031
Ge4 -0.00036 0.00118 0.00010
Ge5 0.00010 -0.00002 0.00040
Ge6 -0.00080 0.00351 0.00084
Ge7 -0.00053 -0.00101 -0.00050
Ge8 0.00014 0.00028 -0.00157
Lu1 -0.00105 -0.00033 -0.00016
Lu2 -0.00539 0.00094 0.00081
Lu3 -0.00018 0.00030 -0.00033
Lu4 -0.00008 -0.00059 -0.00078
Lu5 0.00070 0.00055 0.00001
Lu6 0.00007 -0.00030 -0.00063
Lu7 0.00145 -0.00109 0.00570
Lu8 0.00071 0.00050 -0.00051
Lu9 0.00134 0.00049 -0.00005
Lu10 -0.00052 0.00008 0.00093
Lu11 -0.00032 -0.00057 0.00139
Lu12 0.00097 0.00102 0.00073
Lu13 -0.00046 -0.00009 -0.00045
Lu14 -0.00390 0.00235 0.00083
Lu15 -0.00052 0.00397 0.00072
Lu16 -0.00049 -0.00066 -0.00049
Lu17 -0.00052 -0.00051 -0.00053
Lu18 -0.00277 0.03447 -0.01576
Lu19 0.00038 -0.00030 -0.00026
Lu20 -0.00057 0.00040 -0.00072
Lu21 -0.00045 0.00035 -0.00056
Lu22 -0.00030 0.00103 -0.00181
Lu23 -0.00023 -0.00026 0.00022
Lu24 -0.00006 0.00040 0.00060
Lu25 0.00132 -0.00067 0.00070
Lu26 0.00084 0.00104 -0.00001
Lu27 -0.00017 0.00125 0.00066
Lu28 -0.00131 -0.00013 -0.00249
Lu29 0.00752 0.01060 -0.00303
Lu30 -0.00044 -0.00082 -0.00032
Lu31 0.00094 0.00182 -0.00075
Lu32 -0.00132 0.00133 0.00052
Lu33 0.00056 0.00083 0.00030
Lu34 0.00076 -0.00061 0.00125
Lu35 0.00038 -0.00021 0.00043
Lu36 -0.00026 -0.00029 -0.00078
Lu37 -0.00054 0.00010 0.00046
Lu38 -0.00011 0.00043 0.00014
Lu39 0.00103 -0.00002 0.00066
Lu40 0.00016 -0.00029 -0.00036
Lu41 -0.00129 0.00151 0.00070
Lu42 0.00101 0.00109 0.00000
Lu43 -0.00440 0.01492 0.00765
Lu44 -0.00031 -0.00073 -0.00015
Lu45 -0.00141 0.00103 -0.00062
Lu46 -0.00057 -0.00030 -0.00017
Lu47 -0.00022 -0.00011 -0.00028
Lu48 0.00082 0.00094 -0.00118
Au1 0.00203 0.00028 -0.00282
Au2 -0.00057 -0.00003 0.00015
Au3 -0.00150 0.00036 0.00116
Au4 0.00952 -0.08031 0.00647
Au5 0.00265 0.00125 0.00127
Au6 -0.00044 0.00045 0.00147
Au7 -0.00048 -0.00102 -0.00014
Au8 -0.00076 -0.00027 0.00011

Au4 moved by 0.00373 -0.01453 0.00000; energy -847291.924036
Ge1 0.00019 0.00089 0.00054
Ge2 0.00032 0.00006 0.00081
Ge3 -0.00084 -0.00016 0.00043
Ge4 0.00079 0.00033 -0.00125
Ge5 0.00029 -0.00010 0.00054
Ge6 0.00207 -0.00068 0.00151
Ge7 0.00000 0.00002 -0.00041
Ge8 0.00070 -0.00053 0.00001
Lu1 -0.00044 0.00009 0.00018
Lu2 0.00662 -0.00249 0.00018
Lu3 -0.00088 -0.00023 0.00000
Lu4 0.00026 -0.00090 -0.00045
Lu5 0.00010 0.00087 0.00098
Lu6 0.00002 -0.00116 -0.00014
Lu7 -0.00152 0.00106 -0.00649
Lu8 0.00055 0.00010 -0.00010
Lu9 0.00081 -0.00032 0.00026
Lu10 -0.00037 0.00021 0.00007
Lu11 -0.00013 0.00002 0.00044
Lu12 0.00022 0.00167 -0.00007
Lu13 -0.00039 -0.00051 -0.00030
Lu14 0.00350 -0.00076 -0.00162
Lu15 0.00045 -0.00348 -0.00105
Lu16 -0.00027 -0.00024 -0.00119
Lu17 0.00068 -0.00100 -0.00087
Lu18 0.00132 -0.03558 0.01672
Lu19 0.00086 -0.00064 -0.00012
Lu20 -0.00035 0.00088 -0.00056
Lu21 0.00184 -0.00041 -0.00106
Lu22 -0.00033 -0.00085 -0.00183
Lu23 -0.00046 -0.00018 0.00031
Lu24 0.00013 0.00068 -0.00053
Lu25 0.00134 -0.00110 0.00037
Lu26 0.00020 -0.00195 -0.00008
Lu27 -0.00036 -0.00131 0.00087
Lu28 -0.00075 -0.00122 0.00184
Lu29 -0.00681 -0.01034 0.00397
Lu30 -0.00053 -0.00114 -0.00098
Lu31 -0.00094 -0.00021 0.00029
Lu32 0.00057 -0.00057 -0.00002
Lu33 0.00069 0.00024 -0.00037
Lu34 0.00053 -0.00154 0.00239
Lu35 -0.00020 -0.00086 0.00071
Lu36 0.00007 0.00035 -0.00013
Lu37 0.00004 -0.00070 -0.00021
Lu38 0.00041 0.00132 -0.00020
Lu39 0.00005 0.00029 0.00063
Lu40 -0.00029 -0.00017 -0.00043
Lu41 -0.00145 0.00166 0.00014
Lu42 -0.00124 -0.00025 -0.00025
Lu43 0.00428 -0.01479 -0.00607
Lu44 -0.00054 -0.00042 -0.00024
Lu45 0.00108 -0.00103 0.00142
Lu46 -0.00033 -0.00011 0.00082
Lu47 -0.00028 0.00046 -0.00018
Lu48 0.00018 0.00028 -0.00181
Au1 -0.00235 -0.00098 0.00170
Au2 -0.00026 -0.00004 -0.00022
Au3 0.00142 0.00016 -0.00015
Au4 -0.00827 0.08133 -0.00723
Au5 -0.00257 -0.00132 -0.00335
Au6 0.00084 -0.00057 -0.00031
Au7 -0.00062 -0.00132 0.00042
Au8 0.00031 -0.00080 0.00171

Au4 moved by -0.00452 -0.00573 0.01310; energy -847291.923928
Ge1 -0.00011 0.00109 0.00040
Ge2 0.00004 -0.00029 0.00183
Ge3 -0.00003 0.00038 0.00061
Ge4 -0.00022 0.00057 -0.00074
Ge5 0.00020 -0.00020 0.00076
Ge6 0.00146 0.00124 0.00085
Ge7 -0.00027 -0.00023 -0.00064
Ge8 0.00070 -0.00054 -0.00080
Lu1 -0.00075 0.00038 -0.00017
Lu2 -0.02241 -0.00530 0.01041
Lu3 -0.00093 -0.00022 -0.00017
Lu4 0.00050 -0.00114 -0.00052
Lu5 0.00082 0.00144 0.00150
Lu6 0.00003 -0.00061 -0.00035
Lu7 0.00432 0.00529 0.03500
Lu8 0.00037 0.00060 -0.00090
Lu9 0.00073 -0.00040 0.00012
Lu10 -0.00042 -0.00008 -0.00016
Lu11 -0.00051 -0.00029 0.00050
Lu12 0.00025 0.00101 0.00012
Lu13 -0.00030 -0.00044 -0.00075
Lu14 -0.00531 0.00205 0.00062
Lu15 0.00040 -0.00361 0.00175
Lu16 -0.00053 -0.00038 -0.00134
Lu17 0.00064 -0.00058 -0.00060
Lu18 -0.00002 -0.02103 0.00989
Lu19 0.00064 -0.00090 0.00003
Lu20 -0.00090 0.00090 -0.00052
Lu21 0.00044 0.00044 0.00005
Lu22 -0.00009 -0.00003 -0.00640
Lu23 0.00007 -0.00029 0.00019
Lu24 -0.00007 0.00041 -0.00004
Lu25 0.00155 -0.00105 0.00021
Lu26 0.00069 -0.00223 0.00006
Lu27 0.00048 -0.00032 0.00616
Lu28 -0.00098 -0.00232 0.00183
Lu29 -0.00875 -0.01239 0.00276
Lu30 -0.00047 -0.00101 -0.00049
Lu31 -0.00075 -0.00045 0.00015
Lu32 -0.00029 -0.00033 -0.00029
Lu33 0.00097 0.00056 -0.00014
Lu34 -0.00028 -0.00167 0.00170
Lu35 -0.00031 -0.00113 0.00127
Lu36 0.00004 0.00028 -0.00017
Lu37 -0.00043 -0.00023 -0.00003
Lu38 0.00022 0.00083 0.00022
Lu39 0.00059 0.00044 0.00073
Lu40 0.00015 -0.00047 -0.00055
Lu41 -0.00147 0.00140 0.00010
Lu42 -0.00149 -0.00004 -0.00017
Lu43 -0.00088 -0.00090 0.00433
Lu44 -0.00198 -0.00092 0.00181
Lu45 0.00010 -0.00020 0.00123
Lu46 -0.00020 -0.00013 0.00097
Lu47 -0.00030 0.00045 -0.00040
Lu48 -0.00035 -0.00062 -0.00189
Au1 -0.00297 -0.00362 0.00390
Au2 0.00032 0.00007 -0.00055
Au3 -0.00082 0.00121 0.00010
Au4 0.03833 0.04540 -0.07513
Au5 0.00084 0.00096 -0.00084
Au6 0.00010 0.00072 0.00014
Au7 -0.00079 -0.00143 0.00008
Au8 0.00038 -0.00012 0.00237

Au4 moved by 0.00452 0.00573 -0.01310; energy -847291.923745
Ge1 -0.00006 0.00097 0.00016
Ge2 0.00062 -0.00001 0.00007
Ge3 -0.00059 -0.00088 -0.00047
Ge4 0.00063 0.00094 -0.00039
Ge5 0.00018 0.00007 0.00019
Ge6 -0.00022 0.00162 0.00150
Ge7 -0.00026 -0.00076 -0.00029
Ge8 0.00014 0.00027 -0.00075
Lu1 -0.00074 -0.00061 0.00021
Lu2 0.02243 0.00365 -0.00916
Lu3 -0.00012 0.00027 -0.00016
Lu4 -0.00033 -0.00035 -0.00069
Lu5 -0.00005 -0.00002 -0.00053
Lu6 0.00005 -0.00085 -0.00042
Lu7 -0.00475 -0.00584 -0.03761
Lu8 0.00088 -0.00002 0.00030
Lu9 0.00142 0.00056 0.00009
Lu10 -0.00047 0.00033 0.00111
Lu11 0.00006 -0.00026 0.00131
Lu12 0.00094 0.00167 0.00054
Lu13 -0.00055 -0.00017 0.00001
Lu14 0.00488 -0.00045 -0.00131
Lu15 -0.00028 0.00392 -0.00194
Lu16 -0.00024 -0.00052 -0.00034
Lu17 -0.00045 -0.00092 -0.00080
Lu18 -0.00136 0.02118 -0.00960
Lu19 0.00060 -0.00003 -0.00039
Lu20 -0.00002 0.00037 -0.00076
Lu21 0.00098 -0.00050 -0.00168
Lu22 -0.00055 0.00018 0.00273
Lu23 -0.00078 -0.00016 0.00033
Lu24 0.00014 0.00067 0.00013
Lu25 0.00110 -0.00073 0.00084
Lu26 0.00035 0.00132 -0.00018
Lu27 -0.00083 0.00017 -0.00456
Lu28 -0.00109 0.00098 -0.00250
Lu29 0.00966 0.01314 -0.00182
Lu30 -0.00051 -0.00095 -0.00082
Lu31 0.00075 0.00207 -0.00061
Lu32 -0.00046 0.00104 0.00078
Lu33 0.00029 0.00050 0.00008
Lu34 0.00160 -0.00048 0.00196
Lu35 0.00048 0.00007 -0.00013
Lu36 -0.00023 -0.00021 -0.00074
Lu37 -0.00007 -0.00036 0.00028
Lu38 0.00008 0.00094 -0.00027
Lu39 0.00052 -0.00018 0.00056
Lu40 -0.00027 0.00000 -0.00024
Lu41 -0.00127 0.00176 0.00073
Lu42 0.00126 0.00089 -0.00009
Lu43 0.00090 0.00024 -0.00349
Lu44 0.00115 -0.00023 -0.00222
Lu45 -0.00045 0.00021 -0.00044
Lu46 -0.00068 -0.00028 -0.00030
Lu47 -0.00019 -0.00010 -0.00006
Lu48 0.00134 0.00183 -0.00110
Au1 0.00264 0.00286 -0.00500
Au2 -0.00115 -0.00012 0.00048
Au3 0.00079 -0.00069 0.00092
Au4 -0.03624 -0.04426 0.07717
Au5 -0.00081 -0.00108 -0.00131
Au6 0.00033 -0.00084 0.00101
Au7 -0.00032 -0.00090 0.00022
Au8 -0.00082 -0.00095 -0.00054

Au5 moved by 0.01500 0.00000 0.00000; energy -847291.923926
Ge1 0.00014 0.00067 -0.00021
Ge2 0.00090 -0.00025 0.00178
Ge3 -0.00019 -0.00018 0.00014
Ge4 0.00042 0.00073 -0.00055
Ge5 0.00095 -0.00034 0.00113
Ge6 0.00053 0.00192 0.00124
Ge7 0.00124 0.00203 -0.00144
Ge8 0.00056 -0.00046 -0.00039
Lu1 0.00057 0.00020 0.00331
Lu2 0.00089 -0.00013 0.00070
Lu3 -0.00002 0.00022 -0.00029
Lu4 -0.00008 -0.00051 0.00009
Lu5 0.00030 0.00035 0.00052
Lu6 0.00007 -0.00051 -0.00054
Lu7 0.00029 -0.00006 -0.00066
Lu8 0.00120 -0.00082 -0.00105
Lu9 0.00082 0.00000 0.00023
Lu10 -0.00053 0.00024 0.00050
Lu11 -0.00034 -0.00033 0.00054
Lu12 0.00054 0.00127 -0.00006
Lu13 -0.00061 -0.00014 0.00044
Lu14 -0.00017 0.00114 -0.00041
Lu15 0.00006 0.00063 -0.00002
Lu16 -0.00031 -0.00025 -0.00143
Lu17 -0.00042 -0.00088 -0.00125
Lu18 -0.00045 0.00042 -0.00005
Lu19 0.00129 -0.00036 -0.00118
Lu20 -0.00032 0.00046 -0.00085
Lu21 0.00245 -0.00055 -0.00122
Lu22 -0.00127 0.00050 -0.00102
Lu23 -0.00036 -0.00042 0.00022
Lu24 0.00017 0.00086 -0.00377
Lu25 0.00148 -0.00066 0.00086
Lu26 0.00188 -0.00078 -0.00023
Lu27 0.00131 -0.00522 0.00080
Lu28 -0.00112 -0.00084 -0.00064
Lu29 0.00058 0.00009 -0.00015
Lu30 -0.00057 -0.00113 -0.00059
Lu31 -0.00019 0.00193 -0.00061
Lu32 0.00052 -0.00060 0.00114
Lu33 0.00266 -0.00065 -0.00027
Lu34 0.00079 -0.00138 0.00114
Lu35 0.00027 -0.00041 0.00036
Lu36 0.00530 -0.00052 -0.00004
Lu37 -0.00098 -0.00048 -0.00016
Lu38 0.00040 0.00163 -0.00037
Lu39 0.00072 -0.00016 0.00089
Lu40 -0.00050 -0.00021 -0.00062
Lu41 -0.00172 0.00169 0.00046
Lu42 0.01713 0.00241 -0.00971
Lu43 0.03107 0.00442 0.01389
Lu44 -0.00027 -0.00052 -0.00006
Lu45 0.00009 -0.00004 0.00094
Lu46 0.00475 0.00505 0.00193
Lu47 0.00022 0.00046 -0.00009
Lu48 0.00023 0.00057 -0.00133
Au1 -0.00058 -0.00066 -0.00047
Au2 0.00034 -0.00202 -0.00076
Au3 -0.00016 -0.00021 0.00012
Au4 0.00089 0.00304 0.00228
Au5 -0.07568 -0.00727 -0.00449
Au6 0.00321 -0.00118 0.00081
Au7 -0.00004 -0.00124 -0.00030
Au8 -0.00031 -0.00057 0.00083

Au5 moved by -0.01500 0.00000 0.00000; energy -847291.924030
Ge1 -0.00030 0.00142 0.00079
Ge2 -0.00025 -0.00009 0.00011
Ge3 -0.00042 -0.00031 -0.00001
Ge4 0.00001 0.00077 -0.00060
Ge5 -0.00055 0.00022 -0.00018
Ge6 0.00068 0.00095 0.00113
Ge7 -0.00176 -0.00300 0.00048
Ge8 0.00028 0.00019 -0.00117
Lu1 -0.00204 -0.00044 -0.00328
Lu2 0.00017 -0.00143 0.00038
Lu3 -0.00104 -0.00016 -0.00005
Lu4 0.00025 -0.00098 -0.00131
Lu5 0.00047 0.00107 0.00048
Lu6 0.00002 -0.00095 -0.00022
Lu7 -0.00033 0.00005 -0.00020
Lu8 0.00003 0.00143 0.00044
Lu9 0.00135 0.00016 -0.00001
Lu10 -0.00035 0.00001 0.00045
Lu11 -0.00012 -0.00020 0.00128
Lu12 0.00066 0.00142 0.00073
Lu13 -0.00025 -0.00045 -0.00118
Lu14 -0.00051 0.00060 -0.00023
Lu15 0.00021 -0.00051 -0.00008
Lu16 -0.00043 -0.00063 -0.00025
Lu17 0.00056 -0.00062 -0.00020
Lu18 -0.00110 0.00068 0.00018
Lu19 -0.00005 -0.00059 0.00077
Lu20 -0.00060 0.00081 -0.00045
Lu21 -0.00101 0.00050 -0.00040
Lu22 0.00069 -0.00028 -0.00263
Lu23 -0.00034 -0.00003 0.00031
Lu24 -0.00015 0.00016 0.00378
Lu25 0.00116 -0.00110 0.00023
Lu26 -0.00082 -0.00010 0.00010
Lu27 -0.00189 0.00522 0.00078
Lu28 -0.00094 -0.00052 -0.00001
Lu29 -0.00041 -0.00030 0.00135
Lu30 -0.00041 -0.00082 -0.00070
Lu31 0.00020 -0.00029 0.00012
Lu32 -0.00122 0.00132 -0.00065
Lu33 -0.00160 0.00194 0.00037
Lu34 0.00048 -0.00077 0.00251
Lu35 -0.00009 -0.00070 0.00077
Lu36 -0.00491 0.00027 -0.00053
Lu37 0.00051 -0.00012 0.00038
Lu38 -0.00012 0.00011 0.00034
Lu39 0.00040 0.00041 0.00044
Lu40 0.00037 -0.00024 -0.00019
Lu41 -0.00100 0.00148 0.00040
Lu42 -0.01645 -0.00147 0.00851
Lu43 -0.03313 -0.00573 -0.01400
Lu44 -0.00057 -0.00063 -0.00035
Lu45 -0.00038 0.00000 -0.00012
Lu46 -0.00544 -0.00506 -0.00117
Lu47 -0.00070 -0.00009 -0.00037
Lu48 0.00077 0.00066 -0.00167
Au1 0.00027 -0.00008 -0.00066
Au2 -0.00114 0.00191 0.00072
Au3 0.00015 0.00073 0.00091
Au4 0.00085 -0.00236 -0.00199
Au5 0.07633 0.00710 0.00361
Au6 -0.00283 0.00108 0.00037
Au7 -0.00106 -0.00109 0.00061
Au8 -0.00015 -0.00052 0.00103

Au5 moved by -0.00373 0.01453 0.00000; energy -847291.923775
Ge1 -0.00037 0.00151 0.00077
Ge2 -0.00022 0.00037 0.00164
Ge3 -0.00034 -0.00016 0.00003
Ge4 -0.00015 0.00082 -0.00034
Ge5 -0.00031 0.00008 -0.00004
Ge6 0.00060 0.00138 0.00029
Ge7 0.00125 0.00127 -0.00107
Ge8 0.00030 0.00011 -0.00096
Lu1 -0.00082 -0.00043 -0.00056
Lu2 0.00041 -0.00040 0.00043
Lu3 -0.00072 0.00079 -0.00108
Lu4 -0.00008 -0.00075 -0.00100
Lu5 0.00042 0.00090 0.00026
Lu6 -0.00005 -0.00104 -0.00009
Lu7 -0.00029 -0.00005 -0.00082
Lu8 -0.00043 0.00120 0.00058
Lu9 0.00127 -0.00003 -0.00015
Lu10 -0.00037 -0.00009 0.00018
Lu11 -0.00021 -0.00007 0.00079
Lu12 0.00030 0.00132 0.00054
Lu13 -0.00023 -0.00018 -0.00101
Lu14 -0.00003 0.00030 -0.00007
Lu15 0.00035 -0.00002 0.00006
Lu16 -0.00012 -0.00049 -0.00016
Lu17 0.00054 0.00069 0.00282
Lu18 0.00019 0.00132 0.00026
Lu19 0.00076 -0.00029 -0.00014
Lu20 -0.00023 0.00046 -0.00006
Lu21 0.00098 0.00022 -0.00064
Lu22 0.00054 -0.00053 -0.00082
Lu23 -0.00020 0.00016 0.00049
Lu24 0.00034 0.00011 -0.00506
Lu25 0.00140 -0.00121 0.00058
Lu26 -0.00184 0.01466 -0.00889
Lu27 -0.00444 0.03440 0.01527
Lu28 -0.00101 -0.00045 0.00001
Lu29 0.00035 0.00006 -0.00032
Lu30 -0.00040 -0.00113 -0.00059
Lu31 0.00138 0.00073 -0.00055
Lu32 -0.00157 0.00038 -0.00051
Lu33 -0.00290 0.00820 0.00224
Lu34 0.00084 -0.00075 0.00173
Lu35 -0.00039 -0.00023 0.00008
Lu36 -0.00100 0.00100 0.00033
Lu37 -0.00016 -0.00057 -0.00013
Lu38 0.00022 0.00088 0.00001
Lu39 0.00105 0.00049 0.00060
Lu40 0.00015 -0.00030 -0.00106
Lu41 -0.00134 0.00159 0.00064
Lu42 -0.00104 0.00151 -0.00057
Lu43 -0.00352 0.00065 0.00101
Lu44 -0.00042 -0.00061 -0.00048
Lu45 -0.00145 0.00235 -0.00023
Lu46 0.00360 0.00614 0.00138
Lu47 -0.00020 0.00014 -0.00012
Lu48 0.00050 0.00029 -0.00121
Au1 -0.00023 -0.00080 -0.00066
Au2 -0.00203 0.00168 0.00020
Au3 -0.00022 0.00047 0.00019
Au4 0.00309 0.00154 0.00233
Au5 0.01187 -0.07833 -0.00724
Au6 -0.00235 -0.00002 0.00027
Au7 -0.00085 -0.00067 -0.00021
Au8 -0.00016 -0.00056 0.00079

Au5 moved by 0.00373 -0.01453 0.00000; energy -847291.924137
Ge1 0.00020 0.00058 -0.00021
Ge2 0.00085 -0.00070 0.00024
Ge3 -0.00026 -0.00033 0.00010
Ge4 0.00057 0.00068 -0.00082
Ge5 0.00072 -0.00019 0.00099
Ge6 0.00061 0.00153 0.00208
Ge7 -0.00176 -0.00225 0.00011
Ge8 0.00054 -0.00038 -0.00060
Lu1 -0.00066 0.00016 0.00055
Lu2 0.00065 -0.00116 0.00065
Lu3 -0.00034 -0.00074 0.00073
Lu4 0.00025 -0.00074 -0.00024
Lu5 0.00035 0.00052 0.00075
Lu6 0.00013 -0.00042 -0.00066
Lu7 0.00026 0.00003 -0.00005
Lu8 0.00169 -0.00056 -0.00119
Lu9 0.00090 0.00020 0.00038
Lu10 -0.00052 0.00034 0.00077
Lu11 -0.00026 -0.00047 0.00104
Lu12 0.00088 0.00138 0.00013
Lu13 -0.00061 -0.00039 0.00028
Lu14 -0.00066 0.00145 -0.00059
Lu15 -0.00011 0.00016 -0.00016
Lu16 -0.00063 -0.00041 -0.00151
Lu17 -0.00037 -0.00218 -0.00423
Lu18 -0.00175 -0.00022 -0.00012
Lu19 0.00048 -0.00065 -0.00025
Lu20 -0.00069 0.00080 -0.00123
Lu21 0.00042 -0.00026 -0.00098
Lu22 -0.00113 0.00075 -0.00284
Lu23 -0.00049 -0.00061 0.00005
Lu24 -0.00031 0.00090 0.00509
Lu25 0.00124 -0.00054 0.00050
Lu26 0.00272 -0.01474 0.00789
Lu27 0.00411 -0.03692 -0.01464
Lu28 -0.00104 -0.00090 -0.00065
Lu29 -0.00019 -0.00027 0.00152
Lu30 -0.00058 -0.00083 -0.00070
Lu31 -0.00135 0.00091 0.00005
Lu32 0.00084 0.00031 0.00100
Lu33 0.00362 -0.00656 -0.00191
Lu34 0.00044 -0.00140 0.00192
Lu35 0.00058 -0.00087 0.00105
Lu36 0.00102 -0.00105 -0.00111
Lu37 -0.00034 -0.00003 0.00037
Lu38 0.00007 0.00088 -0.00006
Lu39 0.00005 -0.00024 0.00074
Lu40 -0.00028 -0.00013 0.00023
Lu41 -0.00138 0.00158 0.00022
Lu42 0.00080 -0.00062 0.00031
Lu43 0.00376 -0.00148 -0.00019
Lu44 -0.00043 -0.00055 0.00007
Lu45 0.00114 -0.00236 0.00105
Lu46 -0.00414 -0.00626 -0.00061
Lu47 -0.00028 0.00022 -0.00034
Lu48 0.00050 0.00094 -0.00179
Au1 -0.00007 0.00005 -0.00048
Au2 0.00123 -0.00177 -0.00024
Au3 0.00018 0.00004 0.00083
Au4 -0.00138 -0.00084 -0.00204
Au5 -0.01193 0.07892 0.00628
Au6 0.00272 -0.00010 0.00091
Au7 -0.00024 -0.00167 0.00052
Au8 -0.00029 -0.00053 0.00107

Au5 moved by -0.00452 -0.00573 0.01310; energy -847291.924160
Ge1 -0.00028 0.00149 0.00038
Ge2 -0.00066 -0.00117 0.00017
Ge3 -0.00014 -0.00004 0.00053
Ge4 0.00013 0.00063 -0.00054
Ge5 0.00071 -0.00014 0.00042
Ge6 0.00098 0.00053 0.00159
Ge7 -0.00296 -0.00437 0.00177
Ge8 0.00035 -0.00014 -0.00084
Lu1 0.00073 -0.00092 0.00069
Lu2 0.00025 -0.00108 0.00051
Lu3 -0.00052 -0.00070 0.00028
Lu4 0.00039 -0.00091 -0.00064
Lu5 0.00033 0.00068 0.00071
Lu6 0.00017 -0.00085 -0.00058
Lu7 0.00031 0.00046 -0.00015
Lu8 0.00041 0.00052 0.00045
Lu9 0.00106 0.00002 0.00036
Lu10 -0.00050 0.00014 0.00054
Lu11 -0.00012 -0.00020 0.00097
Lu12 0.00058 0.00136 0.00057
Lu13 -0.00046 -0.00069 -0.00051
Lu14 -0.00021 0.00087 -0.00031
Lu15 0.00007 0.00016 -0.00045
Lu16 -0.00065 -0.00062 -0.00084
Lu17 -0.00094 0.00044 -0.00017
Lu18 -0.00080 0.00018 0.00009
Lu19 -0.00020 -0.00062 -0.00004
Lu20 -0.00077 0.00103 -0.00084
Lu21 -0.00026 0.00039 -0.00126
Lu22 -0.00105 -0.00085 -0.00187
Lu23 -0.00011 -0.00040 0.00009
Lu24 -0.00462 -0.00520 0.04249
Lu25 0.00118 -0.00083 0.00030
Lu26 0.00234 -0.01112 0.01157
Lu27 0.00150 -0.00212 -0.00194
Lu28 -0.00097 -0.00053 0.00011
Lu29 -0.00054 -0.00076 -0.00514
Lu30 -0.00068 -0.00085 -0.00088
Lu31 -0.00142 -0.00058 0.00170
Lu32 -0.00020 0.00053 0.00089
Lu33 -0.00216 0.00247 0.00083
Lu34 -0.00004 -0.00069 0.00233
Lu35 0.00071 -0.00132 0.00109
Lu36 0.00282 -0.00115 0.00016
Lu37 0.00121 -0.00014 0.00011
Lu38 -0.00001 -0.00013 -0.00016
Lu39 -0.00022 0.00026 0.00040
Lu40 -0.00029 0.00032 -0.00001
Lu41 -0.00127 0.00144 0.00030
Lu42 -0.01318 -0.00094 0.01218
Lu43 -0.00139 0.00041 -0.00088
Lu44 -0.00022 -0.00052 0.00007
Lu45 0.00077 -0.00061 -0.00023
Lu46 0.00002 -0.00015 -0.00269
Lu47 -0.00074 0.00028 -0.00053
Lu48 0.00029 0.00052 -0.00215
Au1 0.00052 0.00060 -0.00056
Au2 -0.00099 0.00043 -0.00040
Au3 -0.00038 0.00016 0.00062
Au4 0.00166 0.00130 0.00037
Au5 0.02185 0.02646 -0.06183
Au6 0.00018 -0.00002 -0.00007
Au7 -0.00132 -0.00211 0.00070
Au8 -0.00024 -0.00062 0.00021

Au5 moved by 0.00452 0.00573 -0.01310; energy -847291.923895
Ge1 0.00011 0.00058 0.00018
Ge2 0.00130 0.00084 0.00169
Ge3 -0.00045 -0.00044 -0.00036
Ge4 0.00029 0.00086 -0.00061
Ge5 -0.00033 0.00002 0.00052
Ge6 0.00023 0.00236 0.00077
Ge7 0.00246 0.00343 -0.00276
Ge8 0.00048 -0.00013 -0.00071
Lu1 -0.00223 0.00069 -0.00070
Lu2 0.00082 -0.00046 0.00058
Lu3 -0.00055 0.00076 -0.00062
Lu4 -0.00020 -0.00058 -0.00058
Lu5 0.00044 0.00075 0.00029
Lu6 -0.00009 -0.00061 -0.00017
Lu7 -0.00036 -0.00049 -0.00074
Lu8 0.00083 0.00010 -0.00105
Lu9 0.00110 0.00014 -0.00013
Lu10 -0.00039 0.00011 0.00039
Lu11 -0.00033 -0.00033 0.00084
Lu12 0.00061 0.00133 0.00010
Lu13 -0.00040 0.00011 -0.00024
Lu14 -0.00047 0.00088 -0.00035
Lu15 0.00018 -0.00003 0.00034
Lu16 -0.00010 -0.00028 -0.00085
Lu17 0.00111 -0.00197 -0.00129
Lu18 -0.00075 0.00093 0.00006
Lu19 0.00146 -0.00032 -0.00035
Lu20 -0.00014 0.00025 -0.00045
Lu21 0.00164 -0.00046 -0.00037
Lu22 0.00048 0.00110 -0.00177
Lu23 -0.00059 -0.00004 0.00045
Lu24 0.00436 0.00580 -0.03978
Lu25 0.00146 -0.00094 0.00079
Lu26 -0.00159 0.01114 -0.01238
Lu27 -0.00202 0.00215 0.00357
Lu28 -0.00109 -0.00082 -0.00075
Lu29 0.00072 0.00055 0.00637
Lu30 -0.00029 -0.00111 -0.00041
Lu31 0.00147 0.00224 -0.00219
Lu32 -0.00053 0.00017 -0.00039
Lu33 0.00343 -0.00142 -0.00092
Lu34 0.00134 -0.00146 0.00131
Lu35 -0.00054 0.00024 0.00004
Lu36 -0.00302 0.00121 -0.00108
Lu37 -0.00165 -0.00046 0.00009
Lu38 0.00028 0.00188 0.00012
Lu39 0.00133 -0.00003 0.00092
Lu40 0.00015 -0.00072 -0.00084
Lu41 -0.00146 0.00172 0.00056
Lu42 0.01396 0.00176 -0.01317
Lu43 0.00163 -0.00120 0.00176
Lu44 -0.00063 -0.00063 -0.00048
Lu45 -0.00108 0.00055 0.00105
Lu46 -0.00094 -0.00030 0.00344
Lu47 0.00026 0.00007 0.00009
Lu48 0.00071 0.00071 -0.00084
Au1 -0.00083 -0.00135 -0.00058
Au2 0.00017 -0.00049 0.00035
Au3 0.00038 0.00034 0.00040
Au4 0.00005 -0.00064 -0.00004
Au5 -0.02242 -0.02729 0.05837
Au6 0.00024 -0.00010 0.00123
Au7 0.00019 -0.00026 -0.00036
Au8 -0.00020 -0.00045 0.00166

Au6 moved by 0.01500 0.00000 0.00000; energy -847291.923964
Ge1 0.00103 0.00359 0.00231
Ge2 0.00008 -0.00012 0.00023
Ge3 -0.00022 -0.00055 0.00010
Ge4 0.00021 0.00081 -0.00053
Ge5 0.00126 0.00195 -0.00098
Ge6 0.00078 0.00179 0.00102
Ge7 0.00042 -0.00035 0.00003
Ge8 0.00017 0.00000 -0.00132
Lu1 -0.00030 0.00057 0.00021
Lu2 0.00085 -0.00051 0.00134
Lu3 0.00753 -0.00204 0.00133
Lu4 0.00018 -0.00019 -0.00075
Lu5 0.00060 0.00084 0.00090
Lu6 0.00030 -0.00088 -0.00055
Lu7 -0.00002 0.00001 -0.00042
Lu8 0.00066 0.00098 0.00039
Lu9 0.00172 -0.00006 -0.00036
Lu10 -0.00040 -0.00007 0.00027
Lu11 -0.00027 -0.00032 0.00104
Lu12 0.00171 -0.00090 0.00127
Lu13 -0.00028 0.00092 0.00023
Lu14 -0.00058 0.00120 0.00014
Lu15 0.00045 -0.00008 -0.00052
Lu16 0.01442 0.00053 -0.01044
Lu17 0.00012 -0.00051 0.00019
Lu18 -0.00128 0.00086 -0.00013
Lu19 0.00027 -0.00062 -0.00014
Lu20 -0.00048 0.00076 -0.00067
Lu21 0.01319 0.01480 0.00180
Lu22 0.00037 0.00039 -0.00140
Lu23 0.00009 0.00002 -0.00073
Lu24 0.00085 -0.00015 0.00084
Lu25 0.00121 -0.00079 0.00063
Lu26 -0.00044 -0.00042 0.00013
Lu27 -0.00071 0.00003 0.00060
Lu28 -0.00114 -0.00068 -0.00054
Lu29 0.00000 -0.00029 0.00051
Lu30 -0.00088 0.00001 -0.00109
Lu31 -0.00042 0.00084 -0.00005
Lu32 -0.00061 0.00034 -0.00575
Lu33 0.04116 0.00533 0.01479
Lu34 0.00052 -0.00095 0.00156
Lu35 0.00043 -0.00072 0.00095
Lu36 0.00018 0.00021 -0.00058
Lu37 0.00106 -0.00115 -0.00012
Lu38 0.00106 0.00095 0.00218
Lu39 0.00053 -0.00003 0.00082
Lu40 0.00043 -0.00073 -0.00033
Lu41 -0.00144 0.00116 0.00046
Lu42 0.00087 0.00074 -0.00047
Lu43 0.00101 0.00198 0.00094
Lu44 -0.00030 -0.00117 -0.00074
Lu45 -0.00118 -0.00056 0.00047
Lu46 0.00104 -0.00042 -0.00060
Lu47 0.00019 0.00033 -0.00041
Lu48 0.00127 -0.00106 -0.00228
Au1 0.00025 -0.00265 -0.00096
Au2 -0.00056 -0.00018 0.00024
Au3 -0.00009 0.00018 0.00147
Au4 0.00113 -0.00025 -0.00015
Au5 0.00307 -0.00189 -0.00087
Au6 -0.09110 -0.01897 -0.00631
Au7 0.00007 -0.00130 -0.00009
Au8 -0.00004 -0.00055 0.00089

Au6 moved by -0.01500 0.00000 0.00000; energy -847291.923765
Ge1 -0.00120 -0.00150 -0.00171
Ge2 0.00056 -0.00017 0.00166
Ge3 -0.00039 0.00007 0.00004
Ge4 0.00021 0.00069 -0.00062
Ge5 -0.00085 -0.00211 0.00196
Ge6 0.00043 0.00106 0.00134
Ge7 -0.00098 -0.00065 -0.00096
Ge8 0.00068 -0.00027 -0.00024
Lu1 -0.00118 -0.00081 -0.00023
Lu2 0.00022 -0.00103 -0.00029
Lu3 -0.00929 0.00251 -0.00202
Lu4 0.00000 -0.00130 -0.00048
Lu5 0.00017 0.00056 0.00008
Lu6 -0.00022 -0.00060 -0.00020
Lu7 -0.00001 -0.00003 -0.00044
Lu8 0.00060 -0.00038 -0.00098
Lu9 0.00044 0.00024 0.00060
Lu10 -0.00049 0.00032 0.00069
Lu11 -0.00017 -0.00021 0.00078
Lu12 -0.00048 0.00346 -0.00068
Lu13 -0.00055 -0.00151 -0.00098
Lu14 -0.00009 0.00055 -0.00079
Lu15 -0.00017 0.00020 0.00043
Lu16 -0.01597 -0.00145 0.00972
Lu17 0.00004 -0.00099 -0.00159
Lu18 -0.00026 0.00026 0.00026
Lu19 0.00096 -0.00033 -0.00023
Lu20 -0.00045 0.00052 -0.00061
Lu21 -0.01227 -0.01573 -0.00369
Lu22 -0.00100 -0.00025 -0.00223
Lu23 -0.00081 -0.00046 0.00129
Lu24 -0.00082 0.00122 -0.00076
Lu25 0.00144 -0.00097 0.00042
Lu26 0.00146 -0.00048 -0.00021
Lu27 0.00019 -0.00018 0.00091
Lu28 -0.00091 -0.00067 -0.00009
Lu29 0.00016 0.00006 0.00070
Lu30 -0.00011 -0.00197 -0.00020
Lu31 0.00044 0.00078 -0.00044
Lu32 -0.00012 0.00043 0.00626
Lu33 -0.03740 -0.00386 -0.01393
Lu34 0.00076 -0.00119 0.00210
Lu35 -0.00025 -0.00039 0.00019
Lu36 -0.00037 -0.00012 -0.00033
Lu37 -0.00162 0.00053 0.00041
Lu38 -0.00075 0.00081 -0.00222
Lu39 0.00058 0.00029 0.00048
Lu40 -0.00057 0.00026 -0.00048
Lu41 -0.00129 0.00202 0.00037
Lu42 -0.00114 0.00011 0.00022
Lu43 -0.00087 -0.00287 -0.00024
Lu44 -0.00055 0.00003 0.00032
Lu45 0.00086 0.00049 0.00034
Lu46 -0.00196 0.00002 0.00125
Lu47 -0.00069 0.00003 -0.00005
Lu48 -0.00025 0.00227 -0.00071
Au1 -0.00056 0.00196 -0.00021
Au2 -0.00027 0.00013 -0.00030
Au3 0.00006 0.00031 -0.00047
Au4 0.00060 0.00093 0.00045
Au5 -0.00297 0.00179 -0.00127
Au6 0.09105 0.01910 0.00626
Au7 -0.00117 -0.00101 0.00037
Au8 -0.00041 -0.00053 0.00095

Au6 moved by -0.00373 0.01453 0.00000; energy -847291.923963
Ge1 0.00244 0.00242 0.00258
Ge2 0.00071 -0.00014 0.00110
Ge3 -0.00034 -0.00005 0.00032
Ge4 0.00045 0.00066 -0.00062
Ge5 0.00259 0.00170 -0.00129
Ge6 0.00094 0.00159 0.00118
Ge7 -0.00081 -0.00046 -0.00101
Ge8 0.00068 -0.00024 -0.00130
Lu1 -0.00097 -0.00001 0.00032
Lu2 0.00065 -0.00039 0.00008
Lu3 -0.00303 0.00383 -0.00125
Lu4 0.00000 -0.00104 -0.00128
Lu5 0.00023 0.00065 0.00033
Lu6 -0.00032 -0.00053 -0.00056
Lu7 0.00015 -0.00030 -0.00054
Lu8 0.00117 0.00063 0.00027
Lu9 0.00089 0.00050 -0.00016
Lu10 -0.00071 0.00041 0.00047
Lu11 -0.00024 -0.00034 0.00104
Lu12 -0.00120 0.03546 0.01450
Lu13 -0.00101 -0.00040 -0.00046
Lu14 -0.00020 0.00109 -0.00035
Lu15 -0.00007 0.00078 0.00142
Lu16 -0.00204 -0.00029 -0.00010
Lu17 -0.00014 -0.00092 -0.00113
Lu18 -0.00106 -0.00068 0.00014
Lu19 0.00070 -0.00032 -0.00039
Lu20 -0.00037 0.00078 -0.00077
Lu21 0.01011 0.01397 0.00229
Lu22 -0.00113 0.00054 -0.00322
Lu23 -0.00058 0.00052 -0.00028
Lu24 -0.00104 0.00114 -0.00068
Lu25 0.00154 -0.00111 0.00176
Lu26 0.00080 -0.00086 -0.00026
Lu27 -0.00024 -0.00054 0.00074
Lu28 -0.00086 -0.00051 -0.00018
Lu29 -0.00012 0.00015 0.00050
Lu30 -0.00006 -0.00101 -0.00099
Lu31 0.00014 0.00087 -0.00035
Lu32 0.00047 0.00001 -0.00458
Lu33 -0.00505 0.00122 -0.00039
Lu34 0.00086 -0.00106 0.00197
Lu35 0.00004 -0.00049 0.00033
Lu36 -0.00039 0.00040 -0.00115
Lu37 -0.00211 0.01201 -0.00636
Lu38 -0.00002 0.00102 0.00010
Lu39 0.00059 0.00010 0.00087
Lu40 0.00107 0.00021 0.00003
Lu41 -0.00093 0.00210 0.00042
Lu42 0.00002 0.00053 0.00084
Lu43 0.00099 0.00065 -0.00130
Lu44 -0.00056 -0.00037 -0.00013
Lu45 0.00028 -0.00066 0.00065
Lu46 -0.00057 -0.00024 0.00094
Lu47 -0.00033 0.00066 -0.00006
Lu48 -0.00069 0.00190 -0.00051
Au1 -0.00211 0.00314 -0.00051
Au2 -0.00076 -0.00028 0.00020
Au3 -0.00011 0.00028 0.00109
Au4 0.00044 0.00090 0.00115
Au5 -0.00179 0.00018 -0.00155
Au6 0.00475 -0.07849 -0.00458
Au7 -0.00146 -0.00080 -0.00019
Au8 -0.00028 -0.00044 0.00091

Au6 moved by 0.00373 -0.01453 0.00000; energy -847291.923982
Ge1 -0.00259 -0.00035 -0.00196
Ge2 -0.00006 -0.00016 0.00078
Ge3 -0.00026 -0.00044 -0.00019
Ge4 -0.00003 0.00084 -0.00052
Ge5 -0.00220 -0.00183 0.00226
Ge6 0.00026 0.00127 0.00118
Ge7 0.00025 -0.00054 0.00008
Ge8 0.00016 -0.00002 -0.00026
Lu1 -0.00050 -0.00025 -0.00032
Lu2 0.00041 -0.00116 0.00099
Lu3 0.00168 -0.00365 0.00075
Lu4 0.00017 -0.00045 0.00006
Lu5 0.00053 0.00077 0.00066
Lu6 0.00039 -0.00094 -0.00018
Lu7 -0.00018 0.00030 -0.00032
Lu8 0.00009 -0.00002 -0.00085
Lu9 0.00126 -0.00033 0.00040
Lu10 -0.00018 -0.00016 0.00048
Lu11 -0.00020 -0.00020 0.00079
Lu12 0.00241 -0.03063 -0.01298
Lu13 0.00017 -0.00023 -0.00029
Lu14 -0.00048 0.00067 -0.00031
Lu15 0.00033 -0.00067 -0.00153
Lu16 0.00122 -0.00065 -0.00148
Lu17 0.00030 -0.00058 -0.00029
Lu18 -0.00048 0.00177 0.00002
Lu19 0.00053 -0.00063 0.00000
Lu20 -0.00056 0.00049 -0.00051
Lu21 -0.00940 -0.01460 -0.00418
Lu22 0.00052 -0.00042 -0.00041
Lu23 -0.00011 -0.00097 0.00085
Lu24 0.00111 -0.00005 0.00076
Lu25 0.00111 -0.00065 -0.00067
Lu26 0.00024 -0.00002 0.00019
Lu27 -0.00029 0.00039 0.00078
Lu28 -0.00119 -0.00084 -0.00045
Lu29 0.00028 -0.00038 0.00071
Lu30 -0.00094 -0.00093 -0.00031
Lu31 -0.00012 0.00075 -0.00014
Lu32 -0.00118 0.00074 0.00511
Lu33 0.00618 -0.00011 0.00025
Lu34 0.00040 -0.00108 0.00167
Lu35 0.00013 -0.00062 0.00082
Lu36 0.00022 -0.00031 0.00025
Lu37 0.00173 -0.01331 0.00741
Lu38 0.00032 0.00074 -0.00012
Lu39 0.00050 0.00016 0.00042
Lu40 -0.00119 -0.00066 -0.00083
Lu41 -0.00180 0.00108 0.00040
Lu42 -0.00024 0.00034 -0.00108
Lu43 -0.00068 -0.00174 0.00190
Lu44 -0.00028 -0.00078 -0.00028
Lu45 -0.00062 0.00061 0.00016
Lu46 -0.00031 -0.00018 -0.00029
Lu47 -0.00016 -0.00030 -0.00041
Lu48 0.00170 -0.00072 -0.00249
Au1 0.00177 -0.00382 -0.00066
Au2 -0.00006 0.00023 -0.00026
Au3 0.00009 0.00021 -0.00007
Au4 0.00128 -0.00023 -0.00086
Au5 0.00190 -0.00026 -0.00058
Au6 -0.00356 0.07771 0.00459
Au7 0.00037 -0.00154 0.00045
Au8 -0.00017 -0.00065 0.00094

Au6 moved by -0.00452 -0.00573 0.01310; energy -847291.923816
Ge1 0.00044 0.00102 -0.00032
Ge2 -0.00071 0.00026 0.00100
Ge3 -0.00026 -0.00017 -0.00003
Ge4 0.00010 0.00087 -0.00052
Ge5 -0.00334 -0.00414 0.00287
Ge6 -0.00048 -0.00009 0.00153
Ge7 -0.00016 -0.00044 -0.00060
Ge8 0.00083 0.00010 0.00059
Lu1 -0.00080 -0.00097 -0.00040
Lu2 0.00013 -0.00028 0.00026
Lu3 -0.00035 -0.00204 0.00057
Lu4 0.00042 -0.00100 -0.00021
Lu5 0.00038 0.00049 0.00055
Lu6 0.00010 -0.00037 -0.00055
Lu7 -0.00008 -0.00014 -0.00059
Lu8 0.00016 -0.00013 -0.00080
Lu9 0.00060 0.00033 0.00044
Lu10 -0.00017 0.00023 0.00060
Lu11 -0.00042 -0.00015 0.00093
Lu12 0.00229 -0.00076 -0.00085
Lu13 -0.00021 -0.00028 -0.00047
Lu14 -0.00018 0.00048 -0.00062
Lu15 -0.00023 0.00090 0.00092
Lu16 -0.01424 -0.00024 0.01374
Lu17 0.00006 -0.00115 -0.00077
Lu18 -0.00033 0.00148 -0.00016
Lu19 0.00102 -0.00043 0.00014
Lu20 -0.00044 0.00088 -0.00047
Lu21 -0.00505 -0.00644 -0.00294
Lu22 -0.00023 -0.00022 -0.00182
Lu23 -0.00112 -0.00123 -0.00322
Lu24 0.00057 0.00034 0.00076
Lu25 0.00089 -0.00073 0.00038
Lu26 0.00188 -0.00005 -0.00075
Lu27 -0.00024 0.00033 0.00085
Lu28 -0.00083 -0.00073 -0.00004
Lu29 0.00011 -0.00048 0.00097
Lu30 -0.00074 -0.00200 0.00058
Lu31 -0.00011 0.00095 -0.00021
Lu32 -0.00712 -0.00569 0.04872
Lu33 -0.00233 0.00115 -0.00014
Lu34 0.00085 -0.00130 0.00196
Lu35 0.00008 -0.00005 0.00084
Lu36 0.00012 -0.00038 -0.00011
Lu37 0.00141 -0.01073 0.01066
Lu38 0.00084 0.00108 0.00040
Lu39 0.00030 0.00015 0.00022
Lu40 -0.00010 -0.00014 -0.00053
Lu41 -0.00196 0.00121 0.00077
Lu42 0.00071 0.00041 -0.00052
Lu43 0.00020 -0.00363 0.00128
Lu44 -0.00113 0.00018 0.00048
Lu45 -0.00047 0.00034 0.00055
Lu46 -0.00097 0.00041 0.00022
Lu47 -0.00036 0.00025 0.00015
Lu48 0.00005 0.00114 -0.00062
Au1 0.00035 -0.00077 -0.00112
Au2 -0.00008 0.00025 0.00012
Au3 0.00001 0.00032 -0.00030
Au4 0.00078 0.00113 -0.00027
Au5 -0.00026 0.00036 -0.00164
Au6 0.02988 0.03314 -0.07392
Au7 -0.00009 -0.00213 0.00050
Au8 0.00002 -0.00068 0.00100

Au6 moved by 0.00452 0.00573 -0.01310; energy -847291.923970
Ge1 -0.00062 0.00104 0.00088
Ge2 0.00133 -0.00054 0.00089
Ge3 -0.00035 -0.00032 0.00016
Ge4 0.00033 0.00064 -0.00063
Ge5 0.00369 0.00395 -0.00188
Ge6 0.00174 0.00300 0.00080
Ge7 -0.00038 -0.00055 -0.00032
Ge8 0.00001 -0.00037 -0.00221
Lu1 -0.00066 0.00072 0.00039
Lu2 0.00094 -0.00129 0.00080
Lu3 -0.00075 0.00208 -0.00088
Lu4 -0.00023 -0.00050 -0.00102
Lu5 0.00038 0.00094 0.00042
Lu6 -0.00003 -0.00108 -0.00018
Lu7 0.00004 0.00013 -0.00027
Lu8 0.00110 0.00074 0.00022
Lu9 0.00155 -0.00016 -0.00020
Lu10 -0.00072 0.00002 0.00033
Lu11 -0.00002 -0.00038 0.00090
Lu12 -0.00111 0.00332 0.00146
Lu13 -0.00063 -0.00034 -0.00029
Lu14 -0.00050 0.00125 -0.00003
Lu15 0.00050 -0.00076 -0.00100
Lu16 0.01240 -0.00052 -0.01454
Lu17 0.00012 -0.00036 -0.00063
Lu18 -0.00121 -0.00042 0.00032
Lu19 0.00022 -0.00052 -0.00052
Lu20 -0.00048 0.00039 -0.00080
Lu21 0.00634 0.00626 0.00110
Lu22 -0.00039 0.00039 -0.00180
Lu23 0.00041 0.00077 0.00375
Lu24 -0.00050 0.00074 -0.00069
Lu25 0.00175 -0.00101 0.00070
Lu26 -0.00090 -0.00086 0.00070
Lu27 -0.00029 -0.00047 0.00066
Lu28 -0.00123 -0.00062 -0.00058
Lu29 0.00006 0.00025 0.00025
Lu30 -0.00026 0.00002 -0.00184
Lu31 0.00013 0.00066 -0.00028
Lu32 0.00670 0.00680 -0.05124
Lu33 0.00347 -0.00013 0.00003
Lu34 0.00042 -0.00083 0.00169
Lu35 0.00009 -0.00105 0.00030
Lu36 -0.00030 0.00046 -0.00080
Lu37 -0.00163 0.00929 -0.00969
Lu38 -0.00052 0.00067 -0.00042
Lu39 0.00078 0.00011 0.00108
Lu40 -0.00004 -0.00032 -0.00029
Lu41 -0.00077 0.00199 0.00005
Lu42 -0.00095 0.00045 0.00027
Lu43 -0.00012 0.00279 -0.00049
Lu44 0.00028 -0.00131 -0.00088
Lu45 0.00013 -0.00040 0.00026
Lu46 0.00010 -0.00081 0.00044
Lu47 -0.00015 0.00011 -0.00060
Lu48 0.00097 0.00006 -0.00238
Au1 -0.00066 0.00004 -0.00003
Au2 -0.00074 -0.00030 -0.00019
Au3 -0.00003 0.00019 0.00133
Au4 0.00095 -0.00043 0.00057
Au5 0.00032 -0.00045 -0.00048
Au6 -0.02862 -0.03257 0.07669
Au7 -0.00098 -0.00022 -0.00022
Au8 -0.00046 -0.00040 0.00085

Au7 moved by 0.01500 0.00000 0.00000; energy -847291.923853
Ge1 0.00001 0.00102 0.00063
Ge2 -0.00011 -0.00026 0.00089
Ge3 0.00080 0.00192 0.00123
Ge4 0.00047 0.00053 -0.00076
Ge5 0.00100 0.00011 0.00060
Ge6 0.00078 0.00110 0.00110
Ge7 -0.00023 -0.00054 -0.00051
Ge8 0.00087 -0.00059 0.00006
Lu1 0.00017 0.00013 0.00067
Lu2 0.00034 -0.00064 0.00000
Lu3 -0.00052 -0.00034 -0.00031
Lu4 0.00112 -0.00197 -0.00101
Lu5 0.00032 0.00133 0.00081
Lu6 0.00131 -0.00280 0.00079
Lu7 0.00013 0.00002 -0.00043
Lu8 0.00059 0.00055 -0.00024
Lu9 0.00216 -0.00003 0.00133
Lu10 -0.00056 0.00077 0.00055
Lu11 -0.00018 -0.00056 0.00054
Lu12 0.00061 0.00213 0.00032
Lu13 -0.00069 -0.00089 -0.00062
Lu14 -0.00046 0.00092 -0.00006
Lu15 -0.00003 0.00044 0.00014
Lu16 -0.00053 -0.00022 -0.00058
Lu17 0.00009 -0.00130 0.00036
Lu18 -0.00053 0.00073 0.00023
Lu19 0.00058 -0.00026 0.00002
Lu20 0.01889 0.00303 0.01242
Lu21 0.00067 -0.00038 -0.00070
Lu22 -0.00135 0.00051 0.00614
Lu23 -0.00046 -0.00067 -0.00009
Lu24 0.01597 0.02103 -0.00692
Lu25 0.00033 -0.00736 0.00301
Lu26 0.00046 0.00017 -0.00024
Lu27 0.00019 -0.00016 -0.00058
Lu28 -0.00023 0.00014 -0.00025
Lu29 0.00009 0.00029 0.00150
Lu30 0.00100 -0.00207 -0.00190
Lu31 0.00059 0.00118 0.00138
Lu32 -0.00044 0.00025 -0.00003
Lu33 0.00024 0.00093 -0.00105
Lu34 0.00056 -0.00068 0.00120
Lu35 -0.00019 -0.00042 0.00033
Lu36 0.00066 0.00062 -0.00058
Lu37 0.00054 -0.00195 0.00161
Lu38 0.00020 0.00084 0.00019
Lu39 0.00096 -0.00016 0.00060
Lu40 0.00079 0.00071 -0.00082
Lu41 0.04269 0.00937 -0.01690
Lu42 -0.00010 0.00058 0.00022
Lu43 0.00051 -0.00094 0.00066
Lu44 -0.00006 -0.00019 -0.00040
Lu45 0.00002 0.00022 0.00038
Lu46 0.00018 0.00036 -0.00056
Lu47 0.00244 -0.00022 0.00076
Lu48 -0.00097 0.00140 -0.00250
Au1 0.00036 -0.00007 -0.00039
Au2 -0.00022 -0.00022 -0.00077
Au3 0.00022 0.00006 0.00044
Au4 0.00100 0.00045 -0.00002
Au5 0.00054 -0.00023 -0.00183
Au6 0.00083 -0.00084 0.00095
Au7 -0.09464 -0.02795 0.00084
Au8 0.00020 0.00108 -0.00184

Au7 moved by -0.01500 0.00000 0.00000; energy -847291.923825
Ge1 -0.00018 0.00102 -0.00008
Ge2 0.00077 -0.00004 0.00099
Ge3 -0.00142 -0.00238 -0.00106
Ge4 -0.00006 0.00096 -0.00040
Ge5 -0.00064 -0.00021 0.00032
Ge6 0.00044 0.00177 0.00127
Ge7 -0.00031 -0.00045 -0.00041
Ge8 -0.00001 0.00028 -0.00161
Lu1 -0.00165 -0.00039 -0.00065
Lu2 0.00072 -0.00090 0.00108
Lu3 -0.00053 0.00039 -0.00004
Lu4 -0.00090 0.00055 -0.00020
Lu5 0.00044 0.00009 0.00019
Lu6 -0.00124 0.00136 -0.00155
Lu7 -0.00017 -0.00004 -0.00044
Lu8 0.00066 0.00004 -0.00036
Lu9 0.00004 0.00019 -0.00109
Lu10 -0.00033 -0.00052 0.00036
Lu11 -0.00026 0.00001 0.00127
Lu12 0.00060 0.00056 0.00035
Lu13 -0.00016 0.00029 -0.00012
Lu14 -0.00021 0.00083 -0.00060
Lu15 0.00029 -0.00032 -0.00024
Lu16 -0.00024 -0.00069 -0.00110
Lu17 0.00006 -0.00022 -0.00178
Lu18 -0.00100 0.00039 -0.00010
Lu19 0.00066 -0.00067 -0.00041
Lu20 -0.01879 -0.00165 -0.01266
Lu21 0.00074 0.00032 -0.00093
Lu22 0.00070 -0.00044 -0.00978
Lu23 -0.00023 0.00025 0.00062
Lu24 -0.01548 -0.01901 0.00667
Lu25 0.00220 0.00569 -0.00201
Lu26 0.00058 -0.00107 0.00015
Lu27 -0.00073 0.00001 0.00211
Lu28 -0.00183 -0.00150 -0.00040
Lu29 0.00007 -0.00051 -0.00029
Lu30 -0.00194 0.00012 0.00058
Lu31 -0.00057 0.00044 -0.00182
Lu32 -0.00032 0.00046 0.00053
Lu33 0.00102 0.00015 0.00099
Lu34 0.00070 -0.00148 0.00244
Lu35 0.00038 -0.00069 0.00080
Lu36 -0.00083 -0.00053 -0.00032
Lu37 -0.00115 0.00151 -0.00142
Lu38 0.00010 0.00091 -0.00025
Lu39 0.00013 0.00042 0.00072
Lu40 -0.00061 -0.00136 -0.00013
Lu41 -0.04832 -0.00672 0.01870
Lu42 -0.00013 0.00027 -0.00045
Lu43 -0.00046 0.00010 0.00010
Lu44 -0.00076 -0.00096 -0.00001
Lu45 -0.00032 -0.00025 0.00043
Lu46 -0.00107 -0.00078 0.00122
Lu47 -0.00288 0.00060 -0.00121
Lu48 0.00196 -0.00017 -0.00051
Au1 -0.00065 -0.00066 -0.00073
Au2 -0.00059 0.00017 0.00070
Au3 -0.00024 0.00046 0.00058
Au4 0.00072 0.00024 0.00033
Au5 -0.00049 0.00015 -0.00030
Au6 -0.00041 0.00073 0.00020
Au7 0.09476 0.02505 -0.00197
Au8 -0.00063 -0.00216 0.00372

Au7 moved by -0.00373 0.01453 0.00000; energy -847291.923855
Ge1 0.00033 0.00154 0.00026
Ge2 0.00020 -0.00067 0.00095
Ge3 0.00183 0.00128 0.00143
Ge4 -0.00017 0.00127 -0.00003
Ge5 -0.00009 0.00020 0.00072
Ge6 0.00053 0.00171 0.00102
Ge7 -0.00026 -0.00042 -0.00060
Ge8 0.00029 0.00003 -0.00099
Lu1 -0.00130 -0.00033 0.00101
Lu2 0.00064 -0.00038 0.00059
Lu3 -0.00045 -0.00004 0.00006
Lu4 -0.00188 0.01622 0.01113
Lu5 0.00108 0.00102 0.00062
Lu6 -0.00131 0.00053 -0.00177
Lu7 0.00016 0.00004 -0.00038
Lu8 0.00051 0.00010 -0.00036
Lu9 0.00170 0.00053 0.00013
Lu10 -0.00071 0.00020 0.00019
Lu11 0.00021 -0.00011 0.00105
Lu12 0.00024 0.00287 0.00195
Lu13 -0.00042 -0.00026 -0.00025
Lu14 -0.00011 0.00094 0.00000
Lu15 0.00011 0.00001 0.00012
Lu16 -0.00072 -0.00098 -0.00107
Lu17 0.00021 0.00053 -0.00038
Lu18 -0.00051 0.00054 -0.00057
Lu19 0.00020 -0.00065 -0.00035
Lu20 -0.00277 0.00131 -0.00136
Lu21 0.00083 0.00018 -0.00101
Lu22 0.00068 -0.00004 0.00790
Lu23 -0.00130 0.00267 0.00148
Lu24 0.01551 0.01962 -0.00701
Lu25 -0.00197 0.04007 -0.01614
Lu26 0.00058 -0.00069 0.00026
Lu27 -0.00079 -0.00002 0.00098
Lu28 -0.00074 -0.00013 -0.00066
Lu29 0.00068 -0.00010 0.00146
Lu30 -0.00271 -0.00030 0.00048
Lu31 -0.00005 0.00144 0.00118
Lu32 -0.00024 0.00033 0.00037
Lu33 0.00100 0.00131 -0.00027
Lu34 0.00082 -0.00119 0.00169
Lu35 0.00047 -0.00037 0.00001
Lu36 0.00059 -0.00017 -0.00154
Lu37 -0.00095 0.00236 -0.00117
Lu38 0.00015 0.00096 -0.00001
Lu39 0.00020 0.00032 0.00124
Lu40 -0.00129 -0.00035 0.00074
Lu41 -0.00735 -0.00126 0.00271
Lu42 0.00039 0.00052 -0.00034
Lu43 -0.00014 -0.00003 -0.00091
Lu44 0.00026 0.00017 -0.00017
Lu45 -0.00042 -0.00020 0.00031
Lu46 -0.00010 0.00065 -0.00058
Lu47 -0.00062 0.00010 -0.00037
Lu48 0.00168 -0.00100 -0.00233
Au1 -0.00024 0.00031 -0.00044
Au2 -0.00098 0.00042 0.00017
Au3 -0.00021 0.00033 0.00047
Au4 0.00085 0.00047 -0.00002
Au5 -0.00017 0.00050 -0.00171
Au6 -0.00009 0.00048 -0.00048
Au7 -0.00308 -0.09495 0.00218
Au8 0.00125 0.00058 -0.00158

Au7 moved by 0.00373 -0.01453 0.00000; energy -847291.923881
Ge1 -0.00048 0.00051 0.00027
Ge2 0.00047 0.00037 0.00094
Ge3 -0.00240 -0.00177 -0.00127
Ge4 0.00056 0.00023 -0.00112
Ge5 0.00045 -0.00033 0.00021
Ge6 0.00068 0.00116 0.00135
Ge7 -0.00028 -0.00058 -0.00032
Ge8 0.00056 -0.00031 -0.00058
Lu1 -0.00021 0.00007 -0.00099
Lu2 0.00043 -0.00116 0.00048
Lu3 -0.00060 0.00009 -0.00040
Lu4 0.00193 -0.01679 -0.01138
Lu5 -0.00031 0.00040 0.00037
Lu6 0.00138 -0.00194 0.00099
Lu7 -0.00020 -0.00005 -0.00049
Lu8 0.00075 0.00049 -0.00025
Lu9 0.00045 -0.00036 0.00010
Lu10 -0.00019 0.00007 0.00074
Lu11 -0.00065 -0.00044 0.00074
Lu12 0.00094 -0.00015 -0.00127
Lu13 -0.00044 -0.00035 -0.00050
Lu14 -0.00057 0.00081 -0.00065
Lu15 0.00015 0.00011 -0.00023
Lu16 -0.00004 0.00007 -0.00062
Lu17 -0.00006 -0.00202 -0.00104
Lu18 -0.00103 0.00058 0.00071
Lu19 0.00104 -0.00028 -0.00004
Lu20 0.00191 0.00003 0.00009
Lu21 0.00058 -0.00023 -0.00062
Lu22 -0.00141 0.00018 -0.01158
Lu23 0.00061 -0.00306 -0.00095
Lu24 -0.01466 -0.01795 0.00676
Lu25 0.00483 -0.04461 0.01813
Lu26 0.00046 -0.00022 -0.00034
Lu27 0.00027 -0.00014 0.00054
Lu28 -0.00131 -0.00121 0.00002
Lu29 -0.00051 -0.00012 -0.00025
Lu30 0.00175 -0.00166 -0.00178
Lu31 0.00005 0.00020 -0.00162
Lu32 -0.00051 0.00038 0.00012
Lu33 0.00027 -0.00024 0.00022
Lu34 0.00045 -0.00094 0.00195
Lu35 -0.00030 -0.00075 0.00112
Lu36 -0.00077 0.00024 0.00063
Lu37 0.00011 -0.00263 0.00119
Lu38 0.00015 0.00079 -0.00003
Lu39 0.00090 -0.00006 0.00006
Lu40 0.00129 -0.00015 -0.00157
Lu41 0.00477 0.00436 -0.00196
Lu42 -0.00061 0.00033 0.00009
Lu43 0.00022 -0.00081 0.00167
Lu44 -0.00111 -0.00131 -0.00024
Lu45 0.00011 0.00016 0.00051
Lu46 -0.00080 -0.00107 0.00125
Lu47 0.00015 0.00026 -0.00007
Lu48 -0.00067 0.00221 -0.00068
Au1 -0.00006 -0.00104 -0.00069
Au2 0.00017 -0.00047 -0.00024
Au3 0.00018 0.00019 0.00055
Au4 0.00088 0.00021 0.00033
Au5 0.00022 -0.00057 -0.00042
Au6 0.00051 -0.00058 0.00163
Au7 0.00128 0.09351 -0.00309
Au8 -0.00170 -0.00165 0.00346

Au7 moved by -0.00452 -0.00573 0.01310; energy -847291.923885
Ge1 -0.00009 0.00027 0.00042
Ge2 0.00040 -0.00023 0.00087
Ge3 -0.00003 0.00050 0.00027
Ge4 0.00035 0.00124 -0.00071
Ge5 -0.00074 -0.00017 0.00049
Ge6 0.00071 0.00164 0.00156
Ge7 -0.00012 -0.00026 -0.00029
Ge8 0.00089 -0.00006 -0.00100
Lu1 -0.00148 0.00003 -0.00102
Lu2 0.00057 -0.00070 0.00047
Lu3 -0.00052 -0.00006 -0.00020
Lu4 -0.00178 -0.00019 0.00534
Lu5 0.00074 0.00083 0.00095
Lu6 -0.00004 -0.00050 -0.00023
Lu7 -0.00032 -0.00032 -0.00052
Lu8 0.00087 0.00017 -0.00024
Lu9 0.00179 0.00029 -0.00032
Lu10 -0.00047 0.00014 0.00047
Lu11 0.00002 -0.00019 0.00077
Lu12 0.00071 0.00210 0.00008
Lu13 -0.00046 0.00027 -0.00027
Lu14 -0.00035 0.00047 -0.00048
Lu15 0.00015 -0.00023 -0.00025
Lu16 0.00010 -0.00039 -0.00084
Lu17 0.00019 -0.00160 -0.00140
Lu18 -0.00064 0.00051 0.00002
Lu19 0.00031 -0.00065 -0.00047
Lu20 0.00132 -0.00118 0.00603
Lu21 0.00058 0.00012 -0.00072
Lu22 0.00458 0.00741 0.02448
Lu23 -0.00022 -0.00103 -0.00043
Lu24 -0.01640 -0.02055 0.00703
Lu25 0.00396 -0.02572 0.00953
Lu26 0.00061 -0.00084 0.00006
Lu27 -0.00080 -0.00033 0.00251
Lu28 -0.00126 -0.00154 -0.00010
Lu29 -0.00027 -0.00034 -0.00084
Lu30 -0.00025 -0.00096 -0.00037
Lu31 0.00055 0.00115 -0.00592
Lu32 -0.00053 0.00077 0.00045
Lu33 0.00085 -0.00074 0.00117
Lu34 0.00051 -0.00090 0.00198
Lu35 0.00036 -0.00065 0.00064
Lu36 -0.00152 -0.00005 0.00051
Lu37 0.00020 -0.00084 -0.00020
Lu38 0.00084 0.00062 0.00046
Lu39 0.00020 0.00051 0.00097
Lu40 0.00038 -0.00039 -0.00106
Lu41 -0.02901 -0.00292 0.00988
Lu42 -0.00083 0.00040 -0.00003
Lu43 -0.00027 -0.00085 0.00186
Lu44 -0.00122 -0.00080 -0.00024
Lu45 -0.00011 -0.00009 0.00055
Lu46 -0.00126 -0.00128 0.00145
Lu47 -0.00089 0.00027 -0.00076
Lu48 0.00191 0.00263 -0.00010
Au1 0.00050 0.00035 -0.00014
Au2 -0.00055 -0.00044 0.00014
Au3 -0.00001 0.00036 0.00100
Au4 0.00053 -0.00008 -0.00002
Au5 -0.00048 -0.00059 -0.00030
Au6 -0.00012 -0.00030 0.00099
Au7 0.03939 0.04925 -0.06829
Au8 -0.00205 -0.00332 0.00437

Au7 moved by 0.00452 0.00573 -0.01310; energy -847291.923837
Ge1 -0.00006 0.00178 0.00012
Ge2 0.00026 -0.00007 0.00101
Ge3 -0.00061 -0.00101 -0.00015
Ge4 0.00007 0.00027 -0.00045
Ge5 0.00111 0.00005 0.00044
Ge6 0.00052 0.00123 0.00081
Ge7 -0.00042 -0.00074 -0.00063
Ge8 -0.00004 -0.00020 -0.00056
Lu1 0.00002 -0.00027 0.00104
Lu2 0.00049 -0.00083 0.00061
Lu3 -0.00053 0.00011 -0.00014
Lu4 0.00187 -0.00112 -0.00643
Lu5 0.00002 0.00057 0.00005
Lu6 0.00009 -0.00093 -0.00056
Lu7 0.00028 0.00030 -0.00035
Lu8 0.00037 0.00041 -0.00035
Lu9 0.00036 -0.00013 0.00054
Lu10 -0.00041 0.00011 0.00048
Lu11 -0.00047 -0.00036 0.00105
Lu12 0.00049 0.00060 0.00058
Lu13 -0.00039 -0.00087 -0.00047
Lu14 -0.00032 0.00129 -0.00018
Lu15 0.00011 0.00035 0.00014
Lu16 -0.00087 -0.00049 -0.00084
Lu17 -0.00002 0.00013 -0.00003
Lu18 -0.00089 0.00060 0.00011
Lu19 0.00093 -0.00028 0.00009
Lu20 -0.00205 0.00243 -0.00720
Lu21 0.00083 -0.00017 -0.00091
Lu22 -0.00562 -0.00782 -0.02908
Lu23 -0.00048 0.00060 0.00095
Lu24 0.01758 0.02302 -0.00742
Lu25 -0.00110 0.02301 -0.00844
Lu26 0.00042 -0.00005 -0.00014
Lu27 0.00028 0.00016 -0.00098
Lu28 -0.00080 0.00019 -0.00051
Lu29 0.00042 0.00010 0.00204
Lu30 -0.00069 -0.00101 -0.00096
Lu31 -0.00054 0.00049 0.00541
Lu32 -0.00023 -0.00006 0.00005
Lu33 0.00040 0.00184 -0.00121
Lu34 0.00074 -0.00126 0.00166
Lu35 -0.00019 -0.00046 0.00049
Lu36 0.00136 0.00013 -0.00141
Lu37 -0.00081 0.00032 0.00042
Lu38 -0.00053 0.00113 -0.00049
Lu39 0.00089 -0.00023 0.00034
Lu40 -0.00045 -0.00013 0.00026
Lu41 0.02526 0.00605 -0.00903
Lu42 0.00061 0.00044 -0.00020
Lu43 0.00033 0.00001 -0.00109
Lu44 0.00037 -0.00034 -0.00014
Lu45 -0.00019 0.00005 0.00026
Lu46 0.00037 0.00087 -0.00078
Lu47 0.00043 0.00010 0.00030
Lu48 -0.00093 -0.00143 -0.00289
Au1 -0.00081 -0.00110 -0.00099
Au2 -0.00029 0.00039 -0.00020
Au3 -0.00001 0.00017 0.00002
Au4 0.00120 0.00076 0.00033
Au5 0.00057 0.00054 -0.00182
Au6 0.00054 0.00017 0.00017
Au7 -0.04043 -0.05160 0.06978
Au8 0.00158 0.00220 -0.00250

Au8 moved by 0.01500 0.00000 0.00000; energy -847291.923895
Ge1 -0.00032 0.00128 0.00023
Ge2 0.00156 0.00262 0.00375
Ge3 -0.00073 -0.00054 -0.00002
Ge4 0.00047 0.00076 -0.00079
Ge5 0.00043 -0.00006 0.00062
Ge6 0.00109 0.00123 0.00105
Ge7 -0.00045 -0.00124 -0.00023
Ge8 0.00032 -0.00004 -0.00058
Lu1 -0.00053 -0.00078 -0.00009
Lu2 0.00058 -0.00087 0.00033
Lu3 0.00005 0.00010 -0.00031
Lu4 0.00040 0.00057 -0.00085
Lu5 0.00082 0.00113 0.00065
Lu6 0.00138 -0.00078 -0.00180
Lu7 -0.00108 0.00120 0.00063
Lu8 0.00116 0.00023 -0.00019
Lu9 0.00153 -0.00010 0.00027
Lu10 -0.00047 0.00018 0.00026
Lu11 -0.00072 -0.00084 0.00111
Lu12 0.00072 0.00099 -0.00021
Lu13 -0.00030 -0.00088 0.00072
Lu14 -0.00063 0.00164 -0.00047
Lu15 0.00095 -0.00001 -0.00145
Lu16 0.00036 -0.00060 -0.00107
Lu17 0.00046 0.00058 0.00000
Lu18 -0.00098 0.00018 0.00032
Lu19 0.00086 -0.00027 -0.00026
Lu20 0.00076 0.00184 -0.00032
Lu21 0.00049 0.00019 -0.00086
Lu22 -0.00063 -0.00016 -0.00253
Lu23 0.00071 -0.00203 -0.00059
Lu24 0.00031 0.00042 0.00007
Lu25 0.02553 -0.00099 -0.01165
Lu26 0.00029 -0.00061 -0.00116
Lu27 -0.00008 0.00012 0.00024
Lu28 0.04244 0.00678 0.01816
Lu29 -0.00066 0.00269 -0.01405
Lu30 -0.00072 -0.00095 -0.00018
Lu31 0.01574 0.02268 0.01200
Lu32 -0.00061 0.00021 0.00031
Lu33 0.00041 0.00039 -0.00037
Lu34 0.00246 -0.00063 0.00160
Lu35 0.00036 -0.00229 -0.00053
Lu36 -0.00017 0.00021 -0.00031
Lu37 -0.00065 0.00005 -0.00015
Lu38 0.00172 0.00202 0.00124
Lu39 0.00059 0.00020 0.00140
Lu40 0.00009 -0.00023 -0.00064
Lu41 -0.00026 -0.00098 0.00009
Lu42 0.00084 0.00061 0.00252
Lu43 -0.00021 -0.00072 0.00093
Lu44 -0.00213 -0.00688 -0.00261
Lu45 -0.00032 0.00001 0.00017
Lu46 -0.00002 -0.00071 0.00058
Lu47 0.00096 -0.00127 0.00108
Lu48 0.00294 0.00178 -0.00229
Au1 -0.00054 -0.00037 -0.00038
Au2 -0.00036 0.00011 -0.00013
Au3 0.00010 0.00012 0.00102
Au4 0.00125 -0.00010 0.00077
Au5 -0.00005 0.00001 -0.00108
Au6 0.00040 -0.00007 0.00091
Au7 -0.00013 0.00047 -0.00110
Au8 -0.09778 -0.02763 -0.00374

Au8 moved by -0.01500 0.00000 0.00000; energy -847291.923731
Ge1 0.00016 0.00078 0.00033
Ge2 -0.00090 -0.00295 -0.00189
Ge3 0.00013 0.00006 0.00015
Ge4 -0.00006 0.00073 -0.00035
Ge5 -0.00005 -0.00007 0.00033
Ge6 0.00013 0.00166 0.00132
Ge7 -0.00010 0.00023 -0.00064
Ge8 0.00048 -0.00020 -0.00097
Lu1 -0.00095 0.00056 0.00012
Lu2 0.00049 -0.00068 0.00075
Lu3 -0.00111 -0.00005 -0.00003
Lu4 -0.00027 -0.00207 -0.00037
Lu5 -0.00004 0.00029 0.00034
Lu6 -0.00124 -0.00067 0.00104
Lu7 0.00105 -0.00121 -0.00147
Lu8 0.00010 0.00037 -0.00041
Lu9 0.00064 0.00025 -0.00005
Lu10 -0.00042 0.00005 0.00070
Lu11 0.00025 0.00030 0.00072
Lu12 0.00047 0.00171 0.00087
Lu13 -0.00055 0.00027 -0.00147
Lu14 -0.00003 0.00011 -0.00018
Lu15 -0.00065 0.00014 0.00132
Lu16 -0.00113 -0.00030 -0.00060
Lu17 -0.00030 -0.00210 -0.00141
Lu18 -0.00056 0.00094 -0.00019
Lu19 0.00039 -0.00070 -0.00013
Lu20 -0.00169 -0.00058 -0.00097
Lu21 0.00091 -0.00024 -0.00076
Lu22 0.00000 0.00031 -0.00111
Lu23 -0.00143 0.00159 0.00113
Lu24 -0.00023 0.00066 0.00000
Lu25 -0.02150 -0.00070 0.01160
Lu26 0.00076 -0.00030 0.00104
Lu27 -0.00043 -0.00028 0.00128
Lu28 -0.04738 -0.00868 -0.01976
Lu29 0.00090 -0.00300 0.01534
Lu30 -0.00025 -0.00098 -0.00111
Lu31 -0.01549 -0.02019 -0.01196
Lu32 -0.00015 0.00050 0.00020
Lu33 0.00085 0.00065 0.00031
Lu34 -0.00093 -0.00166 0.00221
Lu35 -0.00019 0.00127 0.00173
Lu36 -0.00002 -0.00014 -0.00060
Lu37 0.00014 -0.00065 0.00040
Lu38 -0.00140 -0.00025 -0.00129
Lu39 0.00050 0.00007 -0.00010
Lu40 -0.00023 -0.00024 -0.00013
Lu41 -0.00239 0.00428 0.00071
Lu42 -0.00110 0.00026 -0.00278
Lu43 0.00029 -0.00012 -0.00017
Lu44 0.00112 0.00579 0.00228
Lu45 0.00001 -0.00004 0.00065
Lu46 -0.00085 0.00032 0.00006
Lu47 -0.00142 0.00163 -0.00151
Lu48 -0.00186 -0.00049 -0.00074
Au1 0.00024 -0.00037 -0.00076
Au2 -0.00046 -0.00017 0.00007
Au3 -0.00010 0.00041 0.00001
Au4 0.00048 0.00082 -0.00046
Au5 0.00011 -0.00009 -0.00102
Au6 0.00002 -0.00006 0.00025
Au7 -0.00096 -0.00278 0.00135
Au8 0.09820 0.02600 0.00677

Au8 moved by -0.00373 0.01453 0.00000; energy -847291.923830
Ge1 -0.00024 0.00115 0.00042
Ge2 0.00262 0.00197 0.00315
Ge3 -0.00057 -0.00089 0.00003
Ge4 0.00002 0.00111 -0.00069
Ge5 0.00016 -0.00015 0.00048
Ge6 0.00042 0.00118 0.00151
Ge7 -0.00079 -0.00065 -0.00036
Ge8 0.00035 -0.00025 -0.00093
Lu1 0.00027 0.00078 0.00091
Lu2 0.00035 -0.00067 0.00056
Lu3 -0.00060 -0.00009 -0.00017
Lu4 0.00110 0.00087 -0.00042
Lu5 0.00067 0.00105 0.00062
Lu6 0.00056 -0.00085 -0.00011
Lu7 0.00119 -0.00071 0.00032
Lu8 0.00019 0.00016 -0.00021
Lu9 0.00064 0.00004 -0.00049
Lu10 -0.00068 -0.00034 0.00080
Lu11 -0.00009 -0.00021 0.00048
Lu12 0.00025 0.00183 0.00056
Lu13 -0.00056 0.00041 -0.00028
Lu14 -0.00043 0.00197 -0.00170
Lu15 0.00086 -0.00023 -0.00023
Lu16 -0.00086 -0.00039 0.00029
Lu17 -0.00037 -0.00057 -0.00053
Lu18 -0.00069 0.00065 -0.00020
Lu19 0.00013 -0.00007 -0.00044
Lu20 0.00094 0.00123 -0.00098
Lu21 0.00089 -0.00017 -0.00065
Lu22 -0.00040 -0.00041 -0.00260
Lu23 -0.00173 0.00082 0.00134
Lu24 -0.00016 0.00061 -0.00004
Lu25 -0.00091 -0.00025 0.00015
Lu26 0.00026 0.00078 0.00272
Lu27 -0.00039 -0.00007 0.00153
Lu28 -0.00609 -0.00446 -0.00232
Lu29 0.00245 0.00013 -0.01438
Lu30 -0.00108 0.00052 -0.00190
Lu31 0.01731 0.02380 0.01304
Lu32 -0.00033 0.00041 0.00041
Lu33 0.00090 0.00043 0.00014
Lu34 -0.00040 -0.00069 0.00086
Lu35 0.00059 0.00290 0.00067
Lu36 -0.00020 -0.00010 -0.00078
Lu37 -0.00048 -0.00002 0.00006
Lu38 0.00015 0.00076 0.00034
Lu39 0.00095 0.00166 0.00152
Lu40 0.00009 -0.00062 -0.00051
Lu41 -0.00697 0.02403 -0.01092
Lu42 -0.00013 0.00002 -0.00062
Lu43 0.00014 -0.00009 0.00019
Lu44 -0.00513 0.04005 0.01609
Lu45 -0.00003 0.00005 0.00035
Lu46 -0.00091 -0.00004 0.00074
Lu47 -0.00235 0.00094 -0.00142
Lu48 0.00107 0.00331 -0.00248
Au1 -0.00008 -0.00066 -0.00025
Au2 -0.00051 0.00005 0.00013
Au3 -0.00078 0.00044 0.00015
Au4 0.00060 0.00069 0.00049
Au5 0.00002 -0.00007 -0.00115
Au6 0.00015 0.00004 0.00038
Au7 0.00093 -0.00004 -0.00142
Au8 -0.00229 -0.10304 -0.00221

Au8 moved by 0.00373 -0.01453 0.00000; energy -847291.923778
Ge1 0.00006 0.00091 0.00014
Ge2 -0.00200 -0.00227 -0.00129
Ge3 -0.00004 0.00041 0.00010
Ge4 0.00042 0.00036 -0.00045
Ge5 0.00022 0.00004 0.00047
Ge6 0.00078 0.00171 0.00085
Ge7 0.00025 -0.00036 -0.00053
Ge8 0.00048 -0.00004 -0.00062
Lu1 -0.00177 -0.00104 -0.00089
Lu2 0.00072 -0.00088 0.00052
Lu3 -0.00047 0.00014 -0.00017
Lu4 -0.00093 -0.00238 -0.00080
Lu5 0.00010 0.00037 0.00037
Lu6 -0.00048 -0.00060 -0.00064
Lu7 -0.00122 0.00071 -0.00116
Lu8 0.00106 0.00043 -0.00039
Lu9 0.00153 0.00011 0.00072
Lu10 -0.00019 0.00059 0.00015
Lu11 -0.00037 -0.00033 0.00134
Lu12 0.00093 0.00087 0.00010
Lu13 -0.00028 -0.00103 -0.00045
Lu14 -0.00025 -0.00018 0.00103
Lu15 -0.00061 0.00037 0.00012
Lu16 0.00010 -0.00051 -0.00199
Lu17 0.00056 -0.00091 -0.00087
Lu18 -0.00086 0.00047 0.00033
Lu19 0.00111 -0.00088 0.00005
Lu20 -0.00185 0.00001 -0.00031
Lu21 0.00053 0.00011 -0.00097
Lu22 -0.00022 0.00057 -0.00104
Lu23 0.00103 -0.00123 -0.00079
Lu24 0.00024 0.00048 0.00011
Lu25 0.00366 -0.00141 0.00088
Lu26 0.00080 -0.00171 -0.00283
Lu27 -0.00013 -0.00008 -0.00001
Lu28 0.00414 0.00300 0.00176
Lu29 -0.00237 -0.00032 0.01568
Lu30 0.00010 -0.00241 0.00061
Lu31 -0.01648 -0.02161 -0.01293
Lu32 -0.00043 0.00031 0.00009
Lu33 0.00036 0.00064 -0.00018
Lu34 0.00173 -0.00142 0.00283
Lu35 -0.00065 -0.00375 0.00065
Lu36 0.00000 0.00018 -0.00013
Lu37 -0.00002 -0.00058 0.00021
Lu38 0.00014 0.00100 -0.00041
Lu39 0.00016 -0.00136 -0.00021
Lu40 -0.00022 0.00014 -0.00029
Lu41 0.00397 -0.01957 0.01068
Lu42 -0.00009 0.00084 0.00036
Lu43 -0.00006 -0.00074 0.00057
Lu44 0.00454 -0.04402 -0.01734
Lu45 -0.00028 -0.00008 0.00047
Lu46 0.00003 -0.00035 -0.00010
Lu47 0.00187 -0.00060 0.00098
Lu48 -0.00004 -0.00199 -0.00056
Au1 -0.00022 -0.00008 -0.00089
Au2 -0.00031 -0.00010 -0.00018
Au3 0.00078 0.00008 0.00089
Au4 0.00115 0.00002 -0.00018
Au5 0.00003 -0.00001 -0.00095
Au6 0.00026 -0.00017 0.00078
Au7 -0.00201 -0.00228 0.00168
Au8 0.00103 0.10241 0.00502

Au8 moved by -0.00452 -0.00573 0.01310; energy -847291.924125
Ge1 -0.00024 0.00093 -0.00001
Ge2 0.00077 0.00058 0.00122
Ge3 -0.00016 -0.00009 0.00099
Ge4 -0.00035 0.00122 -0.00033
Ge5 0.00035 -0.00056 0.00027
Ge6 0.00059 0.00158 0.00082
Ge7 -0.00161 -0.00237 -0.00214
Ge8 0.00076 -0.00022 -0.00081
Lu1 -0.00086 -0.00020 -0.00084
Lu2 0.00101 -0.00123 0.00056
Lu3 0.00020 -0.00025 0.00028
Lu4 -0.00058 -0.00231 -0.00074
Lu5 0.00089 0.00157 0.00032
Lu6 -0.00114 -0.00096 -0.00080
Lu7 -0.00061 -0.00119 -0.00144
Lu8 0.00042 0.00060 -0.00019
Lu9 0.00174 -0.00083 0.00123
Lu10 -0.00040 0.00064 0.00065
Lu11 0.00043 -0.00027 0.00109
Lu12 -0.00041 0.00161 0.00140
Lu13 -0.00013 -0.00088 -0.00081
Lu14 0.00002 -0.00043 0.00059
Lu15 -0.00108 0.00000 0.00087
Lu16 -0.00091 -0.00014 -0.00106
Lu17 0.00002 -0.00074 -0.00156
Lu18 -0.00118 0.00104 0.00008
Lu19 0.00013 0.00026 0.00011
Lu20 -0.00143 -0.00040 -0.00111
Lu21 0.00061 -0.00001 -0.00064
Lu22 -0.00071 -0.00031 0.00016
Lu23 0.00001 -0.00017 0.00045
Lu24 0.00075 0.00127 -0.00068
Lu25 -0.01476 0.00071 0.01459
Lu26 -0.00009 0.00039 0.00122
Lu27 -0.00064 -0.00014 0.00073
Lu28 -0.00628 -0.00054 -0.00440
Lu29 -0.01121 -0.01638 0.05563
Lu30 -0.00049 -0.00188 -0.00095
Lu31 -0.00143 -0.00117 -0.00786
Lu32 -0.00006 0.00031 0.00048
Lu33 0.00086 0.00069 0.00029
Lu34 -0.00042 -0.00135 0.00092
Lu35 -0.00002 -0.00098 -0.00007
Lu36 -0.00006 0.00032 -0.00023
Lu37 -0.00009 -0.00023 0.00070
Lu38 0.00049 0.00121 0.00043
Lu39 0.00114 0.00055 0.00132
Lu40 0.00008 -0.00050 0.00021
Lu41 0.00379 -0.01259 0.01386
Lu42 0.00087 0.00026 0.00122
Lu43 0.00017 -0.00064 0.00019
Lu44 0.00090 -0.00504 -0.00284
Lu45 -0.00031 -0.00008 0.00076
Lu46 -0.00050 -0.00036 0.00097
Lu47 -0.00011 0.00043 0.00020
Lu48 0.00019 -0.00010 -0.00415
Au1 -0.00079 -0.00135 -0.00027
Au2 -0.00034 -0.00002 -0.00008
Au3 0.00060 0.00053 0.00054
Au4 0.00037 -0.00044 0.00070
Au5 -0.00002 -0.00019 -0.00180
Au6 0.00013 -0.00012 0.00058
Au7 -0.00372 -0.00513 0.00256
Au8 0.03483 0.04610 -0.07337

Au8 moved by 0.00452 0.00573 -0.01310; energy -847291.923577
Ge1 0.00008 0.00114 0.00058
Ge2 -0.00015 -0.00092 0.00068
Ge3 -0.00043 -0.00038 -0.00086
Ge4 0.00077 0.00026 -0.00082
Ge5 0.00002 0.00044 0.00068
Ge6 0.00062 0.00130 0.00155
Ge7 0.00110 0.00140 0.00125
Ge8 0.00006 -0.00005 -0.00074
Lu1 -0.00061 -0.00002 0.00088
Lu2 0.00005 -0.00032 0.00053
Lu3 -0.00128 0.00031 -0.00062
Lu4 0.00075 0.00081 -0.00045
Lu5 -0.00012 -0.00015 0.00066
Lu6 0.00125 -0.00050 0.00005
Lu7 0.00056 0.00114 0.00057
Lu8 0.00085 -0.00001 -0.00041
Lu9 0.00040 0.00101 -0.00102
Lu10 -0.00047 -0.00039 0.00031
Lu11 -0.00090 -0.00026 0.00074
Lu12 0.00162 0.00107 -0.00076
Lu13 -0.00073 0.00027 0.00005
Lu14 -0.00069 0.00221 -0.00127
Lu15 0.00138 0.00014 -0.00101
Lu16 0.00014 -0.00078 -0.00064
Lu17 0.00015 -0.00074 0.00017
Lu18 -0.00037 0.00008 0.00006
Lu19 0.00113 -0.00123 -0.00050
Lu20 0.00050 0.00167 -0.00014
Lu21 0.00080 -0.00005 -0.00099
Lu22 0.00009 0.00047 -0.00380
Lu23 -0.00073 -0.00025 0.00009
Lu24 -0.00071 -0.00023 0.00078
Lu25 0.01867 -0.00252 -0.01422
Lu26 0.00115 -0.00133 -0.00136
Lu27 0.00015 -0.00002 0.00078
Lu28 0.00438 -0.00079 0.00383
Lu29 0.01064 0.01515 -0.05113
Lu30 -0.00048 -0.00005 -0.00034
Lu31 0.00140 0.00272 0.00766
Lu32 -0.00070 0.00041 0.00002
Lu33 0.00040 0.00036 -0.00036
Lu34 0.00164 -0.00073 0.00271
Lu35 0.00025 -0.00013 0.00121
Lu36 -0.00014 -0.00025 -0.00070
Lu37 -0.00041 -0.00040 -0.00043
Lu38 -0.00019 0.00053 -0.00052
Lu39 -0.00006 -0.00027 -0.00005
Lu40 -0.00024 0.00004 -0.00099
Lu41 -0.00687 0.01689 -0.01368
Lu42 -0.00112 0.00061 -0.00152
Lu43 -0.00010 -0.00017 0.00055
Lu44 -0.00177 0.00403 0.00252
Lu45 0.00000 0.00005 0.00005
Lu46 -0.00037 -0.00004 -0.00036
Lu47 -0.00034 -0.00008 -0.00062
Lu48 0.00082 0.00133 0.00098
Au1 0.00051 0.00064 -0.00090
Au2 -0.00048 -0.00003 0.00002
Au3 -0.00062 0.00001 0.00049
Au4 0.00134 0.00112 -0.00041
Au5 0.00008 0.00012 -0.00028
Au6 0.00029 0.00000 0.00058
Au7 0.00263 0.00284 -0.00230
Au8 -0.03560 -0.04747 0.07317
```

The force constants are Φ(iα, jβ) = −ΔF(jβ)/Δu(iα), with the forces at rest taken off. In the first cell the force on Ge1 changes by -0.11312 eV/Å along its shift, so its spring that way is 0.11312/0.015 = 7.541 eV/Å² from this one sense. The two senses are averaged, and symmetry supplies the other atoms.

An exact Φ is symmetric, and each row sums to zero over the atoms, since moving the whole crystal costs nothing. The raw one is asymmetric by 7.4e-05 eV/Å² in root mean square and 0.0014 at most, and its sums miss zero by up to 8e-05. Both faults were taken out. That repair, weighted by the masses and applied to a mode's eigenvector, measures the mode's noise, which is taken as no less than the root-mean-square asymmetry divided by the mode's mean mass, weighted by the squared displacements. For the lowest mode its size is 2.77e-06 eV/Å²/amu, which is worth 521.47 × √2.77e-06 = 0.9 cm⁻¹. A mode whose frequency is under its own noise can't be told from zero.

Each site's own block of Φ gives the springs that hold it when all other atoms stand still, and the frequencies at which it would rattle alone:

| Site | Atoms | Principal springs (eV/Å²) | Lone frequencies (cm⁻¹) |
| --- | --- | --- | --- |
| Ge1 | 1 | 5.34 6.80 9.31 | 141 160 187 |
| Ge2 | 1 | 4.71 6.18 9.21 | 133 152 186 |
| Ge3 | 1 | 4.90 5.74 8.47 | 136 147 178 |
| Ge4 | 1 | 5.66 6.34 8.94 | 146 154 183 |
| Ge5 | 1 | 5.34 6.83 8.79 | 141 160 181 |
| Ge6 | 1 | 5.36 6.17 8.10 | 142 152 174 |
| Ge7 | 1 | 5.13 6.21 8.44 | 139 153 178 |
| Ge8 | 1 | 5.94 6.53 8.83 | 149 156 182 |
| Lu1 | 1 | 4.26 5.89 6.78 | 81 96 103 |
| Lu2 | 1 | 4.28 6.47 6.64 | 82 100 102 |
| Lu3 | 1 | 4.30 6.00 7.12 | 82 97 105 |
| Lu4 | 1 | 4.01 5.53 6.31 | 79 93 99 |
| Lu5 | 1 | 3.51 4.33 6.59 | 74 82 101 |
| Lu6 | 1 | 3.55 5.27 7.31 | 74 91 107 |
| Lu7 | 1 | 3.93 5.44 7.06 | 78 92 105 |
| Lu8 | 1 | 4.31 5.07 8.25 | 82 89 113 |
| Lu9 | 1 | 4.72 6.07 7.01 | 86 97 104 |
| Lu10 | 1 | 3.78 5.65 6.16 | 77 94 98 |
| Lu11 | 1 | 4.09 5.45 5.95 | 80 92 96 |
| Lu12 | 1 | 4.79 6.02 7.33 | 86 97 107 |
| Lu13 | 1 | 3.73 5.89 6.30 | 76 96 99 |
| Lu14 | 1 | 4.31 5.30 7.12 | 82 91 105 |
| Lu15 | 1 | 5.39 6.42 6.83 | 91 100 103 |
| Lu16 | 1 | 3.72 5.83 6.51 | 76 95 101 |
| Lu17 | 1 | 4.21 5.88 6.73 | 81 96 102 |
| Lu18 | 1 | 4.23 6.05 6.55 | 81 97 101 |
| Lu19 | 1 | 4.10 6.50 7.37 | 80 101 107 |
| Lu20 | 1 | 3.99 5.62 6.63 | 79 93 101 |
| Lu21 | 1 | 4.39 4.63 6.29 | 83 85 99 |
| Lu22 | 1 | 4.42 4.52 6.01 | 83 84 97 |
| Lu23 | 1 | 3.50 5.01 7.10 | 74 88 105 |
| Lu24 | 1 | 4.43 5.31 7.50 | 83 91 108 |
| Lu25 | 1 | 5.15 5.65 7.13 | 89 94 105 |
| Lu26 | 1 | 3.98 4.90 5.71 | 79 87 94 |
| Lu27 | 1 | 4.50 5.78 6.55 | 84 95 101 |
| Lu28 | 1 | 4.71 6.09 7.08 | 86 97 105 |
| Lu29 | 1 | 4.05 4.29 7.21 | 79 82 106 |
| Lu30 | 1 | 3.63 5.13 6.91 | 75 89 104 |
| Lu31 | 1 | 3.44 5.17 8.01 | 73 90 112 |
| Lu32 | 1 | 4.58 4.98 7.36 | 84 88 107 |
| Lu33 | 1 | 4.75 6.15 6.91 | 86 98 104 |
| Lu34 | 1 | 3.70 6.26 7.00 | 76 99 104 |
| Lu35 | 1 | 3.47 6.27 7.10 | 73 99 105 |
| Lu36 | 1 | 4.83 6.13 6.41 | 87 98 100 |
| Lu37 | 1 | 3.53 5.48 5.76 | 74 92 95 |
| Lu38 | 1 | 4.71 6.32 6.57 | 86 99 101 |
| Lu39 | 1 | 3.98 5.43 6.74 | 79 92 102 |
| Lu40 | 1 | 3.72 5.13 5.76 | 76 89 95 |
| Lu41 | 1 | 4.95 5.76 7.43 | 88 95 107 |
| Lu42 | 1 | 3.96 5.27 5.86 | 78 91 95 |
| Lu43 | 1 | 5.03 5.43 6.49 | 88 92 100 |
| Lu44 | 1 | 4.79 5.67 6.98 | 86 94 104 |
| Lu45 | 1 | 3.44 4.26 6.60 | 73 81 101 |
| Lu46 | 1 | 3.15 3.96 4.77 | 70 78 86 |
| Lu47 | 1 | 3.53 4.92 7.33 | 74 87 107 |
| Lu48 | 1 | 4.14 5.65 8.71 | 80 94 116 |
| Au1 | 1 | 5.09 6.67 7.60 | 84 96 102 |
| Au2 | 1 | 4.38 5.62 6.98 | 78 88 98 |
| Au3 | 1 | 4.94 5.25 8.29 | 83 85 107 |
| Au4 | 1 | 4.88 5.04 6.99 | 82 83 98 |
| Au5 | 1 | 4.60 4.78 6.13 | 80 81 92 |
| Au6 | 1 | 4.60 5.82 7.43 | 80 90 101 |
| Au7 | 1 | 4.82 5.14 8.44 | 82 84 108 |
| Au8 | 1 | 5.17 5.79 8.96 | 84 89 111 |

#### The modes

Dividing Φ by the square roots of the two masses gives the dynamical matrix, whose eigenvalues are the squared frequencies. Three are the crystal's rigid translations, which leaves 189 optical modes. The matrix was first split by the point group's representations, so that each mode has a label however close two frequencies lie. By symmetry the optical modes are 189A, allowed in both Raman and infrared spectra.

For the highest mode the eigenvalue is 0.1435 eV/Å²/amu, and 521.47 × √0.1435 = 197.5 cm⁻¹. The number of atoms that take part is the inverse of the sum of the squares of their shares of the kinetic energy.

| Mode | cm⁻¹ | THz | Symmetry | Allowed in | Atoms taking part | Kinetic energy and motion |
| --- | --- | --- | --- | --- | --- | --- |
| 1 | 28.7 | 0.86 | A | Raman and infrared | 20.2 | Lu 70%, Au 26% |
| 2 | 30.8 | 0.92 | A | Raman and infrared | 29.5 | Lu 75%, Au 22% |
| 3 | 32.5 | 0.97 | A | Raman and infrared | 35.1 | Lu 74%, Au 23% |
| 4 | 34.8 | 1.04 | A | Raman and infrared | 35.7 | Lu 75%, Au 20% |
| 5 | 35.2 | 1.06 | A | Raman and infrared | 43.5 | Lu 72%, Au 25% |
| 6 | 35.6 | 1.07 | A | Raman and infrared | 30.9 | Lu 73%, Au 23% |
| 7 | 36.2 | 1.09 | A | Raman and infrared | 31.0 | Lu 79%, Au 16% |
| 8 | 38.7 | 1.16 | A | Raman and infrared | 35.9 | Lu 72%, Au 25% |
| 9 | 38.9 | 1.17 | A | Raman and infrared | 27.7 | Lu 78%, Au 19% |
| 10 | 40.4 | 1.21 | A | Raman and infrared | 41.0 | Lu 79%, Au 16% |
| 11 | 41.5 | 1.24 | A | Raman and infrared | 29.4 | Lu 74%, Au 23% |
| 12 | 42.0 | 1.26 | A | Raman and infrared | 30.9 | Lu 73%, Au 23% |
| 13 | 43.0 | 1.29 | A | Raman and infrared | 27.5 | Lu 78%, Au 18% |
| 14 | 43.6 | 1.31 | A | Raman and infrared | 39.0 | Lu 76%, Au 21% |
| 15 | 44.4 | 1.33 | A | Raman and infrared | 30.4 | Lu 75%, Au 22% |
| 16 | 45.6 | 1.37 | A | Raman and infrared | 25.1 | Lu 74%, Au 24% |
| 17 | 46.1 | 1.38 | A | Raman and infrared | 29.2 | Lu 75%, Au 22% |
| 18 | 46.6 | 1.40 | A | Raman and infrared | 43.1 | Lu 79%, Au 18% |
| 19 | 48.2 | 1.45 | A | Raman and infrared | 37.9 | Lu 76%, Au 19% |
| 20 | 48.9 | 1.47 | A | Raman and infrared | 37.1 | Lu 74%, Au 22% |
| 21 | 49.4 | 1.48 | A | Raman and infrared | 34.3 | Lu 78%, Au 17% |
| 22 | 51.0 | 1.53 | A | Raman and infrared | 30.4 | Lu 78%, Au 17% |
| 23 | 52.1 | 1.56 | A | Raman and infrared | 31.1 | Lu 78%, Au 17% |
| 24 | 52.6 | 1.58 | A | Raman and infrared | 36.1 | Lu 70%, Au 25% |
| 25 | 53.5 | 1.60 | A | Raman and infrared | 32.4 | Lu 74%, Au 22% |
| 26 | 53.9 | 1.62 | A | Raman and infrared | 38.8 | Lu 87% |
| 27 | 54.6 | 1.64 | A | Raman and infrared | 34.9 | Lu 87% |
| 28 | 56.6 | 1.70 | A | Raman and infrared | 35.8 | Lu 88% |
| 29 | 56.9 | 1.70 | A | Raman and infrared | 33.8 | Lu 88% |
| 30 | 57.4 | 1.72 | A | Raman and infrared | 31.3 | Lu 74%, Au 21% |
| 31 | 57.8 | 1.73 | A | Raman and infrared | 36.2 | Lu 69%, Au 26% |
| 32 | 59.1 | 1.77 | A | Raman and infrared | 36.0 | Lu 71%, Au 23% |
| 33 | 59.6 | 1.79 | A | Raman and infrared | 33.9 | Lu 78%, Au 19% |
| 34 | 60.2 | 1.80 | A | Raman and infrared | 30.5 | Lu 80%, Au 18% |
| 35 | 60.9 | 1.83 | A | Raman and infrared | 35.0 | Lu 71%, Au 26% |
| 36 | 61.4 | 1.84 | A | Raman and infrared | 41.0 | Lu 74%, Au 22% |
| 37 | 61.6 | 1.85 | A | Raman and infrared | 31.2 | Lu 80%, Au 17% |
| 38 | 62.3 | 1.87 | A | Raman and infrared | 41.1 | Lu 82% |
| 39 | 63.0 | 1.89 | A | Raman and infrared | 36.9 | Lu 82% |
| 40 | 63.8 | 1.91 | A | Raman and infrared | 24.4 | Lu 80%, Au 18% |
| 41 | 65.1 | 1.95 | A | Raman and infrared | 29.6 | Lu 85% |
| 42 | 65.7 | 1.97 | A | Raman and infrared | 37.0 | Lu 80%, Au 16% |
| 43 | 65.8 | 1.97 | A | Raman and infrared | 31.3 | Lu 83% |
| 44 | 66.3 | 1.99 | A | Raman and infrared | 28.3 | Lu 85% |
| 45 | 66.8 | 2.00 | A | Raman and infrared | 30.4 | Lu 80%, Au 18% |
| 46 | 67.0 | 2.01 | A | Raman and infrared | 38.4 | Lu 80%, Au 17% |
| 47 | 67.4 | 2.02 | A | Raman and infrared | 37.9 | Lu 82% |
| 48 | 68.3 | 2.05 | A | Raman and infrared | 27.8 | Lu 78%, Au 19% |
| 49 | 69.6 | 2.09 | A | Raman and infrared | 33.5 | Lu 84% |
| 50 | 69.7 | 2.09 | A | Raman and infrared | 33.9 | Lu 89% |
| 51 | 70.9 | 2.13 | A | Raman and infrared | 34.8 | Lu 85% |
| 52 | 71.7 | 2.15 | A | Raman and infrared | 34.1 | Lu 90% |
| 53 | 71.8 | 2.15 | A | Raman and infrared | 35.5 | Lu 88% |
| 54 | 72.4 | 2.17 | A | Raman and infrared | 35.0 | Lu 87% |
| 55 | 73.0 | 2.19 | A | Raman and infrared | 36.6 | Lu 77%, Au 20% |
| 56 | 73.7 | 2.21 | A | Raman and infrared | 34.7 | Lu 90% |
| 57 | 74.0 | 2.22 | A | Raman and infrared | 31.2 | Lu 91% |
| 58 | 74.2 | 2.22 | A | Raman and infrared | 34.2 | Lu 90% |
| 59 | 74.7 | 2.24 | A | Raman and infrared | 33.4 | Lu 90% |
| 60 | 75.2 | 2.25 | A | Raman and infrared | 31.7 | Lu 88% |
| 61 | 75.7 | 2.27 | A | Raman and infrared | 37.1 | Lu 88% |
| 62 | 76.2 | 2.29 | A | Raman and infrared | 34.7 | Lu 86% |
| 63 | 76.3 | 2.29 | A | Raman and infrared | 32.8 | Lu 87% |
| 64 | 77.0 | 2.31 | A | Raman and infrared | 35.5 | Lu 88% |
| 65 | 77.0 | 2.31 | A | Raman and infrared | 35.6 | Lu 89% |
| 66 | 77.5 | 2.32 | A | Raman and infrared | 30.4 | Lu 78%, Au 20% |
| 67 | 78.2 | 2.34 | A | Raman and infrared | 37.6 | Lu 86% |
| 68 | 78.7 | 2.36 | A | Raman and infrared | 32.6 | Lu 86% |
| 69 | 79.2 | 2.38 | A | Raman and infrared | 33.7 | Lu 90% |
| 70 | 79.8 | 2.39 | A | Raman and infrared | 39.8 | Lu 83% |
| 71 | 80.0 | 2.40 | A | Raman and infrared | 33.6 | Lu 86% |
| 72 | 80.4 | 2.41 | A | Raman and infrared | 37.1 | Lu 77%, Au 20% |
| 73 | 80.8 | 2.42 | A | Raman and infrared | 33.4 | Lu 88% |
| 74 | 81.1 | 2.43 | A | Raman and infrared | 39.1 | Lu 86% |
| 75 | 81.6 | 2.45 | A | Raman and infrared | 32.7 | Lu 86% |
| 76 | 82.5 | 2.47 | A | Raman and infrared | 37.3 | Lu 82% |
| 77 | 82.7 | 2.48 | A | Raman and infrared | 25.4 | Lu 89% |
| 78 | 83.2 | 2.49 | A | Raman and infrared | 34.2 | Lu 86% |
| 79 | 84.6 | 2.54 | A | Raman and infrared | 24.1 | Lu 90% |
| 80 | 84.7 | 2.54 | A | Raman and infrared | 32.3 | Lu 91% |
| 81 | 84.8 | 2.54 | A | Raman and infrared | 31.7 | Lu 90% |
| 82 | 85.6 | 2.57 | A | Raman and infrared | 25.4 | Lu 91% |
| 83 | 86.0 | 2.58 | A | Raman and infrared | 38.1 | Lu 90% |
| 84 | 86.1 | 2.58 | A | Raman and infrared | 34.5 | Lu 84% |
| 85 | 86.7 | 2.60 | A | Raman and infrared | 32.6 | Lu 88% |
| 86 | 87.5 | 2.62 | A | Raman and infrared | 37.6 | Lu 88% |
| 87 | 88.1 | 2.64 | A | Raman and infrared | 35.4 | Lu 90% |
| 88 | 89.1 | 2.67 | A | Raman and infrared | 30.4 | Lu 94% |
| 89 | 89.2 | 2.67 | A | Raman and infrared | 32.5 | Lu 90% |
| 90 | 89.4 | 2.68 | A | Raman and infrared | 27.7 | Lu 89% |
| 91 | 90.1 | 2.70 | A | Raman and infrared | 28.5 | Lu 92% |
| 92 | 90.7 | 2.72 | A | Raman and infrared | 38.2 | Lu 93% |
| 93 | 91.0 | 2.73 | A | Raman and infrared | 31.8 | Lu 90% |
| 94 | 91.2 | 2.74 | A | Raman and infrared | 33.5 | Lu 89% |
| 95 | 91.4 | 2.74 | A | Raman and infrared | 34.3 | Lu 88% |
| 96 | 92.3 | 2.77 | A | Raman and infrared | 28.9 | Lu 92% |
| 97 | 93.1 | 2.79 | A | Raman and infrared | 29.4 | Lu 93% |
| 98 | 93.6 | 2.81 | A | Raman and infrared | 34.6 | Lu 90% |
| 99 | 93.8 | 2.81 | A | Raman and infrared | 34.8 | Lu 90% |
| 100 | 94.3 | 2.83 | A | Raman and infrared | 32.5 | Lu 94% |
| 101 | 94.8 | 2.84 | A | Raman and infrared | 24.1 | Lu 93% |
| 102 | 95.2 | 2.85 | A | Raman and infrared | 32.5 | Lu 92% |
| 103 | 95.6 | 2.87 | A | Raman and infrared | 30.0 | Lu 93% |
| 104 | 96.0 | 2.88 | A | Raman and infrared | 30.8 | Lu 90% |
| 105 | 97.0 | 2.91 | A | Raman and infrared | 30.1 | Lu 91% |
| 106 | 97.0 | 2.91 | A | Raman and infrared | 35.6 | Lu 92% |
| 107 | 97.2 | 2.91 | A | Raman and infrared | 31.7 | Lu 94% |
| 108 | 97.6 | 2.93 | A | Raman and infrared | 35.3 | Lu 89% |
| 109 | 97.9 | 2.93 | A | Raman and infrared | 38.2 | Lu 93% |
| 110 | 98.0 | 2.94 | A | Raman and infrared | 32.6 | Lu 93% |
| 111 | 98.8 | 2.96 | A | Raman and infrared | 29.4 | Lu 93% |
| 112 | 99.6 | 2.99 | A | Raman and infrared | 38.5 | Lu 95% |
| 113 | 99.9 | 3.00 | A | Raman and infrared | 33.0 | Lu 91% |
| 114 | 100.8 | 3.02 | A | Raman and infrared | 31.5 | Lu 92% |
| 115 | 100.8 | 3.02 | A | Raman and infrared | 35.0 | Lu 88% |
| 116 | 101.3 | 3.04 | A | Raman and infrared | 34.1 | Lu 93% |
| 117 | 101.8 | 3.05 | A | Raman and infrared | 30.6 | Lu 87% |
| 118 | 102.2 | 3.06 | A | Raman and infrared | 30.6 | Lu 88% |
| 119 | 102.5 | 3.07 | A | Raman and infrared | 34.7 | Lu 94% |
| 120 | 103.0 | 3.09 | A | Raman and infrared | 33.7 | Lu 87% |
| 121 | 103.8 | 3.11 | A | Raman and infrared | 29.3 | Lu 87% |
| 122 | 104.6 | 3.14 | A | Raman and infrared | 33.2 | Lu 88% |
| 123 | 105.5 | 3.16 | A | Raman and infrared | 34.6 | Lu 85% |
| 124 | 105.8 | 3.17 | A | Raman and infrared | 29.4 | Lu 87% |
| 125 | 106.8 | 3.20 | A | Raman and infrared | 32.5 | Lu 89% |
| 126 | 107.1 | 3.21 | A | Raman and infrared | 30.6 | Lu 90% |
| 127 | 108.2 | 3.24 | A | Raman and infrared | 34.3 | Lu 87% |
| 128 | 108.7 | 3.26 | A | Raman and infrared | 30.5 | Lu 89% |
| 129 | 109.9 | 3.30 | A | Raman and infrared | 30.7 | Lu 90% |
| 130 | 110.6 | 3.31 | A | Raman and infrared | 29.9 | Lu 82%, Au 16% |
| 131 | 111.4 | 3.34 | A | Raman and infrared | 33.0 | Lu 80%, Au 18% |
| 132 | 112.3 | 3.37 | A | Raman and infrared | 27.0 | Lu 79%, Au 20% |
| 133 | 112.7 | 3.38 | A | Raman and infrared | 31.8 | Lu 81%, Au 17% |
| 134 | 113.1 | 3.39 | A | Raman and infrared | 22.8 | Lu 82%, Au 17% |
| 135 | 113.9 | 3.42 | A | Raman and infrared | 33.7 | Lu 88% |
| 136 | 114.2 | 3.42 | A | Raman and infrared | 39.1 | Lu 87% |
| 137 | 115.0 | 3.45 | A | Raman and infrared | 27.3 | Lu 83%, Au 16% |
| 138 | 115.1 | 3.45 | A | Raman and infrared | 31.8 | Lu 88% |
| 139 | 115.2 | 3.45 | A | Raman and infrared | 34.7 | Lu 83%, Au 16% |
| 140 | 115.8 | 3.47 | A | Raman and infrared | 31.7 | Lu 83%, Au 15% |
| 141 | 117.0 | 3.51 | A | Raman and infrared | 27.9 | Lu 83% |
| 142 | 118.2 | 3.54 | A | Raman and infrared | 35.9 | Lu 83%, Au 16% |
| 143 | 119.0 | 3.57 | A | Raman and infrared | 28.5 | Lu 82%, Au 16% |
| 144 | 119.6 | 3.59 | A | Raman and infrared | 29.9 | Lu 84% |
| 145 | 120.2 | 3.60 | A | Raman and infrared | 21.7 | Lu 81%, Au 18% |
| 146 | 120.5 | 3.61 | A | Raman and infrared | 23.2 | Lu 77%, Au 22% |
| 147 | 121.2 | 3.63 | A | Raman and infrared | 19.4 | Lu 78%, Au 21% |
| 148 | 121.9 | 3.65 | A | Raman and infrared | 16.1 | Lu 81%, Au 18% |
| 149 | 122.4 | 3.67 | A | Raman and infrared | 25.6 | Lu 75%, Au 24% |
| 150 | 123.0 | 3.69 | A | Raman and infrared | 24.1 | Lu 77%, Au 22% |
| 151 | 123.5 | 3.70 | A | Raman and infrared | 26.5 | Lu 85% |
| 152 | 123.9 | 3.72 | A | Raman and infrared | 27.4 | Lu 79%, Au 20% |
| 153 | 124.5 | 3.73 | A | Raman and infrared | 25.2 | Lu 77%, Au 22% |
| 154 | 125.2 | 3.75 | A | Raman and infrared | 21.6 | Lu 77%, Au 21% |
| 155 | 126.3 | 3.79 | A | Raman and infrared | 21.6 | Lu 71%, Au 28% |
| 156 | 126.8 | 3.80 | A | Raman and infrared | 24.7 | Lu 73%, Au 26% |
| 157 | 127.6 | 3.83 | A | Raman and infrared | 20.6 | Lu 79%, Au 20% |
| 158 | 128.1 | 3.84 | A | Raman and infrared | 15.9 | Lu 66%, Au 33% |
| 159 | 130.3 | 3.91 | A | Raman and infrared | 10.8 | Lu 73%, Au 26% |
| 160 | 130.7 | 3.92 | A | Raman and infrared | 17.9 | Lu 80%, Au 19% |
| 161 | 131.2 | 3.93 | A | Raman and infrared | 14.0 | Lu 69%, Au 30% |
| 162 | 136.8 | 4.10 | A | Raman and infrared | 8.9 | Lu 60%, Au 38% |
| 163 | 136.9 | 4.10 | A | Raman and infrared | 5.9 | Lu 63%, Au 33% |
| 164 | 137.9 | 4.13 | A | Raman and infrared | 6.7 | Lu 47%, Au 38% |
| 165 | 139.7 | 4.19 | A | Raman and infrared | 4.9 | Lu 66%, Au 33% |
| 166 | 146.2 | 4.38 | A | Raman and infrared | 2.4 | Ge 66%, Lu 26%; stretches Lu–Ge |
| 167 | 147.2 | 4.41 | A | Raman and infrared | 1.8 | Ge 77%, Lu 22%; stretches Lu–Ge |
| 168 | 153.3 | 4.60 | A | Raman and infrared | 4.7 | Ge 81%, Lu 19%; stretches Lu–Ge |
| 169 | 154.4 | 4.63 | A | Raman and infrared | 3.0 | Ge 78%, Lu 22%; stretches Lu–Ge |
| 170 | 156.1 | 4.68 | A | Raman and infrared | 3.6 | Ge 71%, Lu 27%; stretches Lu–Ge |
| 171 | 157.3 | 4.72 | A | Raman and infrared | 4.8 | Ge 77%, Lu 23%; stretches Lu–Ge |
| 172 | 158.5 | 4.75 | A | Raman and infrared | 3.4 | Ge 79%, Lu 21%; stretches Lu–Ge |
| 173 | 159.8 | 4.79 | A | Raman and infrared | 3.9 | Ge 78%, Lu 22%; stretches Lu–Ge |
| 174 | 163.9 | 4.91 | A | Raman and infrared | 6.2 | Ge 77%, Lu 23%; stretches Lu–Ge |
| 175 | 164.7 | 4.94 | A | Raman and infrared | 5.9 | Ge 78%, Lu 22%; stretches Lu–Ge |
| 176 | 166.2 | 4.98 | A | Raman and infrared | 2.4 | Ge 79%, Lu 21%; stretches Lu–Ge |
| 177 | 167.0 | 5.01 | A | Raman and infrared | 3.9 | Ge 80%, Lu 20%; stretches Lu–Ge |
| 178 | 168.8 | 5.06 | A | Raman and infrared | 2.5 | Ge 78%, Lu 22%; stretches Lu–Ge |
| 179 | 170.0 | 5.10 | A | Raman and infrared | 1.6 | Ge 80%, Lu 20%; stretches Lu–Ge |
| 180 | 174.0 | 5.22 | A | Raman and infrared | 1.8 | Ge 80%, Lu 19%; stretches Lu–Ge |
| 181 | 174.8 | 5.24 | A | Raman and infrared | 1.8 | Ge 79%, Lu 20%; stretches Lu–Ge |
| 182 | 185.1 | 5.55 | A | Raman and infrared | 1.7 | Ge 85%; stretches Lu–Ge |
| 183 | 186.4 | 5.59 | A | Raman and infrared | 1.4 | Ge 89%; stretches Lu–Ge |
| 184 | 189.4 | 5.68 | A | Raman and infrared | 1.5 | Ge 85%; stretches Lu–Ge |
| 185 | 191.5 | 5.74 | A | Raman and infrared | 1.7 | Ge 88%; stretches Lu–Ge |
| 186 | 192.1 | 5.76 | A | Raman and infrared | 2.8 | Ge 88%; stretches Lu–Ge |
| 187 | 193.5 | 5.80 | A | Raman and infrared | 3.6 | Ge 87%; stretches Lu–Ge |
| 188 | 197.0 | 5.91 | A | Raman and infrared | 1.4 | Ge 87%; stretches Lu–Ge |
| 189 | 197.5 | 5.92 | A | Raman and infrared | 1.5 | Ge 87%; stretches Lu–Ge |

The eigenvectors of the lowest and highest modes follow, weighted by mass and of unit length, with one partner of any degenerate set:

| Atom | 29 cm⁻¹ (A) | 31 cm⁻¹ (A) | 32 cm⁻¹ (A) | 197 cm⁻¹ (A) | 198 cm⁻¹ (A) |
| --- | --- | --- | --- | --- | --- |
| Ge1 | -0.024 0.021 0.015 | -0.084 0.044 0.053 | 0.078 -0.043 0.003 | -0.040 -0.007 -0.017 | 0.609 0.622 0.259 |
| Ge2 | 0.004 -0.011 -0.031 | -0.002 -0.047 0.038 | 0.040 -0.004 -0.039 | -0.524 -0.749 0.074 | -0.004 -0.019 -0.001 |
| Ge3 | -0.016 -0.017 -0.014 | 0.004 -0.006 -0.007 | -0.007 -0.030 0.000 | 0.079 0.107 -0.030 | -0.015 -0.021 0.001 |
| Ge4 | 0.038 -0.057 0.000 | -0.049 0.009 -0.024 | -0.020 -0.008 -0.019 | 0.025 0.025 -0.002 | 0.065 0.088 -0.038 |
| Ge5 | 0.000 -0.001 0.001 | 0.055 -0.051 0.015 | -0.066 0.067 -0.024 | 0.030 0.007 -0.004 | 0.042 0.057 0.013 |
| Ge6 | -0.031 -0.002 -0.001 | -0.002 0.004 -0.091 | -0.007 -0.002 -0.047 | -0.008 -0.021 -0.010 | -0.027 -0.040 -0.003 |
| Ge7 | -0.028 -0.001 0.159 | 0.014 0.010 -0.059 | -0.007 0.014 0.059 | 0.010 0.021 0.007 | 0.004 0.011 0.004 |
| Ge8 | -0.057 0.025 0.016 | -0.002 -0.016 -0.002 | -0.031 0.003 -0.001 | 0.034 0.055 -0.007 | 0.079 0.111 0.014 |
| Lu1 | 0.059 0.039 0.049 | 0.073 -0.047 0.074 | -0.083 -0.034 -0.107 | -0.016 0.180 -0.027 | 0.003 0.007 -0.003 |
| Lu2 | 0.087 0.073 -0.073 | -0.082 0.017 0.016 | -0.062 0.021 0.065 | 0.001 0.002 -0.002 | 0.001 -0.001 0.000 |
| Lu3 | 0.045 0.071 0.027 | -0.001 -0.065 -0.043 | 0.031 0.110 0.032 | -0.002 0.001 -0.005 | 0.006 0.001 0.005 |
| Lu4 | -0.044 -0.145 0.128 | 0.025 -0.020 -0.012 | -0.022 -0.042 0.016 | -0.025 0.002 -0.004 | 0.002 0.004 0.000 |
| Lu5 | -0.043 -0.085 0.038 | 0.033 0.024 -0.014 | 0.033 -0.052 0.011 | -0.005 -0.007 0.017 | 0.000 -0.002 0.000 |
| Lu6 | -0.027 0.000 0.024 | -0.004 0.000 0.041 | 0.089 -0.068 -0.007 | -0.003 -0.005 0.000 | -0.042 -0.060 -0.113 |
| Lu7 | 0.046 0.011 -0.043 | -0.053 -0.033 0.142 | 0.004 -0.028 -0.103 | -0.007 -0.005 -0.002 | 0.002 0.006 0.002 |
| Lu8 | 0.031 -0.007 0.010 | -0.101 0.005 0.088 | -0.095 0.018 0.111 | 0.001 0.001 0.000 | 0.002 0.004 -0.007 |
| Lu9 | -0.020 0.045 -0.037 | 0.030 -0.106 0.051 | 0.133 0.064 0.123 | 0.006 0.001 0.000 | 0.008 -0.006 -0.006 |
| Lu10 | -0.024 0.031 0.012 | 0.000 -0.029 -0.028 | -0.006 0.007 -0.041 | 0.003 -0.016 -0.002 | -0.001 -0.024 0.001 |
| Lu11 | 0.050 -0.056 -0.012 | -0.094 -0.018 0.046 | -0.030 -0.077 0.031 | -0.009 -0.002 -0.001 | -0.016 -0.001 0.001 |
| Lu12 | 0.019 -0.005 -0.032 | 0.016 -0.076 -0.147 | 0.142 0.071 -0.030 | 0.010 0.006 0.006 | -0.162 0.015 -0.094 |
| Lu13 | -0.061 0.060 -0.035 | -0.095 -0.098 -0.003 | 0.132 -0.038 -0.010 | -0.001 0.006 0.000 | -0.143 -0.055 0.019 |
| Lu14 | 0.051 0.016 -0.027 | -0.019 0.058 0.074 | 0.005 0.018 0.033 | -0.005 0.005 0.000 | -0.015 0.010 0.005 |
| Lu15 | 0.078 0.025 -0.091 | -0.094 -0.025 0.045 | -0.044 -0.034 -0.076 | 0.004 -0.009 0.001 | 0.010 -0.016 0.013 |
| Lu16 | 0.031 -0.028 -0.042 | 0.055 -0.102 -0.016 | 0.049 0.107 0.005 | 0.001 -0.009 0.003 | -0.001 -0.013 -0.005 |
| Lu17 | 0.031 0.088 0.034 | -0.013 0.043 0.095 | 0.050 -0.090 -0.060 | 0.155 0.017 -0.024 | 0.001 0.025 -0.006 |
| Lu18 | 0.061 0.060 -0.048 | -0.003 0.081 -0.104 | 0.021 0.068 -0.006 | 0.001 0.001 -0.002 | -0.005 -0.002 0.009 |
| Lu19 | 0.047 0.126 0.008 | -0.034 -0.042 -0.006 | 0.108 0.080 0.022 | 0.000 -0.002 -0.007 | 0.005 -0.005 -0.001 |
| Lu20 | -0.107 -0.075 0.148 | 0.033 0.000 -0.069 | 0.002 -0.058 0.009 | 0.010 -0.024 -0.002 | -0.001 0.002 -0.002 |
| Lu21 | -0.026 0.018 -0.067 | -0.009 -0.066 0.065 | -0.199 0.036 0.088 | -0.003 -0.002 0.000 | 0.004 0.004 0.003 |
| Lu22 | 0.012 0.033 -0.040 | -0.024 -0.060 -0.086 | 0.104 0.112 0.065 | 0.000 0.000 -0.002 | 0.002 -0.003 -0.002 |
| Lu23 | 0.066 -0.070 0.005 | -0.010 -0.056 -0.030 | 0.061 -0.017 -0.008 | -0.010 0.002 0.004 | -0.073 -0.090 0.080 |
| Lu24 | -0.014 0.060 0.277 | 0.037 0.102 0.037 | -0.118 -0.097 -0.104 | 0.011 0.016 -0.003 | -0.001 0.006 -0.002 |
| Lu25 | -0.058 -0.060 -0.015 | 0.028 -0.065 -0.092 | 0.125 -0.052 0.070 | 0.007 0.005 -0.004 | 0.006 -0.008 -0.004 |
| Lu26 | -0.069 -0.080 0.014 | 0.011 0.170 0.023 | -0.059 0.023 -0.071 | -0.004 -0.003 -0.003 | 0.000 -0.003 0.005 |
| Lu27 | 0.040 0.057 -0.021 | -0.032 0.195 0.023 | -0.129 0.027 -0.026 | 0.001 0.002 -0.001 | -0.004 0.002 0.001 |
| Lu28 | -0.018 0.018 -0.096 | 0.056 -0.080 0.025 | 0.101 -0.006 -0.010 | -0.034 0.058 0.040 | -0.008 -0.005 -0.002 |
| Lu29 | 0.066 0.054 -0.134 | -0.059 0.090 0.040 | -0.085 -0.004 -0.030 | 0.000 -0.003 0.010 | -0.002 0.000 0.000 |
| Lu30 | 0.000 -0.048 0.012 | 0.045 -0.151 0.054 | -0.057 -0.035 0.002 | -0.004 -0.003 -0.003 | -0.013 -0.014 -0.012 |
| Lu31 | -0.122 -0.194 0.271 | -0.015 0.029 -0.087 | -0.012 -0.017 0.101 | -0.005 -0.007 -0.006 | 0.003 0.003 0.000 |
| Lu32 | -0.067 -0.007 -0.041 | -0.012 0.066 -0.067 | -0.066 0.058 -0.094 | 0.002 0.004 -0.001 | 0.007 0.009 -0.002 |
| Lu33 | 0.018 0.037 0.028 | 0.060 0.181 0.008 | -0.029 -0.006 -0.097 | 0.007 0.005 0.004 | 0.022 -0.113 -0.066 |
| Lu34 | 0.042 -0.081 0.018 | -0.091 0.004 0.000 | 0.023 -0.026 0.053 | -0.002 -0.006 0.001 | 0.002 -0.019 0.001 |
| Lu35 | -0.056 -0.008 -0.005 | 0.005 -0.076 -0.014 | -0.033 -0.020 -0.004 | -0.013 -0.002 0.004 | -0.024 -0.002 0.001 |
| Lu36 | -0.030 0.096 0.045 | 0.044 0.043 0.079 | -0.139 -0.057 -0.022 | -0.003 0.007 -0.002 | -0.008 0.005 -0.005 |
| Lu37 | 0.020 -0.025 -0.017 | 0.084 -0.028 0.006 | -0.082 0.048 -0.004 | -0.006 -0.004 0.004 | -0.013 -0.003 -0.004 |
| Lu38 | -0.066 -0.098 0.127 | -0.042 0.010 -0.073 | -0.035 -0.066 0.047 | -0.005 -0.003 0.004 | -0.015 0.001 0.008 |
| Lu39 | -0.048 -0.066 0.093 | 0.026 0.066 -0.015 | 0.026 0.065 0.046 | 0.001 -0.003 0.003 | 0.013 -0.015 0.007 |
| Lu40 | -0.059 0.052 0.029 | -0.025 0.046 -0.040 | 0.085 -0.078 0.001 | -0.001 -0.002 0.001 | 0.001 -0.107 0.017 |
| Lu41 | -0.005 -0.076 -0.027 | 0.092 -0.137 -0.045 | 0.036 -0.007 0.102 | 0.003 0.010 -0.005 | -0.001 0.001 -0.001 |
| Lu42 | -0.112 -0.041 0.024 | 0.017 0.056 0.035 | -0.161 0.010 -0.037 | -0.002 -0.007 -0.002 | -0.001 -0.003 0.000 |
| Lu43 | 0.033 0.044 -0.045 | -0.018 0.140 0.049 | -0.202 0.021 -0.056 | 0.001 0.000 -0.002 | -0.001 0.003 0.001 |
| Lu44 | 0.049 -0.038 -0.079 | -0.025 -0.145 0.016 | 0.061 -0.054 0.024 | 0.049 -0.014 0.026 | 0.005 -0.006 0.001 |
| Lu45 | 0.038 0.043 -0.039 | -0.010 0.257 -0.221 | 0.117 0.132 -0.151 | 0.002 0.000 0.006 | -0.003 -0.001 -0.006 |
| Lu46 | 0.037 0.145 -0.140 | 0.085 -0.005 0.062 | 0.010 -0.043 -0.081 | 0.011 0.011 0.036 | -0.002 0.001 -0.001 |
| Lu47 | -0.064 0.039 0.016 | 0.051 -0.084 -0.012 | 0.038 -0.024 -0.005 | -0.002 -0.016 0.013 | -0.016 -0.024 -0.001 |
| Lu48 | -0.063 -0.063 -0.161 | -0.010 -0.185 -0.076 | 0.168 0.057 0.092 | 0.130 0.167 -0.105 | 0.008 0.001 -0.003 |
| Au1 | 0.086 0.111 -0.128 | 0.002 -0.057 -0.077 | 0.101 0.086 0.098 | -0.001 -0.002 0.023 | 0.000 0.001 -0.001 |
| Au2 | -0.073 0.117 0.025 | 0.040 0.056 0.134 | 0.176 -0.010 0.157 | 0.000 -0.002 -0.001 | -0.010 -0.010 0.014 |
| Au3 | 0.120 -0.101 -0.059 | -0.132 0.034 0.048 | 0.021 -0.046 0.096 | -0.002 -0.001 0.001 | -0.004 -0.005 -0.001 |
| Au4 | 0.097 0.066 -0.061 | -0.063 0.164 0.146 | -0.138 0.010 -0.125 | -0.001 0.000 -0.002 | 0.000 0.002 -0.001 |
| Au5 | -0.059 -0.030 0.320 | -0.008 0.196 0.067 | -0.204 0.033 -0.121 | 0.001 0.000 -0.003 | 0.001 0.002 0.002 |
| Au6 | 0.049 -0.021 -0.033 | 0.084 -0.102 -0.067 | -0.053 0.042 -0.089 | -0.001 0.001 0.000 | -0.013 -0.018 -0.009 |
| Au7 | 0.004 -0.044 -0.021 | 0.083 -0.024 -0.112 | -0.008 -0.078 0.108 | -0.007 -0.008 -0.004 | -0.001 -0.002 0.001 |
| Au8 | -0.023 -0.058 -0.195 | 0.101 -0.125 0.005 | 0.113 -0.059 -0.001 | 0.016 0.021 0.015 | 0.000 0.000 0.001 |

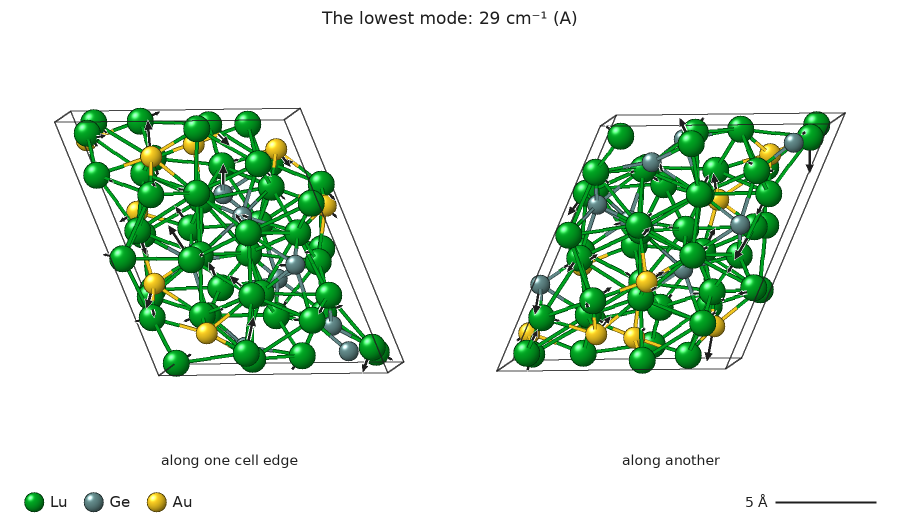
The lowest mode of ordering F1-9 (P1), at 29 cm⁻¹ (A). Its kinetic energy and motion: Lu 70%, Au 26%. The arrows give the atoms' displacements, much enlarged and seen along two edges of the cell. Those under 15% of the largest are left out.

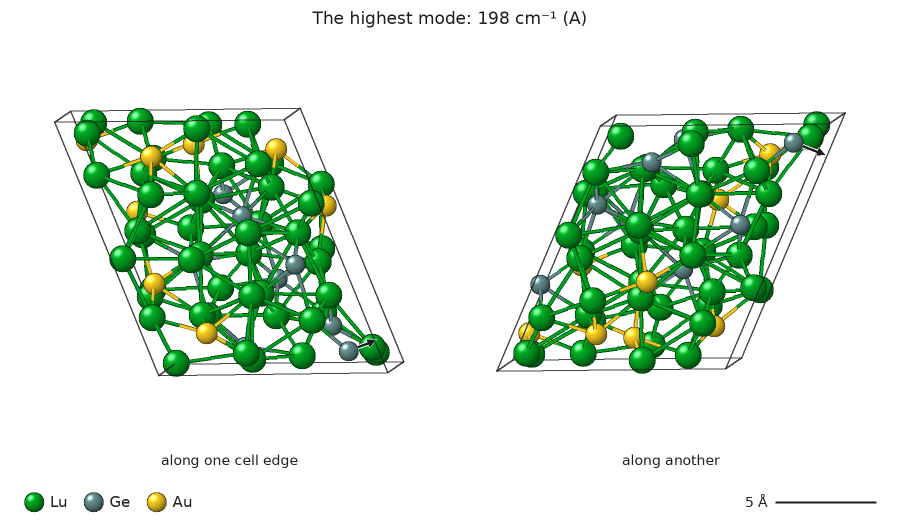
The highest mode of ordering F1-9 (P1), at 198 cm⁻¹ (A). Its kinetic energy and motion: Ge 87%; stretches Lu–Ge. The arrows give the atoms' displacements, much enlarged and seen along two edges of the cell. Those under 15% of the largest are left out.

#### Convergence and error bars

To test the settings, a mode was frozen in, by 0.03 Å for the atom that moves most, in both senses. The table has its normal coordinate Q in Å √amu, and the returned forces projected on it, in eV/(Å √amu). The frequency is 521.47 times the root of (F₋ − F₊)/2Q.

| Mode | k-mesh | Cutoff (eV) | Q | F₊ | F₋ | cm⁻¹ |
| --- | --- | --- | --- | --- | --- | --- |
| 29 cm⁻¹ (A) | 4×4×3 | 500 | 1.11842 | -0.003522 | 0.003301 | 28.80 |
| 29 cm⁻¹ (A) | 5×5×4 | 500 | 1.11842 | -0.003506 | 0.003309 | 28.78 |
| 29 cm⁻¹ (A) | 4×4×3 | 650 | 1.11842 | -0.003517 | 0.003298 | 28.78 |
| 198 cm⁻¹ (A) | 4×4×3 | 500 | 0.28153 | -0.040055 | 0.040723 | 197.51 |
| 198 cm⁻¹ (A) | 5×5×4 | 500 | 0.28153 | -0.040103 | 0.040661 | 197.50 |
| 198 cm⁻¹ (A) | 4×4×3 | 650 | 0.28153 | -0.040044 | 0.040755 | 197.54 |

So the mode at 29 cm⁻¹ (A) moves by 0.02 for the finer mesh, 0.02 for the higher cutoff, 0.06 for freezing the mode in place of single atoms and 0.01 for the noise in the force constants, which add in quadrature to ±0.1 cm⁻¹.

So the mode at 198 cm⁻¹ (A) moves by 0.02 for the finer mesh, 0.03 for the higher cutoff, 0.00 for freezing the mode in place of single atoms and 0.00 for the noise in the force constants, which add in quadrature to ±0.1 cm⁻¹.

The error bars are numerical, and rounded up. They leave out the functional's own error, which is usually the larger, and all effects of temperature.

#### Against the learned potential

The search kept no frequencies for this cell, so they can't be compared.

```
Our DFT code, r²SCAN+rVV10, a relaxation of the cell and the atoms: 32 atoms (Pmc2_1 at rest), 5×4×3 k-points, 500 eV, 12 s on one NVIDIA H100 GPU
Our DFT code, r²SCAN+rVV10, the forces and stress at rest: 32 atoms (Pmc2_1 at rest), 5×4×3 k-points, 500 eV, 5 s on one NVIDIA H100 GPU
Our DFT code, r²SCAN+rVV10, the forces of a displaced cell: 32 atoms (Pmc2_1 at rest), 5×4×3 k-points, 500 eV, 6 s (median of 56 runs) on one NVIDIA H100 GPU
Our DFT code, r²SCAN+rVV10, the forces of a frozen mode: 32 atoms (Pmc2_1 at rest), 5×4×3 k-points, 500 eV, 5 s (median of 4 runs) on one NVIDIA H100 GPU
Our DFT code, r²SCAN+rVV10, the forces of a frozen mode: 32 atoms (Pmc2_1 at rest), 8×6×4 k-points, 500 eV, 11 s (median of 4 runs) on one NVIDIA H100 GPU
Our DFT code, r²SCAN+rVV10, the forces of a frozen mode: 32 atoms (Pmc2_1 at rest), 5×4×3 k-points, 650 eV, 7 s (median of 4 runs) on one NVIDIA H100 GPU
Our DFT code, r²SCAN+rVV10, a relaxation of the cell and the atoms: 64 atoms (P1 at rest), 4×4×3 k-points, 500 eV, 48 s on one NVIDIA H100 GPU
Our DFT code, r²SCAN+rVV10, the forces and stress at rest: 64 atoms (P1 at rest), 4×4×3 k-points, 500 eV, 16 s on one NVIDIA H100 GPU
Our DFT code, r²SCAN+rVV10, the forces of a displaced cell: 64 atoms (P1 at rest), 4×4×3 k-points, 500 eV, 15 s (median of 384 runs) on one NVIDIA H100 GPU
Our DFT code, r²SCAN+rVV10, the forces of a frozen mode: 64 atoms (P1 at rest), 4×4×3 k-points, 500 eV, 15 s (median of 4 runs) on one NVIDIA H100 GPU
Our DFT code, r²SCAN+rVV10, the forces of a frozen mode: 64 atoms (P1 at rest), 5×5×4 k-points, 500 eV, 28 s (median of 4 runs) on one NVIDIA H100 GPU
Our DFT code, r²SCAN+rVV10, the forces of a frozen mode: 64 atoms (P1 at rest), 4×4×3 k-points, 650 eV, 21 s (median of 4 runs) on one NVIDIA H100 GPU
```

### Limits

Only Γ was calculated, so these modes say nothing of distortions that enlarge the cell. They are harmonic, at 0 K.

## The vibrations under pressure: polymorph F1 of Lu6GeAu

### Ordering F1-1 (Pmc2_1)

It stands for 87% of the polymorph at 300 K. Its modes are its own, so what follows isn't averaged with other orderings.

The modes are from r²SCAN+rVV10, in our DFT code. The log of the vibrations tells of the occupations.

Pressure shortens bonds and usually raises their frequencies, and a mode that falls instead may point to a coming distortion. The elastic constants and the atoms' shifts under strain, from strained cells, gave the cell and the atoms for a small pressure of each sign. Each of those cells then had its force constants calculated as the relaxed one had, by displacements of 0.015 Å in r²SCAN+rVV10, in our DFT code.

The relaxed cell was strained in each of the six ways, in both senses, with the atoms held at their fractional places. The stress in GPa, positive in tension, and the forces in eV/Å are from r²SCAN+rVV10 on a mesh of 6×5×3 k-points. Shears are engineering strains, and tensors are listed as xx, yy, zz, yz, xz and xy. Our DFT code returned:

```
strain xx +1%
stress 1.1595 0.3960 0.5680 0.0000 0.0000 0.0000
Ge1 0.00000 0.04424 0.00229
Ge2 0.00000 0.04205 0.02946
Ge3 0.00000 -0.04424 0.00229
Ge4 0.00000 -0.04205 0.02946
Lu1 -0.02637 0.00402 0.00943
Lu2 0.01602 -0.02225 0.02589
Lu3 -0.02637 -0.00402 0.00943
Lu4 0.01602 0.02225 0.02589
Lu5 0.00000 0.03080 0.00222
Lu6 0.00000 0.04206 -0.01362
Lu7 0.00000 -0.03080 0.00222
Lu8 0.00000 -0.04206 -0.01362
Lu9 -0.03019 -0.00124 -0.02182
Lu10 0.01165 -0.02443 -0.01483
Lu11 -0.01165 -0.02443 -0.01483
Lu12 0.03019 -0.00124 -0.02182
Lu13 -0.03019 0.00124 -0.02182
Lu14 0.01165 0.02443 -0.01483
Lu15 -0.01165 0.02443 -0.01483
Lu16 0.03019 0.00124 -0.02182
Lu17 0.02637 0.00402 0.00943
Lu18 -0.01602 -0.02225 0.02589
Lu19 0.02637 -0.00402 0.00943
Lu20 -0.01602 0.02225 0.02589
Lu21 0.00000 0.00696 0.01618
Lu22 0.00000 -0.03430 0.00129
Lu23 0.00000 -0.00696 0.01618
Lu24 0.00000 0.03430 0.00129
Au1 0.00000 0.02111 -0.01270
Au2 0.00000 0.03558 -0.02246
Au3 0.00000 -0.02111 -0.01270
Au4 0.00000 -0.03558 -0.02246

strain xx -1%
stress -1.1906 -0.4342 -0.6303 0.0000 0.0000 0.0000
Ge1 0.00000 -0.03686 -0.00084
Ge2 0.00000 -0.04195 -0.02417
Ge3 0.00000 0.03686 -0.00084
Ge4 0.00000 0.04195 -0.02417
Lu1 0.02359 -0.00328 -0.01288
Lu2 -0.01101 0.02244 -0.02941
Lu3 0.02359 0.00328 -0.01288
Lu4 -0.01101 -0.02244 -0.02941
Lu5 0.00000 -0.03077 -0.00034
Lu6 0.00000 -0.03978 0.00757
Lu7 0.00000 0.03077 -0.00034
Lu8 0.00000 0.03978 0.00757
Lu9 0.03629 -0.00263 0.02325
Lu10 -0.01350 0.02167 0.01775
Lu11 0.01350 0.02167 0.01775
Lu12 -0.03629 -0.00263 0.02325
Lu13 0.03629 0.00263 0.02325
Lu14 -0.01350 -0.02167 0.01775
Lu15 0.01350 -0.02167 0.01775
Lu16 -0.03629 0.00263 0.02325
Lu17 -0.02359 -0.00328 -0.01288
Lu18 0.01101 0.02244 -0.02941
Lu19 -0.02359 0.00328 -0.01288
Lu20 0.01101 -0.02244 -0.02941
Lu21 0.00000 -0.00841 -0.01215
Lu22 0.00000 0.02746 0.00234
Lu23 0.00000 0.00841 -0.01215
Lu24 0.00000 -0.02746 0.00234
Au1 0.00000 -0.02282 0.00830
Au2 0.00000 -0.03547 0.02188
Au3 0.00000 0.02282 0.00830
Au4 0.00000 0.03547 0.02188

strain yy +1%
stress 0.4113 1.2294 0.4050 0.0000 0.0000 0.0000
Ge1 0.00000 -0.03616 0.01828
Ge2 0.00000 -0.01710 -0.02017
Ge3 0.00000 0.03616 0.01828
Ge4 0.00000 0.01710 -0.02017
Lu1 -0.00080 -0.00208 -0.02104
Lu2 0.01838 0.00458 -0.00511
Lu3 -0.00080 0.00208 -0.02104
Lu4 0.01838 -0.00458 -0.00511
Lu5 0.00000 0.01750 -0.00557
Lu6 0.00000 0.05214 0.00393
Lu7 0.00000 -0.01750 -0.00557
Lu8 0.00000 -0.05214 0.00393
Lu9 -0.00146 -0.01687 0.00678
Lu10 0.01504 -0.00441 0.01683
Lu11 -0.01504 -0.00441 0.01683
Lu12 0.00146 -0.01687 0.00678
Lu13 -0.00146 0.01687 0.00678
Lu14 0.01504 0.00441 0.01683
Lu15 -0.01504 0.00441 0.01683
Lu16 0.00146 0.01687 0.00678
Lu17 0.00080 -0.00208 -0.02104
Lu18 -0.01838 0.00458 -0.00511
Lu19 0.00080 0.00208 -0.02104
Lu20 -0.01838 -0.00458 -0.00511
Lu21 0.00000 0.02734 0.01016
Lu22 0.00000 -0.03981 0.00943
Lu23 0.00000 -0.02734 0.01016
Lu24 0.00000 0.03981 0.00943
Au1 0.00000 -0.07365 -0.01354
Au2 0.00000 -0.04618 0.00256
Au3 0.00000 0.07365 -0.01354
Au4 0.00000 0.04618 0.00256

strain yy -1%
stress -0.4185 -1.3082 -0.4497 0.0000 0.0000 0.0000
Ge1 0.00000 0.04500 -0.01545
Ge2 0.00000 0.01886 0.02367
Ge3 0.00000 -0.04500 -0.01545
Ge4 0.00000 -0.01886 0.02367
Lu1 -0.00514 0.00504 0.02132
Lu2 -0.01459 -0.00558 0.00332
Lu3 -0.00514 -0.00504 0.02132
Lu4 -0.01459 0.00558 0.00332
Lu5 0.00000 -0.02100 0.00664
Lu6 0.00000 -0.05568 -0.00890
Lu7 0.00000 0.02100 0.00664
Lu8 0.00000 0.05568 -0.00890
Lu9 0.00518 0.01472 -0.00899
Lu10 -0.01639 0.00281 -0.01538
Lu11 0.01639 0.00281 -0.01538
Lu12 -0.00518 0.01472 -0.00899
Lu13 0.00518 -0.01472 -0.00899
Lu14 -0.01639 -0.00281 -0.01538
Lu15 0.01639 -0.00281 -0.01538
Lu16 -0.00518 -0.01472 -0.00899
Lu17 0.00514 0.00504 0.02132
Lu18 0.01459 -0.00558 0.00332
Lu19 0.00514 -0.00504 0.02132
Lu20 0.01459 0.00558 0.00332
Lu21 0.00000 -0.03246 -0.00479
Lu22 0.00000 0.03604 -0.00899
Lu23 0.00000 0.03246 -0.00479
Lu24 0.00000 -0.03604 -0.00899
Au1 0.00000 0.08037 0.00742
Au2 0.00000 0.05143 -0.00014
Au3 0.00000 -0.08037 0.00742
Au4 0.00000 -0.05143 -0.00014

strain zz +1%
stress 0.5938 0.4094 1.1692 0.0000 0.0000 0.0000
Ge1 0.00000 0.00188 0.00161
Ge2 0.00000 -0.01680 -0.02265
Ge3 0.00000 -0.00188 0.00161
Ge4 0.00000 0.01680 -0.02265
Lu1 -0.03526 0.01572 0.04513
Lu2 0.04029 0.00951 -0.00182
Lu3 -0.03526 -0.01572 0.04513
Lu4 0.04029 -0.00951 -0.00182
Lu5 0.00000 -0.01418 -0.03579
Lu6 0.00000 -0.03523 0.02759
Lu7 0.00000 0.01418 -0.03579
Lu8 0.00000 0.03523 0.02759
Lu9 -0.03445 0.01675 -0.03626
Lu10 0.04338 0.01428 -0.01224
Lu11 -0.04338 0.01428 -0.01224
Lu12 0.03445 0.01675 -0.03626
Lu13 -0.03445 -0.01675 -0.03626
Lu14 0.04338 -0.01428 -0.01224
Lu15 -0.04338 -0.01428 -0.01224
Lu16 0.03445 -0.01675 -0.03626
Lu17 0.03526 0.01572 0.04513
Lu18 -0.04029 0.00951 -0.00182
Lu19 0.03526 -0.01572 0.04513
Lu20 -0.04029 -0.00951 -0.00182
Lu21 0.00000 0.00366 0.05918
Lu22 0.00000 0.01772 -0.06261
Lu23 0.00000 -0.00366 0.05918
Lu24 0.00000 -0.01772 -0.06261
Au1 0.00000 0.05361 -0.01063
Au2 0.00000 0.03216 0.05366
Au3 0.00000 -0.05361 -0.01063
Au4 0.00000 -0.03216 0.05366

strain zz -1%
stress -0.6037 -0.4453 -1.2595 0.0000 0.0000 0.0000
Ge1 0.00000 0.00655 -0.00053
Ge2 0.00000 0.01792 0.03468
Ge3 0.00000 -0.00655 -0.00053
Ge4 0.00000 -0.01792 0.03468
Lu1 0.03261 -0.01395 -0.04949
Lu2 -0.03787 -0.01032 -0.00127
Lu3 0.03261 0.01395 -0.04949
Lu4 -0.03787 0.01032 -0.00127
Lu5 0.00000 0.01810 0.04293
Lu6 0.00000 0.04247 -0.04285
Lu7 0.00000 -0.01810 0.04293
Lu8 0.00000 -0.04247 -0.04285
Lu9 0.04073 -0.02078 0.03712
Lu10 -0.04856 -0.01742 0.01551
Lu11 0.04856 -0.01742 0.01551
Lu12 -0.04073 -0.02078 0.03712
Lu13 0.04073 0.02078 0.03712
Lu14 -0.04856 0.01742 0.01551
Lu15 0.04856 0.01742 0.01551
Lu16 -0.04073 0.02078 0.03712
Lu17 -0.03261 -0.01395 -0.04949
Lu18 0.03787 -0.01032 -0.00127
Lu19 -0.03261 0.01395 -0.04949
Lu20 0.03787 0.01032 -0.00127
Lu21 0.00000 -0.00544 -0.05949
Lu22 0.00000 -0.02781 0.07483
Lu23 0.00000 0.00544 -0.05949
Lu24 0.00000 0.02781 0.07483
Au1 0.00000 -0.05934 0.00763
Au2 0.00000 -0.03359 -0.06093
Au3 0.00000 0.05934 0.00763
Au4 0.00000 0.03359 -0.06093

strain yz +2%
stress -0.0154 -0.0202 -0.0242 0.9005 0.0000 0.0000
Ge1 0.00000 0.04373 -0.00176
Ge2 0.00000 -0.05443 0.01092
Ge3 0.00000 0.03109 -0.00420
Ge4 0.00000 -0.05544 0.00024
Lu1 -0.03158 -0.06167 -0.02891
Lu2 0.01006 -0.00773 0.03853
Lu3 0.03187 -0.06534 0.02644
Lu4 -0.00863 -0.00398 -0.04147
Lu5 0.00000 0.01988 -0.05225
Lu6 0.00000 -0.00632 -0.11331
Lu7 0.00000 0.01770 0.05742
Lu8 0.00000 -0.01276 0.10169
Lu9 0.03452 0.02602 0.02416
Lu10 -0.02007 0.04843 0.02539
Lu11 0.02007 0.04843 0.02539
Lu12 -0.03452 0.02602 0.02416
Lu13 -0.02647 0.02759 -0.02173
Lu14 0.01405 0.05101 -0.02279
Lu15 -0.01405 0.05101 -0.02279
Lu16 0.02647 0.02759 -0.02173
Lu17 0.03158 -0.06167 -0.02891
Lu18 -0.01006 -0.00773 0.03853
Lu19 -0.03187 -0.06534 0.02644
Lu20 0.00863 -0.00398 -0.04147
Lu21 0.00000 -0.04761 -0.00692
Lu22 0.00000 0.02410 0.06212
Lu23 0.00000 -0.03824 0.00887
Lu24 0.00000 0.03024 -0.05768
Au1 0.00000 0.00754 0.09481
Au2 0.00000 -0.00603 0.06747
Au3 0.00000 0.01903 -0.09958
Au4 0.00000 -0.00112 -0.06709

strain yz -2%
stress -0.0154 -0.0202 -0.0242 -0.9005 0.0000 0.0000
Ge1 0.00000 -0.03109 -0.00420
Ge2 0.00000 0.05544 0.00024
Ge3 0.00000 -0.04373 -0.00176
Ge4 0.00000 0.05443 0.01092
Lu1 0.03187 0.06534 0.02644
Lu2 -0.00863 0.00398 -0.04147
Lu3 -0.03158 0.06167 -0.02891
Lu4 0.01006 0.00773 0.03853
Lu5 0.00000 -0.01770 0.05742
Lu6 0.00000 0.01276 0.10169
Lu7 0.00000 -0.01988 -0.05225
Lu8 0.00000 0.00632 -0.11331
Lu9 -0.02647 -0.02759 -0.02173
Lu10 0.01405 -0.05101 -0.02279
Lu11 -0.01405 -0.05101 -0.02279
Lu12 0.02647 -0.02759 -0.02173
Lu13 0.03452 -0.02602 0.02416
Lu14 -0.02007 -0.04843 0.02539
Lu15 0.02007 -0.04843 0.02539
Lu16 -0.03452 -0.02602 0.02416
Lu17 -0.03187 0.06534 0.02644
Lu18 0.00863 0.00398 -0.04147
Lu19 0.03158 0.06167 -0.02891
Lu20 -0.01006 0.00773 0.03853
Lu21 0.00000 0.03824 0.00887
Lu22 0.00000 -0.03024 -0.05768
Lu23 0.00000 0.04761 -0.00692
Lu24 0.00000 -0.02410 0.06212
Au1 0.00000 -0.01903 -0.09958
Au2 0.00000 0.00112 -0.06709
Au3 0.00000 -0.00754 0.09481
Au4 0.00000 0.00603 0.06747

strain xz +2%
stress -0.0218 -0.0187 -0.0351 0.0000 1.1175 0.0000
Ge1 0.02359 -0.00114 0.00506
Ge2 0.02770 -0.00418 -0.00318
Ge3 0.02359 0.00114 0.00506
Ge4 0.02770 0.00418 -0.00318
Lu1 -0.01171 -0.03296 -0.04680
Lu2 0.03778 0.01223 0.02435
Lu3 -0.01171 0.03296 -0.04680
Lu4 0.03778 -0.01223 0.02435
Lu5 -0.02833 0.00034 0.00158
Lu6 -0.03198 0.00218 -0.00268
Lu7 -0.02833 -0.00034 0.00158
Lu8 -0.03198 -0.00218 -0.00268
Lu9 -0.01760 0.03234 -0.04429
Lu10 -0.00143 -0.00772 0.04573
Lu11 0.00470 0.00618 -0.03984
Lu12 -0.02476 -0.03431 0.04437
Lu13 -0.01760 -0.03234 -0.04429
Lu14 -0.00143 0.00772 0.04573
Lu15 0.00470 -0.00618 -0.03984
Lu16 -0.02476 0.03431 0.04437
Lu17 -0.01298 0.03354 0.04750
Lu18 0.03527 -0.01503 -0.03296
Lu19 -0.01298 -0.03354 0.04750
Lu20 0.03527 0.01503 -0.03296
Lu21 0.00851 -0.00024 0.00179
Lu22 0.02202 -0.00404 0.00037
Lu23 0.00851 0.00024 0.00179
Lu24 0.02202 0.00404 0.00037
Au1 0.03038 -0.00626 -0.00694
Au2 -0.06113 -0.00505 0.00594
Au3 0.03038 0.00626 -0.00694
Au4 -0.06113 0.00505 0.00594

strain xz -2%
stress -0.0218 -0.0187 -0.0351 0.0000 -1.1175 0.0000
Ge1 -0.02359 -0.00114 0.00506
Ge2 -0.02770 -0.00418 -0.00318
Ge3 -0.02359 0.00114 0.00506
Ge4 -0.02770 0.00418 -0.00318
Lu1 0.01298 0.03354 0.04750
Lu2 -0.03527 -0.01503 -0.03296
Lu3 0.01298 -0.03354 0.04750
Lu4 -0.03527 0.01503 -0.03296
Lu5 0.02833 0.00034 0.00158
Lu6 0.03198 0.00218 -0.00268
Lu7 0.02833 -0.00034 0.00158
Lu8 0.03198 -0.00218 -0.00268
Lu9 0.02476 -0.03431 0.04437
Lu10 -0.00470 0.00618 -0.03984
Lu11 0.00143 -0.00772 0.04573
Lu12 0.01760 0.03234 -0.04429
Lu13 0.02476 0.03431 0.04437
Lu14 -0.00470 -0.00618 -0.03984
Lu15 0.00143 0.00772 0.04573
Lu16 0.01760 -0.03234 -0.04429
Lu17 0.01171 -0.03296 -0.04680
Lu18 -0.03778 0.01223 0.02435
Lu19 0.01171 0.03296 -0.04680
Lu20 -0.03778 -0.01223 0.02435
Lu21 -0.00851 -0.00024 0.00179
Lu22 -0.02202 -0.00404 0.00037
Lu23 -0.00851 0.00024 0.00179
Lu24 -0.02202 0.00404 0.00037
Au1 -0.03038 -0.00626 -0.00694
Au2 0.06113 -0.00505 0.00594
Au3 -0.03038 0.00626 -0.00694
Au4 0.06113 0.00505 0.00594

strain xy +2%
stress -0.0117 -0.0188 -0.0242 0.0000 0.0000 0.7397
Ge1 0.09216 0.00312 -0.00234
Ge2 0.11113 -0.00190 0.00478
Ge3 -0.09216 -0.00312 -0.00234
Ge4 -0.11113 0.00190 0.00478
Lu1 -0.04873 0.01746 -0.02274
Lu2 0.00919 -0.01520 -0.00734
Lu3 0.04512 0.00985 0.02273
Lu4 -0.00430 -0.02059 0.00485
Lu5 0.04772 0.00169 0.00003
Lu6 0.03834 0.00327 -0.00196
Lu7 -0.04772 -0.00169 0.00003
Lu8 -0.03834 -0.00327 -0.00196
Lu9 -0.00393 0.01307 0.02768
Lu10 -0.03123 -0.00441 0.00895
Lu11 -0.02914 0.00689 -0.00675
Lu12 -0.00970 -0.00923 -0.03068
Lu13 0.00970 0.00923 -0.03068
Lu14 0.02914 -0.00689 -0.00675
Lu15 0.03123 0.00441 0.00895
Lu16 0.00393 -0.01307 0.02768
Lu17 -0.04512 -0.00985 0.02273
Lu18 0.00430 0.02059 0.00485
Lu19 0.04873 -0.01746 -0.02274
Lu20 -0.00919 0.01520 -0.00734
Lu21 0.04863 0.00060 0.00257
Lu22 -0.02904 -0.00597 0.00238
Lu23 -0.04863 -0.00060 0.00257
Lu24 0.02904 0.00597 0.00238
Au1 0.06713 -0.00522 -0.00129
Au2 0.08481 -0.00586 -0.00087
Au3 -0.06713 0.00522 -0.00129
Au4 -0.08481 0.00586 -0.00087

strain xy -2%
stress -0.0117 -0.0188 -0.0242 0.0000 0.0000 -0.7397
Ge1 -0.09216 0.00312 -0.00234
Ge2 -0.11113 -0.00190 0.00478
Ge3 0.09216 -0.00312 -0.00234
Ge4 0.11113 0.00190 0.00478
Lu1 0.04512 -0.00984 0.02273
Lu2 -0.00430 0.02059 0.00485
Lu3 -0.04873 -0.01746 -0.02274
Lu4 0.00919 0.01520 -0.00734
Lu5 -0.04772 0.00169 0.00003
Lu6 -0.03834 0.00327 -0.00196
Lu7 0.04772 -0.00169 0.00003
Lu8 0.03834 -0.00327 -0.00196
Lu9 0.00970 -0.00923 -0.03068
Lu10 0.02914 0.00689 -0.00675
Lu11 0.03123 -0.00441 0.00896
Lu12 0.00393 0.01307 0.02768
Lu13 -0.00393 -0.01307 0.02768
Lu14 -0.03123 0.00441 0.00896
Lu15 -0.02914 -0.00689 -0.00675
Lu16 -0.00970 0.00923 -0.03068
Lu17 0.04873 0.01746 -0.02274
Lu18 -0.00919 -0.01520 -0.00734
Lu19 -0.04512 0.00984 0.02273
Lu20 0.00430 -0.02059 0.00485
Lu21 -0.04863 0.00060 0.00257
Lu22 0.02904 -0.00597 0.00238
Lu23 0.04863 -0.00060 0.00257
Lu24 -0.02904 0.00597 0.00238
Au1 -0.06713 -0.00522 -0.00129
Au2 -0.08481 -0.00586 -0.00087
Au3 0.06713 0.00522 -0.00129
Au4 0.08481 0.00586 -0.00087
```

### The squeezed cell

Its vectors, as rows in Å, are:

```
 0.0000   0.0000   7.1368
 9.0933   0.0000   0.0000
 0.0000  12.4006   0.0000
```

It returned this stress in GPa, positive in tension:

```
-0.7773   0.0000   0.0000
 0.0000  -0.7734   0.0000
 0.0000   0.0000  -0.7680
```

So its pressure is +0.7735 GPa from the relaxed cell's -0.0005, at a volume -1.20% from it. The largest force left on an atom is 1.1 meV/Å. Its displaced cells returned these forces in eV/Å, with the shifts in Å:

```
at rest
Ge1 0.00000 0.00016 -0.00021
Ge2 0.00000 -0.00077 0.00068
Ge3 0.00000 -0.00016 -0.00021
Ge4 0.00000 0.00077 0.00068
Lu1 0.00026 -0.00008 -0.00030
Lu2 -0.00037 -0.00040 0.00009
Lu3 0.00026 0.00008 -0.00030
Lu4 -0.00037 0.00040 0.00009
Lu5 0.00000 -0.00001 0.00008
Lu6 0.00000 0.00066 -0.00040
Lu7 0.00000 0.00001 0.00008
Lu8 0.00000 -0.00066 -0.00040
Lu9 0.00059 -0.00063 0.00030
Lu10 -0.00011 0.00013 -0.00044
Lu11 0.00011 0.00013 -0.00044
Lu12 -0.00059 -0.00063 0.00030
Lu13 0.00059 0.00063 0.00030
Lu14 -0.00011 -0.00013 -0.00044
Lu15 0.00011 -0.00013 -0.00044
Lu16 -0.00059 0.00063 0.00030
Lu17 -0.00026 -0.00008 -0.00030
Lu18 0.00037 -0.00040 0.00009
Lu19 -0.00026 0.00008 -0.00030
Lu20 0.00037 0.00040 0.00009
Lu21 0.00000 0.00037 0.00042
Lu22 0.00000 -0.00072 0.00064
Lu23 0.00000 -0.00037 0.00042
Lu24 0.00000 0.00072 0.00064
Au1 0.00000 -0.00071 0.00057
Au2 0.00000 -0.00027 -0.00109
Au3 0.00000 0.00071 0.00057
Au4 0.00000 0.00027 -0.00109

Ge1 moved by 0.01180 0.00000 0.00926
Ge1 -0.07711 -0.00489 -0.08211
Ge2 -0.00011 -0.00080 0.00116
Ge3 0.00036 -0.00049 0.00018
Ge4 -0.00214 0.00113 0.00089
Lu1 0.02449 0.01767 0.02022
Lu2 -0.00093 -0.00057 -0.00062
Lu3 0.00072 -0.00017 -0.00025
Lu4 0.02077 -0.00598 0.03098
Lu5 -0.00108 0.00626 0.00330
Lu6 0.00388 0.00011 0.00088
Lu7 -0.00048 -0.00841 0.01958
Lu8 0.00032 -0.00075 -0.00002
Lu9 0.00087 -0.00060 0.00087
Lu10 0.00630 -0.00333 0.00225
Lu11 0.00702 0.00390 -0.00272
Lu12 -0.00031 -0.00037 -0.00001
Lu13 0.00027 -0.00057 -0.00014
Lu14 0.00031 -0.00033 0.00056
Lu15 0.00078 0.00093 0.00198
Lu16 -0.00095 0.00081 0.00131
Lu17 0.00569 -0.00563 -0.00490
Lu18 0.00030 -0.00128 0.00047
Lu19 -0.00051 -0.00024 -0.00019
Lu20 0.00348 0.00252 0.00072
Lu21 0.00031 0.00032 0.00034
Lu22 0.00015 0.00002 0.00029
Lu23 0.00235 -0.00027 -0.00066
Lu24 0.00427 0.00189 0.00204
Au1 0.00141 -0.00040 0.00060
Au2 -0.00018 -0.00061 -0.00117
Au3 0.00074 0.00058 0.00028
Au4 -0.00101 -0.00044 0.00388

Ge1 moved by -0.01180 0.00000 -0.00926
Ge1 0.07714 0.00456 0.08158
Ge2 0.00011 -0.00076 0.00020
Ge3 -0.00037 0.00020 -0.00059
Ge4 0.00214 0.00039 0.00048
Lu1 -0.02281 -0.01666 -0.01971
Lu2 0.00017 -0.00026 0.00078
Lu3 -0.00021 0.00034 -0.00034
Lu4 -0.02294 0.00721 -0.03271
Lu5 0.00115 -0.00636 -0.00308
Lu6 -0.00388 0.00124 -0.00164
Lu7 0.00038 0.00806 -0.01889
Lu8 -0.00032 -0.00058 -0.00080
Lu9 0.00032 -0.00066 -0.00026
Lu10 -0.00603 0.00325 -0.00308
Lu11 -0.00713 -0.00386 0.00200
Lu12 -0.00089 -0.00091 0.00060
Lu13 0.00093 0.00183 0.00074
Lu14 -0.00056 0.00012 -0.00140
Lu15 -0.00057 -0.00118 -0.00285
Lu16 -0.00022 0.00044 -0.00071
Lu17 -0.00608 0.00546 0.00427
Lu18 0.00044 0.00046 -0.00032
Lu19 0.00000 0.00043 -0.00040
Lu20 -0.00277 -0.00173 -0.00041
Lu21 -0.00030 0.00042 0.00049
Lu22 -0.00016 -0.00146 0.00100
Lu23 -0.00234 -0.00049 0.00149
Lu24 -0.00427 -0.00039 -0.00074
Au1 -0.00137 -0.00100 0.00053
Au2 0.00020 0.00005 -0.00101
Au3 -0.00075 0.00086 0.00086
Au4 0.00099 0.00099 -0.00606

Ge1 moved by 0.00000 0.01500 0.00000
Ge1 0.00000 -0.09191 -0.00811
Ge2 0.00000 0.00018 -0.00012
Ge3 0.00000 -0.00102 0.00033
Ge4 0.00000 0.00144 0.00087
Lu1 0.01496 0.01078 0.01171
Lu2 0.00074 0.00238 -0.00114
Lu3 0.00065 -0.00087 -0.00059
Lu4 -0.00345 0.00118 -0.00525
Lu5 0.00000 0.03235 0.01274
Lu6 0.00000 -0.00042 0.00023
Lu7 0.00000 0.00968 -0.01514
Lu8 0.00000 -0.00135 -0.00021
Lu9 -0.00025 0.00058 0.00026
Lu10 -0.00392 0.00409 -0.00219
Lu11 0.00392 0.00409 -0.00219
Lu12 0.00025 0.00058 0.00026
Lu13 0.00046 0.00114 -0.00034
Lu14 -0.00151 0.00135 0.00106
Lu15 0.00151 0.00135 0.00106
Lu16 -0.00046 0.00114 -0.00034
Lu17 -0.01496 0.01078 0.01171
Lu18 -0.00074 0.00238 -0.00114
Lu19 -0.00065 -0.00087 -0.00059
Lu20 0.00345 0.00118 -0.00525
Lu21 0.00000 0.00020 0.00108
Lu22 0.00000 0.00006 0.00080
Lu23 0.00000 0.00182 0.00037
Lu24 0.00000 0.00486 0.00055
Au1 0.00000 -0.00089 0.00041
Au2 0.00000 0.00017 -0.00024
Au3 0.00000 0.00085 0.00009
Au4 0.00000 0.00273 -0.00069

Ge1 moved by 0.00000 -0.01500 0.00000
Ge1 0.00000 0.09333 0.00721
Ge2 0.00000 -0.00170 0.00150
Ge3 0.00000 0.00075 -0.00079
Ge4 0.00000 0.00011 0.00050
Lu1 -0.01407 -0.01084 -0.01194
Lu2 -0.00153 -0.00321 0.00131
Lu3 -0.00013 0.00102 0.00000
Lu4 0.00277 -0.00037 0.00543
Lu5 0.00000 -0.03422 -0.01343
Lu6 0.00000 0.00175 -0.00103
Lu7 0.00000 -0.00976 0.01597
Lu8 0.00000 0.00001 -0.00059
Lu9 0.00142 -0.00184 0.00034
Lu10 0.00397 -0.00386 0.00136
Lu11 -0.00397 -0.00386 0.00136
Lu12 -0.00142 -0.00184 0.00034
Lu13 0.00072 0.00011 0.00092
Lu14 0.00129 -0.00160 -0.00189
Lu15 -0.00129 -0.00160 -0.00189
Lu16 -0.00072 0.00011 0.00092
Lu17 0.01407 -0.01084 -0.01194
Lu18 0.00153 -0.00321 0.00131
Lu19 0.00013 0.00102 0.00000
Lu20 -0.00277 -0.00037 0.00543
Lu21 0.00000 0.00053 -0.00026
Lu22 0.00000 -0.00151 0.00050
Lu23 0.00000 -0.00256 0.00050
Lu24 0.00000 -0.00271 0.00052
Au1 0.00000 -0.00049 0.00072
Au2 0.00000 -0.00071 -0.00192
Au3 0.00000 0.00058 0.00104
Au4 0.00000 -0.00220 -0.00150

Ge2 moved by 0.01180 0.00000 0.00926
Ge1 -0.00012 -0.00034 0.00027
Ge2 -0.07466 -0.00233 -0.08905
Ge3 -0.00213 -0.00027 0.00002
Ge4 0.00117 0.00130 0.00527
Lu1 0.00078 -0.00098 -0.00108
Lu2 0.00523 -0.00251 -0.00066
Lu3 0.00072 0.00108 0.00102
Lu4 -0.00020 0.00101 -0.00006
Lu5 0.00342 -0.00025 0.00061
Lu6 0.00455 -0.00009 0.00124
Lu7 0.00166 0.00048 -0.00046
Lu8 -0.00329 0.00785 0.02950
Lu9 0.00093 -0.00138 0.00070
Lu10 0.01973 -0.01370 0.01375
Lu11 0.00612 0.00649 -0.00432
Lu12 -0.00055 0.00058 0.00032
Lu13 0.00128 0.00094 0.00003
Lu14 0.00175 -0.00261 -0.00251
Lu15 0.02895 0.01049 0.03359
Lu16 -0.00059 0.00059 0.00039
Lu17 -0.00052 0.00007 0.00036
Lu18 0.00626 0.00077 0.00152
Lu19 0.00071 -0.00177 0.00247
Lu20 0.00095 -0.00018 0.00099
Lu21 -0.00183 -0.00661 0.00498
Lu22 0.00029 -0.00116 0.00006
Lu23 -0.00062 -0.00126 0.00125
Lu24 0.00005 0.00091 0.00103
Au1 0.00017 -0.00065 0.00047
Au2 -0.00098 0.00025 -0.00110
Au3 0.00065 0.00283 0.00033
Au4 0.00010 0.00043 -0.00091

Ge2 moved by -0.01180 0.00000 -0.00926
Ge1 0.00011 0.00066 -0.00069
Ge2 0.07410 0.00005 0.09064
Ge3 0.00215 -0.00004 -0.00040
Ge4 -0.00118 0.00019 -0.00387
Lu1 -0.00028 0.00081 0.00048
Lu2 -0.00571 0.00153 0.00068
Lu3 -0.00019 -0.00091 -0.00163
Lu4 -0.00053 -0.00020 0.00023
Lu5 -0.00345 0.00022 -0.00048
Lu6 -0.00455 0.00151 -0.00208
Lu7 -0.00168 -0.00049 0.00066
Lu8 0.00353 -0.00958 -0.03112
Lu9 0.00027 0.00012 -0.00009
Lu10 -0.02094 0.01507 -0.01543
Lu11 -0.00595 -0.00618 0.00344
Lu12 -0.00062 -0.00183 0.00029
Lu13 -0.00007 0.00033 0.00056
Lu14 -0.00188 0.00235 0.00140
Lu15 -0.02713 -0.01013 -0.03255
Lu16 -0.00060 0.00068 0.00019
Lu17 0.00001 -0.00025 -0.00097
Lu18 -0.00600 -0.00188 -0.00138
Lu19 -0.00123 0.00193 -0.00306
Lu20 -0.00020 0.00095 -0.00082
Lu21 0.00174 0.00720 -0.00419
Lu22 -0.00029 -0.00030 0.00121
Lu23 0.00064 0.00050 -0.00039
Lu24 -0.00006 0.00054 0.00026
Au1 -0.00019 -0.00077 0.00067
Au2 0.00097 -0.00084 -0.00108
Au3 -0.00065 -0.00137 0.00077
Au4 -0.00011 0.00012 -0.00126

Ge2 moved by 0.00000 0.01500 0.00000
Ge1 0.00000 0.00111 -0.00024
Ge2 0.00000 -0.07857 -0.00110
Ge3 0.00000 0.00051 -0.00080
Ge4 0.00000 0.00365 -0.00023
Lu1 -0.00093 0.00132 -0.00025
Lu2 -0.00315 0.00267 0.00089
Lu3 0.00167 0.00229 -0.00256
Lu4 -0.00035 0.00094 0.00033
Lu5 0.00000 0.00079 0.00053
Lu6 0.00000 0.00055 0.00087
Lu7 0.00000 0.00198 0.00086
Lu8 0.00000 0.00543 0.01705
Lu9 0.00032 0.00057 0.00157
Lu10 -0.01372 0.00932 -0.01196
Lu11 0.01372 0.00932 -0.01196
Lu12 -0.00032 0.00057 0.00157
Lu13 -0.00012 0.00038 0.00114
Lu14 -0.00378 0.00153 0.00721
Lu15 0.00378 0.00153 0.00721
Lu16 0.00012 0.00038 0.00114
Lu17 0.00093 0.00132 -0.00025
Lu18 0.00315 0.00267 0.00089
Lu19 -0.00167 0.00229 -0.00256
Lu20 0.00035 0.00094 0.00033
Lu21 0.00000 0.02436 -0.00750
Lu22 0.00000 -0.00089 0.00046
Lu23 0.00000 0.00197 -0.00147
Lu24 0.00000 0.00036 0.00034
Au1 0.00000 0.00030 0.00062
Au2 0.00000 -0.00037 -0.00016
Au3 0.00000 0.00015 -0.00110
Au4 0.00000 0.00061 -0.00084

Ge2 moved by 0.00000 -0.01500 0.00000
Ge1 0.00000 -0.00078 -0.00017
Ge2 0.00000 0.07759 0.00274
Ge3 0.00000 -0.00082 0.00039
Ge4 0.00000 -0.00217 0.00157
Lu1 0.00139 -0.00146 -0.00034
Lu2 0.00263 -0.00350 -0.00079
Lu3 -0.00112 -0.00213 0.00197
Lu4 -0.00040 -0.00014 -0.00010
Lu5 0.00000 -0.00078 -0.00037
Lu6 0.00000 0.00130 -0.00148
Lu7 0.00000 -0.00193 -0.00071
Lu8 0.00000 -0.00664 -0.01822
Lu9 0.00088 -0.00183 -0.00099
Lu10 0.01295 -0.00891 0.01071
Lu11 -0.01295 -0.00891 0.01071
Lu12 -0.00088 -0.00183 -0.00099
Lu13 0.00133 0.00088 -0.00052
Lu14 0.00352 -0.00181 -0.00809
Lu15 -0.00352 -0.00181 -0.00809
Lu16 -0.00133 0.00088 -0.00052
Lu17 -0.00139 -0.00146 -0.00034
Lu18 -0.00263 -0.00350 -0.00079
Lu19 0.00112 -0.00213 0.00197
Lu20 0.00040 -0.00014 -0.00010
Lu21 0.00000 -0.02506 0.00917
Lu22 0.00000 -0.00056 0.00081
Lu23 0.00000 -0.00268 0.00227
Lu24 0.00000 0.00108 0.00094
Au1 0.00000 -0.00173 0.00048
Au2 0.00000 -0.00019 -0.00202
Au3 0.00000 0.00123 0.00223
Au4 0.00000 -0.00004 -0.00134

Lu1 moved by 0.00000 0.00000 0.01500
Ge1 0.01534 0.01173 0.01212
Ge2 -0.00092 -0.00072 0.00059
Ge3 -0.00004 0.00014 -0.00009
Ge4 -0.00089 0.00302 0.00401
Lu1 0.00448 -0.00764 -0.08894
Lu2 -0.00063 -0.00113 0.00046
Lu3 0.00045 0.00029 0.00007
Lu4 0.00146 0.00076 0.00157
Lu5 0.00057 0.00027 0.00131
Lu6 0.00534 -0.00166 0.00146
Lu7 -0.00277 -0.00174 -0.00209
Lu8 0.00025 -0.00099 -0.00063
Lu9 0.00050 -0.00078 -0.00037
Lu10 -0.00282 0.00423 0.00419
Lu11 0.00068 -0.00003 0.00095
Lu12 -0.00318 -0.00673 -0.00048
Lu13 -0.00026 0.00173 -0.00050
Lu14 -0.00114 0.00267 -0.00128
Lu15 0.00052 -0.00085 0.00095
Lu16 0.00187 0.00651 0.00496
Lu17 -0.00154 -0.00301 -0.00246
Lu18 0.00098 -0.00143 0.00055
Lu19 -0.00039 0.00009 -0.00053
Lu20 -0.00020 -0.00723 0.01908
Lu21 -0.00024 0.00095 0.00044
Lu22 0.00062 -0.00072 0.00168
Lu23 -0.00842 -0.00102 0.00640
Lu24 0.00701 -0.00762 0.01207
Au1 0.00182 0.00000 0.00368
Au2 0.00051 -0.00097 -0.00098
Au3 0.00050 0.00062 0.00134
Au4 -0.01946 0.01130 0.02046

Lu1 moved by 0.00000 0.00000 -0.01500
Ge1 -0.01586 -0.01192 -0.01278
Ge2 0.00091 -0.00081 0.00078
Ge3 0.00004 -0.00046 -0.00033
Ge4 0.00093 -0.00151 -0.00261
Lu1 -0.00269 0.00728 0.08719
Lu2 -0.00011 0.00034 -0.00030
Lu3 0.00006 -0.00014 -0.00069
Lu4 -0.00228 -0.00001 -0.00141
Lu5 -0.00058 -0.00034 -0.00114
Lu6 -0.00540 0.00302 -0.00223
Lu7 0.00281 0.00182 0.00220
Lu8 -0.00027 -0.00034 -0.00017
Lu9 0.00069 -0.00049 0.00095
Lu10 0.00260 -0.00390 -0.00506
Lu11 -0.00047 0.00027 -0.00184
Lu12 0.00197 0.00541 0.00114
Lu13 0.00143 -0.00050 0.00106
Lu14 0.00092 -0.00292 0.00042
Lu15 -0.00029 0.00061 -0.00181
Lu16 -0.00300 -0.00514 -0.00412
Lu17 0.00108 0.00289 0.00186
Lu18 -0.00024 0.00063 -0.00039
Lu19 -0.00011 0.00006 -0.00008
Lu20 0.00101 0.00767 -0.01825
Lu21 0.00022 -0.00020 0.00040
Lu22 -0.00062 -0.00069 -0.00042
Lu23 0.00868 0.00032 -0.00570
Lu24 -0.00717 0.00929 -0.01091
Au1 -0.00172 -0.00131 -0.00261
Au2 -0.00050 0.00042 -0.00117
Au3 -0.00048 0.00080 -0.00019
Au4 0.01843 -0.01016 -0.02177

Lu1 moved by 0.01500 0.00000 0.00000
Ge1 0.01851 0.01436 0.01387
Ge2 0.00016 -0.00192 0.00132
Ge3 0.00014 -0.00054 0.00037
Ge4 0.00088 -0.00060 0.00028
Lu1 -0.10225 -0.00470 0.00319
Lu2 -0.00074 -0.00071 0.00018
Lu3 0.00031 -0.00010 -0.00011
Lu4 0.00021 0.00142 0.00163
Lu5 0.00041 -0.00070 -0.00006
Lu6 0.01837 -0.01100 0.00611
Lu7 0.00362 0.00639 -0.00400
Lu8 0.00040 -0.00048 -0.00027
Lu9 0.00076 0.00113 -0.00057
Lu10 0.00145 -0.00070 -0.00219
Lu11 0.00061 0.00074 0.00051
Lu12 -0.00024 0.00890 -0.00213
Lu13 0.00495 0.00223 0.00138
Lu14 -0.00022 0.00034 -0.00071
Lu15 0.00027 0.00019 -0.00113
Lu16 -0.00155 0.00136 0.00276
Lu17 0.01421 0.00045 0.00094
Lu18 0.00074 -0.00158 0.00016
Lu19 -0.00046 0.00074 -0.00017
Lu20 -0.00059 0.00054 0.00027
Lu21 -0.00017 -0.00043 -0.00085
Lu22 -0.00029 -0.00073 0.00016
Lu23 0.01203 -0.00264 -0.01252
Lu24 0.00528 -0.00784 0.00618
Au1 0.00470 0.00350 0.00478
Au2 0.00025 -0.00113 -0.00079
Au3 -0.00019 0.00062 0.00136
Au4 0.01846 -0.00712 -0.01998

Lu1 moved by -0.01500 0.00000 0.00000
Ge1 -0.01903 -0.01466 -0.01490
Ge2 -0.00018 0.00040 0.00003
Ge3 -0.00013 0.00024 -0.00080
Ge4 -0.00094 0.00219 0.00111
Lu1 0.10301 0.00487 -0.00397
Lu2 0.00000 -0.00006 -0.00001
Lu3 0.00020 0.00026 -0.00051
Lu4 -0.00098 -0.00073 -0.00151
Lu5 -0.00040 0.00068 0.00024
Lu6 -0.01784 0.01188 -0.00656
Lu7 -0.00366 -0.00651 0.00422
Lu8 -0.00042 -0.00085 -0.00051
Lu9 0.00046 -0.00240 0.00110
Lu10 -0.00172 0.00100 0.00132
Lu11 -0.00043 -0.00050 -0.00138
Lu12 -0.00101 -0.01019 0.00271
Lu13 -0.00378 -0.00090 -0.00075
Lu14 0.00002 -0.00060 -0.00016
Lu15 -0.00006 -0.00044 0.00024
Lu16 0.00029 -0.00010 -0.00211
Lu17 -0.01527 -0.00068 -0.00168
Lu18 0.00001 0.00078 0.00000
Lu19 -0.00006 -0.00060 -0.00044
Lu20 0.00135 0.00021 -0.00023
Lu21 0.00016 0.00116 0.00169
Lu22 0.00028 -0.00069 0.00109
Lu23 -0.01158 0.00189 0.01292
Lu24 -0.00528 0.00943 -0.00488
Au1 -0.00398 -0.00445 -0.00345
Au2 -0.00024 0.00057 -0.00139
Au3 0.00020 0.00078 -0.00021
Au4 -0.01899 0.00802 0.01877

Lu1 moved by 0.00000 0.01500 0.00000
Ge1 0.01428 0.01093 0.00901
Ge2 -0.00065 0.00060 0.00010
Ge3 -0.00005 -0.00111 0.00026
Ge4 -0.00182 0.00300 0.00140
Lu1 -0.00455 -0.08754 -0.00749
Lu2 -0.00044 -0.00041 0.00043
Lu3 0.00044 0.00156 -0.00051
Lu4 -0.00102 0.00097 0.00138
Lu5 0.00016 0.00248 0.00055
Lu6 -0.01062 0.00527 -0.00271
Lu7 0.00925 0.00914 -0.00471
Lu8 0.00005 -0.00005 -0.00073
Lu9 0.00176 -0.00121 -0.00064
Lu10 -0.00742 0.01542 0.00903
Lu11 0.00215 0.00032 -0.00001
Lu12 0.00578 0.02367 -0.00728
Lu13 -0.00040 0.00123 0.00055
Lu14 0.00000 -0.00396 0.00029
Lu15 0.00046 -0.00075 -0.00002
Lu16 0.00136 0.00572 0.00813
Lu17 -0.00078 -0.00256 -0.00327
Lu18 0.00048 0.00062 0.00039
Lu19 0.00042 0.00018 -0.00032
Lu20 -0.00167 0.00132 -0.00670
Lu21 0.00003 0.00047 0.00092
Lu22 0.00255 -0.00139 -0.00156
Lu23 0.00582 0.00275 -0.00322
Lu24 -0.00571 0.00381 -0.00444
Au1 -0.00004 0.00077 0.00055
Au2 -0.00174 0.00109 -0.00201
Au3 0.00027 0.00041 0.00080
Au4 -0.00837 0.00726 0.01181

Lu1 moved by 0.00000 -0.01500 0.00000
Ge1 -0.01458 -0.01069 -0.00979
Ge2 0.00069 -0.00218 0.00129
Ge3 0.00005 0.00078 -0.00069
Ge4 0.00179 -0.00142 0.00001
Lu1 0.00502 0.08785 0.00742
Lu2 -0.00032 -0.00038 -0.00026
Lu3 0.00008 -0.00142 -0.00008
Lu4 0.00025 -0.00024 -0.00122
Lu5 -0.00014 -0.00247 -0.00038
Lu6 0.01075 -0.00393 0.00198
Lu7 -0.00951 -0.00952 0.00505
Lu8 -0.00006 -0.00125 -0.00004
Lu9 -0.00055 -0.00008 0.00124
Lu10 0.00739 -0.01570 -0.01028
Lu11 -0.00200 -0.00005 -0.00086
Lu12 -0.00668 -0.02428 0.00764
Lu13 0.00159 0.00004 -0.00001
Lu14 -0.00023 0.00375 -0.00120
Lu15 -0.00022 0.00052 -0.00086
Lu16 -0.00254 -0.00442 -0.00741
Lu17 0.00034 0.00241 0.00264
Lu18 0.00028 -0.00142 -0.00023
Lu19 -0.00092 -0.00004 -0.00029
Lu20 0.00237 -0.00049 0.00680
Lu21 -0.00006 0.00027 -0.00011
Lu22 -0.00251 -0.00006 0.00286
Lu23 -0.00581 -0.00356 0.00406
Lu24 0.00566 -0.00242 0.00567
Au1 0.00023 -0.00213 0.00058
Au2 0.00171 -0.00168 -0.00019
Au3 -0.00029 0.00100 0.00036
Au4 0.00820 -0.00680 -0.01371

Lu2 moved by 0.00000 0.00000 0.01500
Ge1 -0.00069 -0.00107 -0.00046
Ge2 -0.00133 0.00008 0.00129
Ge3 0.02040 0.00534 0.02651
Ge4 -0.00067 0.00055 0.00130
Lu1 0.00035 0.00027 0.00007
Lu2 -0.01255 -0.00873 -0.08130
Lu3 0.00185 -0.00122 0.00120
Lu4 -0.00012 -0.00059 -0.00025
Lu5 -0.00080 -0.00286 0.00708
Lu6 0.00057 0.00035 -0.00037
Lu7 -0.00028 0.00292 0.00090
Lu8 0.00389 -0.00051 0.00447
Lu9 0.00207 0.00146 -0.00057
Lu10 0.00088 -0.00094 -0.00005
Lu11 0.00076 -0.00632 0.00176
Lu12 -0.00057 0.00035 -0.00028
Lu13 0.00088 0.00138 0.00063
Lu14 -0.00183 0.00048 0.00114
Lu15 -0.00378 0.01193 0.00742
Lu16 -0.00109 -0.00010 -0.00061
Lu17 -0.00033 0.00022 0.00016
Lu18 0.00177 -0.00083 -0.00066
Lu19 -0.00054 0.00667 0.01805
Lu20 -0.00053 -0.00060 -0.00098
Lu21 -0.00603 -0.00249 0.00638
Lu22 0.00399 -0.00676 0.00058
Lu23 0.00007 -0.00067 0.00072
Lu24 -0.00078 0.00090 -0.00042
Au1 -0.00038 -0.00031 0.00057
Au2 -0.00526 0.00215 0.00607
Au3 -0.00019 -0.00088 0.00031
Au4 0.00030 -0.00017 -0.00068

Lu2 moved by 0.00000 0.00000 -0.01500
Ge1 0.00070 0.00138 0.00004
Ge2 0.00137 -0.00160 0.00003
Ge3 -0.01936 -0.00535 -0.02597
Ge4 0.00066 0.00098 0.00007
Lu1 0.00015 -0.00042 -0.00068
Lu2 0.01082 0.00758 0.08128
Lu3 -0.00129 0.00138 -0.00178
Lu4 -0.00062 0.00138 0.00041
Lu5 0.00101 0.00309 -0.00715
Lu6 -0.00057 0.00097 -0.00044
Lu7 0.00032 -0.00289 -0.00074
Lu8 -0.00406 -0.00082 -0.00540
Lu9 -0.00085 -0.00258 0.00116
Lu10 -0.00109 0.00120 -0.00082
Lu11 -0.00060 0.00657 -0.00258
Lu12 -0.00063 -0.00159 0.00088
Lu13 0.00032 -0.00004 -0.00004
Lu14 0.00159 -0.00074 -0.00196
Lu15 0.00389 -0.01199 -0.00804
Lu16 -0.00009 0.00136 0.00121
Lu17 -0.00018 -0.00040 -0.00077
Lu18 -0.00110 0.00000 0.00080
Lu19 -0.00004 -0.00683 -0.01928
Lu20 0.00127 0.00138 0.00114
Lu21 0.00593 0.00321 -0.00548
Lu22 -0.00401 0.00529 0.00063
Lu23 -0.00007 -0.00008 0.00012
Lu24 0.00076 0.00057 0.00171
Au1 0.00037 -0.00113 0.00058
Au2 0.00547 -0.00295 -0.00830
Au3 0.00019 0.00231 0.00084
Au4 -0.00030 0.00072 -0.00148

Lu2 moved by 0.01500 0.00000 0.00000
Ge1 -0.00039 0.00128 -0.00060
Ge2 0.00711 -0.00351 0.00020
Ge3 0.01609 0.00303 0.01533
Ge4 0.00047 0.00074 0.00036
Lu1 -0.00011 -0.00014 -0.00056
Lu2 -0.07492 0.01310 -0.01186
Lu3 0.00087 0.00072 0.00154
Lu4 0.00029 0.00068 0.00033
Lu5 0.00445 0.00388 -0.00412
Lu6 -0.00077 0.00057 -0.00070
Lu7 0.00127 0.00266 -0.00042
Lu8 0.00902 -0.00084 0.00814
Lu9 0.00063 0.00232 0.00161
Lu10 0.00024 -0.00181 -0.00051
Lu11 0.00148 -0.00565 0.00267
Lu12 0.00075 -0.00188 0.00052
Lu13 0.00069 0.00068 0.00046
Lu14 0.00306 -0.00057 0.00208
Lu15 -0.00303 -0.00448 -0.00524
Lu16 -0.00066 0.00031 0.00031
Lu17 0.00011 -0.00018 -0.00091
Lu18 0.01501 0.00027 -0.00134
Lu19 -0.00121 -0.00193 0.00033
Lu20 -0.00002 -0.00014 0.00099
Lu21 0.00931 0.00726 -0.00717
Lu22 0.00366 -0.00929 0.00605
Lu23 0.00017 -0.00035 0.00035
Lu24 0.00015 -0.00117 0.00047
Au1 -0.00009 0.00020 0.00031
Au2 0.00719 -0.00551 -0.00854
Au3 -0.00081 -0.00035 0.00097
Au4 0.00001 0.00013 -0.00106

Lu2 moved by -0.01500 0.00000 0.00000
Ge1 0.00039 -0.00099 0.00018
Ge2 -0.00764 0.00227 0.00127
Ge3 -0.01566 -0.00319 -0.01500
Ge4 -0.00047 0.00079 0.00102
Lu1 0.00063 -0.00001 -0.00004
Lu2 0.07367 -0.01361 0.01151
Lu3 -0.00032 -0.00055 -0.00219
Lu4 -0.00104 0.00010 -0.00017
Lu5 -0.00434 -0.00381 0.00421
Lu6 0.00076 0.00079 -0.00011
Lu7 -0.00123 -0.00260 0.00061
Lu8 -0.00927 -0.00050 -0.00921
Lu9 0.00058 -0.00352 -0.00102
Lu10 -0.00052 0.00209 -0.00037
Lu11 -0.00123 0.00588 -0.00360
Lu12 -0.00191 0.00067 0.00010
Lu13 0.00051 0.00060 0.00014
Lu14 -0.00333 0.00033 -0.00292
Lu15 0.00337 0.00415 0.00437
Lu16 -0.00053 0.00095 0.00026
Lu17 -0.00062 0.00001 0.00031
Lu18 -0.01367 -0.00106 0.00153
Lu19 0.00073 0.00211 -0.00088
Lu20 0.00075 0.00094 -0.00082
Lu21 -0.00962 -0.00672 0.00829
Lu22 -0.00364 0.00771 -0.00470
Lu23 -0.00017 -0.00040 0.00052
Lu24 -0.00016 0.00257 0.00080
Au1 0.00009 -0.00166 0.00083
Au2 -0.00689 0.00446 0.00606
Au3 0.00079 0.00177 0.00014
Au4 -0.00001 0.00042 -0.00111

Lu2 moved by 0.00000 0.01500 0.00000
Ge1 0.00046 0.00295 -0.00105
Ge2 -0.00218 0.00234 0.00013
Ge3 0.00546 0.00061 0.00335
Ge4 -0.00074 0.00132 0.00065
Lu1 -0.00008 -0.00009 -0.00104
Lu2 0.01293 -0.07936 -0.00783
Lu3 -0.00082 0.00071 -0.00070
Lu4 -0.00066 0.00021 0.00108
Lu5 0.00333 0.00636 -0.00196
Lu6 0.00005 0.00080 -0.00099
Lu7 -0.00587 0.00054 -0.00138
Lu8 -0.00377 0.00090 -0.00375
Lu9 0.00658 0.01818 0.00056
Lu10 -0.00152 0.00041 -0.00090
Lu11 -0.00030 0.01810 -0.00202
Lu12 -0.00208 -0.00065 0.00006
Lu13 0.00108 -0.00023 0.00139
Lu14 0.00048 -0.00077 0.00031
Lu15 -0.00193 0.00797 0.00899
Lu16 -0.00134 -0.00053 -0.00121
Lu17 0.00093 0.00093 -0.00135
Lu18 -0.00035 -0.00352 -0.00034
Lu19 -0.00007 0.00099 0.00713
Lu20 -0.00017 0.00097 0.00109
Lu21 0.00457 0.00284 -0.00009
Lu22 -0.00717 0.00925 -0.00536
Lu23 -0.00017 -0.00022 0.00052
Lu24 -0.00122 0.00044 -0.00004
Au1 0.00011 -0.00087 -0.00029
Au2 -0.00518 0.00912 0.00478
Au3 -0.00093 0.00018 0.00097
Au4 0.00055 0.00011 -0.00072

Lu2 moved by 0.00000 -0.01500 0.00000
Ge1 -0.00044 -0.00263 0.00061
Ge2 0.00207 -0.00383 0.00126
Ge3 -0.00562 -0.00094 -0.00388
Ge4 0.00075 0.00024 0.00071
Lu1 0.00057 -0.00006 0.00043
Lu2 -0.01378 0.07905 0.00848
Lu3 0.00133 -0.00050 0.00007
Lu4 -0.00008 0.00060 -0.00089
Lu5 -0.00322 -0.00630 0.00202
Lu6 -0.00002 0.00051 0.00018
Lu7 0.00595 -0.00031 0.00161
Lu8 0.00385 -0.00224 0.00303
Lu9 -0.00564 -0.02013 -0.00005
Lu10 0.00128 -0.00018 0.00001
Lu11 0.00026 -0.01721 0.00094
Lu12 0.00091 -0.00060 0.00056
Lu13 0.00010 0.00152 -0.00081
Lu14 -0.00071 0.00049 -0.00114
Lu15 0.00209 -0.00823 -0.00965
Lu16 0.00015 0.00178 0.00178
Lu17 -0.00144 -0.00111 0.00071
Lu18 0.00098 0.00274 0.00049
Lu19 -0.00039 -0.00082 -0.00777
Lu20 0.00090 -0.00018 -0.00090
Lu21 -0.00452 -0.00205 0.00091
Lu22 0.00739 -0.01098 0.00685
Lu23 0.00017 -0.00053 0.00031
Lu24 0.00121 0.00099 0.00135
Au1 -0.00012 -0.00057 0.00143
Au2 0.00566 -0.01018 -0.00735
Au3 0.00091 0.00121 0.00016
Au4 -0.00054 0.00046 -0.00145

Lu5 moved by 0.01180 0.00000 0.00926
Ge1 -0.00114 0.00822 0.00294
Ge2 0.00347 -0.00049 0.00124
Ge3 -0.00038 0.00929 0.01881
Ge4 0.00167 0.00028 0.00014
Lu1 0.00048 0.00031 0.00091
Lu2 0.00049 0.00094 0.00375
Lu3 0.00057 -0.00426 -0.00383
Lu4 0.00027 0.00600 0.00033
Lu5 -0.06394 -0.01862 -0.05109
Lu6 0.00127 0.00061 -0.00086
Lu7 0.00109 -0.00428 0.00218
Lu8 -0.00586 -0.00112 0.00067
Lu9 0.00018 -0.00066 0.00020
Lu10 0.02006 0.00961 0.00816
Lu11 0.00704 -0.00603 -0.00332
Lu12 -0.00050 -0.00077 0.00036
Lu13 0.00056 0.00056 0.00063
Lu14 0.00299 0.00020 -0.00107
Lu15 0.01449 -0.00383 0.00971
Lu16 0.00003 0.00075 0.00035
Lu17 0.00014 0.00008 0.00001
Lu18 0.00653 -0.00431 0.00530
Lu19 0.00511 0.01037 0.00058
Lu20 0.00167 -0.00331 0.00082
Lu21 0.00096 0.00053 0.00048
Lu22 0.00033 -0.00029 0.00138
Lu23 0.00274 0.00003 0.00011
Lu24 -0.00005 0.00039 0.00160
Au1 -0.00016 -0.00086 0.00020
Au2 -0.00026 -0.00013 -0.00098
Au3 0.00038 0.00079 0.00103
Au4 -0.00023 0.00002 -0.00075

Lu5 moved by -0.01180 0.00000 -0.00926
Ge1 0.00109 -0.00793 -0.00344
Ge2 -0.00340 -0.00105 0.00016
Ge3 0.00048 -0.00991 -0.01966
Ge4 -0.00167 0.00125 0.00126
Lu1 0.00003 -0.00051 -0.00151
Lu2 -0.00128 -0.00177 -0.00361
Lu3 -0.00008 0.00448 0.00322
Lu4 -0.00106 -0.00515 -0.00021
Lu5 0.06379 0.01876 0.05179
Lu6 -0.00127 0.00070 0.00005
Lu7 -0.00102 0.00440 -0.00211
Lu8 0.00582 -0.00019 -0.00143
Lu9 0.00101 -0.00057 0.00040
Lu10 -0.01964 -0.00900 -0.00878
Lu11 -0.00684 0.00630 0.00245
Lu12 -0.00068 -0.00046 0.00023
Lu13 0.00063 0.00070 -0.00004
Lu14 -0.00332 -0.00043 0.00024
Lu15 -0.01484 0.00364 -0.01100
Lu16 -0.00122 0.00050 0.00026
Lu17 -0.00069 -0.00026 -0.00060
Lu18 -0.00552 0.00330 -0.00491
Lu19 -0.00569 -0.01042 -0.00116
Lu20 -0.00093 0.00415 -0.00066
Lu21 -0.00099 0.00019 0.00035
Lu22 -0.00033 -0.00116 -0.00009
Lu23 -0.00274 -0.00078 0.00074
Lu24 0.00005 0.00107 -0.00032
Au1 0.00016 -0.00055 0.00095
Au2 0.00027 -0.00046 -0.00119
Au3 -0.00037 0.00062 0.00008
Au4 0.00024 0.00053 -0.00143

Lu5 moved by 0.00000 0.01500 0.00000
Ge1 0.00000 0.03428 0.01036
Ge2 0.00000 0.00004 0.00031
Ge3 0.00000 0.00952 0.01285
Ge4 0.00000 0.00272 -0.00009
Lu1 -0.00041 0.00241 0.00001
Lu2 0.00339 0.00589 -0.00281
Lu3 -0.00604 0.00922 0.00142
Lu4 -0.00310 0.00094 -0.00288
Lu5 0.00000 -0.08699 -0.03035
Lu6 0.00000 -0.00116 0.00051
Lu7 0.00000 -0.00154 0.00713
Lu8 0.00000 -0.00148 -0.00097
Lu9 0.00007 -0.00045 0.00023
Lu10 0.01075 0.00356 0.00148
Lu11 -0.01075 0.00356 0.00148
Lu12 -0.00007 -0.00045 0.00023
Lu13 0.00038 0.00071 0.00028
Lu14 -0.00094 0.00206 0.00076
Lu15 0.00094 0.00206 0.00076
Lu16 -0.00038 0.00071 0.00028
Lu17 0.00041 0.00241 0.00001
Lu18 -0.00339 0.00589 -0.00281
Lu19 0.00604 0.00922 0.00142
Lu20 0.00310 0.00094 -0.00288
Lu21 0.00000 -0.00081 0.00080
Lu22 0.00000 0.00094 0.00187
Lu23 0.00000 -0.00069 0.00055
Lu24 0.00000 0.00039 0.00081
Au1 0.00000 -0.00092 0.00083
Au2 0.00000 -0.00475 0.00021
Au3 0.00000 0.00090 -0.00002
Au4 0.00000 0.00087 -0.00177

Lu5 moved by 0.00000 -0.01500 0.00000
Ge1 0.00000 -0.03229 -0.01010
Ge2 0.00000 -0.00153 0.00107
Ge3 0.00000 -0.00991 -0.01382
Ge4 0.00000 -0.00119 0.00148
Lu1 0.00097 -0.00254 -0.00060
Lu2 -0.00430 -0.00676 0.00314
Lu3 0.00686 -0.00944 -0.00214
Lu4 0.00216 0.00009 0.00293
Lu5 0.00000 0.08606 0.03021
Lu6 0.00000 0.00251 -0.00135
Lu7 0.00000 0.00149 -0.00693
Lu8 0.00000 0.00007 0.00014
Lu9 0.00112 -0.00079 0.00038
Lu10 -0.01089 -0.00344 -0.00233
Lu11 0.01089 -0.00344 -0.00233
Lu12 -0.00112 -0.00079 0.00038
Lu13 0.00082 0.00056 0.00032
Lu14 0.00069 -0.00233 -0.00154
Lu15 -0.00069 -0.00233 -0.00154
Lu16 -0.00082 0.00056 0.00032
Lu17 -0.00097 -0.00254 -0.00060
Lu18 0.00430 -0.00676 0.00314
Lu19 -0.00686 -0.00944 -0.00214
Lu20 -0.00216 0.00009 0.00293
Lu21 0.00000 0.00156 0.00005
Lu22 0.00000 -0.00242 -0.00054
Lu23 0.00000 -0.00007 0.00030
Lu24 0.00000 0.00113 0.00051
Au1 0.00000 -0.00048 0.00033
Au2 0.00000 0.00423 -0.00242
Au3 0.00000 0.00048 0.00115
Au4 0.00000 -0.00033 -0.00042

Lu6 moved by 0.01180 0.00000 0.00926
Ge1 0.00384 0.00053 0.00104
Ge2 0.00454 -0.00004 0.00236
Ge3 0.00033 -0.00028 0.00018
Ge4 -0.00356 -0.01027 0.03141
Lu1 0.01813 -0.00975 0.00499
Lu2 -0.00115 -0.00072 0.00057
Lu3 0.00065 0.00025 -0.00024
Lu4 0.01247 0.00558 0.00644
Lu5 0.00129 0.00057 -0.00037
Lu6 -0.06495 0.01599 -0.05819
Lu7 -0.00583 0.00038 0.00112
Lu8 -0.00005 -0.00094 0.00140
Lu9 0.00129 0.00025 -0.00063
Lu10 0.01010 0.00673 0.01051
Lu11 -0.00039 -0.00028 0.00163
Lu12 -0.00124 -0.00088 0.00046
Lu13 0.00046 -0.00339 0.00016
Lu14 0.00129 0.00188 -0.00522
Lu15 0.00594 -0.01122 0.00030
Lu16 -0.00150 0.00276 0.00163
Lu17 0.01003 0.00689 -0.00341
Lu18 -0.00005 -0.00077 -0.00033
Lu19 -0.00001 0.00036 -0.00066
Lu20 0.00228 -0.00052 0.00002
Lu21 0.00019 0.00106 0.00106
Lu22 0.00065 -0.00125 0.00039
Lu23 0.00363 0.00222 0.00363
Lu24 0.00011 0.00094 0.00172
Au1 -0.00173 -0.00644 0.00007
Au2 -0.00034 -0.00005 -0.00119
Au3 0.00011 -0.00011 0.00068
Au4 0.00347 0.00051 -0.00152

Lu6 moved by -0.01180 0.00000 -0.00926
Ge1 -0.00392 -0.00024 -0.00149
Ge2 -0.00456 -0.00149 -0.00096
Ge3 -0.00032 -0.00005 -0.00060
Ge4 0.00325 0.01152 -0.02921
Lu1 -0.01818 0.00995 -0.00574
Lu2 0.00042 -0.00006 -0.00037
Lu3 -0.00014 -0.00009 -0.00038
Lu4 -0.01264 -0.00459 -0.00592
Lu5 -0.00125 -0.00058 0.00054
Lu6 0.06544 -0.01421 0.05691
Lu7 0.00585 -0.00031 -0.00098
Lu8 0.00004 -0.00039 -0.00220
Lu9 -0.00007 -0.00152 0.00122
Lu10 -0.01072 -0.00682 -0.01180
Lu11 0.00068 0.00051 -0.00247
Lu12 0.00005 -0.00042 0.00014
Lu13 0.00073 0.00456 0.00044
Lu14 -0.00144 -0.00205 0.00432
Lu15 -0.00566 0.01060 -0.00114
Lu16 0.00030 -0.00151 -0.00101
Lu17 -0.01064 -0.00702 0.00276
Lu18 0.00079 0.00001 0.00052
Lu19 -0.00051 -0.00016 0.00003
Lu20 -0.00140 0.00128 0.00018
Lu21 -0.00018 -0.00030 -0.00021
Lu22 -0.00064 -0.00019 0.00089
Lu23 -0.00367 -0.00285 -0.00286
Lu24 -0.00013 0.00049 -0.00041
Au1 0.00171 0.00487 0.00096
Au2 0.00034 -0.00051 -0.00098
Au3 -0.00011 0.00153 0.00048
Au4 -0.00344 0.00003 -0.00064

Lu6 moved by 0.00000 0.01500 0.00000
Ge1 0.00000 -0.00090 -0.00112
Ge2 0.00000 -0.00133 -0.00062
Ge3 0.00000 -0.00084 -0.00008
Ge4 0.00000 0.00687 -0.01327
Lu1 -0.01127 0.00456 -0.00267
Lu2 -0.00047 -0.00025 -0.00022
Lu3 0.00009 0.00069 0.00001
Lu4 -0.00021 0.00195 -0.00005
Lu5 0.00000 -0.00185 0.00001
Lu6 0.00000 -0.10530 0.02425
Lu7 0.00000 -0.00078 0.00082
Lu8 0.00000 0.00120 0.00001
Lu9 0.00261 -0.00058 -0.00003
Lu10 0.00910 0.00432 0.01030
Lu11 -0.00910 0.00432 0.01030
Lu12 -0.00261 -0.00058 -0.00003
Lu13 0.00139 0.00012 0.00073
Lu14 0.00901 0.01116 -0.00699
Lu15 -0.00901 0.01116 -0.00699
Lu16 -0.00139 0.00012 0.00073
Lu17 0.01127 0.00456 -0.00267
Lu18 0.00047 -0.00025 -0.00022
Lu19 -0.00009 0.00069 0.00001
Lu20 0.00021 0.00195 -0.00005
Lu21 0.00000 0.00044 0.00042
Lu22 0.00000 0.00066 0.00160
Lu23 0.00000 0.00183 -0.00526
Lu24 0.00000 0.00071 -0.00024
Au1 0.00000 0.05319 -0.00854
Au2 0.00000 -0.00067 -0.00106
Au3 0.00000 0.00130 0.00192
Au4 0.00000 0.00152 -0.00103

Lu6 moved by 0.00000 -0.01500 0.00000
Ge1 0.00000 0.00126 0.00071
Ge2 0.00000 -0.00058 0.00197
Ge3 0.00000 0.00052 -0.00034
Ge4 0.00000 -0.00520 0.01496
Lu1 0.01161 -0.00465 0.00202
Lu2 -0.00025 -0.00054 0.00040
Lu3 0.00046 -0.00050 -0.00064
Lu4 -0.00055 -0.00119 0.00026
Lu5 0.00000 0.00182 0.00015
Lu6 0.00000 0.10368 -0.02466
Lu7 0.00000 0.00077 -0.00069
Lu8 0.00000 -0.00251 -0.00087
Lu9 -0.00133 -0.00066 0.00058
Lu10 -0.00944 -0.00399 -0.01122
Lu11 0.00944 -0.00399 -0.01122
Lu12 0.00133 -0.00066 0.00058
Lu13 -0.00015 0.00114 -0.00006
Lu14 -0.00955 -0.01170 0.00632
Lu15 0.00955 -0.01170 0.00632
Lu16 0.00015 0.00114 -0.00006
Lu17 -0.01161 -0.00465 0.00202
Lu18 0.00025 -0.00054 0.00040
Lu19 -0.00046 -0.00050 -0.00064
Lu20 0.00055 -0.00119 0.00026
Lu21 0.00000 0.00030 0.00047
Lu22 0.00000 -0.00210 -0.00031
Lu23 0.00000 -0.00247 0.00601
Lu24 0.00000 0.00074 0.00151
Au1 0.00000 -0.05126 0.00875
Au2 0.00000 0.00011 -0.00109
Au3 0.00000 0.00011 -0.00079
Au4 0.00000 -0.00099 -0.00112

Lu9 moved by 0.00000 0.00000 0.01500
Ge1 0.00056 0.00012 0.00000
Ge2 0.00024 0.00050 0.00101
Ge3 -0.00090 0.00048 0.00025
Ge4 -0.00023 -0.00006 0.00056
Lu1 -0.00059 -0.00101 -0.00096
Lu2 0.00093 -0.00010 -0.00078
Lu3 0.00130 -0.00019 -0.00107
Lu4 -0.00021 -0.00069 0.00042
Lu5 -0.00012 -0.00009 0.00006
Lu6 -0.00069 0.00037 -0.00101
Lu7 0.00017 0.00002 0.00039
Lu8 -0.00094 -0.00103 0.00058
Lu9 -0.00838 0.01296 -0.07413
Lu10 0.00063 0.00034 -0.00042
Lu11 -0.00085 0.00075 -0.00020
Lu12 0.00097 0.00160 -0.00019
Lu13 -0.00105 0.00037 0.02017
Lu14 -0.00044 0.00081 -0.00075
Lu15 -0.00017 0.00107 -0.00038
Lu16 0.00009 0.00302 -0.00039
Lu17 0.00216 -0.00749 -0.00115
Lu18 0.00016 -0.00065 -0.00050
Lu19 -0.00265 -0.00763 0.00412
Lu20 0.00034 0.00190 -0.00082
Lu21 -0.00386 0.00270 0.00699
Lu22 0.00771 0.00140 0.00615
Lu23 0.00240 0.00118 0.00198
Lu24 -0.00488 0.00368 0.00602
Au1 -0.00788 -0.00688 0.01180
Au2 -0.00011 0.00017 0.00125
Au3 0.01764 -0.00883 0.02227
Au4 -0.00136 0.00122 -0.00128

Lu9 moved by 0.00000 0.00000 -0.01500
Ge1 -0.00055 0.00019 -0.00042
Ge2 -0.00024 -0.00206 0.00035
Ge3 0.00094 -0.00078 -0.00068
Ge4 0.00024 0.00160 0.00082
Lu1 0.00107 0.00086 0.00035
Lu2 -0.00169 -0.00071 0.00095
Lu3 -0.00083 0.00036 0.00049
Lu4 -0.00053 0.00152 -0.00024
Lu5 0.00009 0.00006 0.00011
Lu6 0.00069 0.00099 0.00023
Lu7 -0.00019 -0.00002 -0.00022
Lu8 0.00092 -0.00023 -0.00133
Lu9 0.01085 -0.01449 0.07541
Lu10 -0.00084 -0.00008 -0.00045
Lu11 0.00108 -0.00051 -0.00067
Lu12 -0.00210 -0.00284 0.00078
Lu13 0.00235 0.00059 -0.01960
Lu14 0.00022 -0.00111 -0.00011
Lu15 0.00038 -0.00135 -0.00048
Lu16 -0.00136 -0.00183 0.00099
Lu17 -0.00268 0.00743 0.00047
Lu18 0.00058 -0.00015 0.00066
Lu19 0.00223 0.00791 -0.00496
Lu20 0.00039 -0.00109 0.00100
Lu21 0.00376 -0.00178 -0.00603
Lu22 -0.00757 -0.00283 -0.00473
Lu23 -0.00241 -0.00191 -0.00110
Lu24 0.00488 -0.00224 -0.00476
Au1 0.00752 0.00505 -0.01050
Au2 0.00012 -0.00070 -0.00341
Au3 -0.01870 0.01083 -0.02201
Au4 0.00138 -0.00068 -0.00091

Lu9 moved by 0.01500 0.00000 0.00000
Ge1 0.00037 -0.00068 -0.00022
Ge2 0.00023 -0.00107 0.00093
Ge3 -0.00045 -0.00003 -0.00018
Ge4 0.00044 0.00150 0.00124
Lu1 0.00039 0.00108 -0.00041
Lu2 -0.00037 0.00574 0.00156
Lu3 0.00462 0.00111 -0.00116
Lu4 -0.00028 -0.00011 0.00037
Lu5 -0.00021 -0.00054 -0.00032
Lu6 0.00001 0.00263 0.00067
Lu7 0.00037 0.00022 -0.00045
Lu8 -0.00067 -0.00141 0.00023
Lu9 -0.08927 -0.00306 -0.00914
Lu10 -0.00112 0.00081 -0.00042
Lu11 0.00104 -0.00017 -0.00091
Lu12 0.02013 -0.00013 -0.00120
Lu13 0.00417 0.00072 -0.00137
Lu14 -0.00104 -0.00097 -0.00057
Lu15 0.00024 -0.00092 0.00000
Lu16 0.00032 0.00082 -0.00043
Lu17 0.00010 -0.00628 0.00226
Lu18 0.00172 0.00112 0.00008
Lu19 -0.00121 0.00203 -0.00279
Lu20 0.00030 -0.00036 0.00060
Lu21 0.00311 -0.00448 -0.00217
Lu22 0.01423 0.00211 0.01195
Lu23 0.00362 0.00638 0.00508
Lu24 0.01214 -0.00616 -0.00714
Au1 0.00793 0.00511 -0.01022
Au2 0.00308 0.00043 -0.00240
Au3 0.01772 -0.00562 0.01756
Au4 -0.00164 0.00018 -0.00104

Lu9 moved by -0.01500 0.00000 0.00000
Ge1 -0.00035 0.00099 -0.00020
Ge2 -0.00024 -0.00050 0.00045
Ge3 0.00044 -0.00029 -0.00024
Ge4 -0.00043 0.00005 0.00016
Lu1 0.00009 -0.00122 -0.00022
Lu2 -0.00042 -0.00648 -0.00135
Lu3 -0.00411 -0.00089 0.00053
Lu4 -0.00046 0.00088 -0.00019
Lu5 0.00020 0.00051 0.00050
Lu6 -0.00003 -0.00131 -0.00147
Lu7 -0.00038 -0.00022 0.00061
Lu8 0.00065 0.00012 -0.00100
Lu9 0.09115 0.00185 0.01008
Lu10 0.00090 -0.00054 -0.00045
Lu11 -0.00081 0.00044 0.00003
Lu12 -0.02220 -0.00115 0.00186
Lu13 -0.00293 0.00057 0.00203
Lu14 0.00082 0.00067 -0.00030
Lu15 -0.00001 0.00066 -0.00088
Lu16 -0.00157 0.00038 0.00103
Lu17 -0.00066 0.00618 -0.00290
Lu18 -0.00094 -0.00187 0.00013
Lu19 0.00063 -0.00188 0.00209
Lu20 0.00043 0.00114 -0.00040
Lu21 -0.00317 0.00533 0.00304
Lu22 -0.01383 -0.00352 -0.01016
Lu23 -0.00367 -0.00725 -0.00429
Lu24 -0.01180 0.00732 0.00812
Au1 -0.00823 -0.00710 0.01184
Au2 -0.00254 -0.00070 0.00003
Au3 -0.01818 0.00745 -0.01736
Au4 0.00166 0.00037 -0.00112

Lu9 moved by 0.00000 0.01500 0.00000
Ge1 -0.00014 0.00136 0.00002
Ge2 -0.00125 0.00043 0.00106
Ge3 0.00089 0.00036 0.00061
Ge4 -0.00022 0.00053 0.00047
Lu1 0.00201 -0.00064 -0.00046
Lu2 0.00266 0.01910 0.00216
Lu3 -0.00130 0.00067 -0.00140
Lu4 -0.00041 -0.00047 -0.00063
Lu5 0.00005 0.00017 -0.00008
Lu6 0.00072 0.00070 0.00013
Lu7 0.00011 0.00008 0.00003
Lu8 0.00391 -0.00119 0.00111
Lu9 -0.00182 -0.08607 0.01381
Lu10 0.00068 0.00008 0.00019
Lu11 -0.00045 0.00142 -0.00051
Lu12 -0.00106 -0.00352 0.00253
Lu13 0.00051 0.00236 0.00046
Lu14 -0.00019 -0.00010 -0.00079
Lu15 0.00004 0.00097 -0.00016
Lu16 -0.00039 0.00042 -0.00214
Lu17 -0.00963 0.02354 -0.00626
Lu18 0.00166 -0.00044 0.00106
Lu19 0.00048 0.00519 -0.00619
Lu20 0.00005 -0.00076 0.00084
Lu21 -0.00395 0.00739 0.00433
Lu22 0.00567 0.00118 0.00376
Lu23 0.00693 0.00886 0.00565
Lu24 -0.00539 0.00370 0.00178
Au1 0.00678 0.00997 -0.00762
Au2 0.00025 -0.00014 -0.00061
Au3 -0.00825 0.00569 -0.01229
Au4 0.00102 -0.00085 -0.00086

Lu9 moved by 0.00000 -0.01500 0.00000
Ge1 0.00016 -0.00106 -0.00046
Ge2 0.00123 -0.00196 0.00032
Ge3 -0.00087 -0.00067 -0.00103
Ge4 0.00022 0.00103 0.00090
Lu1 -0.00152 0.00049 -0.00017
Lu2 -0.00319 -0.01921 -0.00188
Lu3 0.00183 -0.00051 0.00083
Lu4 -0.00033 0.00129 0.00079
Lu5 -0.00008 -0.00017 0.00025
Lu6 -0.00070 0.00062 -0.00094
Lu7 -0.00014 -0.00006 0.00012
Lu8 -0.00386 -0.00017 -0.00186
Lu9 0.00310 0.08570 -0.01363
Lu10 -0.00088 0.00017 -0.00105
Lu11 0.00067 -0.00117 -0.00034
Lu12 -0.00005 0.00226 -0.00192
Lu13 0.00067 -0.00106 0.00023
Lu14 -0.00002 -0.00017 -0.00007
Lu15 0.00018 -0.00125 -0.00073
Lu16 -0.00083 0.00080 0.00271
Lu17 0.00947 -0.02441 0.00589
Lu18 -0.00090 -0.00039 -0.00088
Lu19 -0.00099 -0.00495 0.00546
Lu20 0.00069 0.00154 -0.00063
Lu21 0.00384 -0.00654 -0.00342
Lu22 -0.00566 -0.00273 -0.00243
Lu23 -0.00719 -0.00993 -0.00500
Lu24 0.00545 -0.00227 -0.00051
Au1 -0.00728 -0.01174 0.00921
Au2 -0.00014 -0.00043 -0.00161
Au3 0.00809 -0.00442 0.01317
Au4 -0.00100 0.00137 -0.00133

Lu10 moved by 0.00000 0.00000 0.01500
Ge1 0.00320 -0.00161 0.00005
Ge2 0.01190 -0.01226 0.00939
Ge3 -0.00093 -0.00165 0.00253
Ge4 -0.02171 -0.00670 0.02551
Lu1 -0.00151 0.00959 0.00432
Lu2 -0.00046 -0.00087 0.00046
Lu3 0.00000 -0.00065 -0.00114
Lu4 0.00212 -0.00034 0.00163
Lu5 0.00716 0.00192 0.00463
Lu6 0.00590 0.01155 0.01037
Lu7 -0.00709 -0.00112 0.00798
Lu8 -0.00349 0.00599 -0.00366
Lu9 0.00062 0.00000 0.00030
Lu10 0.00119 0.00951 -0.08742
Lu11 0.00041 -0.00001 -0.00244
Lu12 -0.00013 -0.00073 0.00053
Lu13 0.00045 0.00099 -0.00001
Lu14 -0.00049 -0.00003 0.00725
Lu15 0.00011 -0.00114 0.00389
Lu16 -0.00104 0.00034 0.00036
Lu17 -0.00119 0.00036 0.00109
Lu18 -0.00277 -0.00185 0.00223
Lu19 0.00041 -0.00033 0.00108
Lu20 0.00510 -0.00881 0.00769
Lu21 0.00102 0.00046 0.00117
Lu22 -0.00007 0.00042 0.00094
Lu23 -0.00029 -0.00403 0.00077
Lu24 0.00058 0.00055 -0.00048
Au1 0.00072 0.00069 0.00167
Au2 -0.00041 -0.00019 -0.00082
Au3 0.00043 0.00050 0.00060
Au4 0.00028 -0.00055 -0.00046

Lu10 moved by 0.00000 0.00000 -0.01500
Ge1 -0.00320 0.00194 -0.00045
Ge2 -0.01158 0.01041 -0.00794
Ge3 0.00090 0.00130 -0.00297
Ge4 0.02282 0.00860 -0.02486
Lu1 0.00199 -0.00972 -0.00494
Lu2 -0.00032 0.00005 -0.00030
Lu3 0.00054 0.00084 0.00056
Lu4 -0.00289 0.00111 -0.00147
Lu5 -0.00727 -0.00188 -0.00441
Lu6 -0.00568 -0.00997 -0.01102
Lu7 0.00690 0.00117 -0.00772
Lu8 0.00349 -0.00732 0.00290
Lu9 0.00059 -0.00125 0.00027
Lu10 -0.00242 -0.00965 0.08718
Lu11 -0.00013 0.00024 0.00156
Lu12 -0.00107 -0.00055 0.00006
Lu13 0.00073 0.00027 0.00063
Lu14 0.00017 -0.00051 -0.00808
Lu15 0.00013 0.00092 -0.00476
Lu16 -0.00016 0.00090 0.00026
Lu17 0.00070 -0.00049 -0.00169
Lu18 0.00350 0.00110 -0.00210
Lu19 -0.00095 0.00051 -0.00168
Lu20 -0.00451 0.00983 -0.00777
Lu21 -0.00103 0.00028 -0.00033
Lu22 0.00007 -0.00188 0.00035
Lu23 0.00030 0.00334 0.00006
Lu24 -0.00059 0.00092 0.00177
Au1 -0.00073 -0.00215 -0.00056
Au2 0.00041 -0.00036 -0.00135
Au3 -0.00043 0.00090 0.00054
Au4 -0.00030 0.00111 -0.00173

Lu10 moved by 0.01500 0.00000 0.00000
Ge1 0.00811 -0.00363 -0.00099
Ge2 0.01703 -0.01446 0.01254
Ge3 0.00072 0.00126 -0.00040
Ge4 0.01922 0.00450 -0.02095
Lu1 0.00187 -0.00751 -0.00301
Lu2 0.00003 -0.00181 0.00105
Lu3 0.00015 -0.00003 -0.00134
Lu4 0.00285 -0.00019 -0.00165
Lu5 0.01677 0.01067 0.01036
Lu6 0.00632 0.00999 0.00853
Lu7 0.01120 0.00082 -0.00908
Lu8 0.00455 -0.01000 -0.00402
Lu9 -0.00041 0.00015 0.00104
Lu10 -0.09475 0.01048 0.00152
Lu11 0.00591 0.00106 -0.00069
Lu12 0.00033 -0.00008 0.00126
Lu13 -0.00034 0.00071 -0.00003
Lu14 -0.00246 -0.00239 -0.00080
Lu15 0.00140 -0.00120 -0.00039
Lu16 -0.00047 0.00055 0.00058
Lu17 0.00021 -0.00216 -0.00087
Lu18 0.00171 -0.00012 -0.00059
Lu19 -0.00009 0.00043 -0.00070
Lu20 -0.00278 -0.00162 0.00394
Lu21 -0.00028 0.00109 0.00007
Lu22 -0.00014 -0.00127 0.00134
Lu23 0.00228 0.00166 0.00269
Lu24 -0.00072 0.00044 0.00059
Au1 0.00032 0.00147 0.00170
Au2 0.00047 0.00062 -0.00100
Au3 0.00037 0.00029 0.00062
Au4 0.00061 0.00028 -0.00133

Lu10 moved by -0.01500 0.00000 0.00000
Ge1 -0.00873 0.00426 0.00048
Ge2 -0.01649 0.01221 -0.01062
Ge3 -0.00069 -0.00154 -0.00002
Ge4 -0.01873 -0.00279 0.02152
Lu1 -0.00130 0.00730 0.00241
Lu2 -0.00073 0.00099 -0.00092
Lu3 0.00039 0.00020 0.00072
Lu4 -0.00354 0.00101 0.00176
Lu5 -0.01728 -0.01097 -0.01054
Lu6 -0.00624 -0.00854 -0.00919
Lu7 -0.01145 -0.00081 0.00957
Lu8 -0.00456 0.00856 0.00316
Lu9 0.00161 -0.00142 -0.00043
Lu10 0.09423 -0.00963 -0.00208
Lu11 -0.00528 -0.00082 -0.00016
Lu12 -0.00152 -0.00120 -0.00067
Lu13 0.00151 0.00054 0.00063
Lu14 0.00225 0.00206 -0.00014
Lu15 -0.00116 0.00095 -0.00041
Lu16 -0.00072 0.00069 0.00003
Lu17 -0.00083 0.00199 0.00028
Lu18 -0.00100 -0.00068 0.00076
Lu19 -0.00042 -0.00025 0.00011
Lu20 0.00362 0.00239 -0.00372
Lu21 0.00026 -0.00033 0.00076
Lu22 0.00015 -0.00019 -0.00007
Lu23 -0.00225 -0.00233 -0.00186
Lu24 0.00071 0.00101 0.00067
Au1 -0.00036 -0.00290 -0.00058
Au2 -0.00047 -0.00118 -0.00117
Au3 -0.00036 0.00115 0.00052
Au4 -0.00063 0.00025 -0.00084

Lu10 moved by 0.00000 0.01500 0.00000
Ge1 -0.00466 0.00417 0.00027
Ge2 -0.01293 0.00828 -0.00565
Ge3 0.00081 0.00132 -0.00089
Ge4 0.00804 0.00240 -0.00555
Lu1 -0.00072 0.01573 0.00389
Lu2 -0.00228 -0.00012 -0.00100
Lu3 -0.00021 -0.00374 -0.00307
Lu4 0.00011 -0.00023 -0.00052
Lu5 0.00983 0.00356 0.00263
Lu6 0.00456 0.00480 0.00481
Lu7 -0.00251 0.00221 0.00280
Lu8 -0.00808 0.01059 0.00671
Lu9 0.00127 -0.00067 0.00051
Lu10 0.00986 -0.08067 0.00883
Lu11 -0.00085 -0.00145 -0.00056
Lu12 -0.00030 0.00067 0.00093
Lu13 0.00142 0.00065 -0.00066
Lu14 0.00215 -0.00214 -0.00067
Lu15 -0.00097 0.00259 0.00065
Lu16 -0.00138 0.00175 -0.00091
Lu17 -0.00088 0.00011 -0.00045
Lu18 0.00601 0.01692 -0.00626
Lu19 0.00004 -0.00056 0.00044
Lu20 -0.00397 0.00846 -0.01195
Lu21 -0.00188 0.00278 -0.00121
Lu22 0.00011 -0.00036 0.00008
Lu23 -0.00469 -0.00114 0.00233
Lu24 0.00048 0.00090 0.00138
Au1 0.00247 0.00129 0.00358
Au2 0.00026 0.00047 -0.00063
Au3 0.00032 0.00135 0.00020
Au4 -0.00146 0.00009 -0.00006

Lu10 moved by 0.00000 -0.01500 0.00000
Ge1 0.00445 -0.00378 -0.00069
Ge2 0.01341 -0.00996 0.00738
Ge3 -0.00082 -0.00163 0.00045
Ge4 -0.00821 -0.00093 0.00712
Lu1 0.00099 -0.01539 -0.00423
Lu2 0.00162 -0.00070 0.00115
Lu3 0.00074 0.00397 0.00252
Lu4 -0.00079 0.00103 0.00070
Lu5 -0.00983 -0.00345 -0.00245
Lu6 -0.00455 -0.00351 -0.00552
Lu7 0.00264 -0.00218 -0.00273
Lu8 0.00829 -0.01228 -0.00778
Lu9 -0.00007 -0.00059 0.00008
Lu10 -0.01025 0.08145 -0.01033
Lu11 0.00103 0.00164 -0.00031
Lu12 -0.00091 -0.00192 -0.00033
Lu13 -0.00023 0.00058 0.00125
Lu14 -0.00230 0.00183 -0.00020
Lu15 0.00118 -0.00281 -0.00142
Lu16 0.00020 -0.00047 0.00150
Lu17 0.00036 -0.00027 -0.00015
Lu18 -0.00553 -0.01839 0.00663
Lu19 -0.00058 0.00072 -0.00103
Lu20 0.00466 -0.00774 0.01197
Lu21 0.00184 -0.00204 0.00205
Lu22 -0.00010 -0.00107 0.00120
Lu23 0.00482 0.00065 -0.00159
Lu24 -0.00047 0.00053 -0.00010
Au1 -0.00244 -0.00275 -0.00244
Au2 -0.00026 -0.00104 -0.00155
Au3 -0.00032 0.00005 0.00094
Au4 0.00143 0.00045 -0.00211

Lu21 moved by 0.01180 0.00000 0.00926
Ge1 0.00031 0.00057 -0.00028
Ge2 -0.00175 -0.00592 0.00532
Ge3 0.00235 -0.00014 -0.00129
Ge4 -0.00062 0.00192 0.00151
Lu1 -0.00066 0.00028 -0.00047
Lu2 0.00234 0.00289 -0.00098
Lu3 0.00174 -0.00228 -0.00329
Lu4 -0.00029 0.00047 0.00033
Lu5 0.00097 0.00022 0.00015
Lu6 0.00018 0.00065 0.00024
Lu7 0.00272 -0.00007 -0.00023
Lu8 0.00364 0.00290 0.00296
Lu9 0.00148 -0.00130 0.00134
Lu10 -0.00055 -0.00235 0.00084
Lu11 0.00012 0.00059 -0.00077
Lu12 0.00337 0.00474 0.00719
Lu13 0.00641 -0.00830 0.00316
Lu14 0.00307 0.00244 -0.00043
Lu15 0.00051 -0.00504 0.00003
Lu16 -0.00063 0.00290 -0.00065
Lu17 0.00040 0.00020 -0.00012
Lu18 0.01234 -0.00417 0.00830
Lu19 0.01722 0.00694 0.01040
Lu20 0.00056 0.00021 0.00022
Lu21 -0.05182 0.00743 -0.04414
Lu22 -0.00556 -0.00053 0.00025
Lu23 -0.00078 0.00092 0.00121
Lu24 0.00037 -0.00045 0.00109
Au1 0.00054 -0.00239 0.00036
Au2 0.00111 -0.00063 -0.00028
Au3 0.00066 -0.00300 0.00906
Au4 0.00023 0.00031 -0.00100

Lu21 moved by -0.01180 0.00000 -0.00926
Ge1 -0.00031 -0.00025 -0.00014
Ge2 0.00183 0.00436 -0.00385
Ge3 -0.00235 -0.00022 0.00086
Ge4 0.00064 -0.00039 -0.00013
Lu1 0.00116 -0.00043 -0.00014
Lu2 -0.00301 -0.00365 0.00110
Lu3 -0.00112 0.00238 0.00269
Lu4 -0.00045 0.00033 -0.00015
Lu5 -0.00098 -0.00025 0.00002
Lu6 -0.00019 0.00069 -0.00103
Lu7 -0.00275 0.00009 0.00040
Lu8 -0.00366 -0.00406 -0.00353
Lu9 -0.00025 0.00004 -0.00071
Lu10 0.00031 0.00259 -0.00170
Lu11 0.00013 -0.00033 -0.00009
Lu12 -0.00478 -0.00617 -0.00684
Lu13 -0.00511 0.00938 -0.00253
Lu14 -0.00331 -0.00262 -0.00041
Lu15 -0.00025 0.00485 -0.00088
Lu16 -0.00058 -0.00163 0.00124
Lu17 -0.00091 -0.00036 -0.00050
Lu18 -0.01210 0.00359 -0.00844
Lu19 -0.01707 -0.00670 -0.01054
Lu20 0.00019 0.00060 -0.00005
Lu21 0.05162 -0.00665 0.04426
Lu22 0.00557 -0.00091 0.00107
Lu23 0.00076 -0.00165 -0.00037
Lu24 -0.00037 0.00191 0.00020
Au1 -0.00053 0.00090 0.00077
Au2 -0.00117 0.00009 -0.00193
Au3 -0.00074 0.00423 -0.00752
Au4 -0.00024 0.00023 -0.00115

Lu21 moved by 0.00000 0.01500 0.00000
Ge1 0.00000 0.00000 -0.00030
Ge2 0.00000 0.02456 -0.01081
Ge3 0.00000 0.00200 -0.00039
Ge4 0.00000 0.00308 0.00212
Lu1 -0.00054 0.00003 0.00028
Lu2 0.00666 0.00202 -0.00279
Lu3 0.00256 0.00321 0.00033
Lu4 -0.00041 0.00056 0.00038
Lu5 0.00000 -0.00119 0.00037
Lu6 0.00000 0.00075 0.00068
Lu7 0.00000 -0.00031 -0.00057
Lu8 0.00000 0.00154 -0.00450
Lu9 -0.00421 0.00632 0.00244
Lu10 0.00057 0.00254 -0.00036
Lu11 -0.00057 0.00254 -0.00036
Lu12 0.00421 0.00632 0.00244
Lu13 -0.00607 0.00985 -0.00117
Lu14 -0.00222 -0.00090 0.00330
Lu15 0.00222 -0.00090 0.00330
Lu16 0.00607 0.00985 -0.00117
Lu17 0.00054 0.00003 0.00028
Lu18 -0.00666 0.00202 -0.00279
Lu19 -0.00256 0.00321 0.00033
Lu20 0.00041 0.00056 0.00038
Lu21 0.00000 -0.07194 0.01212
Lu22 0.00000 0.00003 0.00145
Lu23 0.00000 0.00275 -0.00167
Lu24 0.00000 0.00037 0.00054
Au1 0.00000 -0.00709 0.00053
Au2 0.00000 -0.00020 0.00007
Au3 0.00000 -0.00228 -0.00353
Au4 0.00000 0.00067 -0.00097

Lu21 moved by 0.00000 -0.01500 0.00000
Ge1 0.00000 0.00033 -0.00014
Ge2 0.00000 -0.02487 0.01157
Ge3 0.00000 -0.00238 -0.00002
Ge4 0.00000 -0.00157 -0.00074
Lu1 0.00104 -0.00018 -0.00087
Lu2 -0.00732 -0.00288 0.00291
Lu3 -0.00197 -0.00310 -0.00101
Lu4 -0.00036 0.00025 -0.00021
Lu5 0.00000 0.00119 -0.00017
Lu6 0.00000 0.00061 -0.00151
Lu7 0.00000 0.00030 0.00074
Lu8 0.00000 -0.00277 0.00372
Lu9 0.00560 -0.00761 -0.00204
Lu10 -0.00084 -0.00227 -0.00054
Lu11 0.00084 -0.00227 -0.00054
Lu12 -0.00560 -0.00761 -0.00204
Lu13 0.00756 -0.00894 0.00192
Lu14 0.00178 0.00089 -0.00407
Lu15 -0.00178 0.00089 -0.00407
Lu16 -0.00756 -0.00894 0.00192
Lu17 -0.00104 -0.00018 -0.00087
Lu18 0.00732 -0.00288 0.00291
Lu19 0.00197 -0.00310 -0.00101
Lu20 0.00036 0.00025 -0.00021
Lu21 0.00000 0.07184 -0.01069
Lu22 0.00000 -0.00154 -0.00016
Lu23 0.00000 -0.00349 0.00250
Lu24 0.00000 0.00108 0.00075
Au1 0.00000 0.00568 0.00061
Au2 0.00000 -0.00034 -0.00222
Au3 0.00000 0.00373 0.00476
Au4 0.00000 -0.00013 -0.00120

Lu22 moved by 0.01180 0.00000 0.00926
Ge1 0.00016 0.00024 -0.00057
Ge2 0.00029 -0.00088 0.00011
Ge3 0.00428 -0.00019 0.00119
Ge4 0.00006 0.00096 0.00107
Lu1 -0.00026 0.00056 0.00083
Lu2 0.00576 -0.00978 0.00318
Lu3 0.00795 0.00781 0.01253
Lu4 -0.00035 0.00178 -0.00118
Lu5 0.00033 0.00073 0.00082
Lu6 0.00064 0.00124 -0.00064
Lu7 -0.00005 -0.00008 0.00104
Lu8 0.00011 -0.00011 0.00069
Lu9 0.01816 0.00567 0.00944
Lu10 0.00021 -0.00012 -0.00030
Lu11 -0.00044 -0.00030 -0.00020
Lu12 0.00354 -0.00316 -0.00240
Lu13 0.00532 0.00416 -0.00021
Lu14 -0.00070 -0.00098 -0.00067
Lu15 -0.00043 -0.00022 -0.00160
Lu16 0.01376 -0.00447 0.00759
Lu17 -0.00021 -0.00341 -0.00015
Lu18 -0.00011 0.00155 -0.00308
Lu19 0.00049 -0.00126 0.00114
Lu20 0.00057 -0.00012 0.00003
Lu21 -0.00558 0.00085 -0.00002
Lu22 -0.05932 0.00934 -0.05132
Lu23 0.00037 -0.00030 0.00086
Lu24 0.00147 0.00387 -0.00204
Au1 0.00200 -0.00033 -0.00007
Au2 0.00085 -0.00542 0.02236
Au3 0.00125 0.00054 0.00144
Au4 -0.00015 -0.00818 0.00012

Lu22 moved by -0.01180 0.00000 -0.00926
Ge1 -0.00016 0.00006 0.00013
Ge2 -0.00029 -0.00066 0.00125
Ge3 -0.00426 -0.00017 -0.00160
Ge4 -0.00005 0.00059 0.00030
Lu1 0.00076 -0.00069 -0.00144
Lu2 -0.00662 0.00922 -0.00307
Lu3 -0.00718 -0.00738 -0.01281
Lu4 -0.00039 -0.00099 0.00135
Lu5 -0.00033 -0.00075 -0.00065
Lu6 -0.00065 0.00006 -0.00014
Lu7 0.00005 0.00010 -0.00088
Lu8 -0.00012 -0.00119 -0.00145
Lu9 -0.01756 -0.00707 -0.00931
Lu10 -0.00043 0.00040 -0.00056
Lu11 0.00066 0.00056 -0.00067
Lu12 -0.00488 0.00193 0.00290
Lu13 -0.00409 -0.00295 0.00081
Lu14 0.00047 0.00068 -0.00020
Lu15 0.00064 -0.00006 0.00072
Lu16 -0.01450 0.00548 -0.00674
Lu17 -0.00033 0.00331 -0.00047
Lu18 0.00079 -0.00237 0.00324
Lu19 -0.00099 0.00144 -0.00188
Lu20 0.00013 0.00093 0.00013
Lu21 0.00555 -0.00014 0.00080
Lu22 0.05930 -0.01120 0.05375
Lu23 -0.00038 -0.00043 -0.00003
Lu24 -0.00144 -0.00246 0.00331
Au1 -0.00201 -0.00109 0.00120
Au2 -0.00068 0.00523 -0.02550
Au3 -0.00116 0.00084 -0.00023
Au4 0.00013 0.00877 -0.00227

Lu22 moved by 0.00000 0.01500 0.00000
Ge1 0.00000 0.00093 0.00097
Ge2 0.00000 -0.00093 -0.00001
Ge3 0.00000 0.00395 -0.00204
Ge4 0.00000 0.00041 0.00038
Lu1 0.00026 -0.00076 -0.00036
Lu2 -0.00898 0.00982 -0.00605
Lu3 0.00890 0.00314 0.00821
Lu4 0.00147 0.00013 -0.00007
Lu5 0.00000 0.00168 0.00082
Lu6 0.00000 0.00205 -0.00126
Lu7 0.00000 -0.00034 0.00061
Lu8 0.00000 -0.00068 -0.00075
Lu9 0.00344 0.00134 0.00239
Lu10 -0.00066 0.00046 0.00072
Lu11 0.00066 0.00046 0.00072
Lu12 -0.00344 0.00134 0.00239
Lu13 0.00729 0.00360 -0.00263
Lu14 0.00019 0.00005 -0.00026
Lu15 -0.00019 0.00005 -0.00026
Lu16 -0.00729 0.00360 -0.00263
Lu17 -0.00026 -0.00076 -0.00036
Lu18 0.00898 0.00982 -0.00605
Lu19 -0.00890 0.00314 0.00821
Lu20 -0.00147 0.00013 -0.00007
Lu21 0.00000 0.00116 0.00073
Lu22 0.00000 -0.09037 0.01689
Lu23 0.00000 -0.00073 0.00233
Lu24 0.00000 0.00058 -0.00444
Au1 0.00000 0.00100 0.00055
Au2 0.00000 0.00202 -0.00862
Au3 0.00000 0.00016 0.00122
Au4 0.00000 0.04352 -0.01130

Lu22 moved by 0.00000 -0.01500 0.00000
Ge1 0.00000 -0.00064 -0.00143
Ge2 0.00000 -0.00060 0.00139
Ge3 0.00000 -0.00361 0.00164
Ge4 0.00000 0.00113 0.00099
Lu1 0.00031 0.00058 -0.00033
Lu2 0.00802 -0.01040 0.00601
Lu3 -0.00836 -0.00310 -0.00870
Lu4 -0.00227 0.00068 0.00026
Lu5 0.00000 -0.00169 -0.00060
Lu6 0.00000 -0.00071 0.00047
Lu7 0.00000 0.00040 -0.00049
Lu8 0.00000 -0.00065 -0.00003
Lu9 -0.00219 -0.00257 -0.00183
Lu10 0.00042 -0.00025 -0.00158
Lu11 -0.00042 -0.00025 -0.00158
Lu12 0.00219 -0.00257 -0.00183
Lu13 -0.00620 -0.00237 0.00329
Lu14 -0.00039 -0.00031 -0.00063
Lu15 0.00039 -0.00031 -0.00063
Lu16 0.00620 -0.00237 0.00329
Lu17 -0.00031 0.00058 -0.00033
Lu18 -0.00802 -0.01040 0.00601
Lu19 0.00836 -0.00310 -0.00870
Lu20 0.00227 0.00068 0.00026
Lu21 0.00000 -0.00041 0.00012
Lu22 0.00000 0.09078 -0.01640
Lu23 0.00000 -0.00002 -0.00149
Lu24 0.00000 0.00089 0.00582
Au1 0.00000 -0.00240 0.00058
Au2 0.00000 -0.00253 0.00636
Au3 0.00000 0.00123 -0.00010
Au4 0.00000 -0.04567 0.01017

Au1 moved by 0.01180 0.00000 0.00926
Ge1 0.00139 0.00007 -0.00019
Ge2 0.00018 -0.00073 0.00059
Ge3 0.00075 0.00014 -0.00050
Ge4 0.00065 0.00180 0.00048
Lu1 0.00583 -0.00037 0.00295
Lu2 -0.00060 -0.00084 -0.00021
Lu3 0.00057 -0.00028 0.00055
Lu4 -0.00075 0.00087 -0.00024
Lu5 -0.00016 0.00015 -0.00029
Lu6 -0.00172 -0.00460 -0.00081
Lu7 0.00038 0.00037 0.00056
Lu8 0.00012 -0.00149 -0.00030
Lu9 0.00012 -0.00029 0.00111
Lu10 0.00086 0.00392 0.00082
Lu11 -0.00032 0.00008 -0.00031
Lu12 0.01220 -0.01086 0.01292
Lu13 0.02625 0.01538 0.02917
Lu14 0.00021 -0.00014 -0.00009
Lu15 0.00037 0.00035 -0.00075
Lu16 0.00282 0.00202 -0.00039
Lu17 0.00074 -0.00008 0.00020
Lu18 0.00046 -0.00102 0.00039
Lu19 -0.00090 0.00016 -0.00022
Lu20 -0.00052 -0.00058 0.00007
Lu21 0.00052 0.00036 0.00020
Lu22 0.00200 -0.00074 0.00000
Lu23 0.00077 0.00210 0.00842
Lu24 0.00118 0.00032 0.00149
Au1 -0.05735 -0.00636 -0.05714
Au2 0.00100 -0.00072 -0.00140
Au3 -0.00366 0.00075 0.00436
Au4 0.00661 0.00026 -0.00145

Au1 moved by -0.01180 0.00000 -0.00926
Ge1 -0.00139 0.00025 -0.00026
Ge2 -0.00018 -0.00081 0.00079
Ge3 -0.00074 -0.00045 0.00008
Ge4 -0.00066 -0.00026 0.00091
Lu1 -0.00607 -0.00015 -0.00372
Lu2 -0.00014 0.00004 0.00039
Lu3 -0.00009 0.00043 -0.00117
Lu4 -0.00001 -0.00007 0.00039
Lu5 0.00016 -0.00016 0.00046
Lu6 0.00173 0.00606 0.00007
Lu7 -0.00037 -0.00036 -0.00040
Lu8 -0.00011 0.00018 -0.00050
Lu9 0.00102 -0.00095 -0.00055
Lu10 -0.00108 -0.00366 -0.00170
Lu11 0.00055 0.00022 -0.00055
Lu12 -0.01414 0.01060 -0.01297
Lu13 -0.02357 -0.01322 -0.02677
Lu14 -0.00043 -0.00010 -0.00079
Lu15 -0.00014 -0.00061 -0.00012
Lu16 -0.00387 -0.00083 0.00086
Lu17 -0.00100 -0.00026 -0.00090
Lu18 0.00028 0.00022 -0.00020
Lu19 0.00037 -0.00001 -0.00040
Lu20 0.00125 0.00137 0.00009
Lu21 -0.00055 0.00041 0.00062
Lu22 -0.00201 -0.00072 0.00127
Lu23 -0.00063 -0.00302 -0.00815
Lu24 -0.00123 0.00114 -0.00018
Au1 0.05697 0.00361 0.05804
Au2 -0.00101 0.00015 -0.00076
Au3 0.00365 0.00071 -0.00324
Au4 -0.00658 0.00025 -0.00066

Au1 moved by 0.00000 0.01500 0.00000
Ge1 0.00000 -0.00003 0.00028
Ge2 0.00000 0.00023 0.00079
Ge3 0.00000 -0.00003 0.00003
Ge4 0.00000 0.00023 -0.00266
Lu1 0.00414 0.00134 0.00030
Lu2 0.00057 -0.00054 0.00049
Lu3 0.00034 -0.00021 -0.00020
Lu4 0.00070 -0.00012 0.00167
Lu5 0.00000 -0.00023 -0.00017
Lu6 0.00000 0.05128 -0.00918
Lu7 0.00000 0.00022 -0.00005
Lu8 0.00000 -0.00005 0.00095
Lu9 0.00698 0.01042 -0.00588
Lu10 0.00209 0.00217 0.00098
Lu11 -0.00209 0.00217 0.00098
Lu12 -0.00698 0.01042 -0.00588
Lu13 0.00719 0.00563 0.01020
Lu14 0.00033 0.00052 -0.00025
Lu15 -0.00033 0.00052 -0.00025
Lu16 -0.00719 0.00563 0.01020
Lu17 -0.00414 0.00134 0.00030
Lu18 -0.00057 -0.00054 0.00049
Lu19 -0.00034 -0.00021 -0.00020
Lu20 -0.00070 -0.00012 0.00167
Lu21 0.00000 -0.00603 -0.00226
Lu22 0.00000 0.00098 0.00125
Lu23 0.00000 -0.00338 0.00613
Lu24 0.00000 0.00020 0.00091
Au1 0.00000 -0.08584 -0.00745
Au2 0.00000 0.00008 -0.00183
Au3 0.00000 0.00633 0.00057
Au4 0.00000 -0.00236 -0.00195

Au1 moved by 0.00000 -0.01500 0.00000
Ge1 0.00000 0.00037 -0.00069
Ge2 0.00000 -0.00181 0.00059
Ge3 0.00000 -0.00030 -0.00042
Ge4 0.00000 0.00131 0.00414
Lu1 -0.00380 -0.00156 -0.00101
Lu2 -0.00129 -0.00024 -0.00032
Lu3 0.00018 0.00038 -0.00038
Lu4 -0.00142 0.00091 -0.00152
Lu5 0.00000 0.00021 0.00033
Lu6 0.00000 -0.05317 0.00915
Lu7 0.00000 -0.00021 0.00022
Lu8 0.00000 -0.00124 -0.00171
Lu9 -0.00524 -0.01129 0.00606
Lu10 -0.00228 -0.00187 -0.00186
Lu11 0.00228 -0.00187 -0.00186
Lu12 0.00524 -0.01129 0.00606
Lu13 -0.00588 -0.00448 -0.00944
Lu14 -0.00053 -0.00078 -0.00065
Lu15 0.00053 -0.00078 -0.00065
Lu16 0.00588 -0.00448 -0.00944
Lu17 0.00380 -0.00156 -0.00101
Lu18 0.00129 -0.00024 -0.00032
Lu19 -0.00018 0.00038 -0.00038
Lu20 0.00142 0.00091 -0.00152
Lu21 0.00000 0.00673 0.00306
Lu22 0.00000 -0.00242 0.00002
Lu23 0.00000 0.00262 -0.00559
Lu24 0.00000 0.00126 0.00042
Au1 0.00000 0.08715 0.00866
Au2 0.00000 -0.00062 -0.00035
Au3 0.00000 -0.00490 0.00063
Au4 0.00000 0.00289 -0.00022

Au2 moved by 0.01180 0.00000 0.00926
Ge1 -0.00019 0.00067 -0.00030
Ge2 -0.00097 -0.00020 0.00067
Ge3 -0.00099 -0.00038 0.00475
Ge4 0.00010 0.00062 0.00087
Lu1 0.00063 -0.00199 0.00015
Lu2 0.00066 -0.00088 0.00033
Lu3 0.00294 -0.00133 -0.00214
Lu4 -0.00036 -0.00026 0.00057
Lu5 -0.00027 0.00081 0.00018
Lu6 -0.00034 0.00068 -0.00050
Lu7 -0.00023 0.00043 0.00044
Lu8 0.00347 -0.00069 -0.00082
Lu9 0.00199 -0.00020 0.00168
Lu10 0.00032 0.00061 -0.00060
Lu11 0.00042 0.00021 0.00004
Lu12 0.00264 -0.00060 0.00189
Lu13 -0.00068 -0.00031 -0.00090
Lu14 0.00022 0.00034 0.00018
Lu15 0.00076 -0.00191 -0.00027
Lu16 -0.00191 0.00128 0.00127
Lu17 -0.00026 0.00072 -0.00065
Lu18 0.01067 0.00802 0.00897
Lu19 0.02565 -0.01382 0.02669
Lu20 0.00037 0.00061 0.00009
Lu21 0.00116 0.00108 0.00126
Lu22 0.00066 -0.00548 0.02516
Lu23 0.00023 -0.00045 0.00050
Lu24 -0.00012 0.00732 0.00178
Au1 0.00100 -0.00119 0.00027
Au2 -0.05394 0.00518 -0.07160
Au3 0.00659 0.00122 0.00015
Au4 -0.00022 -0.00014 -0.00011

Au2 moved by -0.01180 0.00000 -0.00926
Ge1 0.00019 -0.00036 -0.00014
Ge2 0.00098 -0.00135 0.00069
Ge3 0.00101 0.00012 -0.00518
Ge4 -0.00011 0.00092 0.00052
Lu1 -0.00013 0.00185 -0.00076
Lu2 -0.00140 0.00015 -0.00009
Lu3 -0.00260 0.00140 0.00158
Lu4 -0.00040 0.00105 -0.00040
Lu5 0.00027 -0.00081 -0.00004
Lu6 0.00034 0.00066 -0.00030
Lu7 0.00023 -0.00040 -0.00024
Lu8 -0.00344 -0.00063 0.00006
Lu9 -0.00094 -0.00113 -0.00101
Lu10 -0.00052 -0.00035 -0.00028
Lu11 -0.00022 0.00005 -0.00093
Lu12 -0.00328 -0.00090 -0.00118
Lu13 0.00186 0.00157 0.00149
Lu14 -0.00045 -0.00066 -0.00106
Lu15 -0.00052 0.00163 -0.00059
Lu16 0.00074 -0.00002 -0.00066
Lu17 -0.00027 -0.00086 0.00003
Lu18 -0.00942 -0.00799 -0.00835
Lu19 -0.02775 0.01499 -0.02920
Lu20 0.00038 0.00020 0.00007
Lu21 -0.00112 -0.00033 -0.00039
Lu22 -0.00088 0.00377 -0.02271
Lu23 -0.00024 -0.00030 0.00035
Lu24 0.00015 -0.00593 -0.00061
Au1 -0.00100 -0.00027 0.00091
Au2 0.05492 -0.00687 0.06952
Au3 -0.00660 0.00015 0.00094
Au4 0.00022 0.00065 -0.00203

Au2 moved by 0.00000 0.01500 0.00000
Ge1 0.00000 0.00058 -0.00075
Ge2 0.00000 -0.00087 0.00158
Ge3 0.00000 0.00230 0.00093
Ge4 0.00000 0.00109 0.00044
Lu1 -0.00059 0.00132 -0.00101
Lu2 -0.00562 0.00951 0.00279
Lu3 0.00788 0.00708 -0.01112
Lu4 -0.00024 0.00022 0.00054
Lu5 0.00000 -0.00453 0.00035
Lu6 0.00000 0.00029 -0.00003
Lu7 0.00000 0.00062 0.00051
Lu8 0.00000 0.00059 -0.00077
Lu9 0.00112 -0.00049 0.00076
Lu10 0.00080 0.00089 -0.00035
Lu11 -0.00080 0.00089 -0.00035
Lu12 -0.00112 -0.00049 0.00076
Lu13 0.00069 -0.00048 -0.00063
Lu14 -0.00013 -0.00031 0.00038
Lu15 0.00013 -0.00031 0.00038
Lu16 -0.00069 -0.00048 -0.00063
Lu17 0.00059 0.00132 -0.00101
Lu18 0.00562 0.00951 0.00279
Lu19 -0.00788 0.00708 -0.01112
Lu20 0.00024 0.00022 0.00054
Lu21 0.00000 0.00046 -0.00018
Lu22 0.00000 0.00153 -0.00782
Lu23 0.00000 0.00003 0.00036
Lu24 0.00000 0.04401 0.01385
Au1 0.00000 -0.00037 -0.00013
Au2 0.00000 -0.08027 0.00883
Au3 0.00000 -0.00194 0.00056
Au4 0.00000 0.00099 -0.00046

Au2 moved by 0.00000 -0.01500 0.00000
Ge1 0.00000 -0.00030 0.00032
Ge2 0.00000 -0.00069 -0.00019
Ge3 0.00000 -0.00263 -0.00138
Ge4 0.00000 0.00044 0.00094
Lu1 0.00112 -0.00145 0.00038
Lu2 0.00435 -0.00978 -0.00231
Lu3 -0.00725 -0.00698 0.01034
Lu4 -0.00053 0.00057 -0.00036
Lu5 0.00000 0.00444 -0.00017
Lu6 0.00000 0.00106 -0.00077
Lu7 0.00000 -0.00058 -0.00032
Lu8 0.00000 -0.00192 0.00002
Lu9 0.00000 -0.00078 -0.00012
Lu10 -0.00099 -0.00062 -0.00052
Lu11 0.00099 -0.00062 -0.00052
Lu12 0.00000 -0.00078 -0.00012
Lu13 0.00049 0.00174 0.00126
Lu14 -0.00010 0.00004 -0.00127
Lu15 0.00010 0.00004 -0.00127
Lu16 -0.00049 0.00174 0.00126
Lu17 -0.00112 -0.00145 0.00038
Lu18 -0.00435 -0.00978 -0.00231
Lu19 0.00725 -0.00698 0.01034
Lu20 0.00053 0.00057 -0.00036
Lu21 0.00000 0.00032 0.00098
Lu22 0.00000 -0.00302 0.00941
Lu23 0.00000 -0.00077 0.00049
Lu24 0.00000 -0.04518 -0.01363
Au1 0.00000 -0.00108 0.00128
Au2 0.00000 0.08155 -0.01064
Au3 0.00000 0.00331 0.00058
Au4 0.00000 -0.00043 -0.00175
```

### The stretched cell

Its vectors, as rows in Å, are:

```
 0.0000   0.0000   7.2063
 9.1632   0.0000   0.0000
 0.0000  12.4834   0.0000
```

It returned this stress in GPa, positive in tension:

```
0.7380  0.0000  0.0000
0.0000  0.7389  0.0000
0.0000  0.0000  0.7438
```

So its pressure is -0.7397 GPa from the relaxed cell's -0.0005, at a volume +1.20% from it. The largest force left on an atom is 1.2 meV/Å. Its displaced cells returned these forces in eV/Å, with the shifts in Å:

```
at rest
Ge1 0.00000 0.00022 -0.00029
Ge2 0.00000 -0.00080 0.00087
Ge3 0.00000 -0.00022 -0.00029
Ge4 0.00000 0.00080 0.00087
Lu1 -0.00003 0.00010 -0.00026
Lu2 -0.00005 -0.00031 0.00011
Lu3 -0.00003 -0.00010 -0.00026
Lu4 -0.00005 0.00031 0.00011
Lu5 0.00000 -0.00001 0.00004
Lu6 0.00000 0.00066 -0.00077
Lu7 0.00000 0.00001 0.00004
Lu8 0.00000 -0.00066 -0.00077
Lu9 0.00086 -0.00084 0.00021
Lu10 -0.00019 0.00008 -0.00011
Lu11 0.00019 0.00008 -0.00011
Lu12 -0.00086 -0.00084 0.00021
Lu13 0.00086 0.00084 0.00021
Lu14 -0.00019 -0.00008 -0.00011
Lu15 0.00019 -0.00008 -0.00011
Lu16 -0.00086 0.00084 0.00021
Lu17 0.00003 0.00010 -0.00026
Lu18 0.00005 -0.00031 0.00011
Lu19 0.00003 -0.00010 -0.00026
Lu20 0.00005 0.00031 0.00011
Lu21 0.00000 0.00018 0.00008
Lu22 0.00000 -0.00068 0.00074
Lu23 0.00000 -0.00018 0.00008
Lu24 0.00000 0.00068 0.00074
Au1 0.00000 -0.00046 0.00062
Au2 0.00000 0.00010 -0.00121
Au3 0.00000 0.00046 0.00062
Au4 0.00000 -0.00010 -0.00121

Ge1 moved by 0.01179 0.00000 0.00927
Ge1 -0.07071 -0.00540 -0.07837
Ge2 -0.00021 -0.00084 0.00136
Ge3 0.00042 -0.00050 0.00010
Ge4 -0.00216 0.00118 0.00106
Lu1 0.02238 0.01669 0.01903
Lu2 -0.00055 -0.00052 -0.00062
Lu3 0.00036 -0.00030 -0.00017
Lu4 0.01945 -0.00532 0.02882
Lu5 -0.00095 0.00584 0.00324
Lu6 0.00379 0.00008 0.00056
Lu7 -0.00030 -0.00757 0.01816
Lu8 0.00022 -0.00073 -0.00043
Lu9 0.00111 -0.00082 0.00075
Lu10 0.00471 -0.00251 0.00239
Lu11 0.00589 0.00315 -0.00195
Lu12 -0.00053 -0.00054 -0.00008
Lu13 0.00060 -0.00034 -0.00021
Lu14 0.00035 -0.00033 0.00080
Lu15 0.00091 0.00106 0.00227
Lu16 -0.00124 0.00107 0.00128
Lu17 0.00564 -0.00515 -0.00439
Lu18 -0.00001 -0.00117 0.00048
Lu19 -0.00023 -0.00044 -0.00010
Lu20 0.00310 0.00224 0.00097
Lu21 0.00030 0.00014 0.00002
Lu22 0.00015 0.00005 0.00044
Lu23 0.00241 -0.00013 -0.00095
Lu24 0.00423 0.00195 0.00209
Au1 0.00132 -0.00017 0.00070
Au2 -0.00017 -0.00021 -0.00128
Au3 0.00076 0.00032 0.00033
Au4 -0.00105 -0.00080 0.00369

Ge1 moved by -0.01179 0.00000 -0.00927
Ge1 0.07075 0.00520 0.07772
Ge2 0.00021 -0.00078 0.00038
Ge3 -0.00042 0.00007 -0.00066
Ge4 0.00216 0.00041 0.00068
Lu1 -0.02133 -0.01539 -0.01848
Lu2 0.00044 -0.00013 0.00082
Lu3 -0.00042 0.00011 -0.00033
Lu4 -0.02089 0.00635 -0.03041
Lu5 0.00102 -0.00595 -0.00312
Lu6 -0.00379 0.00126 -0.00206
Lu7 0.00021 0.00724 -0.01760
Lu8 -0.00022 -0.00059 -0.00113
Lu9 0.00062 -0.00085 -0.00032
Lu10 -0.00468 0.00238 -0.00257
Lu11 -0.00580 -0.00319 0.00186
Lu12 -0.00121 -0.00115 0.00050
Lu13 0.00113 0.00201 0.00063
Lu14 -0.00076 0.00021 -0.00099
Lu15 -0.00053 -0.00121 -0.00250
Lu16 -0.00047 0.00059 -0.00085
Lu17 -0.00548 0.00533 0.00385
Lu18 0.00010 0.00052 -0.00028
Lu19 0.00028 0.00027 -0.00039
Lu20 -0.00303 -0.00163 -0.00062
Lu21 -0.00028 0.00022 0.00014
Lu22 -0.00016 -0.00142 0.00105
Lu23 -0.00239 -0.00025 0.00109
Lu24 -0.00424 -0.00052 -0.00060
Au1 -0.00128 -0.00073 0.00052
Au2 0.00018 0.00041 -0.00114
Au3 -0.00076 0.00061 0.00091
Au4 0.00103 0.00060 -0.00611

Ge1 moved by 0.00000 0.01500 0.00000
Ge1 0.00000 -0.08482 -0.00909
Ge2 0.00000 0.00013 0.00010
Ge3 0.00000 -0.00087 0.00016
Ge4 0.00000 0.00151 0.00101
Lu1 0.01365 0.01045 0.01112
Lu2 0.00107 0.00253 -0.00109
Lu3 0.00031 -0.00111 -0.00049
Lu4 -0.00271 0.00110 -0.00485
Lu5 0.00000 0.03000 0.01193
Lu6 0.00000 -0.00044 -0.00003
Lu7 0.00000 0.00905 -0.01416
Lu8 0.00000 -0.00138 -0.00059
Lu9 0.00007 0.00034 0.00019
Lu10 -0.00301 0.00362 -0.00156
Lu11 0.00301 0.00362 -0.00156
Lu12 -0.00007 0.00034 0.00019
Lu13 0.00080 0.00134 -0.00036
Lu14 -0.00156 0.00147 0.00144
Lu15 0.00156 0.00147 0.00144
Lu16 -0.00080 0.00134 -0.00036
Lu17 -0.01365 0.01045 0.01112
Lu18 -0.00107 0.00253 -0.00109
Lu19 -0.00031 -0.00111 -0.00049
Lu20 0.00271 0.00110 -0.00485
Lu21 0.00000 0.00001 0.00070
Lu22 0.00000 0.00021 0.00091
Lu23 0.00000 0.00189 -0.00019
Lu24 0.00000 0.00275 0.00121
Au1 0.00000 -0.00068 0.00046
Au2 0.00000 0.00033 -0.00043
Au3 0.00000 0.00061 0.00011
Au4 0.00000 0.00222 -0.00088

Ge1 moved by 0.00000 -0.01500 0.00000
Ge1 0.00000 0.08635 0.00805
Ge2 0.00000 -0.00172 0.00165
Ge3 0.00000 0.00046 -0.00077
Ge4 0.00000 0.00010 0.00072
Lu1 -0.01333 -0.01014 -0.01126
Lu2 -0.00122 -0.00319 0.00132
Lu3 -0.00034 0.00090 0.00000
Lu4 0.00267 -0.00046 0.00508
Lu5 0.00000 -0.03178 -0.01268
Lu6 0.00000 0.00176 -0.00150
Lu7 0.00000 -0.00912 0.01486
Lu8 0.00000 0.00004 -0.00096
Lu9 0.00163 -0.00200 0.00024
Lu10 0.00286 -0.00349 0.00138
Lu11 -0.00286 -0.00349 0.00138
Lu12 -0.00163 -0.00200 0.00024
Lu13 0.00092 0.00032 0.00077
Lu14 0.00118 -0.00163 -0.00162
Lu15 -0.00118 -0.00163 -0.00162
Lu16 -0.00092 0.00032 0.00077
Lu17 0.01333 -0.01014 -0.01126
Lu18 0.00122 -0.00319 0.00132
Lu19 0.00034 0.00090 0.00000
Lu20 -0.00267 -0.00046 0.00508
Lu21 0.00000 0.00035 -0.00055
Lu22 0.00000 -0.00158 0.00058
Lu23 0.00000 -0.00225 0.00036
Lu24 0.00000 -0.00079 0.00009
Au1 0.00000 -0.00020 0.00076
Au2 0.00000 -0.00012 -0.00198
Au3 0.00000 0.00031 0.00113
Au4 0.00000 -0.00244 -0.00156

Ge2 moved by 0.01179 0.00000 0.00927
Ge1 -0.00021 -0.00026 0.00021
Ge2 -0.06857 -0.00131 -0.08469
Ge3 -0.00215 -0.00031 -0.00008
Ge4 0.00110 0.00126 0.00517
Lu1 0.00054 -0.00070 -0.00094
Lu2 0.00468 -0.00193 -0.00036
Lu3 0.00042 0.00085 0.00117
Lu4 0.00016 0.00089 -0.00001
Lu5 0.00319 -0.00024 0.00063
Lu6 0.00439 -0.00030 0.00077
Lu7 0.00177 0.00041 -0.00051
Lu8 -0.00307 0.00699 0.02714
Lu9 0.00125 -0.00149 0.00068
Lu10 0.01859 -0.01300 0.01335
Lu11 0.00582 0.00599 -0.00351
Lu12 -0.00079 0.00034 0.00030
Lu13 0.00155 0.00114 -0.00004
Lu14 0.00157 -0.00230 -0.00146
Lu15 0.02648 0.00973 0.03152
Lu16 -0.00090 0.00077 0.00027
Lu17 -0.00022 0.00016 0.00037
Lu18 0.00492 0.00032 0.00122
Lu19 0.00104 -0.00190 0.00241
Lu20 0.00059 -0.00020 0.00096
Lu21 -0.00164 -0.00640 0.00447
Lu22 0.00024 -0.00114 0.00021
Lu23 -0.00060 -0.00109 0.00088
Lu24 0.00003 0.00091 0.00112
Au1 0.00017 -0.00040 0.00058
Au2 -0.00102 0.00058 -0.00124
Au3 0.00059 0.00259 0.00048
Au4 0.00008 0.00002 -0.00108

Ge2 moved by -0.01179 0.00000 -0.00927
Ge1 0.00020 0.00070 -0.00077
Ge2 0.06808 -0.00102 0.08661
Ge3 0.00217 -0.00013 -0.00045
Ge4 -0.00111 0.00030 -0.00340
Lu1 -0.00060 0.00089 0.00044
Lu2 -0.00454 0.00115 0.00045
Lu3 -0.00045 -0.00103 -0.00170
Lu4 -0.00024 -0.00025 0.00024
Lu5 -0.00323 0.00021 -0.00060
Lu6 -0.00437 0.00170 -0.00235
Lu7 -0.00179 -0.00040 0.00062
Lu8 0.00328 -0.00872 -0.02947
Lu9 0.00049 -0.00019 -0.00025
Lu10 -0.01992 0.01422 -0.01434
Lu11 -0.00548 -0.00579 0.00330
Lu12 -0.00092 -0.00200 0.00014
Lu13 0.00019 0.00054 0.00045
Lu14 -0.00188 0.00214 0.00101
Lu15 -0.02460 -0.00932 -0.02992
Lu16 -0.00083 0.00091 0.00013
Lu17 0.00027 0.00002 -0.00088
Lu18 -0.00527 -0.00121 -0.00103
Lu19 -0.00101 0.00171 -0.00290
Lu20 -0.00049 0.00080 -0.00074
Lu21 0.00156 0.00662 -0.00434
Lu22 -0.00024 -0.00024 0.00126
Lu23 0.00062 0.00071 -0.00070
Lu24 -0.00004 0.00046 0.00036
Au1 -0.00019 -0.00052 0.00065
Au2 0.00100 -0.00042 -0.00119
Au3 -0.00059 -0.00163 0.00072
Au4 -0.00009 -0.00022 -0.00135

Ge2 moved by 0.00000 0.01500 0.00000
Ge1 0.00000 0.00116 -0.00033
Ge2 0.00000 -0.07397 0.00079
Ge3 0.00000 0.00048 -0.00090
Ge4 0.00000 0.00349 0.00007
Lu1 -0.00116 0.00134 -0.00030
Lu2 -0.00206 0.00243 0.00080
Lu3 0.00149 0.00207 -0.00231
Lu4 -0.00001 0.00086 0.00024
Lu5 0.00000 0.00071 0.00028
Lu6 0.00000 -0.00107 -0.00011
Lu7 0.00000 0.00190 0.00080
Lu8 0.00000 0.00589 0.01533
Lu9 0.00059 0.00041 0.00144
Lu10 -0.01333 0.00924 -0.01111
Lu11 0.01333 0.00924 -0.01111
Lu12 -0.00059 0.00041 0.00144
Lu13 0.00025 0.00065 0.00099
Lu14 -0.00333 0.00147 0.00715
Lu15 0.00333 0.00147 0.00715
Lu16 -0.00025 0.00065 0.00099
Lu17 0.00116 0.00134 -0.00030
Lu18 0.00206 0.00243 0.00080
Lu19 -0.00149 0.00207 -0.00231
Lu20 0.00001 0.00086 0.00024
Lu21 0.00000 0.02246 -0.00743
Lu22 0.00000 -0.00084 0.00058
Lu23 0.00000 0.00207 -0.00173
Lu24 0.00000 0.00032 0.00039
Au1 0.00000 0.00037 0.00081
Au2 0.00000 -0.00008 -0.00028
Au3 0.00000 -0.00006 -0.00116
Au4 0.00000 0.00025 -0.00091

Ge2 moved by 0.00000 -0.01500 0.00000
Ge1 0.00000 -0.00070 -0.00023
Ge2 0.00000 0.07295 0.00123
Ge3 0.00000 -0.00092 0.00035
Ge4 0.00000 -0.00195 0.00163
Lu1 0.00105 -0.00111 -0.00020
Lu2 0.00216 -0.00309 -0.00064
Lu3 -0.00150 -0.00226 0.00181
Lu4 -0.00009 -0.00023 0.00004
Lu5 0.00000 -0.00072 -0.00021
Lu6 0.00000 0.00280 -0.00126
Lu7 0.00000 -0.00184 -0.00075
Lu8 0.00000 -0.00713 -0.01723
Lu9 0.00115 -0.00208 -0.00103
Lu10 0.01239 -0.00892 0.01051
Lu11 -0.01239 -0.00892 0.01051
Lu12 -0.00115 -0.00208 -0.00103
Lu13 0.00150 0.00102 -0.00055
Lu14 0.00291 -0.00165 -0.00737
Lu15 -0.00291 -0.00165 -0.00737
Lu16 -0.00150 0.00102 -0.00055
Lu17 -0.00105 -0.00111 -0.00020
Lu18 -0.00216 -0.00309 -0.00064
Lu19 0.00150 -0.00226 0.00181
Lu20 0.00009 -0.00023 0.00004
Lu21 0.00000 -0.02345 0.00839
Lu22 0.00000 -0.00053 0.00089
Lu23 0.00000 -0.00240 0.00184
Lu24 0.00000 0.00104 0.00108
Au1 0.00000 -0.00130 0.00039
Au2 0.00000 0.00027 -0.00214
Au3 0.00000 0.00094 0.00239
Au4 0.00000 -0.00043 -0.00152

Lu1 moved by 0.00000 0.00000 0.01500
Ge1 0.01430 0.01117 0.01143
Ge2 -0.00084 -0.00085 0.00082
Ge3 -0.00004 0.00002 -0.00010
Ge4 -0.00076 0.00285 0.00419
Lu1 0.00392 -0.00677 -0.08339
Lu2 -0.00037 -0.00103 0.00049
Lu3 0.00017 0.00007 0.00016
Lu4 0.00170 0.00061 0.00159
Lu5 0.00053 0.00021 0.00128
Lu6 0.00491 -0.00142 0.00147
Lu7 -0.00250 -0.00142 -0.00202
Lu8 0.00025 -0.00094 -0.00104
Lu9 0.00084 -0.00099 -0.00051
Lu10 -0.00276 0.00374 0.00433
Lu11 0.00070 -0.00003 0.00119
Lu12 -0.00338 -0.00647 -0.00018
Lu13 0.00006 0.00180 -0.00068
Lu14 -0.00118 0.00252 -0.00089
Lu15 0.00064 -0.00075 0.00119
Lu16 0.00158 0.00623 0.00509
Lu17 -0.00134 -0.00279 -0.00225
Lu18 0.00065 -0.00136 0.00045
Lu19 -0.00009 -0.00006 -0.00049
Lu20 -0.00031 -0.00639 0.01650
Lu21 -0.00025 0.00072 0.00007
Lu22 0.00063 -0.00070 0.00182
Lu23 -0.00745 -0.00056 0.00536
Lu24 0.00631 -0.00700 0.01128
Au1 0.00129 -0.00017 0.00349
Au2 0.00048 -0.00064 -0.00110
Au3 0.00058 0.00047 0.00133
Au4 -0.01830 0.00991 0.01914

Lu1 moved by 0.00000 0.00000 -0.01500
Ge1 -0.01480 -0.01121 -0.01223
Ge2 0.00084 -0.00075 0.00093
Ge3 0.00004 -0.00047 -0.00047
Ge4 0.00080 -0.00127 -0.00243
Lu1 -0.00275 0.00678 0.08180
Lu2 0.00028 0.00042 -0.00027
Lu3 -0.00023 -0.00027 -0.00069
Lu4 -0.00187 -0.00002 -0.00139
Lu5 -0.00054 -0.00028 -0.00120
Lu6 -0.00497 0.00277 -0.00298
Lu7 0.00253 0.00150 0.00205
Lu8 -0.00026 -0.00038 -0.00050
Lu9 0.00089 -0.00070 0.00092
Lu10 0.00238 -0.00353 -0.00456
Lu11 -0.00030 0.00016 -0.00142
Lu12 0.00163 0.00475 0.00067
Lu13 0.00165 -0.00016 0.00106
Lu14 0.00079 -0.00268 0.00068
Lu15 -0.00025 0.00060 -0.00140
Lu16 -0.00325 -0.00446 -0.00443
Lu17 0.00144 0.00302 0.00176
Lu18 -0.00055 0.00073 -0.00024
Lu19 0.00015 -0.00015 -0.00002
Lu20 0.00048 0.00668 -0.01566
Lu21 0.00023 -0.00035 0.00009
Lu22 -0.00064 -0.00064 -0.00037
Lu23 0.00770 0.00022 -0.00535
Lu24 -0.00647 0.00858 -0.00993
Au1 -0.00120 -0.00063 -0.00233
Au2 -0.00047 0.00084 -0.00130
Au3 -0.00055 0.00045 -0.00008
Au4 0.01730 -0.00955 -0.02070

Lu1 moved by 0.01500 0.00000 0.00000
Ge1 0.01720 0.01343 0.01261
Ge2 0.00020 -0.00190 0.00153
Ge3 0.00009 -0.00054 0.00023
Ge4 0.00090 -0.00067 0.00040
Lu1 -0.09562 -0.00439 0.00301
Lu2 -0.00036 -0.00063 0.00020
Lu3 0.00000 -0.00024 -0.00006
Lu4 0.00069 0.00135 0.00189
Lu5 0.00034 -0.00061 -0.00005
Lu6 0.01695 -0.01019 0.00520
Lu7 0.00328 0.00568 -0.00386
Lu8 0.00042 -0.00051 -0.00055
Lu9 0.00109 0.00085 -0.00060
Lu10 0.00157 -0.00049 -0.00167
Lu11 0.00064 0.00051 0.00085
Lu12 -0.00037 0.00795 -0.00208
Lu13 0.00485 0.00219 0.00104
Lu14 -0.00018 0.00052 -0.00041
Lu15 0.00038 0.00024 -0.00085
Lu16 -0.00174 0.00141 0.00252
Lu17 0.01461 0.00079 0.00107
Lu18 0.00040 -0.00145 0.00014
Lu19 -0.00016 0.00049 -0.00014
Lu20 -0.00049 0.00067 0.00047
Lu21 -0.00016 -0.00059 -0.00117
Lu22 -0.00028 -0.00054 0.00029
Lu23 0.01096 -0.00232 -0.01149
Lu24 0.00478 -0.00734 0.00512
Au1 0.00293 0.00276 0.00410
Au2 0.00022 -0.00073 -0.00092
Au3 -0.00017 0.00047 0.00143
Au4 0.01703 -0.00617 -0.01824

Lu1 moved by -0.01500 0.00000 0.00000
Ge1 -0.01768 -0.01356 -0.01374
Ge2 -0.00022 0.00030 0.00020
Ge3 -0.00008 0.00010 -0.00081
Ge4 -0.00096 0.00232 0.00136
Lu1 0.09587 0.00494 -0.00366
Lu2 0.00026 0.00004 0.00002
Lu3 -0.00005 0.00005 -0.00046
Lu4 -0.00082 -0.00082 -0.00171
Lu5 -0.00033 0.00059 0.00013
Lu6 -0.01643 0.01109 -0.00641
Lu7 -0.00333 -0.00578 0.00398
Lu8 -0.00044 -0.00081 -0.00097
Lu9 0.00067 -0.00254 0.00097
Lu10 -0.00201 0.00068 0.00146
Lu11 -0.00029 -0.00037 -0.00106
Lu12 -0.00141 -0.00964 0.00250
Lu13 -0.00314 -0.00045 -0.00058
Lu14 -0.00019 -0.00068 0.00020
Lu15 0.00000 -0.00040 0.00062
Lu16 -0.00005 0.00027 -0.00205
Lu17 -0.01512 -0.00066 -0.00171
Lu18 -0.00031 0.00082 0.00007
Lu19 0.00020 -0.00070 -0.00038
Lu20 0.00060 -0.00010 -0.00037
Lu21 0.00016 0.00094 0.00133
Lu22 0.00026 -0.00081 0.00115
Lu23 -0.01053 0.00195 0.01123
Lu24 -0.00478 0.00883 -0.00363
Au1 -0.00231 -0.00325 -0.00271
Au2 -0.00021 0.00092 -0.00150
Au3 0.00018 0.00043 -0.00019
Au4 -0.01753 0.00629 0.01674

Lu1 moved by 0.00000 0.01500 0.00000
Ge1 0.01338 0.01047 0.00827
Ge2 -0.00053 0.00040 0.00029
Ge3 -0.00010 -0.00123 0.00017
Ge4 -0.00176 0.00299 0.00159
Lu1 -0.00472 -0.08142 -0.00676
Lu2 -0.00017 -0.00031 0.00048
Lu3 0.00013 0.00129 -0.00042
Lu4 -0.00062 0.00061 0.00141
Lu5 0.00040 0.00262 0.00050
Lu6 -0.00955 0.00491 -0.00277
Lu7 0.00856 0.00835 -0.00440
Lu8 0.00004 -0.00003 -0.00101
Lu9 0.00204 -0.00140 -0.00069
Lu10 -0.00729 0.01397 0.00854
Lu11 0.00204 0.00027 0.00043
Lu12 0.00484 0.02116 -0.00688
Lu13 0.00003 0.00134 0.00037
Lu14 -0.00014 -0.00375 0.00061
Lu15 0.00062 -0.00060 0.00018
Lu16 0.00125 0.00597 0.00766
Lu17 -0.00066 -0.00216 -0.00317
Lu18 0.00023 0.00085 0.00042
Lu19 0.00062 -0.00002 -0.00030
Lu20 -0.00203 0.00140 -0.00608
Lu21 0.00013 0.00029 0.00052
Lu22 0.00257 -0.00156 -0.00132
Lu23 0.00559 0.00295 -0.00341
Lu24 -0.00505 0.00367 -0.00356
Au1 -0.00088 0.00075 0.00026
Au2 -0.00168 0.00149 -0.00219
Au3 0.00030 0.00027 0.00072
Au4 -0.00756 0.00645 0.01058

Lu1 moved by 0.00000 -0.01500 0.00000
Ge1 -0.01367 -0.01012 -0.00918
Ge2 0.00057 -0.00205 0.00147
Ge3 0.00009 0.00078 -0.00074
Ge4 0.00173 -0.00134 0.00018
Lu1 0.00462 0.08210 0.00678
Lu2 0.00006 -0.00031 -0.00025
Lu3 -0.00016 -0.00150 -0.00008
Lu4 0.00050 -0.00006 -0.00120
Lu5 -0.00037 -0.00262 -0.00042
Lu6 0.00967 -0.00358 0.00130
Lu7 -0.00881 -0.00870 0.00465
Lu8 -0.00005 -0.00128 -0.00050
Lu9 -0.00028 -0.00030 0.00112
Lu10 0.00709 -0.01432 -0.00910
Lu11 -0.00171 -0.00010 -0.00064
Lu12 -0.00629 -0.02222 0.00708
Lu13 0.00171 0.00034 0.00000
Lu14 -0.00025 0.00363 -0.00086
Lu15 -0.00021 0.00047 -0.00040
Lu16 -0.00297 -0.00426 -0.00713
Lu17 0.00078 0.00236 0.00264
Lu18 -0.00012 -0.00147 -0.00020
Lu19 -0.00057 -0.00020 -0.00021
Lu20 0.00209 -0.00076 0.00624
Lu21 -0.00014 0.00007 -0.00038
Lu22 -0.00254 0.00019 0.00282
Lu23 -0.00558 -0.00338 0.00357
Lu24 0.00501 -0.00234 0.00497
Au1 0.00106 -0.00160 0.00097
Au2 0.00166 -0.00132 -0.00025
Au3 -0.00031 0.00064 0.00053
Au4 0.00740 -0.00675 -0.01275

Lu2 moved by 0.00000 0.00000 0.01500
Ge1 -0.00070 -0.00098 -0.00056
Ge2 -0.00095 -0.00007 0.00143
Ge3 0.01883 0.00489 0.02477
Ge4 -0.00063 0.00071 0.00146
Lu1 0.00006 0.00047 0.00012
Lu2 -0.01139 -0.00827 -0.07573
Lu3 0.00180 -0.00140 0.00125
Lu4 0.00022 -0.00067 -0.00008
Lu5 -0.00030 -0.00227 0.00648
Lu6 0.00051 0.00034 -0.00069
Lu7 -0.00027 0.00289 0.00091
Lu8 0.00308 -0.00062 0.00357
Lu9 0.00222 0.00115 -0.00051
Lu10 0.00061 -0.00102 0.00026
Lu11 0.00077 -0.00594 0.00211
Lu12 -0.00084 0.00013 -0.00040
Lu13 0.00110 0.00166 0.00062
Lu14 -0.00189 0.00048 0.00141
Lu15 -0.00359 0.01105 0.00727
Lu16 -0.00138 0.00003 -0.00067
Lu17 -0.00001 0.00040 0.00009
Lu18 0.00161 -0.00088 -0.00064
Lu19 -0.00043 0.00592 0.01552
Lu20 -0.00079 -0.00071 -0.00095
Lu21 -0.00535 -0.00238 0.00601
Lu22 0.00354 -0.00629 0.00071
Lu23 0.00011 -0.00046 0.00037
Lu24 -0.00082 0.00104 -0.00018
Au1 -0.00034 -0.00002 0.00059
Au2 -0.00505 0.00223 0.00575
Au3 -0.00002 -0.00085 0.00051
Au4 0.00029 -0.00053 -0.00082

Lu2 moved by 0.00000 0.00000 -0.01500
Ge1 0.00070 0.00142 -0.00001
Ge2 0.00099 -0.00151 0.00027
Ge3 -0.01784 -0.00505 -0.02441
Ge4 0.00062 0.00090 0.00029
Lu1 -0.00012 -0.00026 -0.00064
Lu2 0.01037 0.00731 0.07575
Lu3 -0.00180 0.00121 -0.00173
Lu4 -0.00031 0.00129 0.00029
Lu5 0.00050 0.00247 -0.00663
Lu6 -0.00050 0.00098 -0.00085
Lu7 0.00030 -0.00284 -0.00083
Lu8 -0.00322 -0.00070 -0.00524
Lu9 -0.00046 -0.00270 0.00092
Lu10 -0.00099 0.00118 -0.00048
Lu11 -0.00045 0.00611 -0.00229
Lu12 -0.00090 -0.00179 0.00084
Lu13 0.00064 0.00008 -0.00020
Lu14 0.00148 -0.00064 -0.00158
Lu15 0.00388 -0.01103 -0.00725
Lu16 -0.00034 0.00165 0.00109
Lu17 0.00006 -0.00022 -0.00060
Lu18 -0.00159 0.00022 0.00083
Lu19 0.00041 -0.00640 -0.01663
Lu20 0.00088 0.00131 0.00116
Lu21 0.00526 0.00273 -0.00578
Lu22 -0.00355 0.00490 0.00070
Lu23 -0.00010 0.00008 -0.00021
Lu24 0.00081 0.00036 0.00167
Au1 0.00032 -0.00091 0.00065
Au2 0.00525 -0.00227 -0.00822
Au3 0.00003 0.00177 0.00073
Au4 -0.00029 0.00033 -0.00160

Lu2 moved by 0.01500 0.00000 0.00000
Ge1 -0.00035 0.00136 -0.00064
Ge2 0.00592 -0.00279 0.00052
Ge3 0.01497 0.00254 0.01390
Ge4 0.00047 0.00076 0.00060
Lu1 -0.00033 -0.00002 -0.00058
Lu2 -0.07043 0.01247 -0.01100
Lu3 0.00075 0.00046 0.00151
Lu4 0.00059 0.00057 0.00037
Lu5 0.00404 0.00326 -0.00338
Lu6 -0.00075 0.00054 -0.00115
Lu7 0.00136 0.00286 -0.00050
Lu8 0.00819 -0.00069 0.00713
Lu9 0.00098 0.00173 0.00152
Lu10 0.00020 -0.00160 -0.00016
Lu11 0.00151 -0.00548 0.00273
Lu12 0.00045 -0.00205 0.00037
Lu13 0.00088 0.00096 0.00042
Lu14 0.00298 -0.00064 0.00229
Lu15 -0.00276 -0.00424 -0.00469
Lu16 -0.00089 0.00050 0.00022
Lu17 0.00039 -0.00008 -0.00085
Lu18 0.01466 0.00017 -0.00148
Lu19 -0.00051 -0.00215 0.00016
Lu20 -0.00039 -0.00017 0.00094
Lu21 0.00829 0.00644 -0.00669
Lu22 0.00344 -0.00857 0.00554
Lu23 0.00020 -0.00018 0.00001
Lu24 0.00014 -0.00123 0.00065
Au1 -0.00009 0.00043 0.00036
Au2 0.00680 -0.00458 -0.00814
Au3 -0.00068 -0.00042 0.00113
Au4 -0.00006 -0.00015 -0.00113

Lu2 moved by -0.01500 0.00000 0.00000
Ge1 0.00035 -0.00093 0.00007
Ge2 -0.00642 0.00144 0.00130
Ge3 -0.01457 -0.00285 -0.01377
Ge4 -0.00048 0.00084 0.00115
Lu1 0.00029 0.00022 0.00007
Lu2 0.06981 -0.01279 0.01075
Lu3 -0.00076 -0.00066 -0.00206
Lu4 -0.00069 0.00004 -0.00016
Lu5 -0.00393 -0.00321 0.00339
Lu6 0.00074 0.00080 -0.00040
Lu7 -0.00133 -0.00279 0.00061
Lu8 -0.00843 -0.00064 -0.00893
Lu9 0.00076 -0.00335 -0.00111
Lu10 -0.00064 0.00178 -0.00007
Lu11 -0.00110 0.00562 -0.00301
Lu12 -0.00215 0.00043 0.00006
Lu13 0.00085 0.00074 0.00000
Lu14 -0.00341 0.00049 -0.00248
Lu15 0.00326 0.00403 0.00447
Lu16 -0.00084 0.00117 0.00018
Lu17 -0.00033 0.00026 0.00035
Lu18 -0.01395 -0.00079 0.00173
Lu19 0.00058 0.00197 -0.00063
Lu20 0.00048 0.00079 -0.00073
Lu21 -0.00859 -0.00627 0.00711
Lu22 -0.00342 0.00709 -0.00400
Lu23 -0.00020 -0.00019 0.00017
Lu24 -0.00015 0.00256 0.00082
Au1 0.00008 -0.00138 0.00088
Au2 -0.00651 0.00430 0.00544
Au3 0.00066 0.00133 0.00009
Au4 0.00005 -0.00005 -0.00128

Lu2 moved by 0.00000 0.01500 0.00000
Ge1 0.00042 0.00308 -0.00114
Ge2 -0.00151 0.00198 0.00025
Ge3 0.00486 0.00056 0.00282
Ge4 -0.00068 0.00136 0.00080
Lu1 -0.00037 0.00011 -0.00098
Lu2 0.01253 -0.07452 -0.00744
Lu3 -0.00111 0.00026 -0.00058
Lu4 -0.00031 0.00023 0.00110
Lu5 0.00282 0.00587 -0.00136
Lu6 -0.00008 0.00086 -0.00133
Lu7 -0.00577 0.00063 -0.00138
Lu8 -0.00368 0.00085 -0.00393
Lu9 0.00634 0.01614 0.00046
Lu10 -0.00152 0.00032 -0.00060
Lu11 0.00003 0.01634 -0.00146
Lu12 -0.00228 -0.00086 -0.00002
Lu13 0.00125 0.00014 0.00134
Lu14 0.00042 -0.00075 0.00069
Lu15 -0.00160 0.00748 0.00843
Lu16 -0.00161 -0.00023 -0.00131
Lu17 0.00116 0.00125 -0.00131
Lu18 -0.00048 -0.00316 -0.00045
Lu19 0.00044 0.00098 0.00626
Lu20 -0.00044 0.00084 0.00113
Lu21 0.00400 0.00254 -0.00013
Lu22 -0.00664 0.00880 -0.00450
Lu23 -0.00017 0.00004 0.00021
Lu24 -0.00113 0.00046 0.00017
Au1 0.00010 -0.00050 -0.00018
Au2 -0.00487 0.00910 0.00414
Au3 -0.00073 0.00005 0.00120
Au4 0.00061 -0.00023 -0.00090

Lu2 moved by 0.00000 -0.01500 0.00000
Ge1 -0.00040 -0.00263 0.00055
Ge2 0.00142 -0.00354 0.00151
Ge3 -0.00501 -0.00101 -0.00348
Ge4 0.00068 0.00026 0.00093
Lu1 0.00030 0.00010 0.00047
Lu2 -0.01273 0.07434 0.00813
Lu3 0.00106 -0.00042 0.00005
Lu4 0.00022 0.00040 -0.00086
Lu5 -0.00272 -0.00582 0.00134
Lu6 0.00010 0.00045 -0.00022
Lu7 0.00585 -0.00039 0.00152
Lu8 0.00376 -0.00219 0.00246
Lu9 -0.00485 -0.01846 -0.00014
Lu10 0.00110 -0.00018 0.00037
Lu11 0.00010 -0.01558 0.00104
Lu12 0.00057 -0.00080 0.00046
Lu13 0.00047 0.00156 -0.00094
Lu14 -0.00081 0.00057 -0.00087
Lu15 0.00193 -0.00763 -0.00845
Lu16 -0.00012 0.00189 0.00170
Lu17 -0.00110 -0.00107 0.00077
Lu18 0.00047 0.00255 0.00065
Lu19 -0.00034 -0.00118 -0.00681
Lu20 0.00053 -0.00022 -0.00089
Lu21 -0.00397 -0.00213 0.00028
Lu22 0.00685 -0.01045 0.00618
Lu23 0.00018 -0.00040 -0.00005
Lu24 0.00112 0.00091 0.00133
Au1 -0.00011 -0.00043 0.00142
Au2 0.00533 -0.00940 -0.00695
Au3 0.00072 0.00085 0.00003
Au4 -0.00061 0.00005 -0.00152

Lu5 moved by 0.01179 0.00000 0.00927
Ge1 -0.00101 0.00781 0.00286
Ge2 0.00324 -0.00065 0.00150
Ge3 -0.00021 0.00860 0.01740
Ge4 0.00178 0.00032 0.00031
Lu1 0.00018 0.00067 0.00094
Lu2 0.00097 0.00101 0.00384
Lu3 0.00015 -0.00410 -0.00349
Lu4 0.00064 0.00580 0.00040
Lu5 -0.05983 -0.01738 -0.04793
Lu6 0.00131 0.00067 -0.00115
Lu7 0.00168 -0.00421 0.00147
Lu8 -0.00546 -0.00098 0.00022
Lu9 0.00048 -0.00086 0.00012
Lu10 0.01808 0.00844 0.00805
Lu11 0.00639 -0.00530 -0.00238
Lu12 -0.00074 -0.00107 0.00023
Lu13 0.00085 0.00076 0.00049
Lu14 0.00263 0.00035 -0.00036
Lu15 0.01325 -0.00384 0.00893
Lu16 -0.00021 0.00095 0.00027
Lu17 0.00033 0.00008 0.00009
Lu18 0.00540 -0.00341 0.00458
Lu19 0.00502 0.00943 0.00047
Lu20 0.00145 -0.00334 0.00086
Lu21 0.00105 0.00035 0.00013
Lu22 0.00024 -0.00033 0.00137
Lu23 0.00276 0.00015 -0.00018
Lu24 -0.00002 0.00036 0.00160
Au1 -0.00016 -0.00065 0.00027
Au2 -0.00026 0.00020 -0.00111
Au3 0.00031 0.00053 0.00103
Au4 -0.00029 -0.00035 -0.00083

Lu5 moved by -0.01179 0.00000 -0.00927
Ge1 0.00096 -0.00739 -0.00350
Ge2 -0.00318 -0.00096 0.00027
Ge3 0.00029 -0.00934 -0.01836
Ge4 -0.00178 0.00127 0.00144
Lu1 -0.00023 -0.00051 -0.00144
Lu2 -0.00112 -0.00167 -0.00364
Lu3 -0.00020 0.00395 0.00298
Lu4 -0.00079 -0.00512 -0.00023
Lu5 0.05971 0.01749 0.04851
Lu6 -0.00131 0.00063 -0.00040
Lu7 -0.00163 0.00433 -0.00148
Lu8 0.00543 -0.00032 -0.00173
Lu9 0.00124 -0.00079 0.00030
Lu10 -0.01786 -0.00796 -0.00801
Lu11 -0.00603 0.00547 0.00217
Lu12 -0.00097 -0.00058 0.00019
Lu13 0.00088 0.00091 -0.00008
Lu14 -0.00311 -0.00049 0.00018
Lu15 -0.01341 0.00373 -0.00955
Lu16 -0.00151 0.00072 0.00016
Lu17 -0.00031 0.00011 -0.00059
Lu18 -0.00506 0.00261 -0.00416
Lu19 -0.00503 -0.00982 -0.00096
Lu20 -0.00135 0.00400 -0.00066
Lu21 -0.00107 0.00000 0.00001
Lu22 -0.00024 -0.00104 0.00011
Lu23 -0.00276 -0.00052 0.00033
Lu24 0.00001 0.00103 -0.00014
Au1 0.00016 -0.00025 0.00097
Au2 0.00026 -0.00003 -0.00130
Au3 -0.00030 0.00038 0.00018
Au4 0.00030 0.00015 -0.00159

Lu5 moved by 0.00000 0.01500 0.00000
Ge1 0.00000 0.03191 0.00958
Ge2 0.00000 -0.00007 0.00051
Ge3 0.00000 0.00882 0.01144
Ge4 0.00000 0.00267 0.00022
Lu1 -0.00060 0.00273 0.00000
Lu2 0.00311 0.00549 -0.00218
Lu3 -0.00561 0.00825 0.00115
Lu4 -0.00297 0.00094 -0.00281
Lu5 0.00000 -0.08186 -0.02831
Lu6 0.00000 -0.00101 0.00007
Lu7 0.00000 -0.00166 0.00695
Lu8 0.00000 -0.00142 -0.00125
Lu9 0.00037 -0.00058 0.00012
Lu10 0.00960 0.00336 0.00153
Lu11 -0.00960 0.00336 0.00153
Lu12 -0.00037 -0.00058 0.00012
Lu13 0.00063 0.00100 0.00021
Lu14 -0.00111 0.00219 0.00112
Lu15 0.00111 0.00219 0.00112
Lu16 -0.00063 0.00100 0.00021
Lu17 0.00060 0.00273 0.00000
Lu18 -0.00311 0.00549 -0.00218
Lu19 0.00561 0.00825 0.00115
Lu20 0.00297 0.00094 -0.00281
Lu21 0.00000 -0.00094 0.00044
Lu22 0.00000 0.00104 0.00185
Lu23 0.00000 -0.00052 0.00015
Lu24 0.00000 0.00024 0.00085
Au1 0.00000 -0.00068 0.00088
Au2 0.00000 -0.00432 0.00023
Au3 0.00000 0.00052 0.00001
Au4 0.00000 0.00054 -0.00192

Lu5 moved by 0.00000 -0.01500 0.00000
Ge1 0.00000 -0.02988 -0.00951
Ge2 0.00000 -0.00150 0.00124
Ge3 0.00000 -0.00934 -0.01252
Ge4 0.00000 -0.00107 0.00154
Lu1 0.00060 -0.00251 -0.00049
Lu2 -0.00336 -0.00619 0.00255
Lu3 0.00586 -0.00880 -0.00177
Lu4 0.00268 -0.00008 0.00292
Lu5 0.00000 0.08093 0.02812
Lu6 0.00000 0.00234 -0.00165
Lu7 0.00000 0.00163 -0.00685
Lu8 0.00000 0.00003 -0.00032
Lu9 0.00135 -0.00108 0.00031
Lu10 -0.00992 -0.00332 -0.00173
Lu11 0.00992 -0.00332 -0.00173
Lu12 -0.00135 -0.00108 0.00031
Lu13 0.00111 0.00067 0.00022
Lu14 0.00070 -0.00236 -0.00126
Lu15 -0.00070 -0.00236 -0.00126
Lu16 -0.00111 0.00067 0.00022
Lu17 -0.00060 -0.00251 -0.00049
Lu18 0.00336 -0.00619 0.00255
Lu19 -0.00586 -0.00880 -0.00177
Lu20 -0.00268 -0.00008 0.00292
Lu21 0.00000 0.00132 -0.00027
Lu22 0.00000 -0.00244 -0.00033
Lu23 0.00000 0.00015 0.00001
Lu24 0.00000 0.00121 0.00067
Au1 0.00000 -0.00021 0.00037
Au2 0.00000 0.00456 -0.00268
Au3 0.00000 0.00035 0.00121
Au4 0.00000 -0.00075 -0.00053

Lu6 moved by 0.01179 0.00000 0.00927
Ge1 0.00375 0.00066 0.00101
Ge2 0.00437 -0.00045 0.00244
Ge3 0.00022 -0.00034 0.00006
Ge4 -0.00331 -0.00941 0.02956
Lu1 0.01642 -0.00855 0.00493
Lu2 -0.00086 -0.00071 0.00057
Lu3 0.00045 0.00003 -0.00023
Lu4 0.01172 0.00530 0.00548
Lu5 0.00133 0.00052 -0.00034
Lu6 -0.06107 0.01556 -0.05523
Lu7 -0.00544 0.00033 0.00100
Lu8 -0.00010 -0.00075 0.00078
Lu9 0.00153 -0.00001 -0.00069
Lu10 0.00872 0.00553 0.00991
Lu11 0.00023 -0.00032 0.00224
Lu12 -0.00155 -0.00110 0.00030
Lu13 0.00081 -0.00329 0.00015
Lu14 0.00094 0.00178 -0.00449
Lu15 0.00571 -0.01038 0.00053
Lu16 -0.00170 0.00304 0.00158
Lu17 0.00952 0.00641 -0.00277
Lu18 -0.00030 -0.00057 -0.00023
Lu19 0.00023 0.00011 -0.00063
Lu20 0.00168 -0.00065 0.00037
Lu21 0.00017 0.00100 0.00079
Lu22 0.00066 -0.00119 0.00052
Lu23 0.00393 0.00264 0.00255
Lu24 0.00008 0.00095 0.00178
Au1 -0.00152 -0.00605 0.00027
Au2 -0.00026 0.00037 -0.00128
Au3 0.00007 -0.00046 0.00067
Au4 0.00359 0.00002 -0.00160

Lu6 moved by -0.01179 0.00000 -0.00927
Ge1 -0.00383 -0.00025 -0.00161
Ge2 -0.00439 -0.00115 -0.00068
Ge3 -0.00021 -0.00011 -0.00063
Ge4 0.00304 0.01073 -0.02705
Lu1 -0.01701 0.00908 -0.00559
Lu2 0.00078 0.00011 -0.00033
Lu3 -0.00049 -0.00022 -0.00030
Lu4 -0.01128 -0.00451 -0.00493
Lu5 -0.00129 -0.00054 0.00041
Lu6 0.06153 -0.01379 0.05328
Lu7 0.00546 -0.00025 -0.00095
Lu8 0.00009 -0.00057 -0.00233
Lu9 0.00023 -0.00167 0.00110
Lu10 -0.00949 -0.00569 -0.01052
Lu11 0.00024 0.00044 -0.00244
Lu12 -0.00017 -0.00060 0.00012
Lu13 0.00093 0.00488 0.00028
Lu14 -0.00127 -0.00187 0.00424
Lu15 -0.00525 0.00988 -0.00071
Lu16 -0.00004 -0.00137 -0.00114
Lu17 -0.00954 -0.00618 0.00224
Lu18 0.00040 -0.00002 0.00047
Lu19 -0.00019 -0.00027 0.00010
Lu20 -0.00146 0.00124 -0.00013
Lu21 -0.00016 -0.00061 -0.00061
Lu22 -0.00065 -0.00017 0.00095
Lu23 -0.00398 -0.00290 -0.00246
Lu24 -0.00009 0.00041 -0.00028
Au1 0.00150 0.00502 0.00086
Au2 0.00026 -0.00018 -0.00113
Au3 -0.00007 0.00138 0.00057
Au4 -0.00356 -0.00023 -0.00081

Lu6 moved by 0.00000 0.01500 0.00000
Ge1 0.00000 -0.00086 -0.00124
Ge2 0.00000 -0.00288 -0.00075
Ge3 0.00000 -0.00094 -0.00018
Ge4 0.00000 0.00735 -0.01168
Lu1 -0.01073 0.00438 -0.00237
Lu2 -0.00017 -0.00011 -0.00021
Lu3 -0.00016 0.00054 0.00001
Lu4 -0.00003 0.00181 0.00009
Lu5 0.00000 -0.00169 0.00007
Lu6 0.00000 -0.09675 0.02318
Lu7 0.00000 -0.00073 0.00055
Lu8 0.00000 0.00107 -0.00066
Lu9 0.00294 -0.00076 -0.00039
Lu10 0.00812 0.00414 0.00994
Lu11 -0.00812 0.00414 0.00994
Lu12 -0.00294 -0.00076 -0.00039
Lu13 0.00139 0.00015 0.00060
Lu14 0.00807 0.01047 -0.00620
Lu15 -0.00807 0.01047 -0.00620
Lu16 -0.00139 0.00015 0.00060
Lu17 0.01073 0.00438 -0.00237
Lu18 0.00017 -0.00011 -0.00021
Lu19 0.00016 0.00054 0.00001
Lu20 0.00003 0.00181 0.00009
Lu21 0.00000 0.00014 0.00012
Lu22 0.00000 0.00060 0.00176
Lu23 0.00000 0.00213 -0.00540
Lu24 0.00000 0.00071 -0.00007
Au1 0.00000 0.04851 -0.00841
Au2 0.00000 -0.00024 -0.00117
Au3 0.00000 0.00103 0.00213
Au4 0.00000 0.00125 -0.00123

Lu6 moved by 0.00000 -0.01500 0.00000
Ge1 0.00000 0.00135 0.00068
Ge2 0.00000 0.00100 0.00248
Ge3 0.00000 0.00048 -0.00039
Ge4 0.00000 -0.00566 0.01373
Lu1 0.01054 -0.00412 0.00182
Lu2 0.00009 -0.00051 0.00044
Lu3 0.00014 -0.00071 -0.00055
Lu4 -0.00008 -0.00123 0.00017
Lu5 0.00000 0.00166 0.00000
Lu6 0.00000 0.09541 -0.02430
Lu7 0.00000 0.00073 -0.00050
Lu8 0.00000 -0.00239 -0.00094
Lu9 -0.00112 -0.00090 0.00077
Lu10 -0.00864 -0.00394 -0.01022
Lu11 0.00864 -0.00394 -0.01022
Lu12 0.00112 -0.00090 0.00077
Lu13 0.00039 0.00152 -0.00011
Lu14 -0.00876 -0.01091 0.00618
Lu15 0.00876 -0.01091 0.00618
Lu16 -0.00039 0.00152 -0.00011
Lu17 -0.01054 -0.00412 0.00182
Lu18 -0.00009 -0.00051 0.00044
Lu19 -0.00014 -0.00071 -0.00055
Lu20 0.00008 -0.00123 0.00017
Lu21 0.00000 0.00024 0.00010
Lu22 0.00000 -0.00197 -0.00028
Lu23 0.00000 -0.00240 0.00547
Lu24 0.00000 0.00066 0.00154
Au1 0.00000 -0.04633 0.00871
Au2 0.00000 0.00044 -0.00123
Au3 0.00000 -0.00012 -0.00090
Au4 0.00000 -0.00147 -0.00117

Lu9 moved by 0.00000 0.00000 0.01500
Ge1 0.00053 0.00019 -0.00008
Ge2 0.00025 0.00042 0.00130
Ge3 -0.00093 0.00035 0.00023
Ge4 -0.00020 0.00004 0.00073
Lu1 -0.00082 -0.00080 -0.00097
Lu2 0.00127 -0.00001 -0.00061
Lu3 0.00076 -0.00028 -0.00111
Lu4 0.00016 -0.00082 0.00053
Lu5 -0.00008 -0.00011 -0.00002
Lu6 -0.00063 0.00009 -0.00141
Lu7 0.00014 0.00001 0.00031
Lu8 -0.00091 -0.00098 0.00030
Lu9 -0.00771 0.01216 -0.06920
Lu10 0.00055 0.00032 -0.00013
Lu11 -0.00077 0.00072 0.00007
Lu12 0.00065 0.00128 -0.00013
Lu13 -0.00079 0.00053 0.01723
Lu14 -0.00053 0.00080 -0.00043
Lu15 -0.00006 0.00119 -0.00006
Lu16 -0.00011 0.00322 -0.00043
Lu17 0.00231 -0.00684 -0.00071
Lu18 -0.00011 -0.00056 -0.00051
Lu19 -0.00222 -0.00743 0.00439
Lu20 0.00003 0.00182 -0.00077
Lu21 -0.00337 0.00175 0.00604
Lu22 0.00673 0.00112 0.00560
Lu23 0.00202 0.00102 0.00151
Lu24 -0.00439 0.00337 0.00598
Au1 -0.00725 -0.00603 0.01137
Au2 0.00034 0.00072 0.00095
Au3 0.01639 -0.00795 0.02115
Au4 -0.00125 0.00066 -0.00112

Lu9 moved by 0.00000 0.00000 -0.01500
Ge1 -0.00051 0.00024 -0.00048
Ge2 -0.00025 -0.00204 0.00043
Ge3 0.00096 -0.00078 -0.00081
Ge4 0.00020 0.00157 0.00102
Lu1 0.00075 0.00101 0.00046
Lu2 -0.00137 -0.00062 0.00082
Lu3 -0.00085 0.00010 0.00063
Lu4 -0.00026 0.00146 -0.00030
Lu5 0.00006 0.00007 0.00010
Lu6 0.00062 0.00126 -0.00011
Lu7 -0.00016 0.00000 -0.00023
Lu8 0.00090 -0.00028 -0.00179
Lu9 0.01066 -0.01409 0.07030
Lu10 -0.00093 -0.00017 -0.00010
Lu11 0.00117 -0.00058 -0.00029
Lu12 -0.00232 -0.00293 0.00055
Lu13 0.00262 0.00086 -0.01683
Lu14 0.00015 -0.00100 0.00022
Lu15 0.00045 -0.00137 -0.00015
Lu16 -0.00170 -0.00161 0.00086
Lu17 -0.00227 0.00712 0.00014
Lu18 0.00020 -0.00008 0.00073
Lu19 0.00235 0.00736 -0.00513
Lu20 0.00007 -0.00119 0.00100
Lu21 0.00328 -0.00122 -0.00576
Lu22 -0.00660 -0.00248 -0.00398
Lu23 -0.00203 -0.00137 -0.00131
Lu24 0.00440 -0.00200 -0.00453
Au1 0.00689 0.00471 -0.00997
Au2 -0.00035 -0.00050 -0.00336
Au3 -0.01740 0.00941 -0.02079
Au4 0.00126 -0.00088 -0.00133

Lu9 moved by 0.01500 0.00000 0.00000
Ge1 0.00038 -0.00055 -0.00036
Ge2 0.00027 -0.00110 0.00113
Ge3 -0.00042 -0.00017 -0.00019
Ge4 0.00041 0.00143 0.00146
Lu1 0.00018 0.00127 -0.00029
Lu2 0.00005 0.00531 0.00147
Lu3 0.00397 0.00078 -0.00105
Lu4 -0.00003 -0.00009 0.00035
Lu5 -0.00017 -0.00051 -0.00036
Lu6 -0.00003 0.00269 0.00032
Lu7 0.00039 0.00025 -0.00050
Lu8 -0.00058 -0.00115 -0.00014
Lu9 -0.08387 -0.00348 -0.00881
Lu10 -0.00113 0.00070 -0.00020
Lu11 0.00105 -0.00020 -0.00060
Lu12 0.01961 -0.00018 -0.00125
Lu13 0.00469 0.00085 -0.00147
Lu14 -0.00107 -0.00089 -0.00025
Lu15 0.00023 -0.00080 0.00032
Lu16 0.00012 0.00094 -0.00058
Lu17 0.00052 -0.00543 0.00224
Lu18 0.00137 0.00113 0.00010
Lu19 -0.00085 0.00201 -0.00271
Lu20 0.00002 -0.00045 0.00064
Lu21 0.00269 -0.00411 -0.00177
Lu22 0.01296 0.00171 0.01091
Lu23 0.00348 0.00611 0.00426
Lu24 0.01131 -0.00579 -0.00644
Au1 0.00745 0.00475 -0.00956
Au2 0.00189 0.00033 -0.00198
Au3 0.01654 -0.00495 0.01629
Au4 -0.00143 -0.00043 -0.00098

Lu9 moved by -0.01500 0.00000 0.00000
Ge1 -0.00036 0.00100 -0.00020
Ge2 -0.00029 -0.00054 0.00062
Ge3 0.00040 -0.00029 -0.00038
Ge4 -0.00041 0.00018 0.00030
Lu1 -0.00025 -0.00105 -0.00024
Lu2 -0.00018 -0.00588 -0.00121
Lu3 -0.00403 -0.00091 0.00053
Lu4 -0.00006 0.00069 -0.00012
Lu5 0.00017 0.00047 0.00044
Lu6 0.00002 -0.00137 -0.00186
Lu7 -0.00041 -0.00024 0.00057
Lu8 0.00055 -0.00014 -0.00138
Lu9 0.08629 0.00190 0.00954
Lu10 0.00074 -0.00054 -0.00002
Lu11 -0.00066 0.00037 0.00038
Lu12 -0.02220 -0.00151 0.00172
Lu13 -0.00291 0.00084 0.00194
Lu14 0.00068 0.00069 0.00003
Lu15 0.00017 0.00063 -0.00054
Lu16 -0.00192 0.00068 0.00101
Lu17 -0.00051 0.00569 -0.00278
Lu18 -0.00123 -0.00172 0.00016
Lu19 0.00083 -0.00221 0.00211
Lu20 0.00006 0.00105 -0.00040
Lu21 -0.00274 0.00458 0.00197
Lu22 -0.01259 -0.00305 -0.00897
Lu23 -0.00353 -0.00659 -0.00414
Lu24 -0.01097 0.00689 0.00762
Au1 -0.00775 -0.00622 0.01124
Au2 -0.00141 0.00012 -0.00060
Au3 -0.01697 0.00623 -0.01595
Au4 0.00144 0.00024 -0.00142

Lu9 moved by 0.00000 0.01500 0.00000
Ge1 -0.00017 0.00138 -0.00003
Ge2 -0.00117 0.00045 0.00130
Ge3 0.00091 0.00029 0.00047
Ge4 -0.00024 0.00063 0.00068
Lu1 0.00166 -0.00045 -0.00041
Lu2 0.00259 0.01731 0.00209
Lu3 -0.00133 0.00041 -0.00122
Lu4 -0.00015 -0.00039 -0.00068
Lu5 0.00012 0.00025 -0.00019
Lu6 0.00070 0.00073 -0.00030
Lu7 0.00011 0.00018 0.00000
Lu8 0.00403 -0.00136 0.00077
Lu9 -0.00179 -0.08029 0.01313
Lu10 0.00054 0.00007 0.00049
Lu11 -0.00032 0.00151 -0.00014
Lu12 -0.00149 -0.00337 0.00232
Lu13 0.00086 0.00274 0.00041
Lu14 -0.00032 -0.00001 -0.00040
Lu15 0.00008 0.00101 0.00019
Lu16 -0.00074 0.00040 -0.00222
Lu17 -0.00860 0.02146 -0.00575
Lu18 0.00130 -0.00037 0.00107
Lu19 0.00060 0.00506 -0.00566
Lu20 -0.00029 -0.00076 0.00094
Lu21 -0.00324 0.00639 0.00310
Lu22 0.00528 0.00109 0.00351
Lu23 0.00647 0.00856 0.00487
Lu24 -0.00485 0.00346 0.00154
Au1 0.00622 0.00963 -0.00698
Au2 -0.00019 0.00013 -0.00055
Au3 -0.00759 0.00492 -0.01133
Au4 0.00102 -0.00107 -0.00104

Lu9 moved by 0.00000 -0.01500 0.00000
Ge1 0.00019 -0.00096 -0.00055
Ge2 0.00115 -0.00204 0.00046
Ge3 -0.00089 -0.00073 -0.00104
Ge4 0.00024 0.00100 0.00105
Lu1 -0.00173 0.00065 -0.00012
Lu2 -0.00249 -0.01729 -0.00176
Lu3 0.00131 -0.00060 0.00074
Lu4 0.00007 0.00103 0.00090
Lu5 -0.00015 -0.00026 0.00027
Lu6 -0.00068 0.00059 -0.00124
Lu7 -0.00013 -0.00015 0.00006
Lu8 -0.00398 0.00001 -0.00227
Lu9 0.00359 0.07947 -0.01312
Lu10 -0.00092 0.00007 -0.00070
Lu11 0.00071 -0.00136 -0.00006
Lu12 -0.00016 0.00170 -0.00189
Lu13 0.00087 -0.00104 0.00009
Lu14 -0.00005 -0.00016 0.00019
Lu15 0.00030 -0.00120 -0.00043
Lu16 -0.00101 0.00124 0.00262
Lu17 0.00899 -0.02192 0.00547
Lu18 -0.00118 -0.00030 -0.00085
Lu19 -0.00054 -0.00518 0.00504
Lu20 0.00037 0.00137 -0.00068
Lu21 0.00315 -0.00592 -0.00286
Lu22 -0.00528 -0.00256 -0.00199
Lu23 -0.00672 -0.00924 -0.00490
Lu24 0.00491 -0.00210 -0.00007
Au1 -0.00669 -0.01089 0.00865
Au2 0.00030 0.00006 -0.00191
Au3 0.00745 -0.00416 0.01232
Au4 -0.00100 0.00084 -0.00139

Lu10 moved by 0.00000 0.00000 0.01500
Ge1 0.00279 -0.00124 0.00019
Ge2 0.01113 -0.01176 0.00935
Ge3 -0.00097 -0.00177 0.00236
Ge4 -0.01979 -0.00629 0.02435
Lu1 -0.00160 0.00893 0.00418
Lu2 -0.00011 -0.00081 0.00048
Lu3 -0.00032 -0.00082 -0.00103
Lu4 0.00232 -0.00048 0.00160
Lu5 0.00650 0.00164 0.00471
Lu6 0.00512 0.01087 0.00947
Lu7 -0.00614 -0.00116 0.00734
Lu8 -0.00317 0.00553 -0.00378
Lu9 0.00078 -0.00024 0.00018
Lu10 0.00086 0.00913 -0.08208
Lu11 0.00007 0.00019 -0.00216
Lu12 -0.00038 -0.00088 0.00039
Lu13 0.00072 0.00113 -0.00011
Lu14 -0.00047 0.00000 0.00587
Lu15 0.00019 -0.00099 0.00390
Lu16 -0.00130 0.00051 0.00027
Lu17 -0.00092 0.00065 0.00105
Lu18 -0.00283 -0.00154 0.00229
Lu19 0.00074 -0.00038 0.00104
Lu20 0.00456 -0.00803 0.00724
Lu21 0.00101 0.00017 0.00086
Lu22 -0.00010 0.00039 0.00104
Lu23 -0.00037 -0.00373 0.00057
Lu24 0.00059 0.00048 -0.00030
Au1 0.00081 0.00098 0.00170
Au2 -0.00035 0.00012 -0.00096
Au3 0.00032 0.00024 0.00060
Au4 0.00030 -0.00087 -0.00064

Lu10 moved by 0.00000 0.00000 -0.01500
Ge1 -0.00279 0.00170 -0.00074
Ge2 -0.01082 0.00985 -0.00753
Ge3 0.00093 0.00129 -0.00294
Ge4 0.02085 0.00824 -0.02333
Lu1 0.00153 -0.00870 -0.00471
Lu2 -0.00002 0.00016 -0.00026
Lu3 0.00029 0.00065 0.00054
Lu4 -0.00245 0.00108 -0.00140
Lu5 -0.00661 -0.00162 -0.00460
Lu6 -0.00490 -0.00930 -0.01084
Lu7 0.00596 0.00122 -0.00716
Lu8 0.00317 -0.00685 0.00227
Lu9 0.00096 -0.00143 0.00021
Lu10 -0.00222 -0.00935 0.08246
Lu11 0.00036 -0.00007 0.00193
Lu12 -0.00136 -0.00081 0.00003
Lu13 0.00100 0.00054 0.00055
Lu14 -0.00001 -0.00041 -0.00604
Lu15 0.00023 0.00086 -0.00413
Lu16 -0.00044 0.00114 0.00018
Lu17 0.00099 -0.00042 -0.00156
Lu18 0.00291 0.00096 -0.00211
Lu19 -0.00072 0.00021 -0.00154
Lu20 -0.00461 0.00886 -0.00727
Lu21 -0.00101 0.00019 -0.00070
Lu22 0.00010 -0.00177 0.00044
Lu23 0.00037 0.00342 -0.00043
Lu24 -0.00060 0.00090 0.00178
Au1 -0.00082 -0.00195 -0.00049
Au2 0.00035 0.00009 -0.00145
Au3 -0.00032 0.00066 0.00064
Au4 -0.00032 0.00068 -0.00180

Lu10 moved by 0.01500 0.00000 0.00000
Ge1 0.00643 -0.00258 -0.00125
Ge2 0.01610 -0.01400 0.01213
Ge3 0.00082 0.00116 -0.00041
Ge4 0.01757 0.00401 -0.01877
Lu1 0.00179 -0.00710 -0.00282
Lu2 0.00039 -0.00163 0.00090
Lu3 -0.00001 -0.00015 -0.00124
Lu4 0.00317 -0.00029 -0.00161
Lu5 0.01513 0.00961 0.00939
Lu6 0.00583 0.00909 0.00667
Lu7 0.01018 0.00092 -0.00827
Lu8 0.00418 -0.00912 -0.00435
Lu9 -0.00007 -0.00011 0.00095
Lu10 -0.08861 0.01017 0.00157
Lu11 0.00662 0.00105 0.00005
Lu12 -0.00001 -0.00033 0.00118
Lu13 -0.00002 0.00097 -0.00013
Lu14 -0.00216 -0.00257 -0.00036
Lu15 0.00150 -0.00126 -0.00005
Lu16 -0.00084 0.00072 0.00047
Lu17 0.00044 -0.00178 -0.00074
Lu18 0.00134 -0.00028 -0.00051
Lu19 0.00022 0.00032 -0.00069
Lu20 -0.00291 -0.00147 0.00386
Lu21 -0.00030 0.00075 -0.00019
Lu22 -0.00008 -0.00118 0.00137
Lu23 0.00222 0.00185 0.00245
Lu24 -0.00066 0.00044 0.00060
Au1 0.00037 0.00185 0.00166
Au2 0.00046 0.00095 -0.00107
Au3 0.00032 0.00010 0.00065
Au4 0.00059 -0.00010 -0.00144

Lu10 moved by -0.01500 0.00000 0.00000
Ge1 -0.00698 0.00329 0.00062
Ge2 -0.01558 0.01172 -0.00987
Ge3 -0.00080 -0.00158 -0.00015
Ge4 -0.01711 -0.00224 0.01975
Lu1 -0.00179 0.00727 0.00232
Lu2 -0.00044 0.00099 -0.00070
Lu3 -0.00001 -0.00003 0.00072
Lu4 -0.00322 0.00094 0.00177
Lu5 -0.01562 -0.00992 -0.00964
Lu6 -0.00575 -0.00767 -0.00807
Lu7 -0.01043 -0.00089 0.00865
Lu8 -0.00419 0.00770 0.00273
Lu9 0.00181 -0.00157 -0.00053
Lu10 0.08787 -0.00941 -0.00150
Lu11 -0.00581 -0.00092 -0.00024
Lu12 -0.00172 -0.00136 -0.00076
Lu13 0.00173 0.00070 0.00055
Lu14 0.00177 0.00234 0.00010
Lu15 -0.00110 0.00109 -0.00010
Lu16 -0.00090 0.00094 -0.00004
Lu17 -0.00049 0.00197 0.00026
Lu18 -0.00127 -0.00034 0.00072
Lu19 -0.00016 -0.00050 0.00020
Lu20 0.00311 0.00207 -0.00361
Lu21 0.00029 -0.00037 0.00035
Lu22 0.00010 -0.00019 0.00009
Lu23 -0.00219 -0.00214 -0.00231
Lu24 0.00066 0.00094 0.00085
Au1 -0.00040 -0.00278 -0.00043
Au2 -0.00046 -0.00075 -0.00134
Au3 -0.00031 0.00083 0.00059
Au4 -0.00061 -0.00012 -0.00097

Lu10 moved by 0.00000 0.01500 0.00000
Ge1 -0.00366 0.00382 0.00031
Ge2 -0.01217 0.00820 -0.00519
Ge3 0.00088 0.00133 -0.00099
Ge4 0.00739 0.00233 -0.00494
Lu1 -0.00073 0.01448 0.00350
Lu2 -0.00170 -0.00007 -0.00100
Lu3 -0.00061 -0.00375 -0.00282
Lu4 0.00055 -0.00035 -0.00044
Lu5 0.00863 0.00338 0.00232
Lu6 0.00382 0.00469 0.00351
Lu7 -0.00261 0.00230 0.00271
Lu8 -0.00750 0.00986 0.00582
Lu9 0.00148 -0.00084 0.00045
Lu10 0.00950 -0.07645 0.00883
Lu11 -0.00081 -0.00161 0.00002
Lu12 -0.00059 0.00060 0.00086
Lu13 0.00165 0.00090 -0.00069
Lu14 0.00229 -0.00168 -0.00032
Lu15 -0.00098 0.00250 0.00086
Lu16 -0.00157 0.00195 -0.00107
Lu17 -0.00042 0.00028 -0.00035
Lu18 0.00548 0.01533 -0.00582
Lu19 0.00033 -0.00063 0.00043
Lu20 -0.00411 0.00783 -0.01101
Lu21 -0.00191 0.00260 -0.00149
Lu22 0.00010 -0.00028 0.00008
Lu23 -0.00460 -0.00083 0.00193
Lu24 0.00033 0.00085 0.00148
Au1 0.00245 0.00163 0.00358
Au2 0.00017 0.00087 -0.00073
Au3 0.00031 0.00107 0.00032
Au4 -0.00138 -0.00032 -0.00014

Lu10 moved by 0.00000 -0.01500 0.00000
Ge1 0.00348 -0.00329 -0.00087
Ge2 0.01264 -0.00996 0.00728
Ge3 -0.00090 -0.00177 0.00042
Ge4 -0.00754 -0.00080 0.00686
Lu1 0.00044 -0.01381 -0.00377
Lu2 0.00168 -0.00057 0.00120
Lu3 0.00058 0.00363 0.00238
Lu4 -0.00058 0.00097 0.00068
Lu5 -0.00864 -0.00330 -0.00224
Lu6 -0.00380 -0.00340 -0.00495
Lu7 0.00274 -0.00225 -0.00272
Lu8 0.00770 -0.01153 -0.00761
Lu9 0.00025 -0.00083 -0.00004
Lu10 -0.01008 0.07708 -0.00965
Lu11 0.00116 0.00170 -0.00024
Lu12 -0.00115 -0.00226 -0.00044
Lu13 0.00008 0.00075 0.00111
Lu14 -0.00262 0.00147 0.00009
Lu15 0.00137 -0.00262 -0.00098
Lu16 -0.00015 -0.00026 0.00149
Lu17 0.00046 -0.00009 -0.00016
Lu18 -0.00563 -0.01659 0.00624
Lu19 -0.00031 0.00044 -0.00092
Lu20 0.00416 -0.00727 0.01108
Lu21 0.00188 -0.00224 0.00166
Lu22 -0.00009 -0.00107 0.00138
Lu23 0.00473 0.00072 -0.00188
Lu24 -0.00033 0.00051 -0.00001
Au1 -0.00242 -0.00259 -0.00234
Au2 -0.00017 -0.00069 -0.00169
Au3 -0.00030 -0.00017 0.00092
Au4 0.00136 0.00010 -0.00227

Lu21 moved by 0.01179 0.00000 0.00927
Ge1 0.00029 0.00061 -0.00035
Ge2 -0.00156 -0.00569 0.00532
Ge3 0.00240 -0.00007 -0.00131
Ge4 -0.00060 0.00190 0.00166
Lu1 -0.00093 0.00049 -0.00045
Lu2 0.00236 0.00271 -0.00044
Lu3 0.00145 -0.00235 -0.00289
Lu4 0.00006 0.00037 0.00038
Lu5 0.00106 0.00020 0.00010
Lu6 0.00016 0.00067 -0.00007
Lu7 0.00275 -0.00003 -0.00021
Lu8 0.00394 0.00277 0.00185
Lu9 0.00186 -0.00152 0.00126
Lu10 -0.00060 -0.00240 0.00116
Lu11 0.00014 0.00060 -0.00041
Lu12 0.00233 0.00344 0.00635
Lu13 0.00627 -0.00745 0.00269
Lu14 0.00300 0.00244 -0.00007
Lu15 0.00048 -0.00490 0.00051
Lu16 -0.00071 0.00300 -0.00051
Lu17 0.00067 0.00027 -0.00008
Lu18 0.01071 -0.00347 0.00778
Lu19 0.01581 0.00649 0.00923
Lu20 0.00025 0.00010 0.00020
Lu21 -0.04852 0.00782 -0.04231
Lu22 -0.00528 -0.00057 0.00043
Lu23 -0.00077 0.00110 0.00068
Lu24 0.00044 -0.00046 0.00122
Au1 0.00056 -0.00214 0.00040
Au2 0.00122 -0.00029 -0.00044
Au3 0.00062 -0.00358 0.00944
Au4 0.00013 -0.00006 -0.00112

Lu21 moved by -0.01179 0.00000 -0.00927
Ge1 -0.00029 -0.00016 -0.00022
Ge2 0.00163 0.00408 -0.00349
Ge3 -0.00240 -0.00041 0.00073
Ge4 0.00062 -0.00030 0.00008
Lu1 0.00087 -0.00028 -0.00006
Lu2 -0.00239 -0.00329 0.00062
Lu3 -0.00139 0.00211 0.00239
Lu4 -0.00016 0.00025 -0.00014
Lu5 -0.00106 -0.00024 -0.00002
Lu6 -0.00016 0.00066 -0.00147
Lu7 -0.00277 0.00006 0.00030
Lu8 -0.00396 -0.00395 -0.00317
Lu9 -0.00009 -0.00017 -0.00081
Lu10 0.00019 0.00254 -0.00138
Lu11 0.00027 -0.00043 0.00020
Lu12 -0.00426 -0.00527 -0.00616
Lu13 -0.00444 0.00896 -0.00223
Lu14 -0.00341 -0.00253 -0.00011
Lu15 -0.00005 0.00480 -0.00069
Lu16 -0.00103 -0.00132 0.00092
Lu17 -0.00062 -0.00007 -0.00044
Lu18 -0.01109 0.00305 -0.00785
Lu19 -0.01513 -0.00661 -0.00930
Lu20 -0.00016 0.00054 0.00002
Lu21 0.04834 -0.00741 0.04177
Lu22 0.00529 -0.00079 0.00108
Lu23 0.00076 -0.00144 -0.00053
Lu24 -0.00044 0.00184 0.00026
Au1 -0.00055 0.00117 0.00082
Au2 -0.00128 0.00050 -0.00202
Au3 -0.00070 0.00430 -0.00780
Au4 -0.00014 -0.00015 -0.00128

Lu21 moved by 0.00000 0.01500 0.00000
Ge1 0.00000 0.00006 -0.00036
Ge2 0.00000 0.02274 -0.00995
Ge3 0.00000 0.00182 -0.00038
Ge4 0.00000 0.00303 0.00233
Lu1 -0.00080 0.00021 0.00028
Lu2 0.00634 0.00200 -0.00247
Lu3 0.00215 0.00304 0.00010
Lu4 -0.00006 0.00054 0.00038
Lu5 0.00000 -0.00114 0.00033
Lu6 0.00000 0.00063 0.00052
Lu7 0.00000 -0.00034 -0.00051
Lu8 0.00000 0.00165 -0.00524
Lu9 -0.00338 0.00530 0.00161
Lu10 0.00034 0.00250 -0.00013
Lu11 -0.00034 0.00250 -0.00013
Lu12 0.00338 0.00530 0.00161
Lu13 -0.00534 0.00957 -0.00091
Lu14 -0.00229 -0.00073 0.00352
Lu15 0.00229 -0.00073 0.00352
Lu16 0.00534 0.00957 -0.00091
Lu17 0.00080 0.00021 0.00028
Lu18 -0.00634 0.00200 -0.00247
Lu19 -0.00215 0.00304 0.00010
Lu20 0.00006 0.00054 0.00038
Lu21 0.00000 -0.06807 0.01266
Lu22 0.00000 0.00008 0.00148
Lu23 0.00000 0.00291 -0.00198
Lu24 0.00000 0.00042 0.00068
Au1 0.00000 -0.00668 0.00052
Au2 0.00000 0.00022 -0.00003
Au3 0.00000 -0.00239 -0.00369
Au4 0.00000 0.00022 -0.00113

Lu21 moved by 0.00000 -0.01500 0.00000
Ge1 0.00000 0.00041 -0.00022
Ge2 0.00000 -0.02317 0.01112
Ge3 0.00000 -0.00232 -0.00019
Ge4 0.00000 -0.00144 -0.00059
Lu1 0.00073 0.00000 -0.00078
Lu2 -0.00636 -0.00267 0.00264
Lu3 -0.00212 -0.00328 -0.00067
Lu4 -0.00005 0.00010 -0.00016
Lu5 0.00000 0.00113 -0.00022
Lu6 0.00000 0.00072 -0.00208
Lu7 0.00000 0.00033 0.00058
Lu8 0.00000 -0.00288 0.00372
Lu9 0.00530 -0.00701 -0.00136
Lu10 -0.00079 -0.00234 -0.00011
Lu11 0.00079 -0.00234 -0.00011
Lu12 -0.00530 -0.00701 -0.00136
Lu13 0.00736 -0.00823 0.00148
Lu14 0.00169 0.00082 -0.00363
Lu15 -0.00169 0.00082 -0.00363
Lu16 -0.00736 -0.00823 0.00148
Lu17 -0.00073 0.00000 -0.00078
Lu18 0.00636 -0.00267 0.00264
Lu19 0.00212 -0.00328 -0.00067
Lu20 0.00005 0.00010 -0.00016
Lu21 0.00000 0.06760 -0.01199
Lu22 0.00000 -0.00150 0.00001
Lu23 0.00000 -0.00327 0.00213
Lu24 0.00000 0.00096 0.00081
Au1 0.00000 0.00579 0.00073
Au2 0.00000 -0.00001 -0.00238
Au3 0.00000 0.00334 0.00504
Au4 0.00000 -0.00043 -0.00129

Lu22 moved by 0.01179 0.00000 0.00927
Ge1 0.00015 0.00032 -0.00060
Ge2 0.00024 -0.00090 0.00035
Ge3 0.00424 -0.00058 0.00107
Ge4 0.00003 0.00102 0.00125
Lu1 -0.00050 0.00084 0.00092
Lu2 0.00554 -0.00880 0.00287
Lu3 0.00655 0.00662 0.01148
Lu4 0.00001 0.00155 -0.00110
Lu5 0.00024 0.00066 0.00067
Lu6 0.00065 0.00127 -0.00098
Lu7 -0.00001 -0.00004 0.00090
Lu8 0.00008 -0.00015 0.00028
Lu9 0.01677 0.00495 0.00819
Lu10 0.00013 -0.00024 0.00000
Lu11 -0.00027 -0.00040 0.00016
Lu12 0.00296 -0.00328 -0.00212
Lu13 0.00529 0.00415 0.00000
Lu14 -0.00079 -0.00082 -0.00028
Lu15 -0.00025 -0.00029 -0.00122
Lu16 0.01246 -0.00361 0.00704
Lu17 0.00007 -0.00316 -0.00009
Lu18 -0.00023 0.00168 -0.00267
Lu19 0.00108 -0.00141 0.00122
Lu20 0.00020 -0.00021 0.00017
Lu21 -0.00530 0.00063 -0.00027
Lu22 -0.05552 0.00934 -0.04823
Lu23 0.00044 -0.00014 0.00055
Lu24 0.00151 0.00369 -0.00218
Au1 0.00192 -0.00011 0.00001
Au2 0.00078 -0.00492 0.02121
Au3 0.00142 0.00019 0.00147
Au4 0.00010 -0.00787 -0.00008

Lu22 moved by -0.01179 0.00000 -0.00927
Ge1 -0.00015 0.00011 0.00001
Ge2 -0.00024 -0.00071 0.00139
Ge3 -0.00423 0.00011 -0.00162
Ge4 -0.00003 0.00060 0.00049
Lu1 0.00045 -0.00062 -0.00144
Lu2 -0.00576 0.00841 -0.00271
Lu3 -0.00637 -0.00656 -0.01167
Lu4 -0.00011 -0.00094 0.00132
Lu5 -0.00024 -0.00069 -0.00058
Lu6 -0.00066 0.00002 -0.00054
Lu7 0.00001 0.00007 -0.00084
Lu8 -0.00008 -0.00115 -0.00178
Lu9 -0.01560 -0.00676 -0.00822
Lu10 -0.00052 0.00042 -0.00021
Lu11 0.00066 0.00055 -0.00037
Lu12 -0.00483 0.00163 0.00244
Lu13 -0.00353 -0.00253 0.00042
Lu14 0.00040 0.00062 0.00007
Lu15 0.00063 0.00011 0.00100
Lu16 -0.01374 0.00506 -0.00637
Lu17 -0.00004 0.00342 -0.00044
Lu18 0.00028 -0.00232 0.00289
Lu19 -0.00102 0.00123 -0.00185
Lu20 -0.00014 0.00084 0.00003
Lu21 0.00527 -0.00029 0.00038
Lu22 0.05548 -0.01112 0.05078
Lu23 -0.00044 -0.00022 -0.00040
Lu24 -0.00148 -0.00235 0.00364
Au1 -0.00192 -0.00080 0.00122
Au2 -0.00061 0.00549 -0.02455
Au3 -0.00133 0.00069 -0.00017
Au4 -0.00012 0.00768 -0.00231

Lu22 moved by 0.00000 0.01500 0.00000
Ge1 0.00000 0.00110 0.00089
Ge2 0.00000 -0.00095 0.00015
Ge3 0.00000 0.00182 -0.00227
Ge4 0.00000 0.00044 0.00051
Lu1 0.00014 -0.00079 -0.00033
Lu2 -0.00798 0.00942 -0.00558
Lu3 0.00807 0.00285 0.00759
Lu4 0.00182 0.00009 -0.00021
Lu5 0.00000 0.00173 0.00064
Lu6 0.00000 0.00195 -0.00159
Lu7 0.00000 -0.00045 0.00056
Lu8 0.00000 -0.00063 -0.00120
Lu9 0.00327 0.00100 0.00199
Lu10 -0.00070 0.00045 0.00098
Lu11 0.00070 0.00045 0.00098
Lu12 -0.00327 0.00100 0.00199
Lu13 0.00716 0.00360 -0.00245
Lu14 0.00006 0.00009 0.00009
Lu15 -0.00006 0.00009 0.00009
Lu16 -0.00716 0.00360 -0.00245
Lu17 -0.00014 -0.00079 -0.00033
Lu18 0.00798 0.00942 -0.00558
Lu19 -0.00807 0.00285 0.00759
Lu20 -0.00182 0.00009 -0.00021
Lu21 0.00000 0.00098 0.00027
Lu22 0.00000 -0.08195 0.01694
Lu23 0.00000 -0.00045 0.00194
Lu24 0.00000 0.00044 -0.00410
Au1 0.00000 0.00129 0.00055
Au2 0.00000 0.00237 -0.00855
Au3 0.00000 -0.00007 0.00141
Au4 0.00000 0.03893 -0.01027

Lu22 moved by 0.00000 -0.01500 0.00000
Ge1 0.00000 -0.00069 -0.00149
Ge2 0.00000 -0.00064 0.00160
Ge3 0.00000 -0.00172 0.00171
Ge4 0.00000 0.00116 0.00123
Lu1 -0.00014 0.00096 -0.00027
Lu2 0.00767 -0.00982 0.00561
Lu3 -0.00809 -0.00315 -0.00799
Lu4 -0.00197 0.00054 0.00046
Lu5 0.00000 -0.00175 -0.00052
Lu6 0.00000 -0.00062 0.00007
Lu7 0.00000 0.00052 -0.00052
Lu8 0.00000 -0.00068 -0.00032
Lu9 -0.00149 -0.00265 -0.00160
Lu10 0.00029 -0.00034 -0.00118
Lu11 -0.00029 -0.00034 -0.00118
Lu12 0.00149 -0.00265 -0.00160
Lu13 -0.00552 -0.00196 0.00293
Lu14 -0.00043 -0.00026 -0.00033
Lu15 0.00043 -0.00026 -0.00033
Lu16 0.00552 -0.00196 0.00293
Lu17 0.00014 0.00096 -0.00027
Lu18 -0.00767 -0.00982 0.00561
Lu19 0.00809 -0.00315 -0.00799
Lu20 0.00197 0.00054 0.00046
Lu21 0.00000 -0.00059 -0.00010
Lu22 0.00000 0.08228 -0.01617
Lu23 0.00000 0.00009 -0.00178
Lu24 0.00000 0.00095 0.00567
Au1 0.00000 -0.00218 0.00068
Au2 0.00000 -0.00213 0.00603
Au3 0.00000 0.00097 -0.00020
Au4 0.00000 -0.04162 0.00883

Au1 moved by 0.01179 0.00000 0.00927
Ge1 0.00130 0.00013 -0.00020
Ge2 0.00018 -0.00067 0.00084
Ge3 0.00076 0.00009 -0.00057
Ge4 0.00058 0.00190 0.00076
Lu1 0.00381 -0.00103 0.00246
Lu2 -0.00027 -0.00073 -0.00016
Lu3 0.00033 -0.00040 0.00062
Lu4 -0.00026 0.00052 0.00001
Lu5 -0.00016 0.00014 -0.00031
Lu6 -0.00151 -0.00458 -0.00103
Lu7 0.00031 0.00038 0.00045
Lu8 0.00007 -0.00159 -0.00072
Lu9 0.00040 -0.00058 0.00123
Lu10 0.00075 0.00382 0.00120
Lu11 -0.00014 0.00001 -0.00006
Lu12 0.01118 -0.01027 0.01205
Lu13 0.02473 0.01448 0.02733
Lu14 0.00007 -0.00013 0.00013
Lu15 0.00043 0.00034 -0.00037
Lu16 0.00241 0.00220 -0.00016
Lu17 0.00008 0.00056 0.00053
Lu18 0.00014 -0.00088 0.00036
Lu19 -0.00062 0.00008 -0.00027
Lu20 -0.00081 -0.00063 0.00006
Lu21 0.00055 0.00013 -0.00013
Lu22 0.00192 -0.00073 0.00012
Lu23 0.00073 0.00243 0.00841
Lu24 0.00135 0.00020 0.00157
Au1 -0.05205 -0.00519 -0.05551
Au2 0.00091 -0.00034 -0.00154
Au3 -0.00329 0.00042 0.00433
Au4 0.00613 -0.00010 -0.00142

Au1 moved by -0.01179 0.00000 -0.00927
Ge1 -0.00130 0.00032 -0.00039
Ge2 -0.00018 -0.00093 0.00091
Ge3 -0.00076 -0.00054 0.00001
Ge4 -0.00059 -0.00029 0.00100
Lu1 -0.00451 0.00093 -0.00310
Lu2 0.00018 0.00010 0.00039
Lu3 -0.00040 0.00019 -0.00114
Lu4 0.00015 0.00010 0.00019
Lu5 0.00016 -0.00017 0.00039
Lu6 0.00152 0.00599 -0.00043
Lu7 -0.00030 -0.00036 -0.00039
Lu8 -0.00007 0.00029 -0.00082
Lu9 0.00130 -0.00107 -0.00085
Lu10 -0.00115 -0.00367 -0.00143
Lu11 0.00054 0.00018 -0.00014
Lu12 -0.01364 0.00955 -0.01227
Lu13 -0.02157 -0.01198 -0.02517
Lu14 -0.00046 -0.00001 -0.00035
Lu15 -0.00003 -0.00051 0.00016
Lu16 -0.00401 -0.00059 0.00047
Lu17 0.00019 -0.00052 -0.00111
Lu18 -0.00004 0.00027 -0.00013
Lu19 0.00066 -0.00028 -0.00025
Lu20 0.00089 0.00124 0.00015
Lu21 -0.00057 0.00027 0.00028
Lu22 -0.00192 -0.00065 0.00133
Lu23 -0.00059 -0.00298 -0.00883
Lu24 -0.00140 0.00119 -0.00007
Au1 0.05165 0.00302 0.05650
Au2 -0.00093 0.00053 -0.00087
Au3 0.00329 0.00053 -0.00311
Au4 -0.00611 -0.00014 -0.00094

Au1 moved by 0.00000 0.01500 0.00000
Ge1 0.00000 -0.00001 0.00018
Ge2 0.00000 0.00002 0.00098
Ge3 0.00000 -0.00008 -0.00004
Ge4 0.00000 0.00031 -0.00248
Lu1 0.00290 0.00125 -0.00007
Lu2 0.00087 -0.00034 0.00055
Lu3 -0.00004 -0.00028 -0.00026
Lu4 0.00084 -0.00009 0.00141
Lu5 0.00000 -0.00025 -0.00028
Lu6 0.00000 0.04658 -0.00933
Lu7 0.00000 0.00009 -0.00008
Lu8 0.00000 -0.00006 0.00074
Lu9 0.00662 0.00961 -0.00537
Lu10 0.00213 0.00221 0.00135
Lu11 -0.00213 0.00221 0.00135
Lu12 -0.00662 0.00961 -0.00537
Lu13 0.00651 0.00532 0.00895
Lu14 0.00018 0.00053 0.00009
Lu15 -0.00018 0.00053 0.00009
Lu16 -0.00651 0.00532 0.00895
Lu17 -0.00290 0.00125 -0.00007
Lu18 -0.00087 -0.00034 0.00055
Lu19 0.00004 -0.00028 -0.00026
Lu20 -0.00084 -0.00009 0.00141
Lu21 0.00000 -0.00608 -0.00262
Lu22 0.00000 0.00104 0.00129
Lu23 0.00000 -0.00305 0.00629
Lu24 0.00000 0.00017 0.00116
Au1 0.00000 -0.07889 -0.00596
Au2 0.00000 0.00036 -0.00186
Au3 0.00000 0.00596 0.00073
Au4 0.00000 -0.00255 -0.00204

Au1 moved by 0.00000 -0.01500 0.00000
Ge1 0.00000 0.00047 -0.00074
Ge2 0.00000 -0.00165 0.00077
Ge3 0.00000 -0.00038 -0.00051
Ge4 0.00000 0.00131 0.00434
Lu1 -0.00310 -0.00110 -0.00053
Lu2 -0.00094 -0.00027 -0.00033
Lu3 0.00000 0.00009 -0.00024
Lu4 -0.00092 0.00071 -0.00121
Lu5 0.00000 0.00022 0.00036
Lu6 0.00000 -0.04827 0.00858
Lu7 0.00000 -0.00007 0.00016
Lu8 0.00000 -0.00122 -0.00224
Lu9 -0.00435 -0.01090 0.00538
Lu10 -0.00250 -0.00201 -0.00158
Lu11 0.00250 -0.00201 -0.00158
Lu12 0.00435 -0.01090 0.00538
Lu13 -0.00467 -0.00376 -0.00839
Lu14 -0.00055 -0.00070 -0.00032
Lu15 0.00055 -0.00070 -0.00032
Lu16 0.00467 -0.00376 -0.00839
Lu17 0.00310 -0.00110 -0.00053
Lu18 0.00094 -0.00027 -0.00033
Lu19 0.00000 0.00009 -0.00024
Lu20 0.00092 0.00071 -0.00121
Lu21 0.00000 0.00640 0.00275
Lu22 0.00000 -0.00242 0.00017
Lu23 0.00000 0.00269 -0.00646
Lu24 0.00000 0.00121 0.00036
Au1 0.00000 0.08046 0.00728
Au2 0.00000 -0.00015 -0.00055
Au3 0.00000 -0.00504 0.00056
Au4 0.00000 0.00233 -0.00037

Au2 moved by 0.01179 0.00000 0.00927
Ge1 -0.00017 0.00070 -0.00036
Ge2 -0.00100 -0.00023 0.00085
Ge3 -0.00104 -0.00040 0.00462
Ge4 0.00008 0.00062 0.00101
Lu1 0.00032 -0.00181 0.00018
Lu2 0.00099 -0.00086 0.00041
Lu3 0.00267 -0.00146 -0.00191
Lu4 -0.00005 -0.00037 0.00058
Lu5 -0.00026 0.00089 0.00012
Lu6 -0.00026 0.00068 -0.00084
Lu7 -0.00030 0.00045 0.00043
Lu8 0.00359 -0.00064 -0.00114
Lu9 0.00167 -0.00064 0.00184
Lu10 0.00026 0.00051 -0.00024
Lu11 0.00046 0.00024 0.00030
Lu12 0.00111 -0.00033 0.00132
Lu13 -0.00013 -0.00007 -0.00071
Lu14 0.00013 0.00031 0.00049
Lu15 0.00082 -0.00183 0.00001
Lu16 -0.00212 0.00152 0.00128
Lu17 0.00001 0.00082 -0.00058
Lu18 0.00973 0.00753 0.00870
Lu19 0.02367 -0.01273 0.02514
Lu20 -0.00003 0.00060 0.00012
Lu21 0.00127 0.00092 0.00088
Lu22 0.00059 -0.00532 0.02418
Lu23 0.00013 -0.00024 0.00016
Lu24 0.00012 0.00656 0.00180
Au1 0.00091 -0.00088 0.00030
Au2 -0.04911 0.00503 -0.06896
Au3 0.00612 0.00094 0.00035
Au4 -0.00015 -0.00054 -0.00034

Au2 moved by -0.01179 0.00000 -0.00927
Ge1 0.00017 -0.00026 -0.00023
Ge2 0.00101 -0.00138 0.00089
Ge3 0.00105 0.00001 -0.00519
Ge4 -0.00009 0.00099 0.00074
Lu1 -0.00038 0.00202 -0.00070
Lu2 -0.00108 0.00030 -0.00013
Lu3 -0.00287 0.00119 0.00144
Lu4 -0.00006 0.00098 -0.00036
Lu5 0.00026 -0.00090 -0.00007
Lu6 0.00026 0.00065 -0.00069
Lu7 0.00029 -0.00041 -0.00033
Lu8 -0.00356 -0.00067 -0.00036
Lu9 -0.00007 -0.00110 -0.00137
Lu10 -0.00063 -0.00035 0.00001
Lu11 -0.00009 -0.00008 -0.00054
Lu12 -0.00234 -0.00155 -0.00081
Lu13 0.00186 0.00174 0.00113
Lu14 -0.00052 -0.00053 -0.00072
Lu15 -0.00041 0.00165 -0.00022
Lu16 0.00041 0.00015 -0.00083
Lu17 0.00003 -0.00060 0.00005
Lu18 -0.00913 -0.00735 -0.00804
Lu19 -0.02514 0.01347 -0.02748
Lu20 0.00014 0.00003 0.00009
Lu21 -0.00124 -0.00054 -0.00069
Lu22 -0.00080 0.00369 -0.02159
Lu23 -0.00013 -0.00013 -0.00001
Lu24 -0.00010 -0.00524 -0.00044
Au1 -0.00092 -0.00007 0.00097
Au2 0.05007 -0.00591 0.06667
Au3 -0.00612 -0.00009 0.00083
Au4 0.00014 0.00030 -0.00205

Au2 moved by 0.00000 0.01500 0.00000
Ge1 0.00000 0.00043 -0.00079
Ge2 0.00000 -0.00099 0.00169
Ge3 0.00000 0.00210 0.00083
Ge4 0.00000 0.00114 0.00067
Lu1 -0.00084 0.00152 -0.00100
Lu2 -0.00474 0.00920 0.00252
Lu3 0.00625 0.00648 -0.01006
Lu4 -0.00001 0.00017 0.00055
Lu5 0.00000 -0.00450 0.00023
Lu6 0.00000 0.00033 -0.00032
Lu7 0.00000 0.00067 0.00046
Lu8 0.00000 0.00069 -0.00095
Lu9 0.00094 -0.00081 0.00084
Lu10 0.00067 0.00087 -0.00009
Lu11 -0.00067 0.00087 -0.00009
Lu12 -0.00094 -0.00081 0.00084
Lu13 0.00119 -0.00012 -0.00055
Lu14 -0.00021 -0.00030 0.00066
Lu15 0.00021 -0.00030 0.00066
Lu16 -0.00119 -0.00012 -0.00055
Lu17 0.00084 0.00152 -0.00100
Lu18 0.00474 0.00920 0.00252
Lu19 -0.00625 0.00648 -0.01006
Lu20 0.00001 0.00017 0.00055
Lu21 0.00000 0.00032 -0.00057
Lu22 0.00000 0.00154 -0.00753
Lu23 0.00000 0.00014 0.00001
Lu24 0.00000 0.03976 0.01282
Au1 0.00000 -0.00022 -0.00008
Au2 0.00000 -0.07388 0.00777
Au3 0.00000 -0.00201 0.00058
Au4 0.00000 0.00045 -0.00055

Au2 moved by 0.00000 -0.01500 0.00000
Ge1 0.00000 -0.00002 0.00022
Ge2 0.00000 -0.00064 0.00007
Ge3 0.00000 -0.00255 -0.00143
Ge4 0.00000 0.00046 0.00107
Lu1 0.00081 -0.00129 0.00047
Lu2 0.00413 -0.00930 -0.00199
Lu3 -0.00620 -0.00673 0.00939
Lu4 -0.00011 0.00045 -0.00032
Lu5 0.00000 0.00439 -0.00013
Lu6 0.00000 0.00101 -0.00122
Lu7 0.00000 -0.00062 -0.00036
Lu8 0.00000 -0.00202 -0.00055
Lu9 0.00074 -0.00088 -0.00038
Lu10 -0.00103 -0.00069 -0.00012
Lu11 0.00103 -0.00069 -0.00012
Lu12 -0.00074 -0.00088 -0.00038
Lu13 0.00053 0.00179 0.00100
Lu14 -0.00019 0.00012 -0.00089
Lu15 0.00019 0.00012 -0.00089
Lu16 -0.00053 0.00179 0.00100
Lu17 -0.00081 -0.00129 0.00047
Lu18 -0.00413 -0.00930 -0.00199
Lu19 0.00620 -0.00673 0.00939
Lu20 0.00011 0.00045 -0.00032
Lu21 0.00000 0.00008 0.00070
Lu22 0.00000 -0.00296 0.00931
Lu23 0.00000 -0.00051 0.00016
Lu24 0.00000 -0.04080 -0.01235
Au1 0.00000 -0.00072 0.00133
Au2 0.00000 0.07572 -0.00989
Au3 0.00000 0.00288 0.00065
Au4 0.00000 -0.00063 -0.00190
```

### The modes' shifts

Each relaxed mode's eigenvector was applied to the two cells' dynamical matrices, which gives its frequency in each to first order and keeps the modes paired. The bulk modulus from the two cells is 1.5132/0.02400 = 63.0 GPa. For the highest mode the slope is (206.41 − 200.75)/1.5132 = 3.74 cm⁻¹ per GPa, and its Grüneisen parameter, the modulus times the slope over the frequency, is 63.0 × 3.74/203.6 = 1.16. An error bar is half the difference between the slopes from squeezing and from stretching, so it holds both the noise and the curvature.

| cm⁻¹ | Symmetry | Squeezed | Stretched | Slope (cm⁻¹ per GPa) | Grüneisen parameter | Kinetic energy and motion |
| --- | --- | --- | --- | --- | --- | --- |
| 34.75 | A2 | 35.51 | 34.01 | 1.00 ± 0.02 | 1.81 | Lu 67%, Au 31% |
| 37.43 | A1 | 37.50 | 37.37 | 0.09 ± 0.01 | 0.14 | Lu 69%, Au 28% |
| 37.44 | B1 | 38.52 | 36.36 | 1.42 ± 0.04 | 2.40 | Lu 83%, Au 15% |
| 37.44 | B2 | 38.09 | 36.83 | 0.83 ± 0.01 | 1.40 | Lu 76%, Au 20% |
| 41.11 | A2 | 42.59 | 39.65 | 1.94 ± 0.02 | 2.98 | Lu 79%, Au 16% |
| 42.03 | B2 | 42.81 | 41.33 | 0.98 ± 0.03 | 1.47 | Lu 64%, Au 32% |
| 45.64 | B1 | 45.98 | 45.30 | 0.45 ± 0.01 | 0.62 | Lu 88% |
| 50.65 | A1 | 51.44 | 49.91 | 1.01 ± 0.02 | 1.26 | Lu 71%, Au 28% |
| 52.00 | B2 | 52.77 | 51.27 | 1.00 ± 0.01 | 1.21 | Lu 57%, Au 41% |
| 53.00 | A2 | 53.21 | 52.78 | 0.28 ± 0.02 | 0.34 | Lu 89% |
| 53.15 | A1 | 54.15 | 52.21 | 1.29 ± 0.02 | 1.52 | Lu 61%, Au 38% |
| 55.66 | A1 | 56.12 | 55.21 | 0.60 ± 0.01 | 0.68 | Lu 85% |
| 57.18 | B2 | 57.86 | 56.52 | 0.89 ± 0.01 | 0.98 | Lu 90% |
| 59.93 | A2 | 60.84 | 59.05 | 1.19 ± 0.02 | 1.25 | Lu 79%, Au 17% |
| 60.85 | B1 | 61.87 | 59.82 | 1.35 ± 0.04 | 1.40 | Lu 64%, Au 35% |
| 61.42 | A1 | 61.77 | 61.09 | 0.45 ± 0.01 | 0.46 | Lu 64%, Au 33% |
| 63.20 | B2 | 64.29 | 62.13 | 1.42 ± 0.02 | 1.42 | Lu 76% |
| 64.03 | B1 | 65.45 | 62.64 | 1.86 ± 0.03 | 1.83 | Lu 81%, Au 15% |
| 65.12 | B1 | 65.82 | 64.42 | 0.93 ± 0.03 | 0.90 | Lu 98% |
| 65.40 | A2 | 66.40 | 64.41 | 1.31 ± 0.04 | 1.26 | Lu 82%, Au 16% |
| 66.17 | B2 | 67.47 | 64.91 | 1.69 ± 0.02 | 1.61 | Lu 93% |
| 69.67 | B1 | 70.98 | 68.40 | 1.71 ± 0.02 | 1.54 | Lu 92% |
| 71.07 | A2 | 72.30 | 69.84 | 1.63 ± 0.05 | 1.44 | Lu 79%, Au 18% |
| 72.90 | A1 | 73.45 | 72.35 | 0.73 ± 0.02 | 0.63 | Lu 85% |
| 73.16 | B2 | 74.04 | 72.28 | 1.16 ± 0.03 | 1.00 | Lu 96% |
| 73.36 | A2 | 74.39 | 72.32 | 1.37 ± 0.04 | 1.18 | Lu 75%, Au 21% |
| 74.38 | A1 | 74.76 | 73.99 | 0.51 ± 0.02 | 0.43 | Lu 94% |
| 76.43 | A2 | 78.10 | 74.78 | 2.20 ± 0.04 | 1.81 | Lu 86% |
| 76.60 | B2 | 77.59 | 75.64 | 1.29 ± 0.01 | 1.06 | Au 52%, Lu 46% |
| 76.75 | A1 | 77.69 | 75.81 | 1.24 ± 0.03 | 1.02 | Lu 92% |
| 77.37 | A1 | 78.30 | 76.48 | 1.20 ± 0.01 | 0.98 | Lu 89% |
| 79.07 | B1 | 80.33 | 77.81 | 1.66 ± 0.04 | 1.33 | Lu 91% |
| 79.50 | B2 | 80.45 | 78.56 | 1.25 ± 0.02 | 0.99 | Lu 87% |
| 80.83 | A1 | 82.30 | 79.36 | 1.94 ± 0.05 | 1.52 | Lu 86% |
| 80.89 | B2 | 81.84 | 79.93 | 1.26 ± 0.04 | 0.98 | Lu 85% |
| 82.72 | B1 | 83.81 | 81.63 | 1.44 ± 0.03 | 1.10 | Lu 91% |
| 83.47 | A2 | 84.89 | 82.05 | 1.88 ± 0.05 | 1.42 | Lu 96% |
| 83.70 | B2 | 84.96 | 82.45 | 1.66 ± 0.04 | 1.25 | Lu 91% |
| 83.92 | A1 | 84.93 | 82.90 | 1.34 ± 0.04 | 1.01 | Lu 86% |
| 87.33 | B1 | 88.59 | 86.07 | 1.66 ± 0.05 | 1.20 | Lu 83%, Au 17% |
| 87.89 | A2 | 89.08 | 86.71 | 1.57 ± 0.04 | 1.12 | Lu 98% |
| 88.28 | A1 | 89.23 | 87.37 | 1.23 ± 0.01 | 0.88 | Lu 73%, Au 24% |
| 88.59 | B2 | 89.81 | 87.38 | 1.60 ± 0.03 | 1.14 | Lu 89% |
| 90.03 | B1 | 91.33 | 88.72 | 1.72 ± 0.05 | 1.21 | Lu 80%, Au 18% |
| 90.38 | B2 | 92.27 | 88.49 | 2.49 ± 0.06 | 1.74 | Lu 86% |
| 90.68 | A2 | 91.95 | 89.41 | 1.68 ± 0.05 | 1.17 | Lu 97% |
| 91.30 | A1 | 92.44 | 90.15 | 1.51 ± 0.04 | 1.05 | Lu 90% |
| 92.68 | B2 | 94.23 | 91.12 | 2.06 ± 0.06 | 1.40 | Lu 88% |
| 93.36 | A2 | 94.69 | 92.03 | 1.76 ± 0.04 | 1.19 | Lu 88% |
| 93.51 | A1 | 94.80 | 92.24 | 1.69 ± 0.03 | 1.14 | Lu 94% |
| 94.07 | B1 | 95.69 | 92.49 | 2.11 ± 0.04 | 1.42 | Lu 88% |
| 95.86 | A2 | 97.50 | 94.23 | 2.16 ± 0.04 | 1.42 | Lu 93% |
| 96.72 | B2 | 98.06 | 95.37 | 1.78 ± 0.05 | 1.16 | Lu 90% |
| 97.36 | B1 | 98.60 | 96.10 | 1.65 ± 0.05 | 1.07 | Lu 98% |
| 99.68 | A1 | 100.88 | 98.45 | 1.60 ± 0.05 | 1.01 | Lu 88% |
| 100.88 | A2 | 102.89 | 98.88 | 2.64 ± 0.06 | 1.65 | Lu 95% |
| 101.55 | B1 | 103.50 | 99.62 | 2.56 ± 0.06 | 1.59 | Lu 91% |
| 101.81 | A1 | 103.37 | 100.27 | 2.05 ± 0.04 | 1.27 | Lu 91% |
| 104.66 | A2 | 106.33 | 102.98 | 2.21 ± 0.06 | 1.33 | Lu 96% |
| 105.91 | B2 | 107.66 | 104.16 | 2.32 ± 0.06 | 1.38 | Lu 78%, Au 16% |
| 106.20 | A1 | 107.94 | 104.45 | 2.30 ± 0.06 | 1.37 | Lu 88% |
| 107.95 | B1 | 109.97 | 105.94 | 2.66 ± 0.06 | 1.56 | Lu 89% |
| 108.03 | B2 | 109.84 | 106.23 | 2.38 ± 0.05 | 1.39 | Lu 79%, Au 19% |
| 108.29 | B1 | 110.40 | 106.19 | 2.78 ± 0.06 | 1.62 | Lu 90% |
| 109.54 | A1 | 111.47 | 107.60 | 2.56 ± 0.07 | 1.47 | Lu 84% |
| 113.24 | B1 | 115.58 | 110.90 | 3.09 ± 0.07 | 1.72 | Lu 88% |
| 113.51 | A2 | 115.93 | 111.10 | 3.19 ± 0.07 | 1.77 | Lu 81%, Au 19% |
| 114.43 | B2 | 116.48 | 112.38 | 2.71 ± 0.07 | 1.49 | Lu 84%, Au 15% |
| 114.71 | A2 | 117.12 | 112.32 | 3.17 ± 0.06 | 1.74 | Lu 83%, Au 16% |
| 116.04 | A1 | 118.23 | 113.87 | 2.88 ± 0.06 | 1.57 | Lu 81%, Au 18% |
| 116.62 | B1 | 118.79 | 114.45 | 2.87 ± 0.07 | 1.55 | Lu 88% |
| 118.86 | B2 | 120.69 | 117.03 | 2.42 ± 0.06 | 1.28 | Lu 92% |
| 119.60 | A1 | 121.61 | 117.58 | 2.66 ± 0.07 | 1.40 | Lu 70%, Au 29% |
| 120.98 | A2 | 123.45 | 118.53 | 3.25 ± 0.07 | 1.69 | Lu 94% |
| 123.79 | A1 | 125.84 | 121.72 | 2.73 ± 0.08 | 1.39 | Lu 72%, Au 27% |
| 124.39 | B2 | 126.13 | 122.63 | 2.31 ± 0.07 | 1.17 | Lu 70%, Au 30% |
| 125.67 | A1 | 127.86 | 123.46 | 2.91 ± 0.09 | 1.46 | Lu 67%, Au 32% |
| 126.02 | B2 | 128.28 | 123.75 | 2.99 ± 0.09 | 1.50 | Lu 72%, Au 25% |
| 127.12 | B2 | 129.34 | 124.91 | 2.93 ± 0.06 | 1.45 | Lu 92% |
| 132.31 | A1 | 134.59 | 130.02 | 3.02 ± 0.07 | 1.44 | Lu 74%, Au 25% |
| 133.76 | B2 | 136.05 | 131.46 | 3.04 ± 0.08 | 1.43 | Lu 65%, Au 34% |
| 149.45 | B2 | 151.62 | 147.32 | 2.84 ± 0.04 | 1.20 | Ge 76%, Lu 24%; stretches Lu–Ge |
| 151.42 | A1 | 153.70 | 149.21 | 2.96 ± 0.03 | 1.23 | Ge 79%, Lu 21%; stretches Lu–Ge |
| 155.54 | A1 | 158.73 | 152.41 | 4.18 ± 0.05 | 1.69 | Ge 84%, Lu 16%; stretches Lu–Ge |
| 159.49 | B1 | 162.91 | 156.11 | 4.49 ± 0.08 | 1.78 | Ge 82%, Lu 18%; stretches Lu–Ge |
| 166.46 | B2 | 169.84 | 163.14 | 4.43 ± 0.07 | 1.68 | Ge 73%, Lu 27%; stretches Lu–Ge |
| 166.49 | A2 | 169.99 | 163.02 | 4.61 ± 0.09 | 1.74 | Ge 77%, Lu 23%; stretches Lu–Ge |
| 167.13 | A2 | 170.61 | 163.69 | 4.57 ± 0.08 | 1.72 | Ge 82%, Lu 18%; stretches Lu–Ge |
| 168.67 | B1 | 172.26 | 165.12 | 4.72 ± 0.08 | 1.76 | Ge 79%, Lu 21%; stretches Lu–Ge |
| 189.66 | B2 | 192.07 | 187.24 | 3.19 ± 0.08 | 1.06 | Ge 89%; stretches Lu–Ge |
| 192.45 | A1 | 194.94 | 189.95 | 3.30 ± 0.08 | 1.08 | Ge 85%; stretches Lu–Ge |
| 196.72 | A1 | 199.33 | 194.10 | 3.46 ± 0.09 | 1.11 | Ge 85%, Lu 15%; stretches Lu–Ge |
| 203.58 | B2 | 206.41 | 200.75 | 3.74 ± 0.09 | 1.16 | Ge 88%; stretches Lu–Ge |

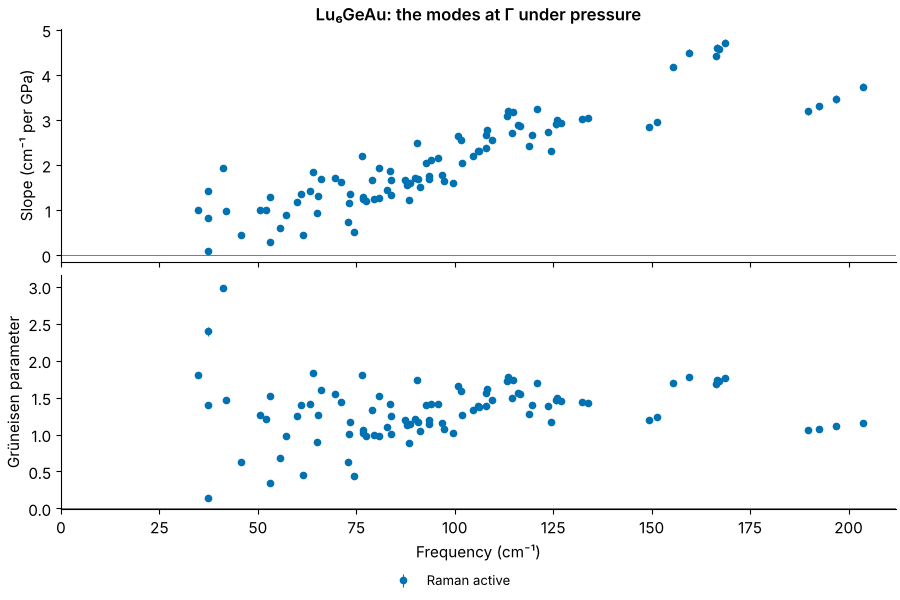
The slope with pressure (top) and the Grüneisen parameter (bottom) of each mode at Γ of ordering F1-1 (Pmc2_1). An error bar is half the difference between the slopes from squeezing and from stretching.

The error bars are numerical, and rounded up. They leave out the functional's own error, which is usually the larger, and all effects of temperature.

```
Our DFT code, r²SCAN+rVV10, the stress and forces of a strained cell: 32 atoms (Pmc2_1 at rest), 6×5×3 k-points, 500 eV, 18 s (median of 12 runs) on one NVIDIA H100 GPU
Our DFT code, r²SCAN+rVV10, the forces in the squeezed cell: 32 atoms (Pmc2_1 at rest), 5×4×3 k-points, 500 eV, 6 s (median of 57 runs) on one NVIDIA H100 GPU
Our DFT code, r²SCAN+rVV10, the forces in the stretched cell: 32 atoms (Pmc2_1 at rest), 5×4×3 k-points, 500 eV, 7 s (median of 57 runs) on one NVIDIA H100 GPU
```

## Thermal expansion and heat capacity of polymorph F1

The phonons here are calculated in the learned interatomic potential that was used for the structure search.

A harmonic crystal doesn't expand. A real one does because its frequencies change with strain, so that straining it can lower the phonons' free energy at the cost of some elastic energy. Two routes are taken. The first expands to first order about the static structure, which gives every direction. The second finds the least of the free energy over several volumes, which also gives the bulk modulus against temperature, but it keeps the static shape of the cell at each volume. Neither includes the change of frequency that the phonons' own amplitudes bring.

Polymorph F1 is an ensemble of orderings. The values are for ordering F1-1 (Pmc2_1, 32 atoms) and ordering F1-9 (P1, 64 atoms), which stand for 87% and 12% of its weight at 300 K, each for itself and for any uncalculated orderings that are assigned to it. Its values are their averages with those weights, scaled to add up to one, at every temperature, and a spread is their weighted standard deviation. Each is a periodic ordering, so disorder within a crystal isn't included.

### Ordering F1-1

The ordering (Pmc2_1, 32 atoms) was taken from DFT and relaxed again in the learned potential, since phonons need a structure at rest in the forces that are used. Its volume went from 25.677 to 25.706 Å³ per atom, a change of 0.1%, and the furthest that an atom moved within the cell was 0.072 Å. The conventional cell is then a = 9.144, b = 12.441 and c = 7.231 Å, with α = 90.0°, β = 90.0° and γ = 90.0°.

The force constants come from moving each of the 32 atoms of the primitive cell by ±0.02 Å along three axes, in a supercell of 1568 atoms whose shortest repeat is 36.4 Å. On a mesh of 10×8×6 wave vectors, which avoids Γ, the frequencies reach 6.06 THz and average 2.84 THz. The lowest is 0.17 THz, so none is imaginary.

The mesh's modes are spread as follows, per atom of the crystal. Each mode is divided among the elements by their shares of its kinetic energy.

| Frequency (THz) | All | Ge | Lu | Au |
| --- | --- | --- | --- | --- |
| 0.00 to 0.20 | 0.0005 | 0.0000 | 0.0004 | 0.0001 |
| 0.20 to 0.40 | 0.0031 | 0.0002 | 0.0025 | 0.0005 |
| 0.40 to 0.61 | 0.0083 | 0.0004 | 0.0066 | 0.0014 |
| 0.61 to 0.81 | 0.0210 | 0.0009 | 0.0161 | 0.0040 |
| 0.81 to 1.01 | 0.0535 | 0.0017 | 0.0400 | 0.0118 |
| 1.01 to 1.21 | 0.0848 | 0.0033 | 0.0632 | 0.0183 |
| 1.21 to 1.41 | 0.0961 | 0.0035 | 0.0718 | 0.0208 |
| 1.41 to 1.62 | 0.1480 | 0.0061 | 0.1147 | 0.0273 |
| 1.62 to 1.82 | 0.1711 | 0.0069 | 0.1375 | 0.0268 |
| 1.82 to 2.02 | 0.1688 | 0.0067 | 0.1357 | 0.0263 |
| 2.02 to 2.22 | 0.2038 | 0.0068 | 0.1703 | 0.0268 |
| 2.22 to 2.42 | 0.2238 | 0.0072 | 0.1943 | 0.0223 |
| 2.42 to 2.62 | 0.2197 | 0.0073 | 0.1949 | 0.0175 |
| 2.62 to 2.83 | 0.2202 | 0.0050 | 0.1971 | 0.0180 |
| 2.83 to 3.03 | 0.1982 | 0.0045 | 0.1791 | 0.0146 |
| 3.03 to 3.23 | 0.1797 | 0.0038 | 0.1572 | 0.0188 |
| 3.23 to 3.43 | 0.2243 | 0.0034 | 0.1861 | 0.0349 |
| 3.43 to 3.63 | 0.1641 | 0.0025 | 0.1384 | 0.0231 |
| 3.63 to 3.84 | 0.1540 | 0.0018 | 0.1159 | 0.0363 |
| 3.84 to 4.04 | 0.0820 | 0.0009 | 0.0561 | 0.0250 |
| 4.44 to 4.64 | 0.0682 | 0.0523 | 0.0157 | 0.0002 |
| 4.64 to 4.85 | 0.0807 | 0.0643 | 0.0164 | 0.0001 |
| 4.85 to 5.05 | 0.1010 | 0.0770 | 0.0241 | 0.0000 |
| 5.45 to 5.65 | 0.0375 | 0.0331 | 0.0044 | 0.0000 |
| 5.65 to 5.85 | 0.0250 | 0.0213 | 0.0037 | 0.0000 |
| 5.85 to 6.06 | 0.0625 | 0.0543 | 0.0082 | 0.0000 |

#### Heat capacity and entropy

With x = hν/kT, a mode adds k·x²eˣ/(eˣ − 1)² to the heat capacity, k[x/(eˣ − 1) − ln(1 − e⁻ˣ)] to the entropy, and hν/2 + kT ln(1 − e⁻ˣ) to the free energy. These are averaged over the mesh, and given per atom. The mean square frequency is 9.42 THz², which corresponds to a Debye temperature of (h/k)·√(5⟨ν²⟩/3) = 190 K.

| T (K) | Free energy (meV) | Energy (meV) | Entropy (k) | Cv (k) | Cv (J/(g K)) |
| --- | --- | --- | --- | --- | --- |
| 0 | 17.63 | 17.63 | 0.0000 | 0.0000 | 0.0000 |
| 30 | 17.33 | 18.39 | 0.4111 | 0.9093 | 0.0458 |
| 40 | 16.83 | 19.37 | 0.7367 | 1.3615 | 0.0686 |
| 50 | 16.05 | 20.71 | 1.0805 | 1.7172 | 0.0866 |
| 75 | 12.83 | 25.07 | 1.8937 | 2.2655 | 0.1142 |
| 100 | 7.98 | 30.27 | 2.5872 | 2.5394 | 0.1280 |
| 125 | 1.76 | 35.92 | 3.1714 | 2.6884 | 0.1355 |
| 150 | −5.62 | 41.82 | 3.6701 | 2.7767 | 0.1400 |
| 200 | −23.26 | 54.01 | 4.4834 | 2.8702 | 0.1447 |
| 250 | −44.02 | 66.48 | 5.1293 | 2.9156 | 0.1470 |
| 300 | −67.30 | 79.10 | 5.6634 | 2.9409 | 0.1483 |
| 350 | −92.71 | 91.81 | 6.1179 | 2.9564 | 0.1490 |
| 400 | −119.94 | 104.57 | 6.5134 | 2.9665 | 0.1496 |
| 450 | −148.77 | 117.37 | 6.8632 | 2.9734 | 0.1499 |
| 500 | −179.03 | 130.19 | 7.1768 | 2.9785 | 0.1502 |
| 600 | −243.29 | 155.89 | 7.7205 | 2.9850 | 0.1505 |
| 700 | −311.85 | 181.63 | 8.1809 | 2.9890 | 0.1507 |
| 800 | −384.11 | 207.40 | 8.5802 | 2.9915 | 0.1508 |
| 900 | −459.60 | 233.19 | 8.9327 | 2.9933 | 0.1509 |
| 1000 | −537.96 | 258.99 | 9.2481 | 2.9946 | 0.1510 |

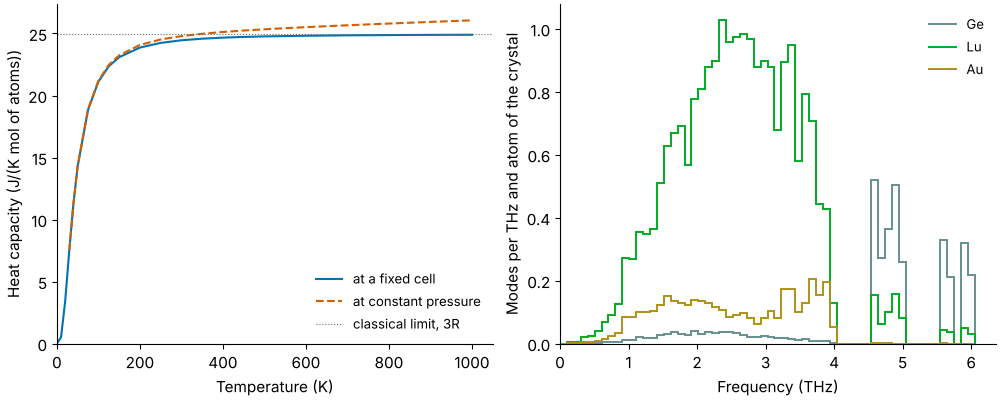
The lattice's heat capacity in ordering F1-1 (left), and the density of the phonons from which it comes, divided among the elements by their shares of each mode's kinetic energy (right).

#### Stiffness

The cell was strained by ±0.6% in each of the six Voigt directions, with shears as engineering strains, and its atoms were relaxed each time. x, y and z are the Cartesian axes in which the conventional cell's unit vectors are a = (1.000, 0.000, 0.000), b = (0.000, 1.000, 0.000), c = (0.000, 0.000, 1.000). Stresses are in GPa, and positive in tension.

| Strain | xx | yy | zz | yz | xz | xy | Energy (meV/atom) | Largest shift (Å) |
| --- | --- | --- | --- | --- | --- | --- | --- | --- |
| +xx | 0.597 | 0.244 | 0.308 | 0.000 | 0.000 | 0.000 | 0.291 | 0.010 |
| −xx | −0.616 | −0.252 | −0.317 | 0.000 | 0.000 | 0.000 | 0.297 | 0.011 |
| +yy | 0.242 | 0.663 | 0.280 | 0.000 | 0.000 | 0.000 | 0.323 | 0.007 |
| −yy | −0.253 | −0.681 | −0.291 | 0.000 | 0.000 | 0.000 | 0.329 | 0.007 |
| +zz | 0.309 | 0.283 | 0.559 | 0.000 | 0.000 | 0.000 | 0.272 | 0.011 |
| −zz | −0.316 | −0.289 | −0.568 | 0.000 | 0.000 | 0.000 | 0.275 | 0.011 |
| +yz | 0.000 | −0.001 | 0.000 | 0.167 | 0.000 | 0.000 | 0.082 | 0.016 |
| −yz | 0.000 | −0.001 | 0.000 | −0.167 | 0.000 | 0.000 | 0.082 | 0.016 |
| +xz | −0.002 | −0.002 | −0.002 | 0.000 | 0.297 | 0.000 | 0.145 | 0.004 |
| −xz | −0.002 | −0.002 | −0.002 | 0.000 | −0.297 | 0.000 | 0.145 | 0.004 |
| +xy | −0.004 | −0.001 | −0.001 | 0.000 | 0.000 | 0.142 | 0.071 | 0.011 |
| −xy | −0.004 | −0.001 | −0.001 | 0.000 | 0.000 | −0.142 | 0.071 | 0.011 |

Each column of the stiffness is the difference between two such stresses over 0.012. So C₁₁ = (0.597 − (−0.616))/0.012 = 101.1 GPa. Making the matrix symmetric and giving it the relaxed structure's symmetry changes no entry by more than 0.1 GPa.

| C (GPa) | xx | yy | zz | yz | xz | xy |
| --- | --- | --- | --- | --- | --- | --- |
| xx | 101.1 | 41.3 | 52.1 | 0.0 | 0.0 | 0.0 |
| yy | 41.3 | 112.0 | 47.6 | 0.0 | 0.0 | 0.0 |
| zz | 52.1 | 47.6 | 93.9 | 0.0 | 0.0 | 0.0 |
| yz | 0.0 | 0.0 | 0.0 | 27.8 | 0.0 | 0.0 |
| xz | 0.0 | 0.0 | 0.0 | 0.0 | 49.4 | 0.0 |
| xy | 0.0 | 0.0 | 0.0 | 0.0 | 0.0 | 23.7 |

Its least eigenvalue is 23.7 GPa, so it resists every strain. Its inverse is the compliance S, and one over the sum of S's upper left nine entries is the static bulk modulus under even pressure, 65.4 GPa.

#### Grüneisen parameters

The force constants were calculated again in each of the twelve strained cells. A mode with eigenvector e and angular frequency ω then has γᵢ = −⟨e|∂D/∂εᵢ|e⟩/(2ω²) = −∂ln ω/∂εᵢ, where D is the dynamical matrix, and its volume parameter is the mean of γ along x, y and z. The optical modes at Γ are these. Each tensor is given the relaxed structure's symmetry, since a supercell can have less. Modes within 0.005 THz share their mean.

| Mode | THz | Mostly | γ xx | γ yy | γ zz | γ volume |
| --- | --- | --- | --- | --- | --- | --- |
| 4 | 1.02 | Lu 78% | −0.96 | 0.81 | 2.34 | 0.73 |
| 5 | 1.07 | Lu 77% | 3.46 | 1.20 | −0.18 | 1.49 |
| 6 | 1.08 | Lu 71% | −1.06 | 0.60 | 0.18 | −0.09 |
| 7 | 1.14 | Lu 82% | 4.06 | 0.71 | 1.40 | 2.06 |
| 8 | 1.27 | Lu 77% | 4.21 | 0.37 | 1.79 | 2.12 |
| 9 | 1.36 | Lu 69% | 2.06 | 1.93 | 0.26 | 1.42 |
| 10 | 1.43 | Lu 90% | 0.26 | −0.25 | 0.86 | 0.29 |
| 11 | 1.48 | Lu 66% | 2.28 | 2.30 | −0.34 | 1.41 |
| 12 | 1.53 | Lu 84% | −0.48 | 0.89 | 0.93 | 0.45 |
| 13 | 1.59 | Lu 57% | 2.15 | 1.93 | −0.17 | 1.30 |
| 14 | 1.60 | Lu 69% | 1.32 | 1.35 | 0.53 | 1.07 |
| 15 | 1.68 | Lu 84% | 1.95 | 0.87 | −0.39 | 0.81 |
| 16 | 1.77 | Lu 81% | 0.06 | 0.07 | 3.11 | 1.08 |
| 17 | 1.77 | Lu 86% | 0.50 | 0.17 | 2.86 | 1.18 |
| 18 | 1.80 | Lu 80% | 2.07 | 1.01 | 2.28 | 1.79 |
| 19 | 1.87 | Lu 63% | 0.74 | 1.13 | 0.08 | 0.65 |
| 20 | 1.88 | Lu 76% | 2.04 | 1.13 | 0.88 | 1.35 |
| 21 | 1.95 | Lu 82% | 1.72 | 0.61 | 1.89 | 1.41 |
| 22 | 1.97 | Lu 87% | 1.85 | 0.99 | 1.21 | 1.35 |
| 23 | 1.97 | Lu 83% | 1.85 | 0.99 | 1.21 | 1.35 |
| 24 | 2.00 | Lu 91% | 2.16 | 1.73 | 0.24 | 1.38 |
| 25 | 2.09 | Lu 91% | 2.09 | 1.79 | 0.75 | 1.54 |
| 26 | 2.15 | Lu 83% | 1.31 | 1.80 | 0.16 | 1.09 |
| 27 | 2.19 | Lu 90% | 1.83 | 2.01 | 0.74 | 1.53 |
| 28 | 2.23 | Lu 68% | 1.43 | 1.22 | 1.43 | 1.36 |
| 29 | 2.25 | Lu 81% | 1.56 | 0.45 | 2.00 | 1.34 |
| 30 | 2.25 | Lu 88% | 1.56 | 0.45 | 2.00 | 1.34 |
| 31 | 2.25 | Lu 98% | 1.16 | 1.13 | 1.84 | 1.38 |
| 32 | 2.30 | Lu 59% | 1.73 | 1.14 | 1.09 | 1.32 |
| 33 | 2.33 | Lu 89% | 1.35 | 0.30 | 0.68 | 0.77 |
| 34 | 2.34 | Lu 90% | 2.08 | 1.25 | 0.90 | 1.41 |
| 35 | 2.38 | Lu 94% | 1.24 | 1.67 | 0.80 | 1.24 |
| 36 | 2.40 | Lu 81% | 1.09 | 0.27 | 1.15 | 0.83 |
| 37 | 2.44 | Lu 82% | 1.39 | 1.32 | 1.70 | 1.47 |
| 38 | 2.46 | Lu 85% | 1.23 | 1.65 | 1.30 | 1.39 |
| 39 | 2.47 | Lu 94% | 1.17 | 1.32 | 2.19 | 1.56 |
| 40 | 2.49 | Lu 88% | 1.06 | 1.10 | 1.62 | 1.26 |
| 41 | 2.50 | Lu 95% | 1.70 | 0.75 | 1.57 | 1.34 |
| 42 | 2.55 | Lu 83% | 1.62 | 1.09 | 0.83 | 1.18 |
| 43 | 2.63 | Lu 97% | 1.37 | 0.91 | 1.42 | 1.23 |
| 44 | 2.65 | Lu 90% | 1.69 | 1.35 | 1.01 | 1.35 |
| 45 | 2.67 | Lu 78% | 1.37 | 1.15 | 1.26 | 1.26 |
| 46 | 2.67 | Lu 71% | 1.37 | 1.15 | 1.26 | 1.26 |
| 47 | 2.69 | Lu 90% | 1.77 | 1.88 | 2.23 | 1.96 |
| 48 | 2.70 | Lu 98% | 1.51 | 1.11 | 1.24 | 1.29 |
| 49 | 2.77 | Lu 84% | 1.06 | 1.67 | 1.29 | 1.34 |
| 50 | 2.77 | Lu 89% | 1.06 | 1.67 | 1.29 | 1.34 |
| 51 | 2.78 | Lu 93% | 1.60 | 1.22 | 1.24 | 1.36 |
| 52 | 2.81 | Lu 94% | 1.08 | 1.08 | 1.57 | 1.25 |
| 53 | 2.83 | Lu 87% | 1.36 | 1.50 | 1.29 | 1.39 |
| 54 | 2.83 | Lu 90% | 1.36 | 1.50 | 1.29 | 1.39 |
| 55 | 2.83 | Lu 94% | 1.36 | 1.50 | 1.29 | 1.39 |
| 56 | 2.89 | Lu 96% | 1.08 | 1.06 | 1.38 | 1.17 |
| 57 | 2.93 | Lu 91% | 1.81 | 0.56 | 1.50 | 1.29 |
| 58 | 2.97 | Lu 93% | 1.89 | 0.86 | 1.10 | 1.28 |
| 59 | 3.04 | Lu 97% | 1.81 | 1.22 | 1.77 | 1.60 |
| 60 | 3.06 | Lu 92% | 1.93 | 0.95 | 1.43 | 1.44 |
| 61 | 3.09 | Lu 93% | 1.58 | 1.78 | 1.74 | 1.70 |
| 62 | 3.15 | Lu 92% | 1.55 | 1.37 | 1.71 | 1.54 |
| 63 | 3.15 | Lu 89% | 1.55 | 1.37 | 1.71 | 1.54 |
| 64 | 3.18 | Lu 84% | 1.36 | 0.91 | 1.75 | 1.34 |
| 65 | 3.20 | Lu 87% | 2.01 | 0.82 | 1.62 | 1.48 |
| 66 | 3.23 | Lu 75% | 1.49 | 1.52 | 1.76 | 1.59 |
| 67 | 3.28 | Lu 84% | 1.39 | 1.84 | 1.62 | 1.61 |
| 68 | 3.28 | Lu 86% | 1.27 | 1.94 | 1.71 | 1.64 |
| 69 | 3.32 | Lu 77% | 1.46 | 1.26 | 2.57 | 1.76 |
| 70 | 3.36 | Lu 90% | 1.97 | 1.23 | 2.16 | 1.79 |
| 71 | 3.42 | Lu 83% | 1.01 | 2.06 | 1.88 | 1.65 |
| 72 | 3.46 | Lu 80% | 1.73 | 1.67 | 2.09 | 1.83 |
| 73 | 3.49 | Lu 80% | 1.72 | 1.58 | 1.60 | 1.63 |
| 74 | 3.49 | Lu 83% | 1.35 | 1.96 | 1.85 | 1.72 |
| 75 | 3.55 | Lu 82% | 1.55 | 1.47 | 1.52 | 1.52 |
| 76 | 3.55 | Lu 78% | 1.55 | 1.47 | 1.52 | 1.52 |
| 77 | 3.62 | Lu 90% | 1.47 | 2.12 | 1.77 | 1.79 |
| 78 | 3.71 | Lu 60% | 1.18 | 1.71 | 1.65 | 1.51 |
| 79 | 3.71 | Lu 72% | 1.18 | 1.71 | 1.65 | 1.51 |
| 80 | 3.74 | Lu 63% | 0.95 | 2.03 | 1.59 | 1.52 |
| 81 | 3.78 | Lu 75% | 1.17 | 2.20 | 1.40 | 1.59 |
| 82 | 3.79 | Lu 94% | 1.11 | 1.85 | 1.42 | 1.46 |
| 83 | 3.97 | Lu 64% | 1.42 | 1.41 | 1.68 | 1.50 |
| 84 | 3.97 | Lu 71% | 1.42 | 1.41 | 1.68 | 1.50 |
| 85 | 4.55 | Ge 75% | 1.20 | 1.67 | 1.41 | 1.43 |
| 86 | 4.60 | Ge 76% | 1.11 | 1.55 | 1.58 | 1.41 |
| 87 | 4.65 | Ge 83% | 1.38 | 1.77 | 2.09 | 1.75 |
| 88 | 4.66 | Ge 82% | 1.92 | 1.18 | 2.11 | 1.74 |
| 89 | 4.85 | Ge 76% | 1.86 | 1.20 | 2.24 | 1.77 |
| 90 | 4.93 | Ge 77% | 2.02 | 1.29 | 1.88 | 1.73 |
| 91 | 4.95 | Ge 72% | 0.93 | 1.87 | 2.30 | 1.70 |
| 92 | 4.96 | Ge 77% | 2.03 | 1.19 | 2.01 | 1.74 |
| 93 | 5.63 | Ge 90% | 0.93 | 0.86 | 1.57 | 1.12 |
| 94 | 5.71 | Ge 85% | 0.92 | 0.95 | 1.61 | 1.16 |
| 95 | 5.88 | Ge 85% | 1.43 | 0.69 | 1.50 | 1.21 |
| 96 | 6.06 | Ge 87% | 1.13 | 0.75 | 1.67 | 1.18 |

Over the whole mesh, with the branches numbered by frequency at each wave vector:

| Branch | Range (THz) | Mean γ | Its standard deviation | Heat capacity at 300 K (k) | Mostly |
| --- | --- | --- | --- | --- | --- |
| 1 | 0.17 to 0.97 | 0.70 | 0.31 | 0.999 | Lu 76% |
| 2 | 0.21 to 1.03 | 0.84 | 0.23 | 0.998 | Lu 75% |
| 3 | 0.38 to 1.15 | 1.09 | 0.24 | 0.998 | Lu 75% |
| 4 | 0.78 to 1.18 | 1.01 | 0.26 | 0.998 | Lu 74% |
| 5 | 0.93 to 1.22 | 1.06 | 0.28 | 0.997 | Lu 75% |
| 6 | 1.09 to 1.27 | 1.18 | 0.24 | 0.997 | Lu 74% |
| 7 | 1.19 to 1.36 | 1.27 | 0.26 | 0.997 | Lu 75% |
| 8 | 1.25 to 1.41 | 1.20 | 0.28 | 0.996 | Lu 75% |
| 9 | 1.35 to 1.49 | 1.10 | 0.17 | 0.996 | Lu 76% |
| 10 | 1.39 to 1.51 | 1.09 | 0.21 | 0.995 | Lu 76% |
| 11 | 1.45 to 1.56 | 1.05 | 0.18 | 0.995 | Lu 79% |
| 12 | 1.50 to 1.60 | 1.07 | 0.17 | 0.995 | Lu 77% |
| 13 | 1.54 to 1.64 | 1.01 | 0.18 | 0.995 | Lu 78% |
| 14 | 1.57 to 1.67 | 1.03 | 0.17 | 0.994 | Lu 77% |
| 15 | 1.61 to 1.70 | 1.11 | 0.21 | 0.994 | Lu 80% |
| 16 | 1.63 to 1.76 | 1.02 | 0.16 | 0.994 | Lu 81% |
| 17 | 1.68 to 1.79 | 1.05 | 0.18 | 0.994 | Lu 81% |
| 18 | 1.72 to 1.82 | 1.07 | 0.18 | 0.993 | Lu 82% |
| 19 | 1.74 to 1.85 | 1.13 | 0.15 | 0.993 | Lu 81% |
| 20 | 1.79 to 1.89 | 1.14 | 0.15 | 0.993 | Lu 78% |
| 21 | 1.85 to 1.97 | 1.22 | 0.11 | 0.992 | Lu 79% |
| 22 | 1.87 to 2.00 | 1.23 | 0.12 | 0.992 | Lu 80% |
| 23 | 1.92 to 2.02 | 1.27 | 0.15 | 0.992 | Lu 81% |
| 24 | 1.95 to 2.03 | 1.28 | 0.14 | 0.992 | Lu 82% |
| 25 | 1.98 to 2.10 | 1.22 | 0.11 | 0.991 | Lu 84% |
| 26 | 2.01 to 2.14 | 1.24 | 0.12 | 0.991 | Lu 84% |
| 27 | 2.03 to 2.17 | 1.28 | 0.11 | 0.991 | Lu 83% |
| 28 | 2.06 to 2.20 | 1.30 | 0.11 | 0.990 | Lu 84% |
| 29 | 2.10 to 2.21 | 1.29 | 0.10 | 0.990 | Lu 84% |
| 30 | 2.12 to 2.24 | 1.31 | 0.10 | 0.990 | Lu 83% |
| 31 | 2.13 to 2.27 | 1.29 | 0.08 | 0.990 | Lu 84% |
| 32 | 2.16 to 2.31 | 1.28 | 0.13 | 0.989 | Lu 86% |
| 33 | 2.20 to 2.32 | 1.24 | 0.13 | 0.989 | Lu 86% |
| 34 | 2.21 to 2.35 | 1.28 | 0.13 | 0.989 | Lu 86% |
| 35 | 2.23 to 2.39 | 1.30 | 0.12 | 0.988 | Lu 87% |
| 36 | 2.26 to 2.42 | 1.29 | 0.10 | 0.988 | Lu 87% |
| 37 | 2.34 to 2.44 | 1.32 | 0.09 | 0.988 | Lu 89% |
| 38 | 2.36 to 2.46 | 1.35 | 0.09 | 0.988 | Lu 89% |
| 39 | 2.38 to 2.50 | 1.36 | 0.08 | 0.987 | Lu 89% |
| 40 | 2.40 to 2.52 | 1.36 | 0.09 | 0.987 | Lu 89% |
| 41 | 2.46 to 2.54 | 1.33 | 0.10 | 0.987 | Lu 88% |
| 42 | 2.48 to 2.57 | 1.35 | 0.09 | 0.987 | Lu 89% |
| 43 | 2.51 to 2.61 | 1.34 | 0.06 | 0.986 | Lu 89% |
| 44 | 2.53 to 2.64 | 1.32 | 0.06 | 0.986 | Lu 88% |
| 45 | 2.59 to 2.65 | 1.39 | 0.10 | 0.986 | Lu 88% |
| 46 | 2.60 to 2.70 | 1.37 | 0.07 | 0.985 | Lu 88% |
| 47 | 2.62 to 2.72 | 1.37 | 0.08 | 0.985 | Lu 89% |
| 48 | 2.66 to 2.73 | 1.37 | 0.08 | 0.985 | Lu 89% |
| 49 | 2.70 to 2.78 | 1.39 | 0.08 | 0.984 | Lu 90% |
| 50 | 2.72 to 2.80 | 1.39 | 0.07 | 0.984 | Lu 90% |
| 51 | 2.74 to 2.84 | 1.43 | 0.08 | 0.984 | Lu 90% |
| 52 | 2.78 to 2.86 | 1.44 | 0.08 | 0.983 | Lu 91% |
| 53 | 2.81 to 2.87 | 1.45 | 0.09 | 0.983 | Lu 92% |
| 54 | 2.84 to 2.89 | 1.41 | 0.09 | 0.983 | Lu 91% |
| 55 | 2.85 to 2.97 | 1.41 | 0.08 | 0.982 | Lu 91% |
| 56 | 2.90 to 2.98 | 1.41 | 0.08 | 0.982 | Lu 90% |
| 57 | 2.94 to 3.03 | 1.45 | 0.07 | 0.981 | Lu 89% |
| 58 | 2.97 to 3.05 | 1.44 | 0.07 | 0.981 | Lu 90% |
| 59 | 2.99 to 3.12 | 1.50 | 0.07 | 0.981 | Lu 90% |
| 60 | 3.03 to 3.15 | 1.48 | 0.05 | 0.980 | Lu 89% |
| 61 | 3.04 to 3.17 | 1.49 | 0.06 | 0.980 | Lu 85% |
| 62 | 3.07 to 3.19 | 1.50 | 0.06 | 0.979 | Lu 89% |
| 63 | 3.12 to 3.23 | 1.52 | 0.05 | 0.979 | Lu 88% |
| 64 | 3.14 to 3.24 | 1.57 | 0.04 | 0.978 | Lu 86% |
| 65 | 3.21 to 3.28 | 1.60 | 0.06 | 0.978 | Lu 84% |
| 66 | 3.24 to 3.31 | 1.60 | 0.06 | 0.977 | Lu 82% |
| 67 | 3.27 to 3.33 | 1.63 | 0.04 | 0.977 | Lu 81% |
| 68 | 3.29 to 3.37 | 1.64 | 0.04 | 0.977 | Lu 84% |
| 69 | 3.32 to 3.40 | 1.65 | 0.05 | 0.976 | Lu 82% |
| 70 | 3.34 to 3.41 | 1.66 | 0.05 | 0.976 | Lu 83% |
| 71 | 3.39 to 3.46 | 1.65 | 0.06 | 0.976 | Lu 84% |
| 72 | 3.42 to 3.47 | 1.66 | 0.06 | 0.975 | Lu 86% |
| 73 | 3.44 to 3.54 | 1.65 | 0.03 | 0.974 | Lu 83% |
| 74 | 3.49 to 3.57 | 1.66 | 0.04 | 0.974 | Lu 86% |
| 75 | 3.51 to 3.62 | 1.63 | 0.05 | 0.973 | Lu 85% |
| 76 | 3.55 to 3.65 | 1.62 | 0.07 | 0.973 | Lu 84% |
| 77 | 3.57 to 3.68 | 1.58 | 0.07 | 0.972 | Lu 82% |
| 78 | 3.61 to 3.72 | 1.56 | 0.02 | 0.972 | Lu 78% |
| 79 | 3.70 to 3.74 | 1.49 | 0.05 | 0.971 | Lu 72% |
| 80 | 3.70 to 3.75 | 1.55 | 0.04 | 0.971 | Lu 77% |
| 81 | 3.77 to 3.85 | 1.51 | 0.04 | 0.970 | Lu 70% |
| 82 | 3.79 to 3.88 | 1.50 | 0.05 | 0.969 | Lu 67% |
| 83 | 3.85 to 3.96 | 1.50 | 0.03 | 0.968 | Lu 68% |
| 84 | 3.86 to 4.01 | 1.53 | 0.01 | 0.968 | Lu 71% |
| 85 | 4.55 to 4.60 | 1.42 | 0.01 | 0.957 | Ge 75% |
| 86 | 4.60 to 4.61 | 1.40 | 0.02 | 0.956 | Ge 77% |
| 87 | 4.63 to 4.75 | 1.73 | 0.01 | 0.955 | Ge 82% |
| 88 | 4.67 to 4.83 | 1.74 | 0.01 | 0.953 | Ge 79% |
| 89 | 4.78 to 4.86 | 1.74 | 0.01 | 0.952 | Ge 78% |
| 90 | 4.80 to 4.93 | 1.72 | 0.02 | 0.951 | Ge 76% |
| 91 | 4.87 to 4.96 | 1.74 | 0.02 | 0.950 | Ge 76% |
| 92 | 4.91 to 4.98 | 1.73 | 0.01 | 0.949 | Ge 76% |
| 93 | 5.63 to 5.64 | 1.15 | 0.02 | 0.935 | Ge 89% |
| 94 | 5.65 to 5.72 | 1.17 | 0.01 | 0.934 | Ge 86% |
| 95 | 5.87 to 5.90 | 1.23 | 0.01 | 0.929 | Ge 86% |
| 96 | 5.93 to 6.06 | 1.21 | 0.02 | 0.927 | Ge 88% |

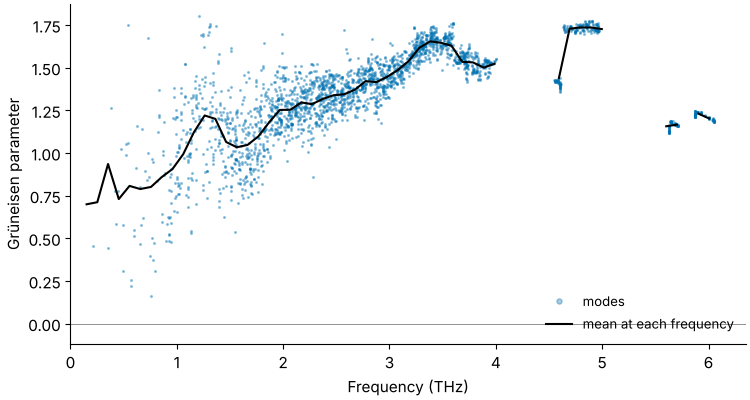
The volume Grüneisen parameters of 2,500 modes of ordering F1-1 picked at random from the mesh, of which 1 lie outside the plot. A positive one softens as the crystal swells. Modes with a negative one hold 0.0% of the heat capacity at 300 K.

#### Expansion to first order

Warming at a fixed cell builds up a thermal pressure, positive in compression, whose slope with temperature is Σ c·γᵢ/V over the modes, where c is a mode's heat capacity. Letting the cell yield turns that into α = S·Σ c·γ/V. At 300 K, Cv = 2.9409 k per atom and V = 25.706 Å³ per atom, so Cv/V = 1.5795 MPa/K.

| Direction | γ, weighted by heat capacity | Thermal pressure's slope (MPa/K) | α (10⁻⁶/K) |
| --- | --- | --- | --- |
| xx | 1.459 | 2.304 | 13.50 |
| yy | 1.229 | 1.942 | 7.08 |
| zz | 1.397 | 2.206 | 12.42 |
| yz | 0.000 | 0.000 | 0.00 |
| xz | 0.000 | 0.000 | 0.00 |
| xy | 0.000 | 0.000 | 0.00 |

The first three add up to a volume coefficient of 33.0×10⁻⁶/K, and the shears are engineering strains. The tensor's principal values are 7.1, 12.4, 13.5×10⁻⁶/K. Zero-point motion alone swells the static cell by 0.24% in volume. The heat capacity at constant pressure adds T·V·α·C·α, which is 0.0404 k per atom at 300 K.

| T (K) | γ = αBV/Cv | α along a (10⁻⁶/K) | along b | along c | α volume | Volume over the static one (%) | Cp (J/(K mol of atoms)) |
| --- | --- | --- | --- | --- | --- | --- | --- |
| 30 | 1.232 | 5.25 | 1.79 | 2.16 | 9.20 | 0.248 | 7.563 |
| 40 | 1.280 | 7.37 | 2.93 | 4.02 | 14.32 | 0.260 | 11.329 |
| 50 | 1.308 | 8.90 | 3.86 | 5.68 | 18.44 | 0.277 | 14.295 |
| 75 | 1.339 | 11.07 | 5.33 | 8.53 | 24.92 | 0.332 | 18.884 |
| 100 | 1.352 | 12.08 | 6.05 | 10.06 | 28.19 | 0.399 | 21.195 |
| 125 | 1.357 | 12.62 | 6.44 | 10.92 | 29.97 | 0.472 | 22.468 |
| 150 | 1.361 | 12.93 | 6.66 | 11.44 | 31.03 | 0.548 | 23.235 |
| 200 | 1.364 | 13.26 | 6.90 | 12.00 | 32.15 | 0.706 | 24.077 |
| 250 | 1.365 | 13.41 | 7.01 | 12.27 | 32.70 | 0.868 | 24.516 |
| 300 | 1.366 | 13.50 | 7.08 | 12.42 | 33.00 | 1.033 | 24.788 |
| 350 | 1.367 | 13.55 | 7.11 | 12.52 | 33.19 | 1.198 | 24.976 |
| 400 | 1.367 | 13.59 | 7.14 | 12.58 | 33.31 | 1.365 | 25.120 |
| 450 | 1.367 | 13.61 | 7.16 | 12.62 | 33.39 | 1.531 | 25.238 |
| 500 | 1.367 | 13.63 | 7.17 | 12.65 | 33.45 | 1.698 | 25.339 |
| 600 | 1.367 | 13.65 | 7.19 | 12.69 | 33.53 | 2.033 | 25.511 |
| 700 | 1.368 | 13.67 | 7.20 | 12.71 | 33.58 | 2.369 | 25.662 |
| 800 | 1.368 | 13.67 | 7.20 | 12.73 | 33.61 | 2.705 | 25.801 |
| 900 | 1.368 | 13.68 | 7.21 | 12.74 | 33.63 | 3.041 | 25.933 |
| 1000 | 1.368 | 13.68 | 7.21 | 12.75 | 33.64 | 3.377 | 26.061 |

Under 30 K the mesh is too coarse for the few modes that count.

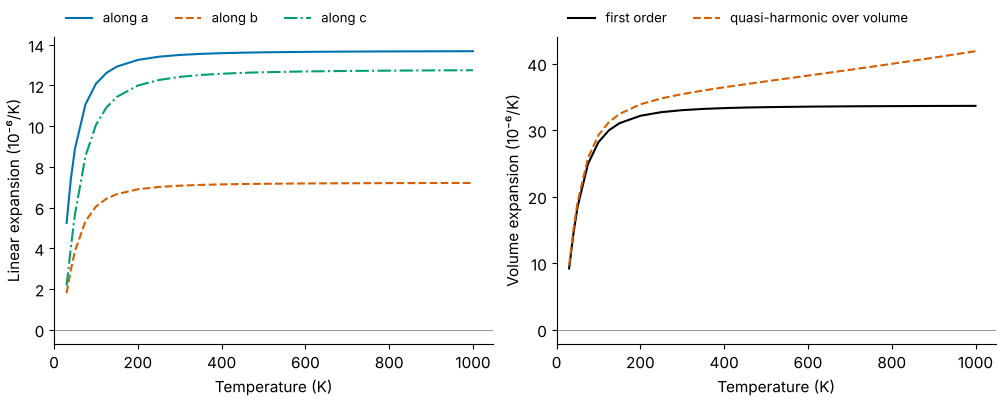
The coefficients of thermal expansion of ordering F1-1, along the conventional cell's axes to first order (left) and of its volume (right). The quasi-harmonic curve ends where its least free energy leaves the volumes in the fit, or at 1,000 K.

#### The quasi-harmonic approximation over volume

At each of these volumes the cell's shape and the atoms were relaxed in the static potential, and the phonons were calculated again. Energies are in meV per atom, the static one being measured from the static minimum.

| Change (%) | Volume (Å³/atom) | Static energy | Static pressure (GPa) | Lowest mode (THz) | Mean (THz) | Phonons' free energy at 0 K | 300 K | 600 K | 900 K | In the fit |
| --- | --- | --- | --- | --- | --- | --- | --- | --- | --- | --- |
| −3.5 | 24.806 | 6.78 | 2.481 | 0.18 | 2.986 | 18.53 | −63.54 | −235.89 | −448.53 | yes |
| −2.0 | 25.192 | 2.16 | 1.370 | 0.17 | 2.923 | 18.13 | −65.18 | −239.11 | −453.35 | yes |
| −1.0 | 25.449 | 0.53 | 0.669 | 0.17 | 2.882 | 17.88 | −66.24 | −241.18 | −456.45 | yes |
| 0.0 | 25.706 | 0.00 | 0.000 | 0.17 | 2.841 | 17.63 | −67.30 | −243.29 | −459.60 | yes |
| 1.0 | 25.963 | 0.52 | −0.639 | 0.17 | 2.801 | 17.37 | −68.40 | −245.45 | −462.82 | yes |
| 2.0 | 26.220 | 2.04 | −1.249 | 0.17 | 2.760 | 17.12 | −69.53 | −247.66 | −466.14 | yes |
| 3.5 | 26.606 | 6.09 | −2.110 | 0.17 | 2.701 | 16.76 | −71.20 | −250.97 | −471.09 | yes |
| 5.0 | 26.991 | 12.15 | −2.912 | 0.17 | 2.642 | 16.39 | −72.94 | −254.40 | −476.22 | yes |
| 7.0 | 27.505 | 23.09 | −3.893 | 0.16 | 2.565 | 15.91 | −75.27 | −258.99 | −483.09 | yes |
| 9.5 | 28.148 | 40.95 | −4.992 | 0.16 | 2.475 | 15.35 | −78.05 | −264.49 | −491.32 | yes |

The static energy is fitted by a third-order Birch–Murnaghan curve, which gives the calculated pressures within 0.01 GPa, and the phonons' free energy by a parabola, which misses it at 300 K by at most 0.070 meV per atom. Their sum F is least at the equilibrium volume. There B = V·∂²F/∂V², α = (∂s/∂V)/B with s the entropy, and Cp = Cv + T·V·B·α².

| T (K) | Volume (Å³/atom) | B (GPa) | α volume (10⁻⁶/K) | The same to first order | Cp (J/(K mol of atoms)) |
| --- | --- | --- | --- | --- | --- |
| 0 | 25.7671 | 65.0 | 0.0 | 0.0 | 0.000 |
| 50 | 25.7771 | 64.8 | 19.1 | 18.4 | 14.351 |
| 75 | 25.7921 | 64.6 | 25.8 | 24.9 | 18.934 |
| 100 | 25.8097 | 64.3 | 29.2 | 28.2 | 21.238 |
| 125 | 25.8297 | 64.1 | 31.2 | 30.0 | 22.507 |
| 150 | 25.8498 | 63.8 | 32.4 | 31.0 | 23.272 |
| 200 | 25.8932 | 63.3 | 33.9 | 32.2 | 24.113 |
| 250 | 25.9375 | 62.8 | 34.8 | 32.7 | 24.556 |
| 300 | 25.9834 | 62.3 | 35.4 | 33.0 | 24.834 |
| 350 | 26.0294 | 61.8 | 36.0 | 33.2 | 25.032 |
| 400 | 26.0770 | 61.2 | 36.4 | 33.3 | 25.187 |
| 450 | 26.1246 | 60.7 | 36.9 | 33.4 | 25.318 |
| 500 | 26.1731 | 60.2 | 37.3 | 33.5 | 25.435 |
| 600 | 26.2717 | 59.1 | 38.2 | 33.5 | 25.645 |
| 700 | 26.3736 | 58.1 | 39.1 | 33.6 | 25.843 |
| 800 | 26.4780 | 57.0 | 40.0 | 33.6 | 26.040 |
| 900 | 26.5850 | 55.9 | 40.9 | 33.6 | 26.239 |
| 1000 | 26.6952 | 54.8 | 41.9 | 33.6 | 26.446 |

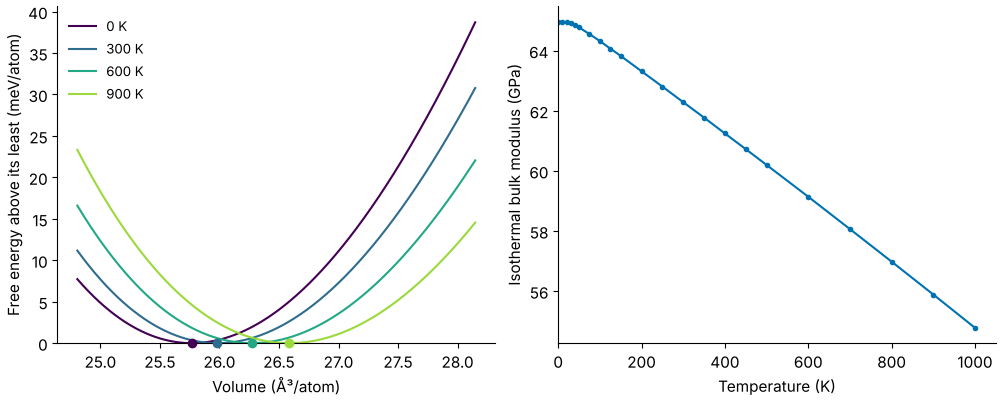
The fitted quasi-harmonic free energy of ordering F1-1 against volume, each curve measured from its own lowest value, with a dot on each minimum that lies inside the range (left). The bulk modulus is the curvature at the minimum (right).

#### Error bars

The first-order calculation was repeated with a supercell of 704 atoms, a mesh of 8×6×4 and strains of ±1.0%. Its lowest mode is 0.24 THz. At 300 K the two runs give the following.

| Run | α along a (10⁻⁶/K) | along b | along c | α volume | γ = αBV/Cv | Static B (GPa) | Cp (J/(K mol of atoms)) | Entropy (J/(K mol of atoms)) |
| --- | --- | --- | --- | --- | --- | --- | --- | --- |
| Main | 13.50 | 7.08 | 12.42 | 33.00 | 1.37 | 65.39 | 24.79 | 47.09 |
| Repeated | 13.36 | 7.25 | 12.61 | 33.22 | 1.37 | 65.36 | 24.79 | 47.09 |

The fit over volume was repeated without an outer volume.

| Fit | B (GPa) | α volume (10⁻⁶/K) |
| --- | --- | --- |
| All volumes | 62.29 | 35.42 |
| Without the smallest | 62.40 | 35.40 |
| Without the largest | 61.98 | 35.61 |

The potential was tested against r²SCAN+rVV10 in a cell of 32 atoms of ordering F1-1, at rest and with every atom moved at random by about 0.06 Å along each axis, one way and then the opposite way. The part of the forces that changes sign is harmonic, and the part that keeps its sign is anharmonic.

| Part | DFT's rms force (eV/Å) | The potential's over DFT's, by least squares | Rms miss |
| --- | --- | --- | --- |
| Harmonic | 0.3528 | 1.01 | 5% |
| Anharmonic | 0.0551 | 0.97 | 14% |

Scaling each set of constants to match DFT gives a further row. The expansion goes as the cubic constants over the square of the harmonic ones, γ as their plain ratio, B as the harmonic ones, and the entropy as −1.5R times their logarithm.

| Value | Source | Arithmetic | Change |
| --- | --- | --- | --- |
| Volume expansion, first order (10⁻⁶/K) | supercell, mesh and strain | 33.22 − 33.00 | 0.22 |
| Volume expansion, first order (10⁻⁶/K) | the two theories | 35.42 − 33.00 | 2.42 |
| Volume expansion, first order (10⁻⁶/K) | the overall force ratio to DFT | 33.00 × (1.01²/0.97 − 1) | 1.70 |
| Volume expansion, quasi-harmonic over volume (10⁻⁶/K) | the two theories | 33.00 − 35.42 | −2.42 |
| Volume expansion, quasi-harmonic over volume (10⁻⁶/K) | the fit's range | 35.61 − 35.42 | 0.19 |
| Volume expansion, quasi-harmonic over volume (10⁻⁶/K) | the overall force ratio to DFT | 35.42 × (1.01²/0.97 − 1) | 1.83 |
| Grüneisen parameter, αBV/Cv | supercell, mesh and strain | 1.37 − 1.37 | 0.00 |
| Grüneisen parameter, αBV/Cv | the two theories | 2.42 × 0.0414, which is BV/Cv in 10⁶ K | 0.10 |
| Grüneisen parameter, αBV/Cv | the overall force ratio to DFT | 1.37 × (1.01/0.97 − 1) | 0.06 |
| Cp (J/(K mol of atoms)) | supercell, mesh and strain | 24.79 − 24.79 | 0.00 |
| Cp (J/(K mol of atoms)) | the expansion's bar | 2 × 2.97/33.00 × 0.34, which is Cp − Cv | 0.06 |
| Vibrational entropy (J/(K mol of atoms)) | supercell, mesh and strain | 47.09 − 47.09 | 0.00 |
| Vibrational entropy (J/(K mol of atoms)) | the overall force ratio to DFT | 1.5R × ln 1.01 | 0.12 |
| Static bulk modulus (GPa) | supercell, mesh and strain | 65.36 − 65.39 | −0.03 |
| Static bulk modulus (GPa) | the overall force ratio to DFT | 65.39 × (1/1.01 − 1) | −0.65 |
| Bulk modulus, quasi-harmonic over volume (GPa) | the fit's range | 61.98 − 62.29 | −0.31 |
| Bulk modulus, quasi-harmonic over volume (GPa) | the overall force ratio to DFT | 62.29 × (1/1.01 − 1) | −0.62 |

A value's bar is the root of the sum of the squares of its changes, and at least one in the last place that is printed.

### Ordering F1-9

The ordering (P1, 64 atoms) was taken from DFT and relaxed again in the learned potential, since phonons need a structure at rest in the forces that are used. Its volume went from 25.785 to 25.742 Å³ per atom, a change of −0.2%, and the furthest that an atom moved within the cell was 0.086 Å. The conventional cell is then a = 11.671, b = 11.679 and c = 14.285 Å, with α = 107.5°, β = 107.7° and γ = 103.8°.

The force constants come from moving each of the 64 atoms of the primitive cell by ±0.02 Å along three axes, in a supercell of 1664 atoms whose shortest repeat is 37.2 Å. On a mesh of 6×6×6 wave vectors, which avoids Γ, the frequencies reach 5.86 THz and average 2.83 THz. The lowest is 0.18 THz, so none is imaginary.

The mesh's modes are spread as follows, per atom of the crystal. Each mode is divided among the elements by their shares of its kinetic energy.

| Frequency (THz) | All | Ge | Lu | Au |
| --- | --- | --- | --- | --- |
| 0.00 to 0.20 | 0.0004 | 0.0000 | 0.0003 | 0.0001 |
| 0.20 to 0.39 | 0.0032 | 0.0002 | 0.0025 | 0.0005 |
| 0.39 to 0.59 | 0.0075 | 0.0004 | 0.0060 | 0.0012 |
| 0.59 to 0.78 | 0.0197 | 0.0009 | 0.0154 | 0.0034 |
| 0.78 to 0.98 | 0.0522 | 0.0022 | 0.0401 | 0.0099 |
| 0.98 to 1.17 | 0.0813 | 0.0032 | 0.0613 | 0.0168 |
| 1.17 to 1.37 | 0.1071 | 0.0041 | 0.0803 | 0.0227 |
| 1.37 to 1.56 | 0.1295 | 0.0053 | 0.0988 | 0.0254 |
| 1.56 to 1.76 | 0.1541 | 0.0066 | 0.1227 | 0.0248 |
| 1.76 to 1.95 | 0.1576 | 0.0061 | 0.1261 | 0.0254 |
| 1.95 to 2.15 | 0.1820 | 0.0063 | 0.1515 | 0.0241 |
| 2.15 to 2.34 | 0.2056 | 0.0070 | 0.1766 | 0.0220 |
| 2.34 to 2.54 | 0.2150 | 0.0065 | 0.1909 | 0.0176 |
| 2.54 to 2.73 | 0.2053 | 0.0058 | 0.1846 | 0.0149 |
| 2.73 to 2.93 | 0.2148 | 0.0046 | 0.1982 | 0.0120 |
| 2.93 to 3.13 | 0.1845 | 0.0034 | 0.1670 | 0.0141 |
| 3.13 to 3.32 | 0.1771 | 0.0032 | 0.1542 | 0.0196 |
| 3.32 to 3.52 | 0.1793 | 0.0028 | 0.1451 | 0.0313 |
| 3.52 to 3.71 | 0.1645 | 0.0023 | 0.1311 | 0.0311 |
| 3.71 to 3.91 | 0.1208 | 0.0014 | 0.0859 | 0.0336 |
| 3.91 to 4.10 | 0.0625 | 0.0013 | 0.0378 | 0.0234 |
| 4.10 to 4.30 | 0.0012 | 0.0001 | 0.0006 | 0.0005 |
| 4.30 to 4.49 | 0.0312 | 0.0235 | 0.0074 | 0.0004 |
| 4.49 to 4.69 | 0.0495 | 0.0390 | 0.0104 | 0.0001 |
| 4.69 to 4.88 | 0.0768 | 0.0585 | 0.0181 | 0.0002 |
| 4.88 to 5.08 | 0.0924 | 0.0719 | 0.0205 | 0.0001 |
| 5.47 to 5.67 | 0.0312 | 0.0271 | 0.0041 | 0.0000 |
| 5.67 to 5.86 | 0.0937 | 0.0812 | 0.0124 | 0.0001 |

#### Heat capacity and entropy

With x = hν/kT, a mode adds k·x²eˣ/(eˣ − 1)² to the heat capacity, k[x/(eˣ − 1) − ln(1 − e⁻ˣ)] to the entropy, and hν/2 + kT ln(1 − e⁻ˣ) to the free energy. These are averaged over the mesh, and given per atom. The mean square frequency is 9.40 THz², which corresponds to a Debye temperature of (h/k)·√(5⟨ν²⟩/3) = 190 K.

| T (K) | Free energy (meV) | Energy (meV) | Entropy (k) | Cv (k) | Cv (J/(g K)) |
| --- | --- | --- | --- | --- | --- |
| 0 | 17.58 | 17.58 | 0.0000 | 0.0000 | 0.0000 |
| 30 | 17.27 | 18.36 | 0.4222 | 0.9181 | 0.0463 |
| 40 | 16.77 | 19.35 | 0.7500 | 1.3672 | 0.0689 |
| 50 | 15.97 | 20.69 | 1.0948 | 1.7209 | 0.0868 |
| 75 | 12.72 | 25.05 | 1.9091 | 2.2671 | 0.1143 |
| 100 | 7.83 | 30.26 | 2.6030 | 2.5404 | 0.1281 |
| 125 | 1.58 | 35.91 | 3.1874 | 2.6891 | 0.1356 |
| 150 | −5.84 | 41.81 | 3.6861 | 2.7772 | 0.1400 |
| 200 | −23.55 | 54.00 | 4.4996 | 2.8705 | 0.1447 |
| 250 | −44.37 | 66.48 | 5.1455 | 2.9158 | 0.1470 |
| 300 | −67.73 | 79.10 | 5.6796 | 2.9411 | 0.1483 |
| 350 | −93.20 | 91.81 | 6.1342 | 2.9565 | 0.1490 |
| 400 | −120.50 | 104.57 | 6.5297 | 2.9666 | 0.1496 |
| 450 | −149.41 | 117.37 | 6.8795 | 2.9735 | 0.1499 |
| 500 | −179.74 | 130.19 | 7.1931 | 2.9785 | 0.1502 |
| 600 | −244.13 | 155.89 | 7.7367 | 2.9850 | 0.1505 |
| 700 | −312.84 | 181.63 | 8.1972 | 2.9890 | 0.1507 |
| 800 | −385.23 | 207.40 | 8.5965 | 2.9916 | 0.1508 |
| 900 | −460.86 | 233.19 | 8.9490 | 2.9933 | 0.1509 |
| 1000 | −539.36 | 258.99 | 9.2644 | 2.9946 | 0.1510 |

#### Stiffness

The cell was strained by ±0.6% in each of the six Voigt directions, with shears as engineering strains, and its atoms were relaxed each time. x, y and z are the Cartesian axes in which the conventional cell's unit vectors are a = (1.000, 0.005, 0.001), b = (−0.244, 0.970, −0.001), c = (−0.303, −0.386, 0.872). Stresses are in GPa, and positive in tension.

| Strain | xx | yy | zz | yz | xz | xy | Energy (meV/atom) | Largest shift (Å) |
| --- | --- | --- | --- | --- | --- | --- | --- | --- |
| +xx | 0.732 | 0.163 | 0.262 | 0.007 | 0.008 | 0.024 | 0.357 | 0.010 |
| −xx | −0.756 | −0.169 | −0.271 | −0.007 | −0.009 | −0.024 | 0.364 | 0.010 |
| +yy | 0.163 | 0.719 | 0.271 | 0.001 | 0.005 | −0.053 | 0.348 | 0.011 |
| −yy | −0.169 | −0.740 | −0.281 | −0.001 | −0.005 | 0.056 | 0.357 | 0.012 |
| +zz | 0.261 | 0.270 | 0.638 | 0.002 | 0.000 | 0.022 | 0.311 | 0.010 |
| −zz | −0.272 | −0.281 | −0.656 | −0.001 | 0.001 | −0.022 | 0.315 | 0.009 |
| +yz | 0.006 | 0.000 | 0.001 | 0.153 | 0.009 | −0.003 | 0.076 | 0.014 |
| −yz | −0.008 | −0.002 | −0.003 | −0.152 | −0.009 | 0.004 | 0.076 | 0.015 |
| +xz | 0.006 | 0.003 | −0.002 | 0.009 | 0.151 | −0.003 | 0.075 | 0.014 |
| −xz | −0.010 | −0.006 | −0.001 | −0.009 | −0.151 | 0.004 | 0.075 | 0.014 |
| +xy | 0.023 | −0.055 | 0.022 | −0.003 | −0.003 | 0.148 | 0.072 | 0.007 |
| −xy | −0.025 | 0.053 | −0.022 | 0.004 | 0.003 | −0.149 | 0.074 | 0.007 |

Each column of the stiffness is the difference between two such stresses over 0.012. So C₁₁ = (0.732 − (−0.756))/0.012 = 123.9 GPa. Making the matrix symmetric and giving it the relaxed structure's symmetry changes no entry by more than 0.1 GPa.

| C (GPa) | xx | yy | zz | yz | xz | xy |
| --- | --- | --- | --- | --- | --- | --- |
| xx | 123.9 | 27.6 | 44.4 | 1.2 | 1.4 | 4.0 |
| yy | 27.6 | 121.6 | 45.9 | 0.2 | 0.8 | −9.1 |
| zz | 44.4 | 45.9 | 107.8 | 0.3 | 0.0 | 3.7 |
| yz | 1.2 | 0.2 | 0.3 | 25.4 | 1.5 | −0.6 |
| xz | 1.4 | 0.8 | 0.0 | 1.5 | 25.2 | −0.6 |
| xy | 4.0 | −9.1 | 3.7 | −0.6 | −0.6 | 24.8 |

Its least eigenvalue is 22.7 GPa, so it resists every strain. Its inverse is the compliance S, and one over the sum of S's upper left nine entries is the static bulk modulus under even pressure, 65.4 GPa.

#### Grüneisen parameters

The force constants were calculated again in each of the twelve strained cells. A mode with eigenvector e and angular frequency ω then has γᵢ = −⟨e|∂D/∂εᵢ|e⟩/(2ω²) = −∂ln ω/∂εᵢ, where D is the dynamical matrix, and its volume parameter is the mean of γ along x, y and z. The optical modes at Γ are these. Modes within 0.005 THz share their mean.

| Mode | THz | Mostly | γ xx | γ yy | γ zz | γ volume |
| --- | --- | --- | --- | --- | --- | --- |
| 4 | 0.90 | Lu 75% | 0.15 | 0.92 | 1.35 | 0.80 |
| 5 | 0.94 | Lu 76% | 1.39 | 0.35 | 1.92 | 1.22 |
| 6 | 0.99 | Lu 74% | 2.03 | 1.40 | 1.10 | 1.51 |
| 7 | 1.02 | Lu 77% | 0.60 | 1.78 | 0.32 | 0.90 |
| 8 | 1.04 | Lu 79% | 1.59 | 2.00 | 0.94 | 1.51 |
| 9 | 1.05 | Lu 76% | 0.96 | 0.66 | 1.25 | 0.96 |
| 10 | 1.09 | Lu 73% | 1.17 | 1.44 | 0.82 | 1.15 |
| 11 | 1.15 | Lu 79% | 1.49 | 0.99 | 1.00 | 1.16 |
| 12 | 1.15 | Lu 74% | 1.49 | 0.99 | 1.00 | 1.16 |
| 13 | 1.20 | Lu 78% | 1.69 | 1.40 | 0.51 | 1.20 |
| 14 | 1.23 | Lu 76% | 0.88 | 1.68 | 0.77 | 1.11 |
| 15 | 1.25 | Lu 80% | 0.48 | 0.78 | 0.76 | 0.67 |
| 16 | 1.27 | Lu 71% | 1.27 | 0.84 | 1.39 | 1.17 |
| 17 | 1.31 | Lu 76% | 0.81 | 0.75 | 0.84 | 0.80 |
| 18 | 1.33 | Lu 79% | 1.35 | 1.19 | 0.42 | 0.99 |
| 19 | 1.34 | Lu 77% | 1.54 | 1.00 | 0.36 | 0.97 |
| 20 | 1.36 | Lu 76% | 0.88 | 0.64 | 0.22 | 0.58 |
| 21 | 1.42 | Lu 74% | 0.65 | 0.75 | 1.06 | 0.82 |
| 22 | 1.43 | Lu 79% | 0.86 | 0.57 | 1.22 | 0.88 |
| 23 | 1.46 | Lu 76% | 0.98 | 0.83 | 1.78 | 1.20 |
| 24 | 1.48 | Lu 80% | 0.83 | 1.33 | 1.02 | 1.06 |
| 25 | 1.50 | Lu 80% | 1.17 | 0.83 | 1.07 | 1.02 |
| 26 | 1.53 | Lu 69% | 1.24 | 1.37 | 1.14 | 1.25 |
| 27 | 1.55 | Lu 76% | 0.78 | 0.74 | 0.71 | 0.74 |
| 28 | 1.60 | Lu 72% | 0.93 | 0.86 | 1.53 | 1.11 |
| 29 | 1.61 | Lu 86% | 0.62 | 0.77 | 1.05 | 0.82 |
| 30 | 1.62 | Lu 82% | 0.96 | 0.69 | 0.89 | 0.85 |
| 31 | 1.69 | Lu 91% | 0.89 | 0.81 | 0.99 | 0.90 |
| 32 | 1.70 | Lu 74% | 1.42 | 2.00 | 0.51 | 1.31 |
| 33 | 1.71 | Lu 77% | 1.48 | 1.86 | 1.01 | 1.45 |
| 34 | 1.73 | Lu 77% | 1.40 | 1.82 | 0.72 | 1.31 |
| 35 | 1.79 | Lu 70% | 1.38 | 1.45 | 0.48 | 1.10 |
| 36 | 1.80 | Lu 76% | 1.32 | 1.27 | 0.73 | 1.11 |
| 37 | 1.82 | Lu 71% | 1.49 | 1.24 | 0.62 | 1.12 |
| 38 | 1.83 | Lu 78% | 1.08 | 1.18 | 0.72 | 1.00 |
| 39 | 1.85 | Lu 76% | 1.42 | 1.53 | 0.82 | 1.25 |
| 40 | 1.87 | Lu 81% | 1.21 | 0.99 | 0.78 | 0.99 |
| 41 | 1.89 | Lu 85% | 0.88 | 1.33 | 0.77 | 0.99 |
| 42 | 1.90 | Lu 78% | 0.90 | 1.65 | 0.80 | 1.12 |
| 43 | 1.92 | Lu 77% | 1.78 | 1.12 | 1.00 | 1.30 |
| 44 | 1.96 | Lu 85% | 1.54 | 1.77 | 0.44 | 1.25 |
| 45 | 1.97 | Lu 87% | 1.20 | 1.44 | 0.78 | 1.14 |
| 46 | 1.98 | Lu 71% | 1.30 | 1.57 | 0.82 | 1.23 |
| 47 | 2.00 | Lu 89% | 1.11 | 1.23 | 0.86 | 1.07 |
| 48 | 2.01 | Lu 79% | 1.65 | 1.25 | 1.20 | 1.37 |
| 49 | 2.02 | Lu 79% | 1.40 | 1.08 | 1.53 | 1.34 |
| 50 | 2.03 | Lu 84% | 1.60 | 1.49 | 1.13 | 1.41 |
| 51 | 2.06 | Lu 81% | 1.40 | 1.32 | 1.42 | 1.38 |
| 52 | 2.07 | Lu 86% | 1.55 | 1.52 | 1.07 | 1.38 |
| 53 | 2.09 | Lu 84% | 1.18 | 1.79 | 1.34 | 1.44 |
| 54 | 2.13 | Lu 84% | 1.30 | 1.23 | 1.33 | 1.29 |
| 55 | 2.16 | Lu 89% | 1.13 | 1.34 | 1.27 | 1.25 |
| 56 | 2.17 | Lu 89% | 1.52 | 1.04 | 1.57 | 1.38 |
| 57 | 2.18 | Lu 88% | 1.51 | 1.44 | 1.40 | 1.45 |
| 58 | 2.20 | Lu 83% | 1.47 | 1.47 | 1.42 | 1.45 |
| 59 | 2.22 | Lu 88% | 1.52 | 1.18 | 0.95 | 1.22 |
| 60 | 2.24 | Lu 89% | 1.36 | 1.51 | 1.29 | 1.39 |
| 61 | 2.24 | Lu 90% | 1.36 | 1.51 | 1.29 | 1.39 |
| 62 | 2.25 | Lu 90% | 1.57 | 1.44 | 1.02 | 1.34 |
| 63 | 2.26 | Lu 87% | 1.34 | 1.46 | 1.19 | 1.33 |
| 64 | 2.26 | Lu 84% | 1.44 | 1.45 | 1.15 | 1.35 |
| 65 | 2.28 | Lu 92% | 1.63 | 1.35 | 1.30 | 1.43 |
| 66 | 2.29 | Lu 89% | 1.63 | 1.25 | 1.04 | 1.31 |
| 67 | 2.30 | Lu 90% | 1.40 | 1.31 | 1.26 | 1.32 |
| 68 | 2.30 | Lu 88% | 1.40 | 1.31 | 1.26 | 1.32 |
| 69 | 2.32 | Lu 85% | 1.54 | 1.46 | 1.15 | 1.39 |
| 70 | 2.33 | Lu 83% | 1.51 | 1.27 | 1.06 | 1.28 |
| 71 | 2.36 | Lu 84% | 1.38 | 1.43 | 1.21 | 1.34 |
| 72 | 2.37 | Lu 82% | 1.28 | 1.56 | 1.07 | 1.30 |
| 73 | 2.38 | Lu 84% | 1.63 | 1.35 | 1.12 | 1.37 |
| 74 | 2.39 | Lu 89% | 1.34 | 1.61 | 1.05 | 1.33 |
| 75 | 2.40 | Lu 85% | 1.46 | 1.45 | 1.26 | 1.39 |
| 76 | 2.42 | Lu 89% | 1.16 | 1.17 | 0.93 | 1.09 |
| 77 | 2.43 | Lu 90% | 1.35 | 1.49 | 1.45 | 1.43 |
| 78 | 2.44 | Lu 84% | 1.27 | 1.45 | 1.13 | 1.28 |
| 79 | 2.45 | Lu 89% | 1.16 | 1.37 | 1.47 | 1.33 |
| 80 | 2.45 | Lu 84% | 1.16 | 1.37 | 1.47 | 1.33 |
| 81 | 2.49 | Lu 85% | 1.44 | 1.28 | 1.07 | 1.26 |
| 82 | 2.52 | Lu 92% | 1.56 | 1.59 | 1.36 | 1.50 |
| 83 | 2.53 | Lu 91% | 1.35 | 1.37 | 1.16 | 1.29 |
| 84 | 2.55 | Lu 90% | 1.33 | 1.36 | 1.16 | 1.29 |
| 85 | 2.56 | Lu 90% | 1.33 | 1.36 | 1.16 | 1.29 |
| 86 | 2.58 | Lu 87% | 1.48 | 1.25 | 1.10 | 1.28 |
| 87 | 2.59 | Lu 90% | 1.32 | 1.48 | 1.20 | 1.34 |
| 88 | 2.60 | Lu 84% | 1.14 | 1.37 | 0.97 | 1.16 |
| 89 | 2.63 | Lu 86% | 1.46 | 1.36 | 1.04 | 1.29 |
| 90 | 2.63 | Lu 89% | 1.60 | 1.54 | 1.21 | 1.45 |
| 91 | 2.66 | Lu 86% | 1.35 | 1.50 | 1.27 | 1.37 |
| 92 | 2.67 | Lu 90% | 1.41 | 1.38 | 1.38 | 1.39 |
| 93 | 2.68 | Lu 92% | 1.61 | 1.70 | 1.05 | 1.45 |
| 94 | 2.70 | Lu 92% | 1.64 | 1.47 | 1.10 | 1.40 |
| 95 | 2.70 | Lu 87% | 1.64 | 1.47 | 1.10 | 1.40 |
| 96 | 2.73 | Lu 92% | 1.27 | 1.37 | 1.33 | 1.32 |
| 97 | 2.74 | Lu 91% | 1.35 | 1.38 | 1.34 | 1.36 |
| 98 | 2.75 | Lu 92% | 1.52 | 1.26 | 1.18 | 1.32 |
| 99 | 2.78 | Lu 92% | 1.43 | 1.63 | 1.10 | 1.38 |
| 100 | 2.79 | Lu 93% | 1.47 | 1.63 | 1.13 | 1.41 |
| 101 | 2.80 | Lu 91% | 1.60 | 1.62 | 1.07 | 1.43 |
| 102 | 2.81 | Lu 90% | 1.28 | 1.60 | 1.40 | 1.42 |
| 103 | 2.82 | Lu 93% | 1.28 | 1.60 | 1.40 | 1.42 |
| 104 | 2.83 | Lu 94% | 1.05 | 1.78 | 1.44 | 1.42 |
| 105 | 2.85 | Lu 94% | 1.68 | 1.68 | 1.17 | 1.51 |
| 106 | 2.85 | Lu 93% | 1.68 | 1.68 | 1.17 | 1.51 |
| 107 | 2.87 | Lu 94% | 1.67 | 1.34 | 1.23 | 1.41 |
| 108 | 2.88 | Lu 94% | 1.63 | 1.65 | 0.99 | 1.42 |
| 109 | 2.89 | Lu 91% | 1.38 | 1.37 | 1.40 | 1.38 |
| 110 | 2.90 | Lu 92% | 1.82 | 1.20 | 1.01 | 1.34 |
| 111 | 2.93 | Lu 92% | 1.58 | 1.40 | 1.16 | 1.38 |
| 112 | 2.93 | Lu 92% | 1.58 | 1.40 | 1.16 | 1.38 |
| 113 | 2.94 | Lu 93% | 1.33 | 1.86 | 1.15 | 1.45 |
| 114 | 2.95 | Lu 93% | 1.62 | 1.45 | 1.00 | 1.36 |
| 115 | 2.96 | Lu 94% | 1.41 | 1.63 | 1.44 | 1.49 |
| 116 | 2.98 | Lu 93% | 1.76 | 1.60 | 1.29 | 1.55 |
| 117 | 2.99 | Lu 90% | 1.56 | 1.54 | 1.08 | 1.39 |
| 118 | 3.01 | Lu 91% | 1.50 | 1.78 | 1.08 | 1.46 |
| 119 | 3.02 | Lu 94% | 1.53 | 1.51 | 1.30 | 1.45 |
| 120 | 3.03 | Lu 92% | 1.93 | 1.52 | 1.31 | 1.58 |
| 121 | 3.05 | Lu 94% | 1.66 | 1.62 | 1.10 | 1.46 |
| 122 | 3.06 | Lu 90% | 1.58 | 1.63 | 1.21 | 1.47 |
| 123 | 3.09 | Lu 82% | 1.44 | 1.54 | 1.41 | 1.47 |
| 124 | 3.09 | Lu 91% | 1.44 | 1.54 | 1.41 | 1.47 |
| 125 | 3.12 | Lu 86% | 1.54 | 1.69 | 1.13 | 1.45 |
| 126 | 3.14 | Lu 89% | 1.68 | 1.59 | 1.19 | 1.49 |
| 127 | 3.15 | Lu 83% | 1.19 | 1.36 | 1.63 | 1.39 |
| 128 | 3.17 | Lu 89% | 1.60 | 1.67 | 1.10 | 1.46 |
| 129 | 3.18 | Lu 85% | 1.43 | 1.77 | 1.21 | 1.47 |
| 130 | 3.22 | Lu 90% | 1.65 | 1.63 | 1.09 | 1.46 |
| 131 | 3.24 | Lu 88% | 1.51 | 1.56 | 1.80 | 1.62 |
| 132 | 3.26 | Lu 89% | 1.67 | 1.63 | 1.40 | 1.57 |
| 133 | 3.30 | Lu 81% | 1.90 | 1.42 | 1.59 | 1.63 |
| 134 | 3.32 | Lu 79% | 1.42 | 1.82 | 1.51 | 1.58 |
| 135 | 3.33 | Lu 82% | 1.18 | 2.28 | 1.46 | 1.64 |
| 136 | 3.34 | Lu 79% | 1.39 | 1.79 | 1.50 | 1.56 |
| 137 | 3.37 | Lu 82% | 1.88 | 1.63 | 1.37 | 1.62 |
| 138 | 3.38 | Lu 84% | 1.46 | 1.76 | 1.46 | 1.56 |
| 139 | 3.38 | Lu 88% | 1.46 | 1.76 | 1.46 | 1.56 |
| 140 | 3.41 | Lu 86% | 1.81 | 1.56 | 1.20 | 1.52 |
| 141 | 3.42 | Lu 81% | 1.32 | 1.83 | 1.41 | 1.52 |
| 142 | 3.44 | Lu 82% | 1.84 | 1.66 | 1.51 | 1.67 |
| 143 | 3.46 | Lu 80% | 1.33 | 1.66 | 1.63 | 1.54 |
| 144 | 3.48 | Lu 77% | 1.68 | 1.38 | 1.86 | 1.64 |
| 145 | 3.50 | Lu 86% | 1.61 | 1.73 | 1.47 | 1.61 |
| 146 | 3.53 | Lu 82% | 1.42 | 1.70 | 1.51 | 1.54 |
| 147 | 3.53 | Lu 79% | 1.47 | 1.93 | 1.58 | 1.66 |
| 148 | 3.56 | Lu 78% | 1.66 | 1.53 | 1.83 | 1.67 |
| 149 | 3.57 | Lu 85% | 1.36 | 1.75 | 1.88 | 1.67 |
| 150 | 3.59 | Lu 73% | 2.02 | 1.37 | 1.34 | 1.58 |
| 151 | 3.62 | Lu 84% | 1.30 | 1.58 | 1.87 | 1.58 |
| 152 | 3.63 | Lu 77% | 1.63 | 1.33 | 1.54 | 1.50 |
| 153 | 3.65 | Lu 82% | 1.57 | 1.54 | 1.81 | 1.64 |
| 154 | 3.66 | Lu 83% | 1.54 | 1.61 | 1.45 | 1.53 |
| 155 | 3.67 | Lu 78% | 1.62 | 1.40 | 1.61 | 1.54 |
| 156 | 3.69 | Lu 75% | 1.40 | 1.68 | 1.52 | 1.53 |
| 157 | 3.70 | Lu 76% | 1.39 | 1.93 | 1.60 | 1.64 |
| 158 | 3.74 | Lu 71% | 1.43 | 1.42 | 1.78 | 1.54 |
| 159 | 3.76 | Lu 74% | 1.32 | 1.26 | 2.06 | 1.55 |
| 160 | 3.78 | Lu 61% | 1.11 | 1.81 | 1.37 | 1.43 |
| 161 | 3.79 | Lu 60% | 1.74 | 1.20 | 1.43 | 1.46 |
| 162 | 3.81 | Lu 79% | 1.34 | 1.52 | 1.67 | 1.51 |
| 163 | 3.84 | Lu 80% | 1.35 | 1.47 | 1.87 | 1.57 |
| 164 | 3.92 | Lu 64% | 1.37 | 1.27 | 1.69 | 1.44 |
| 165 | 3.96 | Lu 68% | 1.39 | 1.46 | 1.83 | 1.56 |
| 166 | 4.02 | Lu 59% | 1.64 | 1.64 | 1.31 | 1.53 |
| 167 | 4.07 | Lu 64% | 1.29 | 1.64 | 1.57 | 1.50 |
| 168 | 4.10 | Lu 49% | 1.62 | 1.72 | 0.91 | 1.41 |
| 169 | 4.39 | Ge 73% | 1.44 | 1.34 | 1.41 | 1.40 |
| 170 | 4.45 | Ge 78% | 1.50 | 1.65 | 1.41 | 1.52 |
| 171 | 4.57 | Ge 81% | 1.52 | 1.79 | 1.58 | 1.63 |
| 172 | 4.59 | Ge 79% | 1.66 | 1.63 | 1.80 | 1.69 |
| 173 | 4.68 | Ge 76% | 1.53 | 1.78 | 1.38 | 1.56 |
| 174 | 4.70 | Ge 77% | 1.79 | 1.78 | 1.50 | 1.69 |
| 175 | 4.72 | Ge 73% | 1.88 | 1.59 | 1.08 | 1.52 |
| 176 | 4.77 | Ge 78% | 1.47 | 1.74 | 1.64 | 1.62 |
| 177 | 4.86 | Ge 79% | 1.76 | 1.87 | 1.50 | 1.71 |
| 178 | 4.87 | Ge 77% | 1.86 | 1.76 | 1.36 | 1.66 |
| 179 | 4.88 | Ge 75% | 1.74 | 1.64 | 1.46 | 1.61 |
| 180 | 4.95 | Ge 76% | 1.75 | 2.08 | 1.44 | 1.76 |
| 181 | 4.97 | Ge 79% | 2.00 | 1.74 | 1.56 | 1.77 |
| 182 | 4.98 | Ge 78% | 1.98 | 1.63 | 1.51 | 1.71 |
| 183 | 5.05 | Ge 79% | 1.99 | 1.76 | 1.32 | 1.69 |
| 184 | 5.06 | Ge 78% | 1.68 | 2.13 | 1.32 | 1.71 |
| 185 | 5.60 | Ge 86% | 1.29 | 0.95 | 1.14 | 1.13 |
| 186 | 5.61 | Ge 88% | 1.40 | 1.39 | 1.04 | 1.28 |
| 187 | 5.68 | Ge 85% | 0.89 | 1.12 | 1.47 | 1.16 |
| 188 | 5.70 | Ge 88% | 1.09 | 1.36 | 1.08 | 1.18 |
| 189 | 5.72 | Ge 86% | 1.20 | 1.32 | 1.08 | 1.20 |
| 190 | 5.78 | Ge 88% | 1.20 | 1.16 | 1.06 | 1.14 |
| 191 | 5.85 | Ge 86% | 1.28 | 1.21 | 1.07 | 1.19 |
| 192 | 5.86 | Ge 86% | 1.33 | 1.46 | 0.88 | 1.22 |

Over the whole mesh, with the branches numbered by frequency at each wave vector:

| Branch | Range (THz) | Mean γ | Its standard deviation | Heat capacity at 300 K (k) | Mostly |
| --- | --- | --- | --- | --- | --- |
| 1 | 0.18 to 0.87 | 0.78 | 0.36 | 0.999 | Lu 78% |
| 2 | 0.22 to 0.91 | 0.94 | 0.32 | 0.999 | Lu 78% |
| 3 | 0.34 to 0.97 | 1.02 | 0.28 | 0.999 | Lu 77% |
| 4 | 0.68 to 1.02 | 1.03 | 0.24 | 0.998 | Lu 77% |
| 5 | 0.83 to 1.04 | 1.09 | 0.21 | 0.998 | Lu 76% |
| 6 | 0.88 to 1.06 | 1.10 | 0.18 | 0.998 | Lu 76% |
| 7 | 0.94 to 1.09 | 1.11 | 0.22 | 0.998 | Lu 76% |
| 8 | 0.97 to 1.12 | 1.17 | 0.18 | 0.998 | Lu 75% |
| 9 | 1.01 to 1.15 | 1.11 | 0.13 | 0.997 | Lu 75% |
| 10 | 1.06 to 1.18 | 1.14 | 0.16 | 0.997 | Lu 75% |
| 11 | 1.11 to 1.23 | 1.12 | 0.14 | 0.997 | Lu 75% |
| 12 | 1.14 to 1.25 | 1.11 | 0.15 | 0.997 | Lu 75% |
| 13 | 1.17 to 1.29 | 1.15 | 0.13 | 0.997 | Lu 75% |
| 14 | 1.21 to 1.33 | 1.11 | 0.15 | 0.997 | Lu 75% |
| 15 | 1.24 to 1.35 | 1.12 | 0.13 | 0.996 | Lu 75% |
| 16 | 1.26 to 1.36 | 1.11 | 0.14 | 0.996 | Lu 75% |
| 17 | 1.29 to 1.39 | 1.15 | 0.13 | 0.996 | Lu 76% |
| 18 | 1.32 to 1.42 | 1.14 | 0.13 | 0.996 | Lu 76% |
| 19 | 1.34 to 1.44 | 1.10 | 0.14 | 0.996 | Lu 76% |
| 20 | 1.38 to 1.47 | 1.12 | 0.15 | 0.996 | Lu 76% |
| 21 | 1.41 to 1.49 | 1.12 | 0.13 | 0.996 | Lu 76% |
| 22 | 1.43 to 1.51 | 1.10 | 0.12 | 0.995 | Lu 76% |
| 23 | 1.45 to 1.53 | 1.07 | 0.12 | 0.995 | Lu 77% |
| 24 | 1.48 to 1.56 | 1.06 | 0.13 | 0.995 | Lu 76% |
| 25 | 1.49 to 1.57 | 1.08 | 0.10 | 0.995 | Lu 77% |
| 26 | 1.51 to 1.59 | 1.09 | 0.10 | 0.995 | Lu 77% |
| 27 | 1.55 to 1.62 | 1.05 | 0.11 | 0.995 | Lu 77% |
| 28 | 1.57 to 1.64 | 1.10 | 0.09 | 0.995 | Lu 77% |
| 29 | 1.59 to 1.66 | 1.07 | 0.10 | 0.994 | Lu 80% |
| 30 | 1.61 to 1.67 | 1.07 | 0.11 | 0.994 | Lu 80% |
| 31 | 1.63 to 1.69 | 1.10 | 0.11 | 0.994 | Lu 80% |
| 32 | 1.64 to 1.72 | 1.13 | 0.10 | 0.994 | Lu 80% |
| 33 | 1.67 to 1.73 | 1.13 | 0.10 | 0.994 | Lu 80% |
| 34 | 1.68 to 1.75 | 1.17 | 0.10 | 0.994 | Lu 80% |
| 35 | 1.71 to 1.77 | 1.12 | 0.11 | 0.994 | Lu 81% |
| 36 | 1.73 to 1.80 | 1.14 | 0.08 | 0.993 | Lu 80% |
| 37 | 1.75 to 1.81 | 1.15 | 0.09 | 0.993 | Lu 80% |
| 38 | 1.77 to 1.84 | 1.17 | 0.08 | 0.993 | Lu 81% |
| 39 | 1.79 to 1.86 | 1.20 | 0.08 | 0.993 | Lu 80% |
| 40 | 1.81 to 1.87 | 1.21 | 0.09 | 0.993 | Lu 80% |
| 41 | 1.82 to 1.90 | 1.22 | 0.09 | 0.993 | Lu 79% |
| 42 | 1.84 to 1.92 | 1.23 | 0.07 | 0.993 | Lu 79% |
| 43 | 1.86 to 1.95 | 1.25 | 0.08 | 0.992 | Lu 79% |
| 44 | 1.87 to 1.96 | 1.23 | 0.07 | 0.992 | Lu 80% |
| 45 | 1.89 to 1.97 | 1.23 | 0.07 | 0.992 | Lu 81% |
| 46 | 1.91 to 1.99 | 1.22 | 0.07 | 0.992 | Lu 81% |
| 47 | 1.92 to 2.01 | 1.25 | 0.08 | 0.992 | Lu 82% |
| 48 | 1.95 to 2.02 | 1.24 | 0.07 | 0.992 | Lu 83% |
| 49 | 1.96 to 2.04 | 1.25 | 0.08 | 0.991 | Lu 83% |
| 50 | 1.98 to 2.06 | 1.24 | 0.08 | 0.991 | Lu 83% |
| 51 | 2.00 to 2.08 | 1.26 | 0.09 | 0.991 | Lu 83% |
| 52 | 2.02 to 2.09 | 1.26 | 0.07 | 0.991 | Lu 82% |
| 53 | 2.04 to 2.11 | 1.26 | 0.07 | 0.991 | Lu 83% |
| 54 | 2.06 to 2.13 | 1.26 | 0.07 | 0.991 | Lu 84% |
| 55 | 2.08 to 2.15 | 1.25 | 0.06 | 0.991 | Lu 84% |
| 56 | 2.09 to 2.17 | 1.25 | 0.07 | 0.990 | Lu 85% |
| 57 | 2.10 to 2.18 | 1.26 | 0.06 | 0.990 | Lu 85% |
| 58 | 2.13 to 2.19 | 1.27 | 0.07 | 0.990 | Lu 84% |
| 59 | 2.13 to 2.22 | 1.27 | 0.07 | 0.990 | Lu 85% |
| 60 | 2.15 to 2.22 | 1.25 | 0.08 | 0.990 | Lu 85% |
| 61 | 2.16 to 2.23 | 1.28 | 0.07 | 0.990 | Lu 85% |
| 62 | 2.18 to 2.25 | 1.28 | 0.07 | 0.990 | Lu 85% |
| 63 | 2.19 to 2.26 | 1.28 | 0.07 | 0.989 | Lu 85% |
| 64 | 2.20 to 2.27 | 1.28 | 0.07 | 0.989 | Lu 86% |
| 65 | 2.22 to 2.29 | 1.27 | 0.06 | 0.989 | Lu 86% |
| 66 | 2.24 to 2.30 | 1.28 | 0.06 | 0.989 | Lu 86% |
| 67 | 2.25 to 2.31 | 1.28 | 0.06 | 0.989 | Lu 87% |
| 68 | 2.27 to 2.32 | 1.29 | 0.05 | 0.989 | Lu 87% |
| 69 | 2.29 to 2.34 | 1.29 | 0.06 | 0.989 | Lu 87% |
| 70 | 2.30 to 2.35 | 1.29 | 0.06 | 0.988 | Lu 88% |
| 71 | 2.32 to 2.36 | 1.29 | 0.05 | 0.988 | Lu 88% |
| 72 | 2.34 to 2.39 | 1.28 | 0.06 | 0.988 | Lu 87% |
| 73 | 2.36 to 2.40 | 1.29 | 0.05 | 0.988 | Lu 88% |
| 74 | 2.37 to 2.42 | 1.30 | 0.05 | 0.988 | Lu 88% |
| 75 | 2.38 to 2.43 | 1.30 | 0.05 | 0.988 | Lu 88% |
| 76 | 2.40 to 2.43 | 1.31 | 0.05 | 0.988 | Lu 89% |
| 77 | 2.41 to 2.45 | 1.32 | 0.05 | 0.988 | Lu 89% |
| 78 | 2.41 to 2.47 | 1.32 | 0.04 | 0.987 | Lu 89% |
| 79 | 2.43 to 2.48 | 1.33 | 0.05 | 0.987 | Lu 89% |
| 80 | 2.44 to 2.49 | 1.33 | 0.05 | 0.987 | Lu 90% |
| 81 | 2.46 to 2.51 | 1.34 | 0.04 | 0.987 | Lu 89% |
| 82 | 2.48 to 2.52 | 1.32 | 0.05 | 0.987 | Lu 89% |
| 83 | 2.49 to 2.53 | 1.31 | 0.04 | 0.987 | Lu 89% |
| 84 | 2.51 to 2.55 | 1.32 | 0.05 | 0.986 | Lu 89% |
| 85 | 2.53 to 2.56 | 1.32 | 0.05 | 0.986 | Lu 89% |
| 86 | 2.54 to 2.58 | 1.33 | 0.05 | 0.986 | Lu 89% |
| 87 | 2.55 to 2.59 | 1.34 | 0.04 | 0.986 | Lu 89% |
| 88 | 2.58 to 2.61 | 1.34 | 0.04 | 0.986 | Lu 90% |
| 89 | 2.59 to 2.63 | 1.34 | 0.04 | 0.986 | Lu 89% |
| 90 | 2.61 to 2.64 | 1.35 | 0.04 | 0.985 | Lu 89% |
| 91 | 2.62 to 2.66 | 1.34 | 0.04 | 0.985 | Lu 90% |
| 92 | 2.63 to 2.67 | 1.35 | 0.04 | 0.985 | Lu 90% |
| 93 | 2.65 to 2.69 | 1.35 | 0.04 | 0.985 | Lu 90% |
| 94 | 2.66 to 2.70 | 1.35 | 0.04 | 0.985 | Lu 90% |
| 95 | 2.67 to 2.72 | 1.35 | 0.04 | 0.985 | Lu 90% |
| 96 | 2.69 to 2.73 | 1.36 | 0.04 | 0.985 | Lu 91% |
| 97 | 2.71 to 2.74 | 1.37 | 0.04 | 0.984 | Lu 91% |
| 98 | 2.72 to 2.75 | 1.37 | 0.04 | 0.984 | Lu 91% |
| 99 | 2.73 to 2.77 | 1.37 | 0.04 | 0.984 | Lu 91% |
| 100 | 2.75 to 2.79 | 1.37 | 0.04 | 0.984 | Lu 92% |
| 101 | 2.76 to 2.80 | 1.37 | 0.05 | 0.984 | Lu 92% |
| 102 | 2.78 to 2.81 | 1.38 | 0.05 | 0.984 | Lu 92% |
| 103 | 2.79 to 2.83 | 1.38 | 0.05 | 0.983 | Lu 92% |
| 104 | 2.80 to 2.84 | 1.38 | 0.05 | 0.983 | Lu 92% |
| 105 | 2.82 to 2.85 | 1.39 | 0.05 | 0.983 | Lu 92% |
| 106 | 2.83 to 2.87 | 1.41 | 0.04 | 0.983 | Lu 93% |
| 107 | 2.84 to 2.88 | 1.41 | 0.04 | 0.983 | Lu 93% |
| 108 | 2.86 to 2.90 | 1.43 | 0.05 | 0.982 | Lu 93% |
| 109 | 2.87 to 2.92 | 1.44 | 0.04 | 0.982 | Lu 93% |
| 110 | 2.89 to 2.93 | 1.43 | 0.04 | 0.982 | Lu 93% |
| 111 | 2.91 to 2.95 | 1.43 | 0.04 | 0.982 | Lu 93% |
| 112 | 2.92 to 2.97 | 1.43 | 0.04 | 0.982 | Lu 92% |
| 113 | 2.93 to 2.98 | 1.46 | 0.04 | 0.982 | Lu 92% |
| 114 | 2.95 to 3.00 | 1.46 | 0.04 | 0.981 | Lu 92% |
| 115 | 2.97 to 3.01 | 1.48 | 0.04 | 0.981 | Lu 92% |
| 116 | 2.98 to 3.03 | 1.50 | 0.05 | 0.981 | Lu 91% |
| 117 | 3.00 to 3.05 | 1.49 | 0.04 | 0.981 | Lu 91% |
| 118 | 3.01 to 3.07 | 1.49 | 0.04 | 0.981 | Lu 90% |
| 119 | 3.02 to 3.08 | 1.50 | 0.04 | 0.980 | Lu 90% |
| 120 | 3.03 to 3.12 | 1.50 | 0.04 | 0.980 | Lu 90% |
| 121 | 3.06 to 3.13 | 1.51 | 0.04 | 0.980 | Lu 89% |
| 122 | 3.07 to 3.14 | 1.50 | 0.03 | 0.980 | Lu 89% |
| 123 | 3.08 to 3.16 | 1.50 | 0.04 | 0.979 | Lu 88% |
| 124 | 3.10 to 3.17 | 1.50 | 0.04 | 0.979 | Lu 88% |
| 125 | 3.11 to 3.18 | 1.51 | 0.04 | 0.979 | Lu 87% |
| 126 | 3.14 to 3.20 | 1.51 | 0.04 | 0.979 | Lu 88% |
| 127 | 3.16 to 3.21 | 1.52 | 0.04 | 0.979 | Lu 88% |
| 128 | 3.18 to 3.23 | 1.52 | 0.05 | 0.978 | Lu 88% |
| 129 | 3.19 to 3.25 | 1.54 | 0.05 | 0.978 | Lu 88% |
| 130 | 3.21 to 3.27 | 1.56 | 0.04 | 0.978 | Lu 88% |
| 131 | 3.24 to 3.29 | 1.55 | 0.04 | 0.978 | Lu 88% |
| 132 | 3.26 to 3.29 | 1.56 | 0.03 | 0.977 | Lu 86% |
| 133 | 3.28 to 3.31 | 1.58 | 0.03 | 0.977 | Lu 85% |
| 134 | 3.29 to 3.32 | 1.59 | 0.03 | 0.977 | Lu 84% |
| 135 | 3.31 to 3.34 | 1.59 | 0.03 | 0.977 | Lu 83% |
| 136 | 3.33 to 3.35 | 1.61 | 0.03 | 0.977 | Lu 81% |
| 137 | 3.34 to 3.37 | 1.59 | 0.03 | 0.976 | Lu 81% |
| 138 | 3.35 to 3.38 | 1.60 | 0.04 | 0.976 | Lu 82% |
| 139 | 3.37 to 3.40 | 1.59 | 0.03 | 0.976 | Lu 81% |
| 140 | 3.38 to 3.42 | 1.60 | 0.03 | 0.976 | Lu 82% |
| 141 | 3.40 to 3.43 | 1.58 | 0.04 | 0.975 | Lu 81% |
| 142 | 3.42 to 3.46 | 1.60 | 0.04 | 0.975 | Lu 81% |
| 143 | 3.44 to 3.48 | 1.60 | 0.03 | 0.975 | Lu 80% |
| 144 | 3.46 to 3.50 | 1.61 | 0.03 | 0.975 | Lu 79% |
| 145 | 3.48 to 3.51 | 1.61 | 0.03 | 0.974 | Lu 80% |
| 146 | 3.50 to 3.52 | 1.62 | 0.04 | 0.974 | Lu 80% |
| 147 | 3.52 to 3.55 | 1.63 | 0.04 | 0.974 | Lu 80% |
| 148 | 3.54 to 3.57 | 1.61 | 0.05 | 0.973 | Lu 81% |
| 149 | 3.56 to 3.60 | 1.59 | 0.04 | 0.973 | Lu 79% |
| 150 | 3.57 to 3.61 | 1.57 | 0.02 | 0.973 | Lu 78% |
| 151 | 3.60 to 3.63 | 1.57 | 0.03 | 0.973 | Lu 79% |
| 152 | 3.60 to 3.65 | 1.56 | 0.03 | 0.972 | Lu 80% |
| 153 | 3.64 to 3.67 | 1.55 | 0.04 | 0.972 | Lu 78% |
| 154 | 3.65 to 3.68 | 1.54 | 0.03 | 0.972 | Lu 80% |
| 155 | 3.66 to 3.70 | 1.54 | 0.03 | 0.972 | Lu 82% |
| 156 | 3.67 to 3.72 | 1.56 | 0.02 | 0.971 | Lu 80% |
| 157 | 3.70 to 3.73 | 1.55 | 0.03 | 0.971 | Lu 79% |
| 158 | 3.72 to 3.76 | 1.53 | 0.02 | 0.971 | Lu 76% |
| 159 | 3.75 to 3.78 | 1.47 | 0.03 | 0.970 | Lu 65% |
| 160 | 3.77 to 3.80 | 1.48 | 0.03 | 0.970 | Lu 68% |
| 161 | 3.78 to 3.82 | 1.53 | 0.04 | 0.970 | Lu 71% |
| 162 | 3.80 to 3.84 | 1.51 | 0.04 | 0.969 | Lu 73% |
| 163 | 3.83 to 3.87 | 1.50 | 0.04 | 0.969 | Lu 71% |
| 164 | 3.87 to 3.91 | 1.46 | 0.02 | 0.968 | Lu 67% |
| 165 | 3.96 to 3.99 | 1.56 | 0.01 | 0.967 | Lu 69% |
| 166 | 4.02 to 4.03 | 1.53 | 0.01 | 0.966 | Lu 59% |
| 167 | 4.05 to 4.08 | 1.49 | 0.02 | 0.966 | Lu 63% |
| 168 | 4.09 to 4.10 | 1.43 | 0.01 | 0.965 | Lu 50% |
| 169 | 4.39 to 4.40 | 1.39 | 0.01 | 0.960 | Ge 73% |
| 170 | 4.45 to 4.46 | 1.51 | 0.01 | 0.959 | Ge 77% |
| 171 | 4.57 to 4.59 | 1.63 | 0.01 | 0.956 | Ge 80% |
| 172 | 4.59 to 4.60 | 1.68 | 0.01 | 0.956 | Ge 79% |
| 173 | 4.64 to 4.68 | 1.56 | 0.03 | 0.955 | Ge 78% |
| 174 | 4.68 to 4.71 | 1.66 | 0.05 | 0.954 | Ge 76% |
| 175 | 4.71 to 4.72 | 1.54 | 0.03 | 0.954 | Ge 73% |
| 176 | 4.76 to 4.79 | 1.62 | 0.01 | 0.953 | Ge 76% |
| 177 | 4.82 to 4.86 | 1.61 | 0.04 | 0.952 | Ge 77% |
| 178 | 4.86 to 4.87 | 1.70 | 0.03 | 0.951 | Ge 78% |
| 179 | 4.88 to 4.91 | 1.65 | 0.01 | 0.950 | Ge 76% |
| 180 | 4.95 to 4.96 | 1.77 | 0.01 | 0.949 | Ge 76% |
| 181 | 4.96 to 4.97 | 1.73 | 0.02 | 0.949 | Ge 79% |
| 182 | 4.98 to 4.99 | 1.73 | 0.02 | 0.949 | Ge 78% |
| 183 | 5.04 to 5.05 | 1.70 | 0.01 | 0.947 | Ge 79% |
| 184 | 5.06 to 5.07 | 1.71 | 0.01 | 0.947 | Ge 78% |
| 185 | 5.59 to 5.60 | 1.17 | 0.02 | 0.936 | Ge 86% |
| 186 | 5.61 to 5.61 | 1.23 | 0.02 | 0.936 | Ge 87% |
| 187 | 5.68 to 5.69 | 1.16 | 0.00 | 0.934 | Ge 86% |
| 188 | 5.70 to 5.71 | 1.17 | 0.00 | 0.933 | Ge 88% |
| 189 | 5.72 to 5.73 | 1.20 | 0.01 | 0.933 | Ge 87% |
| 190 | 5.77 to 5.78 | 1.14 | 0.00 | 0.932 | Ge 88% |
| 191 | 5.84 to 5.85 | 1.19 | 0.01 | 0.930 | Ge 86% |
| 192 | 5.85 to 5.86 | 1.22 | 0.01 | 0.930 | Ge 86% |

#### Expansion to first order

Warming at a fixed cell builds up a thermal pressure, positive in compression, whose slope with temperature is Σ c·γᵢ/V over the modes, where c is a mode's heat capacity. Letting the cell yield turns that into α = S·Σ c·γ/V. At 300 K, Cv = 2.9411 k per atom and V = 25.742 Å³ per atom, so Cv/V = 1.5774 MPa/K.

| Direction | γ, weighted by heat capacity | Thermal pressure's slope (MPa/K) | α (10⁻⁶/K) |
| --- | --- | --- | --- |
| xx | 1.408 | 2.221 | 12.39 |
| yy | 1.436 | 2.265 | 13.50 |
| zz | 1.223 | 1.930 | 6.93 |
| yz | −0.077 | −0.122 | −5.33 |
| xz | −0.033 | −0.052 | −2.75 |
| xy | 0.033 | 0.052 | 3.78 |

The first three add up to a volume coefficient of 32.8×10⁻⁶/K, and the shears are engineering strains. The tensor's principal values are 5.9, 11.0, 15.9×10⁻⁶/K. Zero-point motion alone swells the static cell by 0.24% in volume. The heat capacity at constant pressure adds T·V·α·C·α, which is 0.0405 k per atom at 300 K.

| T (K) | γ = αBV/Cv | α along a (10⁻⁶/K) | along b | along c | α volume | Volume over the static one (%) | Cp (J/(K mol of atoms)) |
| --- | --- | --- | --- | --- | --- | --- | --- |
| 30 | 1.244 | 3.75 | 3.87 | 3.79 | 9.36 | 0.246 | 7.636 |
| 40 | 1.285 | 5.67 | 5.82 | 5.41 | 14.40 | 0.258 | 11.377 |
| 50 | 1.309 | 7.18 | 7.35 | 6.71 | 18.46 | 0.274 | 14.326 |
| 75 | 1.337 | 9.52 | 9.69 | 8.77 | 24.85 | 0.329 | 18.898 |
| 100 | 1.348 | 10.69 | 10.85 | 9.81 | 28.07 | 0.396 | 21.204 |
| 125 | 1.353 | 11.32 | 11.48 | 10.39 | 29.83 | 0.468 | 22.475 |
| 150 | 1.356 | 11.70 | 11.85 | 10.73 | 30.87 | 0.544 | 23.240 |
| 200 | 1.359 | 12.10 | 12.25 | 11.09 | 31.98 | 0.702 | 24.080 |
| 250 | 1.360 | 12.29 | 12.44 | 11.26 | 32.51 | 0.863 | 24.519 |
| 300 | 1.361 | 12.40 | 12.55 | 11.36 | 32.81 | 1.027 | 24.790 |
| 350 | 1.362 | 12.47 | 12.61 | 11.42 | 33.00 | 1.191 | 24.979 |
| 400 | 1.362 | 12.51 | 12.65 | 11.46 | 33.12 | 1.356 | 25.123 |
| 450 | 1.362 | 12.54 | 12.68 | 11.49 | 33.20 | 1.522 | 25.240 |
| 500 | 1.362 | 12.56 | 12.70 | 11.51 | 33.26 | 1.688 | 25.341 |
| 600 | 1.362 | 12.59 | 12.73 | 11.53 | 33.34 | 2.021 | 25.514 |
| 700 | 1.362 | 12.61 | 12.75 | 11.55 | 33.38 | 2.355 | 25.665 |
| 800 | 1.363 | 12.62 | 12.76 | 11.56 | 33.41 | 2.689 | 25.805 |
| 900 | 1.363 | 12.63 | 12.77 | 11.57 | 33.43 | 3.023 | 25.937 |
| 1000 | 1.363 | 12.63 | 12.77 | 11.57 | 33.45 | 3.358 | 26.065 |

Under 30 K the mesh is too coarse for the few modes that count.

#### The quasi-harmonic approximation over volume

At each of these volumes the cell's shape and the atoms were relaxed in the static potential, and the phonons were calculated again. Energies are in meV per atom, the static one being measured from the static minimum.

| Change (%) | Volume (Å³/atom) | Static energy | Static pressure (GPa) | Lowest mode (THz) | Mean (THz) | Phonons' free energy at 0 K | 300 K | 600 K | 900 K | In the fit |
| --- | --- | --- | --- | --- | --- | --- | --- | --- | --- | --- |
| −3.5 | 24.841 | 6.81 | 2.489 | 0.19 | 2.977 | 18.47 | −64.00 | −236.80 | −449.89 | yes |
| −2.0 | 25.227 | 2.17 | 1.372 | 0.18 | 2.915 | 18.08 | −65.58 | −239.91 | −454.54 | yes |
| −1.0 | 25.485 | 0.53 | 0.670 | 0.18 | 2.874 | 17.83 | −66.66 | −242.02 | −457.71 | yes |
| 0.0 | 25.742 | 0.00 | 0.000 | 0.18 | 2.834 | 17.58 | −67.73 | −244.13 | −460.86 | yes |
| 1.0 | 25.999 | 0.52 | −0.639 | 0.18 | 2.794 | 17.33 | −68.81 | −246.26 | −464.04 | yes |
| 2.0 | 26.257 | 2.04 | −1.249 | 0.18 | 2.754 | 17.09 | −69.90 | −248.41 | −467.26 | yes |
| 3.5 | 26.643 | 6.10 | −2.109 | 0.18 | 2.695 | 16.72 | −71.58 | −251.72 | −472.21 | yes |
| 5.0 | 27.029 | 12.15 | −2.909 | 0.18 | 2.638 | 16.36 | −73.25 | −255.01 | −477.14 | yes |
| 7.0 | 27.544 | 23.10 | −3.888 | 0.18 | 2.562 | 15.89 | −75.53 | −259.52 | −483.88 | yes |
| 9.5 | 28.187 | 40.96 | −4.983 | 0.17 | 2.470 | 15.32 | −78.41 | −265.21 | −492.40 | yes |

The static energy is fitted by a third-order Birch–Murnaghan curve, which gives the calculated pressures within 0.01 GPa, and the phonons' free energy by a parabola, which misses it at 300 K by at most 0.010 meV per atom. Their sum F is least at the equilibrium volume. There B = V·∂²F/∂V², α = (∂s/∂V)/B with s the entropy, and Cp = Cv + T·V·B·α².

| T (K) | Volume (Å³/atom) | B (GPa) | α volume (10⁻⁶/K) | The same to first order | Cp (J/(K mol of atoms)) |
| --- | --- | --- | --- | --- | --- |
| 0 | 25.8022 | 65.0 | 0.0 | 0.0 | 0.000 |
| 50 | 25.8123 | 64.8 | 18.8 | 18.5 | 14.377 |
| 75 | 25.8273 | 64.6 | 25.4 | 24.8 | 18.944 |
| 100 | 25.8449 | 64.3 | 28.8 | 28.1 | 21.242 |
| 125 | 25.8641 | 64.1 | 30.7 | 29.8 | 22.508 |
| 150 | 25.8842 | 63.8 | 31.9 | 30.9 | 23.270 |
| 200 | 25.9269 | 63.3 | 33.4 | 32.0 | 24.108 |
| 250 | 25.9704 | 62.8 | 34.3 | 32.5 | 24.549 |
| 300 | 26.0156 | 62.2 | 34.9 | 32.8 | 24.825 |
| 350 | 26.0616 | 61.7 | 35.5 | 33.0 | 25.021 |
| 400 | 26.1076 | 61.2 | 36.0 | 33.1 | 25.174 |
| 450 | 26.1553 | 60.6 | 36.5 | 33.2 | 25.304 |
| 500 | 26.2030 | 60.1 | 36.9 | 33.3 | 25.419 |
| 600 | 26.3017 | 59.0 | 37.8 | 33.3 | 25.628 |
| 700 | 26.4021 | 57.9 | 38.7 | 33.4 | 25.824 |
| 800 | 26.5058 | 56.7 | 39.7 | 33.4 | 26.019 |
| 900 | 26.6121 | 55.6 | 40.7 | 33.4 | 26.218 |
| 1000 | 26.7225 | 54.4 | 41.7 | 33.4 | 26.426 |

#### Error bars

The first-order calculation was repeated with a supercell of 768 atoms, a mesh of 6×4×4 and strains of ±1.0%. Its lowest mode is 0.23 THz. At 300 K the two runs give the following.

| Run | α along a (10⁻⁶/K) | along b | along c | α volume | γ = αBV/Cv | Static B (GPa) | Cp (J/(K mol of atoms)) | Entropy (J/(K mol of atoms)) |
| --- | --- | --- | --- | --- | --- | --- | --- | --- |
| Main | 12.40 | 12.55 | 11.36 | 32.81 | 1.36 | 65.43 | 24.79 | 47.22 |
| Repeated | 12.47 | 12.60 | 11.37 | 32.87 | 1.36 | 65.43 | 24.79 | 47.22 |

The fit over volume was repeated without an outer volume.

| Fit | B (GPa) | α volume (10⁻⁶/K) |
| --- | --- | --- |
| All volumes | 62.23 | 34.93 |
| Without the smallest | 62.30 | 34.90 |
| Without the largest | 62.20 | 34.96 |

The potential was tested against r²SCAN+rVV10 in a cell of 64 atoms of ordering F1-9, at rest and with every atom moved at random by about 0.06 Å along each axis, one way and then the opposite way. The part of the forces that changes sign is harmonic, and the part that keeps its sign is anharmonic.

| Part | DFT's rms force (eV/Å) | The potential's over DFT's, by least squares | Rms miss |
| --- | --- | --- | --- |
| Harmonic | 0.3681 | 1.00 | 5% |
| Anharmonic | 0.0503 | 0.95 | 25% |

DFT's energies can be held against its forces F, which give the energy's slope −Σ F·u along the displacements u.

| Point | Free energy (eV) | Slope (eV) |
| --- | --- | --- |
| At rest | −2325.6496 | −0.0053 |
| Moved one way | −2323.9734 | 3.3419 |
| Moved the opposite way | −2323.9551 | −3.4720 |

The two moved cells' energies differ by −0.018 eV. By Simpson's rule, which weighs the slopes by 4/3, 1/3 and 1/3, they should differ by −0.050 eV. So the forces probably hadn't settled.

Scaling each set of constants to match DFT gives a further row. The expansion goes as the cubic constants over the square of the harmonic ones, γ as their plain ratio, B as the harmonic ones, and the entropy as −1.5R times their logarithm.

| Value | Source | Arithmetic | Change |
| --- | --- | --- | --- |
| Volume expansion, first order (10⁻⁶/K) | supercell, mesh and strain | 32.87 − 32.81 | 0.06 |
| Volume expansion, first order (10⁻⁶/K) | the two theories | 34.93 − 32.81 | 2.12 |
| Volume expansion, first order (10⁻⁶/K) | the overall force ratio to DFT | 32.81 × (1.00²/0.95 − 1) | 1.73 |
| Volume expansion, quasi-harmonic over volume (10⁻⁶/K) | the two theories | 32.81 − 34.93 | −2.12 |
| Volume expansion, quasi-harmonic over volume (10⁻⁶/K) | the fit's range | 34.90 − 34.93 | −0.03 |
| Volume expansion, quasi-harmonic over volume (10⁻⁶/K) | the overall force ratio to DFT | 34.93 × (1.00²/0.95 − 1) | 1.84 |
| Grüneisen parameter, αBV/Cv | supercell, mesh and strain | 1.36 − 1.36 | 0.00 |
| Grüneisen parameter, αBV/Cv | the two theories | 2.12 × 0.0415, which is BV/Cv in 10⁶ K | 0.09 |
| Grüneisen parameter, αBV/Cv | the overall force ratio to DFT | 1.36 × (1.00/0.95 − 1) | 0.07 |
| Cp (J/(K mol of atoms)) | supercell, mesh and strain | 24.79 − 24.79 | 0.00 |
| Cp (J/(K mol of atoms)) | the expansion's bar | 2 × 2.74/32.81 × 0.34, which is Cp − Cv | 0.06 |
| Vibrational entropy (J/(K mol of atoms)) | supercell, mesh and strain | 47.22 − 47.22 | 0.00 |
| Vibrational entropy (J/(K mol of atoms)) | the overall force ratio to DFT | 1.5R × ln 1.00 | 0.00 |
| Static bulk modulus (GPa) | supercell, mesh and strain | 65.43 − 65.43 | 0.00 |
| Static bulk modulus (GPa) | the overall force ratio to DFT | 65.43 × (1/1.00 − 1) | 0.00 |
| Bulk modulus, quasi-harmonic over volume (GPa) | the fit's range | 62.30 − 62.23 | 0.07 |
| Bulk modulus, quasi-harmonic over volume (GPa) | the overall force ratio to DFT | 62.23 × (1/1.00 − 1) | 0.00 |

A value's bar is the root of the sum of the squares of its changes, and at least one in the last place that is printed.

### The polymorph's values

| At 300 K | Value | Error bar | The bar covers | Spread among orderings |
| --- | --- | --- | --- | --- |
| Volume expansion, first order (10⁻⁶/K) | 33.0 | ±2.9 | supercell, mesh and strain; the two theories; the overall force ratio to DFT | 0.1 |
| Volume expansion, quasi-harmonic over volume (10⁻⁶/K) | 35.4 | ±3.0 | the two theories; the fit's range; the overall force ratio to DFT | 0.2 |
| Grüneisen parameter, αBV/Cv | 1.37 | ±0.12 | supercell, mesh and strain; the two theories; the overall force ratio to DFT | 0.00 |
| Cp (J/(K mol of atoms)) | 24.79 | ±0.06 | supercell, mesh and strain; the expansion's bar | 0.00 |
| Vibrational entropy (J/(K mol of atoms)) | 47.10 | ±0.11 | supercell, mesh and strain; the overall force ratio to DFT | 0.04 |
| Static bulk modulus (GPa) | 65.4 | ±0.6 | supercell, mesh and strain; the overall force ratio to DFT | 0.0 |
| Bulk modulus, quasi-harmonic over volume (GPa) | 62.3 | ±0.6 | the fit's range; the overall force ratio to DFT | 0.0 |
| Cp (J/(g K)) | 0.150 | ±0.001 | supercell, mesh and strain; the expansion's bar | 0.000 |
| Debye temperature of the hot limit, from the mean square frequency (K) | 190 | not calculated | nothing | 0 |

The linear expansion of ordering F1-1 at 300 K, to first order and in 10⁻⁶/K, is:

| Run | Along a | Along b | Along c | Least principal value | Middle | Greatest |
| --- | --- | --- | --- | --- | --- | --- |
| Main | 13.5 | 7.1 | 12.4 | 7.1 | 12.4 | 13.5 |
| Repeated with other settings | 13.4 | 7.2 | 12.6 | 7.2 | 12.6 | 13.4 |

Each error bar is the weighted mean of the orderings' own. No bar covers anharmonicity beyond the quasi-harmonic level or the functional's error. The test against DFT enters only as overall ratios of the forces in a fixed cell, and strains nothing, so the potential's error can be far over these bars, most of all in the bulk modulus. In the test of the potential in ordering F1-9, DFT's energies don't match its forces, so the forces probably hadn't settled. The force ratios there, and the bars that use them, are rough. Values above room temperature assume that the phase survives. The electrons' heat capacity is left out.

## Local structure and the atoms' vibrations of polymorph F1

The phonons here are calculated in the learned interatomic potential that was used for the structure search.

Total scattering and X-ray absorption fine structure see distances between atoms, blurred by vibration. Neighbours tend to move together, so the blur is less than their separate motions would give. For two atoms joined by the unit vector d, the mean square relative displacement is σ² = d·U₁·d + d·U₂·d − 2⟨(d·u₁)(d·u₂)⟩, where U is an atom's own mean square displacement and the last term is summed over all the phonons with their phases.

Polymorph F1 is an ensemble of orderings. This covers ordering F1-1 (Pmc2_1, 32 atoms) and ordering F1-9 (P1, 64 atoms), which stand for 87% and 12% of its weight at 300 K, each for itself and for any uncalculated orderings that are assigned to it.

### Ordering F1-1

The phonons are the learned potential's, from a supercell of 1568 atoms and a mesh of 10×8×6 wave vectors. Distances are those of its static structure, with no thermal expansion.

#### Near contacts

Each row is a set of contacts that symmetry makes equal, in the first shell of its two elements. Two elements are listed if their shortest distance is within 1.25 times the larger of their nearest-neighbour distances. A shell ends at the widest gap in their distances that begins within 1.35 times the shortest. σ² is in Å². The last column is the share of the two atoms' separate motion at 300 K that their moving together removes.

| Pair | Length (Å) | In the primitive cell | σ² at 20 K | σ² at 100 K | σ² at 200 K | σ² at 300 K | σ² at 450 K | σ² at 600 K | Correlation |
| --- | --- | --- | --- | --- | --- | --- | --- | --- | --- |
| Lu–Ge | 2.830 | 2 | 0.0020 | 0.0026 | 0.0041 | 0.0059 | 0.0086 | 0.0114 | 63% |
| Lu–Ge | 2.867 | 4 | 0.0021 | 0.0028 | 0.0045 | 0.0064 | 0.0094 | 0.0125 | 62% |
| Lu–Ge | 2.876 | 4 | 0.0021 | 0.0029 | 0.0047 | 0.0067 | 0.0099 | 0.0131 | 61% |
| Lu–Ge | 2.885 | 4 | 0.0022 | 0.0030 | 0.0049 | 0.0071 | 0.0104 | 0.0138 | 58% |
| Lu–Ge | 2.894 | 2 | 0.0022 | 0.0030 | 0.0049 | 0.0070 | 0.0102 | 0.0136 | 56% |
| Lu–Ge | 2.900 | 4 | 0.0022 | 0.0030 | 0.0050 | 0.0071 | 0.0105 | 0.0139 | 58% |
| Lu–Ge | 2.915 | 2 | 0.0022 | 0.0030 | 0.0050 | 0.0071 | 0.0105 | 0.0139 | 57% |
| Lu–Ge | 2.948 | 2 | 0.0024 | 0.0034 | 0.0057 | 0.0082 | 0.0121 | 0.0160 | 55% |
| Lu–Ge | 3.144 | 4 | 0.0029 | 0.0052 | 0.0092 | 0.0135 | 0.0201 | 0.0267 | 23% |
| Lu–Ge | 3.176 | 4 | 0.0031 | 0.0057 | 0.0102 | 0.0150 | 0.0223 | 0.0296 | 18% |
| Lu–Ge | 3.245 | 2 | 0.0033 | 0.0067 | 0.0123 | 0.0181 | 0.0269 | 0.0358 | 13% |
| Lu–Ge | 3.375 | 2 | 0.0039 | 0.0088 | 0.0165 | 0.0244 | 0.0364 | 0.0484 | −1% |
| Lu–Lu | 3.332 | 4 | 0.0019 | 0.0033 | 0.0060 | 0.0088 | 0.0131 | 0.0174 | 49% |
| Lu–Lu | 3.356 | 4 | 0.0020 | 0.0035 | 0.0064 | 0.0094 | 0.0140 | 0.0186 | 47% |
| Lu–Lu | 3.378 | 4 | 0.0019 | 0.0033 | 0.0060 | 0.0089 | 0.0132 | 0.0175 | 50% |
| Lu–Lu | 3.379 | 4 | 0.0020 | 0.0037 | 0.0067 | 0.0098 | 0.0146 | 0.0194 | 47% |
| Lu–Lu | 3.403 | 4 | 0.0021 | 0.0037 | 0.0067 | 0.0099 | 0.0148 | 0.0196 | 43% |
| Lu–Lu | 3.404 | 4 | 0.0021 | 0.0038 | 0.0069 | 0.0101 | 0.0150 | 0.0200 | 41% |
| Lu–Lu | 3.415 | 4 | 0.0022 | 0.0040 | 0.0074 | 0.0109 | 0.0163 | 0.0216 | 51% |
| Lu–Lu | 3.471 | 4 | 0.0022 | 0.0041 | 0.0075 | 0.0111 | 0.0166 | 0.0220 | 47% |
| Lu–Lu | 3.471 | 4 | 0.0021 | 0.0039 | 0.0071 | 0.0105 | 0.0156 | 0.0207 | 39% |
| Lu–Lu | 3.473 | 4 | 0.0021 | 0.0039 | 0.0071 | 0.0104 | 0.0155 | 0.0205 | 42% |
| Lu–Lu | 3.483 | 4 | 0.0022 | 0.0041 | 0.0076 | 0.0112 | 0.0166 | 0.0221 | 40% |
| Lu–Lu | 3.484 | 4 | 0.0021 | 0.0040 | 0.0072 | 0.0107 | 0.0159 | 0.0211 | 40% |
| Lu–Lu | 3.485 | 4 | 0.0021 | 0.0040 | 0.0073 | 0.0107 | 0.0160 | 0.0212 | 41% |
| Lu–Lu | 3.521 | 4 | 0.0022 | 0.0042 | 0.0077 | 0.0113 | 0.0169 | 0.0224 | 42% |
| Lu–Lu | 3.526 | 4 | 0.0021 | 0.0040 | 0.0074 | 0.0109 | 0.0163 | 0.0217 | 43% |
| Lu–Lu | 3.534 | 2 | 0.0021 | 0.0039 | 0.0071 | 0.0105 | 0.0156 | 0.0207 | 39% |
| Lu–Lu | 3.537 | 4 | 0.0021 | 0.0040 | 0.0074 | 0.0109 | 0.0162 | 0.0216 | 39% |
| Lu–Lu | 3.542 | 2 | 0.0023 | 0.0044 | 0.0082 | 0.0121 | 0.0181 | 0.0241 | 34% |
| Lu–Lu | 3.546 | 4 | 0.0023 | 0.0045 | 0.0084 | 0.0124 | 0.0185 | 0.0246 | 39% |
| Lu–Lu | 3.553 | 4 | 0.0022 | 0.0043 | 0.0078 | 0.0116 | 0.0172 | 0.0229 | 36% |
| Lu–Lu | 3.565 | 4 | 0.0022 | 0.0042 | 0.0078 | 0.0115 | 0.0171 | 0.0227 | 32% |
| Lu–Lu | 3.585 | 4 | 0.0025 | 0.0052 | 0.0097 | 0.0144 | 0.0215 | 0.0286 | 33% |
| Lu–Lu | 3.610 | 2 | 0.0021 | 0.0041 | 0.0075 | 0.0110 | 0.0164 | 0.0217 | 31% |
| Lu–Lu | 3.618 | 4 | 0.0023 | 0.0046 | 0.0085 | 0.0126 | 0.0187 | 0.0249 | 34% |
| Lu–Lu | 3.624 | 4 | 0.0025 | 0.0051 | 0.0094 | 0.0140 | 0.0208 | 0.0277 | 34% |
| Lu–Lu | 3.629 | 4 | 0.0023 | 0.0045 | 0.0084 | 0.0124 | 0.0185 | 0.0246 | 30% |
| Lu–Lu | 3.649 | 2 | 0.0026 | 0.0056 | 0.0106 | 0.0156 | 0.0233 | 0.0310 | 16% |
| Lu–Lu | 3.649 | 2 | 0.0023 | 0.0046 | 0.0085 | 0.0126 | 0.0187 | 0.0249 | 22% |
| Lu–Lu | 3.725 | 4 | 0.0026 | 0.0057 | 0.0107 | 0.0159 | 0.0237 | 0.0315 | 25% |
| Lu–Lu | 3.726 | 4 | 0.0027 | 0.0059 | 0.0111 | 0.0165 | 0.0246 | 0.0328 | 15% |
| Lu–Lu | 3.776 | 4 | 0.0027 | 0.0058 | 0.0109 | 0.0161 | 0.0240 | 0.0320 | 17% |
| Lu–Lu | 3.806 | 4 | 0.0028 | 0.0066 | 0.0125 | 0.0185 | 0.0277 | 0.0369 | 6% |
| Lu–Lu | 3.822 | 2 | 0.0027 | 0.0059 | 0.0112 | 0.0166 | 0.0247 | 0.0329 | 11% |
| Lu–Lu | 4.055 | 4 | 0.0028 | 0.0067 | 0.0127 | 0.0189 | 0.0283 | 0.0376 | 4% |
| Lu–Lu | 4.137 | 2 | 0.0029 | 0.0071 | 0.0136 | 0.0202 | 0.0301 | 0.0401 | 4% |
| Lu–Lu | 4.228 | 4 | 0.0028 | 0.0065 | 0.0124 | 0.0184 | 0.0275 | 0.0366 | 11% |
| Lu–Lu | 4.265 | 2 | 0.0029 | 0.0071 | 0.0135 | 0.0200 | 0.0299 | 0.0397 | 5% |
| Lu–Lu | 4.326 | 4 | 0.0028 | 0.0068 | 0.0130 | 0.0193 | 0.0288 | 0.0384 | 12% |
| Lu–Au | 2.838 | 2 | 0.0017 | 0.0027 | 0.0047 | 0.0069 | 0.0103 | 0.0136 | 62% |
| Lu–Au | 2.845 | 2 | 0.0016 | 0.0025 | 0.0044 | 0.0064 | 0.0094 | 0.0125 | 73% |
| Lu–Au | 2.856 | 4 | 0.0016 | 0.0025 | 0.0045 | 0.0065 | 0.0097 | 0.0129 | 64% |
| Lu–Au | 2.865 | 4 | 0.0017 | 0.0026 | 0.0046 | 0.0068 | 0.0100 | 0.0133 | 64% |
| Lu–Au | 2.868 | 2 | 0.0017 | 0.0027 | 0.0047 | 0.0069 | 0.0103 | 0.0136 | 66% |
| Lu–Au | 2.917 | 4 | 0.0019 | 0.0035 | 0.0064 | 0.0094 | 0.0139 | 0.0185 | 54% |
| Lu–Au | 2.958 | 4 | 0.0020 | 0.0038 | 0.0070 | 0.0103 | 0.0153 | 0.0203 | 43% |
| Lu–Au | 2.968 | 2 | 0.0020 | 0.0037 | 0.0067 | 0.0099 | 0.0147 | 0.0196 | 44% |
| Lu–Au | 3.136 | 4 | 0.0024 | 0.0051 | 0.0096 | 0.0142 | 0.0211 | 0.0281 | 22% |
| Lu–Au | 3.157 | 4 | 0.0024 | 0.0054 | 0.0101 | 0.0150 | 0.0224 | 0.0299 | 18% |

Where a shell is narrow, a measurement sees its thermal σ² and the static variance of its lengths added together. By kind, and split at any gap of over 0.2 Å, these are:

| Pair | Contacts in the primitive cell | Mean length (Å) | Static variance (Å²) | Thermal σ² at 20 K (Å²) | At 300 K | Range of lengths (Å) | Range of σ² at 300 K |
| --- | --- | --- | --- | --- | --- | --- | --- |
| Lu–Ge | 36 | 2.995 | 0.0259 | 0.0025 | 0.0101 | 2.830 to 3.375 | 0.0059 to 0.0244 |
| Lu–Lu from 3.33 Å | 120 | 3.539 | 0.0160 | 0.0023 | 0.0120 | 3.332 to 3.822 | 0.0088 to 0.0185 |
| Lu–Lu from 4.05 Å | 16 | 4.202 | 0.0104 | 0.0028 | 0.0192 | 4.055 to 4.326 | 0.0184 to 0.0202 |
| Lu–Au | 32 | 2.956 | 0.0137 | 0.0019 | 0.0096 | 2.838 to 3.157 | 0.0064 to 0.0150 |

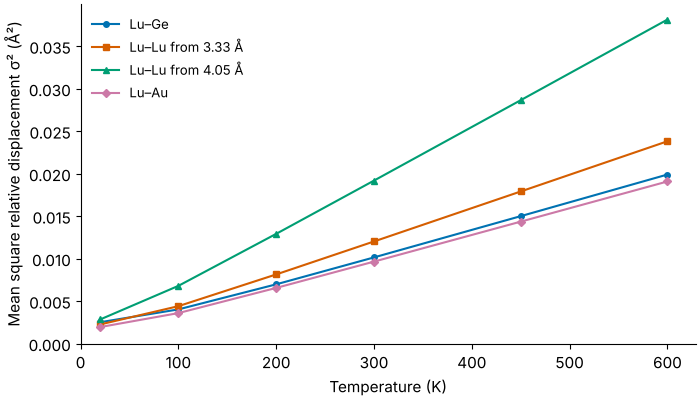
The mean σ² of each kind of near contact in ordering F1-1. A stiff bond has a small value that rises slowly.

#### Pair distribution

Every pair within 13.5 Å adds a Gaussian of variance σ² at its distance. With ρᵢⱼ(r) the pairs of two elements per Å and per atom, each counted from both of its atoms, ρ the atoms per Å³ and w an element's weight, G(r) = Σ wᵢ·wⱼ·ρᵢⱼ(r)/(⟨w⟩²·r) − 4πr·ρ. Here ρ = 1/25.706. For X-rays w is taken as the atomic number, and for neutrons it is the natural element's scattering length in pymatgen's table. At 300 K, in 1/Å²:

| r (Å) | X-rays | neutrons |
| --- | --- | --- |
| 1.20 | −0.59 | −0.59 |
| 1.30 | −0.64 | −0.64 |
| 1.40 | −0.68 | −0.68 |
| 1.50 | −0.73 | −0.73 |
| 1.60 | −0.78 | −0.78 |
| 1.70 | −0.83 | −0.83 |
| 1.80 | −0.88 | −0.88 |
| 1.90 | −0.93 | −0.93 |
| 2.00 | −0.98 | −0.98 |
| 2.10 | −1.03 | −1.03 |
| 2.20 | −1.08 | −1.08 |
| 2.30 | −1.12 | −1.12 |
| 2.40 | −1.17 | −1.17 |
| 2.50 | −1.22 | −1.22 |
| 2.60 | −1.25 | −1.24 |
| 2.70 | −0.81 | −0.74 |
| 2.80 | 1.31 | 1.83 |
| 2.90 | 2.41 | 3.29 |
| 3.00 | 0.73 | 1.14 |
| 3.10 | −0.18 | 0.03 |
| 3.20 | −0.04 | 0.14 |
| 3.30 | 1.28 | 1.13 |
| 3.40 | 3.35 | 2.74 |
| 3.50 | 4.21 | 3.39 |
| 3.60 | 3.05 | 2.36 |
| 3.70 | 1.14 | 0.71 |
| 3.80 | −0.21 | −0.46 |
| 3.90 | −0.92 | −1.07 |
| 4.00 | −1.22 | −1.33 |
| 4.10 | −1.28 | −1.32 |
| 4.20 | −1.28 | −1.23 |
| 4.30 | −1.32 | −1.23 |
| 4.40 | −1.37 | −1.35 |
| 4.50 | −1.38 | −1.45 |
| 4.60 | −1.34 | −1.44 |
| 4.70 | −1.23 | −1.28 |
| 4.80 | −1.00 | −0.90 |
| 4.90 | −0.67 | −0.34 |
| 5.00 | −0.37 | 0.07 |
| 5.10 | −0.32 | 0.02 |
| 5.20 | −0.30 | −0.07 |
| 5.30 | 0.15 | 0.46 |
| 5.40 | 0.96 | 1.37 |
| 5.50 | 1.76 | 1.96 |
| 5.60 | 1.95 | 1.75 |
| 5.70 | 1.26 | 0.94 |
| 5.80 | 0.29 | 0.16 |
| 5.90 | −0.39 | −0.34 |
| 6.00 | −0.48 | −0.40 |
| 6.10 | −0.01 | 0.03 |
| 6.20 | 0.37 | 0.47 |
| 6.30 | 0.29 | 0.49 |
| 6.40 | 0.13 | 0.25 |
| 6.50 | 0.30 | 0.21 |
| 6.60 | 0.69 | 0.39 |
| 6.70 | 0.73 | 0.33 |
| 6.80 | 0.29 | −0.12 |
| 6.90 | −0.18 | −0.55 |
| 7.00 | −0.31 | −0.62 |
| 7.10 | −0.11 | −0.31 |
| 7.20 | 0.12 | 0.03 |
| 7.30 | 0.00 | −0.07 |
| 7.40 | −0.57 | −0.57 |
| 7.50 | −1.23 | −1.02 |
| 7.60 | −1.61 | −1.19 |
| 7.70 | −1.57 | −1.08 |
| 7.80 | −0.94 | −0.53 |
| 7.90 | 0.18 | 0.39 |
| 8.00 | 0.92 | 0.91 |

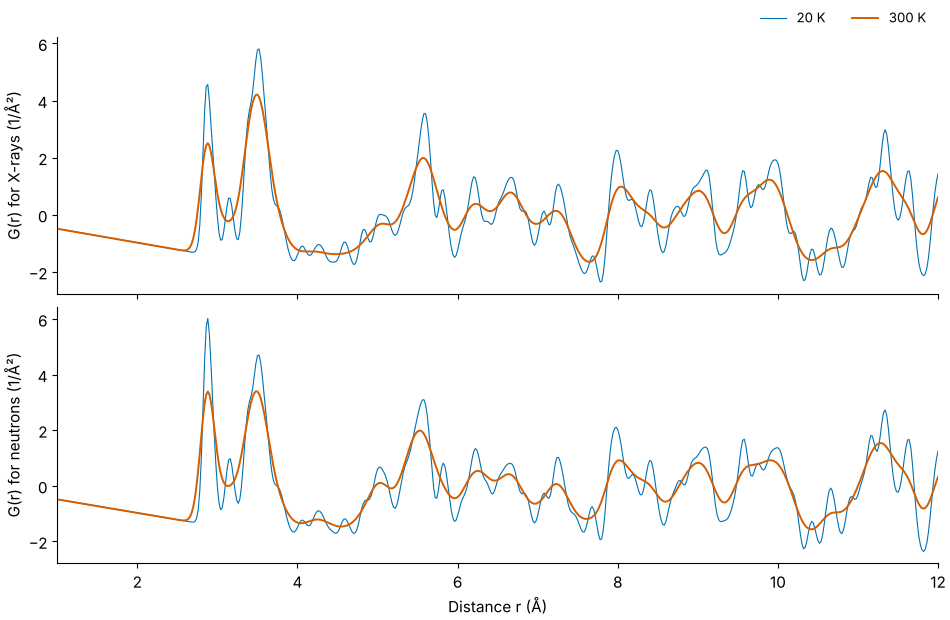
The reduced pair distribution function of ordering F1-1 at 20 and 300 K, weighted for X-rays and for neutrons. The peaks' widths come from harmonic vibration alone, with no instrument's blur.

#### Kinetic energies and isotopes

An atom's kinetic energy K is half of its share of every mode's energy, and its mean force constant is its mass times its mean square angular frequency. K exceeds the classical 3kT/2 by an amount that, when hot, goes as the force constant over the mass, so among one element's sites the stiffest draws the heavy isotopes most. Modes too soft to count elsewhere are given their classical energy here. For a nominal isotope one unit heavier than the element's mean mass m, whether or not it has one, ln β = (K/kT − 3/2)/(m + 1), to first order in the mass. For the first site below at 300 K that is (40.618/25.852 − 1.5)/(72.63 + 1) = 0.97×10⁻³. Between two phases at equilibrium the difference of their 1000 ln β is the vibrational part of the fractionation, per thousand. In the heaviest elements the nucleus's size matters more.

| Element | Atoms | Nearest neighbour (Å) | K at 20 K (meV) | K at 300 K | K at 600 K | Force constant (N/m) | 1000 ln β at 300 K | At 600 K |
| --- | --- | --- | --- | --- | --- | --- | --- | --- |
| Ge | 2 | 2.876 | 14.251 | 40.618 | 78.484 | 107 | 0.97 | 0.24 |
| Ge | 2 | 2.830 | 14.213 | 40.634 | 78.492 | 108 | 0.98 | 0.25 |
| Lu | 4 | 2.856 | 8.572 | 39.463 | 77.900 | 96 | 0.15 | 0.04 |
| Lu | 4 | 2.900 | 7.968 | 39.363 | 77.850 | 82 | 0.13 | 0.03 |
| Lu | 2 | 2.894 | 8.073 | 39.389 | 77.863 | 85 | 0.13 | 0.03 |
| Lu | 2 | 2.830 | 8.545 | 39.475 | 77.906 | 97 | 0.15 | 0.04 |
| Lu | 4 | 2.865 | 8.184 | 39.393 | 77.865 | 86 | 0.14 | 0.03 |
| Lu | 4 | 2.867 | 8.374 | 39.439 | 77.888 | 92 | 0.15 | 0.04 |
| Lu | 2 | 2.948 | 7.484 | 39.288 | 77.812 | 71 | 0.11 | 0.03 |
| Lu | 2 | 2.838 | 8.018 | 39.377 | 77.856 | 83 | 0.13 | 0.03 |
| Au | 2 | 2.845 | 7.811 | 39.354 | 77.845 | 90 | 0.11 | 0.03 |
| Au | 2 | 2.838 | 7.971 | 39.379 | 77.858 | 94 | 0.12 | 0.03 |

### Ordering F1-9

The phonons are the learned potential's, from a supercell of 1664 atoms and a mesh of 6×6×6 wave vectors. Distances are those of its static structure, with no thermal expansion.

#### Near contacts

Each row is a set of contacts that symmetry makes equal, in the first shell of its two elements. Two elements are listed if their shortest distance is within 1.25 times the larger of their nearest-neighbour distances. A shell ends at the widest gap in their distances that begins within 1.35 times the shortest. σ² is in Å². The last column is the share of the two atoms' separate motion at 300 K that their moving together removes.

| Pair | Length (Å) | In the primitive cell | σ² at 20 K | σ² at 100 K | σ² at 200 K | σ² at 300 K | σ² at 450 K | σ² at 600 K | Correlation |
| --- | --- | --- | --- | --- | --- | --- | --- | --- | --- |
| Lu–Ge | 2.839 | 1 | 0.0020 | 0.0026 | 0.0042 | 0.0060 | 0.0087 | 0.0116 | 64% |
| Lu–Ge | 2.841 | 1 | 0.0021 | 0.0028 | 0.0045 | 0.0065 | 0.0095 | 0.0125 | 65% |
| Lu–Ge | 2.842 | 1 | 0.0020 | 0.0027 | 0.0044 | 0.0063 | 0.0092 | 0.0122 | 65% |
| Lu–Ge | 2.847 | 1 | 0.0021 | 0.0027 | 0.0043 | 0.0061 | 0.0090 | 0.0119 | 63% |
| Lu–Ge | 2.850 | 1 | 0.0021 | 0.0028 | 0.0045 | 0.0064 | 0.0094 | 0.0124 | 65% |
| Lu–Ge | 2.854 | 1 | 0.0021 | 0.0027 | 0.0044 | 0.0063 | 0.0093 | 0.0123 | 65% |
| Lu–Ge | 2.858 | 1 | 0.0021 | 0.0028 | 0.0046 | 0.0065 | 0.0096 | 0.0127 | 63% |
| Lu–Ge | 2.859 | 1 | 0.0021 | 0.0027 | 0.0044 | 0.0063 | 0.0093 | 0.0123 | 61% |
| Lu–Ge | 2.866 | 1 | 0.0021 | 0.0028 | 0.0046 | 0.0065 | 0.0096 | 0.0126 | 62% |
| Lu–Ge | 2.868 | 1 | 0.0021 | 0.0029 | 0.0046 | 0.0066 | 0.0098 | 0.0129 | 60% |
| Lu–Ge | 2.869 | 1 | 0.0021 | 0.0028 | 0.0046 | 0.0066 | 0.0097 | 0.0129 | 64% |
| Lu–Ge | 2.872 | 1 | 0.0022 | 0.0030 | 0.0050 | 0.0072 | 0.0105 | 0.0139 | 59% |
| Lu–Ge | 2.872 | 1 | 0.0021 | 0.0028 | 0.0046 | 0.0066 | 0.0096 | 0.0127 | 63% |
| Lu–Ge | 2.873 | 1 | 0.0021 | 0.0028 | 0.0046 | 0.0066 | 0.0096 | 0.0128 | 59% |
| Lu–Ge | 2.877 | 1 | 0.0021 | 0.0029 | 0.0047 | 0.0067 | 0.0098 | 0.0130 | 60% |
| Lu–Ge | 2.878 | 1 | 0.0022 | 0.0029 | 0.0048 | 0.0069 | 0.0101 | 0.0133 | 62% |
| Lu–Ge | 2.878 | 1 | 0.0022 | 0.0030 | 0.0050 | 0.0072 | 0.0105 | 0.0139 | 63% |
| Lu–Ge | 2.878 | 1 | 0.0021 | 0.0028 | 0.0046 | 0.0066 | 0.0097 | 0.0128 | 59% |
| Lu–Ge | 2.880 | 1 | 0.0022 | 0.0029 | 0.0048 | 0.0069 | 0.0101 | 0.0133 | 62% |
| Lu–Ge | 2.883 | 1 | 0.0022 | 0.0029 | 0.0048 | 0.0068 | 0.0101 | 0.0133 | 59% |
| Lu–Ge | 2.884 | 1 | 0.0022 | 0.0030 | 0.0049 | 0.0070 | 0.0102 | 0.0135 | 58% |
| Lu–Ge | 2.885 | 1 | 0.0021 | 0.0029 | 0.0047 | 0.0068 | 0.0100 | 0.0132 | 58% |
| Lu–Ge | 2.886 | 1 | 0.0022 | 0.0030 | 0.0050 | 0.0072 | 0.0105 | 0.0139 | 60% |
| Lu–Ge | 2.889 | 1 | 0.0022 | 0.0029 | 0.0048 | 0.0069 | 0.0102 | 0.0135 | 61% |
| Lu–Ge | 2.889 | 1 | 0.0022 | 0.0030 | 0.0049 | 0.0071 | 0.0104 | 0.0138 | 60% |
| Lu–Ge | 2.890 | 1 | 0.0022 | 0.0030 | 0.0050 | 0.0072 | 0.0106 | 0.0140 | 60% |
| Lu–Ge | 2.891 | 1 | 0.0022 | 0.0030 | 0.0049 | 0.0070 | 0.0102 | 0.0135 | 58% |
| Lu–Ge | 2.892 | 1 | 0.0022 | 0.0029 | 0.0048 | 0.0069 | 0.0101 | 0.0134 | 60% |
| Lu–Ge | 2.892 | 1 | 0.0023 | 0.0031 | 0.0052 | 0.0075 | 0.0110 | 0.0146 | 60% |
| Lu–Ge | 2.893 | 1 | 0.0022 | 0.0031 | 0.0051 | 0.0074 | 0.0109 | 0.0144 | 57% |
| Lu–Ge | 2.893 | 1 | 0.0022 | 0.0030 | 0.0049 | 0.0070 | 0.0102 | 0.0136 | 58% |
| Lu–Ge | 2.895 | 1 | 0.0022 | 0.0029 | 0.0047 | 0.0068 | 0.0100 | 0.0132 | 57% |
| Lu–Ge | 2.896 | 1 | 0.0023 | 0.0032 | 0.0053 | 0.0076 | 0.0112 | 0.0148 | 59% |
| Lu–Ge | 2.901 | 1 | 0.0022 | 0.0030 | 0.0050 | 0.0072 | 0.0106 | 0.0140 | 57% |
| Lu–Ge | 2.904 | 1 | 0.0022 | 0.0030 | 0.0050 | 0.0072 | 0.0106 | 0.0140 | 62% |
| Lu–Ge | 2.906 | 1 | 0.0022 | 0.0031 | 0.0050 | 0.0073 | 0.0107 | 0.0141 | 56% |
| Lu–Ge | 2.910 | 1 | 0.0022 | 0.0030 | 0.0049 | 0.0071 | 0.0104 | 0.0138 | 56% |
| Lu–Ge | 2.912 | 1 | 0.0022 | 0.0031 | 0.0052 | 0.0075 | 0.0110 | 0.0145 | 68% |
| Lu–Ge | 2.912 | 1 | 0.0022 | 0.0030 | 0.0050 | 0.0071 | 0.0105 | 0.0139 | 58% |
| Lu–Ge | 2.916 | 1 | 0.0022 | 0.0030 | 0.0050 | 0.0072 | 0.0106 | 0.0141 | 56% |
| Lu–Ge | 2.919 | 1 | 0.0023 | 0.0033 | 0.0055 | 0.0079 | 0.0116 | 0.0153 | 60% |
| Lu–Ge | 2.922 | 1 | 0.0024 | 0.0034 | 0.0057 | 0.0082 | 0.0121 | 0.0160 | 57% |
| Lu–Ge | 2.924 | 1 | 0.0024 | 0.0035 | 0.0060 | 0.0087 | 0.0128 | 0.0170 | 51% |
| Lu–Ge | 2.927 | 1 | 0.0023 | 0.0033 | 0.0055 | 0.0079 | 0.0116 | 0.0154 | 63% |
| Lu–Ge | 2.930 | 1 | 0.0023 | 0.0032 | 0.0054 | 0.0078 | 0.0115 | 0.0152 | 59% |
| Lu–Ge | 2.933 | 1 | 0.0023 | 0.0031 | 0.0052 | 0.0075 | 0.0111 | 0.0147 | 56% |
| Lu–Ge | 2.941 | 1 | 0.0023 | 0.0033 | 0.0055 | 0.0080 | 0.0117 | 0.0156 | 55% |
| Lu–Ge | 2.981 | 1 | 0.0025 | 0.0038 | 0.0065 | 0.0095 | 0.0140 | 0.0185 | 55% |
| Lu–Ge | 3.055 | 1 | 0.0027 | 0.0045 | 0.0078 | 0.0114 | 0.0169 | 0.0225 | 32% |
| Lu–Ge | 3.091 | 1 | 0.0027 | 0.0046 | 0.0081 | 0.0118 | 0.0175 | 0.0232 | 29% |
| Lu–Ge | 3.096 | 1 | 0.0028 | 0.0047 | 0.0083 | 0.0122 | 0.0180 | 0.0239 | 27% |
| Lu–Ge | 3.098 | 1 | 0.0028 | 0.0050 | 0.0088 | 0.0129 | 0.0192 | 0.0254 | 28% |
| Lu–Ge | 3.102 | 1 | 0.0028 | 0.0048 | 0.0085 | 0.0125 | 0.0185 | 0.0246 | 26% |
| Lu–Ge | 3.133 | 1 | 0.0029 | 0.0051 | 0.0091 | 0.0133 | 0.0198 | 0.0263 | 23% |
| Lu–Ge | 3.135 | 1 | 0.0030 | 0.0054 | 0.0097 | 0.0142 | 0.0211 | 0.0280 | 21% |
| Lu–Ge | 3.137 | 1 | 0.0030 | 0.0053 | 0.0096 | 0.0141 | 0.0209 | 0.0278 | 22% |
| Lu–Ge | 3.138 | 1 | 0.0029 | 0.0051 | 0.0091 | 0.0133 | 0.0197 | 0.0262 | 22% |
| Lu–Ge | 3.143 | 1 | 0.0029 | 0.0050 | 0.0090 | 0.0132 | 0.0196 | 0.0260 | 23% |
| Lu–Ge | 3.179 | 1 | 0.0032 | 0.0060 | 0.0109 | 0.0160 | 0.0238 | 0.0316 | 19% |
| Lu–Ge | 3.187 | 1 | 0.0032 | 0.0060 | 0.0109 | 0.0161 | 0.0239 | 0.0317 | 16% |
| Lu–Ge | 3.216 | 1 | 0.0032 | 0.0060 | 0.0108 | 0.0159 | 0.0237 | 0.0315 | 15% |
| Lu–Ge | 3.216 | 1 | 0.0032 | 0.0061 | 0.0112 | 0.0164 | 0.0244 | 0.0325 | 18% |
| Lu–Ge | 3.258 | 1 | 0.0033 | 0.0064 | 0.0117 | 0.0172 | 0.0255 | 0.0339 | 12% |
| Lu–Ge | 3.273 | 1 | 0.0033 | 0.0065 | 0.0119 | 0.0175 | 0.0260 | 0.0346 | 9% |
| Lu–Ge | 3.279 | 1 | 0.0035 | 0.0074 | 0.0137 | 0.0202 | 0.0301 | 0.0400 | 8% |
| Lu–Ge | 3.285 | 1 | 0.0034 | 0.0069 | 0.0127 | 0.0187 | 0.0279 | 0.0370 | 9% |
| Lu–Ge | 3.330 | 1 | 0.0037 | 0.0080 | 0.0148 | 0.0219 | 0.0327 | 0.0435 | 5% |
| Lu–Ge | 3.375 | 1 | 0.0040 | 0.0096 | 0.0180 | 0.0267 | 0.0398 | 0.0530 | 0% |
| Lu–Ge | 3.421 | 1 | 0.0040 | 0.0093 | 0.0174 | 0.0258 | 0.0385 | 0.0513 | −3% |
| Lu–Ge | 3.426 | 1 | 0.0043 | 0.0104 | 0.0197 | 0.0292 | 0.0436 | 0.0580 | −5% |
| Lu–Ge | 3.580 | 1 | 0.0043 | 0.0105 | 0.0200 | 0.0296 | 0.0442 | 0.0589 | −10% |
| Lu–Lu | 3.299 | 1 | 0.0019 | 0.0033 | 0.0060 | 0.0088 | 0.0130 | 0.0173 | 49% |
| Lu–Lu | 3.307 | 1 | 0.0019 | 0.0034 | 0.0061 | 0.0090 | 0.0134 | 0.0177 | 50% |
| Lu–Lu | 3.330 | 1 | 0.0020 | 0.0035 | 0.0063 | 0.0093 | 0.0138 | 0.0184 | 49% |
| Lu–Lu | 3.332 | 1 | 0.0020 | 0.0035 | 0.0062 | 0.0092 | 0.0136 | 0.0181 | 48% |
| Lu–Lu | 3.334 | 1 | 0.0019 | 0.0034 | 0.0061 | 0.0090 | 0.0133 | 0.0177 | 50% |
| Lu–Lu | 3.341 | 1 | 0.0020 | 0.0036 | 0.0065 | 0.0096 | 0.0142 | 0.0189 | 49% |
| Lu–Lu | 3.344 | 1 | 0.0020 | 0.0036 | 0.0065 | 0.0095 | 0.0142 | 0.0188 | 46% |
| Lu–Lu | 3.345 | 1 | 0.0020 | 0.0034 | 0.0062 | 0.0091 | 0.0135 | 0.0179 | 50% |
| Lu–Lu | 3.346 | 1 | 0.0020 | 0.0034 | 0.0062 | 0.0091 | 0.0135 | 0.0180 | 49% |
| Lu–Lu | 3.350 | 1 | 0.0020 | 0.0034 | 0.0062 | 0.0091 | 0.0136 | 0.0181 | 49% |
| Lu–Lu | 3.351 | 1 | 0.0019 | 0.0033 | 0.0060 | 0.0088 | 0.0131 | 0.0174 | 50% |
| Lu–Lu | 3.354 | 1 | 0.0020 | 0.0035 | 0.0063 | 0.0093 | 0.0138 | 0.0183 | 50% |
| Lu–Lu | 3.357 | 1 | 0.0020 | 0.0034 | 0.0062 | 0.0091 | 0.0135 | 0.0179 | 50% |
| Lu–Lu | 3.358 | 1 | 0.0020 | 0.0035 | 0.0064 | 0.0094 | 0.0140 | 0.0187 | 49% |
| Lu–Lu | 3.359 | 1 | 0.0019 | 0.0034 | 0.0061 | 0.0089 | 0.0133 | 0.0176 | 49% |
| Lu–Lu | 3.362 | 1 | 0.0020 | 0.0037 | 0.0067 | 0.0098 | 0.0146 | 0.0194 | 51% |
| Lu–Lu | 3.368 | 1 | 0.0020 | 0.0036 | 0.0065 | 0.0095 | 0.0141 | 0.0188 | 48% |
| Lu–Lu | 3.372 | 1 | 0.0020 | 0.0034 | 0.0062 | 0.0091 | 0.0135 | 0.0180 | 48% |
| Lu–Lu | 3.377 | 1 | 0.0019 | 0.0033 | 0.0060 | 0.0088 | 0.0131 | 0.0174 | 50% |
| Lu–Lu | 3.382 | 1 | 0.0020 | 0.0036 | 0.0065 | 0.0096 | 0.0142 | 0.0189 | 47% |
| Lu–Lu | 3.385 | 1 | 0.0021 | 0.0037 | 0.0068 | 0.0100 | 0.0148 | 0.0197 | 44% |
| Lu–Lu | 3.387 | 1 | 0.0020 | 0.0036 | 0.0065 | 0.0096 | 0.0142 | 0.0189 | 50% |
| Lu–Lu | 3.387 | 1 | 0.0020 | 0.0034 | 0.0062 | 0.0091 | 0.0136 | 0.0180 | 50% |
| Lu–Lu | 3.388 | 1 | 0.0020 | 0.0034 | 0.0062 | 0.0091 | 0.0135 | 0.0180 | 51% |
| Lu–Lu | 3.391 | 1 | 0.0021 | 0.0038 | 0.0069 | 0.0101 | 0.0151 | 0.0200 | 44% |
| Lu–Lu | 3.393 | 1 | 0.0021 | 0.0039 | 0.0072 | 0.0105 | 0.0157 | 0.0209 | 49% |
| Lu–Lu | 3.394 | 1 | 0.0020 | 0.0035 | 0.0063 | 0.0092 | 0.0137 | 0.0182 | 48% |
| Lu–Lu | 3.395 | 1 | 0.0021 | 0.0038 | 0.0070 | 0.0103 | 0.0153 | 0.0204 | 47% |
| Lu–Lu | 3.396 | 1 | 0.0021 | 0.0038 | 0.0068 | 0.0101 | 0.0150 | 0.0199 | 44% |
| Lu–Lu | 3.400 | 1 | 0.0020 | 0.0035 | 0.0064 | 0.0093 | 0.0139 | 0.0184 | 48% |
| Lu–Lu | 3.401 | 1 | 0.0021 | 0.0037 | 0.0068 | 0.0101 | 0.0149 | 0.0199 | 46% |
| Lu–Lu | 3.403 | 1 | 0.0021 | 0.0038 | 0.0069 | 0.0101 | 0.0150 | 0.0200 | 43% |
| Lu–Lu | 3.406 | 1 | 0.0020 | 0.0037 | 0.0067 | 0.0098 | 0.0146 | 0.0194 | 48% |
| Lu–Lu | 3.407 | 1 | 0.0020 | 0.0036 | 0.0066 | 0.0097 | 0.0144 | 0.0191 | 47% |
| Lu–Lu | 3.408 | 1 | 0.0020 | 0.0035 | 0.0064 | 0.0094 | 0.0140 | 0.0187 | 48% |
| Lu–Lu | 3.411 | 1 | 0.0021 | 0.0038 | 0.0070 | 0.0104 | 0.0154 | 0.0205 | 47% |
| Lu–Lu | 3.411 | 1 | 0.0021 | 0.0038 | 0.0069 | 0.0101 | 0.0151 | 0.0201 | 43% |
| Lu–Lu | 3.414 | 1 | 0.0021 | 0.0038 | 0.0069 | 0.0102 | 0.0152 | 0.0202 | 43% |
| Lu–Lu | 3.415 | 1 | 0.0019 | 0.0035 | 0.0063 | 0.0093 | 0.0138 | 0.0183 | 46% |
| Lu–Lu | 3.419 | 1 | 0.0021 | 0.0040 | 0.0074 | 0.0109 | 0.0162 | 0.0215 | 41% |
| Lu–Lu | 3.420 | 1 | 0.0020 | 0.0036 | 0.0065 | 0.0095 | 0.0141 | 0.0188 | 48% |
| Lu–Lu | 3.423 | 1 | 0.0021 | 0.0040 | 0.0072 | 0.0107 | 0.0159 | 0.0211 | 40% |
| Lu–Lu | 3.427 | 1 | 0.0021 | 0.0040 | 0.0072 | 0.0107 | 0.0159 | 0.0211 | 40% |
| Lu–Lu | 3.430 | 1 | 0.0021 | 0.0039 | 0.0071 | 0.0105 | 0.0156 | 0.0208 | 44% |
| Lu–Lu | 3.430 | 1 | 0.0021 | 0.0039 | 0.0071 | 0.0104 | 0.0155 | 0.0206 | 47% |
| Lu–Lu | 3.430 | 1 | 0.0021 | 0.0038 | 0.0070 | 0.0102 | 0.0152 | 0.0202 | 42% |
| Lu–Lu | 3.435 | 1 | 0.0021 | 0.0040 | 0.0073 | 0.0107 | 0.0159 | 0.0212 | 42% |
| Lu–Lu | 3.437 | 1 | 0.0022 | 0.0042 | 0.0078 | 0.0115 | 0.0172 | 0.0228 | 51% |
| Lu–Lu | 3.437 | 1 | 0.0021 | 0.0038 | 0.0069 | 0.0102 | 0.0152 | 0.0202 | 43% |
| Lu–Lu | 3.440 | 1 | 0.0021 | 0.0037 | 0.0067 | 0.0099 | 0.0148 | 0.0196 | 47% |
| Lu–Lu | 3.442 | 1 | 0.0022 | 0.0043 | 0.0080 | 0.0118 | 0.0175 | 0.0233 | 49% |
| Lu–Lu | 3.443 | 1 | 0.0022 | 0.0040 | 0.0074 | 0.0109 | 0.0163 | 0.0216 | 43% |
| Lu–Lu | 3.447 | 1 | 0.0022 | 0.0042 | 0.0077 | 0.0113 | 0.0169 | 0.0225 | 50% |
| Lu–Lu | 3.447 | 1 | 0.0022 | 0.0042 | 0.0077 | 0.0114 | 0.0170 | 0.0226 | 51% |
| Lu–Lu | 3.448 | 1 | 0.0021 | 0.0038 | 0.0070 | 0.0103 | 0.0152 | 0.0203 | 40% |
| Lu–Lu | 3.448 | 1 | 0.0021 | 0.0039 | 0.0071 | 0.0104 | 0.0155 | 0.0207 | 46% |
| Lu–Lu | 3.448 | 1 | 0.0022 | 0.0041 | 0.0075 | 0.0110 | 0.0164 | 0.0218 | 42% |
| Lu–Lu | 3.450 | 1 | 0.0021 | 0.0038 | 0.0070 | 0.0102 | 0.0152 | 0.0203 | 42% |
| Lu–Lu | 3.451 | 1 | 0.0020 | 0.0038 | 0.0070 | 0.0103 | 0.0154 | 0.0204 | 42% |
| Lu–Lu | 3.453 | 1 | 0.0022 | 0.0041 | 0.0075 | 0.0111 | 0.0165 | 0.0220 | 43% |
| Lu–Lu | 3.456 | 1 | 0.0021 | 0.0039 | 0.0071 | 0.0105 | 0.0156 | 0.0208 | 40% |
| Lu–Lu | 3.457 | 1 | 0.0021 | 0.0038 | 0.0069 | 0.0101 | 0.0151 | 0.0200 | 40% |
| Lu–Lu | 3.459 | 1 | 0.0022 | 0.0040 | 0.0074 | 0.0109 | 0.0162 | 0.0216 | 45% |
| Lu–Lu | 3.465 | 1 | 0.0023 | 0.0044 | 0.0082 | 0.0121 | 0.0181 | 0.0240 | 47% |
| Lu–Lu | 3.467 | 1 | 0.0022 | 0.0043 | 0.0080 | 0.0117 | 0.0175 | 0.0232 | 46% |
| Lu–Lu | 3.468 | 1 | 0.0022 | 0.0042 | 0.0078 | 0.0115 | 0.0172 | 0.0228 | 44% |
| Lu–Lu | 3.470 | 1 | 0.0021 | 0.0040 | 0.0073 | 0.0107 | 0.0159 | 0.0212 | 39% |
| Lu–Lu | 3.471 | 1 | 0.0021 | 0.0040 | 0.0073 | 0.0108 | 0.0161 | 0.0214 | 41% |
| Lu–Lu | 3.472 | 1 | 0.0023 | 0.0045 | 0.0083 | 0.0123 | 0.0184 | 0.0244 | 48% |
| Lu–Lu | 3.472 | 1 | 0.0021 | 0.0040 | 0.0073 | 0.0108 | 0.0161 | 0.0213 | 39% |
| Lu–Lu | 3.475 | 1 | 0.0021 | 0.0039 | 0.0072 | 0.0106 | 0.0158 | 0.0211 | 41% |
| Lu–Lu | 3.476 | 1 | 0.0021 | 0.0041 | 0.0074 | 0.0110 | 0.0163 | 0.0217 | 41% |
| Lu–Lu | 3.480 | 1 | 0.0020 | 0.0038 | 0.0069 | 0.0101 | 0.0151 | 0.0200 | 40% |
| Lu–Lu | 3.480 | 1 | 0.0022 | 0.0041 | 0.0076 | 0.0113 | 0.0168 | 0.0223 | 36% |
| Lu–Lu | 3.481 | 1 | 0.0022 | 0.0041 | 0.0076 | 0.0112 | 0.0167 | 0.0222 | 46% |
| Lu–Lu | 3.481 | 1 | 0.0022 | 0.0041 | 0.0074 | 0.0110 | 0.0163 | 0.0217 | 38% |
| Lu–Lu | 3.482 | 1 | 0.0021 | 0.0039 | 0.0070 | 0.0104 | 0.0154 | 0.0205 | 38% |
| Lu–Lu | 3.482 | 1 | 0.0022 | 0.0041 | 0.0075 | 0.0111 | 0.0165 | 0.0220 | 43% |
| Lu–Lu | 3.482 | 1 | 0.0022 | 0.0042 | 0.0077 | 0.0113 | 0.0168 | 0.0223 | 41% |
| Lu–Lu | 3.483 | 1 | 0.0021 | 0.0040 | 0.0073 | 0.0108 | 0.0160 | 0.0213 | 40% |
| Lu–Lu | 3.484 | 1 | 0.0022 | 0.0040 | 0.0073 | 0.0108 | 0.0161 | 0.0214 | 41% |
| Lu–Lu | 3.485 | 1 | 0.0022 | 0.0042 | 0.0077 | 0.0113 | 0.0169 | 0.0225 | 42% |
| Lu–Lu | 3.487 | 1 | 0.0021 | 0.0038 | 0.0069 | 0.0102 | 0.0152 | 0.0202 | 37% |
| Lu–Lu | 3.487 | 1 | 0.0021 | 0.0040 | 0.0073 | 0.0108 | 0.0161 | 0.0214 | 37% |
| Lu–Lu | 3.489 | 1 | 0.0022 | 0.0041 | 0.0076 | 0.0112 | 0.0166 | 0.0221 | 39% |
| Lu–Lu | 3.491 | 1 | 0.0021 | 0.0039 | 0.0071 | 0.0105 | 0.0156 | 0.0208 | 42% |
| Lu–Lu | 3.493 | 1 | 0.0022 | 0.0042 | 0.0077 | 0.0114 | 0.0169 | 0.0225 | 41% |
| Lu–Lu | 3.493 | 1 | 0.0022 | 0.0042 | 0.0078 | 0.0115 | 0.0172 | 0.0229 | 46% |
| Lu–Lu | 3.495 | 1 | 0.0022 | 0.0041 | 0.0076 | 0.0112 | 0.0166 | 0.0221 | 37% |
| Lu–Lu | 3.498 | 1 | 0.0022 | 0.0042 | 0.0077 | 0.0113 | 0.0168 | 0.0224 | 44% |
| Lu–Lu | 3.500 | 1 | 0.0021 | 0.0039 | 0.0072 | 0.0106 | 0.0158 | 0.0210 | 41% |
| Lu–Lu | 3.501 | 1 | 0.0023 | 0.0043 | 0.0080 | 0.0118 | 0.0175 | 0.0233 | 46% |
| Lu–Lu | 3.502 | 1 | 0.0021 | 0.0041 | 0.0075 | 0.0110 | 0.0164 | 0.0218 | 39% |
| Lu–Lu | 3.503 | 1 | 0.0021 | 0.0040 | 0.0073 | 0.0107 | 0.0160 | 0.0212 | 41% |
| Lu–Lu | 3.503 | 1 | 0.0024 | 0.0046 | 0.0086 | 0.0126 | 0.0188 | 0.0251 | 44% |
| Lu–Lu | 3.507 | 1 | 0.0022 | 0.0042 | 0.0077 | 0.0114 | 0.0170 | 0.0226 | 38% |
| Lu–Lu | 3.509 | 1 | 0.0021 | 0.0040 | 0.0072 | 0.0107 | 0.0159 | 0.0211 | 43% |
| Lu–Lu | 3.509 | 1 | 0.0021 | 0.0041 | 0.0075 | 0.0110 | 0.0164 | 0.0218 | 31% |
| Lu–Lu | 3.510 | 1 | 0.0022 | 0.0041 | 0.0076 | 0.0113 | 0.0168 | 0.0223 | 40% |
| Lu–Lu | 3.513 | 1 | 0.0022 | 0.0043 | 0.0079 | 0.0117 | 0.0174 | 0.0232 | 36% |
| Lu–Lu | 3.513 | 1 | 0.0022 | 0.0041 | 0.0075 | 0.0111 | 0.0165 | 0.0219 | 38% |
| Lu–Lu | 3.515 | 1 | 0.0022 | 0.0040 | 0.0074 | 0.0110 | 0.0163 | 0.0217 | 41% |
| Lu–Lu | 3.519 | 1 | 0.0022 | 0.0040 | 0.0074 | 0.0109 | 0.0163 | 0.0216 | 43% |
| Lu–Lu | 3.519 | 1 | 0.0023 | 0.0045 | 0.0082 | 0.0122 | 0.0181 | 0.0241 | 38% |
| Lu–Lu | 3.519 | 1 | 0.0022 | 0.0044 | 0.0081 | 0.0119 | 0.0177 | 0.0236 | 42% |
| Lu–Lu | 3.520 | 1 | 0.0022 | 0.0042 | 0.0077 | 0.0113 | 0.0169 | 0.0224 | 34% |
| Lu–Lu | 3.521 | 1 | 0.0024 | 0.0047 | 0.0087 | 0.0128 | 0.0191 | 0.0254 | 43% |
| Lu–Lu | 3.523 | 1 | 0.0021 | 0.0041 | 0.0075 | 0.0110 | 0.0164 | 0.0218 | 40% |
| Lu–Lu | 3.523 | 1 | 0.0022 | 0.0042 | 0.0078 | 0.0115 | 0.0172 | 0.0228 | 38% |
| Lu–Lu | 3.523 | 1 | 0.0023 | 0.0045 | 0.0082 | 0.0122 | 0.0181 | 0.0241 | 37% |
| Lu–Lu | 3.523 | 1 | 0.0023 | 0.0044 | 0.0081 | 0.0119 | 0.0177 | 0.0236 | 36% |
| Lu–Lu | 3.523 | 1 | 0.0023 | 0.0043 | 0.0080 | 0.0118 | 0.0176 | 0.0235 | 38% |
| Lu–Lu | 3.524 | 1 | 0.0023 | 0.0045 | 0.0083 | 0.0123 | 0.0183 | 0.0243 | 33% |
| Lu–Lu | 3.525 | 1 | 0.0022 | 0.0044 | 0.0080 | 0.0119 | 0.0177 | 0.0235 | 39% |
| Lu–Lu | 3.526 | 1 | 0.0022 | 0.0043 | 0.0080 | 0.0118 | 0.0175 | 0.0233 | 36% |
| Lu–Lu | 3.526 | 1 | 0.0022 | 0.0044 | 0.0081 | 0.0120 | 0.0179 | 0.0237 | 37% |
| Lu–Lu | 3.526 | 1 | 0.0022 | 0.0044 | 0.0081 | 0.0119 | 0.0178 | 0.0236 | 36% |
| Lu–Lu | 3.528 | 1 | 0.0022 | 0.0043 | 0.0080 | 0.0118 | 0.0176 | 0.0234 | 35% |
| Lu–Lu | 3.528 | 1 | 0.0022 | 0.0041 | 0.0076 | 0.0111 | 0.0166 | 0.0221 | 36% |
| Lu–Lu | 3.529 | 1 | 0.0025 | 0.0051 | 0.0095 | 0.0141 | 0.0210 | 0.0279 | 45% |
| Lu–Lu | 3.529 | 1 | 0.0022 | 0.0042 | 0.0078 | 0.0115 | 0.0172 | 0.0229 | 38% |
| Lu–Lu | 3.530 | 1 | 0.0022 | 0.0041 | 0.0076 | 0.0112 | 0.0166 | 0.0221 | 38% |
| Lu–Lu | 3.531 | 1 | 0.0022 | 0.0042 | 0.0078 | 0.0115 | 0.0171 | 0.0227 | 34% |
| Lu–Lu | 3.534 | 1 | 0.0023 | 0.0044 | 0.0082 | 0.0120 | 0.0179 | 0.0239 | 40% |
| Lu–Lu | 3.535 | 1 | 0.0024 | 0.0047 | 0.0087 | 0.0129 | 0.0192 | 0.0256 | 39% |
| Lu–Lu | 3.537 | 1 | 0.0023 | 0.0045 | 0.0083 | 0.0122 | 0.0182 | 0.0242 | 40% |
| Lu–Lu | 3.538 | 1 | 0.0022 | 0.0041 | 0.0075 | 0.0111 | 0.0165 | 0.0219 | 42% |
| Lu–Lu | 3.538 | 1 | 0.0023 | 0.0045 | 0.0082 | 0.0122 | 0.0181 | 0.0241 | 30% |
| Lu–Lu | 3.538 | 1 | 0.0022 | 0.0040 | 0.0074 | 0.0110 | 0.0163 | 0.0217 | 41% |
| Lu–Lu | 3.545 | 1 | 0.0023 | 0.0046 | 0.0085 | 0.0126 | 0.0188 | 0.0249 | 39% |
| Lu–Lu | 3.546 | 1 | 0.0022 | 0.0043 | 0.0079 | 0.0116 | 0.0173 | 0.0230 | 38% |
| Lu–Lu | 3.548 | 1 | 0.0021 | 0.0041 | 0.0076 | 0.0112 | 0.0166 | 0.0221 | 37% |
| Lu–Lu | 3.548 | 1 | 0.0022 | 0.0041 | 0.0075 | 0.0110 | 0.0164 | 0.0218 | 42% |
| Lu–Lu | 3.549 | 1 | 0.0024 | 0.0048 | 0.0090 | 0.0133 | 0.0198 | 0.0263 | 44% |
| Lu–Lu | 3.549 | 1 | 0.0022 | 0.0044 | 0.0081 | 0.0119 | 0.0177 | 0.0236 | 35% |
| Lu–Lu | 3.549 | 1 | 0.0022 | 0.0043 | 0.0079 | 0.0116 | 0.0173 | 0.0230 | 38% |
| Lu–Lu | 3.550 | 1 | 0.0021 | 0.0041 | 0.0075 | 0.0111 | 0.0165 | 0.0219 | 39% |
| Lu–Lu | 3.550 | 1 | 0.0022 | 0.0043 | 0.0080 | 0.0118 | 0.0176 | 0.0234 | 37% |
| Lu–Lu | 3.552 | 1 | 0.0023 | 0.0043 | 0.0080 | 0.0118 | 0.0176 | 0.0234 | 39% |
| Lu–Lu | 3.552 | 1 | 0.0025 | 0.0051 | 0.0096 | 0.0142 | 0.0211 | 0.0281 | 46% |
| Lu–Lu | 3.554 | 1 | 0.0022 | 0.0042 | 0.0076 | 0.0113 | 0.0168 | 0.0223 | 39% |
| Lu–Lu | 3.557 | 1 | 0.0022 | 0.0042 | 0.0078 | 0.0115 | 0.0172 | 0.0228 | 38% |
| Lu–Lu | 3.558 | 1 | 0.0022 | 0.0041 | 0.0076 | 0.0111 | 0.0166 | 0.0221 | 37% |
| Lu–Lu | 3.559 | 1 | 0.0024 | 0.0047 | 0.0087 | 0.0129 | 0.0193 | 0.0256 | 37% |
| Lu–Lu | 3.562 | 1 | 0.0023 | 0.0044 | 0.0082 | 0.0122 | 0.0181 | 0.0241 | 37% |
| Lu–Lu | 3.562 | 1 | 0.0024 | 0.0049 | 0.0092 | 0.0136 | 0.0203 | 0.0270 | 35% |
| Lu–Lu | 3.562 | 1 | 0.0023 | 0.0046 | 0.0086 | 0.0127 | 0.0190 | 0.0252 | 39% |
| Lu–Lu | 3.564 | 1 | 0.0025 | 0.0050 | 0.0094 | 0.0139 | 0.0207 | 0.0275 | 38% |
| Lu–Lu | 3.565 | 1 | 0.0025 | 0.0053 | 0.0100 | 0.0148 | 0.0221 | 0.0295 | 41% |
| Lu–Lu | 3.566 | 1 | 0.0025 | 0.0051 | 0.0095 | 0.0141 | 0.0211 | 0.0280 | 35% |
| Lu–Lu | 3.567 | 1 | 0.0022 | 0.0043 | 0.0080 | 0.0117 | 0.0175 | 0.0232 | 35% |
| Lu–Lu | 3.568 | 1 | 0.0023 | 0.0044 | 0.0082 | 0.0122 | 0.0181 | 0.0241 | 37% |
| Lu–Lu | 3.570 | 1 | 0.0022 | 0.0042 | 0.0078 | 0.0115 | 0.0172 | 0.0229 | 24% |
| Lu–Lu | 3.571 | 1 | 0.0022 | 0.0043 | 0.0079 | 0.0117 | 0.0174 | 0.0232 | 32% |
| Lu–Lu | 3.571 | 1 | 0.0022 | 0.0042 | 0.0078 | 0.0115 | 0.0171 | 0.0227 | 36% |
| Lu–Lu | 3.572 | 1 | 0.0021 | 0.0040 | 0.0073 | 0.0107 | 0.0159 | 0.0212 | 33% |
| Lu–Lu | 3.572 | 1 | 0.0023 | 0.0045 | 0.0083 | 0.0123 | 0.0183 | 0.0243 | 35% |
| Lu–Lu | 3.572 | 1 | 0.0022 | 0.0043 | 0.0079 | 0.0116 | 0.0173 | 0.0230 | 33% |
| Lu–Lu | 3.574 | 1 | 0.0025 | 0.0052 | 0.0097 | 0.0143 | 0.0213 | 0.0284 | 35% |
| Lu–Lu | 3.575 | 1 | 0.0023 | 0.0044 | 0.0082 | 0.0122 | 0.0181 | 0.0241 | 36% |
| Lu–Lu | 3.576 | 1 | 0.0025 | 0.0051 | 0.0096 | 0.0142 | 0.0211 | 0.0281 | 35% |
| Lu–Lu | 3.576 | 1 | 0.0022 | 0.0043 | 0.0079 | 0.0116 | 0.0173 | 0.0230 | 37% |
| Lu–Lu | 3.578 | 1 | 0.0022 | 0.0044 | 0.0082 | 0.0121 | 0.0180 | 0.0239 | 36% |
| Lu–Lu | 3.580 | 1 | 0.0022 | 0.0043 | 0.0078 | 0.0116 | 0.0172 | 0.0229 | 32% |
| Lu–Lu | 3.582 | 1 | 0.0022 | 0.0043 | 0.0079 | 0.0117 | 0.0174 | 0.0231 | 32% |
| Lu–Lu | 3.585 | 1 | 0.0024 | 0.0051 | 0.0096 | 0.0142 | 0.0211 | 0.0281 | 29% |
| Lu–Lu | 3.586 | 1 | 0.0023 | 0.0046 | 0.0085 | 0.0125 | 0.0186 | 0.0248 | 35% |
| Lu–Lu | 3.586 | 1 | 0.0023 | 0.0045 | 0.0083 | 0.0122 | 0.0182 | 0.0243 | 34% |
| Lu–Lu | 3.587 | 1 | 0.0023 | 0.0044 | 0.0081 | 0.0119 | 0.0178 | 0.0237 | 39% |
| Lu–Lu | 3.588 | 1 | 0.0022 | 0.0044 | 0.0082 | 0.0121 | 0.0181 | 0.0240 | 35% |
| Lu–Lu | 3.590 | 1 | 0.0022 | 0.0044 | 0.0081 | 0.0119 | 0.0178 | 0.0236 | 26% |
| Lu–Lu | 3.591 | 1 | 0.0022 | 0.0045 | 0.0083 | 0.0123 | 0.0183 | 0.0243 | 35% |
| Lu–Lu | 3.593 | 1 | 0.0022 | 0.0044 | 0.0081 | 0.0119 | 0.0178 | 0.0237 | 36% |
| Lu–Lu | 3.595 | 1 | 0.0025 | 0.0053 | 0.0099 | 0.0146 | 0.0218 | 0.0290 | 31% |
| Lu–Lu | 3.595 | 1 | 0.0022 | 0.0043 | 0.0079 | 0.0116 | 0.0173 | 0.0230 | 33% |
| Lu–Lu | 3.596 | 1 | 0.0023 | 0.0045 | 0.0082 | 0.0122 | 0.0181 | 0.0241 | 30% |
| Lu–Lu | 3.596 | 1 | 0.0025 | 0.0050 | 0.0092 | 0.0137 | 0.0204 | 0.0271 | 34% |
| Lu–Lu | 3.598 | 1 | 0.0022 | 0.0044 | 0.0082 | 0.0121 | 0.0180 | 0.0239 | 30% |
| Lu–Lu | 3.601 | 1 | 0.0024 | 0.0050 | 0.0093 | 0.0137 | 0.0204 | 0.0272 | 33% |
| Lu–Lu | 3.602 | 1 | 0.0023 | 0.0046 | 0.0086 | 0.0127 | 0.0190 | 0.0253 | 36% |
| Lu–Lu | 3.603 | 1 | 0.0025 | 0.0054 | 0.0101 | 0.0150 | 0.0223 | 0.0297 | 24% |
| Lu–Lu | 3.603 | 1 | 0.0021 | 0.0041 | 0.0076 | 0.0112 | 0.0166 | 0.0221 | 30% |
| Lu–Lu | 3.604 | 1 | 0.0025 | 0.0050 | 0.0093 | 0.0138 | 0.0205 | 0.0273 | 39% |
| Lu–Lu | 3.608 | 1 | 0.0026 | 0.0054 | 0.0101 | 0.0149 | 0.0223 | 0.0296 | 37% |
| Lu–Lu | 3.614 | 1 | 0.0025 | 0.0054 | 0.0102 | 0.0151 | 0.0225 | 0.0300 | 26% |
| Lu–Lu | 3.617 | 1 | 0.0024 | 0.0050 | 0.0094 | 0.0139 | 0.0208 | 0.0276 | 32% |
| Lu–Lu | 3.617 | 1 | 0.0026 | 0.0055 | 0.0104 | 0.0154 | 0.0230 | 0.0305 | 29% |
| Lu–Lu | 3.619 | 1 | 0.0023 | 0.0046 | 0.0086 | 0.0127 | 0.0189 | 0.0252 | 34% |
| Lu–Lu | 3.625 | 1 | 0.0024 | 0.0050 | 0.0093 | 0.0138 | 0.0206 | 0.0274 | 25% |
| Lu–Lu | 3.628 | 1 | 0.0025 | 0.0055 | 0.0102 | 0.0152 | 0.0226 | 0.0301 | 22% |
| Lu–Lu | 3.630 | 1 | 0.0025 | 0.0053 | 0.0099 | 0.0146 | 0.0218 | 0.0290 | 33% |
| Lu–Lu | 3.631 | 1 | 0.0023 | 0.0047 | 0.0088 | 0.0130 | 0.0193 | 0.0257 | 32% |
| Lu–Lu | 3.632 | 1 | 0.0026 | 0.0053 | 0.0100 | 0.0148 | 0.0221 | 0.0295 | 39% |
| Lu–Lu | 3.637 | 1 | 0.0024 | 0.0049 | 0.0090 | 0.0134 | 0.0199 | 0.0265 | 30% |
| Lu–Lu | 3.639 | 1 | 0.0022 | 0.0042 | 0.0076 | 0.0113 | 0.0168 | 0.0223 | 33% |
| Lu–Lu | 3.639 | 1 | 0.0023 | 0.0047 | 0.0087 | 0.0128 | 0.0191 | 0.0255 | 33% |
| Lu–Lu | 3.642 | 1 | 0.0025 | 0.0056 | 0.0105 | 0.0156 | 0.0232 | 0.0309 | 17% |
| Lu–Lu | 3.650 | 1 | 0.0025 | 0.0052 | 0.0098 | 0.0145 | 0.0216 | 0.0287 | 27% |
| Lu–Lu | 3.651 | 1 | 0.0026 | 0.0054 | 0.0101 | 0.0150 | 0.0224 | 0.0298 | 31% |
| Lu–Lu | 3.652 | 1 | 0.0025 | 0.0052 | 0.0098 | 0.0145 | 0.0217 | 0.0288 | 22% |
| Lu–Lu | 3.652 | 1 | 0.0025 | 0.0052 | 0.0097 | 0.0144 | 0.0215 | 0.0286 | 28% |
| Lu–Lu | 3.657 | 1 | 0.0022 | 0.0044 | 0.0081 | 0.0119 | 0.0177 | 0.0236 | 28% |
| Lu–Lu | 3.658 | 1 | 0.0026 | 0.0058 | 0.0109 | 0.0161 | 0.0241 | 0.0320 | 16% |
| Lu–Lu | 3.694 | 1 | 0.0025 | 0.0052 | 0.0097 | 0.0144 | 0.0214 | 0.0285 | 23% |
| Lu–Lu | 3.697 | 1 | 0.0024 | 0.0051 | 0.0095 | 0.0140 | 0.0209 | 0.0278 | 30% |
| Lu–Lu | 3.712 | 1 | 0.0024 | 0.0051 | 0.0095 | 0.0141 | 0.0210 | 0.0280 | 25% |
| Lu–Lu | 3.722 | 1 | 0.0024 | 0.0051 | 0.0095 | 0.0141 | 0.0210 | 0.0280 | 21% |
| Lu–Lu | 3.732 | 1 | 0.0023 | 0.0047 | 0.0087 | 0.0129 | 0.0192 | 0.0255 | 23% |
| Lu–Lu | 3.733 | 1 | 0.0027 | 0.0063 | 0.0119 | 0.0177 | 0.0264 | 0.0351 | 15% |
| Lu–Lu | 3.737 | 1 | 0.0027 | 0.0058 | 0.0109 | 0.0161 | 0.0241 | 0.0321 | 20% |
| Lu–Lu | 3.738 | 1 | 0.0026 | 0.0057 | 0.0108 | 0.0160 | 0.0238 | 0.0317 | 20% |
| Lu–Lu | 3.743 | 1 | 0.0028 | 0.0064 | 0.0122 | 0.0181 | 0.0270 | 0.0359 | 16% |
| Lu–Lu | 3.752 | 1 | 0.0028 | 0.0064 | 0.0122 | 0.0181 | 0.0270 | 0.0359 | 11% |
| Lu–Lu | 3.759 | 1 | 0.0024 | 0.0052 | 0.0097 | 0.0144 | 0.0215 | 0.0286 | 18% |
| Lu–Lu | 3.761 | 1 | 0.0029 | 0.0068 | 0.0130 | 0.0193 | 0.0288 | 0.0383 | 15% |
| Lu–Lu | 3.768 | 1 | 0.0027 | 0.0058 | 0.0109 | 0.0162 | 0.0241 | 0.0321 | 18% |
| Lu–Lu | 3.769 | 1 | 0.0027 | 0.0060 | 0.0114 | 0.0169 | 0.0252 | 0.0336 | 16% |
| Lu–Lu | 3.778 | 1 | 0.0026 | 0.0057 | 0.0107 | 0.0159 | 0.0238 | 0.0316 | 17% |
| Lu–Lu | 3.782 | 1 | 0.0029 | 0.0069 | 0.0131 | 0.0194 | 0.0290 | 0.0386 | 6% |
| Lu–Lu | 3.788 | 1 | 0.0027 | 0.0059 | 0.0112 | 0.0166 | 0.0248 | 0.0330 | 17% |
| Lu–Lu | 3.793 | 1 | 0.0031 | 0.0081 | 0.0155 | 0.0231 | 0.0345 | 0.0460 | −1% |
| Lu–Lu | 3.800 | 1 | 0.0027 | 0.0061 | 0.0115 | 0.0171 | 0.0255 | 0.0339 | 15% |
| Lu–Lu | 3.800 | 1 | 0.0027 | 0.0060 | 0.0114 | 0.0169 | 0.0252 | 0.0335 | 16% |
| Lu–Lu | 3.800 | 1 | 0.0027 | 0.0060 | 0.0114 | 0.0169 | 0.0252 | 0.0335 | 11% |
| Lu–Lu | 3.803 | 1 | 0.0028 | 0.0063 | 0.0119 | 0.0176 | 0.0263 | 0.0350 | 17% |
| Lu–Lu | 3.805 | 1 | 0.0028 | 0.0067 | 0.0128 | 0.0190 | 0.0283 | 0.0377 | 7% |
| Lu–Lu | 3.809 | 1 | 0.0027 | 0.0063 | 0.0119 | 0.0177 | 0.0264 | 0.0351 | 10% |
| Lu–Lu | 3.816 | 1 | 0.0027 | 0.0061 | 0.0115 | 0.0170 | 0.0254 | 0.0338 | 9% |
| Lu–Lu | 3.821 | 1 | 0.0028 | 0.0063 | 0.0119 | 0.0177 | 0.0264 | 0.0352 | 17% |
| Lu–Lu | 3.829 | 1 | 0.0026 | 0.0058 | 0.0108 | 0.0161 | 0.0240 | 0.0319 | 16% |
| Lu–Lu | 3.837 | 1 | 0.0028 | 0.0063 | 0.0118 | 0.0176 | 0.0262 | 0.0349 | 8% |
| Lu–Lu | 3.844 | 1 | 0.0028 | 0.0064 | 0.0122 | 0.0181 | 0.0270 | 0.0360 | 9% |
| Lu–Lu | 3.855 | 1 | 0.0027 | 0.0062 | 0.0117 | 0.0173 | 0.0259 | 0.0345 | 12% |
| Lu–Lu | 3.856 | 1 | 0.0028 | 0.0066 | 0.0125 | 0.0186 | 0.0278 | 0.0370 | 9% |
| Lu–Lu | 3.863 | 1 | 0.0029 | 0.0071 | 0.0135 | 0.0201 | 0.0301 | 0.0400 | 3% |
| Lu–Lu | 3.866 | 1 | 0.0027 | 0.0061 | 0.0116 | 0.0173 | 0.0257 | 0.0343 | 11% |
| Lu–Lu | 3.868 | 1 | 0.0028 | 0.0066 | 0.0125 | 0.0186 | 0.0277 | 0.0369 | 11% |
| Lu–Lu | 3.871 | 1 | 0.0032 | 0.0080 | 0.0152 | 0.0227 | 0.0339 | 0.0451 | 9% |
| Lu–Lu | 3.875 | 1 | 0.0031 | 0.0079 | 0.0152 | 0.0225 | 0.0337 | 0.0448 | 9% |
| Lu–Lu | 3.883 | 1 | 0.0032 | 0.0081 | 0.0155 | 0.0231 | 0.0345 | 0.0460 | 5% |
| Lu–Lu | 3.889 | 1 | 0.0029 | 0.0069 | 0.0131 | 0.0194 | 0.0290 | 0.0387 | 8% |
| Lu–Lu | 3.909 | 1 | 0.0029 | 0.0070 | 0.0133 | 0.0198 | 0.0295 | 0.0393 | 7% |
| Lu–Lu | 3.916 | 1 | 0.0028 | 0.0069 | 0.0131 | 0.0194 | 0.0290 | 0.0386 | 7% |
| Lu–Lu | 3.919 | 1 | 0.0033 | 0.0088 | 0.0170 | 0.0252 | 0.0377 | 0.0502 | −4% |
| Lu–Lu | 3.941 | 1 | 0.0028 | 0.0066 | 0.0126 | 0.0186 | 0.0278 | 0.0370 | 6% |
| Lu–Lu | 3.965 | 1 | 0.0029 | 0.0070 | 0.0134 | 0.0199 | 0.0298 | 0.0396 | 4% |
| Lu–Lu | 3.973 | 1 | 0.0029 | 0.0070 | 0.0133 | 0.0197 | 0.0295 | 0.0392 | 3% |
| Lu–Lu | 3.998 | 1 | 0.0028 | 0.0067 | 0.0128 | 0.0190 | 0.0283 | 0.0377 | 7% |
| Lu–Lu | 4.014 | 1 | 0.0029 | 0.0069 | 0.0131 | 0.0195 | 0.0291 | 0.0387 | 8% |
| Lu–Lu | 4.024 | 1 | 0.0030 | 0.0076 | 0.0145 | 0.0216 | 0.0323 | 0.0429 | 1% |
| Lu–Lu | 4.037 | 1 | 0.0034 | 0.0091 | 0.0175 | 0.0261 | 0.0391 | 0.0520 | 1% |
| Lu–Lu | 4.045 | 1 | 0.0030 | 0.0075 | 0.0143 | 0.0213 | 0.0318 | 0.0423 | 4% |
| Lu–Lu | 4.060 | 1 | 0.0029 | 0.0068 | 0.0130 | 0.0193 | 0.0289 | 0.0384 | 2% |
| Lu–Lu | 4.069 | 1 | 0.0028 | 0.0067 | 0.0126 | 0.0188 | 0.0280 | 0.0373 | 3% |
| Lu–Lu | 4.077 | 1 | 0.0030 | 0.0073 | 0.0139 | 0.0206 | 0.0308 | 0.0411 | 1% |
| Lu–Lu | 4.095 | 1 | 0.0029 | 0.0068 | 0.0130 | 0.0193 | 0.0289 | 0.0384 | 3% |
| Lu–Lu | 4.108 | 1 | 0.0031 | 0.0080 | 0.0153 | 0.0227 | 0.0339 | 0.0452 | −1% |
| Lu–Lu | 4.141 | 1 | 0.0029 | 0.0073 | 0.0139 | 0.0206 | 0.0308 | 0.0410 | 3% |
| Lu–Lu | 4.200 | 1 | 0.0029 | 0.0073 | 0.0139 | 0.0207 | 0.0309 | 0.0412 | 8% |
| Lu–Lu | 4.212 | 1 | 0.0029 | 0.0072 | 0.0138 | 0.0205 | 0.0306 | 0.0407 | 9% |
| Lu–Lu | 4.250 | 1 | 0.0028 | 0.0066 | 0.0126 | 0.0187 | 0.0279 | 0.0372 | 13% |
| Lu–Lu | 4.255 | 1 | 0.0031 | 0.0078 | 0.0149 | 0.0222 | 0.0332 | 0.0442 | 4% |
| Lu–Lu | 4.265 | 1 | 0.0028 | 0.0065 | 0.0123 | 0.0182 | 0.0272 | 0.0362 | 15% |
| Lu–Lu | 4.275 | 1 | 0.0027 | 0.0063 | 0.0119 | 0.0177 | 0.0264 | 0.0352 | 15% |
| Lu–Lu | 4.302 | 1 | 0.0032 | 0.0080 | 0.0153 | 0.0228 | 0.0341 | 0.0454 | 3% |
| Lu–Lu | 4.306 | 1 | 0.0030 | 0.0076 | 0.0145 | 0.0216 | 0.0322 | 0.0429 | 8% |
| Lu–Lu | 4.310 | 1 | 0.0028 | 0.0065 | 0.0123 | 0.0183 | 0.0273 | 0.0364 | 12% |
| Lu–Lu | 4.326 | 1 | 0.0029 | 0.0073 | 0.0139 | 0.0206 | 0.0308 | 0.0410 | 11% |
| Lu–Lu | 4.334 | 1 | 0.0029 | 0.0069 | 0.0132 | 0.0196 | 0.0293 | 0.0390 | 13% |
| Lu–Lu | 4.345 | 1 | 0.0027 | 0.0062 | 0.0118 | 0.0175 | 0.0262 | 0.0348 | 13% |
| Lu–Lu | 4.355 | 1 | 0.0028 | 0.0067 | 0.0127 | 0.0188 | 0.0281 | 0.0373 | 7% |
| Lu–Lu | 4.359 | 1 | 0.0028 | 0.0067 | 0.0127 | 0.0188 | 0.0281 | 0.0374 | 15% |
| Lu–Au | 2.802 | 1 | 0.0015 | 0.0024 | 0.0041 | 0.0060 | 0.0089 | 0.0118 | 62% |
| Lu–Au | 2.808 | 1 | 0.0015 | 0.0022 | 0.0037 | 0.0054 | 0.0080 | 0.0106 | 75% |
| Lu–Au | 2.819 | 1 | 0.0016 | 0.0025 | 0.0044 | 0.0065 | 0.0096 | 0.0128 | 63% |
| Lu–Au | 2.821 | 1 | 0.0016 | 0.0025 | 0.0043 | 0.0063 | 0.0093 | 0.0124 | 61% |
| Lu–Au | 2.825 | 1 | 0.0016 | 0.0024 | 0.0042 | 0.0061 | 0.0090 | 0.0119 | 66% |
| Lu–Au | 2.835 | 1 | 0.0016 | 0.0024 | 0.0043 | 0.0062 | 0.0092 | 0.0122 | 68% |
| Lu–Au | 2.836 | 1 | 0.0016 | 0.0025 | 0.0043 | 0.0063 | 0.0093 | 0.0123 | 64% |
| Lu–Au | 2.839 | 1 | 0.0016 | 0.0024 | 0.0043 | 0.0062 | 0.0092 | 0.0123 | 71% |
| Lu–Au | 2.840 | 1 | 0.0016 | 0.0024 | 0.0042 | 0.0062 | 0.0091 | 0.0121 | 65% |
| Lu–Au | 2.840 | 1 | 0.0016 | 0.0024 | 0.0043 | 0.0062 | 0.0092 | 0.0122 | 65% |
| Lu–Au | 2.841 | 1 | 0.0016 | 0.0025 | 0.0043 | 0.0063 | 0.0094 | 0.0124 | 71% |
| Lu–Au | 2.842 | 1 | 0.0016 | 0.0024 | 0.0042 | 0.0061 | 0.0090 | 0.0120 | 68% |
| Lu–Au | 2.849 | 1 | 0.0016 | 0.0025 | 0.0044 | 0.0065 | 0.0096 | 0.0127 | 64% |
| Lu–Au | 2.853 | 1 | 0.0016 | 0.0025 | 0.0045 | 0.0065 | 0.0096 | 0.0128 | 66% |
| Lu–Au | 2.853 | 1 | 0.0016 | 0.0025 | 0.0044 | 0.0064 | 0.0095 | 0.0126 | 65% |
| Lu–Au | 2.853 | 1 | 0.0016 | 0.0025 | 0.0044 | 0.0064 | 0.0094 | 0.0125 | 63% |
| Lu–Au | 2.855 | 1 | 0.0016 | 0.0025 | 0.0044 | 0.0065 | 0.0096 | 0.0127 | 63% |
| Lu–Au | 2.857 | 1 | 0.0017 | 0.0028 | 0.0049 | 0.0072 | 0.0106 | 0.0141 | 60% |
| Lu–Au | 2.860 | 1 | 0.0016 | 0.0025 | 0.0044 | 0.0064 | 0.0095 | 0.0126 | 64% |
| Lu–Au | 2.860 | 1 | 0.0017 | 0.0027 | 0.0047 | 0.0069 | 0.0103 | 0.0137 | 65% |
| Lu–Au | 2.863 | 1 | 0.0017 | 0.0026 | 0.0046 | 0.0068 | 0.0100 | 0.0133 | 72% |
| Lu–Au | 2.864 | 1 | 0.0017 | 0.0026 | 0.0046 | 0.0067 | 0.0100 | 0.0132 | 64% |
| Lu–Au | 2.867 | 1 | 0.0018 | 0.0029 | 0.0053 | 0.0077 | 0.0114 | 0.0152 | 57% |
| Lu–Au | 2.870 | 1 | 0.0017 | 0.0026 | 0.0046 | 0.0068 | 0.0100 | 0.0133 | 62% |
| Lu–Au | 2.872 | 1 | 0.0017 | 0.0027 | 0.0048 | 0.0070 | 0.0103 | 0.0137 | 68% |
| Lu–Au | 2.872 | 1 | 0.0017 | 0.0027 | 0.0047 | 0.0069 | 0.0102 | 0.0136 | 62% |
| Lu–Au | 2.875 | 1 | 0.0018 | 0.0030 | 0.0054 | 0.0079 | 0.0118 | 0.0156 | 57% |
| Lu–Au | 2.875 | 1 | 0.0017 | 0.0028 | 0.0049 | 0.0072 | 0.0107 | 0.0142 | 70% |
| Lu–Au | 2.877 | 1 | 0.0017 | 0.0027 | 0.0048 | 0.0071 | 0.0105 | 0.0140 | 67% |
| Lu–Au | 2.878 | 1 | 0.0017 | 0.0027 | 0.0047 | 0.0069 | 0.0102 | 0.0135 | 63% |
| Lu–Au | 2.885 | 1 | 0.0018 | 0.0032 | 0.0057 | 0.0084 | 0.0125 | 0.0167 | 57% |
| Lu–Au | 2.890 | 1 | 0.0019 | 0.0033 | 0.0059 | 0.0087 | 0.0129 | 0.0171 | 57% |
| Lu–Au | 2.904 | 1 | 0.0018 | 0.0032 | 0.0058 | 0.0085 | 0.0126 | 0.0167 | 54% |
| Lu–Au | 2.909 | 1 | 0.0019 | 0.0033 | 0.0060 | 0.0087 | 0.0130 | 0.0173 | 54% |
| Lu–Au | 2.913 | 1 | 0.0019 | 0.0034 | 0.0062 | 0.0091 | 0.0135 | 0.0179 | 53% |
| Lu–Au | 2.918 | 1 | 0.0019 | 0.0034 | 0.0061 | 0.0090 | 0.0134 | 0.0178 | 51% |
| Lu–Au | 2.924 | 1 | 0.0020 | 0.0036 | 0.0065 | 0.0096 | 0.0143 | 0.0190 | 54% |
| Lu–Au | 2.928 | 1 | 0.0019 | 0.0034 | 0.0062 | 0.0091 | 0.0135 | 0.0180 | 49% |
| Lu–Au | 2.931 | 1 | 0.0019 | 0.0035 | 0.0063 | 0.0092 | 0.0138 | 0.0183 | 47% |
| Lu–Au | 2.932 | 1 | 0.0020 | 0.0037 | 0.0067 | 0.0099 | 0.0147 | 0.0195 | 49% |
| Lu–Au | 2.932 | 1 | 0.0019 | 0.0034 | 0.0062 | 0.0092 | 0.0136 | 0.0181 | 48% |
| Lu–Au | 2.934 | 1 | 0.0020 | 0.0037 | 0.0068 | 0.0100 | 0.0149 | 0.0199 | 46% |
| Lu–Au | 2.939 | 1 | 0.0020 | 0.0037 | 0.0067 | 0.0098 | 0.0146 | 0.0195 | 48% |
| Lu–Au | 2.945 | 1 | 0.0020 | 0.0038 | 0.0070 | 0.0103 | 0.0153 | 0.0204 | 50% |
| Lu–Au | 2.955 | 1 | 0.0020 | 0.0037 | 0.0068 | 0.0100 | 0.0148 | 0.0197 | 45% |
| Lu–Au | 2.965 | 1 | 0.0021 | 0.0040 | 0.0073 | 0.0108 | 0.0161 | 0.0214 | 43% |
| Lu–Au | 2.981 | 1 | 0.0021 | 0.0042 | 0.0078 | 0.0115 | 0.0171 | 0.0228 | 40% |
| Lu–Au | 2.988 | 1 | 0.0021 | 0.0039 | 0.0071 | 0.0105 | 0.0157 | 0.0208 | 42% |
| Lu–Au | 3.075 | 1 | 0.0022 | 0.0046 | 0.0085 | 0.0126 | 0.0187 | 0.0249 | 27% |
| Lu–Au | 3.089 | 1 | 0.0023 | 0.0048 | 0.0090 | 0.0133 | 0.0198 | 0.0264 | 24% |
| Lu–Au | 3.094 | 1 | 0.0022 | 0.0047 | 0.0087 | 0.0129 | 0.0193 | 0.0257 | 23% |
| Lu–Au | 3.096 | 1 | 0.0023 | 0.0047 | 0.0088 | 0.0131 | 0.0195 | 0.0260 | 26% |
| Lu–Au | 3.122 | 1 | 0.0023 | 0.0049 | 0.0092 | 0.0136 | 0.0204 | 0.0271 | 23% |
| Lu–Au | 3.132 | 1 | 0.0024 | 0.0052 | 0.0098 | 0.0145 | 0.0216 | 0.0287 | 21% |
| Lu–Au | 3.151 | 1 | 0.0024 | 0.0054 | 0.0101 | 0.0150 | 0.0224 | 0.0299 | 19% |
| Lu–Au | 3.162 | 1 | 0.0024 | 0.0052 | 0.0098 | 0.0145 | 0.0216 | 0.0287 | 17% |
| Lu–Au | 3.197 | 1 | 0.0026 | 0.0061 | 0.0115 | 0.0170 | 0.0254 | 0.0339 | 11% |
| Lu–Au | 3.206 | 1 | 0.0025 | 0.0057 | 0.0107 | 0.0159 | 0.0238 | 0.0317 | 12% |
| Lu–Au | 3.210 | 1 | 0.0026 | 0.0062 | 0.0118 | 0.0175 | 0.0262 | 0.0348 | 11% |
| Lu–Au | 3.227 | 1 | 0.0026 | 0.0058 | 0.0111 | 0.0164 | 0.0245 | 0.0326 | 12% |
| Lu–Au | 3.232 | 1 | 0.0027 | 0.0065 | 0.0124 | 0.0184 | 0.0275 | 0.0366 | 8% |
| Lu–Au | 3.238 | 1 | 0.0026 | 0.0063 | 0.0119 | 0.0177 | 0.0265 | 0.0352 | 8% |
| Lu–Au | 3.288 | 1 | 0.0027 | 0.0066 | 0.0125 | 0.0186 | 0.0278 | 0.0370 | 6% |
| Lu–Au | 3.306 | 1 | 0.0027 | 0.0064 | 0.0122 | 0.0181 | 0.0271 | 0.0361 | 6% |
| Lu–Au | 3.428 | 1 | 0.0029 | 0.0076 | 0.0145 | 0.0216 | 0.0322 | 0.0429 | 11% |

Where a shell is narrow, a measurement sees its thermal σ² and the static variance of its lengths added together. By kind, and split at any gap of over 0.2 Å, these are:

| Pair | Contacts in the primitive cell | Mean length (Å) | Static variance (Å²) | Thermal σ² at 20 K (Å²) | At 300 K | Range of lengths (Å) | Range of σ² at 300 K |
| --- | --- | --- | --- | --- | --- | --- | --- |
| Lu–Ge | 71 | 2.998 | 0.0305 | 0.0025 | 0.0104 | 2.839 to 3.580 | 0.0060 to 0.0296 |
| Lu–Lu | 272 | 3.617 | 0.0539 | 0.0024 | 0.0133 | 3.299 to 4.359 | 0.0088 to 0.0261 |
| Lu–Au | 65 | 2.962 | 0.0223 | 0.0019 | 0.0099 | 2.802 to 3.428 | 0.0054 to 0.0216 |

#### Pair distribution

Every pair within 13.5 Å adds a Gaussian of variance σ² at its distance. With ρᵢⱼ(r) the pairs of two elements per Å and per atom, each counted from both of its atoms, ρ the atoms per Å³ and w an element's weight, G(r) = Σ wᵢ·wⱼ·ρᵢⱼ(r)/(⟨w⟩²·r) − 4πr·ρ. Here ρ = 1/25.742. For X-rays w is taken as the atomic number, and for neutrons it is the natural element's scattering length in pymatgen's table. At 300 K, in 1/Å²:

| r (Å) | X-rays | neutrons |
| --- | --- | --- |
| 1.20 | −0.59 | −0.59 |
| 1.30 | −0.63 | −0.63 |
| 1.40 | −0.68 | −0.68 |
| 1.50 | −0.73 | −0.73 |
| 1.60 | −0.78 | −0.78 |
| 1.70 | −0.83 | −0.83 |
| 1.80 | −0.88 | −0.88 |
| 1.90 | −0.93 | −0.93 |
| 2.00 | −0.98 | −0.98 |
| 2.10 | −1.03 | −1.03 |
| 2.20 | −1.07 | −1.07 |
| 2.30 | −1.12 | −1.12 |
| 2.40 | −1.17 | −1.17 |
| 2.50 | −1.22 | −1.22 |
| 2.60 | −1.24 | −1.24 |
| 2.70 | −0.71 | −0.66 |
| 2.80 | 1.51 | 1.97 |
| 2.90 | 2.38 | 3.27 |
| 3.00 | 0.57 | 1.05 |
| 3.10 | −0.37 | −0.15 |
| 3.20 | −0.21 | −0.08 |
| 3.30 | 1.15 | 0.97 |
| 3.40 | 3.32 | 2.72 |
| 3.50 | 4.36 | 3.54 |
| 3.60 | 3.19 | 2.49 |
| 3.70 | 1.19 | 0.76 |
| 3.80 | −0.05 | −0.31 |
| 3.90 | −0.65 | −0.82 |
| 4.00 | −1.04 | −1.16 |
| 4.10 | −1.30 | −1.35 |
| 4.20 | −1.38 | −1.34 |
| 4.30 | −1.40 | −1.29 |
| 4.40 | −1.47 | −1.40 |
| 4.50 | −1.57 | −1.60 |
| 4.60 | −1.57 | −1.63 |
| 4.70 | −1.42 | −1.41 |
| 4.80 | −1.10 | −0.91 |
| 4.90 | −0.65 | −0.27 |
| 5.00 | −0.25 | 0.15 |
| 5.10 | −0.13 | 0.11 |
| 5.20 | −0.08 | 0.03 |
| 5.30 | 0.35 | 0.51 |
| 5.40 | 1.01 | 1.29 |
| 5.50 | 1.57 | 1.77 |
| 5.60 | 1.75 | 1.69 |
| 5.70 | 1.25 | 1.07 |
| 5.80 | 0.30 | 0.23 |
| 5.90 | −0.44 | −0.40 |
| 6.00 | −0.53 | −0.48 |
| 6.10 | −0.02 | 0.02 |
| 6.20 | 0.50 | 0.59 |
| 6.30 | 0.50 | 0.64 |
| 6.40 | 0.17 | 0.25 |
| 6.50 | 0.10 | 0.03 |
| 6.60 | 0.45 | 0.20 |
| 6.70 | 0.78 | 0.39 |
| 6.80 | 0.66 | 0.23 |
| 6.90 | 0.17 | −0.20 |
| 7.00 | −0.20 | −0.46 |
| 7.10 | −0.20 | −0.36 |
| 7.20 | −0.17 | −0.23 |
| 7.30 | −0.43 | −0.41 |
| 7.40 | −0.89 | −0.76 |
| 7.50 | −1.32 | −1.02 |
| 7.60 | −1.51 | −1.11 |
| 7.70 | −1.39 | −1.01 |
| 7.80 | −0.92 | −0.62 |
| 7.90 | −0.15 | 0.03 |
| 8.00 | 0.63 | 0.65 |

#### Kinetic energies and isotopes

An atom's kinetic energy K is half of its share of every mode's energy, and its mean force constant is its mass times its mean square angular frequency. K exceeds the classical 3kT/2 by an amount that, when hot, goes as the force constant over the mass, so among one element's sites the stiffest draws the heavy isotopes most. Modes too soft to count elsewhere are given their classical energy here. For a nominal isotope one unit heavier than the element's mean mass m, whether or not it has one, ln β = (K/kT − 3/2)/(m + 1), to first order in the mass. For the first site below at 300 K that is (40.669/25.852 − 1.5)/(72.63 + 1) = 0.99×10⁻³. Between two phases at equilibrium the difference of their 1000 ln β is the vibrational part of the fractionation, per thousand. In the heaviest elements the nucleus's size matters more.

| Element | Atoms | Nearest neighbour (Å) | K at 20 K (meV) | K at 300 K | K at 600 K | Force constant (N/m) | 1000 ln β at 300 K | At 600 K |
| --- | --- | --- | --- | --- | --- | --- | --- | --- |
| Ge | 1 | 2.839 | 14.365 | 40.669 | 78.510 | 110 | 0.99 | 0.25 |
| Ge | 1 | 2.842 | 13.941 | 40.567 | 78.458 | 104 | 0.94 | 0.24 |
| Ge | 1 | 2.893 | 13.839 | 40.518 | 78.433 | 101 | 0.91 | 0.23 |
| Ge | 1 | 2.859 | 14.275 | 40.630 | 78.490 | 108 | 0.97 | 0.25 |
| Ge | 1 | 2.847 | 14.288 | 40.637 | 78.493 | 108 | 0.98 | 0.25 |
| Ge | 1 | 2.841 | 13.997 | 40.570 | 78.459 | 104 | 0.94 | 0.24 |
| Ge | 1 | 2.850 | 14.030 | 40.583 | 78.466 | 105 | 0.95 | 0.24 |
| Ge | 1 | 2.868 | 14.443 | 40.673 | 78.512 | 110 | 1.00 | 0.25 |
| Lu | 1 | 2.854 | 8.350 | 39.437 | 77.887 | 92 | 0.14 | 0.04 |
| Lu | 1 | 2.860 | 8.392 | 39.425 | 77.880 | 90 | 0.14 | 0.04 |
| Lu | 1 | 2.853 | 8.391 | 39.439 | 77.888 | 92 | 0.15 | 0.04 |
| Lu | 1 | 2.910 | 8.062 | 39.375 | 77.855 | 83 | 0.13 | 0.03 |
| Lu | 1 | 2.892 | 7.628 | 39.323 | 77.829 | 76 | 0.12 | 0.03 |
| Lu | 1 | 2.873 | 8.079 | 39.395 | 77.866 | 86 | 0.14 | 0.03 |
| Lu | 1 | 2.863 | 8.145 | 39.407 | 77.871 | 88 | 0.14 | 0.03 |
| Lu | 1 | 2.819 | 8.287 | 39.425 | 77.881 | 90 | 0.14 | 0.04 |
| Lu | 1 | 2.847 | 8.493 | 39.454 | 77.895 | 94 | 0.15 | 0.04 |
| Lu | 1 | 2.872 | 8.037 | 39.383 | 77.859 | 84 | 0.13 | 0.03 |
| Lu | 1 | 2.892 | 7.984 | 39.364 | 77.850 | 82 | 0.13 | 0.03 |
| Lu | 1 | 2.839 | 8.508 | 39.457 | 77.897 | 95 | 0.15 | 0.04 |
| Lu | 1 | 2.880 | 8.076 | 39.385 | 77.861 | 85 | 0.13 | 0.03 |
| Lu | 1 | 2.859 | 8.238 | 39.422 | 77.879 | 90 | 0.14 | 0.04 |
| Lu | 1 | 2.835 | 8.669 | 39.481 | 77.909 | 98 | 0.15 | 0.04 |
| Lu | 1 | 2.889 | 8.110 | 39.389 | 77.862 | 85 | 0.13 | 0.03 |
| Lu | 1 | 2.866 | 8.297 | 39.425 | 77.881 | 90 | 0.14 | 0.04 |
| Lu | 1 | 2.878 | 8.219 | 39.398 | 77.867 | 86 | 0.14 | 0.03 |
| Lu | 1 | 2.850 | 8.407 | 39.445 | 77.891 | 93 | 0.15 | 0.04 |
| Lu | 1 | 2.916 | 8.150 | 39.390 | 77.863 | 85 | 0.13 | 0.03 |
| Lu | 1 | 2.867 | 7.856 | 39.350 | 77.843 | 80 | 0.13 | 0.03 |
| Lu | 1 | 2.875 | 7.792 | 39.339 | 77.837 | 78 | 0.12 | 0.03 |
| Lu | 1 | 2.884 | 7.981 | 39.375 | 77.856 | 83 | 0.13 | 0.03 |
| Lu | 1 | 2.821 | 8.360 | 39.433 | 77.885 | 91 | 0.14 | 0.04 |
| Lu | 1 | 2.855 | 8.430 | 39.432 | 77.884 | 91 | 0.14 | 0.04 |
| Lu | 1 | 2.919 | 7.878 | 39.350 | 77.843 | 80 | 0.13 | 0.03 |
| Lu | 1 | 2.870 | 8.300 | 39.408 | 77.872 | 88 | 0.14 | 0.03 |
| Lu | 1 | 2.825 | 8.461 | 39.450 | 77.893 | 94 | 0.15 | 0.04 |
| Lu | 1 | 2.841 | 7.846 | 39.349 | 77.843 | 80 | 0.13 | 0.03 |
| Lu | 1 | 2.885 | 7.915 | 39.369 | 77.852 | 82 | 0.13 | 0.03 |
| Lu | 1 | 2.802 | 7.979 | 39.388 | 77.862 | 85 | 0.13 | 0.03 |
| Lu | 1 | 2.841 | 8.236 | 39.423 | 77.880 | 90 | 0.14 | 0.04 |
| Lu | 1 | 2.853 | 8.489 | 39.453 | 77.895 | 94 | 0.15 | 0.04 |
| Lu | 1 | 2.895 | 8.280 | 39.414 | 77.875 | 89 | 0.14 | 0.04 |
| Lu | 1 | 2.872 | 8.219 | 39.418 | 77.877 | 89 | 0.14 | 0.04 |
| Lu | 1 | 2.849 | 8.502 | 39.453 | 77.895 | 94 | 0.15 | 0.04 |
| Lu | 1 | 2.893 | 7.898 | 39.351 | 77.843 | 80 | 0.13 | 0.03 |
| Lu | 1 | 2.840 | 8.422 | 39.442 | 77.889 | 93 | 0.15 | 0.04 |
| Lu | 1 | 2.877 | 8.196 | 39.413 | 77.875 | 88 | 0.14 | 0.04 |
| Lu | 1 | 2.883 | 7.864 | 39.346 | 77.841 | 79 | 0.12 | 0.03 |
| Lu | 1 | 2.840 | 8.489 | 39.443 | 77.890 | 93 | 0.15 | 0.04 |
| Lu | 1 | 2.890 | 7.972 | 39.366 | 77.851 | 82 | 0.13 | 0.03 |
| Lu | 1 | 2.872 | 8.347 | 39.413 | 77.875 | 88 | 0.14 | 0.04 |
| Lu | 1 | 2.836 | 8.376 | 39.432 | 77.884 | 91 | 0.14 | 0.04 |
| Lu | 1 | 2.857 | 7.563 | 39.318 | 77.827 | 75 | 0.12 | 0.03 |
| Lu | 1 | 2.981 | 7.138 | 39.241 | 77.788 | 64 | 0.10 | 0.03 |
| Lu | 1 | 2.891 | 7.952 | 39.373 | 77.854 | 83 | 0.13 | 0.03 |
| Lu | 1 | 2.808 | 8.428 | 39.463 | 77.900 | 95 | 0.15 | 0.04 |
| Au | 1 | 2.808 | 8.213 | 39.423 | 77.880 | 101 | 0.13 | 0.03 |
| Au | 1 | 2.839 | 7.932 | 39.377 | 77.857 | 94 | 0.12 | 0.03 |
| Au | 1 | 2.819 | 8.099 | 39.406 | 77.871 | 99 | 0.12 | 0.03 |
| Au | 1 | 2.860 | 7.830 | 39.355 | 77.845 | 90 | 0.11 | 0.03 |
| Au | 1 | 2.870 | 7.743 | 39.338 | 77.837 | 88 | 0.11 | 0.03 |
| Au | 1 | 2.842 | 8.114 | 39.400 | 77.868 | 98 | 0.12 | 0.03 |
| Au | 1 | 2.821 | 7.983 | 39.390 | 77.863 | 96 | 0.12 | 0.03 |
| Au | 1 | 2.802 | 8.270 | 39.443 | 77.890 | 104 | 0.13 | 0.03 |

### Limits

The motion is harmonic, so the peaks are symmetric. These values have no error bar of their own.

## Core-level photoemission of Lu6GeAu, polymorph F1

A core electron's binding energy is the cost of taking it out, and has two parts. The first is the depth of its level in the ground state, which follows the electrostatic potential at the atom. The second is the energy that the other electrons gain as they screen the hole. The second's change between crystals can outweigh the first's, so both are calculated. What the hole adds to the depth is E(hole) − E(ground) + the level in that supercell + the images' correction, or in a metal less the Fermi level in place of that correction. Softer PAW files move the zero of all levels, so a supercell's level differs from that in the crystal's own cell.

The depths come from the crystal's own cell, in r²SCAN at a cutoff of 500 eV, on the structure that r²SCAN+rVV10 relaxed. They are repeated in LAK, a meta-GGA of another design, for an error bar. A level includes exchange and correlation, and feels the potential over its own shell, so its shifts differ from shell to shell, and from those of the electrostatic potential at the core. The holes are made one at a time in supercells, in the same functional at 450 eV with the atoms held, and with softer PAW files for the atoms that only screen. They are made on sites that are picked to differ in depth and in neighbours, and each other site takes the screening of the one that is most like it in both.

Every energy with a hole holds a constant of that atom's PAW file, so the sums below aren't binding energies, and only their differences between crystals or sites have meaning. Each crystal's energies are counted from its own valence top, or from its Fermi level if it has no gap. A spectrometer counts from the Fermi level, whose place in a gap depends on the sample, so a measurement would shift all of one insulator's lines together, and their spacings are the safer test. Spin–orbit partners, multiplets and satellites aren't calculated.

Ordering of polymorph F1: F1-1, Pmc21, 32 atoms, standing for orderings with 87% of the polymorph's weight at 300 K. Taken as metals: Lu6GeAu, Lu2Au, Lu5Ge3, Lu.

For reference, Lu2Au, Lu5Ge3 and Lu are relaxed in the same way and put through the same calculation. They made up the lowest mixture of competing phases at 0 K in the learned potential of the structure search. DFT may favour another mixture, so a sample that split could hold other phases, with other spectra.

### Lu6GeAu, polymorph F1, ordering F1-1

Within 0.02 Å its space group is Pmc21, and its cell of 32 atoms has these vectors in Å, which fix x, y and z: a₁ = (0.0000, 0.0000, 7.1931); a₂ = (9.1618, 0.0000, 0.0000); a₃ = (0.0000, 12.4681, 0.0000). Each atom's number in VASP's tables for this cell (a supercell has its own), its site and its fractional coordinates are:

```
  1 Ge1   0.35910 0.50000 0.16718
  2 Ge2   0.61016 0.00000 0.91278
  3 Ge1   0.85910 0.50000 0.83282
  4 Ge2   0.11016 0.00000 0.08722
  5 Lu1   0.59013 0.69764 0.28529
  6 Lu2   0.54884 0.30455 0.79718
  7 Lu1   0.09013 0.69764 0.71471
  8 Lu2   0.04884 0.30455 0.20282
  9 Lu3   0.20363 0.50000 0.95027
 10 Lu4   0.74466 0.00000 0.16751
 11 Lu3   0.70363 0.50000 0.04973
 12 Lu4   0.24466 0.00000 0.83249
 13 Lu5   0.46670 0.19177 0.53338
 14 Lu6   0.40639 0.79803 0.04623
 15 Lu6   0.40639 0.20197 0.04623
 16 Lu5   0.46670 0.80823 0.53338
 17 Lu5   0.96670 0.19177 0.46662
 18 Lu6   0.90639 0.79803 0.95377
 19 Lu6   0.90639 0.20197 0.95377
 20 Lu5   0.96670 0.80823 0.46662
 21 Lu1   0.59013 0.30236 0.28529
 22 Lu2   0.54884 0.69545 0.79718
 23 Lu1   0.09013 0.30236 0.71471
 24 Lu2   0.04884 0.69545 0.20282
 25 Lu7   0.79833 0.00000 0.70165
 26 Lu8   0.74661 0.50000 0.58081
 27 Lu7   0.29833 0.00000 0.29835
 28 Lu8   0.24661 0.50000 0.41919
 29 Au1   0.68014 0.00000 0.39169
 30 Au2   0.36624 0.50000 0.63819
 31 Au1   0.18014 0.00000 0.60831
 32 Au2   0.86624 0.50000 0.36181
```

| Site | Atoms in the cell | Neighbours (within 1.2 times either atom's nearest, as they are or scaled by covalent radii, with no atom but hydrogen between; a cation among anions lists only those) |
| --- | --- | --- |
| Ge1 | 2 | 9 Lu at 2.87–3.24 Å |
| Ge2 | 2 | 9 Lu at 2.81–3.32 Å |
| Lu1 | 4 | 2 Au at 2.85–3.14 Å; 1 Ge at 2.87 Å; 9 Lu at 3.33–3.67 Å; 1 Lu at 4.03 Å |
| Lu2 | 4 | 2 Ge at 2.90–3.17 Å; 1 Au at 2.98 Å; 11 Lu at 3.36–4.03 Å |
| Lu3 | 2 | 2 Ge at 2.88–2.93 Å; 12 Lu at 3.32–3.80 Å |
| Lu4 | 2 | 1 Ge at 2.81 Å; 1 Au at 2.83 Å; 1 Ge at 3.32 Å; 9 Lu at 3.33–3.60 Å |
| Lu5 | 4 | 3 Au at 2.87–3.19 Å; 10 Lu at 3.37–3.69 Å |
| Lu6 | 4 | 3 Ge at 2.87–3.14 Å; 11 Lu at 3.32–3.78 Å |
| Lu7 | 2 | 1 Ge at 2.96 Å; 1 Au at 2.98 Å; 11 Lu at 3.48–3.73 Å |
| Lu8 | 2 | 2 Au at 2.83–2.86 Å; 1 Ge at 3.24 Å; 8 Lu at 3.49–3.54 Å |
| Au1 | 2 | 8 Lu at 2.83–3.14 Å |
| Au2 | 2 | 8 Lu at 2.83–3.19 Å |

The ground state in r²SCAN, on a 5×4×3 mesh, where the Fermi level is at 3.1386 eV. Its core levels, by atom, are:

```
       N       E                     dE             d eps       ncg     rms          rms(c)
DAV:  18    -0.118445286414E+04   -0.77242E-07   -0.20182E-05 10504   0.259E-01
   1 F= -.11844529E+04 E0= -.11843779E+04  d E =-.149943E+00

the core state eigenenergies are
   1-  1s -11020.1041  2s  -1385.5763  2p  -1213.8367  3s   -169.0933  3p   -115.4364
       3d    -27.0667
   2-  1s -11020.0491  2s  -1385.5195  2p  -1213.7802  3s   -169.0332  3p   -115.3761
       3d    -27.0056
   3-  1s -11020.1041  2s  -1385.5763  2p  -1213.8367  3s   -169.0933  3p   -115.4364
       3d    -27.0667
   4-  1s -11020.0491  2s  -1385.5195  2p  -1213.7802  3s   -169.0332  3p   -115.3761
       3d    -27.0056
   5-  1s -63397.1087  2s -10823.7433  2p  -9529.2403  3s  -2464.4046  3p  -2074.6005
       3d  -1607.8349  4s   -494.8679  4p   -366.1091  4d   -197.6549
   6-  1s -63397.1948  2s -10823.8198  2p  -9529.3178  3s  -2464.4731  3p  -2074.6691
       3d  -1607.9037  4s   -494.9468  4p   -366.1898  4d   -197.7375
   7-  1s -63397.1087  2s -10823.7433  2p  -9529.2403  3s  -2464.4046  3p  -2074.6005
       3d  -1607.8349  4s   -494.8679  4p   -366.1091  4d   -197.6549
   8-  1s -63397.1948  2s -10823.8198  2p  -9529.3178  3s  -2464.4731  3p  -2074.6691
       3d  -1607.9037  4s   -494.9468  4p   -366.1898  4d   -197.7375
   9-  1s -63396.9802  2s -10823.6082  2p  -9529.1058  3s  -2464.2639  3p  -2074.4598
       3d  -1607.6946  4s   -494.7260  4p   -365.9672  4d   -197.5128
  10-  1s -63397.0494  2s -10823.6828  2p  -9529.1798  3s  -2464.3434  3p  -2074.5392
       3d  -1607.7738  4s   -494.7974  4p   -366.0373  4d   -197.5815
  11-  1s -63396.9802  2s -10823.6082  2p  -9529.1058  3s  -2464.2639  3p  -2074.4598
       3d  -1607.6946  4s   -494.7260  4p   -365.9672  4d   -197.5128
  12-  1s -63397.0494  2s -10823.6828  2p  -9529.1798  3s  -2464.3434  3p  -2074.5392
       3d  -1607.7738  4s   -494.7974  4p   -366.0373  4d   -197.5815
  13-  1s -63397.2710  2s -10823.9007  2p  -9529.3986  3s  -2464.5572  3p  -2074.7533
       3d  -1607.9873  4s   -495.0521  4p   -366.2981  4d   -197.8497
  14-  1s -63396.9552  2s -10823.5873  2p  -9529.0843  3s  -2464.2469  3p  -2074.4426
       3d  -1607.6775  4s   -494.6919  4p   -365.9305  4d   -197.4730
  15-  1s -63396.9552  2s -10823.5873  2p  -9529.0843  3s  -2464.2469  3p  -2074.4426
       3d  -1607.6775  4s   -494.6919  4p   -365.9305  4d   -197.4730
  16-  1s -63397.2710  2s -10823.9007  2p  -9529.3986  3s  -2464.5572  3p  -2074.7533
       3d  -1607.9873  4s   -495.0521  4p   -366.2981  4d   -197.8497
  17-  1s -63397.2710  2s -10823.9007  2p  -9529.3986  3s  -2464.5572  3p  -2074.7533
       3d  -1607.9873  4s   -495.0521  4p   -366.2981  4d   -197.8497
  18-  1s -63396.9552  2s -10823.5873  2p  -9529.0843  3s  -2464.2469  3p  -2074.4426
       3d  -1607.6775  4s   -494.6919  4p   -365.9305  4d   -197.4730
  19-  1s -63396.9552  2s -10823.5873  2p  -9529.0843  3s  -2464.2469  3p  -2074.4426
       3d  -1607.6775  4s   -494.6919  4p   -365.9305  4d   -197.4730
  20-  1s -63397.2710  2s -10823.9007  2p  -9529.3986  3s  -2464.5572  3p  -2074.7533
       3d  -1607.9873  4s   -495.0521  4p   -366.2981  4d   -197.8497
  21-  1s -63397.1087  2s -10823.7433  2p  -9529.2403  3s  -2464.4046  3p  -2074.6005
       3d  -1607.8349  4s   -494.8679  4p   -366.1091  4d   -197.6549
  22-  1s -63397.1948  2s -10823.8198  2p  -9529.3178  3s  -2464.4731  3p  -2074.6691
       3d  -1607.9037  4s   -494.9468  4p   -366.1898  4d   -197.7375
  23-  1s -63397.1087  2s -10823.7433  2p  -9529.2403  3s  -2464.4046  3p  -2074.6005
       3d  -1607.8349  4s   -494.8679  4p   -366.1091  4d   -197.6549
  24-  1s -63397.1948  2s -10823.8198  2p  -9529.3178  3s  -2464.4731  3p  -2074.6691
       3d  -1607.9037  4s   -494.9468  4p   -366.1898  4d   -197.7375
  25-  1s -63397.1433  2s -10823.7671  2p  -9529.2656  3s  -2464.4189  3p  -2074.6151
       3d  -1607.8494  4s   -494.9167  4p   -366.1633  4d   -197.7153
  26-  1s -63397.2767  2s -10823.9037  2p  -9529.4018  3s  -2464.5583  3p  -2074.7544
       3d  -1607.9885  4s   -495.0527  4p   -366.2987  4d   -197.8501
  27-  1s -63397.1433  2s -10823.7671  2p  -9529.2656  3s  -2464.4189  3p  -2074.6151
       3d  -1607.8494  4s   -494.9167  4p   -366.1633  4d   -197.7153
  28-  1s -63397.2767  2s -10823.9037  2p  -9529.4018  3s  -2464.5583  3p  -2074.7544
       3d  -1607.9885  4s   -495.0527  4p   -366.2987  4d   -197.8501
  29-  1s -80958.7007  2s -14324.8385  2p -12391.6548  3s  -3398.7053  3p  -2836.4067
       3d  -2237.6662  4s   -747.0988  4p   -561.6667  4d   -338.7758  4f    -91.0094
  30-  1s -80958.7096  2s -14324.8455  2p -12391.6618  3s  -3398.7127  3p  -2836.4142
       3d  -2237.6734  4s   -747.1074  4p   -561.6753  4d   -338.7845  4f    -91.0183
  31-  1s -80958.7007  2s -14324.8385  2p -12391.6548  3s  -3398.7053  3p  -2836.4067
       3d  -2237.6662  4s   -747.0988  4p   -561.6667  4d   -338.7758  4f    -91.0094
  32-  1s -80958.7096  2s -14324.8455  2p -12391.6618  3s  -3398.7127  3p  -2836.4142
       3d  -2237.6734  4s   -747.1074  4p   -561.6753  4d   -338.7845  4f    -91.0183
```

The ground state in LAK, on a 5×4×3 mesh, where the Fermi level is at 3.2827 eV. Its core levels, by atom, are:

```
       N       E                     dE             d eps       ncg     rms          rms(c)
DAV:  21     0.156350786871E+04   -0.19952E-05   -0.55533E-05 12640   0.212E-02
   1 F= 0.15635079E+04 E0= 0.15635786E+04  d E =-.141461E+00

the core state eigenenergies are
   1-  1s -11033.2073  2s  -1392.0994  2p  -1221.1261  3s   -172.2753  3p   -118.2804
       3d    -29.0003
   2-  1s -11033.1437  2s  -1392.0346  2p  -1221.0615  3s   -172.2083  3p   -118.2135
       3d    -28.9328
   3-  1s -11033.2073  2s  -1392.0994  2p  -1221.1261  3s   -172.2753  3p   -118.2804
       3d    -29.0003
   4-  1s -11033.1437  2s  -1392.0346  2p  -1221.0615  3s   -172.2083  3p   -118.2135
       3d    -28.9328
   5-  1s -63429.1157  2s -10842.8673  2p  -9550.1015  3s  -2472.4910  3p  -2083.1351
       3d  -1617.6574  4s   -498.6967  4p   -369.9124  4d   -201.3707
   6-  1s -63429.1945  2s -10842.9356  2p  -9550.1709  3s  -2472.5499  3p  -2083.1941
       3d  -1617.7168  4s   -498.7597  4p   -369.9765  4d   -201.4356
   7-  1s -63429.1157  2s -10842.8673  2p  -9550.1015  3s  -2472.4910  3p  -2083.1351
       3d  -1617.6574  4s   -498.6967  4p   -369.9124  4d   -201.3707
   8-  1s -63429.1945  2s -10842.9356  2p  -9550.1709  3s  -2472.5499  3p  -2083.1941
       3d  -1617.7168  4s   -498.7597  4p   -369.9765  4d   -201.4356
   9-  1s -63428.9652  2s -10842.7098  2p  -9549.9446  3s  -2472.3264  3p  -2082.9704
       3d  -1617.4935  4s   -498.5239  4p   -369.7388  4d   -201.1956
  10-  1s -63429.0271  2s -10842.7775  2p  -9550.0116  3s  -2472.4010  3p  -2083.0451
       3d  -1617.5675  4s   -498.6008  4p   -369.8157  4d   -201.2728
  11-  1s -63428.9652  2s -10842.7098  2p  -9549.9446  3s  -2472.3264  3p  -2082.9704
       3d  -1617.4935  4s   -498.5239  4p   -369.7388  4d   -201.1956
  12-  1s -63429.0271  2s -10842.7775  2p  -9550.0116  3s  -2472.4010  3p  -2083.0451
       3d  -1617.5675  4s   -498.6008  4p   -369.8157  4d   -201.2728
  13-  1s -63429.2973  2s -10843.0425  2p  -9550.2777  3s  -2472.6598  3p  -2083.3041
       3d  -1617.8261  4s   -498.8918  4p   -370.1118  4d   -201.5751
  14-  1s -63428.9255  2s -10842.6755  2p  -9549.9096  3s  -2472.2976  3p  -2082.9416
       3d  -1617.4645  4s   -498.4824  4p   -369.6951  4d   -201.1495
  15-  1s -63428.9255  2s -10842.6755  2p  -9549.9096  3s  -2472.2976  3p  -2082.9416
       3d  -1617.4645  4s   -498.4824  4p   -369.6951  4d   -201.1495
  16-  1s -63429.2973  2s -10843.0425  2p  -9550.2777  3s  -2472.6598  3p  -2083.3041
       3d  -1617.8261  4s   -498.8918  4p   -370.1118  4d   -201.5751
  17-  1s -63429.2973  2s -10843.0425  2p  -9550.2777  3s  -2472.6598  3p  -2083.3041
       3d  -1617.8261  4s   -498.8918  4p   -370.1118  4d   -201.5751
  18-  1s -63428.9255  2s -10842.6755  2p  -9549.9096  3s  -2472.2976  3p  -2082.9416
       3d  -1617.4645  4s   -498.4824  4p   -369.6951  4d   -201.1495
  19-  1s -63428.9255  2s -10842.6755  2p  -9549.9096  3s  -2472.2976  3p  -2082.9416
       3d  -1617.4645  4s   -498.4824  4p   -369.6951  4d   -201.1495
  20-  1s -63429.2973  2s -10843.0425  2p  -9550.2777  3s  -2472.6598  3p  -2083.3041
       3d  -1617.8261  4s   -498.8918  4p   -370.1118  4d   -201.5751
  21-  1s -63429.1157  2s -10842.8673  2p  -9550.1015  3s  -2472.4910  3p  -2083.1351
       3d  -1617.6574  4s   -498.6967  4p   -369.9124  4d   -201.3707
  22-  1s -63429.1945  2s -10842.9356  2p  -9550.1709  3s  -2472.5499  3p  -2083.1941
       3d  -1617.7168  4s   -498.7597  4p   -369.9765  4d   -201.4356
  23-  1s -63429.1157  2s -10842.8673  2p  -9550.1015  3s  -2472.4910  3p  -2083.1351
       3d  -1617.6574  4s   -498.6967  4p   -369.9124  4d   -201.3707
  24-  1s -63429.1945  2s -10842.9356  2p  -9550.1709  3s  -2472.5499  3p  -2083.1941
       3d  -1617.7168  4s   -498.7597  4p   -369.9765  4d   -201.4356
  25-  1s -63429.1499  2s -10842.8888  2p  -9550.1246  3s  -2472.4999  3p  -2083.1442
       3d  -1617.6668  4s   -498.7278  4p   -369.9474  4d   -201.4099
  26-  1s -63429.3005  2s -10843.0425  2p  -9550.2779  3s  -2472.6575  3p  -2083.3018
       3d  -1617.8239  4s   -498.8886  4p   -370.1085  4d   -201.5715
  27-  1s -63429.1499  2s -10842.8888  2p  -9550.1246  3s  -2472.4999  3p  -2083.1442
       3d  -1617.6668  4s   -498.7278  4p   -369.9474  4d   -201.4099
  28-  1s -63429.3005  2s -10843.0425  2p  -9550.2779  3s  -2472.6575  3p  -2083.3018
       3d  -1617.8239  4s   -498.8886  4p   -370.1085  4d   -201.5715
  29-  1s -80992.7512  2s -14346.3618  2p -12415.2603  3s  -3408.3287  3p  -2846.5768
       3d  -2249.1607  4s   -751.6624  4p   -566.1738  4d   -343.3281  4f    -94.9146
  30-  1s -80992.7523  2s -14346.3606  2p -12415.2591  3s  -3408.3283  3p  -2846.5764
       3d  -2249.1601  4s   -751.6635  4p   -566.1750  4d   -343.3292  4f    -94.9160
  31-  1s -80992.7512  2s -14346.3618  2p -12415.2603  3s  -3408.3287  3p  -2846.5768
       3d  -2249.1607  4s   -751.6624  4p   -566.1738  4d   -343.3281  4f    -94.9146
  32-  1s -80992.7523  2s -14346.3606  2p -12415.2591  3s  -3408.3283  3p  -2846.5764
       3d  -2249.1601  4s   -751.6635  4p   -566.1750  4d   -343.3292  4f    -94.9160
```

A level's depth is the Fermi level less its own energy:

| Site | Shell | Depth in r²SCAN (eV) | Depth in LAK (eV) |
| --- | --- | --- | --- |
| Ge1 | 3d | 30.205 | 32.283 |
| Ge2 | 3d | 30.144 | 32.216 |
| Lu1 | 3d | 1610.973 | 1620.940 |
| Lu2 | 3d | 1611.042 | 1621.000 |
| Lu3 | 3d | 1610.833 | 1620.776 |
| Lu4 | 3d | 1610.912 | 1620.850 |
| Lu5 | 3d | 1611.126 | 1621.109 |
| Lu6 | 3d | 1610.816 | 1620.747 |
| Lu7 | 3d | 1610.988 | 1620.950 |
| Lu8 | 3d | 1611.127 | 1621.107 |
| Au1 | 4f | 94.148 | 98.197 |
| Au2 | 4f | 94.157 | 98.199 |

Its holes are made in a supercell of 64 atoms, in which a hole's images lie at least 11.6 Å away. It has no gap, so the electron stays in the cell, at the Fermi level.

A hole in Ge1's 3d shell, on a 3×3×3 mesh. The settings with the hole are below, and then the last cycles without it and with it.

```
ENCUT = 450
LREAL = Auto
NBANDS = 689
ISMEAR = 0
SIGMA = 0.1
METAGGA = R2SCAN
ICORELEVEL = 2
CLNT = 1
CLN = 3
CLL = 2
CLZ = 1
NELECT = 1321.0

       N       E                     dE             d eps       ncg     rms          rms(c)
DAV:  12    -0.237462841642E+04   -0.40072E-03   -0.83734E-04 14632   0.368E-01    0.550E-02
DAV:  13    -0.237462845820E+04   -0.41775E-04   -0.29630E-04 11624   0.331E-01
   1 F= -.23746285E+04 E0= -.23744817E+04  d E =-.293572E+00
the core state eigenenergies are
   1-  1s -11020.0466  2s  -1385.5190  2p  -1213.7793  3s   -169.0362  3p   -115.3793
       3d    -27.0097

       N       E                     dE             d eps       ncg     rms          rms(c)
DAV:  15    -0.238831980905E+04   -0.16378E-03   -0.16495E-03 11728   0.120E-01    0.572E-02
DAV:  16    -0.238831983293E+04   -0.23879E-04   -0.18616E-04 10552   0.530E-02
   1 F= -.23883198E+04 E0= -.23881812E+04  d E =-.277194E+00
```

VASP's list of core levels for the supercell without the hole has it at -27.0097 eV, and that run has its Fermi level at 3.1968 eV. So the hole adds (-2388.181) − (-2374.482) + (-27.010) − (3.197) = -43.906 eV to the level's depth.

A hole in Lu1's 3d shell, on a 3×3×3 mesh. The settings with the hole are below, and then the last cycles without it and with it.

```
ENCUT = 450
LREAL = Auto
NBANDS = 689
ISMEAR = 0
SIGMA = 0.1
METAGGA = R2SCAN
ICORELEVEL = 2
CLNT = 2
CLN = 3
CLL = 2
CLZ = 1
NELECT = 1321.0

       N       E                     dE             d eps       ncg     rms          rms(c)
DAV:  15    -0.237462873678E+04   -0.88113E-04   -0.89552E-04 15792   0.705E-02    0.612E-02
DAV:  16    -0.237462872637E+04    0.10410E-04   -0.86521E-06 10352   0.473E-02
   1 F= -.23746287E+04 E0= -.23744820E+04  d E =-.293545E+00
the core state eigenenergies are
   9-  1s -63397.0399  2s -10823.6744  2p  -9529.1714  3s  -2464.3361  3p  -2074.5319
       3d  -1607.7662  4s   -494.8026  4p   -366.0442  4d   -197.5906

       N       E                     dE             d eps       ncg     rms          rms(c)
DAV:  16    -0.310668667343E+04   -0.13986E-03   -0.14001E-03 16168   0.904E-02    0.774E-02
DAV:  17    -0.310668666446E+04    0.89669E-05   -0.10298E-05 10728   0.615E-02
   1 F= -.31066867E+04 E0= -.31065440E+04  d E =-.285374E+00
```

VASP's list of core levels for the supercell without the hole has it at -1607.7662 eV, and that run has its Fermi level at 3.1967 eV. So the hole adds (-3106.544) − (-2374.482) + (-1607.766) − (3.197) = -2343.025 eV to the level's depth.

A hole in Lu6's 3d shell, on a 3×3×3 mesh. The settings with the hole are below, and then the last cycles without it and with it.

```
ENCUT = 450
LREAL = Auto
NBANDS = 689
ISMEAR = 0
SIGMA = 0.1
METAGGA = R2SCAN
ICORELEVEL = 2
CLNT = 2
CLN = 3
CLL = 2
CLZ = 1
NELECT = 1321.0

       N       E                     dE             d eps       ncg     rms          rms(c)
DAV:  15    -0.237462873678E+04   -0.88114E-04   -0.89552E-04 15792   0.705E-02    0.612E-02
DAV:  16    -0.237462872637E+04    0.10410E-04   -0.86521E-06 10352   0.473E-02
   1 F= -.23746287E+04 E0= -.23744820E+04  d E =-.293545E+00
the core state eigenenergies are
   9-  1s -63396.8889  2s -10823.5210  2p  -9529.0180  3s  -2464.1811  3p  -2074.3769
       3d  -1607.6116  4s   -494.6287  4p   -365.8676  4d   -197.4105

       N       E                     dE             d eps       ncg     rms          rms(c)
DAV:  16    -0.310689393440E+04   -0.89815E-04   -0.15274E-04 13296   0.149E-01    0.495E-02
DAV:  17    -0.310689394113E+04   -0.67253E-05   -0.77348E-05 11360   0.128E-01
   1 F= -.31068939E+04 E0= -.31067597E+04  d E =-.268383E+00
```

VASP's list of core levels for the supercell without the hole has it at -1607.6116 eV, and that run has its Fermi level at 3.1967 eV. So the hole adds (-3106.760) − (-2374.482) + (-1607.612) − (3.197) = -2343.086 eV to the level's depth.

A hole in Au2's 4f shell, on a 3×3×3 mesh. The settings with the hole are below, and then the last cycles without it and with it.

```
ENCUT = 450
LREAL = Auto
NBANDS = 693
ISMEAR = 0
SIGMA = 0.1
NELECT = 1329.0
METAGGA = R2SCAN
ICORELEVEL = 2
CLNT = 3
CLN = 4
CLL = 3
CLZ = 1

       N       E                     dE             d eps       ncg     rms          rms(c)
DAV:  14    -0.237388779425E+04   -0.82482E-04   -0.51470E-04 11952   0.973E-02    0.155E-01
DAV:  15    -0.237388782047E+04   -0.26213E-04   -0.50127E-04 11080   0.116E-01
   1 F= -.23738878E+04 E0= -.23737409E+04  d E =-.293792E+00
the core state eigenenergies are
  57-  1s -80958.6721  2s -14324.8087  2p -12391.6251  3s  -3398.6730  3p  -2836.3744
       3d  -2237.6342  4s   -747.0629  4p   -561.6303  4d   -338.7390  4f    -90.9717

       N       E                     dE             d eps       ncg     rms          rms(c)
DAV:  16    -0.273765234183E+04   -0.10053E-03   -0.84101E-04 11888   0.912E-02    0.111E-01
DAV:  17    -0.273765235673E+04   -0.14905E-04   -0.15644E-04  9304   0.249E-02
   1 F= -.27376524E+04 E0= -.27375152E+04  d E =-.274387E+00
```

VASP's list of core levels for the supercell without the hole has it at -90.9717 eV, and that run has its Fermi level at 3.1897 eV. So the hole adds (-2737.515) − (-2373.741) + (-90.972) − (3.190) = -457.936 eV to the level's depth.

| Site | Depth (eV) | Hole taken from | What it adds (eV) | Sum (eV) |
| --- | --- | --- | --- | --- |
| Ge1 | 30.205 | Ge1 | -43.906 | -13.701 |
| Ge2 | 30.144 | Ge1 | -43.906 | -13.762 |
| Lu1 | 1610.973 | Lu1 | -2343.025 | -732.052 |
| Lu2 | 1611.042 | Lu6 | -2343.086 | -732.044 |
| Lu3 | 1610.833 | Lu6 | -2343.086 | -732.253 |
| Lu4 | 1610.912 | Lu1 | -2343.025 | -732.113 |
| Lu5 | 1611.126 | Lu1 | -2343.025 | -731.899 |
| Lu6 | 1610.816 | Lu6 | -2343.086 | -732.270 |
| Lu7 | 1610.988 | Lu1 | -2343.025 | -732.037 |
| Lu8 | 1611.127 | Lu1 | -2343.025 | -731.898 |
| Au1 | 94.148 | Au2 | -457.936 | -363.788 |
| Au2 | 94.157 | Au2 | -457.936 | -363.779 |

### Lu2Au, a competing phase

Within 0.02 Å its space group is Pnma, and its cell of 12 atoms has these vectors in Å, which fix x, y and z: a₁ = (0.0000, -4.7946, 0.0000); a₂ = (-6.8867, 0.0000, 0.0000); a₃ = (0.0000, 0.0000, -8.6776). Each atom's number in VASP's tables for this cell (a supercell has its own), its site and its fractional coordinates are:

```
  1 Lu1   0.25000 0.64920 0.07797
  2 Lu1   0.25000 0.14920 0.42203
  3 Lu1   0.75000 0.35080 0.92203
  4 Lu1   0.75000 0.85080 0.57797
  5 Lu2   0.25000 0.01567 0.82133
  6 Lu2   0.25000 0.51567 0.67867
  7 Lu2   0.75000 0.98433 0.17868
  8 Lu2   0.75000 0.48433 0.32132
  9 Au1   0.25000 0.24232 0.10045
 10 Au1   0.25000 0.74232 0.39955
 11 Au1   0.75000 0.75768 0.89955
 12 Au1   0.75000 0.25768 0.60045
```

| Site | Atoms in the cell | Neighbours (within 1.2 times either atom's nearest, as they are or scaled by covalent radii, with no atom but hydrogen between; a cation among anions lists only those) |
| --- | --- | --- |
| Lu1 | 4 | 4 Au at 2.81–2.95 Å; 8 Lu at 3.37–3.58 Å |
| Lu2 | 4 | 3 Au at 2.88–3.06 Å; 10 Lu at 3.37–3.93 Å |
| Au1 | 4 | 7 Lu at 2.81–3.06 Å |

The ground state in r²SCAN, on a 7×5×4 mesh, where the Fermi level is at 4.1618 eV. Its core levels, by atom, are:

```
       N       E                     dE             d eps       ncg     rms          rms(c)
DAV:  17    -0.512665938953E+03    0.13190E-05   -0.12516E-05  9904   0.204E-01
   1 F= -.51266594E+03 E0= -.51264931E+03  d E =-.332634E-01

the core state eigenenergies are
   1-  1s -63396.0748  2s -10822.7111  2p  -9528.2078  3s  -2463.3737  3p  -2073.5694
       3d  -1606.8041  4s   -493.8214  4p   -365.0603  4d   -196.6035
   2-  1s -63396.0748  2s -10822.7111  2p  -9528.2078  3s  -2463.3737  3p  -2073.5694
       3d  -1606.8041  4s   -493.8214  4p   -365.0603  4d   -196.6035
   3-  1s -63396.0748  2s -10822.7111  2p  -9528.2078  3s  -2463.3737  3p  -2073.5694
       3d  -1606.8041  4s   -493.8214  4p   -365.0603  4d   -196.6035
   4-  1s -63396.0748  2s -10822.7111  2p  -9528.2078  3s  -2463.3737  3p  -2073.5694
       3d  -1606.8041  4s   -493.8214  4p   -365.0603  4d   -196.6035
   5-  1s -63396.2321  2s -10822.8637  2p  -9528.3615  3s  -2463.5223  3p  -2073.7184
       3d  -1606.9521  4s   -494.0270  4p   -365.2742  4d   -196.8274
   6-  1s -63396.2321  2s -10822.8637  2p  -9528.3615  3s  -2463.5223  3p  -2073.7184
       3d  -1606.9521  4s   -494.0270  4p   -365.2742  4d   -196.8274
   7-  1s -63396.2321  2s -10822.8637  2p  -9528.3615  3s  -2463.5223  3p  -2073.7184
       3d  -1606.9521  4s   -494.0270  4p   -365.2742  4d   -196.8274
   8-  1s -63396.2321  2s -10822.8637  2p  -9528.3615  3s  -2463.5223  3p  -2073.7184
       3d  -1606.9521  4s   -494.0270  4p   -365.2742  4d   -196.8274
   9-  1s -80957.6304  2s -14323.7668  2p -12390.5831  3s  -3397.6323  3p  -2835.3337
       3d  -2236.5934  4s   -746.0233  4p   -560.5908  4d   -337.6997  4f    -89.9328
  10-  1s -80957.6304  2s -14323.7668  2p -12390.5831  3s  -3397.6323  3p  -2835.3337
       3d  -2236.5934  4s   -746.0233  4p   -560.5908  4d   -337.6997  4f    -89.9328
  11-  1s -80957.6304  2s -14323.7668  2p -12390.5831  3s  -3397.6323  3p  -2835.3337
       3d  -2236.5934  4s   -746.0233  4p   -560.5908  4d   -337.6997  4f    -89.9328
  12-  1s -80957.6304  2s -14323.7668  2p -12390.5831  3s  -3397.6323  3p  -2835.3337
       3d  -2236.5934  4s   -746.0233  4p   -560.5908  4d   -337.6997  4f    -89.9328
```

The ground state in LAK, on a 7×5×4 mesh, where the Fermi level is at 4.3337 eV. Its core levels, by atom, are:

```
       N       E                     dE             d eps       ncg     rms          rms(c)
DAV:  22     0.652125358758E+03    0.21210E-05   -0.31561E-06  6768   0.130E-02
   1 F= 0.65212536E+03 E0= 0.65214077E+03  d E =-.308154E-01

the core state eigenenergies are
   1-  1s -63428.0196  2s -10841.7724  2p  -9549.0062  3s  -2471.4006  3p  -2082.0447
       3d  -1616.5665  4s   -497.6077  4p   -368.8232  4d   -200.2815
   2-  1s -63428.0196  2s -10841.7724  2p  -9549.0062  3s  -2471.4006  3p  -2082.0447
       3d  -1616.5665  4s   -497.6077  4p   -368.8232  4d   -200.2815
   3-  1s -63428.0196  2s -10841.7724  2p  -9549.0062  3s  -2471.4006  3p  -2082.0447
       3d  -1616.5665  4s   -497.6077  4p   -368.8232  4d   -200.2815
   4-  1s -63428.0196  2s -10841.7724  2p  -9549.0062  3s  -2471.4006  3p  -2082.0447
       3d  -1616.5665  4s   -497.6077  4p   -368.8232  4d   -200.2815
   5-  1s -63428.2483  2s -10841.9953  2p  -9549.2304  3s  -2471.6137  3p  -2082.2580
       3d  -1616.7800  4s   -497.8471  4p   -369.0672  4d   -200.5306
   6-  1s -63428.2483  2s -10841.9953  2p  -9549.2304  3s  -2471.6137  3p  -2082.2580
       3d  -1616.7800  4s   -497.8471  4p   -369.0672  4d   -200.5306
   7-  1s -63428.2483  2s -10841.9953  2p  -9549.2304  3s  -2471.6137  3p  -2082.2580
       3d  -1616.7800  4s   -497.8471  4p   -369.0672  4d   -200.5306
   8-  1s -63428.2483  2s -10841.9953  2p  -9549.2304  3s  -2471.6137  3p  -2082.2580
       3d  -1616.7800  4s   -497.8471  4p   -369.0672  4d   -200.5306
   9-  1s -80991.6430  2s -14345.2517  2p -12414.1503  3s  -3407.2169  3p  -2845.4650
       3d  -2248.0491  4s   -750.5475  4p   -565.0584  4d   -342.2122  4f    -93.7984
  10-  1s -80991.6430  2s -14345.2517  2p -12414.1503  3s  -3407.2169  3p  -2845.4650
       3d  -2248.0491  4s   -750.5475  4p   -565.0584  4d   -342.2122  4f    -93.7984
  11-  1s -80991.6430  2s -14345.2517  2p -12414.1503  3s  -3407.2169  3p  -2845.4650
       3d  -2248.0491  4s   -750.5475  4p   -565.0584  4d   -342.2122  4f    -93.7984
  12-  1s -80991.6430  2s -14345.2517  2p -12414.1503  3s  -3407.2169  3p  -2845.4650
       3d  -2248.0491  4s   -750.5475  4p   -565.0584  4d   -342.2122  4f    -93.7984
```

A level's depth is the Fermi level less its own energy:

| Site | Shell | Depth in r²SCAN (eV) | Depth in LAK (eV) |
| --- | --- | --- | --- |
| Lu1 | 3d | 1610.966 | 1620.900 |
| Lu2 | 3d | 1611.114 | 1621.114 |
| Au1 | 4f | 94.095 | 98.132 |

Its holes are made in a supercell of 48 atoms, in which a hole's images lie at least 11.1 Å away. It has no gap, so the electron stays in the cell, at the Fermi level.

A hole in Lu1's 3d shell, on a 4×4×4 mesh. The settings with the hole are below, and then the last cycles without it and with it.

```
ENCUT = 450
LREAL = Auto
NBANDS = 510
ISMEAR = 0
SIGMA = 0.1
METAGGA = R2SCAN
ICORELEVEL = 2
CLNT = 1
CLN = 3
CLL = 2
CLZ = 1
NELECT = 977.0

       N       E                     dE             d eps       ncg     rms          rms(c)
DAV:  11    -0.206222355545E+04   -0.83500E-03   -0.81553E-03 23416   0.249E-01    0.163E-01
DAV:  12    -0.206222359365E+04   -0.38204E-04   -0.11456E-05 13552   0.788E-02
   1 F= -.20622236E+04 E0= -.20621553E+04  d E =-.136592E+00
the core state eigenenergies are
   1-  1s -63395.8763  2s -10822.5126  2p  -9528.0093  3s  -2463.1764  3p  -2073.3722
       3d  -1606.6066  4s   -493.6309  4p   -364.8707  4d   -196.4149

       N       E                     dE             d eps       ncg     rms          rms(c)
DAV:  12    -0.279427491434E+04   -0.83751E-03   -0.83434E-03 23080   0.259E-01    0.163E-01
DAV:  13    -0.279427491909E+04   -0.47473E-05   -0.33835E-05 14016   0.188E-01
   1 F= -.27942749E+04 E0= -.27942092E+04  d E =-.131393E+00
```

VASP's list of core levels for the supercell without the hole has it at -1606.6066 eV, and that run has its Fermi level at 4.3155 eV. So the hole adds (-2794.209) − (-2062.155) + (-1606.607) − (4.316) = -2342.976 eV to the level's depth.

A hole in Lu2's 3d shell, on a 4×4×4 mesh. The settings with the hole are below, and then the last cycles without it and with it.

```
ENCUT = 450
LREAL = Auto
NBANDS = 510
ISMEAR = 0
SIGMA = 0.1
METAGGA = R2SCAN
ICORELEVEL = 2
CLNT = 1
CLN = 3
CLL = 2
CLZ = 1
NELECT = 977.0

       N       E                     dE             d eps       ncg     rms          rms(c)
DAV:  11    -0.206222355544E+04   -0.83499E-03   -0.81553E-03 23416   0.249E-01    0.163E-01
DAV:  12    -0.206222359365E+04   -0.38205E-04   -0.11456E-05 13552   0.788E-02
   1 F= -.20622236E+04 E0= -.20621553E+04  d E =-.136592E+00
the core state eigenenergies are
   1-  1s -63396.0836  2s -10822.7151  2p  -9528.2129  3s  -2463.3731  3p  -2073.5692
       3d  -1606.8030  4s   -493.8750  4p   -365.1219  4d   -196.6747

       N       E                     dE             d eps       ncg     rms          rms(c)
DAV:  14    -0.279396903561E+04   -0.47392E-04   -0.50902E-04 20816   0.661E-02    0.104E-01
DAV:  15    -0.279396899438E+04    0.41230E-04   -0.13432E-05 13872   0.160E-01
   1 F= -.27939690E+04 E0= -.27939003E+04  d E =-.137476E+00
```

VASP's list of core levels for the supercell without the hole has it at -1606.8030 eV, and that run has its Fermi level at 4.3155 eV. So the hole adds (-2793.900) − (-2062.155) + (-1606.803) − (4.316) = -2342.863 eV to the level's depth.

A hole in Au1's 4f shell, on a 4×4×4 mesh. The settings with the hole are below, and then the last cycles without it and with it.

```
ENCUT = 450
LREAL = Auto
NBANDS = 514
ISMEAR = 0
SIGMA = 0.1
NELECT = 985.0
METAGGA = R2SCAN
ICORELEVEL = 2
CLNT = 2
CLN = 4
CLL = 3
CLZ = 1

       N       E                     dE             d eps       ncg     rms          rms(c)
DAV:  14    -0.206148037358E+04   -0.41199E-04   -0.83636E-04 28584   0.126E-01    0.349E-02
DAV:  15    -0.206148040166E+04   -0.28081E-04   -0.62863E-05 14984   0.140E-01
   1 F= -.20614804E+04 E0= -.20614121E+04  d E =-.136636E+00
the core state eigenenergies are
  33-  1s -80957.4944  2s -14323.6316  2p -12390.4480  3s  -3397.4942  3p  -2835.1956
       3d  -2236.4558  4s   -745.8804  4p   -560.4474  4d   -337.5558  4f    -89.7878

       N       E                     dE             d eps       ncg     rms          rms(c)
DAV:  19    -0.242529846725E+04   -0.50005E-04   -0.81381E-04 21312   0.147E-01    0.112E-01
DAV:  20    -0.242529846898E+04   -0.17293E-05   -0.54007E-05 14144   0.739E-02
   1 F= -.24252985E+04 E0= -.24252310E+04  d E =-.134850E+00
```

VASP's list of core levels for the supercell without the hole has it at -89.7878 eV, and that run has its Fermi level at 4.3046 eV. So the hole adds (-2425.231) − (-2061.412) + (-89.788) − (4.305) = -457.911 eV to the level's depth.

| Site | Depth (eV) | Hole taken from | What it adds (eV) | Sum (eV) |
| --- | --- | --- | --- | --- |
| Lu1 | 1610.966 | Lu1 | -2342.976 | -732.010 |
| Lu2 | 1611.114 | Lu2 | -2342.863 | -731.750 |
| Au1 | 94.095 | Au1 | -457.911 | -363.817 |

### Lu5Ge3, a competing phase

Within 0.02 Å its space group is P63/mcm, and its cell of 16 atoms has these vectors in Å, which fix x, y and z: a₁ = (0.0000, 0.0000, 6.1616); a₂ = (8.2311, 0.0000, 0.0000); a₃ = (-4.1156, 7.1284, 0.0000). Each atom's number in VASP's tables for this cell (a supercell has its own), its site and its fractional coordinates are:

```
  1 Ge1   0.25000 0.39325 0.39325
  2 Ge1   0.25000 0.60675 0.00000
  3 Ge1   0.25000 0.00000 0.60675
  4 Ge1   0.75000 0.60675 0.60675
  5 Ge1   0.75000 0.39325 0.00000
  6 Ge1   0.75000 0.00000 0.39325
  7 Lu1   0.50000 0.66667 0.33333
  8 Lu1   0.50000 0.33333 0.66667
  9 Lu1   0.00000 0.33333 0.66667
 10 Lu1   0.00000 0.66667 0.33333
 11 Lu2   0.25000 0.75882 0.75882
 12 Lu2   0.25000 0.24118 0.00000
 13 Lu2   0.25000 0.00000 0.24118
 14 Lu2   0.75000 0.24118 0.24118
 15 Lu2   0.75000 0.75882 0.00000
 16 Lu2   0.75000 0.00000 0.75882
```

| Site | Atoms in the cell | Neighbours (within 1.2 times either atom's nearest, as they are or scaled by covalent radii, with no atom but hydrogen between; a cation among anions lists only those) |
| --- | --- | --- |
| Ge1 | 6 | 9 Lu at 2.83–3.33 Å |
| Lu1 | 4 | 6 Ge at 2.96 Å; 2 Lu at 3.08 Å; 6 Lu at 3.54 Å |
| Lu2 | 6 | 5 Ge at 2.83–3.33 Å; 10 Lu at 3.44–3.66 Å |

The ground state in r²SCAN, on a 6×5×5 mesh, where the Fermi level is at 3.5853 eV. Its core levels, by atom, are:

```
       N       E                     dE             d eps       ncg     rms          rms(c)
DAV:  13    -0.477813197467E+03    0.29225E-05   -0.40589E-06  3864   0.879E-03
   1 F= -.47781320E+03 E0= -.47779514E+03  d E =-.361249E-01

the core state eigenenergies are
   1-  1s -11019.9597  2s  -1385.4128  2p  -1213.6760  3s   -168.8881  3p   -115.2293
       3d    -26.8498
   2-  1s -11019.9597  2s  -1385.4128  2p  -1213.6760  3s   -168.8881  3p   -115.2293
       3d    -26.8498
   3-  1s -11019.9597  2s  -1385.4128  2p  -1213.6760  3s   -168.8881  3p   -115.2293
       3d    -26.8498
   4-  1s -11019.9597  2s  -1385.4128  2p  -1213.6760  3s   -168.8881  3p   -115.2293
       3d    -26.8498
   5-  1s -11019.9597  2s  -1385.4128  2p  -1213.6760  3s   -168.8881  3p   -115.2293
       3d    -26.8498
   6-  1s -11019.9597  2s  -1385.4128  2p  -1213.6760  3s   -168.8881  3p   -115.2293
       3d    -26.8498
   7-  1s -63396.7744  2s -10823.4092  2p  -9528.9053  3s  -2464.0730  3p  -2074.2685
       3d  -1607.5038  4s   -494.4845  4p   -365.7180  4d   -197.2543
   8-  1s -63396.7744  2s -10823.4092  2p  -9528.9053  3s  -2464.0730  3p  -2074.2685
       3d  -1607.5038  4s   -494.4845  4p   -365.7180  4d   -197.2543
   9-  1s -63396.7744  2s -10823.4092  2p  -9528.9053  3s  -2464.0730  3p  -2074.2685
       3d  -1607.5038  4s   -494.4845  4p   -365.7180  4d   -197.2543
  10-  1s -63396.7744  2s -10823.4092  2p  -9528.9053  3s  -2464.0730  3p  -2074.2685
       3d  -1607.5038  4s   -494.4845  4p   -365.7180  4d   -197.2543
  11-  1s -63396.6570  2s -10823.2859  2p  -9528.7832  3s  -2463.9432  3p  -2074.1390
       3d  -1607.3739  4s   -494.4005  4p   -365.6410  4d   -197.1856
  12-  1s -63396.6570  2s -10823.2859  2p  -9528.7832  3s  -2463.9432  3p  -2074.1390
       3d  -1607.3739  4s   -494.4005  4p   -365.6410  4d   -197.1856
  13-  1s -63396.6570  2s -10823.2859  2p  -9528.7832  3s  -2463.9432  3p  -2074.1390
       3d  -1607.3739  4s   -494.4005  4p   -365.6410  4d   -197.1856
  14-  1s -63396.6570  2s -10823.2859  2p  -9528.7832  3s  -2463.9432  3p  -2074.1390
       3d  -1607.3739  4s   -494.4005  4p   -365.6410  4d   -197.1856
  15-  1s -63396.6570  2s -10823.2859  2p  -9528.7832  3s  -2463.9432  3p  -2074.1390
       3d  -1607.3739  4s   -494.4005  4p   -365.6410  4d   -197.1856
  16-  1s -63396.6570  2s -10823.2859  2p  -9528.7832  3s  -2463.9432  3p  -2074.1390
       3d  -1607.3739  4s   -494.4005  4p   -365.6410  4d   -197.1856
```

The ground state in LAK, on a 6×5×5 mesh, where the Fermi level is at 3.7626 eV. Its core levels, by atom, are:

```
       N       E                     dE             d eps       ncg     rms          rms(c)
DAV:  13     0.604866327505E+03    0.52812E-06   -0.55105E-07  3520   0.929E-03
   1 F= 0.60486633E+03 E0= 0.60488414E+03  d E =-.356169E-01

the core state eigenenergies are
   1-  1s -11033.0219  2s  -1391.8970  2p  -1220.9261  3s   -172.0337  3p   -118.0372
       3d    -28.7492
   2-  1s -11033.0219  2s  -1391.8970  2p  -1220.9261  3s   -172.0337  3p   -118.0372
       3d    -28.7492
   3-  1s -11033.0219  2s  -1391.8970  2p  -1220.9261  3s   -172.0337  3p   -118.0372
       3d    -28.7492
   4-  1s -11033.0219  2s  -1391.8970  2p  -1220.9261  3s   -172.0337  3p   -118.0372
       3d    -28.7492
   5-  1s -11033.0219  2s  -1391.8970  2p  -1220.9261  3s   -172.0337  3p   -118.0372
       3d    -28.7492
   6-  1s -11033.0219  2s  -1391.8970  2p  -1220.9261  3s   -172.0337  3p   -118.0372
       3d    -28.7492
   7-  1s -63428.7203  2s -10842.4735  2p  -9549.7066  3s  -2472.1017  3p  -2082.7454
       3d  -1617.2687  4s   -498.2600  4p   -369.4682  4d   -200.9171
   8-  1s -63428.7203  2s -10842.4735  2p  -9549.7066  3s  -2472.1017  3p  -2082.7454
       3d  -1617.2687  4s   -498.2600  4p   -369.4682  4d   -200.9171
   9-  1s -63428.7203  2s -10842.4735  2p  -9549.7066  3s  -2472.1017  3p  -2082.7454
       3d  -1617.2687  4s   -498.2600  4p   -369.4682  4d   -200.9171
  10-  1s -63428.7203  2s -10842.4735  2p  -9549.7066  3s  -2472.1017  3p  -2082.7454
       3d  -1617.2687  4s   -498.2600  4p   -369.4682  4d   -200.9171
  11-  1s -63428.6263  2s -10842.3708  2p  -9549.6054  3s  -2471.9882  3p  -2082.6322
       3d  -1617.1554  4s   -498.1786  4p   -369.3922  4d   -200.8473
  12-  1s -63428.6263  2s -10842.3708  2p  -9549.6054  3s  -2471.9882  3p  -2082.6322
       3d  -1617.1554  4s   -498.1786  4p   -369.3922  4d   -200.8473
  13-  1s -63428.6263  2s -10842.3708  2p  -9549.6054  3s  -2471.9882  3p  -2082.6322
       3d  -1617.1554  4s   -498.1786  4p   -369.3922  4d   -200.8473
  14-  1s -63428.6263  2s -10842.3708  2p  -9549.6054  3s  -2471.9882  3p  -2082.6322
       3d  -1617.1554  4s   -498.1786  4p   -369.3922  4d   -200.8473
  15-  1s -63428.6263  2s -10842.3708  2p  -9549.6054  3s  -2471.9882  3p  -2082.6322
       3d  -1617.1554  4s   -498.1786  4p   -369.3922  4d   -200.8473
  16-  1s -63428.6263  2s -10842.3708  2p  -9549.6054  3s  -2471.9882  3p  -2082.6322
       3d  -1617.1554  4s   -498.1786  4p   -369.3922  4d   -200.8473
```

A level's depth is the Fermi level less its own energy:

| Site | Shell | Depth in r²SCAN (eV) | Depth in LAK (eV) |
| --- | --- | --- | --- |
| Ge1 | 3d | 30.435 | 32.512 |
| Lu1 | 3d | 1611.089 | 1621.031 |
| Lu2 | 3d | 1610.959 | 1620.918 |

Its holes are made in a supercell of 48 atoms, in which a hole's images lie at least 10.3 Å away. It has no gap, so the electron stays in the cell, at the Fermi level.

A hole in Ge1's 3d shell, on a 3×3×3 mesh. The settings with the hole are below, and then the last cycles without it and with it.

```
ENCUT = 450
LREAL = Auto
NBANDS = 433
ISMEAR = 0
SIGMA = 0.1
METAGGA = R2SCAN
ICORELEVEL = 2
CLNT = 1
CLN = 3
CLL = 2
CLZ = 1
NELECT = 823.0

       N       E                     dE             d eps       ncg     rms          rms(c)
DAV:  13    -0.143331265408E+04   -0.77697E-04   -0.80592E-04  7016   0.842E-02    0.700E-02
DAV:  14    -0.143331265788E+04   -0.38025E-05   -0.37228E-05  4758   0.572E-02
   1 F= -.14333127E+04 E0= -.14332553E+04  d E =-.114769E+00
the core state eigenenergies are
   1-  1s -11019.9606  2s  -1385.4136  2p  -1213.6768  3s   -168.8885  3p   -115.2297
       3d    -26.8501

       N       E                     dE             d eps       ncg     rms          rms(c)
DAV:  13    -0.144673750665E+04   -0.11413E-03   -0.11942E-03  7616   0.132E-01    0.477E-02
DAV:  14    -0.144673751664E+04   -0.99903E-05   -0.68291E-05  5440   0.355E-02
   1 F= -.14467375E+04 E0= -.14466795E+04  d E =-.116043E+00
```

VASP's list of core levels for the supercell without the hole has it at -26.8501 eV, and that run has its Fermi level at 3.6020 eV. So the hole adds (-1446.679) − (-1433.255) + (-26.850) − (3.602) = -43.876 eV to the level's depth.

A hole in Lu1's 3d shell, on a 3×3×3 mesh. The settings with the hole are below, and then the last cycles without it and with it.

```
ENCUT = 450
LREAL = Auto
NBANDS = 433
ISMEAR = 0
SIGMA = 0.1
METAGGA = R2SCAN
ICORELEVEL = 2
CLNT = 2
CLN = 3
CLL = 2
CLZ = 1
NELECT = 823.0

       N       E                     dE             d eps       ncg     rms          rms(c)
DAV:  12    -0.143331232251E+04   -0.29035E-03   -0.28961E-03  4544   0.167E-01    0.712E-02
DAV:  13    -0.143331232702E+04   -0.45046E-05   -0.22165E-05  2840   0.525E-02
   1 F= -.14333123E+04 E0= -.14332549E+04  d E =-.114768E+00
the core state eigenenergies are
  19-  1s -63396.7819  2s -10823.4164  2p  -9528.9126  3s  -2464.0796  3p  -2074.2751
       3d  -1607.5106  4s   -494.4877  4p   -365.7207  4d   -197.2565

       N       E                     dE             d eps       ncg     rms          rms(c)
DAV:  14    -0.216539983237E+04   -0.98540E-04   -0.19764E-04  4496   0.210E-01    0.202E-02
DAV:  15    -0.216539986026E+04   -0.27893E-04   -0.39240E-04  4320   0.110E-01
   1 F= -.21653999E+04 E0= -.21653446E+04  d E =-.110536E+00
```

VASP's list of core levels for the supercell without the hole has it at -1607.5106 eV, and that run has its Fermi level at 3.6020 eV. So the hole adds (-2165.345) − (-1433.255) + (-1607.511) − (3.602) = -2343.202 eV to the level's depth.

A hole in Lu2's 3d shell, on a 3×3×3 mesh. The settings with the hole are below, and then the last cycles without it and with it.

```
ENCUT = 450
LREAL = Auto
NBANDS = 433
ISMEAR = 0
SIGMA = 0.1
METAGGA = R2SCAN
ICORELEVEL = 2
CLNT = 2
CLN = 3
CLL = 2
CLZ = 1
NELECT = 823.0

       N       E                     dE             d eps       ncg     rms          rms(c)
DAV:  14    -0.143331220298E+04   -0.63213E-04   -0.77750E-04  6848   0.809E-02    0.640E-02
DAV:  15    -0.143331222358E+04   -0.20601E-04   -0.11581E-04  6536   0.963E-02
   1 F= -.14333122E+04 E0= -.14332548E+04  d E =-.114769E+00
the core state eigenenergies are
  19-  1s -63396.6563  2s -10823.2852  2p  -9528.7825  3s  -2463.9426  3p  -2074.1384
       3d  -1607.3732  4s   -494.4003  4p   -365.6407  4d   -197.1854

       N       E                     dE             d eps       ncg     rms          rms(c)
DAV:  14    -0.216532087476E+04   -0.10258E-03   -0.88773E-04  7472   0.892E-02    0.750E-02
DAV:  15    -0.216532088707E+04   -0.12318E-04   -0.69069E-05  4936   0.245E-02
   1 F= -.21653209E+04 E0= -.21652641E+04  d E =-.113529E+00
```

VASP's list of core levels for the supercell without the hole has it at -1607.3732 eV, and that run has its Fermi level at 3.6019 eV. So the hole adds (-2165.264) − (-1433.255) + (-1607.373) − (3.602) = -2342.984 eV to the level's depth.

| Site | Depth (eV) | Hole taken from | What it adds (eV) | Sum (eV) |
| --- | --- | --- | --- | --- |
| Ge1 | 30.435 | Ge1 | -43.876 | -13.441 |
| Lu1 | 1611.089 | Lu1 | -2343.202 | -732.113 |
| Lu2 | 1610.959 | Lu2 | -2342.984 | -732.025 |

### Lu, a competing phase

Within 0.02 Å its space group is P63/mmc, and its cell of 2 atoms has these vectors in Å, which fix x, y and z: a₁ = (3.4940, 0.0000, 0.0000); a₂ = (-1.7470, 3.0259, 0.0000); a₃ = (0.0000, 0.0000, 5.4260). Each atom's number in VASP's tables for this cell (a supercell has its own), its site and its fractional coordinates are:

```
  1 Lu1   0.33333 0.66667 0.75000
  2 Lu1   0.66667 0.33333 0.25000
```

| Site | Atoms in the cell | Neighbours (within 1.2 times either atom's nearest, as they are or scaled by covalent radii, with no atom but hydrogen between; a cation among anions lists only those) |
| --- | --- | --- |
| Lu1 | 2 | 12 Lu at 3.38–3.49 Å |

The ground state in r²SCAN, on a 11×11×6 mesh, where the Fermi level is at 2.2140 eV. Its core levels, by atom, are:

```
       N       E                     dE             d eps       ncg     rms          rms(c)
DAV:  11    -0.761188603260E+02   -0.13819E-06   -0.17451E-08  2552   0.871E-04
   1 F= -.76118860E+02 E0= -.76111470E+02  d E =-.147806E-01

the core state eigenenergies are
   1-  1s -63397.9461  2s -10824.5713  2p  -9530.0691  3s  -2465.2231  3p  -2075.4189
       3d  -1608.6543  4s   -495.6611  4p   -366.8992  4d   -198.4408
   2-  1s -63397.9462  2s -10824.5714  2p  -9530.0692  3s  -2465.2232  3p  -2075.4189
       3d  -1608.6544  4s   -495.6611  4p   -366.8992  4d   -198.4409
```

The ground state in LAK, on a 11×11×6 mesh, where the Fermi level is at 2.3217 eV. Its core levels, by atom, are:

```
       N       E                     dE             d eps       ncg     rms          rms(c)
DAV:  11     0.108527715702E+03    0.60940E-07   -0.17378E-08  2608   0.110E-03
   1 F= 0.10852772E+03 E0= 0.10853604E+03  d E =-.166386E-01

the core state eigenenergies are
   1-  1s -63429.9330  2s -10843.6771  2p  -9550.9119  3s  -2473.2930  3p  -2083.9369
       3d  -1618.4602  4s   -499.4764  4p   -370.6895  4d   -202.1443
   2-  1s -63429.9330  2s -10843.6772  2p  -9550.9120  3s  -2473.2930  3p  -2083.9370
       3d  -1618.4603  4s   -499.4765  4p   -370.6896  4d   -202.1444
```

A level's depth is the Fermi level less its own energy:

| Site | Shell | Depth in r²SCAN (eV) | Depth in LAK (eV) |
| --- | --- | --- | --- |
| Lu1 | 3d | 1610.868 | 1620.782 |

Its holes are made in a supercell of 32 atoms, in which a hole's images lie at least 10.7 Å away. It has no gap, so the electron stays in the cell, at the Fermi level.

A hole in Lu1's 3d shell, on a 4×4×4 mesh. The settings with the hole are below, and then the last cycles without it and with it.

```
ENCUT = 450
LREAL = Auto
NBANDS = 415
ISMEAR = 0
SIGMA = 0.1
METAGGA = R2SCAN
ICORELEVEL = 2
CLNT = 1
CLN = 3
CLL = 2
CLZ = 1
NELECT = 801.0

       N       E                     dE             d eps       ncg     rms          rms(c)
DAV:  15    -0.121781685310E+04   -0.73243E-04   -0.45070E-04 12120   0.814E-02    0.414E-02
DAV:  16    -0.121781684698E+04    0.61206E-05   -0.12982E-05  7944   0.615E-02
   1 F= -.12178168E+04 E0= -.12176860E+04  d E =-.261786E+00
the core state eigenenergies are
   1-  1s -63397.9272  2s -10824.5524  2p  -9530.0502  3s  -2465.2050  3p  -2075.4008
       3d  -1608.6360  4s   -495.6489  4p   -366.8878  4d   -198.4304

       N       E                     dE             d eps       ncg     rms          rms(c)
DAV:  16    -0.195010291034E+04   -0.65848E-04   -0.69498E-04 12112   0.844E-02    0.481E-02
DAV:  17    -0.195010293380E+04   -0.23451E-04   -0.17414E-04 12040   0.393E-02
   1 F= -.19501029E+04 E0= -.19499715E+04  d E =-.262769E+00
```

VASP's list of core levels for the supercell without the hole has it at -1608.6360 eV, and that run has its Fermi level at 2.2128 eV. So the hole adds (-1949.972) − (-1217.686) + (-1608.636) − (2.213) = -2343.134 eV to the level's depth.

| Site | Depth (eV) | Hole taken from | What it adds (eV) | Sum (eV) |
| --- | --- | --- | --- | --- |
| Lu1 | 1610.868 | Lu1 | -2343.134 | -732.266 |

### Shifts

The mean of Ge's sums in Lu5Ge3, weighted by atoms, is -13.441 eV. So Ge1's line lies at -13.701 − (-13.441) = -0.26 eV from it. The column without the hole is the same difference of the depths alone, and the error bar is how much that changes in LAK.

| Element | Reference | Mean of its sums (eV) |
| --- | --- | --- |
| Ge | Lu5Ge3 | -13.441 |
| Lu | Lu2Au | -731.880 |
| Au | Lu2Au | -363.817 |

| Line | Phase | Site | Atoms | Reference | Shift (eV) | That shell's level, without the hole (eV) | Own hole |
| --- | --- | --- | --- | --- | --- | --- | --- |
| Ge 3d | F1-1 | Ge1 | 2 | Lu5Ge3 | -0.26 ± <0.01 | -0.23 | yes |
| Ge 3d | F1-1 | Ge2 | 2 | Lu5Ge3 | -0.32 ± 0.01 | -0.29 | no |
| Lu 3d | F1-1 | Lu1 | 4 | Lu2Au | -0.17 ± <0.01 | -0.07 | yes |
| Lu 3d | F1-1 | Lu2 | 4 | Lu2Au | -0.16 ± 0.01 | +0.00 | no |
| Lu 3d | F1-1 | Lu3 | 2 | Lu2Au | -0.37 ± 0.02 | -0.21 | no |
| Lu 3d | F1-1 | Lu4 | 2 | Lu2Au | -0.23 ± 0.03 | -0.13 | no |
| Lu 3d | F1-1 | Lu5 | 4 | Lu2Au | -0.02 ± 0.02 | +0.09 | no |
| Lu 3d | F1-1 | Lu6 | 4 | Lu2Au | -0.39 ± 0.04 | -0.22 | yes |
| Lu 3d | F1-1 | Lu7 | 2 | Lu2Au | -0.16 ± 0.01 | -0.05 | no |
| Lu 3d | F1-1 | Lu8 | 2 | Lu2Au | -0.02 ± 0.01 | +0.09 | no |
| Lu 3d | Lu2Au | Lu1 | 4 | Lu2Au | -0.13 ± 0.03 | -0.07 | yes |
| Lu 3d | Lu2Au | Lu2 | 4 | Lu2Au | +0.13 ± 0.03 | +0.07 | yes |
| Lu 3d | Lu5Ge3 | Lu1 | 4 | Lu2Au | -0.23 ± 0.02 | +0.05 | yes |
| Lu 3d | Lu5Ge3 | Lu2 | 6 | Lu2Au | -0.15 ± 0.01 | -0.08 | yes |
| Lu 3d | Lu | Lu1 | 2 | Lu2Au | -0.39 ± 0.05 | -0.17 | yes |
| Au 4f | F1-1 | Au1 | 2 | Lu2Au | +0.03 ± 0.01 | +0.05 | no |
| Au 4f | F1-1 | Au2 | 2 | Lu2Au | +0.04 ± <0.01 | +0.06 | yes |

The spacing of two elements' lines needs no valence top, and no correction for images while both holes stay compact, so its change from a competing phase is the surer mark. Its error bar is how much the same change, taken from the depths alone, differs in LAK.

| Lines | Phase | Competing phase | Difference of the mean sums (eV) | The same in the competing phase (eV) | Change (eV) |
| --- | --- | --- | --- | --- | --- |
| Lu 3d − Ge 3d | F1-1 | Lu5Ge3 | -718.338 | -718.619 | +0.28 ± 0.01 |
| Au 4f − Lu 3d | F1-1 | Lu2Au | 368.286 | 368.063 | +0.22 ± 0.02 |

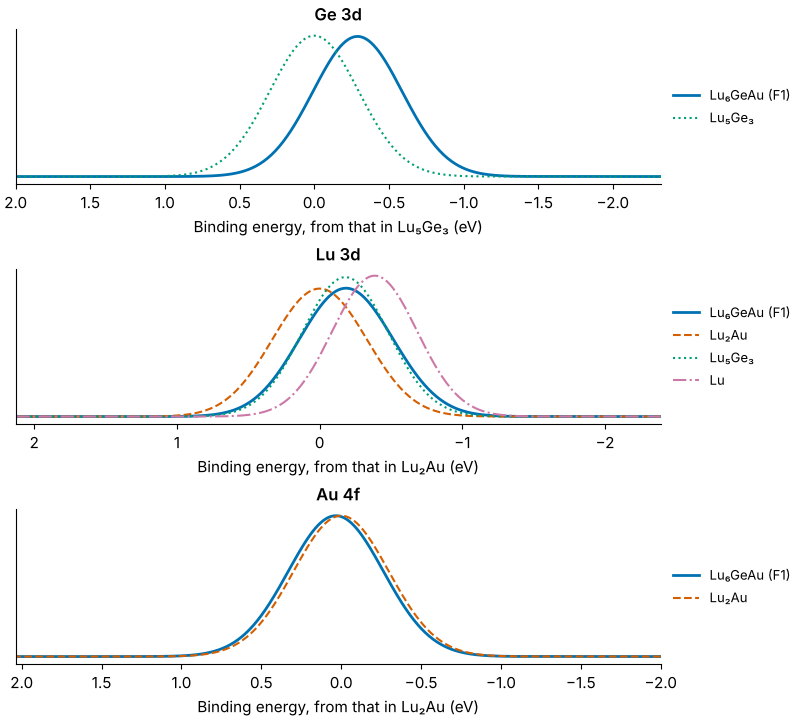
The core-level photoemission lines of Lu6GeAu (F1) and of its competing phases, with a core hole, in r²SCAN. Each crystal's energies are counted from its own valence top, or Fermi level if it has no gap, so unless both are metals, an offset between two crystals' lines includes the difference between those zeros. Each panel's zero is the mean line of the phase that its axis names. Lines are drawn 0.7 eV wide, without spin–orbit partners or satellites.

Each is the whole time from the start to the converged result. Like runs can differ several times over from one machine to another.

```
```

Further known sources of error: forms, sites, paths or phases that the search missed; a numerical error that none of the above covers.

## Surface energies, cleavage and equilibrium shape of Lu₆GeAu, polymorph F1

### Set-up

The slabs are cut from F1-1, the ordering of polymorph F1 that stands for the most weight at 300 K, 87%. Miller indices refer to the conventional Pmc2_1 cell with a = 9.162, b = 12.468 and c = 7.193 Å, α = 90.0°, β = 90.0° and γ = 90.0°.

A face's energy γ is what it costs to make a unit of its area, found from a slab with two faces: γ = (E_slab − N e_crystal)/2A, where the slab has N atoms and A is the area of one side. It sets which faces a crystal shows, where it cleaves, and how much small particles or thin films pay for their surface.

The many faces and cuts are ranked first in PET-MAD, an open machine-learned potential trained on r²SCAN, with the D3 dispersion correction added. The faces tried are the lattice's densest planes and those whose planes of atoms lie furthest apart. Each is cut between every two planes of atoms, through a plane whose atoms can be shared between the two sides, and along the path that breaks the weakest bonds, which needn't be flat. Every slab has the crystal's own composition. The lowest cuts are relaxed with their middle held, first in their own symmetry and then after a random shake of 0.1 Å.

### The ranking in PET-MAD

| Face | Spacing of lattice planes (Å) | Widest empty space between planes of atoms (Å) | Faces of its kind, with their opposites |
| --- | --- | --- | --- |
| (010) | 12.47 | 1.15 | 2 |
| (100) | 9.16 | 1.79 | 2 |
| (110) | 7.38 | 0.60 | 4 |
| (001) | 7.19 | 0.59 | 2 |
| (011) | 6.23 | 0.55 | 4 |
| (101) | 5.66 | 1.22 | 4 |
| (120) | 5.15 | 1.04 | 4 |
| (111) | 5.15 | 1.27 | 8 |
| (021) | 4.71 | 0.80 | 4 |
| (210) | 4.30 | 0.47 | 4 |

For the cuts that were relaxed the program returned the following, with energies in J/m². Each relaxation has at most 90 steps, and a shake is kept only if it gains over 0.02 J/m² and 4%. A result is rejected if an atom moves over 3 Å, atoms come too close, the slab swells by 2.4 Å or its surface energy falls below −0.03 J/m², which may also drop a real reconstruction. Broken bonds are counted for one surface cell, whose area is given. A bond's cutoff is put in the widest gap among that pair's distances in the crystal, between 1.15 and 1.4 times the shortest, which gives 3.60 Å for Au–Lu, 3.63 Å for Ge–Lu and 4.53 Å for Lu–Lu.

| Face | Atoms | Area (Å²) | Like sides | Broken bonds | Largest move (Å) | As cut | Relaxed | Shaken |
| --- | --- | --- | --- | --- | --- | --- | --- | --- |
| (111) | 64 | 159.5 | no | 46 Lu–Lu, 10 Ge–Lu, 6 Au–Lu | 0.47 | 1.541 | 1.452 | 1.452 |
| (101) | 64 | 145.2 | no | 40 Lu–Lu, 8 Ge–Lu, 8 Au–Lu | 0.30 | 1.537 | 1.466 | 1.466 |
| (011) | 128 | 263.8 | no | 78 Lu–Lu, 21 Ge–Lu, 9 Au–Lu | 0.89 | 1.577 | 1.483 | 1.483 |
| (120) | 64 | 159.4 | yes | 52 Lu–Lu, 8 Ge–Lu, 8 Au–Lu | 0.35 | 1.564 | 1.487 | 1.487 |
| (011) | 64 | 131.9 | no | 38 Lu–Lu, 10 Ge–Lu, 5 Au–Lu | 0.82 | 1.567 | 1.490 | 1.490 |
| (111) | 64 | 159.5 | no | 47 Lu–Lu, 11 Ge–Lu, 6 Au–Lu | 0.50 | 1.594 | 1.490 | 1.490 |
| (111) | 64 | 159.5 | no | 47 Lu–Lu, 7 Au–Lu, 10 Ge–Lu | 0.79 | 1.578 | 1.491 | 1.491 |
| (011) | 64 | 131.9 | no | 38 Lu–Lu, 6 Ge–Lu, 7 Au–Lu | 0.39 | 1.570 | 1.493 | 1.493 |
| (011) | 128 | 263.8 | no | 78 Lu–Lu, 19 Ge–Lu, 10 Au–Lu | 0.79 | 1.574 | 1.493 | 1.493 |
| (120) | 64 | 159.4 | no | 52 Lu–Lu, 8 Ge–Lu, 8 Au–Lu | 0.49 | 1.577 | 1.493 | 1.493 |
| (101) | 128 | 290.5 | no | 81 Lu–Lu, 16 Au–Lu, 17 Ge–Lu | 0.49 | 1.576 | 1.494 | 1.494 |
| (111) | 64 | 159.5 | no | 46 Lu–Lu, 10 Au–Lu, 8 Ge–Lu | 0.98 | 1.594 | 1.494 | 1.494 |
| (110) | 64 | 111.3 | yes | 8 Ge–Lu, 32 Lu–Lu, 6 Au–Lu | 0.30 | 1.557 | 1.496 | 1.494 |
| (011) | 64 | 131.9 | no | 9 Ge–Lu, 40 Lu–Lu, 5 Au–Lu | 0.75 | 1.581 | 1.497 | 1.497 |
| (120) | 64 | 159.4 | no | 52 Lu–Lu, 7 Ge–Lu, 9 Au–Lu | 0.42 | 1.587 | 1.505 | 1.505 |
| (101) | 128 | 290.5 | no | 81 Lu–Lu, 18 Ge–Lu, 16 Au–Lu | 1.00 | 1.582 | 1.505 | 1.505 |
| (100) | 64 | 89.7 | no | 4 Au–Lu, 26 Lu–Lu, 6 Ge–Lu | 0.38 | 1.585 | 1.506 | 1.506 |
| (210) | 96 | 191.1 | no | 15 Ge–Lu, 50 Lu–Lu, 10 Au–Lu | 0.56 | 1.573 | 1.507 | 1.507 |
| (110) | 64 | 111.3 | no | 32 Lu–Lu, 6 Au–Lu, 7 Ge–Lu | 0.51 | 1.592 | 1.514 | 1.514 |
| (021) | 64 | 174.4 | no | 52 Lu–Lu, 6 Au–Lu, 10 Ge–Lu | 0.86 | 1.597 | 1.516 | 1.516 |
| (100) | 128 | 179.4 | no | 10 Ge–Lu, 54 Lu–Lu, 8 Au–Lu | 0.37 | 1.591 | 1.518 | 1.518 |
| (021) | 128 | 348.8 | no | 108 Lu–Lu, 12 Au–Lu, 18 Ge–Lu | 0.90 | 1.610 | 1.518 | 1.518 |
| (021) | 64 | 174.4 | no | 54 Lu–Lu, 6 Au–Lu, 9 Ge–Lu | 0.90 | 1.610 | 1.518 | 1.518 |
| (101) | 64 | 145.2 | no | 41 Lu–Lu, 8 Au–Lu, 9 Ge–Lu | 0.50 | 1.614 | 1.524 | 1.524 |
| (210) | 96 | 191.1 | no | 10 Ge–Lu, 52 Lu–Lu, 11 Au–Lu | 0.52 | 1.589 | 1.527 | 1.527 |
| (021) | 64 | 174.4 | no | 56 Lu–Lu, 6 Au–Lu, 9 Ge–Lu | 0.90 | 1.629 | 1.527 | 1.527 |
| (010) | 64 | 65.9 | no | 8 Au–Lu, 18 Lu–Lu, 1 Ge–Lu | 0.79 | 1.606 | 1.527 | 1.527 |
| (111) | 64 | 159.5 | no | 11 Au–Lu, 47 Lu–Lu, 8 Ge–Lu | 0.89 | 1.626 | 1.527 | 1.527 |
| (210) | 96 | 191.1 | no | 12 Ge–Lu, 50 Lu–Lu, 13 Au–Lu | 0.51 | 1.608 | 1.529 | 1.529 |
| (001) | 128 | 228.5 | no | 72 Lu–Lu, 14 Ge–Lu, 10 Au–Lu | 0.44 | 1.632 | 1.530 | 1.530 |
| (001) | 64 | 114.2 | no | 36 Lu–Lu, 7 Ge–Lu, 5 Au–Lu | 0.44 | 1.632 | 1.530 | 1.531 |
| (100) | 64 | 89.7 | no | 28 Lu–Lu, 4 Ge–Lu, 4 Au–Lu | 0.29 | 1.597 | 1.532 | 1.532 |
| (021) | 64 | 174.4 | no | 52 Lu–Lu, 10 Ge–Lu, 9 Au–Lu | 0.40 | 1.600 | 1.536 | 1.536 |
| (010) | 128 | 131.8 | no | 16 Au–Lu, 36 Lu–Lu, 2 Ge–Lu | 0.78 | 1.610 | 1.536 | 1.536 |
| (210) | 192 | 382.2 | no | 102 Lu–Lu, 25 Ge–Lu, 25 Au–Lu | 0.60 | 1.620 | 1.537 | 1.537 |
| (010) | 128 | 131.8 | no | 16 Au–Lu, 36 Lu–Lu, 2 Ge–Lu | 0.82 | 1.631 | 1.538 | 1.538 |
| (210) | 96 | 191.1 | no | 50 Lu–Lu, 16 Ge–Lu, 10 Au–Lu | 0.66 | 1.617 | 1.541 | 1.541 |
| (110) | 64 | 111.3 | yes | 32 Lu–Lu, 6 Ge–Lu, 6 Au–Lu | 0.50 | 1.626 | 1.541 | 1.541 |
| (010) | 64 | 65.9 | no | 8 Au–Lu, 18 Lu–Lu, 1 Ge–Lu | 0.62 | 1.613 | 1.545 | 1.545 |
| (210) | 96 | 191.1 | yes | 10 Ge–Lu, 52 Lu–Lu, 14 Au–Lu | 0.51 | 1.620 | 1.545 | 1.545 |
| (100) | 64 | 89.7 | no | 5 Ge–Lu, 26 Lu–Lu, 5 Au–Lu | 0.39 | 1.610 | 1.546 | 1.546 |
| (120) | 64 | 159.4 | yes | 12 Ge–Lu, 44 Lu–Lu, 8 Au–Lu | 0.25 | 1.597 | 1.555 | 1.555 |
| (001) | 64 | 114.2 | no | 7 Ge–Lu, 36 Lu–Lu, 6 Au–Lu | 0.82 | 1.686 | 1.565 | 1.564 |
| (010) | 64 | 65.9 | no | 8 Au–Lu, 22 Lu–Lu | 0.36 | 1.655 | 1.577 | 1.577 |
| (110) | 64 | 111.3 | no | 31 Lu–Lu, 6 Ge–Lu, 7 Au–Lu | 0.43 | 1.653 | 1.579 | 1.579 |
| (010) | 64 | 65.9 | yes | 6 Au–Lu, 22 Lu–Lu | 0.35 | 1.704 | 1.586 | 1.586 |
| (110) | 64 | 111.3 | no | 40 Lu–Lu, 7 Ge–Lu, 5 Au–Lu | 0.58 | 1.783 | 1.677 | 1.677 |
| (210) | 96 | 191.1 | no | 68 Lu–Lu, 9 Au–Lu, 11 Ge–Lu | 0.57 | 1.788 | 1.712 | 1.712 |

A face's best cut is its lowest, though a tie within 5% goes to one with like sides, and then to the one with fewest atoms.

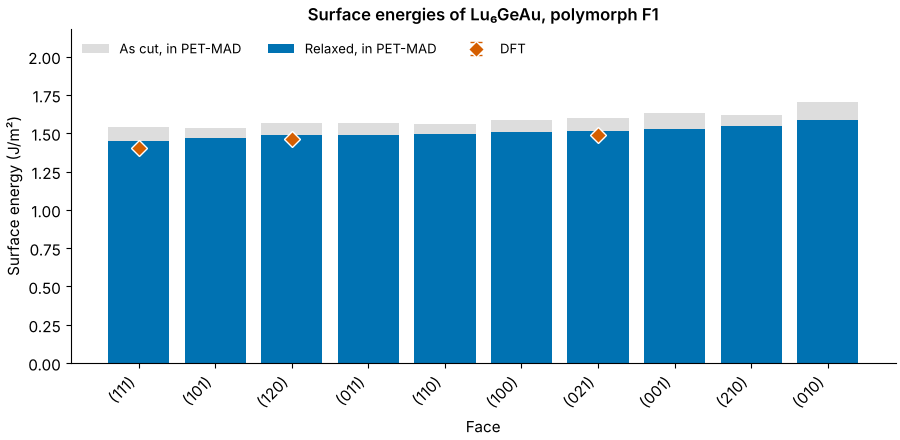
The energy of each face's best cut, before and after relaxing in PET-MAD, and in DFT for the faces that were run there, with their numerical errors where those are larger than the markers.

### The equilibrium shape

By Wulff's construction, the shape of least surface energy for its volume has each face at a distance from the centre in proportion to its γ. A face whose plane lies outside the others' doesn't appear. Where a slab's sides differ, both get their mean energy.

| Face | γ (J/m²) | Share of the area |
| --- | --- | --- |
| (111) | 1.452 | 30% |
| (101) | 1.466 | 10% |
| (120) | 1.487 | 15% |
| (011) | 1.490 | 8% |
| (110) | 1.496 | 9% |
| (100) | 1.506 | 7% |
| (021) | 1.516 | 11% |
| (001) | 1.530 | 4% |
| (210) | 1.545 | 3% |
| (010) | 1.586 | 4% |

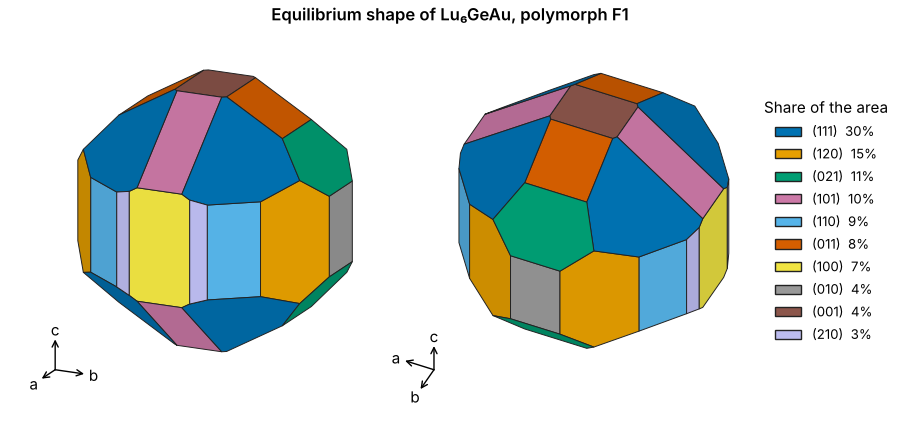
The equilibrium shape by Wulff's construction from PET-MAD's surface energies, seen from two directions. Faces that symmetry makes equal share a colour with their opposites, and the arrows are the cell's edges.

The mean over the area is Σ share × γ = 1.487 J/m², and the faces' spread about it is 2% of that. With the distances in units of γ, the shape has an area of 31.24 and a volume of 15.49, so its shape factor A/V^(2/3) is 5.03, against (36π)^(1/3) = 4.84 for a sphere. The crystal has 25.68 Å³ an atom, so a particle whose volume is that of a cube of side L has a surface energy per atom of 92.82 meV/Å² × 5.03 × 25.68 Å³/L, which is 240 meV for 5 nm, 60 meV for 20 nm and 12 meV for 100 nm.

### Slabs in DFT

The faces (111), (120) and (021) are calculated in r²SCAN+rVV10, in VASP with a 600 eV cutoff. As it is calculated here, without spin or U, the crystal is a metal, so its levels are smeared by a Gaussian of 0.1 eV, and the energies used are energy(sigma->0). Each run starts from PET-MAD's slab. After each DFT point, the next geometry is the least of PET-MAD's energy with its slope corrected to DFT's forces, within 0.2 Å.

#### The (111) face

The slab has 64 atoms in 2 repeats of the crystal, and as cut is 9.0 Å thick between its outermost atoms, with 15.2 Å of vacuum. Its surface cell is 11.648 by 14.394 Å at 72.0°, with an area of 159.48 Å², and its k-mesh is 3×3×1. The cut breaks 46 Lu–Lu bonds, 10 Ge–Lu bonds and 6 Au–Lu bonds in each surface cell. For speed the projectors are applied in real space, here and in the crystal's run. Its two sides differ, so a dipole correction is applied, and the energy is the mean of the two. The 28 atoms nearest the middle are held.

The crystal itself is calculated first, in a cell with the same surface vectors and a 3×3×7 mesh, so that errors of the mesh cancel. VASP printed:

```
  FREE ENERGIE OF THE ION-ELECTRON SYSTEM (eV)
  ---------------------------------------------------
  free  energy   TOTEN  =     -1162.85442973 eV

  energy  without entropy=    -1162.70788310  energy(sigma->0) =    -1162.78115641

 POSITION                                       TOTAL-FORCE (eV/Angst)
 -----------------------------------------------------------------------------------
      2.00801     -0.11028      3.34687         0.007457      0.005504     -0.007932
     13.37979     11.27492      0.75357        -0.003981     -0.000579      0.005305
      4.22897      8.61611      4.20021         0.007457      0.002345     -0.009365
      6.71690     -1.60509      4.22836        -0.003981     -0.003611      0.003929
      6.84793      2.56641      1.01182         0.020218      0.012759     -0.013338
      4.19865      9.39383      1.41117         0.003351      0.002946      0.022488
      9.06890      8.61083      0.64816         0.020218      0.001636     -0.018385
      1.97769      1.47657      0.92499         0.003351     -0.018864      0.012591
      7.14053     11.48209      1.42831        -0.003990      0.026948      0.017809
      8.34039      0.16094      2.75896         0.004740     -0.011175     -0.011701
      4.91957     11.44238      4.51676        -0.003990     -0.031148     -0.008554
     10.56135      8.87996      3.60896         0.004740      0.016165      0.000705
     -0.69110      4.51644      4.19985         0.014165      0.003119      0.011530
      8.38752     11.40085      4.50280         0.002158     -0.016864      0.012136
      4.09225     12.79435      1.43190        -0.018017     -0.010319     -0.002288
      8.19315      5.41311      2.22381        -0.012310      0.011708     -0.007398
      1.52987      4.92749      1.27990         0.014165     -0.010731      0.005246
     10.60849     11.51995      1.45037         0.002158      0.001972      0.020683
      1.87128     10.57557      3.53154        -0.018017      0.008517      0.006259
      5.97219      3.48629      4.45594        -0.012310     -0.002142     -0.013682
     -0.44242      1.15263      4.12741         0.012123      0.015386     -0.019126
      7.01559      8.47995      3.42514        -0.019506      0.010361      0.006147
      1.77854      7.19706      3.76375         0.012123      0.004262     -0.024173
      4.79462      0.56269      2.93896        -0.019506     -0.011449     -0.003750
     12.54395      8.43792      0.63531        -0.001316      0.004707      0.003977
      4.72866      6.01789      2.32229        -0.012784      0.002277      0.018915
     10.32299      2.68994      1.13349        -0.001316     -0.006093     -0.000924
      2.50769      3.01393      4.06564        -0.012784     -0.015734      0.010742
      8.62698      2.85712      3.58156         0.002773      0.015954      0.003361
      6.41822      7.55858      0.65823         0.004921      0.010417     -0.002155
     10.84795      6.48546      2.12153         0.002773     -0.013035     -0.009793
      4.19725      3.25174      1.81036         0.004921     -0.005238     -0.009259
 -----------------------------------------------------------------------------------
    total drift:                                0.001748      0.000105     -0.000906
```

Its 32 atoms have −1162.7812 eV, or −36.33691 eV each, and its largest force is 0.033 eV/Å. Those leftover forces are taken off the slab's, and the work that they do is added back to its energy, so that only the face moves the atoms.

The slab's point 1:

```
       N       E                     dE             d eps       ncg     rms          rms(c)
DAV:   1    -0.229850537669E+04   -0.22985E+04   -0.25289E+01 10680   0.254E+01    0.976E+00
DAV:   2    -0.229953375299E+04   -0.10284E+01   -0.17783E+01 12345   0.351E+01    0.899E+00
DAV:   3    -0.229719412626E+04    0.23396E+01   -0.95725E+00 12165   0.241E+01    0.727E+00
DAV:   4    -0.229736862419E+04   -0.17450E+00   -0.21261E+00 11715   0.696E+00    0.540E+00
DAV:   5    -0.229748105307E+04   -0.11243E+00   -0.12849E+00 10410   0.124E+01    0.232E+00
DAV:   6    -0.229749895251E+04   -0.17899E-01   -0.59673E-01 10575   0.527E+00    0.123E+00
DAV:   7    -0.229753023095E+04   -0.31278E-01   -0.50377E-01 12300   0.279E+00    0.876E-01
DAV:   8    -0.229755199134E+04   -0.21760E-01   -0.18706E-01 11715   0.155E+00    0.479E-01
DAV:   9    -0.229756148256E+04   -0.94912E-02   -0.83499E-02 10680   0.107E+00    0.393E-01
DAV:  10    -0.229756701796E+04   -0.55354E-02   -0.22215E-02 11595   0.919E-01    0.254E-01
DAV:  11    -0.229757609198E+04   -0.90740E-02   -0.30370E-02 12480   0.710E-01    0.148E-01
DAV:  12    -0.229758185513E+04   -0.57631E-02   -0.12932E-02 11790   0.440E-01    0.102E-01
DAV:  13    -0.229758468287E+04   -0.28277E-02   -0.87361E-03 10485   0.262E-01    0.110E-01
DAV:  14    -0.229758650619E+04   -0.18233E-02   -0.14236E-03  9585   0.197E-01    0.736E-02
DAV:  15    -0.229758927711E+04   -0.27709E-02   -0.14347E-03 10875   0.169E-01    0.546E-02
DAV:  16    -0.229759366049E+04   -0.43834E-02   -0.24111E-03  9960   0.297E-01    0.427E-02
DAV:  17    -0.229759412219E+04   -0.46170E-03   -0.10323E-03  8520   0.945E-02    0.397E-02
DAV:  18    -0.229759558494E+04   -0.14628E-02   -0.64722E-04  7605   0.125E-01    0.382E-02
DAV:  19    -0.229759729430E+04   -0.17094E-02   -0.20844E-03  9240   0.129E-01    0.358E-02
DAV:  20    -0.229759750473E+04   -0.21043E-03   -0.57697E-04  9120   0.577E-02    0.344E-02
DAV:  21    -0.229759786189E+04   -0.35715E-03   -0.16289E-04  7200   0.628E-02    0.304E-02
DAV:  22    -0.229759819604E+04   -0.33416E-03   -0.43598E-04  6090   0.902E-02    0.204E-02
DAV:  23    -0.229759824631E+04   -0.50268E-04   -0.26827E-04  7470   0.570E-02    0.130E-02
DAV:  24    -0.229759830021E+04   -0.53900E-04   -0.56168E-05  6900   0.451E-02    0.114E-02
DAV:  25    -0.229759840393E+04   -0.10371E-03   -0.62107E-05  5760   0.379E-02    0.926E-03
DAV:  26    -0.229759861260E+04   -0.20867E-03   -0.48088E-05  5940   0.238E-02    0.882E-03
DAV:  27    -0.229759879195E+04   -0.17935E-03   -0.43226E-05  5655   0.285E-02    0.100E-02
DAV:  28    -0.229759891944E+04   -0.12750E-03   -0.35320E-05  5775   0.287E-02    0.698E-03
DAV:  29    -0.229759897491E+04   -0.55466E-04   -0.11352E-05  5145   0.167E-02    0.804E-03
DAV:  30    -0.229759907059E+04   -0.95679E-04   -0.17611E-05  5415   0.174E-02    0.774E-03
DAV:  31    -0.229759909800E+04   -0.27411E-04   -0.86865E-06  5235   0.151E-02    0.573E-03
DAV:  32    -0.229759912876E+04   -0.30761E-04   -0.17286E-05  5505   0.111E-02    0.652E-03
DAV:  33    -0.229759916003E+04   -0.31265E-04   -0.62905E-06  5145   0.108E-02    0.422E-03
DAV:  34    -0.229759917462E+04   -0.14590E-04   -0.92536E-06  5190   0.858E-03
   1 F= -.22975992E+04 E0= -.22974121E+04  d E =-.374129E+00

  FREE ENERGIE OF THE ION-ELECTRON SYSTEM (eV)
  ---------------------------------------------------
  free  energy   TOTEN  =     -2297.59917462 eV

  energy  without entropy=    -2297.22504607  energy(sigma->0) =    -2297.41211034

 dipolmoment           0.000000      0.000000     -0.099469 electrons x Angstroem

 POSITION                                       TOTAL-FORCE (eV/Angst)
 -----------------------------------------------------------------------------------
     13.57249     11.24743      7.77323        -0.061308      0.053586     -0.253434
      6.44994     13.58142     10.33156         0.091496      0.015790     -0.024310
      4.22897      8.61611     11.18490        -0.005882      0.085553     -0.114667
     11.15883     12.08661     11.21305         0.100242      0.092313     -0.106820
      8.93787      8.93704     12.89033         0.025345     -0.067448      0.287561
     13.76547     11.30624     15.70672         0.016888     -0.112317     -0.112571
     11.31589      6.19614     16.27797         0.013782     -0.014658      0.100463
      6.68990      9.52749     16.32757        -0.113830      0.103478      0.285148
     12.51086      8.61724      7.92782         0.111223     -0.016501     -0.261782
      9.08457      8.47642      7.75039         0.097854     -0.031429     -0.281727
      2.11623      1.48302      8.00912        -0.018880      0.065429     -0.068813
      6.60704      2.49757      8.10313         0.129346      0.119913     -0.221469
     10.35493      2.75363      8.33182         0.257015      0.056804     -0.248366
     13.11010      4.88901      8.40792        -0.035939     -0.169244     -0.169796
      4.20333      9.49335      8.45006         0.129947     -0.055773      0.012881
      7.18523     11.42401      8.48933         0.045562      0.159099     -0.093464
     15.76743     12.84965      8.45747        -0.095715      0.018200     -0.153149
     10.76540     11.54378      8.38657        -0.053920      0.005989     -0.027994
      8.09226      5.40600      9.26488        -0.204470     -0.019560     -0.046614
      4.62474      6.07711      9.39160         0.005176     -0.126116     -0.187920
      8.37202      0.13516      9.66999         0.108058      0.062100      0.057307
      4.82278      0.48141     10.01003        -0.035240     -0.032674      0.047898
      7.01559      8.47995     10.40983         0.061594      0.114092      0.172417
     13.51942     10.57557     10.51624        -0.083936     -0.203073      0.395413
     10.56135      8.87996     10.59365        -0.220420      0.005743     -0.115760
     13.42668      7.19706     10.74844        -0.131083      0.179950      0.104068
      2.50769      3.01393     11.05033        -0.207553      0.011318      0.263433
     11.20571      1.15263     11.11210         0.035985     -0.171086      0.052929
     10.95704      4.51644     11.18454        -0.044727      0.174983      0.147402
      5.97219      3.48629     11.44063        -0.197779     -0.054963     -0.322886
      8.38752     11.40085     11.48749         0.025955     -0.168668      0.194539
      4.91957     11.44238     11.50145         0.046701     -0.011419     -0.070936
      8.10202      6.10005     12.77207        -0.097335     -0.016108      0.198227
      4.62697      6.27296     12.78492         0.113116      0.014019      0.108944
     13.62582     12.83039     13.06175        -0.109678     -0.176119      0.024844
      2.40600      0.22853     13.14858         0.297523     -0.206277      0.052290
      5.88106      0.35207     13.27025         0.203740      0.019009     -0.091830
      8.73607      2.58961     13.41666         0.025809      0.006769     -0.022056
     11.40486      7.05596     13.54793         0.053418      0.205067     -0.251641
     14.34674      9.14422     13.56507         0.000229      0.009083      0.022252
     11.29845     10.45647     13.56866         0.028366     -0.000290      0.088930
      6.16656      9.18207     13.58714        -0.181704     -0.155388     -0.187856
      3.76133      3.12698     14.23967         0.005433      0.099727     -0.100839
     11.88653      3.72044     14.45859        -0.106277     -0.109838     -0.064524
      8.31306     11.38324     14.94706        -0.068162     -0.019036      0.124344
      4.87354     11.90059     14.99526         0.098397      0.098665     -0.102436
      2.45319      6.15156     15.50589         0.204031      0.129364      0.111680
      9.09169      8.19561     15.67046         0.041364     -0.020386     -0.151199
      6.07291      6.60615     15.71412        -0.020352     -0.123432      0.082960
      8.99169      4.73257     15.89852         0.045411      0.064521      0.011598
      9.68851      0.64107     16.05711        -0.428428      0.069278      0.206289
     11.22924     12.46779     16.17338         0.075094      0.210759      0.175005
      6.54053      2.13207     16.17962         0.085510     -0.088285      0.090064
      1.77035      1.28280     16.27322        -0.157946      0.005663      0.058679
      3.98937      9.13702     16.48560        -0.053432     -0.254594      0.130074
     12.31645      8.84793     16.31073        -0.062887      0.074277      0.300789
      6.42237      7.58375      7.83658         0.028074      0.046964      0.174723
      4.09268      3.33343      8.85984         0.121420     -0.014544      0.024410
     10.79879      6.45955      9.05845         0.059407     -0.060858      0.038444
      8.62698      2.85712     10.56625        -0.174605     -0.143502     -0.153626
      1.97629      5.22070     12.79499        -0.043909     -0.001726     -0.078594
     11.40346      0.91386     13.94713         0.325495      0.061006      0.114345
      6.40602      4.14758     14.25830         0.026108      0.299224      0.020476
      4.32737      0.42930     15.58660        -0.124719     -0.092421     -0.193745
 -----------------------------------------------------------------------------------
    total drift:                                0.016696      0.025882      0.031034
```

The slab's point 2, which is its lowest:

```
       N       E                     dE             d eps       ncg     rms          rms(c)
DAV:   1    -0.226379355044E+04   -0.22638E+04   -0.16122E+03 14715   0.143E+02    0.165E+01
DAV:   2    -0.229380826326E+04   -0.30015E+02   -0.29517E+02 12135   0.338E+01    0.924E+00
DAV:   3    -0.229690051018E+04   -0.30922E+01   -0.32031E+01 12195   0.194E+01    0.483E+00
DAV:   4    -0.229754675732E+04   -0.64625E+00   -0.74895E+00 13530   0.982E+00    0.397E+00
DAV:   5    -0.229770655016E+04   -0.15979E+00   -0.21767E+00 12885   0.730E+00    0.352E+00
DAV:   6    -0.229773737808E+04   -0.30828E-01   -0.99977E-01 12375   0.684E+00    0.288E+00
DAV:   7    -0.229778173358E+04   -0.44355E-01   -0.10475E+00 14115   0.478E+00    0.161E+00
DAV:   8    -0.229781031529E+04   -0.28582E-01   -0.37489E-01 13245   0.197E+00    0.843E-01
DAV:   9    -0.229781742245E+04   -0.71072E-02   -0.13074E-01 13470   0.181E+00    0.517E-01
DAV:  10    -0.229782312975E+04   -0.57073E-02   -0.67948E-02 13635   0.917E-01    0.392E-01
DAV:  11    -0.229782548665E+04   -0.23569E-02   -0.23124E-02 12825   0.582E-01    0.261E-01
DAV:  12    -0.229782629785E+04   -0.81120E-03   -0.89476E-03 11985   0.370E-01    0.158E-01
DAV:  13    -0.229782678663E+04   -0.48878E-03   -0.52649E-03 11565   0.246E-01    0.866E-02
DAV:  14    -0.229782695942E+04   -0.17279E-03   -0.25080E-03 10365   0.202E-01    0.747E-02
DAV:  15    -0.229782710744E+04   -0.14803E-03   -0.18929E-03 12015   0.102E-01    0.672E-02
DAV:  16    -0.229782711710E+04   -0.96512E-05   -0.32902E-04 10020   0.488E-02    0.539E-02
DAV:  17    -0.229782706612E+04    0.50976E-04   -0.65988E-05  7020   0.101E-01    0.363E-02
DAV:  18    -0.229782704811E+04    0.18009E-04   -0.95094E-05  7965   0.110E-01
   1 F= -.22978270E+04 E0= -.22976463E+04  d E =-.361519E+00

  FREE ENERGIE OF THE ION-ELECTRON SYSTEM (eV)
  ---------------------------------------------------
  free  energy   TOTEN  =     -2297.82704811 eV

  energy  without entropy=    -2297.46552864  energy(sigma->0) =    -2297.64628837

 dipolmoment           0.000000      0.000000     -0.101488 electrons x Angstroem

 POSITION                                       TOTAL-FORCE (eV/Angst)
 -----------------------------------------------------------------------------------
     13.59554     11.24317      7.70298         0.002055      0.002429      0.032329
      6.44994     13.58142     10.33156         0.185385      0.061010     -0.130657
      4.22897      8.61611     11.18490        -0.029302      0.096080     -0.193437
     11.15883     12.08661     11.21305         0.153574      0.108703     -0.164419
      8.93787      8.93704     12.89033        -0.000153     -0.074954      0.233585
     13.71734     11.27509     15.66414         0.005806      0.035192      0.008848
     11.30030      6.19776     16.30340         0.019868     -0.014946     -0.010535
      6.64222      9.50539     16.39607        -0.003743      0.014985      0.019304
     12.59413      8.59757      7.86035        -0.000721     -0.008992      0.041427
      9.16557      8.42220      7.64150        -0.021291     -0.023113      0.032262
      2.15482      1.50632      7.98804        -0.010252     -0.042215      0.021247
      6.68858      2.51446      8.00881        -0.027173      0.010153      0.008909
     10.43482      2.77733      8.27585        -0.028425      0.024469      0.011285
     13.11001      4.85169      8.34769         0.019502     -0.039530      0.014694
      4.27608      9.51471      8.43990        -0.015270      0.028168      0.077392
      7.23632     11.47336      8.43735        -0.008134      0.033477      0.013143
     15.77794     12.87517      8.37547        -0.020287     -0.037427      0.013137
     10.79767     11.53047      8.36124         0.025073      0.000030      0.055389
      8.07123      5.38986      9.25294        -0.027583      0.029619      0.001918
      4.60714      6.06108      9.26675         0.050096      0.013559      0.143764
      8.41526      0.15228      9.66962        -0.008860     -0.020547     -0.041496
      4.85553      0.48527      9.99209        -0.059557      0.029383     -0.038735
      7.01559      8.47995     10.40983         0.200042      0.138963      0.166410
     13.51942     10.57557     10.51624        -0.039134     -0.178742      0.105153
     10.56135      8.87996     10.59365        -0.175789     -0.070196     -0.335283
     13.42668      7.19706     10.74844        -0.099681      0.067481     -0.071812
      2.50769      3.01393     11.05033        -0.140508      0.005291      0.042502
     11.20571      1.15263     11.11210         0.081531     -0.176667     -0.007437
     10.95704      4.51644     11.18454        -0.113587      0.193359     -0.001600
      5.97219      3.48629     11.44063        -0.139888     -0.046475     -0.423134
      8.38752     11.40085     11.48749         0.029025     -0.105460      0.225848
      4.91957     11.44238     11.50145         0.046953      0.058732     -0.166415
      8.10202      6.10005     12.77207        -0.069007     -0.101326      0.235289
      4.62697      6.27296     12.78492         0.115539      0.052620     -0.015174
     13.62582     12.83039     13.06175        -0.108116     -0.170859     -0.011619
      2.40600      0.22853     13.14858         0.229006     -0.228433      0.025163
      5.88106      0.35207     13.27025         0.205711      0.041093      0.002045
      8.73607      2.58961     13.41666        -0.111130      0.061094     -0.109268
     11.40486      7.05596     13.54793         0.091823      0.190139     -0.117121
     14.34674      9.14422     13.56507        -0.062458     -0.007081      0.094151
     11.29845     10.45647     13.56866         0.041893      0.053634      0.266440
      6.16656      9.18207     13.58714        -0.177355     -0.189491      0.043824
      3.74003      3.16511     14.21297        -0.018721     -0.053515     -0.020418
     11.84156      3.73055     14.41665         0.023501      0.018514      0.052739
      8.28475     11.33064     15.02125        -0.026443      0.041606     -0.023459
      4.85054     11.91309     14.99652        -0.037667     -0.017346     -0.024786
      2.46363      6.17688     15.54229        -0.052122     -0.013839     -0.019280
      9.06576      8.15875     15.63949        -0.069307     -0.026669      0.000391
      6.03982      6.56052     15.76578         0.008392      0.024213      0.000027
      8.98198      4.71107     15.93000        -0.001279      0.028046     -0.033238
      9.53920      0.67469     16.05306         0.044817     -0.040396      0.031469
     11.19019     12.49499     16.23484         0.026864      0.024613     -0.075427
      6.45520      2.11031     16.17954         0.044144      0.016340      0.004197
      1.66476      1.33024     16.26059         0.037342     -0.001727     -0.056019
      3.94720      9.08256     16.52942         0.007703     -0.040313      0.043869
     12.26119      8.86618     16.41313        -0.001590      0.005767     -0.052309
      6.48925      7.61886      7.87598        -0.003919      0.000703     -0.117237
      4.19181      3.28744      8.88635        -0.001774      0.002834      0.004260
     10.82888      6.43926      9.04090         0.030880      0.003628     -0.004071
      8.62698      2.85712     10.56625        -0.031909     -0.106999     -0.269511
      1.97629      5.22070     12.79499        -0.060780      0.050862      0.010132
     11.40346      0.91386     13.94713         0.059644      0.017715      0.351218
      6.40602      4.14758     14.25830        -0.033772      0.241838      0.054792
      4.20051      0.40272     15.51033         0.050516      0.010914      0.045346
 -----------------------------------------------------------------------------------
    total drift:                               -0.006797      0.034983      0.000439
```

For each point the relaxation's driver returned the following. Its force is the largest on a free atom, after the crystal's are taken off.

| Point | Energy (eV) | Work added back (eV) | Largest force (eV/Å) | Surface energy (J/m²) | Expected further fall (J/m²) | Electronic cycles |
| --- | --- | --- | --- | --- | --- | --- |
| 1 | −2297.4121 | 0.0031 | 0.468 | 1.4142 | 0.0130 | 34 |
| 2 | −2297.6463 | 0.0054 | 0.140 | 1.4025 | 0.0012 | 18 |

At the lowest point, γ = (E_slab + W − N e_crystal)/2A = (−2297.6463 + (0.0054) − 64 × (−36.33691))/(2 × 159.48) = 0.08754 eV/Å², or 1.403 J/m². PET-MAD gave 1.452. The largest force on a held atom is 0.45 eV/Å. The relaxation ends here, since a further step is expected to gain under 0.004 J/m².

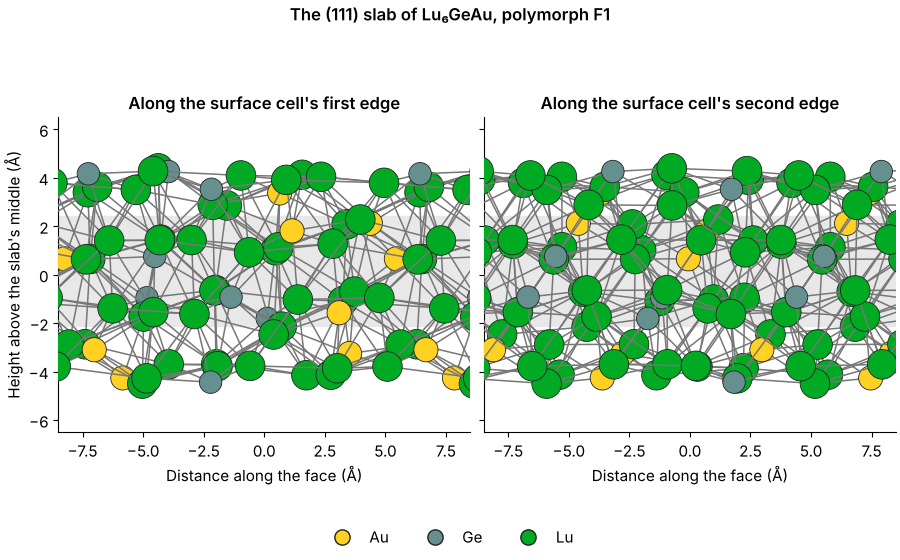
The (111) slab at its lowest point in DFT, seen edge on from two directions, with vacuum above and below. The grey band spans the atoms that were held where the crystal has them.

To test the thickness, the same cut is relaxed in PET-MAD with more repeats and a deeper skin of free atoms, in the cut's own symmetry. It returned:

| Atoms | Thickness (Å) | Energy (eV) | Crystal's energy per atom (eV) | γ (J/m²) |
| --- | --- | --- | --- | --- |
| 64 | 9.03 | −329.1141 | −5.594157 | 1.4523 |
| 96 | 14.19 | −508.3269 | −5.594157 | 1.4422 |
| 128 | 19.34 | −687.4227 | −5.594157 | 1.4381 |

Once relaxed it has Lu and Ge outermost on top and Lu, Ge and Au below. The atom that moved most is Lu 54, by 0.40 Å. The atoms are numbered in the order of VASP's output. In the table x and y lie in the face and z is the height above the slab's middle, all in Å. The move is from the atom's place in the crystal, and a positive outward move is away from the middle. Neighbours are counted out to the bonds' cutoffs.

| Atom | x | y | z | Move | Outward | Neighbours in the crystal, as cut and relaxed |
| --- | --- | --- | --- | --- | --- | --- |
| Ge 1 | 13.596 | 11.243 | −4.434 | 0.221 | +0.035 | 9, 6, 6 |
| Ge 2 | 6.450 | 13.581 | −1.805 | held |  | 9, 9, 9 |
| Ge 3 | 4.229 | 8.616 | −0.952 | held |  | 9, 9, 9 |
| Ge 4 | 11.159 | 12.087 | −0.924 | held |  | 9, 9, 9 |
| Ge 5 | 8.938 | 8.937 | 0.754 | held |  | 9, 9, 9 |
| Ge 6 | 13.717 | 11.275 | 3.527 | 0.193 | +0.181 | 9, 8, 8 |
| Ge 7 | 11.300 | 6.198 | 4.167 | 0.161 | −0.034 | 9, 6, 6 |
| Ge 8 | 6.642 | 9.505 | 4.259 | 0.256 | +0.031 | 9, 6, 6 |
| Lu 9 | 12.594 | 8.598 | −4.276 | 0.293 | −0.240 | 14, 9, 9 |
| Lu 10 | 9.166 | 8.422 | −4.495 | 0.212 | −0.009 | 14, 8, 8 |
| Lu 11 | 2.155 | 1.506 | −4.149 | 0.196 | −0.078 | 14, 9, 9 |
| Lu 12 | 6.689 | 2.514 | −4.128 | 0.168 | −0.012 | 14, 8, 8 |
| Lu 13 | 10.435 | 2.777 | −3.861 | 0.212 | −0.158 | 14, 9, 9 |
| Lu 14 | 13.110 | 4.852 | −3.789 | 0.131 | −0.083 | 14, 9, 9 |
| Lu 15 | 4.276 | 9.515 | −3.697 | 0.150 | −0.044 | 14, 11, 11 |
| Lu 16 | 7.236 | 11.473 | −3.699 | 0.099 | −0.024 | 14, 10, 10 |
| Lu 17 | 15.778 | 12.875 | −3.761 | 0.098 | +0.041 | 14, 10, 10 |
| Lu 18 | 10.798 | 11.530 | −3.776 | 0.203 | +0.074 | 14, 10, 10 |
| Lu 19 | 8.071 | 5.390 | −2.884 | 0.132 | −0.044 | 14, 12, 12 |
| Lu 20 | 4.607 | 6.061 | −2.870 | 0.135 | +0.040 | 15, 12, 12 |
| Lu 21 | 8.415 | 0.152 | −2.467 | 0.106 | +0.074 | 15, 14, 14 |
| Lu 22 | 4.856 | 0.485 | −2.145 | 0.120 | −0.068 | 14, 13, 13 |
| Lu 23 | 7.016 | 8.480 | −1.727 | held |  | 14, 14, 14 |
| Lu 24 | 13.519 | 10.576 | −1.621 | held |  | 14, 14, 14 |
| Lu 25 | 10.561 | 8.880 | −1.543 | held |  | 15, 15, 15 |
| Lu 26 | 13.427 | 7.197 | −1.388 | held |  | 14, 14, 14 |
| Lu 27 | 2.508 | 3.014 | −1.086 | held |  | 15, 15, 15 |
| Lu 28 | 11.206 | 1.153 | −1.025 | held |  | 14, 14, 14 |
| Lu 29 | 10.957 | 4.516 | −0.952 | held |  | 14, 14, 14 |
| Lu 30 | 5.972 | 3.486 | −0.696 | held |  | 14, 14, 14 |
| Lu 31 | 8.388 | 11.401 | −0.649 | held |  | 14, 14, 14 |
| Lu 32 | 4.920 | 11.442 | −0.635 | held |  | 14, 14, 14 |
| Lu 33 | 8.102 | 6.100 | 0.635 | held |  | 14, 14, 14 |
| Lu 34 | 4.627 | 6.273 | 0.648 | held |  | 14, 14, 14 |
| Lu 35 | 13.626 | 12.830 | 0.925 | held |  | 14, 14, 14 |
| Lu 36 | 2.406 | 0.229 | 1.012 | held |  | 14, 14, 14 |
| Lu 37 | 5.881 | 0.352 | 1.133 | held |  | 14, 14, 14 |
| Lu 38 | 8.736 | 2.590 | 1.280 | held |  | 14, 14, 14 |
| Lu 39 | 11.405 | 7.056 | 1.411 | held |  | 14, 14, 14 |
| Lu 40 | 14.347 | 9.144 | 1.428 | held |  | 14, 14, 14 |
| Lu 41 | 11.298 | 10.456 | 1.432 | held |  | 14, 14, 14 |
| Lu 42 | 6.167 | 9.182 | 1.450 | held |  | 14, 14, 14 |
| Lu 43 | 3.740 | 3.165 | 2.076 | 0.173 | −0.148 | 14, 13, 13 |
| Lu 44 | 11.842 | 3.731 | 2.280 | 0.114 | −0.042 | 15, 14, 14 |
| Lu 45 | 8.285 | 11.331 | 2.884 | 0.230 | +0.126 | 15, 12, 12 |
| Lu 46 | 4.851 | 11.913 | 2.860 | 0.097 | −0.079 | 14, 12, 12 |
| Lu 47 | 2.464 | 6.177 | 3.406 | 0.117 | −0.020 | 14, 10, 10 |
| Lu 48 | 9.066 | 8.159 | 3.503 | 0.085 | −0.029 | 14, 11, 11 |
| Lu 49 | 6.040 | 6.561 | 3.629 | 0.084 | +0.020 | 15, 11, 11 |
| Lu 50 | 8.982 | 4.711 | 3.793 | 0.151 | +0.029 | 14, 10, 10 |
| Lu 51 | 9.539 | 0.675 | 3.916 | 0.230 | −0.149 | 15, 10, 10 |
| Lu 52 | 11.190 | 12.495 | 4.098 | 0.035 | −0.029 | 14, 9, 9 |
| Lu 53 | 6.455 | 2.110 | 4.043 | 0.181 | −0.157 | 14, 9, 9 |
| Lu 54 | 1.665 | 1.330 | 4.124 | 0.402 | −0.332 | 14, 8, 8 |
| Lu 55 | 3.947 | 9.083 | 4.393 | 0.112 | −0.110 | 14, 8, 8 |
| Lu 56 | 12.261 | 8.866 | 4.276 | 0.365 | −0.240 | 14, 9, 9 |
| Au 57 | 6.489 | 7.619 | −4.261 | 0.251 | −0.233 | 8, 5, 5 |
| Au 58 | 4.192 | 3.287 | −3.250 | 0.098 | −0.091 | 8, 7, 7 |
| Au 59 | 10.829 | 6.439 | −3.096 | 0.082 | +0.065 | 8, 7, 7 |
| Au 60 | 8.627 | 2.857 | −1.571 | held |  | 8, 8, 8 |
| Au 61 | 1.976 | 5.221 | 0.658 | held |  | 8, 8, 8 |
| Au 62 | 11.403 | 0.914 | 1.810 | held |  | 8, 8, 8 |
| Au 63 | 6.406 | 4.148 | 2.122 | held |  | 8, 8, 8 |
| Au 64 | 4.201 | 0.403 | 3.374 | 0.239 | −0.208 | 8, 7, 7 |

These are the cut slab's bonds that have an atom within 2 Å of the outermost ones, with the same pairs of atoms after relaxing.

| Bond | Count | Mean and range as cut (Å) | Relaxed (Å) |
| --- | --- | --- | --- |
| Au–Lu | 36 | 2.976 (2.83 to 3.19) | 2.940 (2.73 to 3.23) |
| Ge–Lu | 34 | 3.004 (2.81 to 3.32) | 2.981 (2.73 to 3.34) |
| Lu–Lu | 136 | 3.592 (3.32 to 4.42) | 3.570 (3.22 to 4.49) |

The surface stress f is the face's pull on the crystal along it. VASP printed these stresses for the slab's lowest point and then for the crystal, where a negative one is tension. x and y are those of the coordinates above, in which the surface cell's edges are (11.648, 0.000) and (4.442, 13.692) Å.

```
  Direction    XX          YY          ZZ          XY          YZ          ZX
  in kB      -5.41299    -8.92578    -0.17609     2.69941     0.19486     0.26163

  Direction    XX          YY          ZZ          XY          YZ          ZX
  in kB      -3.69758    -2.97118    -3.47194     0.08101     0.28615    -0.17854
```

With the slab's cell of 3871.2 Å³, and the 1643.3 Å³ that its atoms fill in the crystal, f = −0.01 (σ_slab V_slab − σ_crystal V_crystal)/2A in N/m. So f_xx = −0.01 × (−5.413 × 3871.2 − (−3.698) × 1643.3)/(2 × 159.48) = 0.47 N/m, and likewise f_yy = 0.93 and f_xy = −0.32. Its principal values are 0.30 and 1.10 N/m. A positive value means that the face would shrink, and each is the mean of the slab's two sides.

At point 1, one step from the lowest, the slab's stress was:

```
  Direction    XX          YY          ZZ          XY          YZ          ZX
  in kB      -2.93872    -7.37039     3.77729     2.32645     0.01513    -1.09584
```

That step changes a principal value by at most 0.25 N/m.

The error bar of this face's principal stresses, in N/m, is 0.247 for the last step. It leaves out the mesh, the thickness and the held atoms.

By Tersoff and Hamann's rule, an STM's current follows the density of the states between the Fermi level and the bias, at the tip. The tip is set to follow the density that those states have on average 2.5 Å above the outermost atom, or 8 times their largest near 5 Å if that is more. From VASP's partial densities the program returned:

| States | Window on the slab's zero (eV) | Levels in it | Density followed (e/Å³) | Lowest and highest tip (Å) | Corrugation (Å) |
| --- | --- | --- | --- | --- | --- |
| filled | −1.08 to −0.58 | 81 | 6.94e−04 | 1.52 and 3.33 | 1.81 |
| empty | −0.58 to −0.08 | 85 | 1.40e−03 | 0.97 and 3.22 | 2.25 |

The tip is kept between −2.0 and 5 Å. An image that rests on few levels depends on the k-mesh.

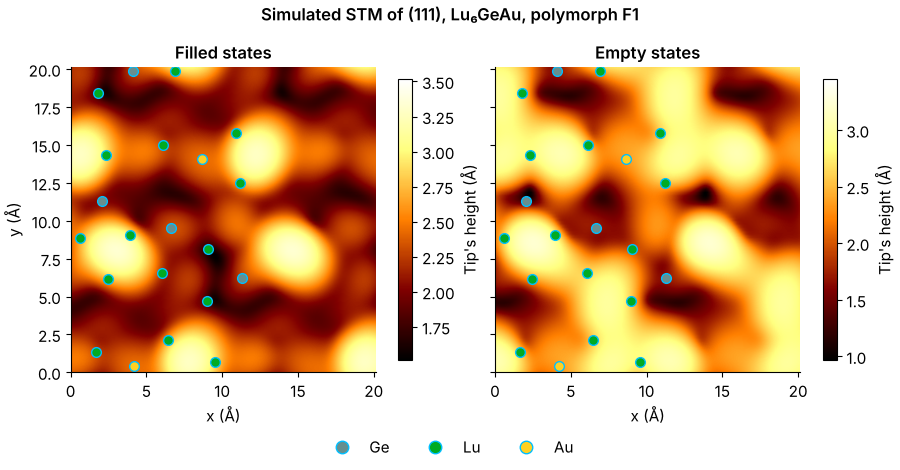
The (111) slab's upper side in a simulated constant-current STM, from its filled and empty states within 0.5 eV of the Fermi level. Heights are from the outermost atom, and the atoms within 1.2 Å of that are marked up to x = 12 Å.

#### The (120) face

The slab has 64 atoms in 2 repeats of the crystal, and as cut is 9.3 Å thick between its outermost atoms, with 15.2 Å of vacuum. Its surface cell is 7.193 by 22.163 Å at 90.0°, with an area of 159.42 Å², and its k-mesh is 5×2×1. The cut breaks 52 Lu–Lu bonds, 8 Ge–Lu bonds and 8 Au–Lu bonds in each surface cell. For speed the projectors are applied in real space, here and in the crystal's run. A symmetry turns one side into the other, so the slab has no dipole. The 32 atoms nearest the middle are held.

The crystal itself is calculated first, in a cell with the same surface vectors and a 5×2×7 mesh, so that errors of the mesh cancel. VASP printed:

```
  FREE ENERGIE OF THE ION-ELECTRON SYSTEM (eV)
  ---------------------------------------------------
  free  energy   TOTEN  =     -1162.85172437 eV

  energy  without entropy=    -1162.70543460  energy(sigma->0) =    -1162.77857948

 POSITION                                       TOTAL-FORCE (eV/Angst)
 -----------------------------------------------------------------------------------
      2.58303     10.18927      4.30038        -0.013007     -0.000467      0.000687
      4.38889     15.76100      4.25494         0.004562     -0.001213      0.001783
      6.17956     12.53455      0.85366        -0.013007      0.000467     -0.000687
      0.79236      6.96282      0.89910         0.004562      0.001213     -0.001783
      4.24484      3.28328      1.38243        -0.026648     -0.002076      0.012835
      3.94785     18.87860      4.63304         0.013806      0.003938      0.013481
      0.64830     14.85998      0.65483        -0.026648      0.011177     -0.006643
      0.35132      8.45888      3.66031         0.013806      0.013985     -0.001286
      1.46471     11.71071      2.06441         0.002466     -0.016145      0.023728
      5.35642      6.39970      1.72670        -0.013506      0.010597     -0.015573
      5.06124     11.01311      3.08963         0.002466      0.016145     -0.023728
      1.75988     16.32412      3.42735        -0.013506     -0.010597      0.015573
      3.35699     19.87471      1.33244         0.002148      0.014478      0.014174
      2.92318     13.29506      4.58964         0.013813      0.010652      0.002680
      2.92318      8.78020      1.51756         0.013813     -0.006403     -0.008924
      3.35699     24.54414      4.50969         0.002148     -0.018498     -0.008265
      6.95352     20.34291      0.64435         0.002148      0.018498      0.008265
      6.51971     13.94362      3.63649         0.013813      0.006403      0.008924
      6.51971      9.42876      0.56441         0.013813     -0.010652     -0.002680
      6.95352     25.01234      3.82161         0.002148     -0.014478     -0.014174
      4.24484      7.86384      4.49922        -0.026648     -0.011177      0.006643
      3.94785     14.26494      1.49374         0.013806     -0.013985      0.001286
      0.64830     19.44054      3.77161        -0.026648      0.002076     -0.012835
      0.35132      3.84521      0.52100         0.013806     -0.003938     -0.013481
      5.74242     17.24183      2.07865         0.001723     -0.001165      0.001712
      5.37039     21.87671      3.41003         0.024747     -0.008079      0.011873
      2.14589      5.48199      3.07540         0.001723      0.001165     -0.001712
      1.77386     23.01033      1.74402         0.024747      0.008079     -0.011873
      4.89232     26.99049      4.03761        -0.003312     -0.009033      0.013276
      2.63440     21.47428      4.00147        -0.009911     -0.005679      0.008346
      1.29579     17.89655      1.11644        -0.003312      0.009033     -0.013276
      6.23093     23.41277      1.15258        -0.009911      0.005679     -0.008346
 -----------------------------------------------------------------------------------
    total drift:                                0.004721     -0.003872     -0.002682
```

Its 32 atoms have −1162.7786 eV, or −36.33683 eV each, and its largest force is 0.030 eV/Å. Those leftover forces are taken off the slab's, and the work that they do is added back to its energy, so that only the face moves the atoms.

The slab's point 1:

```
       N       E                     dE             d eps       ncg     rms          rms(c)
DAV:   1    -0.230734636504E+04   -0.23073E+04   -0.42090E+01 14370   0.733E+01    0.131E+01
DAV:   2    -0.230203425264E+04    0.53121E+01   -0.62182E+01 15060   0.535E+01    0.109E+01
DAV:   3    -0.229570825452E+04    0.63260E+01   -0.15599E+01 13950   0.243E+01    0.690E+00
DAV:   4    -0.229610180221E+04   -0.39355E+00   -0.28220E+00 13710   0.729E+00    0.676E+00
DAV:   5    -0.229616047621E+04   -0.58674E-01   -0.11354E+00 13920   0.447E+00    0.621E+00
DAV:   6    -0.229614342841E+04    0.17048E-01   -0.48358E-01 13005   0.751E+00    0.381E+00
DAV:   7    -0.229626548719E+04   -0.12206E+00   -0.80939E-01 13275   0.499E+00    0.150E+00
DAV:   8    -0.229624192280E+04    0.23564E-01   -0.38499E-01 11790   0.510E+00    0.108E+00
DAV:   9    -0.229622889499E+04    0.13028E-01   -0.14285E-01 13350   0.285E+00    0.595E-01
DAV:  10    -0.229624157553E+04   -0.12681E-01   -0.11664E-01 12570   0.155E+00    0.414E-01
DAV:  11    -0.229624929853E+04   -0.77230E-02   -0.67703E-02 14340   0.123E+00    0.251E-01
DAV:  12    -0.229625879619E+04   -0.94977E-02   -0.68800E-02 14805   0.599E-01    0.269E-01
DAV:  13    -0.229626237330E+04   -0.35771E-02   -0.21756E-02 16380   0.289E-01    0.236E-01
DAV:  14    -0.229626582761E+04   -0.34543E-02   -0.18409E-03 13605   0.306E-01    0.181E-01
DAV:  15    -0.229627494559E+04   -0.91180E-02   -0.42449E-03 12555   0.101E+00    0.760E-02
DAV:  16    -0.229627561563E+04   -0.67004E-03   -0.29169E-03 13110   0.175E-01    0.637E-02
DAV:  17    -0.229627715208E+04   -0.15365E-02   -0.12514E-03 10380   0.105E-01    0.605E-02
DAV:  18    -0.229627902919E+04   -0.18771E-02   -0.57618E-04  9855   0.129E-01    0.466E-02
DAV:  19    -0.229628309810E+04   -0.40689E-02   -0.23157E-03 10125   0.243E-01    0.472E-02
DAV:  20    -0.229628443765E+04   -0.13396E-02   -0.15642E-03 11805   0.146E-01    0.483E-02
DAV:  21    -0.229628501991E+04   -0.58225E-03   -0.42463E-04 10815   0.716E-02    0.386E-02
DAV:  22    -0.229628612936E+04   -0.11095E-02   -0.73170E-04  9240   0.880E-02    0.346E-02
DAV:  23    -0.229628647366E+04   -0.34430E-03   -0.90660E-04 10710   0.761E-02    0.293E-02
DAV:  24    -0.229628663486E+04   -0.16120E-03   -0.15780E-04  9180   0.108E-01    0.222E-02
DAV:  25    -0.229628682241E+04   -0.18754E-03   -0.18874E-04  7110   0.985E-02    0.156E-02
DAV:  26    -0.229628699875E+04   -0.17634E-03   -0.11833E-04  7320   0.649E-02    0.160E-02
DAV:  27    -0.229628717725E+04   -0.17850E-03   -0.76414E-05  8280   0.615E-02    0.160E-02
DAV:  28    -0.229628736065E+04   -0.18340E-03   -0.49435E-05  6645   0.587E-02    0.125E-02
DAV:  29    -0.229628754104E+04   -0.18039E-03   -0.88931E-05  8430   0.244E-02    0.104E-02
DAV:  30    -0.229628755891E+04   -0.17871E-04   -0.22308E-05  6615   0.235E-02
   1 F= -.22962876E+04 E0= -.22961150E+04  d E =-.345026E+00

  FREE ENERGIE OF THE ION-ELECTRON SYSTEM (eV)
  ---------------------------------------------------
  free  energy   TOTEN  =     -2296.28755891 eV

  energy  without entropy=    -2295.94253266  energy(sigma->0) =    -2296.11504578

 POSITION                                       TOTAL-FORCE (eV/Angst)
 -----------------------------------------------------------------------------------
      4.35554     15.76874      8.87685         0.136811     -0.052126     -0.115927
      2.60322     10.21528      8.87132        -0.100441     -0.102014     -0.066158
      6.17956     20.10915     10.55231        -0.003641     -0.163233     -0.021282
      0.79236     14.53743     10.59775         0.119001     -0.033501     -0.238802
      4.38889      1.17238     13.95359         0.119338      0.033763      0.238628
      2.58303     17.76388     13.99903        -0.002865      0.162598      0.021319
      6.19975      5.49453     15.68002        -0.099708      0.101623      0.066274
      0.75901     22.10429     15.67450         0.137079      0.053562      0.115908
      2.15003      5.31199      7.92281        -0.141152      0.055689     -0.236492
      5.14339     10.79060      7.89183         0.069871      0.014846     -0.347477
      5.40932     21.79292      8.18187         0.088607      0.038370     -0.278825
      1.74191     16.20541      8.12425         0.042186      0.049244     -0.144682
      6.38677     13.96010      8.26683         0.078160     -0.034191     -0.053272
      0.50223      8.41346      8.37547        -0.084468      0.046687     -0.146836
      0.70336     19.50219      8.35585        -0.155944      0.111921     -0.207555
      6.89729      2.88413      8.49141         0.079863     -0.015601     -0.235675
      4.26420      7.83665      8.98924         0.027274     -0.047437     -0.268291
      3.35435      2.34216      9.06897         0.086607     -0.108741     -0.191521
      2.93785     13.24459      9.09293        -0.087469      0.115856     -0.328635
      3.91427     18.83006      9.26113        -0.016629      0.110621     -0.224395
      0.35132     11.41982     10.21965        -0.003339     -0.029093      0.421294
      6.51971     17.00337     10.26306         0.057777      0.116925      0.203613
      6.95352      5.75429     10.34300         0.079956      0.009955      0.241742
      0.64830      0.27136     10.35347        -0.127347      0.118019      0.260353
      3.35699      5.28609     11.03109         0.055079      0.074439      0.446226
      4.24484     10.85788     11.08108        -0.001558      0.201445      0.342805
      3.94785     21.83955     11.19238        -0.041709     -0.028436      0.444891
      2.92318     16.35481     11.21620         0.015052      0.029848      0.424072
      5.35642     13.97430     11.42535        -0.141789     -0.026521      0.269370
      1.77386      8.42171     11.44266         0.220380     -0.099202      0.350368
      1.46471     19.28532     11.76306        -0.070670     -0.000187      0.168586
      5.74242      2.65321     11.77729        -0.021350     -0.010272      0.216617
      2.14589     13.05660     12.77405        -0.022534      0.008756     -0.216076
      5.06124     18.58772     12.78828        -0.071262      0.000829     -0.169612
      5.37039      7.28809     13.10868         0.220631      0.098669     -0.347957
      1.75988      1.73550     13.12600        -0.141987      0.027487     -0.270645
      6.51971     21.51822     13.33514         0.015837     -0.032187     -0.424198
      0.35132     16.03348     13.35896        -0.041308      0.030247     -0.445439
      0.64830      4.85192     13.47026        -0.001742     -0.199943     -0.342669
      6.95352     10.42372     13.52025         0.054805     -0.075368     -0.446321
      4.24484     15.43844     14.19787        -0.128429     -0.114628     -0.259705
      3.35699      9.95552     14.20834         0.081222     -0.012374     -0.242652
      2.92318     20.86967     14.28828         0.058312     -0.117546     -0.204206
      3.94785      4.28999     14.33169        -0.001576      0.026597     -0.420730
      0.31773     19.04298     15.29021        -0.016211     -0.108641      0.223897
      6.53438      2.46521     15.45841        -0.087641     -0.116840      0.329444
      6.95088     13.36764     15.48237         0.087113      0.111250      0.192444
      0.66767      7.87315     15.56210         0.026463      0.047082      0.267323
      3.30075     12.82568     16.05993         0.080489      0.018875      0.236993
      4.29989     18.37084     16.19550        -0.156952     -0.113736      0.207311
      4.09877      7.29634     16.17588        -0.083567     -0.047766      0.146282
      2.79023      1.74971     16.28451         0.078164      0.036970      0.052684
      5.33844     21.66762     16.42709         0.042454     -0.051020      0.144624
      1.81279     16.08011     16.36947         0.089831     -0.037204      0.277987
      1.54685      4.91921     16.65952         0.070551     -0.016533      0.347318
      5.74656     10.39782     16.62853        -0.142498     -0.056497      0.236985
      2.69418     21.52032      8.70540         0.015979     -0.031603     -0.073130
      4.84617      4.89514      8.67823        -0.023201     -0.011495     -0.033538
      1.29579      3.30793     10.81509        -0.101578      0.004009     -0.202586
      6.23093      8.82415     10.85123        -0.049862     -0.038433     -0.166457
      2.63440      6.88566     13.70011        -0.050400      0.037466      0.165280
      4.89232     12.40187     13.73626        -0.106376     -0.003008      0.199433
      1.24964     10.81466     15.87311        -0.023452      0.012977      0.037083
      6.29072     16.35272     15.84594         0.015764      0.028750      0.074592
 -----------------------------------------------------------------------------------
    total drift:                                0.000043     -0.000592      0.002646
```

The slab's point 2, which is its lowest:

```
       N       E                     dE             d eps       ncg     rms          rms(c)
DAV:   1    -0.226942909427E+04   -0.22694E+04   -0.14008E+03 14535   0.111E+02    0.135E+01
DAV:   2    -0.229385444438E+04   -0.24425E+02   -0.22611E+02 15195   0.331E+01    0.677E+00
DAV:   3    -0.229610400940E+04   -0.22496E+01   -0.24054E+01 14640   0.159E+01    0.522E+00
DAV:   4    -0.229657477360E+04   -0.47076E+00   -0.56331E+00 15660   0.642E+00    0.417E+00
DAV:   5    -0.229655005136E+04    0.24722E-01   -0.87142E-01 14295   0.579E+00    0.250E+00
DAV:   6    -0.229660718402E+04   -0.57133E-01   -0.92883E-01 18240   0.200E+00    0.100E+00
DAV:   7    -0.229662327354E+04   -0.16090E-01   -0.22098E-01 13995   0.171E+00    0.680E-01
DAV:   8    -0.229662578149E+04   -0.25079E-02   -0.47657E-02 15885   0.102E+00    0.556E-01
DAV:   9    -0.229662744057E+04   -0.16591E-02   -0.21651E-02 15960   0.650E-01    0.401E-01
DAV:  10    -0.229662921599E+04   -0.17754E-02   -0.10467E-02 15615   0.552E-01    0.229E-01
DAV:  11    -0.229663049496E+04   -0.12790E-02   -0.82941E-03 16035   0.359E-01    0.128E-01
DAV:  12    -0.229663070071E+04   -0.20575E-03   -0.34543E-03 14760   0.187E-01    0.845E-02
DAV:  13    -0.229663071026E+04   -0.95503E-05   -0.11666E-03 11610   0.155E-01    0.582E-02
DAV:  14    -0.229663073038E+04   -0.20115E-04   -0.76066E-04 10890   0.102E-01    0.441E-02
DAV:  15    -0.229663074398E+04   -0.13605E-04   -0.31116E-04 10845   0.779E-02    0.303E-02
DAV:  16    -0.229663076037E+04   -0.16387E-04   -0.20512E-04 11370   0.507E-02    0.183E-02
DAV:  17    -0.229663076119E+04   -0.81898E-06   -0.77435E-05  9000   0.413E-02
   1 F= -.22966308E+04 E0= -.22964682E+04  d E =-.325166E+00

  FREE ENERGIE OF THE ION-ELECTRON SYSTEM (eV)
  ---------------------------------------------------
  free  energy   TOTEN  =     -2296.63076119 eV

  energy  without entropy=    -2296.30559514  energy(sigma->0) =    -2296.46817817

 POSITION                                       TOTAL-FORCE (eV/Angst)
 -----------------------------------------------------------------------------------
      4.37873     15.77982      8.82534         0.011718      0.010072      0.024598
      2.60608     10.21566      8.81556         0.001088      0.016220      0.046810
      6.17956     20.10915     10.55231        -0.018451     -0.145948     -0.172346
      0.79236     14.53743     10.59775         0.197390     -0.091377     -0.347513
      4.38889      1.17238     13.95359         0.197821      0.091321      0.347262
      2.58303     17.76388     13.99903        -0.018095      0.145075      0.172203
      6.20262      5.49415     15.73578         0.000010     -0.017037     -0.045581
      0.78220     22.09322     15.72600         0.011401     -0.010417     -0.023656
      2.11998      5.33917      7.82958         0.015318      0.013527      0.017811
      5.13589     10.81161      7.75669        -0.003795      0.011503      0.027069
      5.40288     21.84582      8.05040         0.022234      0.003530      0.086618
      1.77121     16.27128      8.04609         0.008325      0.015492      0.024457
      6.42623     13.96395      8.24103         0.039414     -0.008985      0.036684
      0.47184      8.43944      8.32823         0.014223      0.048595      0.015304
      0.64675     19.56453      8.28244        -0.072605      0.046915      0.024177
      6.92626      2.90695      8.42183        -0.006858     -0.045269      0.012659
      4.27946      7.83885      8.86420        -0.021763     -0.047819      0.039252
      3.36480      2.34624      8.98510        -0.015586     -0.003015      0.001335
      2.90682     13.27572      8.95541        -0.031534      0.013549     -0.050952
      3.91578     18.87583      9.15647         0.038010      0.012917     -0.008525
      0.35132     11.41982     10.21965         0.056363     -0.048833      0.254866
      6.51971     17.00337     10.26306         0.071450      0.178834      0.105585
      6.95352      5.75429     10.34300         0.009016      0.010377      0.061887
      0.64830      0.27136     10.35347        -0.165166      0.144826      0.076170
      3.35699      5.28609     11.03109         0.031948      0.094536      0.147518
      4.24484     10.85788     11.08108        -0.037474      0.168308     -0.055295
      3.94785     21.83955     11.19238         0.029968     -0.034300      0.189610
      2.92318     16.35481     11.21620         0.068329      0.038748      0.125800
      5.35642     13.97430     11.42535        -0.199322     -0.045900      0.117313
      1.77386      8.42171     11.44266         0.242971     -0.106231      0.184038
      1.46471     19.28532     11.76306        -0.075642     -0.060296      0.041300
      5.74242      2.65321     11.77729        -0.002564     -0.032243      0.089093
      2.14589     13.05660     12.77405        -0.002422      0.030257     -0.088286
      5.06124     18.58772     12.78828        -0.076293      0.060979     -0.041859
      5.37039      7.28809     13.10868         0.242460      0.105759     -0.183330
      1.75988      1.73550     13.12600        -0.198418      0.045962     -0.117022
      6.51971     21.51822     13.33514         0.068662     -0.040604     -0.125808
      0.35132     16.03348     13.35896         0.030193      0.036491     -0.190091
      0.64830      4.85192     13.47026        -0.037851     -0.166593      0.055716
      6.95352     10.42372     13.52025         0.031928     -0.094166     -0.147281
      4.24484     15.43844     14.19787        -0.164934     -0.142543     -0.075432
      3.35699      9.95552     14.20834         0.009588     -0.011918     -0.061513
      2.92318     20.86967     14.28828         0.071598     -0.179180     -0.105596
      3.94785      4.28999     14.33169         0.056541      0.047006     -0.254834
      0.31925     18.99721     15.39487         0.037598     -0.012662      0.008290
      6.50335      2.43408     15.59593        -0.031468     -0.011632      0.050343
      6.96133     13.36357     15.56624        -0.015420      0.002494     -0.001775
      0.68293      7.87096     15.68714        -0.021087      0.047106     -0.039212
      3.32972     12.80286     16.12951        -0.006979      0.042669     -0.012481
      4.24329     18.30851     16.26890        -0.072442     -0.046900     -0.024011
      4.06838      7.27037     16.22312         0.013733     -0.047504     -0.015108
      2.82970      1.74586     16.31031         0.039685      0.010788     -0.037190
      5.36775     21.60176     16.50525         0.008616     -0.014378     -0.024130
      1.80635     16.02721     16.50094         0.022984     -0.002756     -0.087030
      1.53936      4.89820     16.79465        -0.003753     -0.010663     -0.028787
      5.71652     10.37063     16.72176         0.015365     -0.012956     -0.018397
      2.69980     21.53516      8.66520        -0.008569      0.017995     -0.008827
      4.83056      4.90425      8.64135        -0.009518      0.009327      0.007081
      1.29579      3.30793     10.81509        -0.050871     -0.051666     -0.274179
      6.23093      8.82415     10.85123        -0.138427     -0.099544     -0.268629
      2.63440      6.88566     13.70011        -0.139442      0.097680      0.268792
      4.89232     12.40187     13.73626        -0.053120      0.052151      0.272134
      1.23403     10.80555     15.91000        -0.008472     -0.009932     -0.006584
      6.29634     16.33787     15.88614        -0.007607     -0.017739      0.009483
 -----------------------------------------------------------------------------------
    total drift:                               -0.058051      0.005025     -0.002774
```

For each point the relaxation's driver returned the following. Its force is the largest on a free atom, after the crystal's are taken off.

| Point | Energy (eV) | Work added back (eV) | Largest force (eV/Å) | Surface energy (J/m²) | Expected further fall (J/m²) | Electronic cycles |
| --- | --- | --- | --- | --- | --- | --- |
| 1 | −2296.1150 | −0.0070 | 0.363 | 1.4791 | 0.0166 | 30 |
| 2 | −2296.4682 | −0.0093 | 0.077 | 1.4612 | 0.0006 | 17 |

At the lowest point, γ = (E_slab + W − N e_crystal)/2A = (−2296.4682 + (−0.0093) − 64 × (−36.33683))/(2 × 159.42) = 0.09120 eV/Å², or 1.461 J/m². PET-MAD gave 1.487. The largest force on a held atom is 0.41 eV/Å. The relaxation ends here, since a further step is expected to gain under 0.004 J/m².

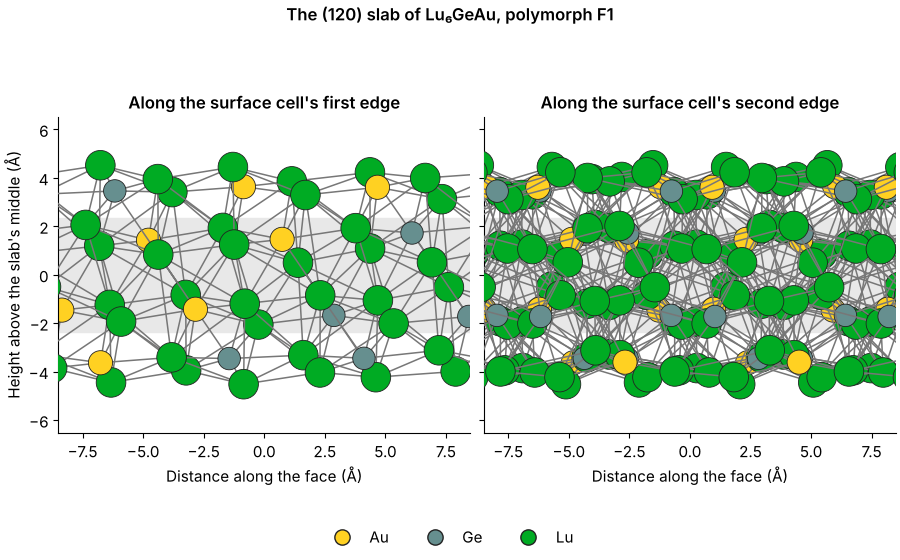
The (120) slab at its lowest point in DFT, seen edge on from two directions, with vacuum above and below. The grey band spans the atoms that were held where the crystal has them.

To test the thickness, the same cut is relaxed in PET-MAD with more repeats and a deeper skin of free atoms, in the cut's own symmetry. It returned:

| Atoms | Thickness (Å) | Energy (eV) | Crystal's energy per atom (eV) | γ (J/m²) |
| --- | --- | --- | --- | --- |
| 64 | 9.31 | −328.4218 | −5.593999 | 1.4871 |
| 96 | 14.47 | −507.5105 | −5.593999 | 1.4830 |
| 128 | 19.62 | −686.6865 | −5.593999 | 1.4746 |

The last repeat changes γ about as much as the one before, or more, so this test hasn't settled. The freed atoms may be relaxing as they would in the crystal, and not because of the face.

Once relaxed it has Lu outermost. The atom that moved most is Lu 9, by 0.25 Å. The atoms are numbered in the order of VASP's output. In the table x and y lie in the face and z is the height above the slab's middle, all in Å. The move is from the atom's place in the crystal, and a positive outward move is away from the middle. Neighbours are counted out to the bonds' cutoffs.

| Atom | x | y | z | Move | Outward | Neighbours in the crystal, as cut and relaxed |
| --- | --- | --- | --- | --- | --- | --- |
| Ge 1 | 4.379 | 15.780 | −3.450 | 0.034 | −0.026 | 9, 7, 7 |
| Ge 2 | 2.606 | 10.216 | −3.460 | 0.046 | +0.029 | 9, 7, 7 |
| Ge 3 | 6.180 | 20.109 | −1.723 | held |  | 9, 9, 9 |
| Ge 4 | 0.792 | 14.537 | −1.678 | held |  | 9, 9, 9 |
| Ge 5 | 4.389 | 1.172 | 1.678 | held |  | 9, 9, 9 |
| Ge 6 | 2.583 | 17.764 | 1.723 | held |  | 9, 9, 9 |
| Ge 7 | 6.203 | 5.494 | 3.460 | 0.046 | +0.029 | 9, 7, 7 |
| Ge 8 | 0.782 | 22.093 | 3.450 | 0.034 | −0.026 | 9, 7, 7 |
| Lu 9 | 2.120 | 5.339 | −4.446 | 0.255 | −0.210 | 14, 7, 7 |
| Lu 10 | 5.136 | 10.812 | −4.519 | 0.247 | −0.122 | 14, 7, 7 |
| Lu 11 | 5.403 | 21.846 | −4.225 | 0.106 | −0.096 | 15, 8, 8 |
| Lu 12 | 1.771 | 16.271 | −4.230 | 0.092 | −0.074 | 15, 8, 8 |
| Lu 13 | 6.426 | 13.964 | −4.035 | 0.113 | −0.060 | 14, 9, 9 |
| Lu 14 | 0.472 | 8.439 | −3.947 | 0.174 | −0.123 | 14, 9, 9 |
| Lu 15 | 0.647 | 19.565 | −3.993 | 0.129 | +0.034 | 14, 9, 9 |
| Lu 16 | 6.926 | 2.907 | −3.854 | 0.085 | −0.056 | 14, 9, 9 |
| Lu 17 | 4.279 | 7.839 | −3.411 | 0.185 | +0.180 | 14, 12, 12 |
| Lu 18 | 3.365 | 2.346 | −3.291 | 0.078 | +0.069 | 14, 12, 12 |
| Lu 19 | 2.907 | 13.276 | −3.320 | 0.181 | +0.179 | 14, 12, 12 |
| Lu 20 | 3.916 | 18.876 | −3.119 | 0.039 | +0.021 | 14, 12, 12 |
| Lu 21 | 0.351 | 11.420 | −2.056 | held |  | 14, 13, 13 |
| Lu 22 | 6.520 | 17.003 | −2.013 | held |  | 14, 13, 13 |
| Lu 23 | 6.954 | 5.754 | −1.933 | held |  | 14, 13, 13 |
| Lu 24 | 0.648 | 0.271 | −1.922 | held |  | 14, 13, 13 |
| Lu 25 | 3.357 | 5.286 | −1.245 | held |  | 14, 14, 14 |
| Lu 26 | 4.245 | 10.858 | −1.195 | held |  | 14, 14, 14 |
| Lu 27 | 3.948 | 21.840 | −1.083 | held |  | 14, 14, 14 |
| Lu 28 | 2.923 | 16.355 | −1.059 | held |  | 14, 14, 14 |
| Lu 29 | 5.356 | 13.974 | −0.850 | held |  | 15, 15, 15 |
| Lu 30 | 1.774 | 8.422 | −0.833 | held |  | 15, 15, 15 |
| Lu 31 | 1.465 | 19.285 | −0.513 | held |  | 14, 14, 14 |
| Lu 32 | 5.742 | 2.653 | −0.498 | held |  | 14, 14, 14 |
| Lu 33 | 2.146 | 13.057 | 0.498 | held |  | 14, 14, 14 |
| Lu 34 | 5.061 | 18.588 | 0.513 | held |  | 14, 14, 14 |
| Lu 35 | 5.370 | 7.288 | 0.833 | held |  | 15, 15, 15 |
| Lu 36 | 1.760 | 1.736 | 0.850 | held |  | 15, 15, 15 |
| Lu 37 | 6.520 | 21.518 | 1.059 | held |  | 14, 14, 14 |
| Lu 38 | 0.351 | 16.033 | 1.083 | held |  | 14, 14, 14 |
| Lu 39 | 0.648 | 4.852 | 1.195 | held |  | 14, 14, 14 |
| Lu 40 | 6.954 | 10.424 | 1.245 | held |  | 14, 14, 14 |
| Lu 41 | 4.245 | 15.438 | 1.922 | held |  | 14, 13, 13 |
| Lu 42 | 3.357 | 9.956 | 1.933 | held |  | 14, 13, 13 |
| Lu 43 | 2.923 | 20.870 | 2.013 | held |  | 14, 13, 13 |
| Lu 44 | 3.948 | 4.290 | 2.056 | held |  | 14, 13, 13 |
| Lu 45 | 0.319 | 18.997 | 3.119 | 0.039 | +0.021 | 14, 12, 12 |
| Lu 46 | 6.503 | 2.434 | 3.320 | 0.181 | +0.179 | 14, 12, 12 |
| Lu 47 | 6.961 | 13.364 | 3.291 | 0.078 | +0.069 | 14, 12, 12 |
| Lu 48 | 0.683 | 7.871 | 3.411 | 0.185 | +0.180 | 14, 12, 12 |
| Lu 49 | 3.330 | 12.803 | 3.854 | 0.085 | −0.056 | 14, 9, 9 |
| Lu 50 | 4.243 | 18.309 | 3.993 | 0.129 | +0.034 | 14, 9, 9 |
| Lu 51 | 4.068 | 7.270 | 3.947 | 0.174 | −0.123 | 14, 9, 9 |
| Lu 52 | 2.830 | 1.746 | 4.035 | 0.113 | −0.060 | 14, 9, 9 |
| Lu 53 | 5.368 | 21.602 | 4.230 | 0.092 | −0.074 | 15, 8, 8 |
| Lu 54 | 1.806 | 16.027 | 4.225 | 0.106 | −0.096 | 15, 8, 8 |
| Lu 55 | 1.539 | 4.898 | 4.519 | 0.247 | −0.122 | 14, 7, 7 |
| Lu 56 | 5.717 | 10.371 | 4.446 | 0.255 | −0.210 | 14, 7, 7 |
| Au 57 | 2.700 | 21.535 | −3.610 | 0.149 | −0.119 | 8, 6, 6 |
| Au 58 | 4.831 | 4.904 | −3.634 | 0.115 | −0.059 | 8, 6, 6 |
| Au 59 | 1.296 | 3.308 | −1.461 | held |  | 8, 8, 8 |
| Au 60 | 6.231 | 8.824 | −1.424 | held |  | 8, 8, 8 |
| Au 61 | 2.634 | 6.886 | 1.424 | held |  | 8, 8, 8 |
| Au 62 | 4.892 | 12.402 | 1.461 | held |  | 8, 8, 8 |
| Au 63 | 1.234 | 10.806 | 3.634 | 0.115 | −0.059 | 8, 6, 6 |
| Au 64 | 6.296 | 16.338 | 3.610 | 0.149 | −0.119 | 8, 6, 6 |

These are the cut slab's bonds that have an atom within 2 Å of the outermost ones, with the same pairs of atoms after relaxing.

| Bond | Count | Mean and range as cut (Å) | Relaxed (Å) |
| --- | --- | --- | --- |
| Au–Lu | 32 | 2.938 (2.83 to 3.19) | 2.902 (2.79 to 3.06) |
| Ge–Lu | 40 | 2.984 (2.81 to 3.32) | 2.967 (2.77 to 3.31) |
| Lu–Lu | 128 | 3.577 (3.32 to 4.42) | 3.567 (3.29 to 4.48) |

No surface stress is taken from this slab, since a held atom is under more than 0.5 eV/Å or has lost a neighbour.

By Tersoff and Hamann's rule, an STM's current follows the density of the states between the Fermi level and the bias, at the tip. The tip is set to follow the density that those states have on average 2.5 Å above the outermost atom, or 8 times their largest near 5 Å if that is more. From VASP's partial densities the program returned:

| States | Window on the slab's zero (eV) | Levels in it | Density followed (e/Å³) | Lowest and highest tip (Å) | Corrugation (Å) |
| --- | --- | --- | --- | --- | --- |
| filled | −1.05 to −0.55 | 96 | 7.51e−04 | 0.84 and 3.02 | 2.18 |
| empty | −0.55 to −0.05 | 97 | 1.12e−03 | 0.62 and 3.15 | 2.53 |

The tip is kept between −2.0 and 5 Å. An image that rests on few levels depends on the k-mesh.

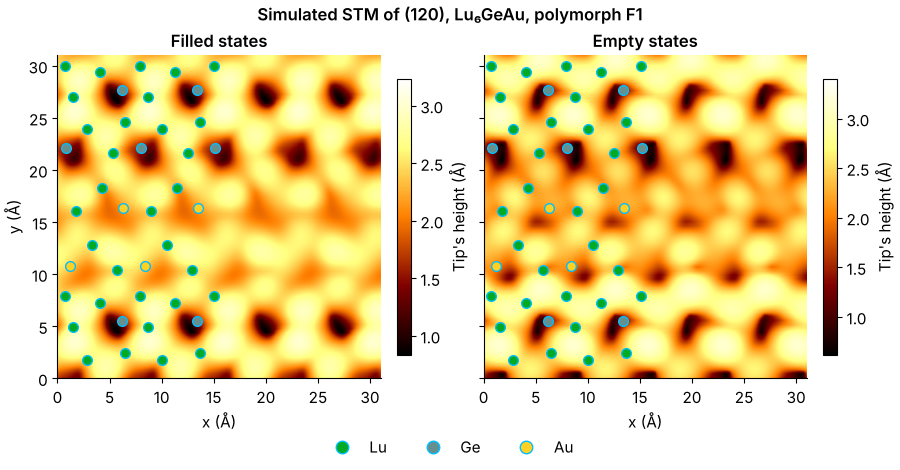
The (120) slab's upper side in a simulated constant-current STM, from its filled and empty states within 0.5 eV of the Fermi level. Heights are from the outermost atom, and the atoms within 1.2 Å of that are marked in the left half.

#### The (021) face

The slab has 64 atoms in 2 repeats of the crystal, and as cut is 8.6 Å thick between its outermost atoms, with 15.2 Å of vacuum. Its surface cell is 9.162 by 19.037 Å at 90.0°, with an area of 174.42 Å², and its k-mesh is 4×2×1. The cut breaks 52 Lu–Lu bonds, 6 Au–Lu bonds and 10 Ge–Lu bonds in each surface cell. For speed the projectors are applied in real space, here and in the crystal's run. Its two sides differ, so a dipole correction is applied, and the energy is the mean of the two. The 21 atoms nearest the middle are held.

The crystal itself is calculated first, in a cell with the same surface vectors and a 4×2×7 mesh, so that errors of the mesh cancel. VASP printed:

```
  FREE ENERGIE OF THE ION-ELECTRON SYSTEM (eV)
  ---------------------------------------------------
  free  energy   TOTEN  =     -1162.84911132 eV

  energy  without entropy=    -1162.70054950  energy(sigma->0) =    -1162.77483041

 POSITION                                       TOTAL-FORCE (eV/Angst)
 -----------------------------------------------------------------------------------
      4.58091     13.01470      3.29206        -0.000000      0.007845     -0.007104
      0.00000      9.57260      2.07776        -0.000000     -0.002219      0.005459
      4.58091      7.56646      2.49713        -0.000000      0.008146     -0.006756
      0.00000     13.71494      1.36589        -0.000000     -0.005719      0.001420
      6.39162     -0.87813      0.78226         0.004494      0.030477     -0.010941
      2.79021      8.96198      0.69978         0.014043     -0.004862      0.015601
      6.39162      5.34622      2.47269         0.004494      0.015161     -0.028612
      2.79021     14.99214      2.16616         0.014043     -0.016134      0.002595
      4.58091     12.08853      0.51588        -0.000000      0.014618      0.025076
      0.00000     16.35724      0.40052        -0.000000     -0.001530     -0.021525
      4.58091     10.18283      3.80846        -0.000000     -0.022744     -0.018033
      0.00000      5.46801      4.31046        -0.000000      0.021089      0.004573
      1.75697      1.81859      2.53821         0.011572     -0.000552     -0.000257
      7.31137     11.76999      2.37523         0.011461     -0.017787      0.009396
      1.85045     11.76999      2.37523        -0.011461     -0.017787      0.009396
      7.40484      1.81859      2.53821        -0.011572     -0.000552     -0.000257
      1.75697     -1.44434      4.26477         0.011572      0.000176      0.000583
      7.31137      8.29709      3.85951         0.011461     -0.011828      0.016271
      1.85045      8.29709      3.85951        -0.011461     -0.011828      0.016271
      7.40484     -1.44434      4.26477        -0.011572      0.000176      0.000583
      2.77019     -0.87813      0.78226        -0.004494      0.030477     -0.010941
      6.37160      8.96198      0.69978        -0.014043     -0.004862      0.015601
      2.77019      5.34622      2.47269        -0.004494      0.015161     -0.028612
      6.37160     14.99214      2.16616        -0.014043     -0.016134      0.002595
      0.00000      6.82576      0.97502        -0.000000      0.001542     -0.003200
      4.58091      0.68443      4.30379        -0.000000     -0.006230      0.021778
      0.00000     -4.62108      4.24157        -0.000000      0.003387     -0.001071
      4.58091      2.08252      0.42550        -0.000000     -0.022443      0.003071
      0.00000     -0.49859      2.20882        -0.000000      0.015064      0.009210
      4.58091      3.22051      3.05248        -0.000000      0.012839      0.007876
      0.00000      3.98809      1.89426        -0.000000     -0.006976     -0.016220
      4.58091     -1.75415      2.80399        -0.000000     -0.005971     -0.013828
 -----------------------------------------------------------------------------------
    total drift:                                0.000000      0.030039     -0.028649
```

Its 32 atoms have −1162.7748 eV, or −36.33671 eV each, and its largest force is 0.033 eV/Å. Those leftover forces are taken off the slab's, and the work that they do is added back to its energy, so that only the face moves the atoms.

The slab's point 1:

```
       N       E                     dE             d eps       ncg     rms          rms(c)
DAV:   1    -0.229314701672E+04   -0.22931E+04   -0.24451E+01 12870   0.152E+01    0.821E+00
DAV:   2    -0.229286059509E+04    0.28642E+00   -0.54093E+00 14865   0.160E+01    0.766E+00
DAV:   3    -0.229286736870E+04   -0.67736E-02   -0.16776E+00 13215   0.968E+00    0.676E+00
DAV:   4    -0.229295246732E+04   -0.85099E-01   -0.13615E+00 12945   0.889E+00    0.549E+00
DAV:   5    -0.229292247973E+04    0.29988E-01   -0.17131E+00 12450   0.878E+00    0.291E+00
DAV:   6    -0.229296026624E+04   -0.37787E-01   -0.68879E-01 12870   0.571E+00    0.146E+00
DAV:   7    -0.229297115251E+04   -0.10886E-01   -0.36904E-01 12780   0.254E+00    0.103E+00
DAV:   8    -0.229298579882E+04   -0.14646E-01   -0.17934E-01 13035   0.193E+00    0.427E-01
DAV:   9    -0.229299655778E+04   -0.10759E-01   -0.89813E-02 14205   0.110E+00    0.331E-01
DAV:  10    -0.229300649182E+04   -0.99340E-02   -0.76357E-02 17055   0.557E-01    0.324E-01
DAV:  11    -0.229301212771E+04   -0.56359E-02   -0.65657E-03 14880   0.375E-01    0.201E-01
DAV:  12    -0.229301857705E+04   -0.64493E-02   -0.58031E-03 15810   0.264E-01    0.927E-02
DAV:  13    -0.229302015846E+04   -0.15814E-02   -0.27800E-03 11865   0.248E-01    0.819E-02
DAV:  14    -0.229302345693E+04   -0.32985E-02   -0.11555E-03 11655   0.153E-01    0.484E-02
DAV:  15    -0.229302680124E+04   -0.33443E-02   -0.20665E-03 15405   0.103E-01    0.506E-02
DAV:  16    -0.229302856840E+04   -0.17672E-02   -0.71271E-04 10260   0.715E-02    0.376E-02
DAV:  17    -0.229303160904E+04   -0.30406E-02   -0.18836E-03 10350   0.741E-02    0.255E-02
DAV:  18    -0.229303318095E+04   -0.15719E-02   -0.17776E-03 10575   0.599E-02    0.283E-02
DAV:  19    -0.229303360788E+04   -0.42693E-03   -0.53016E-04 10560   0.486E-02    0.231E-02
DAV:  20    -0.229303413319E+04   -0.52531E-03   -0.49257E-04  7440   0.460E-02    0.155E-02
DAV:  21    -0.229303419423E+04   -0.61033E-04   -0.41888E-04  9390   0.346E-02    0.139E-02
DAV:  22    -0.229303427374E+04   -0.79511E-04   -0.59615E-05  7170   0.319E-02    0.113E-02
DAV:  23    -0.229303436811E+04   -0.94374E-04   -0.74569E-05  6930   0.166E-02    0.995E-03
DAV:  24    -0.229303461798E+04   -0.24987E-03   -0.85963E-05  7020   0.227E-02    0.956E-03
DAV:  25    -0.229303485751E+04   -0.23953E-03   -0.62482E-05  6900   0.155E-02    0.127E-02
DAV:  26    -0.229303491159E+04   -0.54076E-04   -0.14540E-05  6615   0.159E-02    0.626E-03
DAV:  27    -0.229303498720E+04   -0.75607E-04   -0.12756E-05  6285   0.127E-02    0.563E-03
DAV:  28    -0.229303514374E+04   -0.15655E-03   -0.33535E-05  6825   0.117E-02    0.484E-03
DAV:  29    -0.229303521251E+04   -0.68765E-04   -0.11457E-05  6555   0.882E-03    0.430E-03
DAV:  30    -0.229303523992E+04   -0.27409E-04   -0.75535E-06  6420   0.860E-03    0.449E-03
DAV:  31    -0.229303527479E+04   -0.34874E-04   -0.14579E-05  6720   0.787E-03    0.266E-03
DAV:  32    -0.229303529970E+04   -0.24903E-04   -0.62033E-06  6420   0.634E-03    0.266E-03
DAV:  33    -0.229303531346E+04   -0.13767E-04   -0.38705E-06  6240   0.647E-03
   1 F= -.22930353E+04 E0= -.22928466E+04  d E =-.377348E+00

  FREE ENERGIE OF THE ION-ELECTRON SYSTEM (eV)
  ---------------------------------------------------
  free  energy   TOTEN  =     -2293.03531346 eV

  energy  without entropy=    -2292.65796509  energy(sigma->0) =    -2292.84663928

 dipolmoment           0.000000      0.000000      0.032547 electrons x Angstroem

 POSITION                                       TOTAL-FORCE (eV/Angst)
 -----------------------------------------------------------------------------------
      0.00000     13.73214      8.70851         0.000009     -0.188770      0.069593
      0.00000      9.53063      9.13630        -0.000028     -0.102704     -0.077345
      4.58091      7.54544      9.76501         0.000003     -0.008610      0.042304
      4.58091     13.01470     10.51154         0.000002      0.126972     -0.317029
      0.00000      8.27924     13.29636         0.000008     -0.433578      0.085146
      0.00000      4.16245     13.96164        -0.000005      0.081096      0.432367
      4.58091      2.12097     14.53287         0.000001      0.298990     -0.011440
      4.58091      7.54614     15.18071        -0.000003      0.028876      0.117681
      0.00000     16.21858      7.77928        -0.000004      0.029642      0.072596
      4.58091      1.79114      8.00465         0.000005      0.087270     -0.012117
      4.58091     11.85385      7.92026        -0.000003      0.225487     -0.041809
      2.75105      8.85765      8.08804         0.094078      0.056850     -0.076607
      6.41076      8.85765      8.08804        -0.094066      0.056852     -0.076446
      6.44054     18.06503      8.15156         0.157577      0.112911     -0.316347
      2.72127     18.06503      8.15156        -0.157591      0.112909     -0.316370
      0.00000      6.74284      8.44954        -0.000011      0.186369     -0.396256
      2.71357     14.93525      9.43759         0.155896      0.127379     -0.128858
      6.44825     14.93525      9.43759        -0.155866      0.127400     -0.128848
      7.38650     11.70638      9.59378         0.045666     -0.054376      0.092741
      1.77532     11.70638      9.59378        -0.045673     -0.054374      0.092783
      6.37931      5.31920      9.61028        -0.114588     -0.014503     -0.115559
      2.78251      5.31920      9.61028         0.114595     -0.014500     -0.115538
      1.74149      1.76088      9.81885         0.070960     -0.027301      0.007249
      7.42032      1.76088      9.81885        -0.070958     -0.027314      0.007215
      4.58091     10.18283     11.02794        -0.000015     -0.039733     -0.052362
      7.31137      8.29709     11.07899        -0.018476     -0.290333     -0.117372
      1.85045      8.29709     11.07899         0.018499     -0.290319     -0.117378
      0.00000     14.41609     11.46106         0.000012      0.104710      0.461835
      1.75697     17.59283     11.48425         0.090554      0.076409     -0.013152
      7.40484     17.59283     11.48425        -0.090549      0.076396     -0.013163
      4.58091      0.68444     11.52327         0.000002     -0.294348      0.336594
      0.00000      5.46801     11.52994         0.000001      0.384404      0.717260
      0.00000     10.92154     12.33098         0.000000      0.277473      0.027732
      4.58091     15.68399     12.35596        -0.000011     -0.277466     -0.721911
      4.58091      6.65283     12.44634        -0.000013     -0.234271     -0.242872
      2.79021      3.52628     12.63025         0.025557      0.135605     -0.032391
      6.37160      3.52628     12.63025        -0.025531      0.135610     -0.032395
      6.39162     12.72334     12.71273         0.060186      0.090005     -0.028040
      2.77019     12.72334     12.71273        -0.060213      0.090006     -0.028069
      0.00000      1.39006     12.90548        -0.000006      0.069117      0.040665
      2.89476      9.58424     14.09480         0.112323      0.155447     -0.157691
      6.26706      9.58424     14.09480        -0.112312      0.155454     -0.157686
      7.29154      6.36007     14.37749         0.016432     -0.266395     -0.002777
      1.87028      6.36007     14.37749        -0.016425     -0.266418     -0.002788
      6.40418     19.02580     14.39172         0.031703     -0.152509     -0.030286
      2.75763     19.02580     14.39172        -0.031703     -0.152555     -0.030293
      1.78942     15.49619     14.39822        -0.034351      0.166324      0.166171
      7.37239     15.49619     14.39822         0.034340      0.166332      0.166204
      4.58091      4.81600     15.38542         0.000015     -0.034365      0.075120
      7.33043      2.92606     15.68229         0.236582     -0.152320      0.047225
      1.83139      2.92606     15.68229        -0.236627     -0.152359      0.047087
      0.00000      9.68037     15.67515        -0.000014     -0.033724      0.099373
      1.91260     12.36408     15.96389         0.116387     -0.051258      0.210817
      7.24921     12.36408     15.96389        -0.116389     -0.051278      0.210843
      4.58091     14.45225     15.97856         0.000017     -0.154178     -0.103412
      0.00000      0.10464     16.11993         0.000006     -0.307225      0.054257
      0.00000      3.99175      9.30321        -0.000001      0.120871     -0.115747
      0.00000     18.51086      9.40905         0.000015      0.034063      0.014949
      4.58091     17.28303     10.02347        -0.000009     -0.228486      0.063337
      4.58091      3.22051     10.27197         0.000010      0.166215      0.522808
      0.00000     17.58956     13.82472         0.000004      0.315401     -0.099134
      0.00000     13.16701     14.10414         0.000001      0.084896     -0.187989
      4.58091     11.88358     14.74191         0.000001     -0.104487      0.107292
      4.58091     16.87380     14.74711        -0.000009     -0.003683      0.028231
 -----------------------------------------------------------------------------------
    total drift:                               -0.000095      0.110329     -0.116354
```

The slab's point 2, which is its lowest:

```
       N       E                     dE             d eps       ncg     rms          rms(c)
DAV:   1    -0.223473092231E+04   -0.22347E+04   -0.23647E+03 17205   0.177E+02    0.546E+01
DAV:   2    -0.228481586331E+04   -0.50085E+02   -0.49924E+02 13485   0.504E+01    0.117E+01
DAV:   3    -0.229146702060E+04   -0.66512E+01   -0.71585E+01 15585   0.262E+01    0.104E+01
DAV:   4    -0.229270515678E+04   -0.12381E+01   -0.13343E+01 15060   0.137E+01    0.937E+00
DAV:   5    -0.229313482276E+04   -0.42967E+00   -0.53040E+00 16065   0.931E+00    0.841E+00
DAV:   6    -0.229317528526E+04   -0.40463E-01   -0.18660E+00 14565   0.747E+00    0.641E+00
DAV:   7    -0.229326944101E+04   -0.94156E-01   -0.15389E+00 16950   0.591E+00    0.265E+00
DAV:   8    -0.229333090373E+04   -0.61463E-01   -0.75568E-01 15615   0.275E+00    0.154E+00
DAV:   9    -0.229333996652E+04   -0.90628E-02   -0.24864E-01 17460   0.165E+00    0.114E+00
DAV:  10    -0.229334141431E+04   -0.14478E-02   -0.82806E-02 18225   0.137E+00    0.695E-01
DAV:  11    -0.229334631685E+04   -0.49025E-02   -0.23214E-02 14325   0.896E-01    0.456E-01
DAV:  12    -0.229334830110E+04   -0.19843E-02   -0.16785E-02 14640   0.485E-01    0.321E-01
DAV:  13    -0.229334889455E+04   -0.59344E-03   -0.88557E-03 15360   0.606E-01    0.147E-01
DAV:  14    -0.229334987328E+04   -0.97874E-03   -0.80953E-03 14520   0.315E-01    0.111E-01
DAV:  15    -0.229335026130E+04   -0.38802E-03   -0.41450E-03 12645   0.194E-01    0.110E-01
DAV:  16    -0.229335041812E+04   -0.15681E-03   -0.14705E-03 13845   0.109E-01    0.924E-02
DAV:  17    -0.229335047476E+04   -0.56643E-04   -0.32654E-04 13020   0.117E-01    0.668E-02
DAV:  18    -0.229335056543E+04   -0.90665E-04   -0.27481E-04 11850   0.151E-01    0.320E-02
DAV:  19    -0.229335070924E+04   -0.14382E-03   -0.54818E-04 13365   0.706E-02    0.216E-02
DAV:  20    -0.229335073950E+04   -0.30260E-04   -0.13178E-04  9465   0.328E-02    0.211E-02
DAV:  21    -0.229335078296E+04   -0.43459E-04   -0.21250E-05  6855   0.328E-02    0.175E-02
DAV:  22    -0.229335086391E+04   -0.80945E-04   -0.28649E-05  6975   0.407E-02    0.117E-02
DAV:  23    -0.229335094060E+04   -0.76691E-04   -0.37539E-05  7680   0.253E-02    0.121E-02
DAV:  24    -0.229335095712E+04   -0.16525E-04   -0.29264E-05  7590   0.198E-02
   1 F= -.22933510E+04 E0= -.22931662E+04  d E =-.369573E+00

  FREE ENERGIE OF THE ION-ELECTRON SYSTEM (eV)
  ---------------------------------------------------
  free  energy   TOTEN  =     -2293.35095712 eV

  energy  without entropy=    -2292.98138393  energy(sigma->0) =    -2293.16617053

 dipolmoment           0.000000      0.000000      0.012187 electrons x Angstroem

 POSITION                                       TOTAL-FORCE (eV/Angst)
 -----------------------------------------------------------------------------------
      0.00000     13.68918      8.72485        -0.000003     -0.010271     -0.020671
      0.00000      9.52641      9.09320        -0.000018     -0.001820      0.048063
      4.58091      7.55783      9.75881         0.000008      0.026857      0.015803
      4.58091     13.01470     10.51154        -0.000006      0.199259     -0.170928
      0.00000      8.27924     13.29636         0.000013     -0.580687      0.070298
      0.00000      4.17793     14.06516        -0.000001     -0.045399     -0.125169
      4.58091      2.12323     14.52708        -0.000011     -0.045084     -0.046508
      4.58091      7.51834     15.20414         0.000012      0.005501     -0.001732
      0.00000     16.24922      7.97928         0.000008     -0.005895     -0.133467
      4.58091      1.87286      7.96563        -0.000025     -0.031108     -0.032699
      4.58091     12.05385      7.86651        -0.000018     -0.027516      0.023606
      2.79761      8.92994      8.06603        -0.023217      0.039902     -0.008083
      6.36420      8.92994      8.06603         0.023197      0.039908     -0.008066
      6.45558     18.13591      8.08719        -0.016606      0.020504      0.036940
      2.70623     18.13591      8.08719         0.016577      0.020494      0.036977
      0.00000      6.81398      8.26822        -0.000004     -0.073495      0.084230
      2.76987     14.97434      9.36836         0.012679     -0.016015      0.063976
      6.39194     14.97434      9.36836        -0.012694     -0.015971      0.063974
      7.38127     11.70634      9.61381        -0.021001     -0.009808      0.050245
      1.78055     11.70634      9.61381         0.021003     -0.009793      0.050255
      6.36791      5.33788      9.55900         0.026098     -0.044288     -0.067818
      2.79391      5.33788      9.55900        -0.026101     -0.044295     -0.067824
      1.75264      1.82605      9.81669        -0.011195      0.000534      0.005766
      7.40918      1.82605      9.81669         0.011215      0.000513      0.005701
      4.58091     10.18283     11.02794        -0.000009      0.049298     -0.158617
      7.31137      8.29709     11.07899         0.036415     -0.248681     -0.312864
      1.85045      8.29709     11.07899        -0.036372     -0.248645     -0.312787
      0.00000     14.41609     11.46106         0.000006      0.185732      0.384583
      1.75697     17.59283     11.48425         0.077016      0.044611     -0.224191
      7.40484     17.59283     11.48425        -0.077018      0.044600     -0.224195
      4.58091      0.68444     11.52327        -0.000000     -0.266555      0.328019
      0.00000      5.46801     11.52994         0.000016      0.131089      0.583388
      0.00000     10.92154     12.33098         0.000005      0.245639      0.105985
      4.58091     15.68399     12.35596         0.000009     -0.203209     -0.602372
      4.58091      6.65283     12.44634        -0.000018     -0.228253     -0.243124
      2.79021      3.52628     12.63025         0.066883      0.130769      0.077836
      6.37160      3.52628     12.63025        -0.066870      0.130771      0.077827
      6.39162     12.72334     12.71273        -0.049136      0.159851      0.209363
      2.77019     12.72334     12.71273         0.049088      0.159868      0.209377
      0.00000      1.39006     12.90548        -0.000008     -0.009795      0.145482
      2.89428      9.56871     14.05093        -0.005741     -0.037206     -0.011061
      6.26753      9.56871     14.05093         0.005774     -0.037212     -0.011054
      7.28546      6.31289     14.38914        -0.030385      0.032798     -0.003759
      1.87635      6.31289     14.38914         0.030437      0.032770     -0.003827
      6.39177     18.96097     14.39222         0.027659      0.077595     -0.003014
      2.77004     18.96097     14.39222        -0.027636      0.077589     -0.003037
      1.77163     15.50310     14.48252         0.027654     -0.016192     -0.024542
      7.39019     15.50310     14.48252        -0.027668     -0.016197     -0.024541
      4.58091      4.77875     15.43678         0.000022     -0.051958      0.025645
      7.38013      2.79781     15.70253        -0.061449     -0.020109     -0.002586
      1.78168      2.79781     15.70253         0.061462     -0.020080     -0.002567
      0.00000      9.60798     15.71115        -0.000003     -0.027460      0.051946
      1.90664     12.30463     16.00883         0.009078     -0.014034     -0.031436
      7.25517     12.30463     16.00883        -0.009098     -0.014044     -0.031416
      4.58091     14.32717     15.89051        -0.000005      0.031356      0.055814
      0.00000     18.94181     16.18908        -0.000015     -0.147008      0.024065
      0.00000      4.09527      9.21076        -0.000004      0.064739      0.023824
      0.00000     18.63008      9.44346        -0.000003      0.055720      0.009893
      4.58091     17.28303     10.02347        -0.000004      0.010496     -0.313528
      4.58091      3.22051     10.27197         0.000015      0.346941      0.533775
      0.00000     17.58956     13.82472        -0.000001      0.182763     -0.176357
      0.00000     13.16734     14.10616        -0.000014      0.018937      0.020809
      4.58091     11.77334     14.75179         0.000004      0.029349     -0.030255
      4.58091     16.81390     14.79478         0.000005     -0.028672      0.010629
 -----------------------------------------------------------------------------------
    total drift:                                0.000114      0.016127      0.053676
```

For each point the relaxation's driver returned the following. Its force is the largest on a free atom, after the crystal's are taken off.

| Point | Energy (eV) | Work added back (eV) | Largest force (eV/Å) | Surface energy (J/m²) | Expected further fall (J/m²) | Electronic cycles |
| --- | --- | --- | --- | --- | --- | --- |
| 1 | −2292.8466 | 0.0036 | 0.436 | 1.5022 | 0.0156 | 33 |
| 2 | −2293.1662 | 0.0149 | 0.167 | 1.4881 | 0.0018 | 24 |

At the lowest point, γ = (E_slab + W − N e_crystal)/2A = (−2293.1662 + (0.0149) − 64 × (−36.33671))/(2 × 174.42) = 0.09288 eV/Å², or 1.488 J/m². PET-MAD gave 1.516. The largest force on a held atom is 0.64 eV/Å. The relaxation ends here, since a further step is expected to gain under 0.004 J/m².

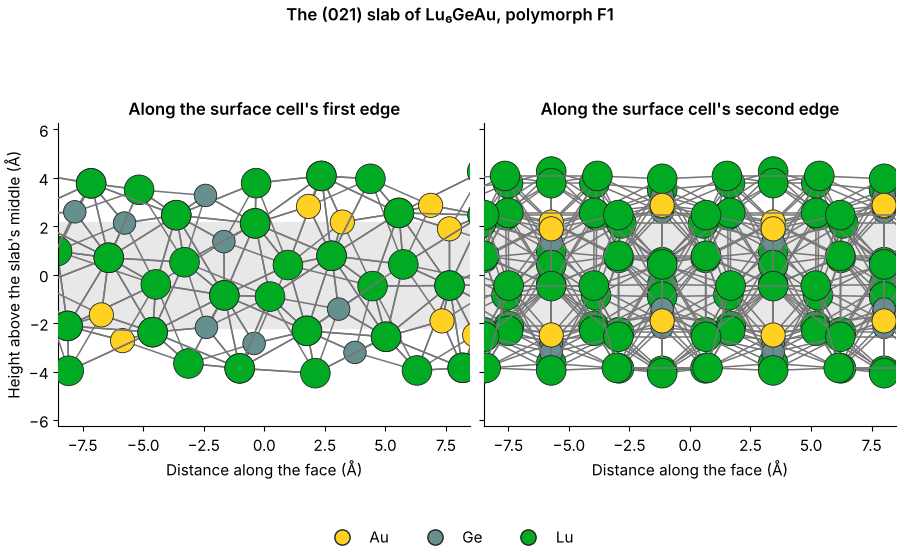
The (021) slab at its lowest point in DFT, seen edge on from two directions, with vacuum above and below. The grey band spans the atoms that were held where the crystal has them.

To test the thickness, the same cut is relaxed in PET-MAD with more repeats and a deeper skin of free atoms, in the cut's own symmetry. It returned:

| Atoms | Thickness (Å) | Energy (eV) | Crystal's energy per atom (eV) | γ (J/m²) |
| --- | --- | --- | --- | --- |
| 64 | 8.62 | −325.0198 | −5.594284 | 1.5164 |
| 96 | 13.33 | −504.3298 | −5.594284 | 1.5029 |
| 128 | 18.04 | −683.5106 | −5.594284 | 1.4954 |

Once relaxed it has Lu outermost. The atom that moved most is Lu 52, by 0.78 Å. The atoms are numbered in the order of VASP's output. In the table x and y lie in the face and z is the height above the slab's middle, all in Å. The move is from the atom's place in the crystal, and a positive outward move is away from the middle. Neighbours are counted out to the bonds' cutoffs.

| Atom | x | y | z | Move | Outward | Neighbours in the crystal, as cut and relaxed |
| --- | --- | --- | --- | --- | --- | --- |
| Ge 1 | 0.000 | 13.689 | −3.206 | 0.142 | −0.139 | 9, 6, 6 |
| Ge 2 | 0.000 | 9.526 | −2.837 | 0.209 | +0.204 | 9, 8, 8 |
| Ge 3 | 4.581 | 7.558 | −2.172 | 0.043 | −0.042 | 9, 8, 8 |
| Ge 4 | 4.581 | 13.015 | −1.419 | held |  | 9, 9, 9 |
| Ge 5 | 0.000 | 8.279 | 1.366 | held |  | 9, 9, 9 |
| Ge 6 | 0.000 | 4.178 | 2.135 | 0.070 | +0.057 | 9, 8, 8 |
| Ge 7 | 4.581 | 2.123 | 2.597 | 0.100 | +0.099 | 9, 8, 8 |
| Ge 8 | 4.581 | 7.518 | 3.274 | 0.063 | −0.018 | 9, 6, 6 |
| Lu 9 | 0.000 | 16.249 | −3.951 | 0.375 | −0.359 | 15, 9, 9 |
| Lu 10 | 4.581 | 1.873 | −3.965 | 0.383 | −0.321 | 15, 8, 8 |
| Lu 11 | 4.581 | 12.054 | −4.064 | 0.136 | −0.131 | 14, 8, 8 |
| Lu 12 | 2.798 | 8.930 | −3.864 | 0.150 | −0.147 | 14, 9, 9 |
| Lu 13 | 6.364 | 8.930 | −3.864 | 0.150 | −0.147 | 14, 9, 9 |
| Lu 14 | 6.456 | 18.136 | −3.843 | 0.109 | −0.085 | 14, 9, 9 |
| Lu 15 | 2.706 | 18.136 | −3.843 | 0.109 | −0.085 | 14, 9, 9 |
| Lu 16 | 0.000 | 6.814 | −3.662 | 0.075 | −0.074 | 14, 9, 9 |
| Lu 17 | 2.770 | 14.974 | −2.562 | 0.032 | +0.017 | 14, 12, 12 |
| Lu 18 | 6.392 | 14.974 | −2.562 | 0.032 | +0.017 | 14, 12, 12 |
| Lu 19 | 7.381 | 11.706 | −2.317 | 0.096 | −0.019 | 14, 12, 12 |
| Lu 20 | 1.781 | 11.706 | −2.317 | 0.096 | −0.019 | 14, 12, 12 |
| Lu 21 | 6.368 | 5.338 | −2.371 | 0.136 | +0.133 | 14, 12, 12 |
| Lu 22 | 2.794 | 5.338 | −2.371 | 0.136 | +0.133 | 14, 12, 12 |
| Lu 23 | 1.753 | 1.826 | −2.114 | 0.060 | −0.059 | 14, 12, 12 |
| Lu 24 | 7.409 | 1.826 | −2.114 | 0.060 | −0.059 | 14, 12, 12 |
| Lu 25 | 4.581 | 10.183 | −0.903 | held |  | 14, 14, 14 |
| Lu 26 | 7.311 | 8.297 | −0.851 | held |  | 14, 14, 14 |
| Lu 27 | 1.850 | 8.297 | −0.851 | held |  | 14, 14, 14 |
| Lu 28 | 0.000 | 14.416 | −0.469 | held |  | 14, 14, 14 |
| Lu 29 | 1.757 | 17.593 | −0.446 | held |  | 14, 14, 14 |
| Lu 30 | 7.405 | 17.593 | −0.446 | held |  | 14, 14, 14 |
| Lu 31 | 4.581 | 0.684 | −0.407 | held |  | 15, 15, 15 |
| Lu 32 | 0.000 | 5.468 | −0.401 | held |  | 15, 15, 15 |
| Lu 33 | 0.000 | 10.922 | 0.401 | held |  | 15, 15, 15 |
| Lu 34 | 4.581 | 15.684 | 0.425 | held |  | 15, 15, 15 |
| Lu 35 | 4.581 | 6.653 | 0.516 | held |  | 14, 14, 14 |
| Lu 36 | 2.790 | 3.526 | 0.700 | held |  | 14, 14, 14 |
| Lu 37 | 6.372 | 3.526 | 0.700 | held |  | 14, 14, 14 |
| Lu 38 | 6.392 | 12.723 | 0.782 | held |  | 14, 14, 14 |
| Lu 39 | 2.770 | 12.723 | 0.782 | held |  | 14, 14, 14 |
| Lu 40 | 0.000 | 1.390 | 0.975 | held |  | 14, 14, 14 |
| Lu 41 | 2.894 | 9.569 | 2.120 | 0.114 | −0.046 | 14, 12, 12 |
| Lu 42 | 6.268 | 9.569 | 2.120 | 0.114 | −0.046 | 14, 12, 12 |
| Lu 43 | 7.285 | 6.313 | 2.459 | 0.090 | +0.083 | 14, 12, 12 |
| Lu 44 | 1.876 | 6.313 | 2.459 | 0.090 | +0.083 | 14, 12, 12 |
| Lu 45 | 6.392 | 18.961 | 2.462 | 0.017 | −0.011 | 14, 12, 12 |
| Lu 46 | 2.770 | 18.961 | 2.462 | 0.017 | −0.011 | 14, 12, 12 |
| Lu 47 | 1.772 | 15.503 | 2.552 | 0.085 | +0.014 | 14, 12, 12 |
| Lu 48 | 7.390 | 15.503 | 2.552 | 0.085 | +0.014 | 14, 12, 12 |
| Lu 49 | 4.581 | 4.779 | 3.506 | 0.304 | −0.302 | 14, 9, 9 |
| Lu 50 | 7.380 | 2.798 | 3.772 | 0.128 | −0.087 | 14, 9, 9 |
| Lu 51 | 1.782 | 2.798 | 3.772 | 0.128 | −0.087 | 14, 9, 9 |
| Lu 52 | 0.000 | 9.608 | 3.781 | 0.779 | −0.461 | 14, 8, 8 |
| Lu 53 | 1.907 | 12.305 | 4.078 | 0.281 | −0.186 | 14, 9, 9 |
| Lu 54 | 7.255 | 12.305 | 4.078 | 0.281 | −0.186 | 14, 9, 9 |
| Lu 55 | 4.581 | 14.327 | 3.960 | 0.346 | −0.344 | 15, 9, 9 |
| Lu 56 | 0.000 | −0.095 | 4.259 | 0.138 | −0.052 | 15, 8, 8 |
| Au 57 | 0.000 | 4.095 | −2.720 | 0.145 | −0.097 | 8, 6, 6 |
| Au 58 | 0.000 | 18.630 | −2.487 | 0.093 | −0.015 | 8, 7, 7 |
| Au 59 | 4.581 | 17.283 | −1.907 | held |  | 8, 8, 8 |
| Au 60 | 4.581 | 3.221 | −1.658 | held |  | 8, 8, 8 |
| Au 61 | 0.000 | 17.590 | 1.894 | held |  | 8, 8, 8 |
| Au 62 | 0.000 | 13.167 | 2.176 | 0.072 | −0.033 | 8, 8, 8 |
| Au 63 | 4.581 | 11.773 | 2.821 | 0.076 | +0.017 | 8, 7, 7 |
| Au 64 | 4.581 | 16.814 | 2.864 | 0.188 | −0.188 | 8, 6, 6 |

These are the cut slab's bonds that have an atom within 2 Å of the outermost ones, with the same pairs of atoms after relaxing.

| Bond | Count | Mean and range as cut (Å) | Relaxed (Å) |
| --- | --- | --- | --- |
| Au–Lu | 44 | 2.960 (2.83 to 3.19) | 2.915 (2.67 to 3.19) |
| Ge–Lu | 48 | 2.971 (2.81 to 3.32) | 2.945 (2.67 to 3.53) |
| Lu–Lu | 169 | 3.648 (3.32 to 4.42) | 3.597 (3.22 to 4.39) |

No surface stress is taken from this slab, since a held atom is under more than 0.5 eV/Å or has lost a neighbour.

By Tersoff and Hamann's rule, an STM's current follows the density of the states between the Fermi level and the bias, at the tip. The tip is set to follow the density that those states have on average 2.5 Å above the outermost atom, or 8 times their largest near 5 Å if that is more. From VASP's partial densities the program returned:

| States | Window on the slab's zero (eV) | Levels in it | Density followed (e/Å³) | Lowest and highest tip (Å) | Corrugation (Å) |
| --- | --- | --- | --- | --- | --- |
| filled | −1.12 to −0.62 | 100 | 6.15e−04 | 1.02 and 3.27 | 2.25 |
| empty | −0.62 to −0.12 | 114 | 1.89e−03 | −0.21 and 3.40 | 3.61 |

The tip is kept between −2.0 and 5 Å. An image that rests on few levels depends on the k-mesh.

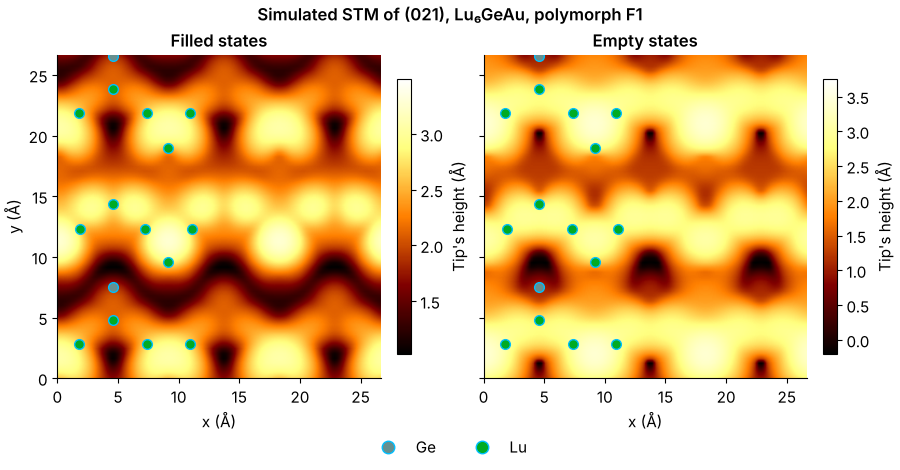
The (021) slab's upper side in a simulated constant-current STM, from its filled and empty states within 0.5 eV of the Fermi level. Heights are from the outermost atom, and the atoms within 1.2 Å of that are marked in the left half.

### What the slabs give

| Face | DFT (J/m²) | PET-MAD (J/m²) | Ratio | 2γ in DFT (meV/Å²) |
| --- | --- | --- | --- | --- |
| (111) | 1.403 | 1.452 | 0.97 | 175.1 |
| (120) | 1.461 | 1.487 | 0.98 | 182.4 |
| (021) | 1.488 | 1.516 | 0.98 | 185.8 |

The errors of (111) in J/m² are 0.001 for further relaxation and 0.014 for the thickness, which combine as √(0.001² + 0.014²) = 0.014. The errors of (120) in J/m² are 0.001 for further relaxation and 0.013 for the thickness, which combine as √(0.001² + 0.013²) = 0.013. The errors of (021) in J/m² are 0.002 for further relaxation and 0.021 for the thickness, which combine as √(0.002² + 0.021²) = 0.021. The error bars cover further relaxation and the thickness. They don't cover the mesh or the functional's own error.

The least work that parts the crystal along (111) is that of making two faces, 2γ = 2.805 J/m². A real crack takes more.

### Other orderings of this polymorph

Each of these is ranked in the same way, and the faces below are calculated in DFT. Its indices refer to its own conventional cell, so they needn't name the same plane.

#### F1-9

It stands for 12% of the weight, and its P1 cell has a = 11.676, b = 11.686 and c = 14.294 Å, α = 107.2°, β = 107.6° and γ = 104.4°. In PET-MAD its faces have (010) 1.423, (100) 1.437, (1 0 −1) 1.458, (0 1 −1) 1.461, (2 0 −1) 1.466, (0 2 −1) 1.467, (011) 1.481, (−1 1 1) 1.493, (1 −1 1) 1.494, (001) 1.505, (1 1 −1) 1.522 and (1 −1 0) 1.536 J/m².

##### The (010) face of F1-9

The slab has 64 atoms in 1 repeat of the crystal, and as cut is 9.2 Å thick between its outermost atoms, with 15.2 Å of vacuum. Its surface cell is 11.676 by 14.294 Å at 72.4°, with an area of 159.11 Å², and its k-mesh is 3×3×1. The cut breaks 41 Lu–Lu bonds, 14 Ge–Lu bonds and 2 Au–Lu bonds in each surface cell. For speed the projectors are applied in real space, here and in the crystal's run. Its two sides differ, so a dipole correction is applied, and the energy is the mean of the two. The 29 atoms nearest the middle are held.

The crystal itself is calculated first, in a cell with the same surface vectors and a 3×3×3 mesh, so that errors of the mesh cancel. VASP printed:

```
  FREE ENERGIE OF THE ION-ELECTRON SYSTEM (eV)
  ---------------------------------------------------
  free  energy   TOTEN  =     -2325.63276849 eV

  energy  without entropy=    -2325.35788849  energy(sigma->0) =    -2325.49532849

 POSITION                                       TOTAL-FORCE (eV/Angst)
 -----------------------------------------------------------------------------------
     11.64111     16.40067      6.86567         0.003193      0.001442      0.006542
      4.64465     15.00010      6.04478        -0.001312      0.014027     -0.004658
      2.39544     11.78406      4.31218        -0.012291     -0.000349     -0.002443
      9.42684     11.40306      5.97919        -0.003931      0.004465      0.010944
      7.06139     14.16921      1.82181        -0.006343      0.003054     -0.001550
      7.02389      8.14866      4.32524         0.006992      0.009560      0.011649
     11.69085      6.87358      3.31478        -0.002971      0.004018     -0.009529
      4.79001      9.22710      0.90613         0.007839      0.001889     -0.001770
      4.71643     13.41980      3.67731         0.007063      0.003019     -0.001891
      1.76195      8.34906      8.16821        -0.002853      0.000835     -0.007422
      2.41369      5.49872      4.02048         0.006644     -0.018852     -0.004695
     11.27443     11.89787      3.49926         0.006686      0.013313     -0.004565
      1.64975      8.92899      4.53974         0.020639     -0.010465      0.014300
     12.23609     14.30374      8.78952         0.009564     -0.006319      0.002046
      4.10432     11.78435      6.65860        -0.000757     -0.002478      0.005520
      9.93306      8.87795      7.99788         0.008937      0.021894      0.013865
      0.43866      5.44923      9.45241         0.009033      0.001405     -0.008321
      4.83892      9.99972      3.67744        -0.010086     -0.004952     -0.000638
     12.20540     11.34096      6.79626         0.000715     -0.012145     -0.005047
      4.89685      4.05726      6.25846        -0.010544      0.009051      0.004957
     -1.62474      3.51136      7.37924         0.017603     -0.006763     -0.012773
      6.99702     10.00777      6.52760        -0.005613     -0.001327     -0.008351
      2.58011     11.53869      9.62312         0.004719     -0.002053     -0.005694
      2.79726      2.11408      4.24403        -0.001664     -0.000628      0.014073
     13.56694     14.29275      5.69619         0.002202     -0.006696      0.006306
      4.60962      7.43442      6.06666        -0.004171     -0.003952     -0.010381
     -0.34971      6.40547      6.09388         0.008181     -0.015109      0.028267
     14.02751     11.05144      1.49031         0.004249      0.002129      0.002706
      3.27141      3.75781      1.08021         0.003211     -0.008205      0.007227
      3.96278      5.73857      9.22599        -0.011367      0.005811     -0.017787
     10.10170     14.26632      5.69172         0.000193     -0.004156      0.000604
     13.40794     14.40085      2.24459        -0.004024     -0.005796     -0.000227
      9.12455     15.45008      8.90020         0.002396      0.001347     -0.012314
      8.90117      6.12965      2.84032        -0.009480      0.007172     -0.011476
      6.74754      7.82233      9.05851         0.007004     -0.006262      0.005259
      4.01792     14.50110      8.81933        -0.018909      0.003321      0.009849
      6.07190     11.22461      9.74643         0.001470     -0.009558      0.009079
      7.78171     12.03260      3.70171        -0.004739     -0.002300     -0.007972
     11.07974      9.03212      1.43325         0.010057     -0.012598      0.013532
      5.31470      6.59848      2.64844         0.002044      0.005029     -0.001096
      7.66224      3.21225      4.06878        -0.000112      0.018004     -0.029186
      9.38477     12.12588      8.76935        -0.007407     -0.009654      0.000343
      7.55208      9.05089      1.65333         0.001647      0.002314     -0.005880
      0.32949      1.84981      1.00758        -0.008336      0.006866     -0.014391
      5.53449      1.22774      2.15530         0.009892      0.004387     -0.000629
      2.39405      7.71048      1.33743        -0.008142      0.001421      0.005872
      9.79354      8.97925      4.50162        -0.004684     -0.005784      0.000519
      7.18387      4.33489      9.27645        -0.018939      0.007741     -0.000273
      9.06552     11.83487      0.63505        -0.012253     -0.000366     -0.007879
     11.72557      5.24340      0.92589         0.012485     -0.000826     -0.008023
      6.75790      4.19548      0.63616         0.000849     -0.002955      0.015205
      7.06767     13.50577      6.69993        -0.011753      0.007594     -0.014539
      7.84491      6.06767      6.19940         0.006500     -0.016497      0.007640
     -0.54928      3.39500      4.00758         0.012600     -0.001856      0.007891
      5.54511     12.03203      0.62525         0.000304     -0.011379      0.008474
      6.25820     16.77506      7.56036         0.001733      0.002203      0.001678
      2.32513      5.81783      6.85451        -0.002834      0.021222     -0.000585
      9.46942      6.14563      8.55231        -0.006065      0.011231     -0.003901
     -0.02516     10.43179      9.58494        -0.007514     -0.004361     -0.002524
      4.43263      9.38563      8.17446         0.001265     -0.007124      0.015448
      9.41372      3.53995      1.53383        -0.001922      0.012386     -0.001651
      4.97746      3.88212      3.38649        -0.002786      0.003560     -0.009152
     11.75415     12.70558      0.71690         0.000124     -0.008407      0.009877
      6.70603     13.95707      9.48016         0.005769     -0.001540     -0.000460
 -----------------------------------------------------------------------------------
    total drift:                               -0.012652     -0.018322      0.024206
```

Its 64 atoms have −2325.4953 eV, or −36.33586 eV each, and its largest force is 0.034 eV/Å. Those leftover forces are taken off the slab's, and the work that they do is added back to its energy, so that only the face moves the atoms.

The slab's point 1:

```
       N       E                     dE             d eps       ncg     rms          rms(c)
DAV:   1    -0.229809566388E+04   -0.22981E+04   -0.24088E+01 10410   0.181E+01    0.831E+00
DAV:   2    -0.229826084824E+04   -0.16518E+00   -0.10846E+01 12060   0.289E+01    0.790E+00
DAV:   3    -0.229740265406E+04    0.85819E+00   -0.59430E+00 12060   0.197E+01    0.671E+00
DAV:   4    -0.229747155625E+04   -0.68902E-01   -0.15620E+00 10665   0.617E+00    0.534E+00
DAV:   5    -0.229754330769E+04   -0.71751E-01   -0.11154E+00 10530   0.137E+01    0.235E+00
DAV:   6    -0.229762529296E+04   -0.81985E-01   -0.72170E-01 11115   0.304E+00    0.136E+00
DAV:   7    -0.229761541886E+04    0.98741E-02   -0.23087E-01 10260   0.268E+00    0.868E-01
DAV:   8    -0.229762212912E+04   -0.67103E-02   -0.12208E-01 10770   0.235E+00    0.334E-01
DAV:   9    -0.229764228881E+04   -0.20160E-01   -0.18160E-01 10800   0.122E+00    0.450E-01
DAV:  10    -0.229764715445E+04   -0.48656E-02   -0.44711E-02 12165   0.700E-01    0.342E-01
DAV:  11    -0.229765239155E+04   -0.52371E-02   -0.24212E-02 13275   0.615E-01    0.299E-01
DAV:  12    -0.229766041337E+04   -0.80218E-02   -0.51826E-03 10410   0.163E+00    0.131E-01
DAV:  13    -0.229766205926E+04   -0.16459E-02   -0.91339E-03 11130   0.291E-01    0.118E-01
DAV:  14    -0.229766314844E+04   -0.10892E-02   -0.30068E-03 10755   0.169E-01    0.900E-02
DAV:  15    -0.229766481553E+04   -0.16671E-02   -0.87327E-04 10035   0.147E-01    0.721E-02
DAV:  16    -0.229766940750E+04   -0.45920E-02   -0.18542E-03  9375   0.237E-01    0.405E-02
DAV:  17    -0.229767139430E+04   -0.19868E-02   -0.16269E-03 10785   0.165E-01    0.532E-02
DAV:  18    -0.229767231641E+04   -0.92211E-03   -0.61980E-04  8820   0.755E-02    0.412E-02
DAV:  19    -0.229767451517E+04   -0.21988E-02   -0.16278E-03  7755   0.136E-01    0.422E-02
DAV:  20    -0.229767490656E+04   -0.39140E-03   -0.81798E-04  8535   0.143E-01    0.288E-02
DAV:  21    -0.229767509082E+04   -0.18426E-03   -0.25301E-04  8130   0.837E-02    0.274E-02
DAV:  22    -0.229767532061E+04   -0.22979E-03   -0.33799E-04  6105   0.111E-01    0.258E-02
DAV:  23    -0.229767539417E+04   -0.73561E-04   -0.23121E-04  7260   0.864E-02    0.245E-02
DAV:  24    -0.229767548615E+04   -0.91985E-04   -0.10377E-04  7785   0.908E-02    0.138E-02
DAV:  25    -0.229767558135E+04   -0.95195E-04   -0.36660E-05  5610   0.498E-02    0.115E-02
DAV:  26    -0.229767569759E+04   -0.11624E-03   -0.88298E-05  5640   0.554E-02    0.124E-02
DAV:  27    -0.229767588184E+04   -0.18425E-03   -0.48044E-05  5760   0.438E-02    0.120E-02
DAV:  28    -0.229767598868E+04   -0.10684E-03   -0.63825E-05  6465   0.328E-02    0.920E-03
DAV:  29    -0.229767607065E+04   -0.81973E-04   -0.17268E-05  5325   0.208E-02    0.747E-03
DAV:  30    -0.229767614446E+04   -0.73812E-04   -0.16297E-05  5250   0.185E-02    0.546E-03
DAV:  31    -0.229767618571E+04   -0.41249E-04   -0.15216E-05  5400   0.121E-02    0.503E-03
DAV:  32    -0.229767627430E+04   -0.88585E-04   -0.24150E-05  5430   0.215E-02    0.574E-03
DAV:  33    -0.229767629443E+04   -0.20130E-04   -0.91616E-06  5325   0.110E-02    0.295E-03
DAV:  34    -0.229767631445E+04   -0.20022E-04   -0.73160E-06  4785   0.816E-03    0.493E-03
DAV:  35    -0.229767632817E+04   -0.13726E-04   -0.50094E-06  4815   0.970E-03
   1 F= -.22976763E+04 E0= -.22975091E+04  d E =-.334534E+00

  FREE ENERGIE OF THE ION-ELECTRON SYSTEM (eV)
  ---------------------------------------------------
  free  energy   TOTEN  =     -2297.67632817 eV

  energy  without entropy=    -2297.34179371  energy(sigma->0) =    -2297.50906094

 dipolmoment           0.000000      0.000000      0.107154 electrons x Angstroem

 POSITION                                       TOTAL-FORCE (eV/Angst)
 -----------------------------------------------------------------------------------
      9.38539     11.37323      7.98322        -0.032759     -0.061343     -0.239089
      0.39066      1.11589      8.02399         0.003930      0.192755     -0.177934
      7.47080      2.87992      8.52030         0.024752     -0.121675      0.154456
      9.25337      0.13765     13.20609         0.027753      0.087589      0.065548
     11.52476      5.07976     14.12177         0.017073     -0.070935      0.145959
      8.65289     11.29846     15.85795        -0.028887      0.051901     -0.115809
      6.94040      2.73447     16.48575         0.087560      0.046742      0.184956
      4.13267     12.87246     16.59496         0.031284     -0.099972      0.228082
      6.04197      0.41654      7.97662        -0.018914      0.054670     -0.325387
      9.37885      0.71822      7.83296        -0.256134     -0.211388     -0.022485
      4.60634      7.37439      8.18984         0.122718     -0.072444     -0.148555
     11.52651      6.47980      8.16654        -0.215669     -0.087309     -0.202129
      7.78797      5.91139      8.30961        -0.342363      0.181823     -0.210020
      4.91489      4.01215      8.33353        -0.058607      0.263698     -0.295444
      7.06407      9.99096      8.54243        -0.079095      0.006741     -0.142064
      4.17569     11.88789      8.72862        -0.063992     -0.209727     -0.080270
      7.18075     13.50919      8.61372        -0.052673     -0.086973      0.021472
     12.12879     11.34273      8.78926         0.289452      0.088548     -0.147878
     10.14250      3.51328      9.39412         0.204154      0.158146      0.168939
      1.91049      3.02465      9.44552         0.029599      0.034272     -0.100103
      9.91422      8.89728      9.89113        -0.095917     -0.190035      0.075945
     13.43794      8.34906     10.09650         0.091553      0.183675      0.334817
      9.38477     12.12588     10.69763         0.011973      0.097954      0.503003
      7.92306      0.67635     10.71780         0.116535      0.102476      0.081866
     11.38088      0.87372     10.74761        -0.180075     -0.035496      0.290568
      4.81152      1.82270     10.82849        -0.092302     -0.074702      0.187836
      6.74754      7.82233     10.98679         0.058453      0.050343     -0.111929
      3.96278      5.73857     11.15427         0.079406      0.004626      0.149796
      7.18387      4.33489     11.20473         0.057194     -0.185308      0.103490
     12.11465      5.44923     11.38070         0.215525     -0.153304     -0.251795
     14.25610     11.53869     11.55140         0.023102     -0.054639      0.057586
      6.07190     11.22461     11.67471         0.036924      0.069198     -0.057445
     10.00848      2.94258     12.92521        -0.060953      0.161714      0.157123
      1.85289      2.74542     12.93501        -0.096322      0.015689     -0.011644
      3.85830      8.73341     12.93612        -0.284442      0.070680      0.280593
      8.82597      9.78133     13.22585         0.103436      0.250422     -0.182214
      9.10590      6.38774     13.30754         0.081623     -0.115973     -0.057560
     12.04782      8.29574     13.38017        -0.168735     -0.051646     -0.321917
     11.17045     12.24840     13.63739         0.043389     -0.071118     -0.305355
      8.18014     13.57005     13.73321        -0.085209     -0.203994      0.109872
      6.81488      1.96199     13.79027        -0.087899     -0.224946     -0.633798
      4.65249     13.58882     13.95329         0.114286     -0.022096     -0.319354
      2.63946      5.69271     14.34891        -0.003735      0.084818     -0.065843
      6.25858      5.26272     14.58650         0.096113      0.173565     -0.101782
     14.07766     11.28281     15.01183         0.055065      0.019309      0.054582
      5.87096     10.71871     15.09445        -0.097393     -0.185679     -0.028557
      4.12708      2.82477     15.73756        -0.169188     -0.067895      0.159772
      9.16287      4.40182     15.99489        -0.032113     -0.097152      0.058913
      9.31499      0.95653     15.94888        -0.076763      0.031292     -0.035613
     12.22878      2.84144     15.92209         0.025285      0.147945      0.022620
      8.27365      8.14146     16.06389         0.352460     -0.075192      0.203355
     11.16122     10.03711     16.17324        -0.018605     -0.221157      0.181091
      4.57302      7.66137     16.17903         0.127184      0.044872      0.144103
     11.70016      6.66209     16.44192        -0.102865      0.068104      0.046808
      6.81073     13.48816     16.65974         0.103083      0.146975      0.109943
      5.94350      0.04226     16.45457         0.021157      0.007933      0.355785
      2.42068      5.69979      8.84544        -0.038574      0.025594      0.114584
      4.43263      9.38563     10.10274        -0.075400      0.216919      0.076295
      9.46942      6.14563     10.48059         0.240175     -0.051410     -0.001535
      2.39300      0.32969     11.40844         0.061967      0.050435     -0.299509
     11.65084     10.43179     11.51323        -0.006969     -0.110191      0.014044
      4.54152      3.61613     13.01686         0.090974      0.069333     -0.053731
      6.51412      8.07788     13.83379        -0.234307     -0.056501      0.253990
     13.68849      8.50841     15.56674         0.111720      0.009446     -0.051043
 -----------------------------------------------------------------------------------
    total drift:                                0.036642      0.034205      0.014851
```

The slab's point 2, which is its lowest:

```
       N       E                     dE             d eps       ncg     rms          rms(c)
DAV:   1    -0.227256347165E+04   -0.22726E+04   -0.15757E+03 12915   0.117E+02    0.263E+01
DAV:   2    -0.229414847848E+04   -0.21585E+02   -0.20531E+02 11580   0.326E+01    0.878E+00
DAV:   3    -0.229698667368E+04   -0.28382E+01   -0.30404E+01 12375   0.218E+01    0.692E+00
DAV:   4    -0.229745027340E+04   -0.46360E+00   -0.60897E+00 11790   0.147E+01    0.585E+00
DAV:   5    -0.229764064012E+04   -0.19037E+00   -0.30374E+00 11445   0.966E+00    0.552E+00
DAV:   6    -0.229773904099E+04   -0.98401E-01   -0.18365E+00 12825   0.806E+00    0.296E+00
DAV:   7    -0.229790746325E+04   -0.16842E+00   -0.18445E+00 15285   0.273E+00    0.173E+00
DAV:   8    -0.229792497610E+04   -0.17513E-01   -0.27016E-01 12195   0.207E+00    0.124E+00
DAV:   9    -0.229792575053E+04   -0.77443E-03   -0.74181E-02 13290   0.134E+00    0.906E-01
DAV:  10    -0.229792742006E+04   -0.16695E-02   -0.53383E-02 14295   0.103E+00    0.506E-01
DAV:  11    -0.229792916331E+04   -0.17432E-02   -0.18073E-02 12285   0.659E-01    0.388E-01
DAV:  12    -0.229792966781E+04   -0.50450E-03   -0.64890E-03 11805   0.522E-01    0.217E-01
DAV:  13    -0.229793018958E+04   -0.52177E-03   -0.30032E-03 11775   0.558E-01    0.167E-01
DAV:  14    -0.229793074980E+04   -0.56022E-03   -0.72865E-03  9975   0.330E-01    0.117E-01
DAV:  15    -0.229793098858E+04   -0.23878E-03   -0.36241E-03 10590   0.199E-01    0.958E-02
DAV:  16    -0.229793104708E+04   -0.58497E-04   -0.13484E-03  9300   0.123E-01    0.778E-02
DAV:  17    -0.229793111147E+04   -0.64390E-04   -0.97316E-04 10440   0.517E-02    0.711E-02
DAV:  18    -0.229793109230E+04    0.19168E-04   -0.83868E-05  6885   0.366E-02
   1 F= -.22979311E+04 E0= -.22977692E+04  d E =-.323739E+00

  FREE ENERGIE OF THE ION-ELECTRON SYSTEM (eV)
  ---------------------------------------------------
  free  energy   TOTEN  =     -2297.93109230 eV

  energy  without entropy=    -2297.60735342  energy(sigma->0) =    -2297.76922286

 dipolmoment           0.000000      0.000000      0.108491 electrons x Angstroem

 POSITION                                       TOTAL-FORCE (eV/Angst)
 -----------------------------------------------------------------------------------
      9.34823     11.35495      7.92876         0.013459     -0.004874      0.035877
     12.00040      1.15027      7.98562        -0.044622      0.007102     -0.032924
      7.39167      2.84398      8.61392         0.000667      0.036857     -0.043530
      9.25337      0.13765     13.20609         0.061867      0.090697      0.118359
     11.52476      5.07976     14.12177         0.065680      0.000868      0.119430
      8.70065     11.32510     15.81075         0.001627     -0.010038      0.022014
      6.97574      2.72234     16.53379        -0.016861      0.008831      0.002178
      4.17350     12.81883     16.63924        -0.005541      0.037531      0.004159
      5.97321      0.41492      7.86954         0.022971      0.032187      0.089784
      9.29527      0.68731      7.83454         0.074675     -0.010270     -0.022750
      4.56557      7.39847      8.13993        -0.008607     -0.044082      0.064459
     11.43497      6.46998      8.11036         0.052661     -0.003404      0.061394
      7.67725      6.00446      8.28785         0.003675     -0.079630     -0.009634
      4.87425      4.09418      8.22218         0.053472      0.006103      0.023166
      7.02353      9.94923      8.46211         0.023541      0.044598      0.062820
      4.09238     11.81320      8.65143         0.043351      0.050667      0.033629
      7.10123     13.45829      8.61937        -0.038614      0.001584      0.006429
     12.13761     11.35271      8.74529        -0.042252     -0.022349      0.046679
     10.12453      3.53304      9.42029        -0.001806     -0.044233     -0.039863
      1.90666      3.01953      9.37689        -0.034530      0.016927      0.020838
      9.87109      8.88135      9.89912         0.068209      0.061810     -0.004963
     13.43794      8.34906     10.09650        -0.051611      0.162015      0.250484
      9.38477     12.12588     10.69763         0.034290      0.022916      0.245007
      7.92306      0.67635     10.71780        -0.035857      0.044322      0.084009
     11.38088      0.87372     10.74761        -0.142295     -0.056971      0.059586
      4.81152      1.82270     10.82849        -0.104938      0.033943     -0.130458
      6.74754      7.82233     10.98679        -0.076738      0.127414     -0.092233
      3.96278      5.73857     11.15427         0.085134      0.026213     -0.029350
      7.18387      4.33489     11.20473         0.048618     -0.114729      0.093255
     12.11465      5.44923     11.38070         0.206897     -0.133053     -0.298991
     14.25610     11.53869     11.55140        -0.032503     -0.081155      0.022881
      6.07190     11.22461     11.67471         0.045401      0.024484     -0.149800
     10.00848      2.94258     12.92521        -0.074897      0.194479      0.204866
      1.85289      2.74542     12.93501        -0.053086      0.046696     -0.024875
      3.85830      8.73341     12.93612        -0.200043      0.078058      0.356871
      8.82597      9.78133     13.22585         0.107364      0.239284     -0.138746
      9.10590      6.38774     13.30754         0.179387     -0.165816     -0.122861
     12.04782      8.29574     13.38017        -0.133703     -0.006975     -0.160280
     11.17045     12.24840     13.63739         0.009599     -0.136723     -0.054252
      8.18014     13.57005     13.73321         0.024015     -0.187618      0.161858
      6.81488      1.96199     13.79027        -0.098291     -0.162334     -0.384682
      4.65249     13.58882     13.95329         0.142283     -0.065979     -0.048390
      2.65485      5.71987     14.35016         0.007102     -0.017486     -0.003859
      6.28605      5.28991     14.54969        -0.040071     -0.044489      0.043758
     14.09865     11.28873     15.04111         0.017580     -0.007104     -0.026544
      5.88646     10.67012     15.11567         0.009115      0.047567     -0.045516
      4.13264      2.82520     15.77985         0.050478      0.026476     -0.019896
      9.17237      4.39473     16.02292        -0.007163     -0.005430     -0.032895
      9.34830      0.96114     15.95261        -0.005713     -0.021330      0.001310
     12.26340      2.92502     15.95167        -0.003487     -0.040972     -0.011017
      8.42808      8.11286     16.09584        -0.043718      0.023739      0.015919
     11.20657     10.01047     16.24618        -0.033825     -0.007223     -0.082325
      4.65684      7.64080     16.24434        -0.037466      0.015924     -0.069998
     11.69908      6.69109     16.44029         0.004107     -0.017441     -0.015089
      6.84155     13.52250     16.68797        -0.047378     -0.023839     -0.013774
      5.97214      0.04825     16.56847        -0.000697     -0.022434     -0.043328
      2.34553      5.72835      8.86387         0.030248     -0.017596      0.007765
      4.43263      9.38563     10.10274        -0.122162      0.170843      0.043930
      9.46942      6.14563     10.48059         0.039468     -0.109892     -0.192556
      2.39300      0.32969     11.40844         0.061343      0.054284     -0.274788
     11.65084     10.43179     11.51323        -0.079606     -0.126778     -0.132694
      4.54152      3.61613     13.01686         0.101132      0.068936      0.051154
      6.51412      8.07788     13.83379        -0.045085     -0.007932      0.410002
     13.78000      8.49406     15.53804        -0.026252     -0.003176     -0.011004
 -----------------------------------------------------------------------------------
    total drift:                                0.068975      0.024161     -0.028202
```

For each point the relaxation's driver returned the following. Its force is the largest on a free atom, after the crystal's are taken off.

| Point | Energy (eV) | Work added back (eV) | Largest force (eV/Å) | Surface energy (J/m²) | Expected further fall (J/m²) | Electronic cycles |
| --- | --- | --- | --- | --- | --- | --- |
| 1 | −2297.5091 | −0.0024 | 0.453 | 1.4089 | 0.0144 | 35 |
| 2 | −2297.7692 | −0.0056 | 0.099 | 1.3956 | 0.0012 | 18 |

At the lowest point, γ = (E_slab + W − N e_crystal)/2A = (−2297.7692 + (−0.0056) − 64 × (−36.33586))/(2 × 159.11) = 0.08711 eV/Å², or 1.396 J/m². PET-MAD gave 1.423. The largest force on a held atom is 0.43 eV/Å. The relaxation ends here, since a further step is expected to gain under 0.004 J/m².

To test the thickness, the same cut is relaxed in PET-MAD with more repeats and a deeper skin of free atoms, in the cut's own symmetry. It returned:

| Atoms | Thickness (Å) | Energy (eV) | Crystal's energy per atom (eV) | γ (J/m²) |
| --- | --- | --- | --- | --- |
| 64 | 9.22 | −329.6241 | −5.592100 | 1.4233 |
| 128 | 19.59 | −687.9341 | −5.592100 | 1.4024 |
| 192 | 29.96 | −1046.0335 | −5.592100 | 1.3921 |

Once relaxed it has Lu and Ge outermost. The atom that moved most is Lu 9, by 0.38 Å. The atoms are numbered in the order of VASP's output. In the table x and y lie in the face and z is the height above the slab's middle, all in Å. The move is from the atom's place in the crystal, and a positive outward move is away from the middle. Neighbours are counted out to the bonds' cutoffs.

| Atom | x | y | z | Move | Outward | Neighbours in the crystal, as cut and relaxed |
| --- | --- | --- | --- | --- | --- | --- |
| Ge 1 | 9.348 | 11.355 | −4.301 | 0.095 | −0.021 | 9, 6, 6 |
| Ge 2 | 12.000 | 1.150 | −4.244 | 0.223 | −0.013 | 9, 6, 6 |
| Ge 3 | 7.392 | 2.844 | −3.616 | 0.204 | +0.180 | 9, 8, 8 |
| Ge 4 | 9.253 | 0.138 | 0.976 | held |  | 9, 9, 9 |
| Ge 5 | 11.525 | 5.080 | 1.892 | held |  | 9, 9, 9 |
| Ge 6 | 8.701 | 11.325 | 3.581 | 0.233 | +0.196 | 9, 8, 8 |
| Ge 7 | 6.976 | 2.722 | 4.304 | 0.143 | −0.078 | 9, 6, 6 |
| Ge 8 | 4.173 | 12.819 | 4.409 | 0.142 | +0.014 | 8, 5, 5 |
| Lu 9 | 5.973 | 0.415 | −4.360 | 0.383 | −0.250 | 14, 9, 9 |
| Lu 10 | 9.295 | 0.687 | −4.395 | 0.215 | −0.210 | 14, 8, 8 |
| Lu 11 | 4.566 | 7.398 | −4.090 | 0.156 | −0.145 | 13, 8, 8 |
| Lu 12 | 11.435 | 6.470 | −4.119 | 0.154 | −0.088 | 13, 7, 7 |
| Lu 13 | 7.677 | 6.004 | −3.942 | 0.240 | −0.160 | 14, 10, 10 |
| Lu 14 | 4.874 | 4.094 | −4.008 | 0.056 | −0.035 | 13, 9, 9 |
| Lu 15 | 7.024 | 9.949 | −3.768 | 0.065 | −0.006 | 14, 10, 10 |
| Lu 16 | 4.092 | 11.813 | −3.578 | 0.072 | −0.065 | 12, 9, 9 |
| Lu 17 | 7.101 | 13.458 | −3.610 | 0.059 | +0.009 | 14, 11, 11 |
| Lu 18 | 12.138 | 11.353 | −3.485 | 0.072 | −0.021 | 14, 10, 10 |
| Lu 19 | 10.125 | 3.533 | −2.810 | 0.136 | −0.113 | 14, 12, 12 |
| Lu 20 | 1.907 | 3.020 | −2.853 | 0.174 | +0.112 | 12, 11, 11 |
| Lu 21 | 9.871 | 8.881 | −2.331 | 0.068 | +0.027 | 13, 12, 12 |
| Lu 22 | 13.438 | 8.349 | −2.133 | held |  | 13, 12, 12 |
| Lu 23 | 9.385 | 12.126 | −1.532 | held |  | 14, 14, 14 |
| Lu 24 | 7.923 | 0.676 | −1.512 | held |  | 14, 14, 14 |
| Lu 25 | 11.381 | 0.874 | −1.482 | held |  | 14, 14, 14 |
| Lu 26 | 4.812 | 1.823 | −1.401 | held |  | 14, 14, 14 |
| Lu 27 | 6.748 | 7.822 | −1.243 | held |  | 13, 13, 13 |
| Lu 28 | 3.963 | 5.739 | −1.076 | held |  | 14, 14, 14 |
| Lu 29 | 7.184 | 4.335 | −1.025 | held |  | 14, 14, 14 |
| Lu 30 | 12.115 | 5.449 | −0.849 | held |  | 13, 13, 13 |
| Lu 31 | 14.256 | 11.539 | −0.678 | held |  | 13, 13, 13 |
| Lu 32 | 6.072 | 11.225 | −0.555 | held |  | 14, 14, 14 |
| Lu 33 | 10.008 | 2.943 | 0.695 | held |  | 14, 14, 14 |
| Lu 34 | 1.853 | 2.745 | 0.705 | held |  | 14, 14, 14 |
| Lu 35 | 3.858 | 8.733 | 0.706 | held |  | 13, 13, 13 |
| Lu 36 | 8.826 | 9.781 | 0.996 | held |  | 14, 14, 14 |
| Lu 37 | 9.106 | 6.388 | 1.078 | held |  | 13, 13, 13 |
| Lu 38 | 12.048 | 8.296 | 1.150 | held |  | 14, 14, 14 |
| Lu 39 | 11.170 | 12.248 | 1.408 | held |  | 14, 14, 14 |
| Lu 40 | 8.180 | 13.570 | 1.503 | held |  | 14, 14, 14 |
| Lu 41 | 6.815 | 1.962 | 1.560 | held |  | 14, 14, 14 |
| Lu 42 | 4.652 | 13.589 | 1.723 | held |  | 14, 14, 14 |
| Lu 43 | 2.655 | 5.720 | 2.120 | 0.116 | −0.105 | 14, 13, 13 |
| Lu 44 | 6.286 | 5.290 | 2.320 | 0.093 | +0.005 | 13, 12, 12 |
| Lu 45 | 14.099 | 11.289 | 2.811 | 0.178 | +0.093 | 12, 11, 11 |
| Lu 46 | 5.886 | 10.670 | 2.886 | 0.118 | −0.025 | 14, 12, 12 |
| Lu 47 | 4.133 | 2.825 | 3.550 | 0.075 | −0.019 | 14, 10, 10 |
| Lu 48 | 9.172 | 4.395 | 3.793 | 0.079 | +0.046 | 14, 10, 10 |
| Lu 49 | 9.348 | 0.961 | 3.723 | 0.073 | −0.025 | 14, 11, 11 |
| Lu 50 | 12.263 | 2.925 | 3.722 | 0.056 | −0.050 | 14, 10, 10 |
| Lu 51 | 8.428 | 8.113 | 3.866 | 0.343 | −0.212 | 14, 10, 10 |
| Lu 52 | 11.207 | 10.010 | 4.016 | 0.080 | −0.074 | 13, 9, 9 |
| Lu 53 | 4.657 | 7.641 | 4.014 | 0.197 | −0.124 | 13, 7, 7 |
| Lu 54 | 11.699 | 6.691 | 4.210 | 0.167 | −0.104 | 14, 9, 9 |
| Lu 55 | 6.842 | 13.523 | 4.458 | 0.125 | −0.114 | 14, 8, 8 |
| Lu 56 | 10.285 | 13.676 | 4.339 | 0.370 | −0.271 | 13, 9, 9 |
| Au 57 | 2.346 | 5.728 | −3.366 | 0.122 | −0.081 | 8, 7, 7 |
| Au 58 | 4.433 | 9.386 | −2.127 | held |  | 8, 8, 8 |
| Au 59 | 9.469 | 6.146 | −1.749 | held |  | 8, 8, 8 |
| Au 60 | 2.393 | 0.330 | −0.821 | held |  | 9, 9, 9 |
| Au 61 | 11.651 | 10.432 | −0.717 | held |  | 8, 8, 8 |
| Au 62 | 4.542 | 3.616 | 0.787 | held |  | 8, 8, 8 |
| Au 63 | 6.514 | 8.078 | 1.604 | held |  | 8, 8, 8 |
| Au 64 | 13.780 | 8.494 | 3.308 | 0.168 | −0.148 | 8, 7, 7 |

These are the cut slab's bonds that have an atom within 2 Å of the outermost ones, with the same pairs of atoms after relaxing.

| Bond | Count | Mean and range as cut (Å) | Relaxed (Å) |
| --- | --- | --- | --- |
| Au–Lu | 27 | 2.985 (2.79 to 3.44) | 2.955 (2.77 to 3.41) |
| Ge–Lu | 44 | 3.013 (2.82 to 3.59) | 2.990 (2.75 to 3.55) |
| Lu–Lu | 132 | 3.572 (3.29 to 4.09) | 3.538 (3.19 to 4.13) |

Over the orderings F1-1 and F1-9, which stand for 100% of the weight at 300 K, the lowest face in DFT averages 1.40 J/m², with a spread of 0.00. The weighted mean is (0.875 × 1.403 + 0.120 × 1.396)/0.995 = 1.402 J/m².

### Result

Of the 3 faces calculated in r²SCAN+rVV10, the lowest is (111) at 1.40 ± 0.01 J/m², with Lu and Ge outermost on top and Lu, Ge and Au below. Its cut breaks 46 Lu–Lu bonds, 10 Ge–Lu bonds and 6 Au–Lu bonds in each surface cell. Making two such faces takes 2γ = 2.81 J/m², or 175 meV/Å². Next come (120) at 1.46 ± 0.01 and (021) at 1.49 ± 0.02 J/m². PET-MAD gives 1.45, 1.49 and 1.52 for these. The error bars cover further relaxation and the thickness. They don't cover the mesh or the functional's own error. In PET-MAD the 10 faces run from 1.45 to 1.59 J/m².

By PET-MAD's energies the equilibrium crystal has the most area on (111) (30% of its area), (120) (15%) and (021) (11%), with a mean of 1.49 J/m².

### Limits

The faces are clean, in vacuum and at 0 K, and have the crystal's own composition. A rearrangement that one shake missed, a reconstruction in a larger cell, another termination or adsorbed molecules could lower them. The relaxation of (021) ended with forces of up to 0.17 eV/Å. Its next step was expected to gain 0.002 J/m², and later ones could gain more. The two sides of (111) differ, so its energy is their mean. The two sides of (021) differ, so its energy is their mean. Spin–orbit coupling is left out, though it is strong in Au. PET-MAD's test of the thickness didn't settle on (120), so that part of its error bar is unsure.

Further known sources of error: the slab's atoms that were held still.

